# Simulated properties of KRbTlP3O9, polymorph F1 (part 2 of 7)

The nominal charges in KRbTlP3O9 are K +1, Rb +1, Tl +1, P +5 and O -2. A structure search gave the polymorphs and their orderings their names. “The learned potential” is the interatomic potential of that search. Our DFT code, like VASP, is a plane-wave DFT code. These logs supplement a report on the compound, whose other calculations supply the inputs that aren't derived here.

F1-1250, an ordering of polymorph F1, as relaxed in r²SCAN+rVV10 with no U, in fractional coordinates:
P1; a 7.574, b 10.395, c 11.915, α 85.5, β 84.4, γ 87.1
K 0.941 0.285 0.094
Rb 0.736 0.044 0.910
K 0.140 0.141 0.408
Rb 0.609 0.619 0.085
K 0.198 0.525 0.590
Rb 0.798 0.471 0.409
Rb 0.263 0.951 0.091
K 0.864 0.857 0.587
Tl 0.536 0.188 0.591
Tl 0.403 0.372 0.910
Tl 0.071 0.702 0.904
Tl 0.459 0.809 0.411
P 0.276 0.898 0.677
P 0.459 0.223 0.184
P 0.379 0.438 0.324
P 0.214 0.111 0.822
P 0.959 0.225 0.672
P 0.122 0.557 0.178
P 0.045 0.769 0.327
P 0.880 0.435 0.817
P 0.614 0.562 0.678
P 0.782 0.884 0.183
P 0.724 0.101 0.323
P 0.547 0.781 0.815
O 0.477 0.871 0.710
O 0.488 0.365 0.222
O 0.183 0.462 0.283
O 0.180 0.968 0.785
O 0.875 0.099 0.669
O 0.267 0.202 0.182
O 0.819 0.222 0.320
O 0.408 0.127 0.823
O 0.286 0.990 0.575
O 0.585 0.206 0.081
O 0.359 0.350 0.429
O 0.092 0.131 0.926
O 0.154 0.203 0.716
O 0.148 0.698 0.221
O 0.846 0.791 0.288
O 0.848 0.295 0.775
O 0.518 0.441 0.678
O 0.932 0.534 0.173
O 0.467 0.563 0.324
O 0.074 0.457 0.814
O 0.980 0.315 0.569
O 0.250 0.545 0.077
O 0.032 0.680 0.430
O 0.763 0.447 0.924
O 0.811 0.532 0.716
O 0.818 0.026 0.217
O 0.523 0.130 0.289
O 0.514 0.637 0.782
O 0.185 0.774 0.676
O 0.588 0.867 0.185
O 0.128 0.896 0.327
O 0.741 0.800 0.809
O 0.636 0.652 0.575
O 0.900 0.863 0.078
O 0.710 0.011 0.427
O 0.431 0.801 0.920
Rb has 7 O at 2.82–3.15 Å; K has 7 O at 2.71–3.16 Å; Tl has 7 O at 2.80–3.15 Å; P has 4 O at 1.48–1.62 Å.
By those neighbours, the Rb polyhedra share edges with one another and form isolated groups; the K polyhedra share edges with one another and form isolated groups; the Tl polyhedra share edges with one another and form isolated groups; the P polyhedra share corners with one another and form chains. All the bonds between cations and anions together form a three-dimensional network.

F1-287, an ordering of polymorph F1, as relaxed in r²SCAN+rVV10 with no U, in fractional coordinates:
P1; a 7.542, b 10.428, c 11.920, α 85.7, β 84.2, γ 87.0
K 0.536 0.193 0.590
Rb 0.739 0.044 0.908
K 0.135 0.139 0.411
Rb 0.392 0.372 0.915
K 0.265 0.954 0.091
K 0.859 0.856 0.593
Rb 0.062 0.709 0.906
Rb 0.465 0.806 0.409
Tl 0.930 0.291 0.096
Tl 0.598 0.625 0.089
Tl 0.199 0.521 0.589
Tl 0.800 0.477 0.413
P 0.283 0.899 0.673
P 0.454 0.213 0.185
P 0.387 0.432 0.322
P 0.222 0.108 0.819
P 0.957 0.224 0.674
P 0.123 0.558 0.184
P 0.042 0.776 0.323
P 0.877 0.436 0.819
P 0.612 0.560 0.679
P 0.789 0.891 0.176
P 0.724 0.101 0.325
P 0.542 0.777 0.818
O 0.480 0.866 0.711
O 0.484 0.358 0.217
O 0.187 0.462 0.287
O 0.183 0.968 0.780
O 0.869 0.101 0.670
O 0.261 0.191 0.187
O 0.814 0.226 0.323
O 0.417 0.126 0.812
O 0.306 0.992 0.572
O 0.575 0.195 0.080
O 0.371 0.344 0.426
O 0.108 0.125 0.926
O 0.153 0.202 0.716
O 0.153 0.699 0.223
O 0.846 0.796 0.281
O 0.847 0.296 0.777
O 0.523 0.436 0.677
O 0.929 0.538 0.183
O 0.479 0.556 0.320
O 0.070 0.457 0.818
O 0.979 0.313 0.571
O 0.246 0.543 0.080
O 0.021 0.691 0.429
O 0.755 0.450 0.923
O 0.811 0.533 0.717
O 0.820 0.031 0.218
O 0.522 0.126 0.291
O 0.508 0.633 0.784
O 0.187 0.779 0.667
O 0.595 0.874 0.170
O 0.130 0.900 0.321
O 0.736 0.794 0.817
O 0.631 0.651 0.577
O 0.919 0.875 0.075
O 0.713 0.014 0.429
O 0.419 0.799 0.921
Rb has 7 O at 2.83–3.15 Å; K has 7 O at 2.74–3.13 Å; Tl has 7 O at 2.80–3.19 Å; P has 4 O at 1.48–1.62 Å.
By those neighbours, the Rb polyhedra share edges with one another and form isolated groups and chains; the K polyhedra share edges with one another and form isolated groups; the Tl polyhedra share edges with one another and form isolated groups; the P polyhedra share corners with one another and form chains. All the bonds between cations and anions together form a three-dimensional network.

F1-2576, an ordering of polymorph F1, as relaxed in r²SCAN+rVV10 with no U, in fractional coordinates:
P1; a 7.499, b 10.498, c 11.928, α 86.2, β 84.0, γ 86.7
Rb 0.929 0.289 0.090
K 0.727 0.040 0.912
Rb 0.135 0.138 0.412
K 0.603 0.624 0.090
K 0.194 0.520 0.594
K 0.404 0.376 0.907
Rb 0.806 0.471 0.407
Rb 0.468 0.800 0.413
Tl 0.532 0.187 0.593
Tl 0.265 0.959 0.091
Tl 0.874 0.856 0.589
Tl 0.075 0.707 0.910
P 0.287 0.892 0.681
P 0.451 0.222 0.175
P 0.383 0.439 0.317
P 0.206 0.106 0.825
P 0.943 0.227 0.684
P 0.129 0.558 0.170
P 0.058 0.769 0.317
P 0.877 0.442 0.825
P 0.619 0.562 0.681
P 0.787 0.886 0.179
P 0.709 0.101 0.321
P 0.558 0.779 0.821
O 0.487 0.871 0.719
O 0.489 0.361 0.215
O 0.184 0.465 0.276
O 0.180 0.964 0.785
O 0.850 0.105 0.684
O 0.255 0.208 0.176
O 0.799 0.223 0.323
O 0.399 0.128 0.828
O 0.301 0.980 0.578
O 0.573 0.203 0.071
O 0.360 0.357 0.423
O 0.075 0.122 0.926
O 0.144 0.198 0.720
O 0.160 0.698 0.210
O 0.856 0.793 0.282
O 0.841 0.300 0.789
O 0.520 0.443 0.682
O 0.934 0.542 0.165
O 0.476 0.561 0.313
O 0.073 0.456 0.826
O 0.963 0.314 0.581
O 0.261 0.537 0.070
O 0.048 0.680 0.420
O 0.750 0.465 0.926
O 0.820 0.532 0.717
O 0.815 0.027 0.218
O 0.511 0.128 0.280
O 0.522 0.638 0.785
O 0.203 0.767 0.679
O 0.593 0.863 0.181
O 0.143 0.893 0.317
O 0.754 0.800 0.814
O 0.642 0.648 0.576
O 0.909 0.873 0.073
O 0.686 0.014 0.425
O 0.443 0.797 0.928
K has 7 O at 2.75–3.16 Å; Rb has 7 O at 2.81–3.17 Å; Tl has 7 O at 2.78–3.15 Å; P has 4 O at 1.48–1.62 Å.
By those neighbours, the K polyhedra share edges with one another and form isolated groups; the Rb polyhedra share edges with one another and form chains; the Tl polyhedra share edges with one another and form isolated groups; the P polyhedra share corners with one another and form chains. All the bonds between cations and anions together form a three-dimensional network.

A calculation below may use another cell or other axes, or relax the structure again.

## Vibrations at the zone centre, in DFT: polymorph F1 of KRbTlP3O9

Polymorph F1 of KRbTlP3O9 has several orderings, and each that is calculated stands for those nearest to it. At 300 K, ordering F1-1250 (P1) stands for 39%, ordering F1-287 (P1) stands for 36% and ordering F1-2576 (P1) stands for 14% of the polymorph. Orderings that stand for the other 11% weren't taken further.

### Ordering F1-1250 (P1)

#### The relaxed cell

Frequencies are curvatures of the energy at its minimum, and a low one moves a lot with a small error in the structure. So the cell and the atoms were relaxed again with the settings that give the forces: r²SCAN+rVV10 in our DFT code, with projector-augmented waves up to 500 eV and a mesh of 3×3×2 k-points through Γ. All the runs here are without spin polarisation or spin–orbit coupling. Our DFT code's steps follow, between which the energy can also shift slightly as the basis follows the cell. The aim was forces under 0.004 eV/Å and stresses under 0.01 GPa.

| Step | Energy above the lowest (meV/atom) | Largest force component (eV/Å) | Pressure (GPa) |
| --- | --- | --- | --- |
| 1 | 0.029 | 0.0634 | 0.186 |
| 2 | 0.004 | 0.0245 | 0.031 |
| 3 | 0.001 | 0.0065 | -0.019 |
| 4 | 0.000 | 0.0026 | 0.000 |

The volume went from 15.500 to 15.498 Å³ per atom. The total energy at rest is -1578.3445 eV per atom, which compares only with runs of the same build and settings. The space group is P1 and the point group 1. The gap on this mesh is 5.35 eV. The primitive cell that it returned, averaged over that symmetry, has these vectors, as rows in Å. They fix the Cartesian axes x, y and z of every tensor below:

```
 7.5717  -0.0053   0.0003
 0.5270  10.3839   0.0000
 1.1547   0.8695  11.8262
```

| Atom | Fractional coordinates in the primitive cell |
| --- | --- |
| K1 | 0.94098 0.28504 0.09401 |
| K2 | 0.14019 0.14138 0.40757 |
| K3 | 0.19752 0.52522 0.59026 |
| K4 | 0.86412 0.85663 0.58726 |
| Tl1 | 0.53617 0.18766 0.59087 |
| Tl2 | 0.40332 0.37195 0.91010 |
| Tl3 | 0.07119 0.70166 0.90421 |
| Tl4 | 0.45897 0.80859 0.41032 |
| Rb1 | 0.73651 0.04369 0.90994 |
| Rb2 | 0.60869 0.61890 0.08506 |
| Rb3 | 0.79834 0.47103 0.40919 |
| Rb4 | 0.26294 0.95084 0.09141 |
| P1 | 0.27574 0.89781 0.67693 |
| P2 | 0.45942 0.22268 0.18323 |
| P3 | 0.37988 0.43868 0.32416 |
| P4 | 0.21383 0.11070 0.82201 |
| P5 | 0.95870 0.22488 0.67178 |
| P6 | 0.12251 0.55738 0.17831 |
| P7 | 0.04499 0.76915 0.32656 |
| P8 | 0.88021 0.43565 0.81724 |
| P9 | 0.61351 0.56230 0.67818 |
| P10 | 0.78168 0.88374 0.18248 |
| P11 | 0.72369 0.10047 0.32317 |
| P12 | 0.54760 0.78092 0.81492 |
| O1 | 0.47708 0.87100 0.70980 |
| O2 | 0.48801 0.36526 0.22179 |
| O3 | 0.18322 0.46171 0.28268 |
| O4 | 0.18057 0.96821 0.78513 |
| O5 | 0.87461 0.09902 0.66883 |
| O6 | 0.26664 0.20205 0.18165 |
| O7 | 0.81912 0.22231 0.32086 |
| O8 | 0.40840 0.12764 0.82255 |
| O9 | 0.28648 0.99009 0.57479 |
| O10 | 0.58531 0.20603 0.08101 |
| O11 | 0.35973 0.35083 0.42875 |
| O12 | 0.09272 0.13061 0.92562 |
| O13 | 0.15384 0.20309 0.71623 |
| O14 | 0.14814 0.69857 0.22119 |
| O15 | 0.84604 0.79059 0.28754 |
| O16 | 0.84846 0.29527 0.77533 |
| O17 | 0.51795 0.44035 0.67827 |
| O18 | 0.93173 0.53345 0.17316 |
| O19 | 0.46749 0.56358 0.32379 |
| O20 | 0.07374 0.45772 0.81407 |
| O21 | 0.98009 0.31551 0.56936 |
| O22 | 0.25067 0.54552 0.07642 |
| O23 | 0.03189 0.68011 0.43046 |
| O24 | 0.76301 0.44698 0.92394 |
| O25 | 0.81126 0.53239 0.71632 |
| O26 | 0.81832 0.02639 0.21712 |
| O27 | 0.52300 0.12979 0.28910 |
| O28 | 0.51365 0.63657 0.78254 |
| O29 | 0.18551 0.77375 0.67640 |
| O30 | 0.58706 0.86689 0.18507 |
| O31 | 0.12791 0.89604 0.32690 |
| O32 | 0.74154 0.80044 0.80932 |
| O33 | 0.63542 0.65123 0.57461 |
| O34 | 0.89925 0.86372 0.07746 |
| O35 | 0.70850 0.01071 0.42697 |
| O36 | 0.43136 0.80088 0.92053 |

#### Displaced cells and force constants

Each atom that symmetry doesn't relate to an earlier one was moved by 0.015 Å, in as many directions as its site's symmetry needs, and in both senses unless symmetry turns one into the other. That takes 360 cells, where there would be 360 without symmetry. Our DFT code returned these energies in eV (at zero smearing) and forces along x, y and z in eV/Å, with the shifts in Å:

```
at rest; energy -94700.671813
K1 0.00039 0.00018 0.00016
K2 0.00005 -0.00010 -0.00003
K3 0.00039 0.00002 -0.00046
K4 0.00017 0.00060 -0.00008
Tl1 0.00028 0.00050 0.00009
Tl2 -0.00061 -0.00039 0.00030
Tl3 -0.00033 -0.00026 0.00046
Tl4 -0.00013 0.00016 -0.00022
Rb1 0.00016 -0.00011 0.00050
Rb2 0.00032 0.00012 0.00025
Rb3 -0.00004 -0.00014 -0.00010
Rb4 0.00010 0.00018 -0.00048
P1 0.00110 0.00030 -0.00022
P2 -0.00086 -0.00082 0.00064
P3 0.00034 0.00070 -0.00142
P4 0.00147 0.00038 0.00129
P5 -0.00103 0.00062 0.00023
P6 -0.00116 -0.00069 -0.00048
P7 0.00073 0.00043 -0.00136
P8 0.00173 -0.00027 0.00093
P9 -0.00107 -0.00009 0.00146
P10 -0.00138 0.00076 -0.00061
P11 -0.00006 0.00180 -0.00035
P12 0.00158 0.00060 -0.00005
O1 -0.00123 -0.00048 -0.00036
O2 0.00008 0.00036 0.00111
O3 0.00187 -0.00106 0.00149
O4 0.00063 0.00073 -0.00005
O5 -0.00011 -0.00035 0.00033
O6 0.00049 0.00002 0.00049
O7 0.00013 0.00081 0.00033
O8 -0.00060 -0.00006 -0.00076
O9 -0.00074 0.00041 0.00053
O10 0.00144 0.00019 -0.00059
O11 -0.00076 -0.00027 -0.00019
O12 -0.00085 -0.00058 -0.00070
O13 -0.00124 -0.00036 0.00007
O14 -0.00063 0.00125 0.00149
O15 0.00162 0.00017 0.00068
O16 -0.00028 -0.00071 -0.00038
O17 -0.00001 -0.00098 -0.00013
O18 -0.00064 0.00040 0.00041
O19 -0.00040 -0.00061 -0.00031
O20 0.00064 0.00033 -0.00055
O21 0.00065 0.00047 -0.00051
O22 0.00113 -0.00022 -0.00117
O23 -0.00069 -0.00108 -0.00013
O24 -0.00101 0.00002 0.00005
O25 -0.00073 0.00085 -0.00113
O26 -0.00070 -0.00261 -0.00093
O27 -0.00065 0.00005 -0.00038
O28 0.00057 0.00067 -0.00014
O29 -0.00009 0.00012 -0.00035
O30 0.00023 -0.00009 0.00006
O31 0.00004 -0.00128 0.00016
O32 -0.00051 -0.00041 -0.00025
O33 0.00090 0.00027 -0.00082
O34 0.00042 0.00068 0.00063
O35 -0.00045 -0.00083 0.00123
O36 -0.00073 -0.00029 0.00025

K1 moved by 0.01500 -0.00001 0.00000; energy -94700.671635
K1 -0.02416 -0.00120 0.00183
K2 0.00002 -0.00050 0.00145
K3 0.00034 0.00004 -0.00044
K4 0.00006 0.00065 -0.00011
Tl1 0.00058 0.00040 -0.00029
Tl2 0.00430 -0.00036 -0.00104
Tl3 -0.00095 0.00003 0.00001
Tl4 0.00018 0.00022 -0.00030
Rb1 0.00044 0.00191 0.00231
Rb2 0.00157 -0.00192 0.00023
Rb3 -0.00054 -0.00053 -0.00053
Rb4 0.00120 -0.00198 -0.00049
P1 0.00152 -0.00014 -0.00090
P2 0.02378 0.00096 -0.00535
P3 0.00555 -0.00098 -0.00231
P4 0.00368 -0.00102 -0.00338
P5 -0.00292 0.00148 0.00078
P6 -0.00262 0.00757 0.00357
P7 -0.00057 0.00081 -0.00088
P8 -0.00299 -0.00073 0.00622
P9 0.00037 0.00014 0.00178
P10 -0.00155 0.00401 -0.00039
P11 0.00164 0.00547 -0.00620
P12 0.00232 0.00043 0.00008
O1 -0.00157 -0.00031 -0.00038
O2 -0.00522 0.00078 0.00368
O3 -0.00042 -0.00182 0.00011
O4 0.00033 0.00181 0.00109
O5 0.00022 -0.00050 0.00010
O6 -0.00306 -0.00112 0.00238
O7 0.00248 0.00066 0.00003
O8 -0.00164 0.00020 -0.00006
O9 -0.00090 0.00046 0.00075
O10 -0.00166 0.00056 0.00137
O11 -0.00163 -0.00013 0.00013
O12 0.00065 -0.00124 -0.00042
O13 -0.00058 -0.00089 0.00149
O14 0.00005 0.00029 0.00061
O15 0.00240 -0.00072 0.00114
O16 0.00066 -0.00164 -0.00206
O17 -0.00050 -0.00136 0.00044
O18 0.00239 0.00025 0.00018
O19 -0.00143 -0.00043 -0.00002
O20 0.00268 0.00010 -0.00042
O21 0.00105 0.00034 -0.00076
O22 0.00031 -0.00321 -0.00168
O23 -0.00042 -0.00108 -0.00038
O24 0.00059 -0.00004 -0.00129
O25 -0.00093 0.00128 -0.00271
O26 -0.00031 -0.00455 -0.00075
O27 -0.00404 0.00022 0.00017
O28 0.00021 0.00065 -0.00006
O29 -0.00012 0.00031 -0.00015
O30 -0.00020 -0.00057 0.00015
O31 0.00034 -0.00109 -0.00016
O32 -0.00071 -0.00059 -0.00036
O33 0.00066 0.00022 -0.00083
O34 0.00108 0.00005 0.00037
O35 -0.00094 -0.00151 0.00222
O36 -0.00113 -0.00014 0.00035

K1 moved by -0.01500 0.00001 0.00000; energy -94700.671622
K1 0.02510 0.00196 -0.00164
K2 0.00008 0.00031 -0.00150
K3 0.00043 0.00001 -0.00047
K4 0.00029 0.00055 -0.00005
Tl1 -0.00003 0.00060 0.00046
Tl2 -0.00550 -0.00039 0.00156
Tl3 0.00028 -0.00056 0.00092
Tl4 -0.00043 0.00010 -0.00012
Rb1 -0.00010 -0.00214 -0.00131
Rb2 -0.00092 0.00217 0.00028
Rb3 0.00046 0.00024 0.00032
Rb4 -0.00101 0.00232 -0.00047
P1 0.00068 0.00073 0.00047
P2 -0.02555 -0.00271 0.00675
P3 -0.00490 0.00246 -0.00045
P4 -0.00079 0.00179 0.00599
P5 0.00087 -0.00024 -0.00030
P6 0.00014 -0.00889 -0.00453
P7 0.00202 0.00005 -0.00184
P8 0.00647 0.00018 -0.00430
P9 -0.00248 -0.00031 0.00113
P10 -0.00118 -0.00247 -0.00082
P11 -0.00162 -0.00186 0.00553
P12 0.00084 0.00078 -0.00019
O1 -0.00089 -0.00066 -0.00034
O2 0.00541 -0.00013 -0.00154
O3 0.00421 -0.00034 0.00288
O4 0.00094 -0.00037 -0.00120
O5 -0.00044 -0.00021 0.00055
O6 0.00453 0.00102 -0.00121
O7 -0.00225 0.00093 0.00068
O8 0.00047 -0.00030 -0.00146
O9 -0.00057 0.00037 0.00031
O10 0.00397 -0.00032 -0.00254
O11 0.00012 -0.00041 -0.00054
O12 -0.00233 0.00005 -0.00105
O13 -0.00189 0.00018 -0.00136
O14 -0.00129 0.00222 0.00238
O15 0.00084 0.00105 0.00022
O16 -0.00123 0.00021 0.00130
O17 0.00047 -0.00061 -0.00069
O18 -0.00363 0.00056 0.00065
O19 0.00062 -0.00081 -0.00062
O20 -0.00140 0.00058 -0.00069
O21 0.00024 0.00060 -0.00025
O22 0.00198 0.00273 -0.00066
O23 -0.00095 -0.00108 0.00012
O24 -0.00270 0.00014 0.00128
O25 -0.00055 0.00042 0.00043
O26 -0.00112 -0.00069 -0.00110
O27 0.00271 -0.00009 -0.00100
O28 0.00092 0.00068 -0.00021
O29 -0.00006 -0.00006 -0.00054
O30 0.00065 0.00038 -0.00003
O31 -0.00025 -0.00146 0.00049
O32 -0.00031 -0.00024 -0.00014
O33 0.00113 0.00031 -0.00081
O34 -0.00023 0.00130 0.00089
O35 0.00001 -0.00017 0.00026
O36 -0.00032 -0.00044 0.00014

K1 moved by 0.00076 0.01498 0.00000; energy -94700.671586
K1 -0.00249 -0.03049 -0.00226
K2 -0.00042 -0.00070 -0.00111
K3 0.00049 0.00003 -0.00051
K4 0.00011 0.00114 -0.00029
Tl1 0.00041 -0.00025 0.00019
Tl2 -0.00009 -0.00326 -0.00051
Tl3 -0.00029 0.00253 -0.00103
Tl4 0.00006 0.00136 -0.00053
Rb1 0.00223 0.00193 0.00328
Rb2 -0.00184 0.00331 0.00012
Rb3 -0.00043 -0.00021 0.00198
Rb4 -0.00195 0.00373 -0.00058
P1 0.00074 0.00251 0.00073
P2 -0.00113 -0.00785 -0.00224
P3 0.00458 -0.00210 0.00057
P4 -0.00241 0.00259 0.00946
P5 0.00078 -0.00177 0.00064
P6 0.01183 0.01282 0.00762
P7 -0.00120 0.00581 0.00050
P8 0.00136 -0.00368 -0.00764
P9 -0.00241 0.00049 0.00079
P10 0.00054 0.01119 -0.00121
P11 0.00408 0.00029 -0.01068
P12 0.00164 0.00244 -0.00065
O1 -0.00070 -0.00125 -0.00001
O2 0.00085 0.00507 0.00237
O3 -0.00296 -0.00019 -0.00192
O4 0.00114 -0.00182 -0.00208
O5 -0.00022 0.00035 -0.00003
O6 0.00019 0.00326 0.00100
O7 0.00047 0.00442 0.00095
O8 0.00137 0.00060 -0.00240
O9 -0.00062 -0.00011 0.00042
O10 0.00223 0.00380 -0.00068
O11 -0.00144 0.00121 -0.00133
O12 -0.00052 0.00265 -0.00082
O13 -0.00221 0.00078 -0.00276
O14 -0.00164 -0.00420 -0.00152
O15 0.00333 -0.00301 0.00218
O16 -0.00069 0.00262 0.00113
O17 0.00026 -0.00073 0.00016
O18 -0.00237 0.00481 0.00118
O19 -0.00097 -0.00075 -0.00117
O20 0.00012 0.00068 0.00195
O21 0.00037 0.00151 -0.00080
O22 -0.00302 -0.00289 -0.00067
O23 -0.00053 -0.00247 -0.00038
O24 -0.00109 0.00262 0.00184
O25 0.00014 0.00038 0.00080
O26 -0.00276 -0.00555 0.00118
O27 -0.00150 0.00119 0.00032
O28 0.00072 -0.00015 -0.00019
O29 -0.00048 -0.00102 0.00007
O30 -0.00112 -0.00254 0.00025
O31 0.00018 -0.00357 0.00056
O32 -0.00039 -0.00144 -0.00014
O33 0.00122 -0.00032 -0.00054
O34 0.00018 -0.00301 0.00042
O35 -0.00089 -0.00121 0.00361
O36 -0.00090 -0.00154 0.00039

K1 moved by -0.00076 -0.01498 0.00000; energy -94700.671584
K1 0.00320 0.03016 0.00247
K2 0.00052 0.00052 0.00104
K3 0.00028 0.00001 -0.00040
K4 0.00024 0.00007 0.00013
Tl1 0.00014 0.00126 -0.00003
Tl2 -0.00113 0.00246 0.00112
Tl3 -0.00037 -0.00304 0.00193
Tl4 -0.00031 -0.00103 0.00011
Rb1 -0.00194 -0.00214 -0.00230
Rb2 0.00244 -0.00305 0.00039
Rb3 0.00035 -0.00010 -0.00217
Rb4 0.00218 -0.00337 -0.00037
P1 0.00146 -0.00190 -0.00117
P2 -0.00061 0.00619 0.00345
P3 -0.00385 0.00345 -0.00341
P4 0.00535 -0.00181 -0.00689
P5 -0.00284 0.00302 -0.00016
P6 -0.01401 -0.01399 -0.00842
P7 0.00267 -0.00494 -0.00320
P8 0.00208 0.00310 0.00952
P9 0.00028 -0.00069 0.00212
P10 -0.00334 -0.00968 0.00004
P11 -0.00421 0.00345 0.01005
P12 0.00151 -0.00124 0.00052
O1 -0.00176 0.00028 -0.00070
O2 -0.00069 -0.00431 -0.00012
O3 0.00665 -0.00191 0.00486
O4 0.00013 0.00325 0.00197
O5 0.00000 -0.00106 0.00069
O6 0.00081 -0.00322 0.00000
O7 -0.00022 -0.00283 -0.00027
O8 -0.00256 -0.00071 0.00089
O9 -0.00085 0.00093 0.00065
O10 0.00058 -0.00343 -0.00050
O11 -0.00008 -0.00173 0.00095
O12 -0.00106 -0.00398 -0.00083
O13 -0.00026 -0.00150 0.00290
O14 0.00038 0.00669 0.00449
O15 -0.00010 0.00335 -0.00084
O16 0.00013 -0.00405 -0.00189
O17 -0.00027 -0.00123 -0.00043
O18 0.00118 -0.00330 -0.00010
O19 0.00017 -0.00046 0.00054
O20 0.00116 0.00001 -0.00305
O21 0.00092 -0.00057 -0.00021
O22 0.00521 0.00244 -0.00167
O23 -0.00084 0.00032 0.00011
O24 -0.00098 -0.00250 -0.00184
O25 -0.00161 0.00132 -0.00307
O26 0.00132 0.00017 -0.00300
O27 0.00023 -0.00111 -0.00106
O28 0.00042 0.00150 -0.00008
O29 0.00029 0.00126 -0.00076
O30 0.00160 0.00235 -0.00014
O31 -0.00010 0.00101 -0.00025
O32 -0.00062 0.00062 -0.00035
O33 0.00058 0.00086 -0.00111
O34 0.00069 0.00439 0.00083
O35 -0.00002 -0.00048 -0.00114
O36 -0.00056 0.00096 0.00011

K1 moved by 0.00145 0.00109 0.01489; energy -94700.671567
K1 -0.00031 -0.00451 -0.03293
K2 0.00166 -0.00126 0.00337
K3 0.00024 -0.00011 0.00125
K4 0.00031 0.00043 0.00118
Tl1 0.00009 0.00077 0.00296
Tl2 -0.00162 -0.00110 -0.00032
Tl3 -0.00083 -0.00147 -0.00086
Tl4 -0.00023 -0.00006 0.00077
Rb1 0.00215 0.00286 0.00105
Rb2 0.00029 -0.00019 -0.00195
Rb3 -0.00046 0.00197 0.00322
Rb4 -0.00013 0.00022 -0.00274
P1 0.00042 0.00110 0.00363
P2 0.00256 -0.00201 -0.00672
P3 0.00264 0.00176 0.00172
P4 -0.00356 0.00469 0.01043
P5 -0.00087 0.00275 0.00804
P6 0.00467 0.00704 -0.00512
P7 0.00066 0.00038 -0.00045
P8 0.00472 -0.00551 0.01495
P9 0.00123 -0.00179 0.00511
P10 -0.00214 -0.00382 -0.00522
P11 -0.00884 -0.01112 0.00517
P12 0.00225 -0.00012 0.00002
O1 -0.00131 -0.00040 -0.00113
O2 0.00033 0.00024 0.00159
O3 -0.00063 -0.00304 0.00132
O4 0.00131 -0.00224 -0.00329
O5 -0.00084 -0.00138 -0.00163
O6 0.00021 0.00012 0.00468
O7 0.00085 0.00271 0.00497
O8 0.00185 -0.00030 -0.00309
O9 -0.00052 0.00071 -0.00159
O10 -0.00045 0.00049 0.00558
O11 -0.00116 -0.00012 -0.00215
O12 -0.00019 0.00048 0.00152
O13 -0.00156 -0.00032 -0.00334
O14 -0.00129 0.00008 0.00157
O15 0.00162 0.00077 0.00104
O16 0.00002 -0.00250 -0.00534
O17 -0.00047 -0.00092 -0.00158
O18 -0.00113 0.00131 0.00440
O19 -0.00102 -0.00162 -0.00074
O20 0.00155 0.00286 -0.00424
O21 0.00064 0.00089 -0.00423
O22 -0.00076 -0.00044 0.00284
O23 -0.00073 -0.00116 -0.00109
O24 -0.00098 0.00123 0.00047
O25 -0.00320 0.00270 -0.00481
O26 0.00029 0.00284 0.00222
O27 0.00153 0.00087 0.00158
O28 0.00024 0.00133 -0.00082
O29 -0.00018 -0.00018 -0.00131
O30 0.00117 0.00099 0.00107
O31 -0.00029 -0.00067 0.00000
O32 -0.00071 -0.00046 -0.00050
O33 0.00064 0.00110 -0.00303
O34 -0.00022 0.00109 0.00352
O35 0.00111 0.00242 -0.00184
O36 -0.00072 -0.00037 0.00077

K1 moved by -0.00145 -0.00109 -0.01489; energy -94700.671562
K1 0.00124 0.00509 0.03306
K2 -0.00152 0.00105 -0.00340
K3 0.00054 0.00016 -0.00216
K4 0.00004 0.00077 -0.00134
Tl1 0.00046 0.00023 -0.00279
Tl2 0.00041 0.00034 0.00095
Tl3 0.00017 0.00095 0.00181
Tl4 -0.00003 0.00038 -0.00121
Rb1 -0.00185 -0.00311 -0.00003
Rb2 0.00035 0.00041 0.00246
Rb3 0.00036 -0.00222 -0.00340
Rb4 0.00033 0.00016 0.00179
P1 0.00178 -0.00051 -0.00406
P2 -0.00427 0.00035 0.00790
P3 -0.00193 -0.00037 -0.00458
P4 0.00654 -0.00398 -0.00787
P5 -0.00117 -0.00155 -0.00761
P6 -0.00705 -0.00840 0.00406
P7 0.00079 0.00047 -0.00230
P8 -0.00139 0.00515 -0.01322
P9 -0.00338 0.00161 -0.00219
P10 -0.00062 0.00537 0.00399
P11 0.00864 0.01461 -0.00584
P12 0.00090 0.00132 -0.00011
O1 -0.00116 -0.00056 0.00041
O2 -0.00017 0.00050 0.00066
O3 0.00436 0.00088 0.00169
O4 -0.00004 0.00369 0.00319
O5 0.00062 0.00069 0.00229
O6 0.00087 -0.00011 -0.00365
O7 -0.00079 -0.00124 -0.00364
O8 -0.00305 0.00018 0.00157
O9 -0.00096 0.00013 0.00265
O10 0.00331 -0.00010 -0.00676
O11 -0.00036 -0.00042 0.00178
O12 -0.00135 -0.00192 -0.00325
O13 -0.00092 -0.00039 0.00348
O14 0.00004 0.00244 0.00144
O15 0.00162 -0.00043 0.00032
O16 -0.00058 0.00107 0.00464
O17 0.00046 -0.00104 0.00131
O18 -0.00013 -0.00036 -0.00353
O19 0.00022 0.00040 0.00012
O20 -0.00028 -0.00224 0.00316
O21 0.00065 0.00005 0.00322
O22 0.00303 0.00002 -0.00518
O23 -0.00065 -0.00101 0.00084
O24 -0.00113 -0.00108 -0.00060
O25 0.00175 -0.00102 0.00255
O26 -0.00170 -0.00803 -0.00402
O27 -0.00277 -0.00076 -0.00231
O28 0.00090 -0.00001 0.00054
O29 0.00000 0.00043 0.00061
O30 -0.00070 -0.00117 -0.00094
O31 0.00037 -0.00188 0.00034
O32 -0.00031 -0.00036 -0.00001
O33 0.00116 -0.00057 0.00138
O34 0.00106 0.00026 -0.00225
O35 -0.00201 -0.00409 0.00432
O36 -0.00074 -0.00021 -0.00028

K2 moved by 0.01500 -0.00001 0.00000; energy -94700.671572
K1 0.00036 -0.00029 0.00180
K2 -0.03212 -0.00037 -0.00217
K3 -0.00021 0.00019 -0.00018
K4 0.00052 0.00232 -0.00152
Tl1 0.00577 0.00051 0.00247
Tl2 -0.00065 -0.00024 0.00009
Tl3 -0.00049 -0.00031 0.00071
Tl4 0.00123 -0.00152 -0.00063
Rb1 0.00039 -0.00012 0.00042
Rb2 0.00052 0.00023 0.00016
Rb3 0.00133 -0.00254 -0.00017
Rb4 -0.00046 -0.00009 -0.00058
P1 0.00117 -0.00239 0.00411
P2 0.00346 0.00100 -0.00865
P3 0.00056 0.00753 -0.00664
P4 0.00079 0.00159 0.00152
P5 -0.00354 -0.00071 -0.00684
P6 -0.00264 0.00035 -0.00098
P7 0.00064 0.00301 -0.00060
P8 0.00153 -0.00131 0.00044
P9 -0.00010 0.00006 0.00128
P10 0.00059 0.00397 0.00086
P11 0.02612 0.00586 0.00771
P12 0.00238 0.00020 0.00057
O1 -0.00228 0.00027 -0.00145
O2 -0.00060 -0.00019 0.00252
O3 0.00421 -0.00221 0.00308
O4 0.00105 0.00013 -0.00165
O5 -0.00108 0.00017 0.00314
O6 0.00306 0.00032 0.00027
O7 0.00173 -0.00195 0.00144
O8 -0.00028 -0.00022 -0.00100
O9 0.00195 -0.00173 0.00340
O10 0.00038 0.00028 0.00097
O11 0.00187 0.00091 0.00022
O12 -0.00046 -0.00083 -0.00091
O13 0.00050 -0.00114 0.00080
O14 -0.00033 0.00021 0.00094
O15 0.00156 -0.00051 0.00060
O16 -0.00046 0.00028 0.00103
O17 -0.00036 -0.00145 -0.00024
O18 -0.00001 0.00060 0.00023
O19 -0.00106 -0.00210 0.00074
O20 0.00092 0.00057 -0.00046
O21 0.00283 0.00026 0.00041
O22 0.00148 -0.00052 -0.00112
O23 -0.00042 -0.00158 -0.00002
O24 -0.00120 0.00026 0.00020
O25 -0.00115 0.00114 -0.00117
O26 -0.00351 -0.00541 -0.00290
O27 -0.00814 0.00060 -0.00115
O28 0.00035 0.00076 -0.00015
O29 0.00060 0.00143 -0.00126
O30 -0.00117 -0.00060 0.00019
O31 0.00160 -0.00145 0.00005
O32 -0.00094 -0.00046 -0.00016
O33 0.00037 0.00035 -0.00083
O34 0.00039 0.00005 -0.00001
O35 -0.00781 -0.00290 0.00100
O36 -0.00083 -0.00023 0.00004

K2 moved by -0.01500 0.00001 0.00000; energy -94700.671568
K1 0.00042 0.00064 -0.00148
K2 0.03272 -0.00027 0.00249
K3 0.00097 -0.00015 -0.00073
K4 -0.00016 -0.00113 0.00137
Tl1 -0.00520 0.00052 -0.00223
Tl2 -0.00057 -0.00053 0.00051
Tl3 -0.00017 -0.00022 0.00021
Tl4 -0.00151 0.00182 0.00020
Rb1 -0.00007 -0.00010 0.00059
Rb2 0.00011 0.00000 0.00034
Rb3 -0.00141 0.00227 -0.00002
Rb4 0.00066 0.00046 -0.00036
P1 0.00103 0.00300 -0.00457
P2 -0.00528 -0.00260 0.00976
P3 0.00009 -0.00608 0.00383
P4 0.00212 -0.00082 0.00104
P5 0.00154 0.00197 0.00725
P6 0.00035 -0.00172 0.00004
P7 0.00088 -0.00209 -0.00211
P8 0.00193 0.00077 0.00141
P9 -0.00203 -0.00023 0.00164
P10 -0.00335 -0.00252 -0.00210
P11 -0.02650 -0.00226 -0.00865
P12 0.00078 0.00101 -0.00067
O1 -0.00016 -0.00125 0.00075
O2 0.00078 0.00089 -0.00030
O3 -0.00045 0.00009 -0.00009
O4 0.00022 0.00133 0.00157
O5 0.00082 -0.00088 -0.00249
O6 -0.00203 -0.00027 0.00068
O7 -0.00210 0.00370 -0.00102
O8 -0.00091 0.00011 -0.00052
O9 -0.00338 0.00244 -0.00216
O10 0.00252 0.00010 -0.00213
O11 -0.00321 -0.00120 -0.00062
O12 -0.00124 -0.00032 -0.00049
O13 -0.00297 0.00042 -0.00064
O14 -0.00095 0.00227 0.00203
O15 0.00163 0.00086 0.00074
O16 -0.00011 -0.00171 -0.00177
O17 0.00034 -0.00053 -0.00003
O18 -0.00129 0.00020 0.00060
O19 0.00027 0.00089 -0.00138
O20 0.00035 0.00010 -0.00064
O21 -0.00157 0.00071 -0.00137
O22 0.00078 0.00007 -0.00123
O23 -0.00098 -0.00060 -0.00024
O24 -0.00083 -0.00022 -0.00010
O25 -0.00033 0.00055 -0.00108
O26 0.00211 0.00027 0.00110
O27 0.00701 -0.00053 0.00037
O28 0.00079 0.00057 -0.00013
O29 -0.00079 -0.00119 0.00057
O30 0.00164 0.00043 -0.00006
O31 -0.00152 -0.00113 0.00028
O32 -0.00007 -0.00036 -0.00034
O33 0.00143 0.00019 -0.00082
O34 0.00046 0.00132 0.00129
O35 0.00695 0.00129 0.00147
O36 -0.00062 -0.00035 0.00045

K2 moved by 0.00076 0.01498 0.00000; energy -94700.671588
K1 -0.00002 -0.00044 -0.00083
K2 -0.00182 -0.02981 0.00225
K3 0.00063 0.00255 0.00044
K4 0.00188 0.00202 -0.00244
Tl1 0.00112 -0.00262 0.00134
Tl2 -0.00062 -0.00034 0.00013
Tl3 -0.00035 0.00058 0.00003
Tl4 -0.00332 0.00446 -0.00013
Rb1 0.00018 -0.00066 0.00075
Rb2 0.00037 0.00098 0.00004
Rb3 -0.00188 0.00322 -0.00014
Rb4 -0.00024 0.00015 0.00161
P1 0.00012 0.00318 -0.00772
P2 0.00221 -0.00634 -0.00188
P3 0.00738 0.01111 -0.00939
P4 0.00167 -0.00353 0.00229
P5 -0.00296 -0.00583 0.01046
P6 -0.00257 0.00759 -0.00465
P7 0.00549 0.01506 0.00167
P8 0.00182 0.00165 0.00158
P9 -0.00147 0.00273 0.00103
P10 -0.00050 0.00031 0.00217
P11 0.00288 -0.00819 0.00231
P12 0.00125 0.00207 -0.00114
O1 0.00025 -0.00151 0.00150
O2 -0.00089 0.00195 0.00394
O3 0.00262 -0.00629 0.00621
O4 0.00021 0.00267 0.00247
O5 0.00008 0.00355 -0.00033
O6 0.00073 0.00340 -0.00006
O7 -0.00006 0.00601 -0.00041
O8 -0.00048 0.00079 -0.00122
O9 -0.00177 0.00402 -0.00126
O10 0.00073 0.00114 -0.00017
O11 -0.00071 0.00200 0.00090
O12 -0.00089 0.00034 -0.00119
O13 -0.00286 0.00190 -0.00262
O14 -0.00041 -0.00575 -0.00157
O15 -0.00074 -0.00109 -0.00093
O16 0.00022 -0.00105 -0.00277
O17 -0.00032 -0.00196 -0.00026
O18 -0.00035 -0.00144 0.00135
O19 -0.00199 -0.00526 0.00076
O20 0.00047 -0.00032 -0.00089
O21 0.00119 0.00456 -0.00245
O22 0.00117 -0.00169 0.00018
O23 -0.00174 -0.00601 0.00095
O24 -0.00089 -0.00044 -0.00005
O25 -0.00009 -0.00017 -0.00079
O26 -0.00197 -0.00050 -0.00090
O27 -0.00156 0.00356 -0.00177
O28 0.00073 -0.00061 -0.00031
O29 -0.00017 -0.00130 0.00136
O30 0.00026 -0.00012 -0.00084
O31 -0.00017 -0.00024 0.00095
O32 -0.00035 -0.00069 0.00024
O33 0.00113 -0.00160 0.00007
O34 0.00053 0.00056 -0.00044
O35 -0.00249 0.00241 0.00003
O36 -0.00075 -0.00069 0.00052

K2 moved by -0.00076 -0.01498 0.00000; energy -94700.671590
K1 0.00080 0.00078 0.00116
K2 0.00161 0.02993 -0.00248
K3 0.00015 -0.00250 -0.00133
K4 -0.00156 -0.00081 0.00231
Tl1 -0.00058 0.00361 -0.00118
Tl2 -0.00060 -0.00044 0.00047
Tl3 -0.00031 -0.00110 0.00089
Tl4 0.00311 -0.00416 -0.00030
Rb1 0.00014 0.00045 0.00026
Rb2 0.00026 -0.00075 0.00047
Rb3 0.00177 -0.00351 -0.00006
Rb4 0.00045 0.00023 -0.00257
P1 0.00210 -0.00256 0.00731
P2 -0.00401 0.00459 0.00320
P3 -0.00653 -0.00965 0.00653
P4 0.00126 0.00431 0.00028
P5 0.00091 0.00702 -0.01003
P6 0.00024 -0.00895 0.00363
P7 -0.00409 -0.01434 -0.00445
P8 0.00163 -0.00221 0.00028
P9 -0.00066 -0.00293 0.00191
P10 -0.00227 0.00129 -0.00342
P11 -0.00295 0.01193 -0.00301
P12 0.00190 -0.00086 0.00104
O1 -0.00271 0.00053 -0.00221
O2 0.00104 -0.00118 -0.00169
O3 0.00112 0.00413 -0.00318
O4 0.00106 -0.00124 -0.00257
O5 -0.00030 -0.00424 0.00100
O6 0.00028 -0.00335 0.00100
O7 0.00027 -0.00441 0.00107
O8 -0.00071 -0.00090 -0.00029
O9 0.00041 -0.00330 0.00252
O10 0.00217 -0.00075 -0.00103
O11 -0.00053 -0.00215 -0.00129
O12 -0.00081 -0.00150 -0.00022
O13 0.00039 -0.00261 0.00277
O14 -0.00086 0.00824 0.00457
O15 0.00400 0.00142 0.00232
O16 -0.00079 -0.00037 0.00204
O17 0.00031 0.00002 -0.00001
O18 -0.00093 0.00225 -0.00051
O19 0.00118 0.00406 -0.00139
O20 0.00081 0.00099 -0.00021
O21 0.00003 -0.00343 0.00165
O22 0.00108 0.00126 -0.00250
O23 0.00037 0.00387 -0.00121
O24 -0.00113 0.00049 0.00015
O25 -0.00139 0.00187 -0.00148
O26 0.00058 -0.00477 -0.00097
O27 0.00028 -0.00346 0.00100
O28 0.00041 0.00194 0.00003
O29 -0.00002 0.00153 -0.00206
O30 0.00020 -0.00008 0.00097
O31 0.00016 -0.00296 -0.00085
O32 -0.00066 -0.00013 -0.00074
O33 0.00067 0.00215 -0.00173
O34 0.00032 0.00079 0.00172
O35 0.00158 -0.00413 0.00246
O36 -0.00071 0.00010 -0.00002

K2 moved by 0.00145 0.00109 0.01489; energy -94700.671522
K1 0.00180 -0.00104 0.00356
K2 -0.00553 0.00019 -0.03853
K3 0.00072 0.00127 -0.00092
K4 -0.00107 -0.00142 -0.00089
Tl1 0.00298 0.00143 0.00011
Tl2 -0.00045 -0.00040 0.00271
Tl3 -0.00028 -0.00044 0.00230
Tl4 -0.00032 0.00002 -0.00321
Rb1 -0.00006 -0.00004 0.00256
Rb2 0.00030 0.00003 0.00098
Rb3 -0.00023 -0.00005 -0.00225
Rb4 -0.00025 0.00233 0.00280
P1 0.00316 -0.00653 0.00785
P2 -0.01516 -0.00599 0.00620
P3 -0.00156 -0.00162 -0.00972
P4 0.00361 -0.00048 0.00935
P5 -0.00532 0.00816 0.01630
P6 -0.00111 -0.00160 0.00162
P7 0.00251 0.00550 -0.00289
P8 0.00174 0.00315 0.00442
P9 -0.00135 0.00097 0.00082
P10 -0.00044 0.00505 0.00159
P11 0.00484 0.00669 -0.00667
P12 0.00188 -0.00065 0.00299
O1 -0.00346 0.00137 -0.00308
O2 0.00140 0.00441 0.00422
O3 0.00304 0.00027 0.00233
O4 0.00048 0.00079 -0.00306
O5 0.00214 -0.00081 -0.00406
O6 0.00232 0.00034 0.00494
O7 0.00199 0.00018 0.00504
O8 -0.00166 -0.00045 -0.00273
O9 0.00155 -0.00169 0.00627
O10 0.00445 0.00062 -0.00364
O11 -0.00036 -0.00024 0.00483
O12 -0.00042 -0.00078 -0.00455
O13 -0.00328 0.00040 -0.00525
O14 -0.00072 0.00021 0.00100
O15 0.00102 -0.00108 0.00087
O16 0.00038 -0.00419 -0.00432
O17 0.00016 -0.00178 -0.00072
O18 -0.00080 0.00091 0.00001
O19 0.00001 -0.00039 0.00131
O20 0.00011 -0.00060 -0.00166
O21 0.00112 0.00011 0.00114
O22 0.00134 0.00010 -0.00267
O23 -0.00123 -0.00302 0.00212
O24 -0.00047 -0.00039 -0.00189
O25 -0.00038 0.00008 -0.00151
O26 -0.00224 -0.00584 -0.00144
O27 0.00252 -0.00102 0.00198
O28 0.00060 0.00079 -0.00061
O29 0.00060 0.00292 -0.00211
O30 -0.00035 -0.00148 0.00015
O31 0.00046 -0.00089 0.00331
O32 -0.00075 -0.00009 -0.00119
O33 0.00105 -0.00006 0.00016
O34 0.00049 -0.00024 -0.00108
O35 -0.00117 -0.00267 0.00634
O36 -0.00041 -0.00032 -0.00158

K2 moved by -0.00145 -0.00109 -0.01489; energy -94700.671523
K1 -0.00106 0.00142 -0.00325
K2 0.00537 -0.00038 0.03853
K3 0.00006 -0.00122 0.00000
K4 0.00142 0.00262 0.00070
Tl1 -0.00240 -0.00042 0.00004
Tl2 -0.00077 -0.00037 -0.00211
Tl3 -0.00038 -0.00009 -0.00137
Tl4 0.00005 0.00033 0.00278
Rb1 0.00038 -0.00018 -0.00154
Rb2 0.00033 0.00020 -0.00046
Rb3 0.00016 -0.00026 0.00205
Rb4 0.00046 -0.00200 -0.00378
P1 -0.00091 0.00706 -0.00827
P2 0.01358 0.00438 -0.00495
P3 0.00223 0.00299 0.00698
P4 -0.00064 0.00121 -0.00673
P5 0.00311 -0.00671 -0.01566
P6 -0.00119 0.00023 -0.00254
P7 -0.00103 -0.00461 0.00020
P8 0.00171 -0.00367 -0.00258
P9 -0.00079 -0.00115 0.00207
P10 -0.00232 -0.00355 -0.00278
P11 -0.00496 -0.00303 0.00605
P12 0.00128 0.00185 -0.00310
O1 0.00100 -0.00234 0.00238
O2 -0.00126 -0.00373 -0.00204
O3 0.00070 -0.00239 0.00062
O4 0.00078 0.00068 0.00297
O5 -0.00231 0.00010 0.00470
O6 -0.00111 -0.00017 -0.00465
O7 -0.00187 0.00146 -0.00442
O8 0.00045 0.00033 0.00122
O9 -0.00277 0.00217 -0.00479
O10 -0.00157 -0.00025 0.00244
O11 -0.00114 -0.00027 -0.00523
O12 -0.00128 -0.00037 0.00314
O13 0.00081 -0.00112 0.00534
O14 -0.00054 0.00227 0.00196
O15 0.00219 0.00142 0.00047
O16 -0.00094 0.00274 0.00357
O17 -0.00017 -0.00019 0.00046
O18 -0.00050 -0.00011 0.00080
O19 -0.00081 -0.00082 -0.00196
O20 0.00117 0.00126 0.00057
O21 0.00008 0.00097 -0.00191
O22 0.00091 -0.00054 0.00031
O23 -0.00016 0.00085 -0.00238
O24 -0.00155 0.00043 0.00200
O25 -0.00109 0.00161 -0.00073
O26 0.00087 0.00063 -0.00044
O27 -0.00385 0.00113 -0.00282
O28 0.00053 0.00055 0.00034
O29 -0.00078 -0.00266 0.00142
O30 0.00082 0.00130 -0.00003
O31 -0.00039 -0.00180 -0.00302
O32 -0.00026 -0.00073 0.00069
O33 0.00075 0.00059 -0.00179
O34 0.00037 0.00160 0.00234
O35 0.00024 0.00101 -0.00388
O36 -0.00105 -0.00026 0.00208

K3 moved by 0.01500 -0.00001 0.00000; energy -94700.671583
K1 0.00035 0.00028 0.00000
K2 -0.00053 0.00017 0.00035
K3 -0.03114 -0.00008 -0.00258
K4 0.00142 -0.00117 -0.00020
Tl1 0.00168 -0.00232 0.00020
Tl2 -0.00072 -0.00091 0.00226
Tl3 -0.00101 -0.00082 0.00010
Tl4 -0.00018 0.00233 -0.00199
Rb1 0.00038 -0.00001 0.00036
Rb2 0.00056 0.00011 0.00011
Rb3 0.00460 0.00033 0.00186
Rb4 -0.00008 0.00010 -0.00040
P1 0.00018 0.00164 0.00049
P2 -0.00112 -0.00169 0.00028
P3 -0.00290 -0.00074 -0.00797
P4 -0.00010 0.00127 0.00043
P5 -0.00045 0.00797 -0.00536
P6 -0.00181 0.00067 0.00024
P7 0.00107 -0.00326 0.00457
P8 0.00531 0.00178 -0.00807
P9 0.02446 0.00290 0.00987
P10 -0.00009 0.00004 0.00007
P11 0.00095 0.00211 -0.00096
P12 0.00324 0.00376 0.00130
O1 -0.00078 -0.00101 -0.00044
O2 0.00003 0.00117 0.00234
O3 0.00399 -0.00184 0.00194
O4 0.00097 0.00015 -0.00038
O5 -0.00132 -0.00233 0.00129
O6 0.00079 0.00026 0.00048
O7 -0.00033 0.00039 0.00029
O8 0.00017 0.00007 -0.00085
O9 -0.00014 0.00034 0.00035
O10 0.00120 0.00047 -0.00053
O11 0.00153 -0.00034 0.00034
O12 -0.00048 -0.00081 -0.00045
O13 0.00096 -0.00164 0.00188
O14 -0.00010 0.00055 -0.00055
O15 0.00014 0.00119 -0.00078
O16 -0.00094 -0.00133 0.00112
O17 0.00257 -0.00293 0.00051
O18 -0.00049 0.00020 0.00014
O19 -0.00046 -0.00032 0.00237
O20 0.00321 0.00095 -0.00080
O21 0.00331 0.00073 0.00051
O22 0.00161 -0.00066 -0.00151
O23 0.00243 -0.00221 0.00103
O24 -0.00198 0.00007 0.00169
O25 -0.00847 0.00127 -0.00129
O26 -0.00100 -0.00233 -0.00078
O27 -0.00101 0.00024 -0.00034
O28 -0.00212 -0.00180 -0.00210
O29 0.00181 0.00007 -0.00039
O30 -0.00056 -0.00010 0.00049
O31 0.00108 0.00045 -0.00096
O32 -0.00175 -0.00088 -0.00017
O33 -0.00627 -0.00161 -0.00128
O34 0.00012 0.00084 0.00052
O35 -0.00121 -0.00091 0.00165
O36 -0.00060 -0.00085 -0.00031

K3 moved by -0.01500 0.00001 0.00000; energy -94700.671574
K1 0.00043 0.00007 0.00032
K2 0.00065 -0.00036 -0.00040
K3 0.03149 0.00055 0.00139
K4 -0.00105 0.00239 0.00004
Tl1 -0.00114 0.00329 -0.00004
Tl2 -0.00051 0.00013 -0.00165
Tl3 0.00036 0.00029 0.00081
Tl4 -0.00010 -0.00199 0.00154
Rb1 -0.00006 -0.00021 0.00065
Rb2 0.00007 0.00012 0.00040
Rb3 -0.00469 -0.00064 -0.00212
Rb4 0.00028 0.00026 -0.00056
P1 0.00195 -0.00111 -0.00093
P2 -0.00061 0.00005 0.00100
P3 0.00353 0.00213 0.00519
P4 0.00302 -0.00051 0.00213
P5 -0.00157 -0.00677 0.00580
P6 -0.00049 -0.00205 -0.00118
P7 0.00039 0.00411 -0.00727
P8 -0.00176 -0.00237 0.01008
P9 -0.02635 -0.00311 -0.00672
P10 -0.00266 0.00149 -0.00129
P11 -0.00107 0.00148 0.00025
P12 -0.00009 -0.00248 -0.00139
O1 -0.00165 0.00003 -0.00027
O2 0.00014 -0.00046 -0.00014
O3 -0.00024 -0.00028 0.00103
O4 0.00031 0.00132 0.00030
O5 0.00109 0.00161 -0.00063
O6 0.00018 -0.00022 0.00049
O7 0.00060 0.00124 0.00037
O8 -0.00136 -0.00018 -0.00066
O9 -0.00132 0.00051 0.00070
O10 0.00168 -0.00009 -0.00065
O11 -0.00302 -0.00023 -0.00077
O12 -0.00122 -0.00035 -0.00094
O13 -0.00345 0.00092 -0.00173
O14 -0.00117 0.00195 0.00352
O15 0.00308 -0.00084 0.00212
O16 0.00035 -0.00008 -0.00188
O17 -0.00195 0.00086 -0.00053
O18 -0.00081 0.00060 0.00069
O19 -0.00031 -0.00090 -0.00299
O20 -0.00198 -0.00029 -0.00027
O21 -0.00220 -0.00004 -0.00151
O22 0.00065 0.00022 -0.00084
O23 -0.00389 0.00019 -0.00148
O24 -0.00007 -0.00002 -0.00161
O25 0.00688 0.00045 -0.00097
O26 -0.00040 -0.00288 -0.00107
O27 -0.00027 -0.00013 -0.00042
O28 0.00325 0.00307 0.00176
O29 -0.00198 0.00020 -0.00030
O30 0.00103 -0.00009 -0.00036
O31 -0.00098 -0.00300 0.00129
O32 0.00073 0.00004 -0.00034
O33 0.00804 0.00210 -0.00038
O34 0.00073 0.00052 0.00075
O35 0.00030 -0.00074 0.00083
O36 -0.00085 0.00025 0.00080

K3 moved by 0.00076 0.01498 0.00000; energy -94700.671608
K1 0.00040 0.00019 0.00001
K2 0.00020 0.00243 0.00103
K3 -0.00134 -0.02744 0.00216
K4 -0.00193 0.00387 0.00003
Tl1 -0.00130 0.00448 -0.00004
Tl2 -0.00107 -0.00106 -0.00093
Tl3 -0.00074 -0.00100 0.00335
Tl4 0.00189 0.00199 -0.00301
Rb1 0.00021 0.00080 0.00009
Rb2 0.00025 -0.00054 0.00036
Rb3 0.00073 -0.00240 0.00099
Rb4 0.00010 0.00081 -0.00080
P1 0.00591 0.01481 0.00200
P2 -0.00093 0.00102 0.00104
P3 -0.00139 -0.00570 0.00866
P4 0.00003 0.00803 -0.00304
P5 0.00506 0.01032 -0.00805
P6 -0.00061 -0.00507 0.00060
P7 -0.00007 0.00365 -0.00934
P8 0.00467 -0.00572 -0.00191
P9 0.00158 -0.01021 0.00429
P10 -0.00097 0.00289 -0.00172
P11 -0.00050 0.00483 -0.00019
P12 0.00250 0.00050 0.00226
O1 -0.00368 -0.00195 -0.00152
O2 0.00056 0.00012 -0.00115
O3 0.00030 0.00137 -0.00136
O4 0.00068 -0.00595 -0.00279
O5 -0.00106 -0.00410 0.00175
O6 0.00041 -0.00050 0.00027
O7 -0.00022 -0.00047 0.00001
O8 -0.00033 -0.00149 0.00030
O9 -0.00205 -0.00450 0.00172
O10 0.00162 -0.00032 -0.00056
O11 -0.00002 0.00341 -0.00204
O12 -0.00086 -0.00190 0.00058
O13 0.00011 -0.00520 0.00478
O14 -0.00121 0.00340 0.00424
O15 0.00286 -0.00101 0.00276
O16 -0.00119 0.00120 0.00279
O17 -0.00037 0.00367 -0.00080
O18 -0.00073 0.00139 0.00005
O19 0.00018 0.00329 -0.00121
O20 0.00134 0.00383 -0.00117
O21 0.00084 0.00229 0.00105
O22 0.00076 0.00103 -0.00168
O23 -0.00237 0.00202 -0.00053
O24 -0.00165 0.00106 0.00063
O25 -0.00168 0.00446 -0.00253
O26 -0.00055 -0.00435 -0.00153
O27 -0.00014 -0.00100 -0.00016
O28 -0.00074 0.00269 -0.00036
O29 -0.00148 0.00032 -0.00066
O30 -0.00016 -0.00062 0.00129
O31 0.00000 -0.00289 0.00161
O32 -0.00054 -0.00067 -0.00093
O33 -0.00033 0.00331 -0.00229
O34 0.00028 0.00010 0.00101
O35 -0.00068 -0.00308 0.00106
O36 -0.00064 -0.00043 -0.00051

K3 moved by -0.00076 -0.01498 0.00000; energy -94700.671607
K1 0.00037 0.00017 0.00031
K2 -0.00009 -0.00263 -0.00110
K3 0.00251 0.02730 -0.00289
K4 0.00225 -0.00266 -0.00019
Tl1 0.00188 -0.00347 0.00021
Tl2 -0.00015 0.00031 0.00150
Tl3 0.00008 0.00045 -0.00241
Tl4 -0.00211 -0.00166 0.00254
Rb1 0.00011 -0.00102 0.00092
Rb2 0.00038 0.00077 0.00015
Rb3 -0.00081 0.00213 -0.00118
Rb4 0.00011 -0.00045 -0.00015
P1 -0.00366 -0.01408 -0.00238
P2 -0.00079 -0.00265 0.00022
P3 0.00207 0.00715 -0.01145
P4 0.00293 -0.00728 0.00569
P5 -0.00727 -0.00913 0.00855
P6 -0.00170 0.00368 -0.00154
P7 0.00151 -0.00281 0.00661
P8 -0.00115 0.00529 0.00373
P9 -0.00376 0.00991 -0.00140
P10 -0.00178 -0.00137 0.00050
P11 0.00038 -0.00122 -0.00054
P12 0.00067 0.00064 -0.00234
O1 0.00118 0.00099 0.00077
O2 -0.00040 0.00058 0.00335
O3 0.00344 -0.00350 0.00434
O4 0.00059 0.00740 0.00267
O5 0.00085 0.00338 -0.00109
O6 0.00056 0.00053 0.00071
O7 0.00049 0.00209 0.00067
O8 -0.00088 0.00137 -0.00183
O9 0.00056 0.00531 -0.00066
O10 0.00126 0.00069 -0.00062
O11 -0.00141 -0.00412 0.00145
O12 -0.00084 0.00074 -0.00201
O13 -0.00258 0.00451 -0.00469
O14 -0.00005 -0.00089 -0.00125
O15 0.00036 0.00135 -0.00141
O16 0.00063 -0.00268 -0.00358
O17 0.00041 -0.00563 0.00056
O18 -0.00056 -0.00059 0.00077
O19 -0.00097 -0.00452 0.00056
O20 -0.00009 -0.00317 0.00011
O21 0.00015 -0.00175 -0.00207
O22 0.00148 -0.00147 -0.00066
O23 0.00088 -0.00406 0.00009
O24 -0.00040 -0.00103 -0.00051
O25 0.00020 -0.00276 0.00028
O26 -0.00085 -0.00086 -0.00032
O27 -0.00114 0.00110 -0.00059
O28 0.00187 -0.00131 0.00010
O29 0.00133 0.00046 0.00015
O30 0.00062 0.00044 -0.00116
O31 0.00010 0.00035 -0.00127
O32 -0.00048 -0.00014 0.00042
O33 0.00214 -0.00272 0.00063
O34 0.00056 0.00126 0.00026
O35 -0.00024 0.00141 0.00142
O36 -0.00081 -0.00014 0.00100

K3 moved by 0.00145 0.00109 0.01489; energy -94700.671535
K1 0.00040 0.00013 0.00184
K2 0.00028 0.00098 -0.00046
K3 -0.00449 0.00065 -0.03666
K4 0.00012 0.00055 -0.00220
Tl1 -0.00007 0.00051 -0.00280
Tl2 0.00113 -0.00189 0.00407
Tl3 -0.00053 0.00253 0.00490
Tl4 -0.00174 -0.00250 -0.00119
Rb1 0.00011 -0.00016 0.00110
Rb2 0.00011 0.00023 0.00229
Rb3 0.00233 0.00072 0.00010
Rb4 0.00014 0.00013 0.00086
P1 0.00292 0.00549 -0.00270
P2 -0.00119 0.00228 0.00482
P3 -0.00412 0.00773 0.01349
P4 0.00211 -0.00030 0.00240
P5 -0.00286 -0.00151 -0.00787
P6 0.00041 -0.00156 0.00853
P7 0.00261 -0.00590 0.00750
P8 -0.01077 -0.00547 0.00584
P9 0.00362 0.00383 -0.00483
P10 -0.00136 -0.00044 0.00331
P11 -0.00002 0.00257 -0.00019
P12 0.00203 0.00461 0.00133
O1 -0.00159 -0.00182 0.00021
O2 0.00084 -0.00291 -0.00272
O3 0.00043 -0.00042 -0.00401
O4 0.00038 -0.00024 -0.00008
O5 0.00046 -0.00040 0.00203
O6 0.00027 -0.00067 -0.00088
O7 0.00006 0.00017 0.00006
O8 -0.00106 0.00019 -0.00036
O9 -0.00144 -0.00126 0.00324
O10 0.00183 0.00007 -0.00321
O11 0.00017 -0.00108 0.00147
O12 -0.00089 -0.00012 -0.00148
O13 -0.00015 0.00074 0.00118
O14 -0.00063 0.00095 -0.00187
O15 -0.00052 0.00193 -0.00244
O16 0.00082 0.00304 0.00280
O17 0.00242 -0.00104 0.00378
O18 -0.00156 0.00033 -0.00189
O19 0.00175 -0.00054 -0.00434
O20 0.00044 -0.00079 0.00539
O21 0.00101 0.00049 0.00443
O22 0.00177 -0.00032 -0.00556
O23 0.00155 -0.00185 0.00325
O24 0.00167 0.00033 -0.00235
O25 0.00258 -0.00009 0.00113
O26 -0.00068 -0.00271 -0.00173
O27 -0.00052 -0.00043 -0.00123
O28 -0.00091 -0.00197 -0.00050
O29 -0.00013 0.00016 0.00223
O30 0.00018 0.00014 -0.00122
O31 0.00083 0.00112 -0.00144
O32 -0.00078 -0.00155 -0.00037
O33 0.00018 -0.00168 0.00404
O34 0.00115 0.00033 -0.00189
O35 -0.00030 -0.00026 0.00185
O36 -0.00083 -0.00105 -0.00101

K3 moved by -0.00145 -0.00109 -0.01489; energy -94700.671548
K1 0.00037 0.00022 -0.00152
K2 -0.00017 -0.00118 0.00042
K3 0.00554 -0.00053 0.03556
K4 0.00024 0.00064 0.00204
Tl1 0.00062 0.00052 0.00297
Tl2 -0.00232 0.00109 -0.00346
Tl3 -0.00014 -0.00301 -0.00396
Tl4 0.00149 0.00283 0.00079
Rb1 0.00021 -0.00006 -0.00009
Rb2 0.00052 0.00000 -0.00179
Rb3 -0.00244 -0.00102 -0.00028
Rb4 0.00006 0.00023 -0.00181
P1 -0.00074 -0.00492 0.00225
P2 -0.00052 -0.00394 -0.00353
P3 0.00497 -0.00653 -0.01647
P4 0.00081 0.00107 0.00015
P5 0.00082 0.00279 0.00825
P6 -0.00275 0.00023 -0.00953
P7 -0.00119 0.00682 -0.01021
P8 0.01410 0.00490 -0.00396
P9 -0.00574 -0.00407 0.00764
P10 -0.00141 0.00197 -0.00452
P11 -0.00009 0.00102 -0.00050
P12 0.00113 -0.00339 -0.00146
O1 -0.00086 0.00085 -0.00091
O2 -0.00068 0.00364 0.00493
O3 0.00331 -0.00170 0.00706
O4 0.00089 0.00171 0.00000
O5 -0.00068 -0.00032 -0.00136
O6 0.00070 0.00071 0.00185
O7 0.00021 0.00146 0.00060
O8 -0.00013 -0.00030 -0.00114
O9 -0.00003 0.00209 -0.00218
O10 0.00105 0.00032 0.00202
O11 -0.00159 0.00040 -0.00210
O12 -0.00082 -0.00103 0.00009
O13 -0.00231 -0.00146 -0.00101
O14 -0.00063 0.00152 0.00484
O15 0.00375 -0.00160 0.00378
O16 -0.00137 -0.00444 -0.00352
O17 -0.00227 -0.00095 -0.00399
O18 0.00028 0.00047 0.00272
O19 -0.00259 -0.00068 0.00372
O20 0.00057 0.00128 -0.00578
O21 0.00027 0.00042 -0.00542
O22 0.00048 -0.00013 0.00323
O23 -0.00316 -0.00003 -0.00384
O24 -0.00370 -0.00029 0.00247
O25 -0.00402 0.00178 -0.00332
O26 -0.00072 -0.00250 -0.00013
O27 -0.00078 0.00055 0.00045
O28 0.00202 0.00331 0.00025
O29 -0.00005 0.00021 -0.00288
O30 0.00029 -0.00032 0.00133
O31 -0.00075 -0.00368 0.00176
O32 -0.00023 0.00073 -0.00012
O33 0.00164 0.00222 -0.00567
O34 -0.00030 0.00102 0.00315
O35 -0.00060 -0.00140 0.00060
O36 -0.00063 0.00047 0.00151

K4 moved by 0.01500 -0.00001 0.00000; energy -94700.671575
K1 0.00027 0.00012 0.00031
K2 0.00038 0.00161 -0.00144
K3 0.00162 -0.00215 -0.00047
K4 -0.03201 0.00109 -0.00144
Tl1 0.00184 -0.00117 -0.00036
Tl2 -0.00035 -0.00023 0.00004
Tl3 -0.00044 -0.00088 0.00265
Tl4 0.00541 0.00022 0.00203
Rb1 -0.00035 -0.00038 0.00036
Rb2 0.00024 0.00020 0.00013
Rb3 -0.00062 0.00006 0.00019
Rb4 0.00035 0.00021 -0.00059
P1 0.02654 0.00384 0.00844
P2 -0.00006 -0.00134 0.00127
P3 0.00134 0.00073 -0.00151
P4 0.00328 0.00340 0.00272
P5 -0.00115 0.00308 0.00102
P6 -0.00132 -0.00175 -0.00066
P7 -0.00205 -0.00089 -0.00852
P8 0.00022 0.00079 0.00023
P9 -0.00055 0.00660 -0.00398
P10 -0.00201 0.00208 -0.00011
P11 0.00003 -0.00089 0.00435
P12 0.00569 0.00210 -0.00910
O1 -0.00910 0.00006 -0.00087
O2 -0.00015 0.00053 0.00109
O3 0.00143 -0.00072 0.00133
O4 -0.00190 -0.00184 -0.00211
O5 0.00142 -0.00030 0.00028
O6 0.00003 -0.00001 0.00053
O7 0.00086 0.00209 -0.00061
O8 -0.00190 -0.00058 -0.00069
O9 -0.00791 -0.00168 0.00003
O10 0.00134 0.00027 -0.00080
O11 -0.00127 -0.00018 -0.00027
O12 -0.00088 -0.00115 -0.00127
O13 -0.00127 -0.00101 0.00001
O14 -0.00074 0.00219 0.00289
O15 0.00345 -0.00067 0.00122
O16 0.00003 -0.00167 -0.00085
O17 -0.00078 -0.00259 0.00108
O18 -0.00039 0.00067 0.00035
O19 -0.00076 -0.00106 -0.00047
O20 0.00125 0.00051 -0.00066
O21 0.00087 0.00001 -0.00043
O22 0.00084 0.00015 -0.00121
O23 0.00153 -0.00147 0.00068
O24 -0.00068 -0.00023 0.00021
O25 0.00157 -0.00045 0.00048
O26 -0.00026 -0.00334 -0.00266
O27 -0.00176 0.00086 -0.00158
O28 -0.00011 0.00019 0.00132
O29 0.00201 -0.00220 0.00009
O30 0.00053 -0.00030 -0.00019
O31 -0.00095 -0.00079 0.00291
O32 0.00212 0.00005 -0.00131
O33 0.00346 0.00140 -0.00050
O34 0.00089 0.00028 0.00027
O35 0.00257 -0.00337 0.00432
O36 -0.00171 -0.00014 0.00180

K4 moved by -0.01500 0.00001 0.00000; energy -94700.671572
K1 0.00050 0.00023 0.00001
K2 -0.00030 -0.00179 0.00138
K3 -0.00085 0.00217 -0.00044
K4 0.03197 0.00052 0.00099
Tl1 -0.00126 0.00219 0.00053
Tl2 -0.00086 -0.00054 0.00056
Tl3 -0.00024 0.00035 -0.00171
Tl4 -0.00568 0.00009 -0.00254
Rb1 0.00068 0.00016 0.00064
Rb2 0.00039 0.00003 0.00038
Rb3 0.00054 -0.00035 -0.00039
Rb4 -0.00015 0.00015 -0.00037
P1 -0.02408 -0.00326 -0.00865
P2 -0.00165 -0.00032 0.00001
P3 -0.00066 0.00067 -0.00132
P4 -0.00034 -0.00257 -0.00013
P5 -0.00097 -0.00191 -0.00056
P6 -0.00100 0.00038 -0.00029
P7 0.00344 0.00174 0.00585
P8 0.00321 -0.00133 0.00160
P9 -0.00156 -0.00682 0.00688
P10 -0.00073 -0.00055 -0.00109
P11 -0.00014 0.00448 -0.00503
P12 -0.00242 -0.00094 0.00916
O1 0.00651 -0.00100 0.00016
O2 0.00031 0.00019 0.00113
O3 0.00232 -0.00141 0.00166
O4 0.00317 0.00323 0.00196
O5 -0.00164 -0.00038 0.00038
O6 0.00094 0.00005 0.00044
O7 -0.00059 -0.00046 0.00127
O8 0.00070 0.00045 -0.00083
O9 0.00639 0.00245 0.00103
O10 0.00154 0.00012 -0.00039
O11 -0.00025 -0.00036 -0.00011
O12 -0.00081 -0.00002 -0.00015
O13 -0.00117 0.00029 0.00015
O14 -0.00052 0.00031 0.00007
O15 -0.00023 0.00100 0.00012
O16 -0.00059 0.00027 0.00012
O17 0.00076 0.00061 -0.00133
O18 -0.00090 0.00013 0.00048
O19 -0.00004 -0.00014 -0.00015
O20 0.00004 0.00016 -0.00044
O21 0.00044 0.00095 -0.00059
O22 0.00141 -0.00059 -0.00113
O23 -0.00288 -0.00072 -0.00100
O24 -0.00134 0.00027 -0.00010
O25 -0.00305 0.00213 -0.00274
O26 -0.00114 -0.00188 0.00079
O27 0.00045 -0.00074 0.00080
O28 0.00123 0.00115 -0.00161
O29 -0.00157 0.00233 -0.00053
O30 -0.00008 0.00011 0.00033
O31 0.00107 -0.00176 -0.00259
O32 -0.00317 -0.00088 0.00085
O33 -0.00186 -0.00113 -0.00113
O34 -0.00004 0.00108 0.00099
O35 -0.00355 0.00185 -0.00205
O36 0.00023 -0.00044 -0.00132

K4 moved by 0.00076 0.01498 0.00000; energy -94700.671582
K1 0.00043 0.00070 -0.00004
K2 0.00180 0.00132 -0.00241
K3 -0.00131 0.00326 -0.00057
K4 -0.00103 -0.03145 0.00231
Tl1 -0.00301 0.00459 0.00029
Tl2 -0.00055 0.00085 -0.00002
Tl3 -0.00082 -0.00074 -0.00073
Tl4 0.00063 -0.00285 0.00109
Rb1 -0.00019 -0.00025 0.00243
Rb2 0.00035 0.00021 0.00015
Rb3 0.00025 0.00262 0.00082
Rb4 0.00012 -0.00041 -0.00026
P1 0.00403 -0.00993 0.00274
P2 -0.00118 0.00075 -0.00066
P3 -0.00014 0.00361 -0.00198
P4 0.00273 -0.00032 0.00431
P5 0.00405 0.01543 0.00374
P6 -0.00122 0.00129 0.00001
P7 -0.00124 -0.00574 0.00928
P8 0.00016 0.00783 -0.00262
P9 0.00557 0.00966 -0.00669
P10 -0.00103 -0.00353 0.00036
P11 -0.00123 0.00457 -0.00833
P12 0.00453 -0.00457 -0.00224
O1 -0.00210 0.00294 -0.00179
O2 0.00027 -0.00092 0.00095
O3 0.00257 -0.00211 0.00192
O4 -0.00058 0.00287 -0.00016
O5 -0.00019 0.00271 0.00174
O6 0.00060 -0.00031 0.00102
O7 0.00016 -0.00064 0.00197
O8 -0.00081 -0.00026 -0.00180
O9 -0.00296 0.00373 -0.00083
O10 0.00150 -0.00026 -0.00011
O11 -0.00057 -0.00215 0.00077
O12 -0.00084 -0.00067 -0.00175
O13 -0.00381 -0.00147 -0.00186
O14 -0.00015 0.00086 -0.00092
O15 -0.00007 0.00251 -0.00213
O16 -0.00004 -0.00756 -0.00348
O17 -0.00171 -0.00540 0.00120
O18 -0.00071 -0.00011 0.00023
O19 -0.00063 -0.00162 -0.00041
O20 0.00097 -0.00135 0.00025
O21 -0.00046 -0.00446 0.00047
O22 0.00136 -0.00076 -0.00125
O23 -0.00026 0.00289 -0.00232
O24 -0.00098 -0.00141 0.00103
O25 0.00012 -0.00417 0.00331
O26 -0.00111 -0.00039 0.00167
O27 0.00086 -0.00104 0.00164
O28 -0.00028 0.00211 0.00261
O29 -0.00014 0.00535 -0.00077
O30 0.00031 0.00079 -0.00041
O31 0.00023 0.00272 -0.00060
O32 -0.00006 0.00283 -0.00127
O33 0.00081 0.00217 0.00028
O34 0.00030 0.00172 0.00024
O35 -0.00202 0.00332 -0.00103
O36 -0.00134 0.00063 0.00059

K4 moved by -0.00076 -0.01498 0.00000; energy -94700.671566
K1 0.00034 -0.00035 0.00037
K2 -0.00167 -0.00151 0.00233
K3 0.00211 -0.00322 -0.00034
K4 0.00170 0.03224 -0.00230
Tl1 0.00352 -0.00357 -0.00012
Tl2 -0.00067 -0.00162 0.00062
Tl3 0.00016 0.00024 0.00164
Tl4 -0.00088 0.00319 -0.00150
Rb1 0.00051 0.00001 -0.00141
Rb2 0.00028 0.00003 0.00036
Rb3 -0.00034 -0.00292 -0.00104
Rb4 0.00008 0.00076 -0.00069
P1 -0.00186 0.01039 -0.00319
P2 -0.00054 -0.00240 0.00194
P3 0.00083 -0.00218 -0.00088
P4 0.00022 0.00103 -0.00171
P5 -0.00605 -0.01405 -0.00320
P6 -0.00109 -0.00264 -0.00097
P7 0.00270 0.00666 -0.01195
P8 0.00332 -0.00837 0.00454
P9 -0.00786 -0.00987 0.00963
P10 -0.00173 0.00504 -0.00158
P11 0.00110 -0.00100 0.00759
P12 -0.00128 0.00587 0.00208
O1 -0.00039 -0.00390 0.00108
O2 -0.00011 0.00163 0.00127
O3 0.00119 -0.00003 0.00108
O4 0.00183 -0.00137 0.00009
O5 0.00008 -0.00269 -0.00082
O6 0.00037 0.00035 -0.00005
O7 0.00012 0.00228 -0.00130
O8 -0.00039 0.00016 0.00028
O9 0.00149 -0.00284 0.00189
O10 0.00138 0.00065 -0.00107
O11 -0.00094 0.00160 -0.00114
O12 -0.00086 -0.00048 0.00034
O13 0.00130 0.00076 0.00197
O14 -0.00112 0.00162 0.00389
O15 0.00330 -0.00219 0.00348
O16 -0.00053 0.00613 0.00271
O17 0.00170 0.00342 -0.00146
O18 -0.00058 0.00091 0.00060
O19 -0.00018 0.00038 -0.00022
O20 0.00029 0.00200 -0.00136
O21 0.00175 0.00538 -0.00149
O22 0.00090 0.00031 -0.00109
O23 -0.00103 -0.00524 0.00186
O24 -0.00104 0.00145 -0.00095
O25 -0.00158 0.00589 -0.00561
O26 -0.00029 -0.00481 -0.00353
O27 -0.00216 0.00115 -0.00242
O28 0.00142 -0.00084 -0.00292
O29 0.00000 -0.00509 0.00010
O30 0.00016 -0.00097 0.00052
O31 -0.00014 -0.00528 0.00091
O32 -0.00098 -0.00365 0.00078
O33 0.00069 -0.00201 -0.00191
O34 0.00055 -0.00035 0.00103
O35 0.00097 -0.00486 0.00328
O36 -0.00014 -0.00122 -0.00007

K4 moved by 0.00145 0.00109 0.01489; energy -94700.671498
K1 0.00035 0.00000 0.00144
K2 -0.00122 -0.00212 -0.00081
K3 0.00025 0.00018 -0.00258
K4 -0.00393 0.00065 -0.04210
Tl1 0.00015 0.00034 -0.00293
Tl2 -0.00051 -0.00052 0.00120
Tl3 0.00149 -0.00193 0.00457
Tl4 0.00219 0.00113 -0.00036
Rb1 -0.00015 0.00186 0.00364
Rb2 0.00035 0.00009 0.00203
Rb3 0.00026 0.00114 -0.00057
Rb4 -0.00012 0.00030 0.00171
P1 0.00586 0.00468 -0.00631
P2 -0.00062 -0.00210 0.00411
P3 0.00047 0.00217 -0.00178
P4 0.00258 0.00439 0.00328
P5 0.00088 0.00568 -0.00139
P6 -0.00161 0.00279 0.00411
P7 -0.00399 0.00868 0.01480
P8 0.00188 -0.00106 0.00225
P9 -0.00314 -0.00254 -0.00653
P10 0.00065 -0.00019 0.00807
P11 0.00230 -0.00449 0.00769
P12 -0.01264 -0.00413 0.00567
O1 0.00236 -0.00163 0.00206
O2 0.00004 0.00034 0.00051
O3 0.00206 -0.00172 0.00071
O4 -0.00072 -0.00214 -0.00057
O5 0.00036 0.00092 0.00380
O6 0.00030 0.00034 -0.00062
O7 0.00063 0.00322 -0.00117
O8 -0.00129 -0.00145 -0.00072
O9 -0.00141 -0.00132 0.00549
O10 0.00178 0.00029 -0.00271
O11 -0.00068 -0.00074 0.00079
O12 -0.00093 -0.00126 -0.00216
O13 -0.00188 -0.00153 0.00027
O14 0.00011 -0.00253 -0.00273
O15 -0.00032 0.00076 -0.00497
O16 -0.00040 -0.00158 -0.00065
O17 0.00042 -0.00065 0.00139
O18 -0.00088 -0.00031 -0.00099
O19 -0.00043 -0.00176 -0.00063
O20 0.00047 0.00073 -0.00062
O21 0.00004 -0.00152 0.00180
O22 0.00160 -0.00042 -0.00407
O23 -0.00026 -0.00159 0.00137
O24 -0.00081 0.00036 -0.00086
O25 0.00043 0.00196 -0.00015
O26 -0.00088 -0.00269 -0.00393
O27 -0.00288 0.00191 -0.00324
O28 0.00211 0.00476 0.00289
O29 0.00209 -0.00020 0.00363
O30 -0.00070 -0.00023 -0.00195
O31 0.00236 -0.00191 -0.00431
O32 -0.00093 -0.00081 0.00819
O33 0.00136 0.00034 0.00419
O34 0.00106 0.00027 -0.00361
O35 0.00184 -0.00302 0.00684
O36 0.00220 -0.00020 -0.00251

K4 moved by -0.00145 -0.00109 -0.01489; energy -94700.671499
K1 0.00042 0.00035 -0.00112
K2 0.00133 0.00193 0.00078
K3 0.00051 -0.00012 0.00167
K4 0.00462 0.00054 0.04166
Tl1 0.00042 0.00065 0.00310
Tl2 -0.00070 -0.00026 -0.00061
Tl3 -0.00212 0.00138 -0.00363
Tl4 -0.00248 -0.00081 -0.00004
Rb1 0.00046 -0.00205 -0.00261
Rb2 0.00028 0.00014 -0.00153
Rb3 -0.00034 -0.00144 0.00038
Rb4 0.00033 0.00007 -0.00267
P1 -0.00365 -0.00414 0.00577
P2 -0.00110 0.00046 -0.00282
P3 0.00022 -0.00077 -0.00104
P4 0.00036 -0.00360 -0.00073
P5 -0.00296 -0.00447 0.00184
P6 -0.00070 -0.00417 -0.00505
P7 0.00562 -0.00803 -0.01768
P8 0.00156 0.00052 -0.00042
P9 0.00103 0.00239 0.00935
P10 -0.00345 0.00175 -0.00935
P11 -0.00246 0.00815 -0.00840
P12 0.01566 0.00530 -0.00574
O1 -0.00478 0.00066 -0.00271
O2 0.00012 0.00038 0.00170
O3 0.00168 -0.00041 0.00227
O4 0.00196 0.00360 0.00050
O5 -0.00057 -0.00148 -0.00311
O6 0.00067 -0.00030 0.00158
O7 -0.00036 -0.00161 0.00183
O8 0.00009 0.00133 -0.00079
O9 -0.00004 0.00215 -0.00442
O10 0.00111 0.00008 0.00152
O11 -0.00083 0.00021 -0.00119
O12 -0.00078 0.00010 0.00077
O13 -0.00057 0.00081 -0.00011
O14 -0.00138 0.00505 0.00570
O15 0.00355 -0.00042 0.00638
O16 -0.00016 0.00017 -0.00009
O17 -0.00044 -0.00132 -0.00163
O18 -0.00041 0.00112 0.00182
O19 -0.00037 0.00055 -0.00001
O20 0.00081 -0.00006 -0.00047
O21 0.00126 0.00247 -0.00282
O22 0.00065 -0.00002 0.00172
O23 -0.00103 -0.00071 -0.00187
O24 -0.00121 -0.00032 0.00097
O25 -0.00189 -0.00028 -0.00208
O26 -0.00051 -0.00255 0.00207
O27 0.00159 -0.00180 0.00246
O28 -0.00095 -0.00340 -0.00313
O29 -0.00211 0.00042 -0.00426
O30 0.00118 0.00004 0.00207
O31 -0.00232 -0.00065 0.00465
O32 -0.00040 -0.00017 -0.00783
O33 0.00043 0.00018 -0.00582
O34 -0.00021 0.00108 0.00489
O35 -0.00301 0.00171 -0.00475
O36 -0.00367 -0.00037 0.00301

Tl1 moved by 0.01500 -0.00001 0.00000; energy -94700.671560
K1 0.00069 0.00030 -0.00006
K2 0.00553 0.00047 0.00206
K3 0.00181 -0.00164 -0.00082
K4 0.00171 -0.00278 -0.00013
Tl1 -0.03411 -0.00009 0.00239
Tl2 -0.00138 -0.00110 0.00007
Tl3 0.00007 0.00000 0.00012
Tl4 -0.00151 0.00031 0.00064
Rb1 -0.00003 -0.00066 0.00277
Rb2 0.00012 0.00004 0.00050
Rb3 -0.00001 0.00215 -0.00193
Rb4 0.00013 0.00026 -0.00073
P1 0.00159 0.01100 -0.01134
P2 -0.00177 0.00171 0.00126
P3 0.00010 -0.00406 0.00760
P4 0.00769 0.00215 -0.00942
P5 0.03449 0.01394 0.01077
P6 0.00003 -0.00182 0.00064
P7 0.00190 -0.00010 -0.00190
P8 0.00408 0.00499 0.00333
P9 -0.00204 0.00219 0.00198
P10 -0.00209 -0.00127 -0.00139
P11 -0.00425 0.00229 -0.01093
P12 -0.00094 0.00176 -0.00108
O1 0.00245 -0.00229 0.00214
O2 0.00090 -0.00099 -0.00165
O3 -0.00009 0.00035 -0.00079
O4 -0.00083 0.00021 0.00254
O5 -0.00396 -0.00817 -0.00011
O6 0.00066 -0.00042 0.00019
O7 0.00034 0.00083 0.00338
O8 0.00170 0.00025 -0.00040
O9 0.00196 -0.00170 0.00397
O10 0.00202 -0.00037 -0.00088
O11 0.00232 0.00000 -0.00157
O12 -0.00232 -0.00033 0.00127
O13 -0.01099 -0.00120 -0.00284
O14 -0.00099 0.00185 0.00171
O15 0.00124 0.00073 0.00065
O16 -0.00364 -0.00548 -0.00352
O17 0.00160 -0.00194 -0.00035
O18 -0.00132 0.00042 0.00040
O19 0.00061 0.00150 -0.00191
O20 -0.00113 -0.00061 -0.00067
O21 -0.00755 -0.00274 -0.00074
O22 0.00096 -0.00004 -0.00150
O23 -0.00127 -0.00090 0.00004
O24 -0.00075 -0.00098 -0.00102
O25 -0.00011 -0.00030 -0.00109
O26 -0.00066 -0.00119 0.00156
O27 0.00264 -0.00143 0.00090
O28 0.00110 -0.00029 -0.00052
O29 -0.00132 -0.00296 0.00182
O30 0.00089 0.00043 -0.00009
O31 -0.00050 -0.00135 0.00019
O32 0.00057 0.00007 -0.00059
O33 0.00145 -0.00004 -0.00066
O34 0.00024 0.00120 0.00087
O35 0.00213 -0.00151 0.00437
O36 -0.00022 -0.00063 0.00047

Tl1 moved by -0.01500 0.00001 0.00000; energy -94700.671552
K1 0.00008 0.00006 0.00039
K2 -0.00543 -0.00068 -0.00220
K3 -0.00100 0.00170 -0.00009
K4 -0.00138 0.00392 -0.00005
Tl1 0.03454 0.00140 -0.00259
Tl2 0.00018 0.00032 0.00050
Tl3 -0.00073 -0.00053 0.00081
Tl4 0.00126 0.00001 -0.00108
Rb1 0.00033 0.00044 -0.00173
Rb2 0.00052 0.00019 0.00002
Rb3 -0.00011 -0.00242 0.00172
Rb4 0.00008 0.00010 -0.00022
P1 0.00067 -0.01053 0.01094
P2 0.00007 -0.00335 0.00005
P3 0.00058 0.00543 -0.01036
P4 -0.00449 -0.00149 0.01233
P5 -0.03621 -0.01241 -0.01002
P6 -0.00233 0.00043 -0.00157
P7 -0.00045 0.00095 -0.00083
P8 -0.00064 -0.00537 -0.00145
P9 -0.00025 -0.00251 0.00091
P10 -0.00067 0.00281 0.00018
P11 0.00405 0.00130 0.01027
P12 0.00407 -0.00059 0.00097
O1 -0.00496 0.00134 -0.00287
O2 -0.00074 0.00170 0.00385
O3 0.00381 -0.00245 0.00373
O4 0.00206 0.00127 -0.00267
O5 0.00414 0.00726 0.00090
O6 0.00030 0.00045 0.00078
O7 -0.00003 0.00080 -0.00271
O8 -0.00306 -0.00038 -0.00104
O9 -0.00372 0.00229 -0.00291
O10 0.00086 0.00075 -0.00031
O11 -0.00396 -0.00036 0.00095
O12 0.00056 -0.00082 -0.00273
O13 0.00826 0.00052 0.00297
O14 -0.00028 0.00066 0.00128
O15 0.00200 -0.00039 0.00070
O16 0.00311 0.00391 0.00266
O17 -0.00154 0.00011 0.00012
O18 0.00004 0.00040 0.00042
O19 -0.00141 -0.00271 0.00127
O20 0.00238 0.00123 -0.00044
O21 0.00884 0.00357 -0.00026
O22 0.00128 -0.00039 -0.00084
O23 -0.00011 -0.00125 -0.00030
O24 -0.00125 0.00099 0.00109
O25 -0.00129 0.00196 -0.00114
O26 -0.00073 -0.00403 -0.00343
O27 -0.00392 0.00153 -0.00170
O28 0.00006 0.00169 0.00028
O29 0.00114 0.00323 -0.00251
O30 -0.00040 -0.00061 0.00021
O31 0.00058 -0.00120 0.00015
O32 -0.00157 -0.00088 0.00009
O33 0.00038 0.00061 -0.00100
O34 0.00061 0.00016 0.00040
O35 -0.00300 -0.00018 -0.00194
O36 -0.00123 0.00006 0.00002

Tl1 moved by 0.00076 0.01498 0.00000; energy -94700.671613
K1 0.00031 -0.00057 0.00049
K2 0.00033 -0.00317 0.00125
K3 -0.00237 0.00406 -0.00051
K4 -0.00140 0.00460 -0.00038
Tl1 -0.00210 -0.02713 0.00198
Tl2 -0.00128 -0.00120 0.00427
Tl3 -0.00032 0.00157 -0.00032
Tl4 0.00012 0.00521 0.00173
Rb1 -0.00021 -0.00098 -0.00062
Rb2 0.00041 0.00098 0.00008
Rb3 0.00225 0.00193 -0.00320
Rb4 0.00010 0.00014 -0.00051
P1 0.00856 0.01366 -0.01430
P2 0.00002 -0.00670 0.00235
P3 0.00037 0.00719 -0.01425
P4 0.00466 -0.00731 -0.00106
P5 -0.00015 -0.01457 0.00220
P6 -0.00178 0.00241 -0.00211
P7 0.00005 0.00454 -0.00106
P8 0.00384 -0.00097 0.00469
P9 0.00876 0.02207 0.00430
P10 -0.00141 0.00331 0.00060
P11 -0.00126 -0.00836 0.01445
P12 -0.00044 0.01179 -0.00586
O1 0.00061 -0.00630 0.00566
O2 -0.00079 0.00286 0.00468
O3 0.00410 -0.00324 0.00493
O4 -0.00053 0.00348 0.00456
O5 0.00104 0.00743 0.00035
O6 0.00035 0.00137 0.00002
O7 0.00104 0.00568 -0.00121
O8 -0.00048 0.00442 -0.00165
O9 -0.00109 -0.00076 0.00433
O10 0.00100 0.00176 -0.00156
O11 -0.00249 0.00024 0.00330
O12 -0.00161 0.00090 -0.00021
O13 -0.00108 0.00419 -0.00175
O14 -0.00027 -0.00110 0.00067
O15 0.00240 -0.00112 0.00070
O16 -0.00194 0.00229 -0.00012
O17 -0.00444 -0.00439 -0.00025
O18 -0.00038 -0.00026 0.00112
O19 -0.00097 -0.00440 0.00177
O20 0.00024 -0.00019 -0.00170
O21 0.00011 0.00508 -0.00242
O22 0.00138 -0.00129 -0.00066
O23 -0.00081 -0.00330 0.00024
O24 -0.00107 -0.00006 -0.00123
O25 -0.00468 -0.00091 -0.00318
O26 -0.00025 -0.00298 -0.00442
O27 -0.00338 0.00359 -0.00420
O28 0.00041 -0.00954 -0.00415
O29 -0.00197 -0.00524 0.00229
O30 0.00017 -0.00059 -0.00056
O31 -0.00020 -0.00286 -0.00040
O32 -0.00011 -0.00295 0.00107
O33 -0.00077 -0.00658 0.00135
O34 0.00075 0.00001 0.00024
O35 -0.00069 0.00449 -0.00363
O36 -0.00072 -0.00220 0.00178

Tl1 moved by -0.00076 -0.01498 0.00000; energy -94700.671597
K1 0.00047 0.00092 -0.00016
K2 -0.00021 0.00300 -0.00128
K3 0.00309 -0.00400 -0.00040
K4 0.00179 -0.00339 0.00022
Tl1 0.00291 0.02817 -0.00180
Tl2 0.00005 0.00037 -0.00363
Tl3 -0.00035 -0.00208 0.00125
Tl4 -0.00038 -0.00489 -0.00220
Rb1 0.00052 0.00079 0.00160
Rb2 0.00022 -0.00075 0.00043
Rb3 -0.00229 -0.00222 0.00295
Rb4 0.00010 0.00024 -0.00045
P1 -0.00659 -0.01311 0.01398
P2 -0.00173 0.00501 -0.00107
P3 0.00030 -0.00579 0.01135
P4 -0.00154 0.00823 0.00358
P5 -0.00202 0.01553 -0.00177
P6 -0.00054 -0.00378 0.00115
P7 0.00140 -0.00366 -0.00168
P8 -0.00035 0.00029 -0.00280
P9 -0.01068 -0.02193 -0.00132
P10 -0.00133 -0.00175 -0.00184
P11 0.00114 0.01203 -0.01512
P12 0.00364 -0.01055 0.00585
O1 -0.00306 0.00531 -0.00642
O2 0.00094 -0.00212 -0.00244
O3 -0.00035 0.00112 -0.00194
O4 0.00181 -0.00213 -0.00473
O5 -0.00108 -0.00810 0.00034
O6 0.00063 -0.00133 0.00095
O7 -0.00077 -0.00408 0.00186
O8 -0.00082 -0.00455 0.00026
O9 -0.00063 0.00126 -0.00328
O10 0.00187 -0.00136 0.00038
O11 0.00089 -0.00070 -0.00377
O12 -0.00014 -0.00206 -0.00116
O13 -0.00140 -0.00488 0.00190
O14 -0.00100 0.00360 0.00232
O15 0.00084 0.00145 0.00066
O16 0.00135 -0.00359 -0.00058
O17 0.00437 0.00278 0.00014
O18 -0.00090 0.00107 -0.00029
O19 0.00017 0.00319 -0.00238
O20 0.00103 0.00089 0.00059
O21 0.00121 -0.00404 0.00139
O22 0.00086 0.00086 -0.00168
O23 -0.00056 0.00113 -0.00049
O24 -0.00096 0.00013 0.00132
O25 0.00311 0.00261 0.00086
O26 -0.00115 -0.00226 0.00254
O27 0.00209 -0.00349 0.00342
O28 0.00072 0.01080 0.00381
O29 0.00181 0.00547 -0.00298
O30 0.00030 0.00040 0.00069
O31 0.00029 0.00029 0.00074
O32 -0.00094 0.00210 -0.00159
O33 0.00253 0.00705 -0.00297
O34 0.00010 0.00133 0.00104
O35 -0.00012 -0.00637 0.00589
O36 -0.00073 0.00159 -0.00133

Tl1 moved by 0.00145 0.00109 0.01489; energy -94700.671566
K1 0.00004 0.00026 0.00306
K2 0.00290 0.00086 0.00000
K3 0.00044 0.00002 -0.00338
K4 -0.00025 0.00082 -0.00309
Tl1 -0.00053 0.00022 -0.03331
Tl2 -0.00061 0.00360 0.00579
Tl3 -0.00033 -0.00017 0.00167
Tl4 0.00060 0.00234 -0.00088
Rb1 0.00202 -0.00162 0.00460
Rb2 0.00038 0.00013 0.00214
Rb3 -0.00169 -0.00265 -0.00106
Rb4 0.00009 -0.00005 0.00214
P1 -0.00175 -0.00192 -0.01363
P2 0.00156 -0.00159 0.01266
P3 0.00190 -0.00804 0.01235
P4 -0.02127 -0.00693 0.00600
P5 0.00348 0.00753 -0.00915
P6 -0.00100 -0.00241 0.00560
P7 0.00039 0.00199 -0.00101
P8 0.00264 0.00528 0.00327
P9 0.00232 0.00772 -0.00204
P10 -0.00133 0.00522 0.00485
P11 -0.00480 0.00590 0.01979
P12 0.00174 -0.00026 0.00093
O1 0.00046 0.00029 0.00177
O2 0.00011 -0.00014 -0.00356
O3 -0.00138 0.00172 -0.00340
O4 0.00269 0.00677 0.00481
O5 0.00105 -0.00218 0.00541
O6 -0.00089 -0.00020 -0.00269
O7 0.00217 0.00103 -0.00374
O8 0.00549 -0.00020 0.00213
O9 -0.00130 -0.00135 0.00812
O10 0.00202 0.00010 -0.00647
O11 0.00119 0.00180 -0.00123
O12 0.00410 -0.00031 -0.00433
O13 0.00238 -0.00165 0.00432
O14 -0.00056 0.00091 0.00015
O15 0.00185 -0.00069 -0.00044
O16 -0.00178 -0.00427 -0.00043
O17 -0.00111 -0.00167 0.00280
O18 -0.00093 0.00075 -0.00134
O19 0.00055 0.00253 -0.00278
O20 0.00004 -0.00147 -0.00084
O21 -0.00010 -0.00226 0.00594
O22 0.00213 -0.00064 -0.00497
O23 -0.00082 -0.00117 0.00058
O24 -0.00118 -0.00101 -0.00176
O25 -0.00120 -0.00105 -0.00043
O26 0.00014 -0.00683 -0.00672
O27 -0.00289 0.00137 -0.00734
O28 0.00029 -0.00105 -0.00024
O29 0.00042 -0.00003 0.00235
O30 -0.00024 -0.00107 -0.00152
O31 0.00026 -0.00228 -0.00036
O32 -0.00082 0.00019 -0.00031
O33 0.00025 -0.00251 0.00295
O34 0.00121 0.00003 -0.00254
O35 0.00000 -0.00003 -0.00042
O36 -0.00060 0.00034 -0.00082

Tl1 moved by -0.00145 -0.00109 -0.01489; energy -94700.671562
K1 0.00073 0.00010 -0.00274
K2 -0.00283 -0.00107 -0.00002
K3 0.00034 0.00000 0.00247
K4 0.00059 0.00041 0.00294
Tl1 0.00128 0.00089 0.03334
Tl2 -0.00061 -0.00431 -0.00517
Tl3 -0.00034 -0.00036 -0.00077
Tl4 -0.00086 -0.00202 0.00047
Rb1 -0.00166 0.00138 -0.00358
Rb2 0.00025 0.00010 -0.00163
Rb3 0.00160 0.00235 0.00090
Rb4 0.00011 0.00040 -0.00309
P1 0.00399 0.00259 0.01301
P2 -0.00332 -0.00001 -0.01144
P3 -0.00125 0.00954 -0.01523
P4 0.02381 0.00764 -0.00348
P5 -0.00558 -0.00641 0.00946
P6 -0.00132 0.00105 -0.00655
P7 0.00107 -0.00113 -0.00167
P8 0.00081 -0.00580 -0.00147
P9 -0.00448 -0.00794 0.00494
P10 -0.00142 -0.00372 -0.00606
P11 0.00486 -0.00246 -0.02067
P12 0.00140 0.00146 -0.00110
O1 -0.00292 -0.00129 -0.00242
O2 0.00006 0.00082 0.00578
O3 0.00514 -0.00385 0.00638
O4 -0.00137 -0.00525 -0.00483
O5 -0.00109 0.00149 -0.00468
O6 0.00189 0.00023 0.00366
O7 -0.00193 0.00058 0.00439
O8 -0.00676 -0.00001 -0.00308
O9 -0.00021 0.00210 -0.00703
O10 0.00086 0.00028 0.00530
O11 -0.00287 -0.00216 0.00063
O12 -0.00575 -0.00084 0.00293
O13 -0.00479 0.00091 -0.00403
O14 -0.00071 0.00157 0.00282
O15 0.00138 0.00104 0.00178
O16 0.00121 0.00289 -0.00026
O17 0.00111 -0.00014 -0.00302
O18 -0.00034 0.00006 0.00216
O19 -0.00137 -0.00379 0.00216
O20 0.00123 0.00213 -0.00024
O21 0.00144 0.00321 -0.00692
O22 0.00012 0.00018 0.00262
O23 -0.00056 -0.00098 -0.00087
O24 -0.00085 0.00105 0.00187
O25 -0.00025 0.00274 -0.00180
O26 -0.00155 0.00165 0.00487
O27 0.00159 -0.00126 0.00659
O28 0.00086 0.00240 -0.00001
O29 -0.00061 0.00026 -0.00301
O30 0.00073 0.00089 0.00164
O31 -0.00018 -0.00027 0.00068
O32 -0.00019 -0.00101 -0.00017
O33 0.00155 0.00305 -0.00459
O34 -0.00037 0.00134 0.00381
O35 -0.00084 -0.00178 0.00267
O36 -0.00085 -0.00091 0.00133

Tl2 moved by 0.01500 -0.00001 0.00000; energy -94700.671607
K1 0.00529 0.00043 -0.00132
K2 0.00002 -0.00011 0.00014
K3 0.00030 -0.00043 0.00131
K4 0.00043 0.00065 -0.00002
Tl1 -0.00051 -0.00012 0.00023
Tl2 -0.02697 -0.00486 0.00245
Tl3 0.00152 -0.00377 0.00049
Tl4 -0.00039 0.00022 -0.00015
Rb1 0.00168 -0.00292 -0.00002
Rb2 0.00032 0.00304 0.00251
Rb3 0.00025 -0.00011 -0.00026
Rb4 -0.00060 0.00028 -0.00106
P1 -0.00048 0.00090 0.00124
P2 -0.01016 -0.00008 0.01059
P3 -0.00244 0.00233 -0.00041
P4 0.00100 0.01106 0.00840
P5 0.00582 -0.00184 -0.00104
P6 0.00249 -0.00201 -0.00728
P7 0.00141 -0.00041 -0.00222
P8 0.03840 0.00188 -0.01564
P9 0.00008 0.00488 -0.00473
P10 -0.00024 -0.00029 -0.00088
P11 0.00177 0.00117 0.00070
P12 0.00110 0.00429 0.00012
O1 -0.00032 -0.00148 -0.00006
O2 0.00175 -0.00151 -0.00143
O3 0.00289 -0.00191 0.00328
O4 0.00134 -0.00101 -0.00181
O5 -0.00130 0.00004 0.00070
O6 0.00462 -0.00041 0.00039
O7 -0.00036 0.00074 0.00015
O8 0.00259 -0.00059 -0.00140
O9 -0.00031 0.00055 -0.00017
O10 0.00633 -0.00030 -0.00408
O11 -0.00022 -0.00050 -0.00069
O12 -0.00169 -0.00408 -0.00234
O13 -0.00430 -0.00057 -0.00207
O14 -0.00123 0.00268 0.00320
O15 0.00108 0.00056 0.00062
O16 -0.00663 0.00066 0.00375
O17 0.00276 -0.00144 -0.00099
O18 -0.00250 0.00049 0.00135
O19 0.00008 -0.00100 -0.00061
O20 -0.00995 -0.00069 0.00382
O21 -0.00053 0.00070 -0.00015
O22 0.00105 -0.00049 0.00016
O23 -0.00090 -0.00098 0.00010
O24 -0.00707 0.00016 0.00765
O25 -0.00564 0.00061 0.00079
O26 -0.00118 -0.00190 -0.00084
O27 -0.00065 0.00068 -0.00303
O28 0.00137 -0.00068 -0.00075
O29 0.00029 0.00024 -0.00092
O30 -0.00012 0.00001 -0.00005
O31 0.00006 -0.00092 0.00036
O32 -0.00102 -0.00086 -0.00025
O33 0.00049 -0.00057 0.00007
O34 -0.00038 0.00113 0.00123
O35 -0.00070 -0.00056 0.00089
O36 0.00015 -0.00099 -0.00002

Tl2 moved by -0.01500 0.00001 0.00000; energy -94700.671627
K1 -0.00451 -0.00012 0.00172
K2 0.00009 -0.00009 -0.00020
K3 0.00050 0.00048 -0.00225
K4 -0.00008 0.00056 -0.00015
Tl1 0.00105 0.00114 -0.00002
Tl2 0.02532 0.00391 -0.00166
Tl3 -0.00215 0.00333 0.00046
Tl4 0.00014 0.00011 -0.00028
Rb1 -0.00139 0.00268 0.00104
Rb2 0.00028 -0.00277 -0.00196
Rb3 -0.00034 -0.00018 0.00006
Rb4 0.00081 0.00010 0.00010
P1 0.00271 -0.00026 -0.00166
P2 0.00840 -0.00156 -0.00944
P3 0.00313 -0.00095 -0.00245
P4 0.00234 -0.01035 -0.00584
P5 -0.00781 0.00294 0.00137
P6 -0.00472 0.00064 0.00630
P7 0.00006 0.00128 -0.00051
P8 -0.03494 -0.00242 0.01710
P9 -0.00250 -0.00512 0.00755
P10 -0.00253 0.00183 -0.00032
P11 -0.00192 0.00243 -0.00141
P12 0.00201 -0.00309 -0.00025
O1 -0.00215 0.00051 -0.00066
O2 -0.00158 0.00224 0.00367
O3 0.00085 -0.00021 -0.00029
O4 -0.00013 0.00242 0.00170
O5 0.00109 -0.00070 -0.00002
O6 -0.00365 0.00043 0.00062
O7 0.00064 0.00088 0.00051
O8 -0.00392 0.00036 -0.00017
O9 -0.00117 0.00027 0.00123
O10 -0.00333 0.00059 0.00305
O11 -0.00130 -0.00003 0.00031
O12 -0.00012 0.00295 0.00096
O13 0.00172 -0.00009 0.00219
O14 -0.00005 -0.00017 -0.00021
O15 0.00216 -0.00023 0.00073
O16 0.00605 -0.00195 -0.00435
O17 -0.00269 -0.00044 0.00065
O18 0.00117 0.00030 -0.00053
O19 -0.00087 -0.00022 -0.00002
O20 0.01094 0.00144 -0.00505
O21 0.00182 0.00026 -0.00082
O22 0.00117 0.00010 -0.00246
O23 -0.00048 -0.00119 -0.00035
O24 0.00559 0.00000 -0.00746
O25 0.00431 0.00101 -0.00289
O26 -0.00022 -0.00332 -0.00102
O27 -0.00063 -0.00059 0.00229
O28 -0.00019 0.00204 0.00047
O29 -0.00048 -0.00001 0.00024
O30 0.00059 -0.00021 0.00017
O31 0.00002 -0.00164 -0.00003
O32 0.00002 0.00004 -0.00024
O33 0.00135 0.00112 -0.00171
O34 0.00124 0.00021 0.00002
O35 -0.00020 -0.00110 0.00157
O36 -0.00161 0.00041 0.00052

Tl2 moved by 0.00076 0.01498 0.00000; energy -94700.671527
K1 0.00065 -0.00265 -0.00044
K2 0.00020 -0.00005 -0.00005
K3 -0.00014 -0.00067 -0.00175
K4 0.00034 0.00182 -0.00032
Tl1 -0.00047 -0.00026 0.00417
Tl2 -0.00632 -0.03739 -0.00047
Tl3 -0.00295 0.00486 -0.00082
Tl4 -0.00023 0.00136 -0.00047
Rb1 -0.00277 0.00413 0.00047
Rb2 0.00312 0.00306 0.00382
Rb3 -0.00006 -0.00105 0.00001
Rb4 0.00043 0.00332 -0.00188
P1 -0.00136 0.00833 0.00324
P2 0.00048 -0.00659 -0.01254
P3 0.00325 -0.00324 -0.00038
P4 0.02586 0.01616 0.01228
P5 0.00461 -0.00347 0.00230
P6 -0.00649 0.00124 0.01209
P7 -0.00031 0.00353 0.00027
P8 0.00206 -0.01042 -0.00479
P9 0.00443 -0.00099 -0.01162
P10 -0.00148 0.00421 -0.00101
P11 -0.00220 0.00282 -0.00108
P12 0.00282 0.01489 -0.00066
O1 0.00135 -0.00503 0.00156
O2 -0.00052 0.00543 0.00328
O3 0.00009 0.00097 -0.00254
O4 -0.00201 -0.00773 -0.00445
O5 -0.00087 -0.00007 -0.00057
O6 -0.00031 0.00135 0.00366
O7 0.00060 0.00110 0.00048
O8 -0.00725 0.00464 -0.00106
O9 -0.00046 -0.00159 -0.00008
O10 -0.00044 0.00400 0.00307
O11 -0.00143 0.00160 -0.00104
O12 -0.00618 -0.00249 -0.00077
O13 -0.00802 0.00171 -0.00503
O14 0.00026 -0.00231 -0.00191
O15 0.00254 -0.00108 0.00114
O16 0.00015 0.00596 0.00188
O17 -0.00012 0.00322 0.00142
O18 0.00153 0.00072 -0.00213
O19 -0.00055 0.00041 -0.00103
O20 0.00018 0.00321 -0.00012
O21 -0.00016 0.00250 -0.00170
O22 0.00316 0.00243 -0.00281
O23 -0.00059 -0.00173 -0.00039
O24 -0.00014 0.00486 0.00154
O25 -0.00186 0.00222 0.00014
O26 -0.00049 -0.00442 -0.00120
O27 0.00042 -0.00058 0.00247
O28 -0.00108 -0.00197 0.00101
O29 -0.00038 -0.00320 0.00022
O30 0.00026 -0.00165 0.00021
O31 -0.00010 -0.00282 0.00017
O32 -0.00152 -0.00389 -0.00004
O33 0.00056 -0.00043 0.00232
O34 0.00067 -0.00136 0.00048
O35 -0.00008 -0.00194 0.00125
O36 -0.00075 -0.00500 0.00013

Tl2 moved by -0.00076 -0.01498 0.00000; energy -94700.671536
K1 0.00013 0.00304 0.00075
K2 -0.00009 -0.00013 0.00000
K3 0.00092 0.00070 0.00086
K4 0.00000 -0.00063 0.00015
Tl1 0.00104 0.00130 -0.00405
Tl2 0.00514 0.03725 0.00138
Tl3 0.00224 -0.00541 0.00173
Tl4 -0.00002 -0.00104 0.00004
Rb1 0.00315 -0.00438 0.00055
Rb2 -0.00245 -0.00284 -0.00328
Rb3 -0.00002 0.00076 -0.00020
Rb4 -0.00023 -0.00297 0.00096
P1 0.00356 -0.00778 -0.00375
P2 -0.00220 0.00502 0.01380
P3 -0.00256 0.00463 -0.00247
P4 -0.02341 -0.01564 -0.00993
P5 -0.00675 0.00481 -0.00181
P6 0.00416 -0.00262 -0.01303
P7 0.00177 -0.00268 -0.00298
P8 0.00141 0.00995 0.00680
P9 -0.00655 0.00051 0.01437
P10 -0.00128 -0.00268 -0.00018
P11 0.00208 0.00080 0.00036
P12 0.00039 -0.01365 0.00053
O1 -0.00381 0.00407 -0.00226
O2 0.00068 -0.00473 -0.00105
O3 0.00366 -0.00309 0.00552
O4 0.00331 0.00924 0.00440
O5 0.00066 -0.00066 0.00123
O6 0.00128 -0.00135 -0.00268
O7 -0.00033 0.00051 0.00019
O8 0.00609 -0.00542 -0.00071
O9 -0.00101 0.00242 0.00117
O10 0.00338 -0.00372 -0.00417
O11 -0.00008 -0.00215 0.00066
O12 0.00456 0.00130 -0.00066
O13 0.00566 -0.00249 0.00525
O14 -0.00153 0.00484 0.00491
O15 0.00068 0.00142 0.00020
O16 -0.00070 -0.00749 -0.00270
O17 0.00017 -0.00508 -0.00178
O18 -0.00282 0.00009 0.00296
O19 -0.00025 -0.00162 0.00040
O20 0.00104 -0.00255 -0.00104
O21 0.00147 -0.00159 0.00069
O22 -0.00102 -0.00266 0.00071
O23 -0.00079 -0.00042 0.00012
O24 -0.00173 -0.00480 -0.00147
O25 0.00034 -0.00047 -0.00243
O26 -0.00091 -0.00080 -0.00067
O27 -0.00170 0.00067 -0.00322
O28 0.00224 0.00352 -0.00132
O29 0.00020 0.00347 -0.00090
O30 0.00021 0.00146 -0.00010
O31 0.00019 0.00028 0.00015
O32 0.00049 0.00307 -0.00045
O33 0.00124 0.00104 -0.00396
O34 0.00018 0.00273 0.00077
O35 -0.00083 0.00028 0.00122
O36 -0.00071 0.00441 0.00037

Tl2 moved by 0.00145 0.00109 0.01489; energy -94700.671573
K1 -0.00042 -0.00076 -0.00050
K2 -0.00015 -0.00026 0.00243
K3 0.00226 -0.00136 0.00328
K4 -0.00005 0.00039 0.00087
Tl1 -0.00006 0.00429 0.00560
Tl2 -0.00151 -0.00458 -0.03200
Tl3 -0.00117 -0.00008 -0.00415
Tl4 0.00034 -0.00006 0.00238
Rb1 0.00011 -0.00069 -0.00262
Rb2 0.00309 0.00423 0.00086
Rb3 -0.00036 0.00008 0.00286
Rb4 -0.00042 -0.00087 -0.00186
P1 0.00148 0.00141 0.00165
P2 0.00062 -0.00571 0.02292
P3 0.00045 0.00372 0.01007
P4 0.01327 0.00961 -0.00375
P5 0.00169 0.00201 0.00372
P6 -0.00792 0.00430 0.01193
P7 -0.00034 0.00190 0.00358
P8 0.00685 -0.00112 -0.01199
P9 -0.01510 -0.02168 0.00559
P10 -0.00065 -0.00062 -0.00104
P11 0.00393 -0.00104 0.00564
P12 0.00045 -0.00525 -0.00553
O1 -0.00139 0.00004 0.00000
O2 0.00065 -0.00297 -0.00596
O3 0.00128 -0.00103 -0.00293
O4 -0.00094 -0.00161 -0.00045
O5 -0.00087 -0.00141 -0.00015
O6 0.00148 0.00230 -0.00414
O7 -0.00057 0.00111 -0.00184
O8 -0.00326 0.00171 0.00339
O9 -0.00114 -0.00043 -0.00085
O10 0.00305 0.00105 -0.00341
O11 -0.00105 0.00061 -0.00582
O12 -0.00348 -0.00053 0.00435
O13 -0.00420 -0.00191 -0.00028
O14 0.00047 -0.00302 -0.00306
O15 0.00163 0.00015 -0.00021
O16 -0.00024 -0.00054 0.00087
O17 0.00405 0.00457 0.00231
O18 0.00202 -0.00033 -0.00186
O19 -0.00121 -0.00234 -0.00312
O20 -0.00108 0.00055 0.00501
O21 0.00045 0.00032 -0.00262
O22 0.00398 -0.00013 -0.00144
O23 -0.00036 -0.00060 -0.00285
O24 -0.00553 0.00003 0.00902
O25 0.00283 0.00188 0.00212
O26 -0.00129 -0.00131 -0.00190
O27 -0.00423 0.00282 -0.00671
O28 0.00118 0.00683 0.00485
O29 -0.00076 0.00004 0.00000
O30 0.00015 0.00026 -0.00061
O31 -0.00034 -0.00161 -0.00116
O32 0.00095 0.00087 0.00118
O33 0.00300 0.00603 -0.00471
O34 0.00016 0.00077 0.00174
O35 -0.00051 -0.00011 -0.00243
O36 -0.00136 0.00010 0.00370

Tl2 moved by -0.00145 -0.00109 -0.01489; energy -94700.671566
K1 0.00121 0.00111 0.00078
K2 0.00025 0.00006 -0.00248
K3 -0.00152 0.00143 -0.00420
K4 0.00040 0.00081 -0.00102
Tl1 0.00062 -0.00335 -0.00544
Tl2 0.00011 0.00373 0.03281
Tl3 0.00052 -0.00048 0.00506
Tl4 -0.00060 0.00039 -0.00281
Rb1 0.00019 0.00050 0.00362
Rb2 -0.00242 -0.00396 -0.00038
Rb3 0.00028 -0.00037 -0.00306
Rb4 0.00061 0.00124 0.00088
P1 0.00072 -0.00080 -0.00202
P2 -0.00225 0.00387 -0.02144
P3 0.00022 -0.00226 -0.01285
P4 -0.01024 -0.00883 0.00650
P5 -0.00376 -0.00076 -0.00318
P6 0.00554 -0.00561 -0.01284
P7 0.00179 -0.00102 -0.00630
P8 -0.00342 0.00057 0.01406
P9 0.01319 0.02183 -0.00264
P10 -0.00210 0.00213 -0.00022
P11 -0.00402 0.00462 -0.00635
P12 0.00271 0.00644 0.00543
O1 -0.00108 -0.00100 -0.00074
O2 -0.00049 0.00368 0.00813
O3 0.00249 -0.00111 0.00591
O4 0.00219 0.00302 0.00031
O5 0.00064 0.00070 0.00079
O6 -0.00049 -0.00224 0.00513
O7 0.00083 0.00052 0.00251
O8 0.00200 -0.00205 -0.00502
O9 -0.00033 0.00127 0.00188
O10 -0.00006 -0.00078 0.00242
O11 -0.00046 -0.00115 0.00542
O12 0.00175 -0.00067 -0.00578
O13 0.00171 0.00121 0.00037
O14 -0.00173 0.00551 0.00604
O15 0.00161 0.00018 0.00158
O16 -0.00032 -0.00092 -0.00170
O17 -0.00399 -0.00649 -0.00316
O18 -0.00329 0.00113 0.00269
O19 0.00041 0.00110 0.00249
O20 0.00225 0.00016 -0.00619
O21 0.00085 0.00063 0.00158
O22 -0.00179 -0.00011 -0.00072
O23 -0.00102 -0.00157 0.00259
O24 0.00358 0.00003 -0.00895
O25 -0.00441 -0.00019 -0.00446
O26 -0.00012 -0.00389 0.00006
O27 0.00292 -0.00270 0.00594
O28 -0.00002 -0.00552 -0.00523
O29 0.00057 0.00020 -0.00071
O30 0.00032 -0.00044 0.00074
O31 0.00043 -0.00094 0.00149
O32 -0.00197 -0.00169 -0.00169
O33 -0.00123 -0.00554 0.00305
O34 0.00068 0.00059 -0.00044
O35 -0.00041 -0.00155 0.00490
O36 -0.00009 -0.00068 -0.00321

Tl3 moved by 0.01500 -0.00001 0.00000; energy -94700.671636
K1 -0.00023 0.00025 -0.00029
K2 -0.00011 -0.00011 0.00004
K3 -0.00031 -0.00035 -0.00054
K4 0.00009 0.00012 0.00177
Tl1 0.00067 0.00050 0.00005
Tl2 0.00121 -0.00309 -0.00053
Tl3 -0.02341 -0.00395 0.00335
Tl4 0.00024 0.00022 -0.00056
Rb1 0.00172 -0.00246 0.00038
Rb2 0.00572 0.00050 -0.00149
Rb3 -0.00004 -0.00011 0.00005
Rb4 -0.00016 0.00239 0.00149
P1 0.00261 0.00540 -0.00639
P2 0.00012 -0.00163 0.00084
P3 0.00204 0.00037 -0.00040
P4 0.00021 0.00362 0.00139
P5 -0.00255 0.00129 0.00113
P6 -0.01019 0.00008 0.00904
P7 -0.00187 0.00185 -0.00045
P8 0.00231 0.00932 0.00639
P9 0.00602 -0.00253 -0.00011
P10 0.00251 -0.00093 -0.00774
P11 0.00069 0.00088 -0.00126
P12 0.03614 0.00293 -0.01383
O1 -0.00603 -0.00054 0.00097
O2 -0.00036 0.00076 0.00108
O3 0.00197 -0.00052 -0.00097
O4 0.00155 -0.00010 -0.00076
O5 0.00016 -0.00018 -0.00011
O6 0.00013 0.00012 0.00031
O7 0.00013 0.00119 0.00051
O8 -0.00046 -0.00015 -0.00040
O9 -0.00124 -0.00041 0.00144
O10 0.00074 0.00054 -0.00059
O11 -0.00098 -0.00006 -0.00052
O12 0.00012 -0.00111 -0.00097
O13 -0.00028 -0.00137 0.00057
O14 0.00088 -0.00058 -0.00091
O15 0.00260 -0.00061 0.00265
O16 0.00019 -0.00235 -0.00177
O17 -0.00137 -0.00071 0.00044
O18 0.00326 0.00002 0.00031
O19 -0.00089 -0.00079 -0.00041
O20 0.00296 -0.00023 -0.00098
O21 0.00096 0.00046 -0.00098
O22 0.00605 -0.00116 -0.00299
O23 -0.00017 -0.00132 -0.00058
O24 -0.00228 -0.00306 -0.00100
O25 -0.00398 0.00055 -0.00281
O26 -0.00125 -0.00091 0.00086
O27 -0.00125 0.00050 -0.00058
O28 -0.00565 0.00139 0.00329
O29 0.00276 -0.00044 -0.00195
O30 -0.00170 0.00008 0.00116
O31 0.00048 -0.00155 -0.00014
O32 -0.01139 -0.00164 0.00296
O33 -0.00035 0.00037 -0.00038
O34 0.00038 0.00048 0.00278
O35 -0.00072 -0.00069 0.00149
O36 -0.00849 -0.00052 0.00662

Tl3 moved by -0.01500 0.00001 0.00000; energy -94700.671647
K1 0.00101 0.00011 0.00060
K2 0.00022 -0.00008 -0.00009
K3 0.00107 0.00040 -0.00034
K4 0.00029 0.00109 -0.00196
Tl1 -0.00013 0.00051 0.00012
Tl2 -0.00246 0.00230 0.00113
Tl3 0.02251 0.00328 -0.00230
Tl4 -0.00050 0.00011 0.00014
Rb1 -0.00138 0.00230 0.00064
Rb2 -0.00511 -0.00031 0.00209
Rb3 -0.00004 -0.00018 -0.00026
Rb4 0.00033 -0.00200 -0.00241
P1 -0.00068 -0.00489 0.00589
P2 -0.00185 0.00000 0.00044
P3 -0.00138 0.00104 -0.00244
P4 0.00268 -0.00285 0.00117
P5 0.00051 -0.00001 -0.00064
P6 0.00786 -0.00145 -0.01012
P7 0.00333 -0.00101 -0.00229
P8 0.00153 -0.00991 -0.00453
P9 -0.00810 0.00219 0.00288
P10 -0.00522 0.00246 0.00651
P11 -0.00080 0.00272 0.00055
P12 -0.03304 -0.00170 0.01339
O1 0.00372 -0.00048 -0.00155
O2 0.00053 -0.00005 0.00113
O3 0.00179 -0.00162 0.00399
O4 -0.00025 0.00159 0.00066
O5 -0.00039 -0.00055 0.00077
O6 0.00085 -0.00009 0.00066
O7 0.00014 0.00043 0.00016
O8 -0.00071 0.00003 -0.00110
O9 -0.00019 0.00127 -0.00038
O10 0.00214 -0.00016 -0.00060
O11 -0.00053 -0.00048 0.00014
O12 -0.00181 -0.00005 -0.00043
O13 -0.00219 0.00065 -0.00042
O14 -0.00215 0.00310 0.00391
O15 0.00062 0.00095 -0.00130
O16 -0.00082 0.00088 0.00100
O17 0.00136 -0.00120 -0.00069
O18 -0.00456 0.00077 0.00055
O19 0.00009 -0.00043 -0.00022
O20 -0.00182 0.00076 -0.00016
O21 0.00033 0.00047 -0.00004
O22 -0.00368 0.00062 0.00084
O23 -0.00122 -0.00084 0.00032
O24 0.00016 0.00312 0.00112
O25 0.00241 0.00121 0.00053
O26 -0.00015 -0.00430 -0.00271
O27 -0.00005 -0.00039 -0.00019
O28 0.00681 0.00009 -0.00344
O29 -0.00286 0.00078 0.00117
O30 0.00214 -0.00028 -0.00105
O31 -0.00039 -0.00100 0.00047
O32 0.01015 0.00093 -0.00356
O33 0.00214 0.00018 -0.00122
O34 0.00045 0.00091 -0.00147
O35 -0.00019 -0.00098 0.00099
O36 0.00740 0.00003 -0.00607

Tl3 moved by 0.00076 0.01498 0.00000; energy -94700.671548
K1 0.00065 0.00294 -0.00129
K2 0.00000 0.00074 -0.00026
K3 -0.00020 -0.00068 0.00242
K4 -0.00044 0.00011 -0.00155
Tl1 0.00056 0.00231 0.00001
Tl2 -0.00402 0.00477 0.00041
Tl3 -0.00512 -0.03483 0.00230
Tl4 0.00002 -0.00089 -0.00012
Rb1 -0.00193 0.00438 0.00025
Rb2 0.00075 -0.00290 -0.00038
Rb3 0.00015 -0.00024 -0.00013
Rb4 0.00242 0.00293 0.00292
P1 0.00693 0.00166 -0.01432
P2 -0.00065 0.00182 -0.00110
P3 -0.00182 0.00092 -0.00280
P4 0.00462 0.01611 0.00151
P5 -0.00372 0.00863 0.00363
P6 -0.00009 -0.00633 -0.01396
P7 0.00345 -0.00300 -0.00134
P8 0.02592 0.01417 0.01102
P9 0.00458 -0.00582 0.00326
P10 -0.00601 0.00333 0.01083
P11 -0.00119 0.00488 0.00104
P12 0.00091 -0.00974 -0.00605
O1 -0.00210 0.00040 0.00127
O2 0.00028 -0.00068 0.00135
O3 0.00306 -0.00161 0.00452
O4 -0.00144 -0.00290 0.00043
O5 -0.00001 -0.00367 0.00055
O6 0.00038 -0.00147 0.00089
O7 -0.00011 -0.00065 0.00039
O8 -0.00298 -0.00460 -0.00116
O9 -0.00137 -0.00102 0.00398
O10 0.00162 -0.00169 0.00061
O11 -0.00027 -0.00091 0.00023
O12 -0.00119 -0.00566 -0.00100
O13 0.00098 -0.00510 0.00196
O14 -0.00120 0.00627 0.00401
O15 -0.00001 0.00181 -0.00287
O16 -0.00254 -0.00854 -0.00480
O17 -0.00043 -0.00033 -0.00139
O18 -0.00140 0.00179 0.00380
O19 0.00012 0.00020 0.00010
O20 -0.00590 0.00412 0.00066
O21 0.00080 -0.00145 -0.00126
O22 -0.00081 0.00329 0.00127
O23 -0.00107 0.00035 -0.00034
O24 -0.00656 -0.00190 0.00017
O25 -0.00783 0.00348 -0.00592
O26 0.00006 -0.00603 -0.00397
O27 0.00033 -0.00125 0.00054
O28 0.00117 0.00802 0.00222
O29 -0.00046 0.00375 0.00113
O30 0.00236 -0.00002 -0.00240
O31 -0.00014 -0.00028 -0.00024
O32 0.00018 0.00309 0.00078
O33 -0.00003 0.00273 -0.00224
O34 0.00183 0.00283 -0.00227
O35 -0.00020 -0.00161 0.00097
O36 -0.00093 0.00397 0.00166

Tl3 moved by -0.00076 -0.01498 0.00000; energy -94700.671553
K1 0.00012 -0.00261 0.00165
K2 0.00011 -0.00094 0.00020
K3 0.00098 0.00076 -0.00336
K4 0.00080 0.00108 0.00141
Tl1 -0.00001 -0.00132 0.00014
Tl2 0.00287 -0.00558 0.00019
Tl3 0.00448 0.03483 -0.00102
Tl4 -0.00028 0.00122 -0.00031
Rb1 0.00222 -0.00462 0.00076
Rb2 -0.00010 0.00318 0.00087
Rb3 -0.00024 -0.00004 -0.00008
Rb4 -0.00219 -0.00258 -0.00383
P1 -0.00469 -0.00137 0.01369
P2 -0.00107 -0.00345 0.00241
P3 0.00249 0.00051 -0.00004
P4 -0.00163 -0.01529 0.00104
P5 0.00166 -0.00745 -0.00323
P6 -0.00222 0.00503 0.01298
P7 -0.00199 0.00385 -0.00139
P8 -0.02292 -0.01494 -0.00938
P9 -0.00679 0.00577 -0.00032
P10 0.00324 -0.00181 -0.01205
P11 0.00109 -0.00131 -0.00175
P12 0.00230 0.01101 0.00608
O1 -0.00041 -0.00132 -0.00202
O2 -0.00012 0.00137 0.00086
O3 0.00070 -0.00054 -0.00151
O4 0.00274 0.00458 -0.00056
O5 -0.00019 0.00299 0.00012
O6 0.00059 0.00150 0.00007
O7 0.00038 0.00229 0.00027
O8 0.00176 0.00450 -0.00035
O9 -0.00010 0.00193 -0.00291
O10 0.00127 0.00208 -0.00183
O11 -0.00125 0.00036 -0.00061
O12 -0.00052 0.00450 -0.00040
O13 -0.00345 0.00439 -0.00180
O14 -0.00007 -0.00378 -0.00102
O15 0.00324 -0.00147 0.00423
O16 0.00200 0.00717 0.00410
O17 0.00041 -0.00166 0.00114
O18 0.00011 -0.00102 -0.00297
O19 -0.00092 -0.00143 -0.00073
O20 0.00720 -0.00408 -0.00202
O21 0.00049 0.00240 0.00027
O22 0.00313 -0.00382 -0.00351
O23 -0.00031 -0.00252 0.00008
O24 0.00463 0.00191 -0.00009
O25 0.00647 -0.00187 0.00374
O26 -0.00147 0.00085 0.00213
O27 -0.00163 0.00136 -0.00132
O28 -0.00002 -0.00678 -0.00255
O29 0.00034 -0.00338 -0.00190
O30 -0.00190 -0.00016 0.00253
O31 0.00022 -0.00227 0.00056
O32 -0.00128 -0.00391 -0.00134
O33 0.00184 -0.00223 0.00059
O34 -0.00108 -0.00131 0.00373
O35 -0.00071 -0.00003 0.00150
O36 -0.00038 -0.00450 -0.00119

Tl3 moved by 0.00145 0.00109 0.01489; energy -94700.671560
K1 -0.00010 -0.00106 -0.00118
K2 0.00029 -0.00047 0.00181
K3 -0.00006 0.00279 0.00399
K4 0.00226 -0.00075 0.00396
Tl1 -0.00001 -0.00012 0.00140
Tl2 -0.00068 -0.00151 -0.00429
Tl3 -0.00015 -0.00165 -0.03429
Tl4 -0.00047 0.00070 0.00414
Rb1 -0.00013 0.00016 -0.00239
Rb2 -0.00088 -0.00085 -0.00041
Rb3 -0.00029 -0.00031 0.00238
Rb4 0.00253 0.00406 0.00016
P1 -0.01367 -0.02371 0.00454
P2 0.00040 -0.00247 -0.00003
P3 0.00470 -0.00162 0.00422
P4 -0.00045 -0.00577 -0.00472
P5 -0.00109 0.00074 0.00213
P6 0.00020 -0.00515 0.02321
P7 0.00102 0.00387 0.00972
P8 0.01358 0.00850 -0.00473
P9 0.00177 0.00169 0.00542
P10 -0.00845 0.00598 0.01243
P11 -0.00118 0.00276 0.00495
P12 0.00718 -0.00068 -0.01295
O1 0.00275 0.00090 0.00285
O2 -0.00057 0.00161 0.00030
O3 -0.00178 0.00162 -0.00506
O4 0.00154 0.00762 0.00540
O5 -0.00058 0.00034 0.00001
O6 -0.00002 0.00029 0.00043
O7 0.00013 0.00058 -0.00113
O8 0.00112 0.00189 0.00070
O9 0.00189 0.00637 -0.00381
O10 0.00130 0.00002 0.00066
O11 -0.00134 0.00105 -0.00337
O12 -0.00147 -0.00020 0.00286
O13 -0.00111 0.00033 0.00051
O14 -0.00017 -0.00246 -0.00573
O15 0.00122 0.00008 -0.00389
O16 -0.00180 -0.00275 -0.00066
O17 -0.00090 -0.00261 -0.00008
O18 0.00058 0.00270 -0.00459
O19 -0.00138 -0.00083 -0.00236
O20 -0.00223 0.00127 0.00480
O21 0.00057 0.00050 -0.00208
O22 0.00291 0.00073 -0.00291
O23 -0.00083 -0.00068 -0.00544
O24 -0.00376 0.00012 0.00517
O25 -0.00404 -0.00079 -0.00140
O26 0.00028 -0.00682 -0.00540
O27 -0.00074 0.00022 -0.00131
O28 0.00047 0.00044 0.00106
O29 0.00422 0.00748 0.00308
O30 0.00361 -0.00066 -0.00344
O31 -0.00107 -0.00287 -0.00257
O32 -0.00335 -0.00038 0.00501
O33 0.00043 0.00019 -0.00336
O34 0.00311 0.00021 -0.00133
O35 -0.00009 -0.00036 -0.00176
O36 -0.00529 -0.00024 0.00934

Tl3 moved by -0.00145 -0.00109 -0.01489; energy -94700.671546
K1 0.00087 0.00142 0.00148
K2 -0.00018 0.00028 -0.00186
K3 0.00085 -0.00279 -0.00492
K4 -0.00195 0.00198 -0.00414
Tl1 0.00056 0.00113 -0.00121
Tl2 -0.00055 0.00077 0.00487
Tl3 -0.00077 0.00109 0.03547
Tl4 0.00022 -0.00037 -0.00457
Rb1 0.00046 -0.00040 0.00339
Rb2 0.00152 0.00108 0.00087
Rb3 0.00020 0.00001 -0.00257
Rb4 -0.00229 -0.00366 -0.00113
P1 0.01611 0.02467 -0.00494
P2 -0.00211 0.00082 0.00126
P3 -0.00398 0.00301 -0.00705
P4 0.00339 0.00652 0.00731
P5 -0.00097 0.00052 -0.00160
P6 -0.00242 0.00359 -0.02390
P7 0.00041 -0.00295 -0.01238
P8 -0.01003 -0.00902 0.00674
P9 -0.00392 -0.00186 -0.00242
P10 0.00563 -0.00439 -0.01359
P11 0.00105 0.00085 -0.00565
P12 -0.00401 0.00188 0.01304
O1 -0.00534 -0.00187 -0.00366
O2 0.00072 -0.00088 0.00192
O3 0.00550 -0.00373 0.00803
O4 -0.00025 -0.00620 -0.00560
O5 0.00035 -0.00106 0.00062
O6 0.00099 -0.00026 0.00056
O7 0.00014 0.00104 0.00180
O8 -0.00232 -0.00201 -0.00222
O9 -0.00339 -0.00558 0.00486
O10 0.00157 0.00036 -0.00181
O11 -0.00018 -0.00158 0.00298
O12 -0.00022 -0.00096 -0.00426
O13 -0.00137 -0.00104 -0.00038
O14 -0.00110 0.00495 0.00866
O15 0.00203 0.00024 0.00524
O16 0.00121 0.00128 -0.00014
O17 0.00088 0.00065 -0.00020
O18 -0.00185 -0.00187 0.00542
O19 0.00057 -0.00038 0.00173
O20 0.00345 -0.00083 -0.00601
O21 0.00072 0.00045 0.00105
O22 -0.00052 -0.00130 0.00080
O23 -0.00054 -0.00148 0.00517
O24 0.00170 -0.00012 -0.00509
O25 0.00256 0.00250 -0.00092
O26 -0.00167 0.00159 0.00354
O27 -0.00055 -0.00012 0.00055
O28 0.00067 0.00085 -0.00140
O29 -0.00430 -0.00718 -0.00443
O30 -0.00312 0.00046 0.00356
O31 0.00115 0.00030 0.00289
O32 0.00222 -0.00039 -0.00560
O33 0.00137 0.00036 0.00168
O34 -0.00234 0.00131 0.00277
O35 -0.00082 -0.00132 0.00422
O36 0.00390 -0.00033 -0.00886

Tl4 moved by 0.01500 -0.00001 0.00000; energy -94700.671534
K1 0.00069 0.00035 0.00002
K2 0.00143 -0.00336 -0.00010
K3 0.00037 0.00202 -0.00222
K4 0.00572 0.00108 0.00174
Tl1 -0.00111 0.00082 0.00094
Tl2 -0.00087 -0.00047 0.00080
Tl3 0.00004 -0.00013 0.00006
Tl4 -0.03705 0.00080 0.00209
Rb1 0.00019 -0.00001 0.00024
Rb2 -0.00021 -0.00035 0.00008
Rb3 0.00146 -0.00193 -0.00050
Rb4 -0.00020 -0.00038 0.00189
P1 -0.00301 0.00034 -0.00964
P2 -0.00325 0.00080 -0.00035
P3 -0.00011 0.00396 -0.00083
P4 0.00083 -0.00134 0.00068
P5 0.00002 0.00022 -0.00027
P6 0.00086 0.00436 0.00198
P7 0.03678 0.01325 0.01013
P8 0.00294 -0.00134 0.00211
P9 -0.00134 -0.00522 0.01028
P10 0.00652 0.00260 -0.01172
P11 0.00068 0.01161 -0.01074
P12 0.00086 0.00293 0.00072
O1 0.00181 -0.00175 0.00068
O2 0.00059 -0.00110 0.00051
O3 0.00234 -0.00222 0.00149
O4 0.00071 0.00195 0.00209
O5 -0.00064 -0.00046 0.00033
O6 0.00157 0.00033 0.00022
O7 -0.00109 -0.00185 0.00226
O8 -0.00003 0.00038 -0.00089
O9 0.00181 -0.00039 0.00291
O10 0.00196 -0.00022 -0.00042
O11 -0.00030 -0.00087 0.00014
O12 -0.00101 -0.00015 -0.00057
O13 -0.00154 0.00013 0.00003
O14 -0.00386 -0.00346 -0.00191
O15 -0.00873 -0.00039 -0.00233
O16 -0.00061 -0.00021 -0.00022
O17 0.00109 0.00116 -0.00182
O18 -0.00233 -0.00047 0.00027
O19 0.00097 -0.00176 -0.00043
O20 0.00001 0.00031 -0.00060
O21 0.00010 0.00060 -0.00033
O22 0.00138 -0.00121 -0.00229
O23 -0.00866 -0.00412 -0.00068
O24 -0.00116 0.00017 -0.00036
O25 -0.00271 0.00233 -0.00331
O26 -0.00237 -0.00314 0.00139
O27 0.00276 -0.00187 0.00209
O28 0.00128 -0.00050 -0.00286
O29 0.00029 0.00020 0.00259
O30 0.00244 -0.00004 -0.00042
O31 -0.00284 -0.00883 0.00019
O32 -0.00047 -0.00081 -0.00062
O33 0.00437 0.00011 -0.00136
O34 -0.00128 0.00100 0.00268
O35 0.00208 -0.00263 0.00426
O36 -0.00021 -0.00080 -0.00013

Tl4 moved by -0.01500 0.00001 0.00000; energy -94700.671537
K1 0.00008 0.00001 0.00030
K2 -0.00130 0.00322 0.00006
K3 0.00044 -0.00199 0.00132
K4 -0.00536 0.00014 -0.00181
Tl1 0.00165 0.00019 -0.00076
Tl2 -0.00034 -0.00030 -0.00021
Tl3 -0.00070 -0.00039 0.00085
Tl4 0.03705 -0.00074 -0.00209
Rb1 0.00013 -0.00021 0.00077
Rb2 0.00083 0.00059 0.00044
Rb3 -0.00158 0.00162 0.00030
Rb4 0.00043 0.00075 -0.00287
P1 0.00530 0.00026 0.00916
P2 0.00156 -0.00240 0.00164
P3 0.00096 -0.00239 -0.00198
P4 0.00211 0.00210 0.00188
P5 -0.00207 0.00103 0.00075
P6 -0.00315 -0.00589 -0.00296
P7 -0.03570 -0.01269 -0.01315
P8 0.00051 0.00082 -0.00027
P9 -0.00079 0.00509 -0.00744
P10 -0.00957 -0.00097 0.01016
P11 -0.00085 -0.00790 0.00998
P12 0.00227 -0.00173 -0.00086
O1 -0.00428 0.00078 -0.00137
O2 -0.00044 0.00174 0.00166
O3 0.00133 0.00011 0.00146
O4 0.00056 -0.00049 -0.00217
O5 0.00042 -0.00026 0.00031
O6 -0.00062 -0.00031 0.00076
O7 0.00136 0.00347 -0.00160
O8 -0.00117 -0.00049 -0.00062
O9 -0.00332 0.00126 -0.00181
O10 0.00092 0.00059 -0.00077
O11 -0.00124 0.00028 -0.00051
O12 -0.00069 -0.00100 -0.00083
O13 -0.00094 -0.00084 0.00011
O14 0.00257 0.00610 0.00501
O15 0.01222 0.00068 0.00371
O16 0.00005 -0.00123 -0.00054
O17 -0.00111 -0.00314 0.00157
O18 0.00105 0.00130 0.00056
O19 -0.00184 0.00042 -0.00022
O20 0.00127 0.00035 -0.00049
O21 0.00119 0.00033 -0.00069
O22 0.00085 0.00080 -0.00004
O23 0.00727 0.00206 0.00042
O24 -0.00086 -0.00014 0.00046
O25 0.00128 -0.00066 0.00110
O26 0.00102 -0.00210 -0.00321
O27 -0.00401 0.00196 -0.00284
O28 -0.00015 0.00184 0.00261
O29 -0.00052 0.00004 -0.00327
O30 -0.00181 -0.00013 0.00045
O31 0.00247 0.00650 -0.00003
O32 -0.00053 -0.00001 0.00012
O33 -0.00244 0.00025 -0.00005
O34 0.00219 0.00035 -0.00136
O35 -0.00275 0.00117 -0.00178
O36 -0.00125 0.00022 0.00063

Tl4 moved by 0.00076 0.01498 0.00000; energy -94700.671593
K1 0.00046 0.00137 -0.00017
K2 -0.00156 0.00413 -0.00035
K3 0.00253 0.00184 -0.00355
K4 0.00052 -0.00241 0.00119
Tl1 0.00036 0.00556 0.00195
Tl2 -0.00056 0.00081 0.00000
Tl3 -0.00026 -0.00130 0.00105
Tl4 -0.00137 -0.02942 0.00120
Rb1 0.00013 -0.00010 0.00041
Rb2 -0.00029 -0.00019 0.00290
Rb3 -0.00304 0.00411 -0.00024
Rb4 -0.00030 -0.00067 -0.00169
P1 -0.00042 -0.00962 0.01403
P2 -0.00251 0.01094 -0.00452
P3 0.01079 0.02547 0.00184
P4 0.00174 0.00268 0.00247
P5 -0.00158 0.00463 0.00032
P6 0.00086 -0.00178 0.00403
P7 0.00248 -0.01555 0.00152
P8 0.00093 0.00258 -0.00051
P9 -0.00109 0.00592 -0.01078
P10 0.00276 -0.00688 -0.00289
P11 0.00676 0.01449 -0.01407
P12 0.00253 -0.00484 0.00126
O1 -0.00373 0.00278 -0.00378
O2 0.00014 -0.01048 -0.00342
O3 -0.00258 -0.00301 -0.00109
O4 0.00108 0.00048 -0.00339
O5 -0.00034 -0.00192 -0.00024
O6 0.00063 -0.00269 0.00166
O7 -0.00158 -0.00439 0.00267
O8 -0.00082 -0.00075 -0.00140
O9 -0.00119 0.00562 -0.00393
O10 0.00165 -0.00195 0.00088
O11 -0.00252 -0.00795 0.00231
O12 -0.00067 -0.00123 -0.00097
O13 -0.00053 -0.00153 0.00008
O14 -0.00230 0.00450 0.00166
O15 0.00124 0.00497 -0.00132
O16 0.00004 -0.00283 -0.00104
O17 -0.00055 -0.00436 0.00219
O18 -0.00092 0.00034 -0.00077
O19 -0.00502 -0.00346 0.00163
O20 0.00098 -0.00011 0.00008
O21 0.00057 -0.00173 0.00008
O22 0.00103 -0.00018 -0.00306
O23 -0.00185 0.00384 -0.00231
O24 -0.00097 -0.00069 0.00040
O25 0.00143 -0.00120 0.00192
O26 -0.00177 -0.00003 0.00321
O27 0.00122 -0.00595 0.00559
O28 -0.00023 0.00307 0.00332
O29 0.00089 0.00501 -0.00191
O30 0.00000 0.00445 -0.00127
O31 0.00123 0.00670 -0.00011
O32 -0.00071 0.00080 -0.00053
O33 -0.00129 0.00125 0.00168
O34 -0.00064 0.00207 0.00122
O35 -0.00090 -0.00220 0.00479
O36 -0.00095 0.00101 -0.00032

Tl4 moved by -0.00076 -0.01498 0.00000; energy -94700.671588
K1 0.00031 -0.00103 0.00048
K2 0.00163 -0.00433 0.00029
K3 -0.00179 -0.00179 0.00268
K4 -0.00017 0.00359 -0.00137
Tl1 0.00020 -0.00455 -0.00175
Tl2 -0.00066 -0.00158 0.00059
Tl3 -0.00040 0.00080 -0.00013
Tl4 0.00090 0.02994 -0.00157
Rb1 0.00019 -0.00014 0.00061
Rb2 0.00093 0.00046 -0.00242
Rb3 0.00302 -0.00442 0.00005
Rb4 0.00051 0.00101 0.00077
P1 0.00262 0.01012 -0.01450
P2 0.00075 -0.01264 0.00569
P3 -0.01032 -0.02444 -0.00476
P4 0.00119 -0.00195 0.00012
P5 -0.00047 -0.00341 0.00018
P6 -0.00321 0.00056 -0.00504
P7 -0.00092 0.01671 -0.00420
P8 0.00253 -0.00311 0.00237
P9 -0.00102 -0.00608 0.01375
P10 -0.00573 0.00826 0.00172
P11 -0.00666 -0.01086 0.01324
P12 0.00062 0.00608 -0.00137
O1 0.00127 -0.00374 0.00307
O2 0.00003 0.01128 0.00569
O3 0.00643 0.00087 0.00414
O4 0.00019 0.00099 0.00332
O5 0.00012 0.00123 0.00088
O6 0.00037 0.00275 -0.00067
O7 0.00183 0.00604 -0.00200
O8 -0.00036 0.00065 -0.00013
O9 -0.00037 -0.00458 0.00517
O10 0.00122 0.00235 -0.00203
O11 0.00103 0.00750 -0.00272
O12 -0.00103 0.00009 -0.00045
O13 -0.00195 0.00083 0.00005
O14 0.00106 -0.00213 0.00127
O15 0.00201 -0.00467 0.00267
O16 -0.00061 0.00140 0.00028
O17 0.00052 0.00238 -0.00247
O18 -0.00037 0.00043 0.00161
O19 0.00427 0.00175 -0.00251
O20 0.00029 0.00077 -0.00118
O21 0.00072 0.00268 -0.00111
O22 0.00123 -0.00028 0.00073
O23 0.00044 -0.00611 0.00208
O24 -0.00105 0.00072 -0.00030
O25 -0.00290 0.00289 -0.00417
O26 0.00037 -0.00508 -0.00500
O27 -0.00252 0.00608 -0.00632
O28 0.00137 -0.00176 -0.00361
O29 -0.00107 -0.00474 0.00125
O30 0.00058 -0.00461 0.00128
O31 -0.00131 -0.00928 0.00039
O32 -0.00030 -0.00163 0.00003
O33 0.00318 -0.00079 -0.00323
O34 0.00155 -0.00070 0.00001
O35 0.00020 0.00083 -0.00231
O36 -0.00051 -0.00160 0.00081

Tl4 moved by 0.00145 0.00109 0.01489; energy -94700.671527
K1 0.00033 -0.00003 0.00115
K2 -0.00034 0.00000 -0.00303
K3 -0.00121 -0.00232 -0.00149
K4 0.00300 0.00160 -0.00031
Tl1 0.00101 0.00282 -0.00061
Tl2 -0.00057 -0.00057 0.00294
Tl3 -0.00064 -0.00022 0.00486
Tl4 -0.00170 -0.00070 -0.03796
Rb1 0.00014 -0.00038 0.00310
Rb2 -0.00011 0.00286 0.00427
Rb3 -0.00004 -0.00017 -0.00308
Rb4 0.00214 -0.00138 0.00405
P1 -0.00415 0.00476 0.01949
P2 -0.00087 -0.00164 0.00238
P3 0.00432 0.00999 -0.00415
P4 0.00177 0.00457 0.00639
P5 -0.00123 0.00222 0.00007
P6 -0.00052 0.00512 0.00358
P7 0.00610 0.00860 -0.01017
P8 0.00281 -0.00220 0.00570
P9 0.00013 -0.01013 0.01562
P10 -0.02781 -0.00646 0.00496
P11 -0.00235 -0.00097 -0.01407
P12 0.00421 0.00026 0.01125
O1 -0.00335 0.00059 -0.00675
O2 -0.00012 -0.00158 0.00051
O3 0.00096 -0.00297 0.00158
O4 0.00151 -0.00329 -0.00568
O5 0.00011 -0.00135 -0.00004
O6 0.00032 0.00067 0.00011
O7 0.00051 0.00081 0.00318
O8 -0.00122 -0.00115 -0.00224
O9 -0.00046 0.00117 -0.00102
O10 0.00152 0.00101 -0.00218
O11 -0.00146 -0.00353 0.00359
O12 -0.00020 -0.00097 -0.00357
O13 -0.00107 -0.00121 -0.00096
O14 -0.00210 -0.00298 0.00075
O15 0.00571 -0.00159 0.00507
O16 -0.00039 -0.00067 -0.00122
O17 0.00135 0.00277 -0.00310
O18 -0.00103 -0.00124 -0.00043
O19 -0.00181 -0.00106 0.00392
O20 -0.00013 0.00036 -0.00191
O21 0.00049 0.00019 0.00044
O22 0.00123 -0.00129 -0.00421
O23 -0.00117 -0.00394 0.00657
O24 -0.00054 0.00007 -0.00259
O25 -0.00424 0.00385 -0.00573
O26 0.00195 0.00392 0.00387
O27 0.00085 0.00102 0.00150
O28 0.00070 0.00029 -0.00486
O29 0.00237 0.00052 -0.00522
O30 0.00748 0.00121 0.00528
O31 0.00154 -0.00363 0.00554
O32 -0.00201 -0.00077 -0.00307
O33 0.00342 0.00227 -0.00168
O34 0.00635 0.00046 -0.00403
O35 -0.00138 -0.00276 0.00881
O36 -0.00016 -0.00082 -0.00517

Tl4 moved by -0.00145 -0.00109 -0.01489; energy -94700.671532
K1 0.00044 0.00038 -0.00082
K2 0.00046 -0.00022 0.00296
K3 0.00198 0.00237 0.00054
K4 -0.00262 -0.00039 0.00011
Tl1 -0.00045 -0.00181 0.00075
Tl2 -0.00065 -0.00021 -0.00233
Tl3 -0.00002 -0.00031 -0.00392
Tl4 0.00120 0.00095 0.03787
Rb1 0.00018 0.00017 -0.00209
Rb2 0.00075 -0.00267 -0.00378
Rb3 -0.00005 -0.00010 0.00287
Rb4 -0.00198 0.00177 -0.00502
P1 0.00618 -0.00400 -0.01975
P2 -0.00083 0.00001 -0.00103
P3 -0.00360 -0.00852 0.00134
P4 0.00117 -0.00377 -0.00382
P5 -0.00083 -0.00098 0.00037
P6 -0.00179 -0.00651 -0.00448
P7 -0.00459 -0.00762 0.00763
P8 0.00065 0.00164 -0.00384
P9 -0.00223 0.00985 -0.01263
P10 0.02547 0.00804 -0.00614
P11 0.00220 0.00451 0.01353
P12 -0.00101 0.00091 -0.01130
O1 0.00090 -0.00156 0.00602
O2 0.00028 0.00226 0.00167
O3 0.00277 0.00084 0.00138
O4 -0.00024 0.00471 0.00558
O5 -0.00032 0.00064 0.00071
O6 0.00064 -0.00065 0.00084
O7 -0.00024 0.00083 -0.00254
O8 0.00002 0.00102 0.00073
O9 -0.00108 -0.00021 0.00227
O10 0.00137 -0.00064 0.00097
O11 -0.00006 0.00298 -0.00396
O12 -0.00150 -0.00020 0.00217
O13 -0.00139 0.00048 0.00112
O14 0.00086 0.00544 0.00216
O15 -0.00256 0.00195 -0.00386
O16 -0.00018 -0.00075 0.00048
O17 -0.00135 -0.00470 0.00284
O18 -0.00026 0.00205 0.00124
O19 0.00099 -0.00035 -0.00460
O20 0.00140 0.00031 0.00081
O21 0.00080 0.00075 -0.00143
O22 0.00103 0.00086 0.00184
O23 -0.00027 0.00176 -0.00686
O24 -0.00148 -0.00002 0.00269
O25 0.00276 -0.00215 0.00347
O26 -0.00340 -0.00920 -0.00580
O27 -0.00215 -0.00089 -0.00233
O28 0.00042 0.00107 0.00458
O29 -0.00253 -0.00027 0.00456
O30 -0.00688 -0.00130 -0.00590
O31 -0.00166 0.00108 -0.00530
O32 0.00097 -0.00006 0.00256
O33 -0.00143 -0.00190 0.00024
O34 -0.00554 0.00089 0.00528
O35 0.00051 0.00116 -0.00635
O36 -0.00129 0.00025 0.00565

Rb1 moved by 0.01500 -0.00001 0.00000; energy -94700.671518
K1 0.00065 0.00226 0.00201
K2 0.00029 -0.00008 -0.00027
K3 0.00061 0.00006 -0.00053
K4 -0.00034 0.00028 -0.00031
Tl1 0.00011 0.00015 0.00198
Tl2 0.00093 -0.00341 0.00034
Tl3 0.00121 -0.00243 0.00017
Tl4 -0.00009 0.00013 -0.00024
Rb1 -0.03950 -0.00253 -0.00147
Rb2 -0.00025 0.00037 -0.00008
Rb3 -0.00021 -0.00014 -0.00011
Rb4 0.00461 0.00038 -0.00166
P1 0.00656 -0.00196 -0.00200
P2 0.00107 -0.00239 -0.00398
P3 0.00080 0.00012 -0.00183
P4 0.02784 0.00234 -0.00448
P5 -0.00011 0.00404 -0.00566
P6 -0.00028 -0.00104 -0.00042
P7 0.00172 0.00030 -0.00103
P8 0.00106 0.00319 0.00094
P9 -0.00256 0.00039 0.00207
P10 -0.00687 0.00013 0.00494
P11 -0.00207 0.00302 0.00066
P12 0.00082 0.00992 0.00603
O1 -0.00392 -0.00068 -0.00200
O2 -0.00022 0.00129 0.00207
O3 0.00147 -0.00081 0.00136
O4 -0.00463 0.00176 0.00297
O5 0.00200 -0.00021 -0.00010
O6 -0.00063 0.00026 0.00116
O7 0.00053 0.00058 0.00002
O8 0.00229 -0.00221 0.00285
O9 -0.00169 0.00059 0.00116
O10 0.00301 -0.00120 -0.00182
O11 -0.00103 -0.00006 -0.00015
O12 0.00211 0.00165 0.00168
O13 -0.00427 -0.00042 0.00109
O14 -0.00097 0.00147 0.00160
O15 0.00165 0.00048 -0.00061
O16 0.00060 -0.00157 -0.00081
O17 0.00033 -0.00088 -0.00046
O18 -0.00096 0.00036 0.00028
O19 -0.00040 -0.00037 -0.00020
O20 0.00031 0.00008 -0.00047
O21 0.00041 -0.00022 0.00039
O22 0.00046 0.00016 -0.00101
O23 -0.00082 -0.00101 -0.00018
O24 -0.00014 -0.00074 -0.00021
O25 0.00016 -0.00009 -0.00067
O26 0.00049 -0.00351 -0.00293
O27 0.00012 -0.00052 0.00082
O28 0.00124 -0.00053 -0.00139
O29 -0.00110 0.00042 0.00014
O30 0.00291 -0.00063 0.00046
O31 -0.00029 -0.00136 0.00026
O32 0.00197 -0.00002 -0.00059
O33 0.00119 0.00026 -0.00114
O34 0.00379 -0.00060 0.00150
O35 0.00003 -0.00107 0.00073
O36 -0.00199 -0.00373 -0.00088

Rb1 moved by -0.01500 0.00001 0.00000; energy -94700.671514
K1 0.00010 -0.00189 -0.00167
K2 -0.00018 -0.00011 0.00022
K3 0.00017 -0.00001 -0.00038
K4 0.00068 0.00093 0.00016
Tl1 0.00047 0.00086 -0.00183
Tl2 -0.00214 0.00268 0.00027
Tl3 -0.00189 0.00189 0.00075
Tl4 -0.00016 0.00019 -0.00020
Rb1 0.03967 0.00173 0.00275
Rb2 0.00089 -0.00013 0.00059
Rb3 0.00013 -0.00015 -0.00009
Rb4 -0.00441 -0.00004 0.00077
P1 -0.00434 0.00248 0.00147
P2 -0.00273 0.00074 0.00523
P3 -0.00011 0.00129 -0.00101
P4 -0.02480 -0.00145 0.00691
P5 -0.00208 -0.00282 0.00608
P6 -0.00203 -0.00033 -0.00053
P7 -0.00028 0.00056 -0.00169
P8 0.00235 -0.00375 0.00090
P9 0.00044 -0.00055 0.00085
P10 0.00410 0.00141 -0.00626
P11 0.00196 0.00057 -0.00140
P12 0.00250 -0.00878 -0.00614
O1 0.00142 -0.00024 0.00128
O2 0.00037 -0.00056 0.00016
O3 0.00227 -0.00132 0.00162
O4 0.00589 -0.00024 -0.00298
O5 -0.00219 -0.00046 0.00070
O6 0.00157 -0.00024 -0.00020
O7 -0.00026 0.00105 0.00065
O8 -0.00424 0.00231 -0.00468
O9 0.00021 0.00024 -0.00006
O10 -0.00013 0.00163 0.00069
O11 -0.00048 -0.00048 -0.00023
O12 -0.00302 -0.00256 -0.00308
O13 0.00182 -0.00033 -0.00088
O14 -0.00029 0.00102 0.00138
O15 0.00159 -0.00015 0.00199
O16 -0.00115 0.00016 0.00006
O17 -0.00035 -0.00108 0.00020
O18 -0.00033 0.00044 0.00054
O19 -0.00040 -0.00085 -0.00042
O20 0.00098 0.00059 -0.00062
O21 0.00090 0.00117 -0.00141
O22 0.00180 -0.00061 -0.00135
O23 -0.00055 -0.00115 -0.00008
O24 -0.00188 0.00079 0.00031
O25 -0.00163 0.00178 -0.00159
O26 -0.00189 -0.00169 0.00109
O27 -0.00142 0.00062 -0.00158
O28 -0.00012 0.00185 0.00111
O29 0.00093 -0.00015 -0.00082
O30 -0.00245 0.00043 -0.00031
O31 0.00038 -0.00119 0.00006
O32 -0.00302 -0.00080 0.00010
O33 0.00060 0.00027 -0.00051
O34 -0.00289 0.00187 -0.00009
O35 -0.00094 -0.00058 0.00174
O36 0.00046 0.00316 0.00137

Rb1 moved by 0.00076 0.01498 0.00000; energy -94700.671496
K1 0.00244 0.00221 0.00293
K2 0.00006 -0.00065 0.00007
K3 0.00050 0.00093 -0.00059
K4 -0.00012 0.00047 0.00190
Tl1 -0.00028 -0.00038 -0.00120
Tl2 -0.00335 0.00386 -0.00036
Tl3 -0.00261 0.00424 0.00062
Tl4 -0.00003 0.00018 -0.00050
Rb1 -0.00399 -0.04192 -0.00132
Rb2 0.00056 0.00278 -0.00072
Rb3 -0.00008 0.00049 -0.00025
Rb4 0.00070 -0.00194 -0.00130
P1 0.00476 -0.00305 0.00159
P2 -0.00411 0.00125 0.00891
P3 -0.00037 0.00312 -0.00064
P4 0.00224 -0.00708 -0.00217
P5 0.00291 -0.00194 -0.00980
P6 -0.00110 0.00146 -0.00133
P7 -0.00063 0.00085 -0.00208
P8 0.00458 0.01013 -0.00120
P9 -0.00291 0.00569 0.00302
P10 -0.00235 -0.00273 -0.01110
P11 0.00180 -0.00109 -0.00018
P12 0.01443 0.01515 0.00972
O1 -0.00565 0.00061 -0.00368
O2 0.00063 -0.00203 -0.00090
O3 0.00251 -0.00203 0.00210
O4 0.00127 0.00557 0.00144
O5 0.00045 0.00333 0.00108
O6 0.00203 0.00019 -0.00126
O7 0.00008 0.00167 -0.00009
O8 -0.00316 0.00248 -0.00092
O9 -0.00117 0.00223 -0.00056
O10 0.00066 0.00481 0.00255
O11 -0.00064 -0.00092 -0.00019
O12 0.00210 0.00338 -0.00019
O13 -0.00215 0.00094 0.00095
O14 -0.00046 0.00018 0.00139
O15 0.00258 -0.00019 0.00270
O16 -0.00086 0.00013 -0.00043
O17 -0.00017 -0.00317 0.00042
O18 -0.00065 -0.00078 0.00062
O19 -0.00060 -0.00182 -0.00025
O20 -0.00088 -0.00293 -0.00048
O21 0.00035 0.00045 0.00155
O22 0.00146 -0.00190 -0.00076
O23 -0.00045 -0.00159 0.00004
O24 -0.00153 -0.00416 0.00050
O25 0.00108 -0.00244 0.00067
O26 -0.00093 0.00136 0.00076
O27 -0.00176 0.00140 -0.00304
O28 -0.00029 -0.00501 -0.00289
O29 -0.00039 0.00056 -0.00118
O30 -0.00038 0.00060 0.00330
O31 0.00027 -0.00099 0.00038
O32 -0.00056 0.00716 0.00267
O33 0.00107 -0.00129 -0.00103
O34 -0.00113 0.00460 -0.00018
O35 -0.00078 0.00041 0.00107
O36 -0.00511 -0.00282 -0.00023

Rb1 moved by -0.00076 -0.01498 0.00000; energy -94700.671496
K1 -0.00164 -0.00187 -0.00258
K2 0.00005 0.00046 -0.00012
K3 0.00027 -0.00089 -0.00032
K4 0.00047 0.00074 -0.00208
Tl1 0.00084 0.00137 0.00139
Tl2 0.00209 -0.00463 0.00094
Tl3 0.00198 -0.00479 0.00030
Tl4 -0.00023 0.00015 0.00007
Rb1 0.00435 0.04243 0.00255
Rb2 0.00007 -0.00256 0.00125
Rb3 0.00000 -0.00078 0.00005
Rb4 -0.00049 0.00232 0.00033
P1 -0.00260 0.00371 -0.00201
P2 0.00238 -0.00290 -0.00761
P3 0.00107 -0.00172 -0.00218
P4 0.00070 0.00786 0.00482
P5 -0.00494 0.00305 0.01019
P6 -0.00122 -0.00283 0.00041
P7 0.00208 0.00003 -0.00063
P8 -0.00110 -0.01066 0.00297
P9 0.00077 -0.00588 -0.00013
P10 -0.00039 0.00431 0.00988
P11 -0.00191 0.00467 -0.00054
P12 -0.01147 -0.01418 -0.01003
O1 0.00325 -0.00161 0.00301
O2 -0.00047 0.00276 0.00312
O3 0.00123 -0.00010 0.00087
O4 0.00001 -0.00417 -0.00157
O5 -0.00066 -0.00400 -0.00043
O6 -0.00106 -0.00015 0.00223
O7 0.00019 -0.00004 0.00075
O8 0.00194 -0.00261 -0.00062
O9 -0.00030 -0.00142 0.00162
O10 0.00208 -0.00422 -0.00342
O11 -0.00088 0.00039 -0.00020
O12 -0.00369 -0.00453 -0.00122
O13 -0.00035 -0.00163 -0.00083
O14 -0.00081 0.00231 0.00158
O15 0.00066 0.00051 -0.00133
O16 0.00039 -0.00125 -0.00047
O17 0.00016 0.00122 -0.00067
O18 -0.00064 0.00158 0.00020
O19 -0.00020 0.00060 -0.00038
O20 0.00216 0.00360 -0.00060
O21 0.00094 0.00052 -0.00256
O22 0.00079 0.00146 -0.00161
O23 -0.00092 -0.00057 -0.00030
O24 -0.00050 0.00417 -0.00038
O25 -0.00254 0.00413 -0.00291
O26 -0.00047 -0.00657 -0.00260
O27 0.00046 -0.00129 0.00227
O28 0.00141 0.00635 0.00264
O29 0.00021 -0.00034 0.00050
O30 0.00085 -0.00081 -0.00318
O31 -0.00019 -0.00157 -0.00005
O32 -0.00060 -0.00874 -0.00354
O33 0.00073 0.00182 -0.00061
O34 0.00208 -0.00336 0.00163
O35 -0.00013 -0.00207 0.00140
O36 0.00370 0.00220 0.00071

Rb1 moved by 0.00145 0.00109 0.01489; energy -94700.671510
K1 0.00237 0.00321 0.00070
K2 -0.00001 0.00012 0.00200
K3 0.00027 -0.00032 0.00017
K4 -0.00003 0.00246 0.00303
Tl1 0.00243 -0.00080 0.00412
Tl2 -0.00118 -0.00039 -0.00282
Tl3 -0.00049 -0.00037 -0.00241
Tl4 -0.00038 0.00007 0.00239
Rb1 -0.00596 -0.00523 -0.04027
Rb2 -0.00005 -0.00068 -0.00067
Rb3 0.00007 -0.00041 0.00109
Rb4 -0.00061 -0.00080 -0.00095
P1 0.00308 0.00172 0.00276
P2 -0.00504 0.00409 0.00919
P3 -0.00058 0.00125 0.00243
P4 0.00422 -0.00141 -0.00633
P5 -0.00878 -0.01034 0.00571
P6 -0.00016 -0.00161 -0.00127
P7 0.00308 -0.00098 0.00160
P8 0.00088 -0.00518 -0.00374
P9 -0.00093 0.00015 0.00304
P10 0.00215 -0.00719 0.01387
P11 -0.00021 0.00432 0.00863
P12 0.00860 0.00960 -0.00285
O1 -0.00370 -0.00197 -0.00085
O2 0.00076 -0.00257 -0.00183
O3 0.00170 -0.00099 0.00085
O4 0.00097 0.00077 0.00055
O5 -0.00049 0.00147 0.00360
O6 0.00227 -0.00072 -0.00119
O7 -0.00034 -0.00036 -0.00188
O8 0.00294 -0.00030 0.00326
O9 -0.00077 -0.00021 -0.00118
O10 0.00054 0.00368 0.00487
O11 -0.00080 0.00061 -0.00272
O12 -0.00192 0.00010 0.00472
O13 0.00070 0.00023 0.00223
O14 -0.00105 0.00213 0.00121
O15 -0.00079 0.00195 -0.00261
O16 -0.00002 0.00291 0.00338
O17 -0.00036 -0.00068 0.00011
O18 -0.00104 0.00045 0.00044
O19 -0.00039 -0.00074 -0.00123
O20 0.00181 0.00159 0.00058
O21 0.00176 0.00343 -0.00286
O22 0.00093 -0.00022 -0.00003
O23 -0.00089 -0.00038 -0.00187
O24 -0.00154 0.00018 0.00270
O25 -0.00091 0.00155 -0.00095
O26 -0.00048 -0.00405 -0.00677
O27 -0.00086 -0.00005 -0.00354
O28 -0.00026 -0.00092 -0.00041
O29 -0.00071 -0.00118 -0.00051
O30 0.00147 0.00250 -0.00434
O31 -0.00062 -0.00104 -0.00109
O32 -0.00050 0.00301 0.00430
O33 0.00065 0.00036 -0.00213
O34 0.00204 -0.00039 0.00478
O35 -0.00027 -0.00066 -0.00296
O36 -0.00262 -0.00074 0.00391

Rb1 moved by -0.00145 -0.00109 -0.01489; energy -94700.671495
K1 -0.00158 -0.00283 -0.00039
K2 0.00012 -0.00031 -0.00205
K3 0.00050 0.00036 -0.00107
K4 0.00038 -0.00129 -0.00321
Tl1 -0.00192 0.00183 -0.00397
Tl2 -0.00002 -0.00041 0.00340
Tl3 -0.00019 -0.00014 0.00333
Tl4 0.00013 0.00025 -0.00281
Rb1 0.00620 0.00497 0.04125
Rb2 0.00068 0.00092 0.00116
Rb3 -0.00015 0.00012 -0.00128
Rb4 0.00081 0.00116 -0.00004
P1 -0.00090 -0.00112 -0.00314
P2 0.00328 -0.00566 -0.00790
P3 0.00126 0.00016 -0.00527
P4 -0.00131 0.00218 0.00902
P5 0.00683 0.01170 -0.00529
P6 -0.00215 0.00023 0.00029
P7 -0.00162 0.00183 -0.00432
P8 0.00258 0.00462 0.00561
P9 -0.00120 -0.00032 -0.00009
P10 -0.00479 0.00848 -0.01494
P11 0.00008 -0.00068 -0.00928
P12 -0.00540 -0.00843 0.00285
O1 0.00126 0.00102 0.00011
O2 -0.00060 0.00329 0.00406
O3 0.00206 -0.00114 0.00215
O4 0.00030 0.00065 -0.00070
O5 0.00046 -0.00207 -0.00349
O6 -0.00129 0.00075 0.00217
O7 0.00061 0.00197 0.00254
O8 -0.00428 0.00024 -0.00481
O9 -0.00070 0.00105 0.00222
O10 0.00215 -0.00294 -0.00570
O11 -0.00071 -0.00116 0.00234
O12 0.00022 -0.00126 -0.00614
O13 -0.00322 -0.00095 -0.00213
O14 -0.00021 0.00038 0.00178
O15 0.00401 -0.00160 0.00398
O16 -0.00052 -0.00432 -0.00420
O17 0.00035 -0.00129 -0.00039
O18 -0.00025 0.00035 0.00039
O19 -0.00041 -0.00048 0.00061
O20 -0.00053 -0.00093 -0.00169
O21 -0.00047 -0.00249 0.00183
O22 0.00132 -0.00022 -0.00230
O23 -0.00049 -0.00178 0.00161
O24 -0.00048 -0.00013 -0.00260
O25 -0.00057 0.00014 -0.00132
O26 -0.00093 -0.00115 0.00486
O27 -0.00041 0.00013 0.00278
O28 0.00138 0.00223 0.00011
O29 0.00053 0.00143 -0.00019
O30 -0.00098 -0.00264 0.00446
O31 0.00070 -0.00150 0.00142
O32 -0.00056 -0.00406 -0.00487
O33 0.00115 0.00018 0.00046
O34 -0.00107 0.00154 -0.00324
O35 -0.00063 -0.00101 0.00542
O36 0.00115 0.00013 -0.00344

Rb2 moved by 0.01500 -0.00001 0.00000; energy -94700.671492
K1 0.00162 -0.00205 0.00017
K2 0.00026 -0.00005 -0.00006
K3 0.00063 -0.00006 -0.00068
K4 0.00010 0.00064 -0.00004
Tl1 0.00008 0.00061 0.00016
Tl2 -0.00058 0.00239 0.00285
Tl3 0.00510 -0.00009 -0.00133
Tl4 -0.00064 -0.00042 -0.00057
Rb1 -0.00042 0.00016 0.00017
Rb2 -0.04313 0.00014 -0.00174
Rb3 -0.00011 -0.00056 0.00148
Rb4 0.00149 -0.00185 -0.00067
P1 0.00258 0.00081 0.00018
P2 -0.00138 0.00229 0.00081
P3 0.00212 0.00431 -0.00698
P4 0.00287 0.00034 0.00151
P5 -0.00050 0.00004 -0.00023
P6 0.02581 0.00126 -0.00517
P7 0.00569 -0.00098 -0.00204
P8 0.00358 -0.00180 -0.00396
P9 -0.00327 0.00084 0.00216
P10 -0.00369 0.01057 0.00523
P11 -0.00150 0.00208 0.00033
P12 -0.00302 -0.00022 0.00565
O1 -0.00150 -0.00018 -0.00178
O2 0.00086 -0.00081 0.00082
O3 -0.00158 -0.00093 0.00199
O4 0.00013 0.00049 -0.00007
O5 -0.00009 -0.00014 0.00045
O6 0.00024 -0.00042 0.00055
O7 0.00046 0.00107 -0.00005
O8 -0.00119 -0.00064 -0.00111
O9 -0.00101 0.00031 0.00055
O10 0.00228 -0.00029 -0.00077
O11 -0.00116 -0.00095 0.00064
O12 -0.00144 -0.00048 -0.00058
O13 -0.00170 -0.00014 -0.00009
O14 -0.00587 0.00153 0.00390
O15 -0.00050 -0.00058 -0.00100
O16 -0.00053 0.00035 0.00071
O17 0.00047 -0.00099 -0.00059
O18 0.00321 -0.00353 0.00508
O19 0.00160 -0.00050 -0.00074
O20 -0.00038 0.00066 0.00012
O21 0.00044 0.00061 -0.00040
O22 0.00600 0.00197 -0.00019
O23 -0.00152 -0.00092 0.00014
O24 0.00088 -0.00203 -0.00095
O25 0.00012 0.00025 0.00025
O26 0.00008 -0.00382 -0.00206
O27 0.00022 -0.00081 0.00004
O28 0.00152 -0.00030 -0.00199
O29 -0.00064 -0.00043 0.00033
O30 0.00329 -0.00019 -0.00042
O31 -0.00092 -0.00124 0.00045
O32 0.00167 -0.00069 -0.00019
O33 0.00138 0.00016 -0.00121
O34 -0.00006 -0.00243 -0.00020
O35 -0.00006 -0.00077 0.00085
O36 0.00151 -0.00155 0.00021

Rb2 moved by -0.01500 0.00001 0.00000; energy -94700.671481
K1 -0.00086 0.00237 0.00015
K2 -0.00015 -0.00014 0.00001
K3 0.00014 0.00010 -0.00023
K4 0.00025 0.00056 -0.00012
Tl1 0.00048 0.00039 0.00001
Tl2 -0.00061 -0.00319 -0.00228
Tl3 -0.00573 -0.00040 0.00217
Tl4 0.00040 0.00074 0.00012
Rb1 0.00073 -0.00039 0.00084
Rb2 0.04398 0.00074 0.00192
Rb3 0.00001 0.00027 -0.00167
Rb4 -0.00127 0.00223 -0.00028
P1 -0.00035 -0.00021 -0.00062
P2 -0.00031 -0.00392 0.00047
P3 -0.00130 -0.00289 0.00420
P4 0.00007 0.00043 0.00106
P5 -0.00156 0.00120 0.00070
P6 -0.02817 -0.00274 0.00436
P7 -0.00427 0.00192 -0.00059
P8 -0.00019 0.00126 0.00584
P9 0.00113 -0.00101 0.00077
P10 0.00077 -0.00899 -0.00645
P11 0.00137 0.00151 -0.00105
P12 0.00621 0.00140 -0.00567
O1 -0.00098 -0.00078 0.00104
O2 -0.00073 0.00150 0.00140
O3 0.00530 -0.00118 0.00094
O4 0.00113 0.00096 -0.00003
O5 -0.00013 -0.00056 0.00021
O6 0.00071 0.00046 0.00041
O7 -0.00018 0.00056 0.00071
O8 0.00000 0.00053 -0.00041
O9 -0.00048 0.00051 0.00052
O10 0.00059 0.00066 -0.00041
O11 -0.00038 0.00040 -0.00102
O12 -0.00026 -0.00067 -0.00082
O13 -0.00077 -0.00058 0.00023
O14 0.00463 0.00090 -0.00100
O15 0.00378 0.00088 0.00236
O16 -0.00003 -0.00178 -0.00148
O17 -0.00049 -0.00097 0.00033
O18 -0.00373 0.00408 -0.00390
O19 -0.00244 -0.00075 0.00016
O20 0.00168 0.00002 -0.00122
O21 0.00085 0.00033 -0.00062
O22 -0.00474 -0.00268 -0.00211
O23 0.00015 -0.00125 -0.00042
O24 -0.00290 0.00202 0.00100
O25 -0.00158 0.00144 -0.00252
O26 -0.00146 -0.00138 0.00021
O27 -0.00151 0.00091 -0.00080
O28 -0.00039 0.00162 0.00170
O29 0.00045 0.00067 -0.00100
O30 -0.00278 0.00000 0.00054
O31 0.00100 -0.00134 -0.00014
O32 -0.00267 -0.00012 -0.00033
O33 0.00042 0.00037 -0.00045
O34 0.00098 0.00380 0.00148
O35 -0.00084 -0.00089 0.00162
O36 -0.00304 0.00106 0.00015

Rb2 moved by 0.00076 0.01498 0.00000; energy -94700.671501
K1 -0.00158 0.00335 -0.00018
K2 0.00018 0.00076 -0.00018
K3 0.00039 -0.00064 -0.00030
K4 0.00026 0.00069 -0.00011
Tl1 0.00019 0.00138 0.00004
Tl2 0.00227 0.00255 0.00403
Tl3 0.00035 -0.00333 -0.00040
Tl4 -0.00062 -0.00018 0.00263
Rb1 0.00038 0.00257 -0.00055
Rb2 -0.00226 -0.04181 -0.00295
Rb3 -0.00048 -0.00085 -0.00118
Rb4 -0.00201 0.00343 -0.00045
P1 -0.00037 0.00133 -0.00047
P2 0.00117 0.00897 -0.00110
P3 0.00424 -0.00210 -0.01096
P4 0.00224 0.00295 0.00098
P5 -0.00156 0.00270 0.00125
P6 -0.00198 -0.00771 -0.00304
P7 0.00474 -0.00223 0.00032
P8 -0.00192 0.00149 0.00950
P9 0.00071 -0.00357 0.00187
P10 0.01088 0.01635 0.00959
P11 -0.00197 0.00726 0.00142
P12 0.00022 -0.00252 -0.01033
O1 -0.00020 -0.00100 0.00160
O2 -0.00090 0.00025 0.00191
O3 0.00115 0.00023 0.00212
O4 0.00070 -0.00063 -0.00042
O5 -0.00025 -0.00144 0.00033
O6 -0.00087 -0.00236 0.00068
O7 0.00013 -0.00147 0.00073
O8 -0.00096 -0.00196 -0.00089
O9 -0.00051 -0.00046 0.00054
O10 0.00087 -0.00353 -0.00033
O11 -0.00100 -0.00026 0.00189
O12 -0.00102 -0.00204 -0.00050
O13 -0.00081 -0.00118 0.00036
O14 0.00004 0.00594 0.00288
O15 -0.00279 0.00106 -0.00283
O16 0.00032 -0.00289 -0.00244
O17 0.00018 0.00016 -0.00094
O18 -0.00283 0.00378 -0.00014
O19 0.00010 0.00320 0.00031
O20 0.00208 0.00133 -0.00219
O21 0.00071 0.00001 -0.00067
O22 0.00542 0.00332 -0.00190
O23 -0.00124 0.00033 -0.00105
O24 -0.00305 0.00566 0.00296
O25 -0.00201 0.00243 -0.00403
O26 -0.00147 -0.00793 -0.00385
O27 0.00109 -0.00303 0.00129
O28 0.00025 0.00460 0.00149
O29 0.00017 0.00010 -0.00024
O30 -0.00007 0.00680 0.00135
O31 -0.00055 -0.00119 -0.00053
O32 -0.00101 0.00019 0.00271
O33 0.00049 0.00175 -0.00141
O34 -0.00364 -0.00160 0.00047
O35 -0.00023 -0.00232 0.00092
O36 -0.00180 0.00333 0.00037

Rb2 moved by -0.00076 -0.01498 0.00000; energy -94700.671501
K1 0.00238 -0.00300 0.00051
K2 -0.00007 -0.00095 0.00014
K3 0.00038 0.00068 -0.00061
K4 0.00010 0.00051 -0.00005
Tl1 0.00036 -0.00037 0.00012
Tl2 -0.00353 -0.00333 -0.00349
Tl3 -0.00101 0.00278 0.00134
Tl4 0.00036 0.00048 -0.00304
Rb1 -0.00006 -0.00278 0.00153
Rb2 0.00281 0.04136 0.00336
Rb3 0.00039 0.00057 0.00097
Rb4 0.00218 -0.00305 -0.00050
P1 0.00257 -0.00075 0.00004
P2 -0.00293 -0.01063 0.00245
P3 -0.00357 0.00364 0.00818
P4 0.00070 -0.00219 0.00158
P5 -0.00050 -0.00145 -0.00078
P6 -0.00035 0.00632 0.00201
P7 -0.00324 0.00304 -0.00306
P8 0.00538 -0.00203 -0.00767
P9 -0.00285 0.00341 0.00105
P10 -0.01344 -0.01456 -0.01060
P11 0.00186 -0.00366 -0.00210
P12 0.00291 0.00368 0.01022
O1 -0.00226 0.00004 -0.00232
O2 0.00098 0.00021 0.00042
O3 0.00263 -0.00239 0.00089
O4 0.00057 0.00210 0.00033
O5 0.00003 0.00073 0.00032
O6 0.00185 0.00238 0.00028
O7 0.00013 0.00309 -0.00008
O8 -0.00023 0.00185 -0.00062
O9 -0.00096 0.00129 0.00052
O10 0.00204 0.00393 -0.00087
O11 -0.00051 -0.00030 -0.00227
O12 -0.00069 0.00089 -0.00089
O13 -0.00166 0.00046 -0.00021
O14 -0.00131 -0.00338 0.00014
O15 0.00597 -0.00069 0.00415
O16 -0.00089 0.00145 0.00168
O17 -0.00020 -0.00213 0.00068
O18 0.00156 -0.00294 0.00099
O19 -0.00091 -0.00445 -0.00093
O20 -0.00080 -0.00067 0.00110
O21 0.00059 0.00093 -0.00034
O22 -0.00324 -0.00374 -0.00045
O23 -0.00014 -0.00247 0.00079
O24 0.00121 -0.00588 -0.00321
O25 0.00054 -0.00075 0.00178
O26 0.00007 0.00271 0.00198
O27 -0.00239 0.00313 -0.00207
O28 0.00089 -0.00327 -0.00177
O29 -0.00035 0.00016 -0.00045
O30 0.00063 -0.00631 -0.00092
O31 0.00063 -0.00135 0.00086
O32 -0.00001 -0.00099 -0.00320
O33 0.00130 -0.00121 -0.00024
O34 0.00445 0.00299 0.00082
O35 -0.00068 0.00066 0.00153
O36 0.00025 -0.00380 -0.00003

Rb2 moved by 0.00145 0.00109 0.01489; energy -94700.671515
K1 0.00033 0.00008 -0.00205
K2 -0.00001 -0.00024 0.00070
K3 0.00026 0.00008 0.00158
K4 0.00005 0.00051 0.00172
Tl1 0.00049 0.00039 0.00197
Tl2 0.00181 0.00348 0.00097
Tl3 -0.00155 -0.00100 -0.00017
Tl4 -0.00039 0.00275 0.00381
Rb1 -0.00021 -0.00085 -0.00041
Rb2 -0.00572 -0.00591 -0.03939
Rb3 0.00145 -0.00138 0.00338
Rb4 0.00008 0.00007 -0.00274
P1 0.00322 -0.00141 0.00378
P2 -0.00133 -0.00579 -0.00429
P3 -0.00751 -0.01054 0.00444
P4 0.00247 -0.00017 0.00139
P5 -0.00160 0.00144 0.00386
P6 0.00319 -0.00193 -0.00783
P7 0.00319 0.00163 0.00143
P8 -0.00206 0.00416 0.00893
P9 -0.00105 0.00234 0.01017
P10 0.00483 0.01034 -0.00424
P11 -0.00023 0.00184 0.00078
P12 0.00607 -0.00674 0.01407
O1 -0.00378 0.00131 -0.00376
O2 0.00049 0.00442 0.00443
O3 0.00361 -0.00038 0.00344
O4 0.00026 0.00126 -0.00092
O5 -0.00036 -0.00055 -0.00067
O6 0.00132 0.00107 0.00185
O7 -0.00001 0.00131 0.00009
O8 -0.00090 -0.00048 -0.00151
O9 -0.00073 0.00089 -0.00195
O10 0.00092 0.00046 0.00251
O11 0.00023 0.00288 -0.00304
O12 -0.00101 -0.00086 -0.00014
O13 -0.00147 -0.00031 -0.00077
O14 -0.00061 0.00126 0.00206
O15 -0.00079 -0.00171 0.00029
O16 0.00027 -0.00336 -0.00321
O17 -0.00053 -0.00216 -0.00211
O18 0.00308 -0.00093 0.00527
O19 -0.00056 0.00014 0.00406
O20 0.00207 0.00012 -0.00219
O21 0.00080 0.00095 -0.00260
O22 0.00018 0.00012 0.00415
O23 -0.00089 -0.00123 -0.00175
O24 -0.00305 0.00412 0.00497
O25 -0.00119 0.00081 -0.00421
O26 -0.00135 -0.00385 -0.00092
O27 -0.00072 0.00065 0.00002
O28 0.00046 -0.00109 -0.00574
O29 -0.00045 0.00041 -0.00193
O30 0.00025 0.00294 0.00370
O31 -0.00071 -0.00222 -0.00018
O32 0.00014 0.00183 -0.00389
O33 0.00083 0.00093 -0.00502
O34 -0.00144 0.00023 0.00476
O35 -0.00057 -0.00124 0.00013
O36 0.00034 -0.00090 0.00291

Rb2 moved by -0.00145 -0.00109 -0.01489; energy -94700.671506
K1 0.00043 0.00029 0.00238
K2 0.00011 0.00004 -0.00076
K3 0.00051 -0.00004 -0.00249
K4 0.00030 0.00069 -0.00188
Tl1 0.00006 0.00061 -0.00180
Tl2 -0.00306 -0.00430 -0.00036
Tl3 0.00089 0.00048 0.00114
Tl4 0.00013 -0.00239 -0.00423
Rb1 0.00053 0.00063 0.00143
Rb2 0.00639 0.00630 0.03983
Rb3 -0.00151 0.00107 -0.00356
Rb4 0.00014 0.00028 0.00179
P1 -0.00103 0.00201 -0.00421
P2 -0.00039 0.00416 0.00555
P3 0.00809 0.01184 -0.00722
P4 0.00046 0.00094 0.00120
P5 -0.00046 -0.00021 -0.00338
P6 -0.00549 0.00055 0.00677
P7 -0.00171 -0.00078 -0.00418
P8 0.00555 -0.00476 -0.00707
P9 -0.00107 -0.00257 -0.00730
P10 -0.00763 -0.00877 0.00290
P11 0.00012 0.00175 -0.00152
P12 -0.00303 0.00817 -0.01432
O1 0.00133 -0.00229 0.00303
O2 -0.00035 -0.00371 -0.00215
O3 0.00019 -0.00175 -0.00041
O4 0.00101 0.00019 0.00081
O5 0.00014 -0.00016 0.00132
O6 -0.00035 -0.00103 -0.00087
O7 0.00028 0.00032 0.00059
O8 -0.00030 0.00037 -0.00001
O9 -0.00075 -0.00007 0.00300
O10 0.00195 -0.00008 -0.00370
O11 -0.00173 -0.00342 0.00266
O12 -0.00069 -0.00029 -0.00128
O13 -0.00101 -0.00041 0.00090
O14 -0.00066 0.00127 0.00096
O15 0.00401 0.00202 0.00109
O16 -0.00083 0.00192 0.00244
O17 0.00053 0.00021 0.00185
O18 -0.00421 0.00168 -0.00441
O19 -0.00045 -0.00148 -0.00412
O20 -0.00080 0.00055 0.00108
O21 0.00049 0.00000 0.00159
O22 0.00210 -0.00055 -0.00648
O23 -0.00050 -0.00093 0.00150
O24 0.00122 -0.00444 -0.00518
O25 -0.00029 0.00090 0.00195
O26 -0.00004 -0.00134 -0.00092
O27 -0.00056 -0.00055 -0.00077
O28 0.00069 0.00241 0.00551
O29 0.00028 -0.00016 0.00124
O30 0.00025 -0.00293 -0.00351
O31 0.00079 -0.00034 0.00051
O32 -0.00118 -0.00269 0.00340
O33 0.00097 -0.00039 0.00339
O34 0.00230 0.00114 -0.00347
O35 -0.00034 -0.00043 0.00235
O36 -0.00190 0.00048 -0.00265

Rb3 moved by 0.01500 -0.00001 0.00000; energy -94700.671490
K1 -0.00012 -0.00019 -0.00017
K2 0.00141 -0.00201 -0.00021
K3 0.00504 0.00057 0.00148
K4 -0.00041 0.00092 0.00025
Tl1 0.00034 0.00276 -0.00173
Tl2 -0.00032 -0.00042 -0.00005
Tl3 -0.00033 -0.00007 0.00020
Tl4 0.00140 -0.00293 -0.00013
Rb1 -0.00001 -0.00014 0.00064
Rb2 0.00026 -0.00031 0.00178
Rb3 -0.04304 0.00071 -0.00322
Rb4 0.00033 0.00032 -0.00058
P1 0.00204 0.00063 -0.00093
P2 0.00097 0.00296 0.00226
P3 0.02868 0.00371 0.00711
P4 0.00268 -0.00028 0.00207
P5 -0.00071 -0.00360 0.00676
P6 0.00293 0.00129 -0.01016
P7 0.00163 0.00861 -0.00651
P8 0.00121 0.00108 0.00181
P9 -0.00432 -0.00160 -0.00539
P10 -0.00312 0.00166 -0.00137
P11 -0.00141 0.00308 0.00029
P12 0.00124 -0.00023 -0.00056
O1 -0.00154 -0.00037 -0.00023
O2 -0.00301 -0.00245 -0.00103
O3 -0.00322 -0.00072 -0.00014
O4 0.00034 0.00097 0.00012
O5 0.00095 0.00140 -0.00083
O6 -0.00100 -0.00052 0.00053
O7 0.00166 0.00106 0.00040
O8 -0.00133 -0.00006 -0.00042
O9 -0.00151 0.00033 0.00099
O10 0.00148 -0.00047 -0.00124
O11 -0.00816 -0.00229 -0.00031
O12 -0.00110 -0.00045 -0.00091
O13 -0.00270 0.00065 -0.00143
O14 -0.00138 0.00045 0.00309
O15 0.00401 -0.00123 0.00247
O16 0.00029 -0.00134 -0.00242
O17 -0.00003 -0.00084 0.00259
O18 0.00181 0.00063 -0.00022
O19 0.00475 -0.00354 0.00202
O20 0.00066 0.00010 -0.00094
O21 0.00506 -0.00240 0.00297
O22 0.00003 -0.00013 0.00059
O23 0.00393 0.00203 0.00098
O24 -0.00062 -0.00029 -0.00030
O25 0.00148 0.00002 -0.00078
O26 -0.00032 -0.00318 -0.00119
O27 -0.00010 -0.00061 -0.00041
O28 0.00063 0.00147 0.00103
O29 -0.00059 -0.00027 -0.00029
O30 0.00106 0.00007 -0.00016
O31 -0.00113 -0.00314 0.00094
O32 -0.00015 -0.00021 -0.00020
O33 0.00315 -0.00064 -0.00126
O34 0.00083 0.00041 0.00081
O35 0.00021 -0.00085 0.00107
O36 -0.00089 -0.00009 0.00041

Rb3 moved by -0.01500 0.00001 0.00000; energy -94700.671489
K1 0.00089 0.00054 0.00051
K2 -0.00133 0.00179 0.00016
K3 -0.00426 -0.00051 -0.00233
K4 0.00076 0.00028 -0.00041
Tl1 0.00024 -0.00178 0.00192
Tl2 -0.00090 -0.00035 0.00064
Tl3 -0.00033 -0.00046 0.00072
Tl4 -0.00165 0.00329 -0.00030
Rb1 0.00033 -0.00008 0.00037
Rb2 0.00039 0.00055 -0.00128
Rb3 0.04341 -0.00153 0.00338
Rb4 -0.00013 0.00004 -0.00037
P1 0.00016 -0.00004 0.00050
P2 -0.00268 -0.00469 -0.00101
P3 -0.02836 -0.00230 -0.01023
P4 0.00025 0.00106 0.00050
P5 -0.00135 0.00484 -0.00630
P6 -0.00534 -0.00262 0.00903
P7 -0.00020 -0.00769 0.00382
P8 0.00222 -0.00161 0.00002
P9 0.00225 0.00143 0.00826
P10 0.00038 -0.00012 0.00017
P11 0.00138 0.00060 -0.00099
P12 0.00192 0.00143 0.00045
O1 -0.00093 -0.00060 -0.00049
O2 0.00316 0.00323 0.00331
O3 0.00722 -0.00144 0.00306
O4 0.00093 0.00048 -0.00021
O5 -0.00118 -0.00211 0.00148
O6 0.00198 0.00058 0.00045
O7 -0.00141 0.00057 0.00028
O8 0.00014 -0.00005 -0.00109
O9 0.00003 0.00050 0.00007
O10 0.00139 0.00087 0.00006
O11 0.00664 0.00182 -0.00008
O12 -0.00060 -0.00070 -0.00050
O13 0.00024 -0.00138 0.00159
O14 0.00013 0.00203 -0.00009
O15 -0.00077 0.00157 -0.00111
O16 -0.00086 -0.00008 0.00167
O17 -0.00001 -0.00113 -0.00286
O18 -0.00304 0.00018 0.00102
O19 -0.00626 0.00248 -0.00293
O20 0.00063 0.00056 -0.00016
O21 -0.00366 0.00315 -0.00374
O22 0.00224 -0.00031 -0.00291
O23 -0.00508 -0.00387 -0.00125
O24 -0.00141 0.00033 0.00041
O25 -0.00294 0.00167 -0.00145
O26 -0.00109 -0.00205 -0.00068
O27 -0.00124 0.00073 -0.00037
O28 0.00050 -0.00014 -0.00130
O29 0.00041 0.00051 -0.00041
O30 -0.00061 -0.00027 0.00028
O31 0.00123 0.00059 -0.00063
O32 -0.00087 -0.00061 -0.00030
O33 -0.00137 0.00120 -0.00035
O34 0.00002 0.00095 0.00045
O35 -0.00114 -0.00083 0.00141
O36 -0.00057 -0.00049 0.00009

Rb3 moved by 0.00076 0.01498 0.00000; energy -94700.671506
K1 -0.00002 0.00013 0.00229
K2 -0.00226 0.00328 0.00005
K3 0.00110 -0.00225 0.00063
K4 0.00036 0.00338 0.00102
Tl1 0.00254 0.00258 -0.00287
Tl2 -0.00056 -0.00129 0.00057
Tl3 -0.00030 -0.00036 0.00030
Tl4 -0.00183 0.00436 -0.00040
Rb1 0.00015 0.00052 0.00020
Rb2 -0.00010 -0.00060 -0.00080
Rb3 -0.00139 -0.04079 0.00003
Rb4 0.00013 0.00113 -0.00089
P1 0.00073 0.00346 -0.00016
P2 0.00035 -0.00068 0.00345
P3 0.00301 -0.01045 0.00085
P4 0.00174 0.00246 0.00001
P5 -0.00199 0.00379 -0.00800
P6 0.00153 -0.00687 -0.00333
P7 0.00812 0.01060 -0.00923
P8 0.00231 -0.00477 0.00178
P9 -0.00318 -0.00579 0.01188
P10 -0.00278 0.00923 -0.00531
P11 0.00536 0.01815 0.00242
P12 0.00143 0.00238 0.00040
O1 -0.00077 -0.00154 -0.00015
O2 -0.00162 0.00242 0.00087
O3 0.00094 0.00257 0.00018
O4 0.00080 -0.00093 -0.00056
O5 -0.00010 -0.00192 0.00183
O6 0.00042 -0.00025 -0.00034
O7 -0.00159 0.00633 0.00322
O8 -0.00092 -0.00043 0.00049
O9 -0.00101 -0.00198 0.00046
O10 0.00138 0.00005 -0.00172
O11 -0.00173 0.00312 -0.00149
O12 -0.00102 -0.00102 -0.00025
O13 -0.00011 -0.00146 0.00214
O14 -0.00168 0.00340 0.00487
O15 0.00293 -0.00488 0.00541
O16 -0.00084 0.00145 0.00232
O17 0.00085 0.00280 -0.00138
O18 -0.00009 0.00364 -0.00057
O19 -0.00176 0.00424 -0.00150
O20 0.00055 0.00137 -0.00073
O21 -0.00266 0.00453 -0.00273
O22 0.00052 0.00086 -0.00066
O23 0.00220 0.00358 0.00156
O24 -0.00111 0.00107 -0.00035
O25 -0.00235 0.00337 -0.00397
O26 -0.00073 -0.00964 -0.00362
O27 -0.00324 -0.00152 -0.00173
O28 0.00104 0.00041 -0.00228
O29 -0.00044 -0.00128 -0.00071
O30 0.00046 -0.00189 0.00119
O31 -0.00093 -0.00492 0.00145
O32 -0.00055 -0.00095 -0.00052
O33 0.00078 0.00532 -0.00047
O34 0.00036 -0.00072 0.00210
O35 -0.00193 -0.00611 0.00250
O36 -0.00056 -0.00074 0.00022

Rb3 moved by -0.00076 -0.01498 0.00000; energy -94700.671508
K1 0.00080 0.00024 -0.00198
K2 0.00240 -0.00349 -0.00010
K3 -0.00033 0.00227 -0.00156
K4 0.00000 -0.00217 -0.00116
Tl1 -0.00203 -0.00157 0.00308
Tl2 -0.00066 0.00052 0.00002
Tl3 -0.00036 -0.00018 0.00064
Tl4 0.00155 -0.00404 -0.00004
Rb1 0.00017 -0.00074 0.00081
Rb2 0.00074 0.00082 0.00132
Rb3 0.00083 0.04091 -0.00034
Rb4 0.00007 -0.00077 -0.00007
P1 0.00148 -0.00288 -0.00025
P2 -0.00209 -0.00089 -0.00220
P3 -0.00226 0.01197 -0.00364
P4 0.00120 -0.00168 0.00257
P5 -0.00004 -0.00251 0.00849
P6 -0.00393 0.00538 0.00242
P7 -0.00648 -0.00967 0.00647
P8 0.00114 0.00425 0.00007
P9 0.00104 0.00556 -0.00900
P10 -0.00001 -0.00769 0.00402
P11 -0.00554 -0.01473 -0.00321
P12 0.00172 -0.00119 -0.00050
O1 -0.00170 0.00059 -0.00058
O2 0.00179 -0.00177 0.00132
O3 0.00281 -0.00470 0.00280
O4 0.00047 0.00238 0.00046
O5 -0.00012 0.00119 -0.00119
O6 0.00055 0.00026 0.00132
O7 0.00183 -0.00555 -0.00290
O8 -0.00028 0.00031 -0.00201
O9 -0.00046 0.00282 0.00059
O10 0.00150 0.00032 0.00055
O11 0.00019 -0.00371 0.00111
O12 -0.00068 -0.00014 -0.00116
O13 -0.00235 0.00073 -0.00198
O14 0.00040 -0.00085 -0.00184
O15 0.00031 0.00521 -0.00402
O16 0.00027 -0.00289 -0.00308
O17 -0.00087 -0.00475 0.00113
O18 -0.00117 -0.00283 0.00137
O19 0.00090 -0.00548 0.00086
O20 0.00073 -0.00070 -0.00036
O21 0.00410 -0.00370 0.00191
O22 0.00176 -0.00129 -0.00171
O23 -0.00321 -0.00531 -0.00181
O24 -0.00091 -0.00103 0.00045
O25 0.00088 -0.00167 0.00172
O26 -0.00067 0.00442 0.00178
O27 0.00199 0.00162 0.00100
O28 0.00010 0.00093 0.00202
O29 0.00026 0.00153 0.00001
O30 0.00002 0.00171 -0.00105
O31 0.00100 0.00238 -0.00113
O32 -0.00047 0.00013 0.00002
O33 0.00091 -0.00458 -0.00092
O34 0.00049 0.00208 -0.00080
O35 0.00104 0.00447 -0.00004
O36 -0.00090 0.00017 0.00027

Rb3 moved by 0.00145 0.00109 0.01489; energy -94700.671485
K1 -0.00011 0.00220 0.00347
K2 -0.00007 -0.00005 -0.00218
K3 0.00286 0.00089 -0.00029
K4 0.00042 0.00175 -0.00054
Tl1 -0.00137 -0.00210 -0.00090
Tl2 -0.00074 -0.00035 0.00325
Tl3 -0.00017 -0.00028 0.00289
Tl4 -0.00050 0.00004 -0.00315
Rb1 0.00014 -0.00022 0.00169
Rb2 0.00183 -0.00111 0.00371
Rb3 -0.00757 -0.00267 -0.04300
Rb4 0.00008 0.00013 0.00023
P1 0.00086 0.00061 -0.00026
P2 -0.00021 0.00401 0.00324
P3 0.00610 0.00367 -0.00815
P4 0.00191 -0.00084 0.00442
P5 0.00108 -0.00598 0.00849
P6 -0.01476 -0.00603 0.00574
P7 -0.00137 -0.00171 -0.00962
P8 0.00401 -0.00135 0.00930
P9 -0.00683 0.00712 0.01603
P10 -0.00081 -0.00010 0.00097
P11 0.00212 0.00825 -0.00258
P12 0.00141 0.00340 0.00313
O1 -0.00103 -0.00095 -0.00090
O2 -0.00199 -0.00266 0.00060
O3 0.00442 -0.00165 0.00416
O4 0.00062 0.00088 -0.00060
O5 0.00064 0.00195 -0.00103
O6 0.00013 -0.00130 -0.00012
O7 -0.00021 0.00336 0.00413
O8 -0.00089 -0.00007 -0.00179
O9 -0.00053 0.00110 0.00114
O10 0.00141 -0.00054 -0.00257
O11 -0.00160 -0.00220 0.00492
O12 -0.00052 -0.00052 -0.00248
O13 -0.00314 0.00120 -0.00261
O14 0.00067 0.00500 0.00444
O15 0.00272 0.00135 0.00176
O16 -0.00039 -0.00073 -0.00332
O17 0.00252 -0.00042 -0.00431
O18 0.00022 0.00063 0.00594
O19 0.00356 -0.00102 0.00415
O20 -0.00063 -0.00006 -0.00259
O21 0.00546 -0.00299 0.00569
O22 0.00396 0.00007 -0.00444
O23 0.00002 -0.00066 0.00438
O24 -0.00055 -0.00012 -0.00378
O25 -0.00194 0.00138 -0.00665
O26 -0.00089 -0.00373 -0.00126
O27 -0.00117 -0.00142 -0.00006
O28 0.00130 -0.00227 -0.00340
O29 0.00007 -0.00017 -0.00092
O30 -0.00029 0.00022 0.00029
O31 0.00070 -0.00128 0.00179
O32 -0.00084 -0.00106 -0.00132
O33 0.00078 0.00171 0.00295
O34 0.00055 0.00098 -0.00049
O35 -0.00124 -0.00268 0.00402
O36 -0.00031 -0.00061 -0.00164

Rb3 moved by -0.00145 -0.00109 -0.01489; energy -94700.671489
K1 0.00089 -0.00188 -0.00317
K2 0.00017 -0.00013 0.00213
K3 -0.00206 -0.00084 -0.00065
K4 -0.00007 -0.00054 0.00037
Tl1 0.00191 0.00310 0.00105
Tl2 -0.00048 -0.00043 -0.00265
Tl3 -0.00048 -0.00024 -0.00196
Tl4 0.00026 0.00026 0.00272
Rb1 0.00018 0.00000 -0.00068
Rb2 -0.00123 0.00137 -0.00322
Rb3 0.00719 0.00238 0.04285
Rb4 0.00012 0.00023 -0.00118
P1 0.00134 -0.00001 -0.00020
P2 -0.00151 -0.00568 -0.00194
P3 -0.00543 -0.00220 0.00544
P4 0.00103 0.00161 -0.00185
P5 -0.00308 0.00715 -0.00802
P6 0.01260 0.00470 -0.00672
P7 0.00280 0.00254 0.00699
P8 -0.00052 0.00077 -0.00739
P9 0.00452 -0.00709 -0.01295
P10 -0.00194 0.00163 -0.00216
P11 -0.00221 -0.00464 0.00189
P12 0.00174 -0.00218 -0.00325
O1 -0.00142 -0.00002 0.00019
O2 0.00218 0.00337 0.00158
O3 -0.00069 -0.00047 -0.00125
O4 0.00065 0.00058 0.00051
O5 -0.00086 -0.00264 0.00169
O6 0.00084 0.00135 0.00109
O7 0.00047 -0.00190 -0.00349
O8 -0.00031 -0.00005 0.00028
O9 -0.00095 -0.00028 -0.00007
O10 0.00148 0.00093 0.00137
O11 0.00007 0.00165 -0.00532
O12 -0.00118 -0.00063 0.00108
O13 0.00067 -0.00192 0.00277
O14 -0.00196 -0.00254 -0.00149
O15 0.00050 -0.00100 -0.00045
O16 -0.00019 -0.00067 0.00257
O17 -0.00250 -0.00153 0.00405
O18 -0.00127 0.00029 -0.00577
O19 -0.00452 -0.00018 -0.00481
O20 0.00189 0.00072 0.00149
O21 -0.00387 0.00359 -0.00636
O22 -0.00170 -0.00052 0.00209
O23 -0.00140 -0.00149 -0.00466
O24 -0.00147 0.00016 0.00387
O25 0.00048 0.00031 0.00434
O26 -0.00052 -0.00149 -0.00061
O27 -0.00014 0.00153 -0.00072
O28 -0.00016 0.00358 0.00314
O29 -0.00025 0.00042 0.00024
O30 0.00075 -0.00041 -0.00017
O31 -0.00061 -0.00126 -0.00147
O32 -0.00017 0.00023 0.00082
O33 0.00090 -0.00098 -0.00433
O34 0.00031 0.00037 0.00174
O35 0.00033 0.00102 -0.00155
O36 -0.00115 0.00002 0.00213

Rb4 moved by 0.01500 -0.00001 0.00000; energy -94700.671540
K1 0.00150 -0.00194 -0.00002
K2 -0.00050 -0.00042 -0.00032
K3 0.00021 0.00003 -0.00040
K4 0.00042 0.00061 -0.00033
Tl1 0.00030 0.00050 0.00008
Tl2 -0.00132 -0.00003 -0.00018
Tl3 -0.00056 0.00205 0.00273
Tl4 -0.00045 -0.00022 0.00193
Rb1 0.00467 0.00027 -0.00071
Rb2 0.00169 -0.00207 0.00025
Rb3 0.00019 -0.00013 -0.00014
Rb4 -0.03655 0.00131 0.00046
P1 -0.00117 0.00130 0.00067
P2 -0.00179 0.00735 0.00542
P3 -0.00107 0.00096 -0.00094
P4 -0.00429 -0.00016 0.00726
P5 -0.00006 0.00060 0.00070
P6 -0.00177 0.00259 -0.00019
P7 0.00196 0.00414 -0.00740
P8 0.00298 -0.00066 0.00106
P9 -0.00049 -0.00081 0.00103
P10 0.02432 0.00266 -0.00588
P11 0.00518 -0.00029 -0.00194
P12 0.00395 -0.00125 -0.00556
O1 -0.00034 -0.00108 0.00116
O2 0.00075 -0.00065 0.00014
O3 0.00271 -0.00193 0.00193
O4 0.00181 -0.00039 -0.00199
O5 -0.00044 -0.00049 0.00040
O6 0.00316 0.00054 0.00045
O7 -0.00094 0.00114 0.00078
O8 0.00217 -0.00065 -0.00045
O9 -0.00022 0.00021 0.00005
O10 0.00044 -0.00301 -0.00146
O11 -0.00046 -0.00023 -0.00048
O12 0.00269 -0.00200 -0.00051
O13 -0.00111 -0.00009 -0.00129
O14 0.00025 0.00035 0.00085
O15 -0.00150 0.00021 0.00136
O16 -0.00067 -0.00064 -0.00039
O17 -0.00003 -0.00070 0.00000
O18 -0.00092 -0.00010 0.00041
O19 -0.00006 -0.00038 -0.00060
O20 0.00021 -0.00015 -0.00078
O21 0.00051 0.00053 -0.00060
O22 0.00198 -0.00072 -0.00144
O23 -0.00094 -0.00178 0.00077
O24 -0.00151 0.00020 0.00025
O25 -0.00128 0.00117 -0.00131
O26 -0.00611 -0.00226 0.00189
O27 -0.00312 -0.00032 -0.00179
O28 0.00027 0.00188 0.00101
O29 0.00044 0.00011 -0.00086
O30 0.00306 -0.00290 0.00361
O31 0.00230 -0.00105 -0.00105
O32 -0.00185 -0.00010 0.00058
O33 0.00061 0.00051 -0.00079
O34 0.00060 0.00153 0.00237
O35 -0.00137 -0.00068 0.00180
O36 0.00153 -0.00250 -0.00158

Rb4 moved by -0.01500 0.00001 0.00000; energy -94700.671537
K1 -0.00071 0.00231 0.00034
K2 0.00062 0.00022 0.00025
K3 0.00057 0.00002 -0.00051
K4 -0.00007 0.00059 0.00017
Tl1 0.00025 0.00051 0.00010
Tl2 0.00010 -0.00075 0.00077
Tl3 -0.00007 -0.00259 -0.00183
Tl4 0.00018 0.00055 -0.00234
Rb1 -0.00435 -0.00047 0.00166
Rb2 -0.00107 0.00227 0.00026
Rb3 -0.00027 -0.00016 -0.00006
Rb4 0.03680 -0.00040 -0.00164
P1 0.00337 -0.00069 -0.00108
P2 -0.00010 -0.00893 -0.00414
P3 0.00175 0.00043 -0.00190
P4 0.00725 0.00092 -0.00459
P5 -0.00198 0.00064 -0.00023
P6 -0.00051 -0.00395 -0.00076
P7 -0.00037 -0.00327 0.00473
P8 0.00047 0.00013 0.00079
P9 -0.00165 0.00063 0.00189
P10 -0.02715 -0.00125 0.00481
P11 -0.00533 0.00396 0.00132
P12 -0.00084 0.00246 0.00547
O1 -0.00212 0.00011 -0.00189
O2 -0.00056 0.00138 0.00208
O3 0.00104 -0.00020 0.00106
O4 -0.00055 0.00183 0.00188
O5 0.00021 -0.00022 0.00026
O6 -0.00214 -0.00050 0.00052
O7 0.00120 0.00046 -0.00013
O8 -0.00336 0.00055 -0.00109
O9 -0.00125 0.00062 0.00101
O10 0.00249 0.00337 0.00028
O11 -0.00105 -0.00030 0.00009
O12 -0.00446 0.00094 -0.00104
O13 -0.00137 -0.00062 0.00141
O14 -0.00154 0.00212 0.00213
O15 0.00470 0.00015 -0.00006
O16 0.00010 -0.00079 -0.00036
O17 0.00002 -0.00126 -0.00027
O18 -0.00039 0.00090 0.00041
O19 -0.00073 -0.00084 -0.00003
O20 0.00107 0.00082 -0.00032
O21 0.00078 0.00041 -0.00041
O22 0.00026 0.00027 -0.00091
O23 -0.00046 -0.00040 -0.00102
O24 -0.00051 -0.00016 -0.00014
O25 -0.00019 0.00052 -0.00095
O26 0.00471 -0.00301 -0.00382
O27 0.00187 0.00038 0.00103
O28 0.00087 -0.00056 -0.00130
O29 -0.00063 0.00013 0.00017
O30 -0.00186 0.00249 -0.00317
O31 -0.00223 -0.00154 0.00143
O32 0.00086 -0.00072 -0.00107
O33 0.00119 0.00003 -0.00086
O34 -0.00041 -0.00036 -0.00108
O35 0.00047 -0.00098 0.00064
O36 -0.00299 0.00184 0.00199

Rb4 moved by 0.00076 0.01498 0.00000; energy -94700.671511
K1 -0.00172 0.00374 0.00013
K2 -0.00025 -0.00014 0.00218
K3 0.00030 0.00066 -0.00054
K4 0.00022 0.00001 0.00006
Tl1 0.00035 0.00045 -0.00014
Tl2 -0.00055 0.00278 -0.00104
Tl3 0.00184 0.00250 0.00403
Tl4 -0.00071 -0.00066 -0.00159
Rb1 0.00059 -0.00224 -0.00040
Rb2 -0.00163 0.00335 0.00010
Rb3 0.00011 0.00080 -0.00023
Rb4 -0.00094 -0.04064 -0.00045
P1 0.00281 -0.00291 -0.00034
P2 0.01176 0.01245 0.00898
P3 -0.00173 0.00637 0.00009
P4 0.00080 -0.00293 -0.00984
P5 -0.00243 0.00111 -0.00044
P6 0.00084 0.00979 -0.00210
P7 0.00482 -0.00209 -0.01187
P8 0.00250 0.00213 0.00024
P9 -0.00124 0.00247 0.00229
P10 -0.00144 -0.00676 -0.00352
P11 0.00344 -0.00150 0.00175
P12 -0.00114 0.00290 0.00793
O1 -0.00245 0.00079 -0.00296
O2 -0.00068 -0.00504 -0.00175
O3 0.00365 -0.00432 0.00329
O4 0.00028 0.00469 0.00187
O5 0.00012 -0.00007 0.00052
O6 -0.00053 0.00733 0.00282
O7 -0.00008 0.00105 -0.00061
O8 -0.00146 0.00024 0.00236
O9 -0.00102 0.00177 0.00032
O10 -0.00246 -0.00259 -0.00058
O11 -0.00055 -0.00178 -0.00038
O12 -0.00282 0.00338 -0.00077
O13 -0.00028 -0.00076 0.00223
O14 -0.00106 0.00196 0.00143
O15 0.00067 0.00155 0.00139
O16 -0.00026 -0.00189 -0.00050
O17 -0.00045 -0.00228 0.00025
O18 -0.00190 -0.00208 0.00060
O19 -0.00033 -0.00283 0.00014
O20 0.00038 -0.00152 -0.00058
O21 0.00090 -0.00005 -0.00037
O22 0.00074 -0.00425 -0.00127
O23 -0.00093 -0.00109 0.00191
O24 -0.00145 -0.00138 0.00034
O25 -0.00030 -0.00011 -0.00072
O26 0.00030 0.00240 0.00016
O27 -0.00511 0.00108 -0.00359
O28 0.00090 -0.00188 -0.00193
O29 0.00011 0.00131 -0.00099
O30 -0.00171 0.00298 0.00008
O31 0.00075 0.00252 0.00039
O32 0.00051 -0.00016 -0.00197
O33 0.00094 -0.00044 -0.00083
O34 0.00284 0.00417 0.00064
O35 -0.00087 0.00095 0.00004
O36 -0.00308 0.00472 0.00368

Rb4 moved by -0.00076 -0.01498 0.00000; energy -94700.671508
K1 0.00246 -0.00337 0.00020
K2 0.00035 -0.00006 -0.00221
K3 0.00047 -0.00061 -0.00037
K4 0.00013 0.00119 -0.00023
Tl1 0.00020 0.00055 0.00032
Tl2 -0.00066 -0.00354 0.00161
Tl3 -0.00253 -0.00302 -0.00315
Tl4 0.00045 0.00100 0.00114
Rb1 -0.00028 0.00200 0.00142
Rb2 0.00229 -0.00311 0.00041
Rb3 -0.00019 -0.00109 0.00004
Rb4 0.00113 0.04035 -0.00062
P1 -0.00060 0.00352 -0.00008
P2 -0.01332 -0.01389 -0.00754
P3 0.00243 -0.00495 -0.00290
P4 0.00211 0.00364 0.01241
P5 0.00038 0.00011 0.00090
P6 -0.00320 -0.01118 0.00123
P7 -0.00339 0.00308 0.00922
P8 0.00095 -0.00268 0.00159
P9 -0.00089 -0.00263 0.00061
P10 -0.00134 0.00828 0.00224
P11 -0.00351 0.00503 -0.00248
P12 0.00431 -0.00168 -0.00805
O1 -0.00002 -0.00176 0.00224
O2 0.00085 0.00575 0.00394
O3 0.00010 0.00219 -0.00032
O4 0.00099 -0.00324 -0.00197
O5 -0.00034 -0.00063 0.00013
O6 0.00163 -0.00655 -0.00153
O7 0.00035 0.00059 0.00127
O8 0.00026 -0.00033 -0.00387
O9 -0.00046 -0.00094 0.00074
O10 0.00528 0.00297 -0.00060
O11 -0.00097 0.00125 -0.00001
O12 0.00102 -0.00442 -0.00080
O13 -0.00220 0.00005 -0.00210
O14 -0.00031 0.00021 0.00171
O15 0.00259 -0.00125 -0.00002
O16 -0.00031 0.00047 -0.00024
O17 0.00043 0.00031 -0.00050
O18 0.00062 0.00287 0.00021
O19 -0.00047 0.00160 -0.00078
O20 0.00090 0.00218 -0.00051
O21 0.00039 0.00100 -0.00065
O22 0.00153 0.00384 -0.00109
O23 -0.00045 -0.00110 -0.00217
O24 -0.00058 0.00142 -0.00023
O25 -0.00116 0.00179 -0.00153
O26 -0.00171 -0.00755 -0.00198
O27 0.00376 -0.00094 0.00278
O28 0.00024 0.00319 0.00165
O29 -0.00030 -0.00107 0.00031
O30 0.00220 -0.00314 0.00007
O31 -0.00067 -0.00511 -0.00006
O32 -0.00152 -0.00067 0.00147
O33 0.00086 0.00096 -0.00081
O34 -0.00207 -0.00282 0.00063
O35 -0.00004 -0.00259 0.00243
O36 0.00178 -0.00548 -0.00351

Rb4 moved by 0.00145 0.00109 0.01489; energy -94700.671466
K1 0.00033 0.00012 -0.00212
K2 -0.00013 0.00197 0.00326
K3 0.00044 -0.00026 0.00089
K4 0.00009 0.00077 0.00209
Tl1 0.00003 0.00048 0.00271
Tl2 -0.00125 -0.00150 -0.00105
Tl3 0.00173 0.00339 0.00116
Tl4 0.00218 -0.00129 0.00429
Rb1 -0.00060 -0.00098 0.00006
Rb2 0.00010 0.00020 -0.00200
Rb3 -0.00011 -0.00048 0.00063
Rb4 -0.00229 -0.00256 -0.04582
P1 0.00123 0.00253 0.00867
P2 0.00524 0.00697 -0.00301
P3 0.00012 0.00031 -0.00011
P4 0.00472 -0.00738 0.01634
P5 0.00114 -0.00044 0.00378
P6 -0.00140 -0.00584 -0.00617
P7 -0.00728 -0.01151 0.00483
P8 0.00315 -0.00085 0.00118
P9 -0.00161 0.00047 0.00587
P10 0.00197 -0.00101 -0.00844
P11 0.00145 0.00296 0.00270
P12 -0.00237 0.00533 0.00925
O1 -0.00175 -0.00041 -0.00387
O2 -0.00052 -0.00089 0.00102
O3 0.00177 -0.00037 0.00194
O4 0.00077 -0.00105 -0.00576
O5 -0.00077 -0.00027 -0.00104
O6 0.00019 0.00275 0.00471
O7 -0.00018 -0.00024 -0.00022
O8 0.00086 0.00302 -0.00498
O9 -0.00062 0.00071 -0.00368
O10 -0.00037 -0.00031 0.00315
O11 -0.00093 0.00000 -0.00152
O12 0.00089 -0.00159 0.00251
O13 -0.00350 0.00126 -0.00337
O14 -0.00052 0.00545 0.00571
O15 0.00357 0.00093 0.00271
O16 -0.00073 -0.00034 -0.00112
O17 -0.00011 -0.00125 -0.00113
O18 0.00017 0.00145 0.00193
O19 -0.00052 0.00013 -0.00043
O20 0.00014 -0.00022 -0.00105
O21 0.00048 0.00114 -0.00247
O22 0.00036 0.00012 0.00229
O23 0.00037 0.00197 -0.00269
O24 -0.00119 -0.00011 0.00054
O25 -0.00120 0.00105 -0.00218
O26 -0.00037 -0.00263 -0.00038
O27 -0.00284 -0.00160 -0.00059
O28 0.00114 -0.00233 -0.00330
O29 -0.00053 -0.00090 -0.00253
O30 0.00358 -0.00077 0.00420
O31 -0.00167 -0.00012 0.00687
O32 0.00109 -0.00093 -0.00225
O33 0.00077 0.00121 -0.00365
O34 -0.00096 0.00124 0.00629
O35 -0.00041 -0.00138 -0.00065
O36 -0.00338 0.00386 0.00594

Rb4 moved by -0.00145 -0.00109 -0.01489; energy -94700.671480
K1 0.00045 0.00021 0.00244
K2 0.00023 -0.00213 -0.00330
K3 0.00033 0.00030 -0.00181
K4 0.00026 0.00043 -0.00225
Tl1 0.00052 0.00053 -0.00254
Tl2 0.00003 0.00073 0.00166
Tl3 -0.00242 -0.00396 -0.00022
Tl4 -0.00239 0.00159 -0.00470
Rb1 0.00092 0.00076 0.00098
Rb2 0.00052 0.00006 0.00252
Rb3 0.00003 0.00019 -0.00083
Rb4 0.00258 0.00313 0.04479
P1 0.00099 -0.00198 -0.00915
P2 -0.00702 -0.00859 0.00418
P3 0.00056 0.00109 -0.00275
P4 -0.00190 0.00840 -0.01393
P5 -0.00320 0.00169 -0.00330
P6 -0.00091 0.00449 0.00521
P7 0.00863 0.01225 -0.00749
P8 0.00030 0.00031 0.00069
P9 -0.00052 -0.00066 -0.00294
P10 -0.00471 0.00253 0.00711
P11 -0.00154 0.00062 -0.00345
P12 0.00558 -0.00419 -0.00937
O1 -0.00073 -0.00054 0.00315
O2 0.00070 0.00163 0.00122
O3 0.00198 -0.00176 0.00105
O4 0.00050 0.00249 0.00572
O5 0.00055 -0.00044 0.00169
O6 0.00083 -0.00254 -0.00369
O7 0.00045 0.00186 0.00090
O8 -0.00208 -0.00317 0.00346
O9 -0.00086 0.00012 0.00475
O10 0.00326 0.00071 -0.00433
O11 -0.00059 -0.00054 0.00115
O12 -0.00271 0.00063 -0.00418
O13 0.00104 -0.00199 0.00350
O14 -0.00077 -0.00296 -0.00266
O15 -0.00029 -0.00059 -0.00131
O16 0.00016 -0.00110 0.00036
O17 0.00010 -0.00071 0.00086
O18 -0.00146 -0.00064 -0.00110
O19 -0.00028 -0.00134 -0.00019
O20 0.00114 0.00089 -0.00006
O21 0.00081 -0.00021 0.00146
O22 0.00189 -0.00057 -0.00464
O23 -0.00174 -0.00414 0.00244
O24 -0.00083 0.00015 -0.00045
O25 -0.00027 0.00065 -0.00009
O26 -0.00104 -0.00255 -0.00143
O27 0.00154 0.00168 -0.00015
O28 0.00000 0.00366 0.00301
O29 0.00035 0.00117 0.00184
O30 -0.00295 0.00052 -0.00402
O31 0.00150 -0.00258 -0.00585
O32 -0.00211 0.00011 0.00175
O33 0.00103 -0.00067 0.00200
O34 0.00180 0.00012 -0.00501
O35 -0.00050 -0.00029 0.00314
O36 0.00217 -0.00483 -0.00585

P1 moved by 0.01500 -0.00001 0.00000; energy -94700.666311
K1 0.00081 -0.00021 -0.00054
K2 0.00013 -0.00109 0.00209
K3 -0.00049 0.00484 0.00112
K4 0.02536 0.00223 0.00203
Tl1 0.00070 0.00807 -0.00341
Tl2 -0.00222 -0.00278 0.00102
Tl3 0.00135 0.00548 -0.01514
Tl4 -0.00433 -0.00113 -0.00487
Rb1 0.00562 0.00331 0.00175
Rb2 0.00179 -0.00143 0.00237
Rb3 0.00090 -0.00057 -0.00040
Rb4 -0.00217 0.00201 -0.00027
P1 -0.73992 -0.20403 -0.02028
P2 -0.00150 -0.00082 0.00086
P3 -0.00094 0.00025 -0.00094
P4 -0.02399 -0.04783 -0.00732
P5 0.00584 -0.00879 0.00194
P6 -0.00188 -0.00010 -0.00108
P7 0.00132 -0.00127 0.00289
P8 0.00906 -0.00683 0.00279
P9 0.00793 -0.02183 -0.01051
P10 0.00156 0.00054 -0.00046
P11 0.00023 0.00262 -0.00124
P12 0.07577 -0.08651 0.11197
O1 0.26283 -0.01302 0.02763
O2 0.00038 0.00053 0.00091
O3 0.00243 -0.00131 0.00173
O4 0.09198 -0.01105 -0.04820
O5 -0.00607 0.00417 -0.00021
O6 0.00094 -0.00003 0.00048
O7 -0.00027 0.00044 0.00058
O8 0.01889 0.00507 -0.00219
O9 0.08410 0.01047 -0.00573
O10 0.00143 0.00008 -0.00091
O11 0.00028 -0.00067 -0.00018
O12 -0.00271 0.00995 0.00732
O13 -0.00368 0.01028 -0.00406
O14 -0.00018 0.00105 0.00040
O15 0.00036 0.00095 -0.00026
O16 -0.00237 0.00357 0.00167
O17 0.00210 0.00544 0.00133
O18 -0.00079 0.00016 0.00095
O19 0.00021 0.00011 -0.00056
O20 -0.00212 -0.00002 -0.00017
O21 -0.00062 0.00241 -0.00239
O22 0.00313 -0.00060 -0.00034
O23 -0.00213 -0.00121 -0.00356
O24 -0.00333 0.00197 -0.00007
O25 -0.00826 0.00604 -0.00308
O26 -0.00126 -0.00247 -0.00022
O27 -0.00043 -0.00014 -0.00028
O28 -0.00290 0.03869 0.00088
O29 0.24082 0.26232 0.00698
O30 -0.00153 -0.00055 -0.00055
O31 0.00117 -0.00102 -0.00107
O32 -0.03367 0.00768 -0.01327
O33 -0.00138 0.00809 0.00464
O34 -0.00146 0.00158 0.00164
O35 -0.00105 -0.00120 0.00229
O36 0.00419 0.00812 -0.03653

P1 moved by -0.01500 0.00001 0.00000; energy -94700.666422
K1 -0.00003 0.00055 0.00086
K2 -0.00001 0.00091 -0.00216
K3 0.00128 -0.00480 -0.00202
K4 -0.02526 -0.00112 -0.00236
Tl1 -0.00022 -0.00703 0.00356
Tl2 0.00098 0.00200 -0.00041
Tl3 -0.00194 -0.00599 0.01599
Tl4 0.00399 0.00148 0.00453
Rb1 -0.00528 -0.00351 -0.00070
Rb2 -0.00114 0.00166 -0.00185
Rb3 -0.00098 0.00028 0.00020
Rb4 0.00236 -0.00164 -0.00069
P1 0.71319 0.22922 0.00311
P2 -0.00023 -0.00082 0.00041
P3 0.00163 0.00117 -0.00190
P4 0.02662 0.04810 0.00981
P5 -0.00766 0.01020 -0.00141
P6 -0.00044 -0.00127 0.00011
P7 0.00014 0.00214 -0.00565
P8 -0.00553 0.00629 -0.00088
P9 -0.01004 0.02150 0.01336
P10 -0.00433 0.00097 -0.00079
P11 -0.00035 0.00099 0.00048
P12 -0.07123 0.08718 -0.11130
O1 -0.23506 0.00617 -0.01911
O2 -0.00022 0.00018 0.00131
O3 0.00133 -0.00082 0.00126
O4 -0.09024 0.01347 0.04994
O5 0.00583 -0.00507 0.00086
O6 0.00004 0.00007 0.00050
O7 0.00053 0.00118 0.00010
O8 -0.01989 -0.00520 0.00063
O9 -0.08577 -0.01332 0.01177
O10 0.00145 0.00030 -0.00028
O11 -0.00178 0.00012 -0.00019
O12 0.00096 -0.01085 -0.00854
O13 0.00111 -0.01085 0.00412
O14 -0.00108 0.00145 0.00260
O15 0.00288 -0.00061 0.00163
O16 0.00177 -0.00503 -0.00245
O17 -0.00209 -0.00736 -0.00159
O18 -0.00049 0.00064 -0.00012
O19 -0.00101 -0.00135 -0.00007
O20 0.00335 0.00066 -0.00093
O21 0.00187 -0.00151 0.00139
O22 -0.00087 0.00015 -0.00200
O23 0.00073 -0.00094 0.00333
O24 0.00129 -0.00193 0.00015
O25 0.00675 -0.00431 0.00079
O26 -0.00015 -0.00273 -0.00161
O27 -0.00084 0.00023 -0.00047
O28 0.00397 -0.03717 -0.00114
O29 -0.24389 -0.27748 -0.00760
O30 0.00201 0.00037 0.00065
O31 -0.00109 -0.00154 0.00141
O32 0.03305 -0.00858 0.01293
O33 0.00320 -0.00747 -0.00626
O34 0.00230 -0.00021 -0.00035
O35 0.00016 -0.00048 0.00023
O36 -0.00568 -0.00863 0.03681

P1 moved by 0.00076 0.01498 0.00000; energy -94700.663174
K1 -0.00002 0.00239 0.00082
K2 -0.00264 0.00286 -0.00676
K3 0.00170 0.01462 0.00366
K4 0.00500 -0.00964 0.00490
Tl1 0.01114 0.01378 -0.00439
Tl2 -0.00011 0.00753 0.00081
Tl3 0.00488 0.00134 -0.02529
Tl4 -0.00034 -0.00972 0.00475
Rb1 -0.00177 -0.00323 0.00246
Rb2 0.00090 0.00106 -0.00148
Rb3 0.00034 0.00300 -0.00008
Rb4 0.00098 -0.00300 0.00194
P1 -0.23393 -1.13562 0.24458
P2 -0.00021 0.00173 0.00010
P3 -0.00154 0.00621 -0.00412
P4 0.00360 0.08856 0.05604
P5 -0.01990 0.02073 -0.00166
P6 -0.00165 0.00190 -0.00620
P7 -0.00022 -0.00776 0.00604
P8 0.00384 0.01764 -0.00027
P9 -0.00721 0.01985 0.00294
P10 -0.00136 -0.00428 -0.00234
P11 0.00087 -0.00089 -0.00454
P12 -0.02485 0.00875 -0.02486
O1 -0.00973 0.07409 -0.01221
O2 0.00026 -0.00175 0.00116
O3 0.00415 -0.00346 0.00459
O4 -0.02487 0.11738 0.07042
O5 0.00675 -0.00371 0.00088
O6 -0.00012 -0.00079 0.00094
O7 0.00074 0.00130 0.00171
O8 -0.01425 -0.01456 -0.00862
O9 0.01092 0.31909 -0.30981
O10 0.00128 -0.00069 -0.00056
O11 0.00023 -0.00477 0.00220
O12 0.00355 -0.01112 -0.01210
O13 0.00890 -0.01529 0.00325
O14 -0.00002 0.00204 0.00069
O15 0.00011 0.00239 -0.00088
O16 0.00221 -0.01262 -0.00593
O17 -0.00068 -0.01134 -0.00028
O18 -0.00049 -0.00107 0.00245
O19 -0.00023 -0.00140 0.00051
O20 -0.00115 -0.00667 0.00072
O21 0.00213 -0.00665 0.00231
O22 0.00294 -0.00363 0.00218
O23 -0.00202 -0.00011 -0.00759
O24 -0.00223 -0.00431 0.00044
O25 0.00185 -0.00623 0.00200
O26 -0.00095 0.00141 0.00178
O27 -0.00112 0.00015 0.00077
O28 0.00755 -0.00305 -0.00037
O29 0.26568 0.54636 -0.00078
O30 0.00037 0.00115 -0.00038
O31 0.00112 0.00352 -0.00010
O32 0.00022 -0.00062 0.00227
O33 0.00369 -0.00535 -0.00311
O34 -0.00063 0.00522 0.00290
O35 -0.00171 0.00274 0.00340
O36 -0.00202 0.00460 0.00805

P1 moved by -0.00076 -0.01498 0.00000; energy -94700.662972
K1 0.00080 -0.00203 -0.00049
K2 0.00272 -0.00306 0.00662
K3 -0.00098 -0.01462 -0.00460
K4 -0.00464 0.01086 -0.00503
Tl1 -0.01043 -0.01267 0.00448
Tl2 -0.00111 -0.00828 -0.00018
Tl3 -0.00557 -0.00175 0.02614
Tl4 0.00001 0.01015 -0.00504
Rb1 0.00211 0.00297 -0.00144
Rb2 -0.00026 -0.00081 0.00199
Rb3 -0.00043 -0.00327 -0.00014
Rb4 -0.00078 0.00334 -0.00291
P1 0.27512 1.17261 -0.23034
P2 -0.00152 -0.00339 0.00118
P3 0.00223 -0.00475 0.00121
P4 -0.00105 -0.08760 -0.05215
P5 0.01761 -0.01937 0.00213
P6 -0.00068 -0.00323 0.00521
P7 0.00169 0.00866 -0.00877
P8 -0.00038 -0.01810 0.00217
P9 0.00520 -0.02003 -0.00002
P10 -0.00141 0.00578 0.00111
P11 -0.00098 0.00444 0.00379
P12 0.02813 -0.00692 0.02484
O1 0.00510 -0.07478 0.01081
O2 -0.00010 0.00245 0.00107
O3 -0.00039 0.00131 -0.00157
O4 0.02343 -0.11315 -0.06480
O5 -0.00692 0.00303 -0.00024
O6 0.00110 0.00083 0.00003
O7 -0.00047 0.00034 -0.00103
O8 0.01315 0.01448 0.00694
O9 -0.01255 -0.31005 0.28979
O10 0.00160 0.00108 -0.00063
O11 -0.00174 0.00419 -0.00253
O12 -0.00525 0.01025 0.01079
O13 -0.01129 0.01461 -0.00322
O14 -0.00124 0.00044 0.00229
O15 0.00313 -0.00205 0.00223
O16 -0.00276 0.01113 0.00513
O17 0.00064 0.00934 0.00000
O18 -0.00080 0.00186 -0.00161
O19 -0.00058 0.00014 -0.00113
O20 0.00243 0.00730 -0.00185
O21 -0.00081 0.00757 -0.00331
O22 -0.00067 0.00316 -0.00451
O23 0.00064 -0.00208 0.00735
O24 0.00020 0.00433 -0.00036
O25 -0.00334 0.00790 -0.00427
O26 -0.00045 -0.00659 -0.00362
O27 -0.00017 -0.00003 -0.00153
O28 -0.00650 0.00424 0.00003
O29 -0.29972 -0.59484 0.00017
O30 0.00009 -0.00133 0.00050
O31 -0.00105 -0.00609 0.00041
O32 -0.00107 -0.00031 -0.00266
O33 -0.00194 0.00586 0.00149
O34 0.00147 -0.00384 -0.00162
O35 0.00080 -0.00436 -0.00092
O36 0.00055 -0.00526 -0.00740

P1 moved by 0.00145 0.00109 0.01489; energy -94700.665055
K1 -0.00028 0.00128 0.00398
K2 0.00416 -0.00762 0.00789
K3 0.00111 0.00366 -0.00270
K4 0.01131 0.00253 -0.00652
Tl1 -0.01003 -0.01141 -0.01180
Tl2 0.00072 0.00337 0.00183
Tl3 -0.00594 -0.01327 0.00345
Tl4 -0.00979 0.01393 0.01911
Rb1 -0.00119 0.00186 0.00373
Rb2 0.00090 -0.00024 0.00430
Rb3 -0.00064 0.00011 -0.00008
Rb4 0.00082 -0.00004 0.00856
P1 -0.09526 0.10953 -0.90466
P2 0.00006 -0.00144 0.01152
P3 0.00292 0.00331 0.00383
P4 0.01642 0.12320 0.02819
P5 -0.01641 -0.00116 -0.01918
P6 -0.00131 0.00235 0.00892
P7 0.00450 0.00837 0.00644
P8 -0.00084 0.00140 -0.00290
P9 -0.00034 -0.00598 -0.01534
P10 -0.00554 0.00090 0.01145
P11 -0.00007 -0.00112 0.00950
P12 0.04980 -0.03525 0.02740
O1 0.07178 -0.01163 0.08600
O2 0.00004 -0.00211 -0.00284
O3 -0.00016 -0.00076 -0.00219
O4 -0.05958 0.06853 0.19731
O5 0.00456 0.00064 0.01090
O6 -0.00023 -0.00021 -0.00405
O7 -0.00017 0.00246 -0.00265
O8 -0.02086 -0.02565 -0.00095
O9 0.01027 -0.25964 0.45625
O10 0.00251 -0.00043 -0.00649
O11 -0.00101 0.00036 -0.00134
O12 0.00263 -0.01888 -0.01687
O13 0.01068 -0.02347 0.02532
O14 -0.00025 -0.00362 -0.00409
O15 0.00049 0.00052 -0.00464
O16 0.00184 -0.00053 0.00330
O17 0.00061 0.00347 0.00522
O18 -0.00113 -0.00044 -0.00239
O19 -0.00155 -0.00585 -0.00316
O20 0.00183 0.00064 0.00199
O21 0.00279 -0.00076 0.00712
O22 0.00279 -0.00095 -0.00707
O23 -0.00236 -0.00329 -0.00206
O24 -0.00165 0.00023 0.00066
O25 0.00039 0.00039 0.00306
O26 0.00004 -0.00396 -0.00560
O27 -0.00220 0.00246 -0.00598
O28 -0.00072 0.01648 0.00759
O29 0.04389 0.05948 0.09447
O30 0.00285 0.00103 -0.00839
O31 -0.00336 -0.00498 -0.00579
O32 -0.00773 0.00167 -0.00017
O33 0.00178 -0.00095 0.00781
O34 0.00332 0.00097 -0.00625
O35 0.00174 0.00289 -0.00281
O36 -0.00902 0.00765 -0.00820

P1 moved by -0.00145 -0.00109 -0.01489; energy -94700.664998
K1 0.00105 -0.00093 -0.00367
K2 -0.00405 0.00751 -0.00794
K3 -0.00033 -0.00366 0.00181
K4 -0.01107 -0.00131 0.00645
Tl1 0.01043 0.01223 0.01199
Tl2 -0.00194 -0.00414 -0.00126
Tl3 0.00519 0.01266 -0.00255
Tl4 0.00966 -0.01368 -0.01963
Rb1 0.00152 -0.00207 -0.00275
Rb2 -0.00026 0.00046 -0.00380
Rb3 0.00055 -0.00043 -0.00010
Rb4 -0.00063 0.00043 -0.00950
P1 0.09937 -0.15477 0.91936
P2 -0.00178 -0.00019 -0.01025
P3 -0.00225 -0.00200 -0.00659
P4 -0.01394 -0.12150 -0.02514
P5 0.01427 0.00234 0.01956
P6 -0.00102 -0.00378 -0.00989
P7 -0.00308 -0.00760 -0.00919
P8 0.00425 -0.00195 0.00472
P9 -0.00187 0.00583 0.01833
P10 0.00287 0.00068 -0.01269
P11 -0.00005 0.00478 -0.01016
P12 -0.04614 0.03620 -0.02827
O1 -0.07230 0.01055 -0.08721
O2 0.00012 0.00284 0.00505
O3 0.00390 -0.00134 0.00515
O4 0.05339 -0.05566 -0.18256
O5 -0.00474 -0.00137 -0.01022
O6 0.00120 0.00024 0.00503
O7 0.00043 -0.00086 0.00330
O8 0.01964 0.02540 -0.00054
O9 -0.01048 0.29010 -0.48618
O10 0.00037 0.00080 0.00531
O11 -0.00052 -0.00085 0.00090
O12 -0.00432 0.01793 0.01571
O13 -0.01307 0.02265 -0.02512
O14 -0.00101 0.00617 0.00710
O15 0.00274 -0.00018 0.00601
O16 -0.00239 -0.00088 -0.00402
O17 -0.00063 -0.00539 -0.00547
O18 -0.00015 0.00126 0.00322
O19 0.00077 0.00472 0.00253
O20 -0.00053 0.00005 -0.00307
O21 -0.00146 0.00172 -0.00813
O22 -0.00053 0.00052 0.00473
O23 0.00101 0.00117 0.00180
O24 -0.00038 -0.00018 -0.00054
O25 -0.00183 0.00130 -0.00531
O26 -0.00144 -0.00130 0.00371
O27 0.00090 -0.00237 0.00521
O28 0.00189 -0.01529 -0.00777
O29 -0.04160 -0.05467 -0.09422
O30 -0.00245 -0.00124 0.00858
O31 0.00350 0.00246 0.00616
O32 0.00691 -0.00255 -0.00010
O33 0.00003 0.00150 -0.00954
O34 -0.00249 0.00039 0.00754
O35 -0.00265 -0.00461 0.00523
O36 0.00735 -0.00812 0.00885

P2 moved by 0.01500 -0.00001 0.00000; energy -94700.662517
K1 0.02513 -0.00131 0.00126
K2 0.00442 0.00278 -0.01508
K3 0.00014 -0.00004 -0.00076
K4 0.00097 0.00024 0.00011
Tl1 -0.00066 0.00143 0.00257
Tl2 -0.00988 0.00138 0.00261
Tl3 0.00066 -0.00011 0.00161
Tl4 -0.00253 -0.00135 0.00011
Rb1 0.00205 -0.00348 -0.00366
Rb2 -0.00023 0.00219 -0.00031
Rb3 0.00177 0.00100 0.00031
Rb4 -0.00072 0.01275 0.00484
P1 0.00047 0.00098 0.00073
P2 -1.22748 -0.01484 0.22901
P3 -0.02475 -0.00545 0.00637
P4 -0.00327 0.00089 0.00856
P5 0.00135 0.00085 -0.00129
P6 0.00428 -0.00987 -0.00129
P7 0.00763 0.00219 -0.00278
P8 0.00337 -0.00063 -0.00044
P9 -0.00182 -0.00023 0.00183
P10 0.00269 -0.01494 -0.00301
P11 0.06335 -0.03148 0.04394
P12 -0.00009 0.00106 0.00143
O1 -0.00058 -0.00065 -0.00072
O2 0.09123 0.04893 0.00249
O3 0.01402 0.00285 0.00280
O4 0.00126 -0.00042 -0.00164
O5 -0.00129 -0.00073 0.00101
O6 0.67953 0.08376 -0.00355
O7 -0.01698 0.00027 -0.00618
O8 0.00227 0.00023 -0.00187
O9 0.00052 -0.00006 0.00070
O10 0.30989 -0.06376 -0.29795
O11 0.00667 0.00096 -0.00362
O12 -0.00223 -0.00175 -0.00728
O13 -0.00127 0.00022 -0.00172
O14 -0.00227 0.00247 0.00285
O15 -0.00227 0.00318 -0.00122
O16 -0.00104 -0.00033 0.00068
O17 0.00009 -0.00096 -0.00084
O18 -0.00380 0.00150 0.00086
O19 -0.00006 -0.00373 -0.00360
O20 0.00097 0.00008 -0.00035
O21 -0.00041 0.00086 0.00062
O22 0.00137 0.00399 -0.00262
O23 -0.00195 -0.00222 0.00119
O24 -0.00153 -0.00089 0.00195
O25 -0.00044 0.00060 -0.00035
O26 -0.00821 0.00845 0.00144
O27 0.09548 -0.03228 0.04456
O28 0.00086 -0.00009 -0.00077
O29 -0.00001 -0.00015 -0.00076
O30 0.00168 0.00458 0.00081
O31 -0.00246 -0.00536 0.00250
O32 0.00014 0.00016 -0.00045
O33 0.00090 0.00041 -0.00117
O34 -0.00287 0.00299 0.00245
O35 -0.00492 0.00410 -0.00536
O36 0.00079 -0.00121 -0.00158

P2 moved by -0.01500 0.00001 0.00000; energy -94700.662194
K1 -0.02419 0.00170 -0.00103
K2 -0.00432 -0.00301 0.01514
K3 0.00065 0.00008 -0.00014
K4 -0.00062 0.00096 -0.00027
Tl1 0.00119 -0.00043 -0.00240
Tl2 0.00868 -0.00225 -0.00184
Tl3 -0.00131 -0.00042 -0.00070
Tl4 0.00228 0.00168 -0.00055
Rb1 -0.00174 0.00322 0.00461
Rb2 0.00084 -0.00195 0.00082
Rb3 -0.00187 -0.00126 -0.00048
Rb4 0.00095 -0.01242 -0.00581
P1 0.00174 -0.00039 -0.00115
P2 1.29554 0.03316 -0.21030
P3 0.02583 0.00667 -0.00926
P4 0.00627 -0.00011 -0.00600
P5 -0.00340 0.00037 0.00178
P6 -0.00655 0.00856 0.00027
P7 -0.00616 -0.00132 0.00009
P8 0.00011 0.00010 0.00225
P9 -0.00035 0.00003 0.00109
P10 -0.00554 0.01631 0.00176
P11 -0.06378 0.03433 -0.04381
P12 0.00324 0.00013 -0.00154
O1 -0.00188 -0.00031 0.00000
O2 -0.09231 -0.04927 -0.00078
O3 -0.01036 -0.00503 0.00017
O4 0.00000 0.00187 0.00155
O5 0.00107 0.00003 -0.00036
O6 -0.75344 -0.09642 0.00368
O7 0.01734 0.00158 0.00661
O8 -0.00349 -0.00036 0.00033
O9 -0.00200 0.00090 0.00036
O10 -0.30102 0.06008 0.27804
O11 -0.00827 -0.00149 0.00335
O12 0.00049 0.00060 0.00591
O13 -0.00122 -0.00093 0.00185
O14 0.00099 0.00000 0.00013
O15 0.00550 -0.00282 0.00257
O16 0.00047 -0.00110 -0.00143
O17 -0.00008 -0.00099 0.00055
O18 0.00248 -0.00074 -0.00002
O19 -0.00073 0.00270 0.00306
O20 0.00028 0.00058 -0.00075
O21 0.00170 0.00008 -0.00165
O22 0.00084 -0.00443 0.00031
O23 0.00056 0.00006 -0.00146
O24 -0.00048 0.00092 -0.00181
O25 -0.00102 0.00108 -0.00189
O26 0.00693 -0.01357 -0.00337
O27 -0.09687 0.03095 -0.04351
O28 0.00029 0.00144 0.00048
O29 -0.00017 0.00040 0.00007
O30 -0.00115 -0.00476 -0.00069
O31 0.00254 0.00282 -0.00217
O32 -0.00115 -0.00098 -0.00005
O33 0.00090 0.00013 -0.00049
O34 0.00372 -0.00161 -0.00117
O35 0.00426 -0.00581 0.00794
O36 -0.00225 0.00063 0.00208

P2 moved by 0.00076 0.01498 0.00000; energy -94700.666907
K1 0.00346 -0.00703 -0.00062
K2 0.00209 -0.00549 -0.00579
K3 -0.00049 0.00190 0.00262
K4 -0.00030 0.00219 -0.00143
Tl1 0.00276 -0.00544 -0.00041
Tl2 -0.00033 -0.00619 -0.00400
Tl3 -0.00109 0.00242 -0.00127
Tl4 0.00136 0.01179 -0.00203
Rb1 -0.00130 0.00189 0.00518
Rb2 0.00341 0.00988 -0.00581
Rb3 0.00387 -0.00018 0.00444
Rb4 0.00811 0.01349 0.00582
P1 0.00107 0.00291 -0.00099
P2 -0.09428 -0.65519 -0.09011
P3 -0.06002 0.09765 0.11087
P4 0.00086 0.00037 0.00658
P5 -0.00081 -0.00316 0.00274
P6 -0.01474 0.02184 -0.01299
P7 -0.00535 0.01720 0.00104
P8 0.00206 -0.00254 0.00056
P9 -0.00065 0.00166 0.00329
P10 -0.00872 0.02365 0.00164
P11 -0.08497 0.01454 -0.02877
P12 0.00158 0.00319 -0.00069
O1 -0.00061 -0.00144 0.00042
O2 0.06536 0.25175 0.04174
O3 0.03284 -0.01824 0.00422
O4 0.00074 -0.00054 -0.00075
O5 -0.00014 0.00142 -0.00006
O6 0.12953 0.10971 0.00605
O7 0.01802 0.01900 0.00188
O8 -0.00038 0.00135 -0.00248
O9 -0.00032 -0.00064 0.00169
O10 -0.04475 0.10248 0.07220
O11 0.00964 0.00474 -0.03802
O12 -0.00056 -0.00009 -0.00406
O13 -0.00242 0.00096 -0.00222
O14 0.00177 -0.01223 -0.00263
O15 0.00728 -0.00734 0.00457
O16 -0.00037 0.00114 -0.00047
O17 -0.00067 -0.00108 -0.00125
O18 0.00267 -0.00209 0.00319
O19 -0.00155 -0.03275 -0.01585
O20 0.00032 0.00074 -0.00085
O21 0.00162 0.00336 -0.00237
O22 0.00694 -0.00650 0.00663
O23 0.00043 -0.00728 0.00030
O24 -0.00115 0.00239 0.00098
O25 -0.00098 0.00087 -0.00137
O26 0.01063 -0.01683 -0.00613
O27 -0.00661 0.11029 -0.06771
O28 0.00078 -0.00070 -0.00104
O29 -0.00056 -0.00155 0.00039
O30 0.00301 -0.01141 0.00018
O31 -0.00062 -0.00848 0.00153
O32 -0.00031 -0.00162 -0.00002
O33 0.00108 -0.00162 -0.00133
O34 0.00222 -0.00472 -0.00274
O35 0.00986 -0.01154 0.01524
O36 -0.00040 -0.00285 0.00020

P2 moved by -0.00076 -0.01498 0.00000; energy -94700.667101
K1 -0.00269 0.00735 0.00095
K2 -0.00195 0.00533 0.00571
K3 0.00127 -0.00185 -0.00351
K4 0.00064 -0.00097 0.00126
Tl1 -0.00220 0.00643 0.00055
Tl2 -0.00086 0.00531 0.00470
Tl3 0.00043 -0.00295 0.00216
Tl4 -0.00160 -0.01147 0.00163
Rb1 0.00163 -0.00208 -0.00419
Rb2 -0.00275 -0.00961 0.00629
Rb3 -0.00396 -0.00012 -0.00462
Rb4 -0.00808 -0.01330 -0.00691
P1 0.00113 -0.00229 0.00055
P2 0.08209 0.62028 0.06977
P3 0.06095 -0.09478 -0.11281
P4 0.00209 0.00043 -0.00399
P5 -0.00125 0.00439 -0.00226
P6 0.01230 -0.02313 0.01198
P7 0.00680 -0.01632 -0.00370
P8 0.00139 0.00199 0.00131
P9 -0.00149 -0.00188 -0.00036
P10 0.00619 -0.02204 -0.00281
P11 0.08461 -0.01080 0.02841
P12 0.00159 -0.00201 0.00053
O1 -0.00185 0.00046 -0.00112
O2 -0.05884 -0.22198 -0.02897
O3 -0.02900 0.01601 -0.00125
O4 0.00052 0.00197 0.00065
O5 -0.00008 -0.00212 0.00072
O6 -0.12593 -0.10675 -0.00489
O7 -0.01771 -0.01727 -0.00122
O8 -0.00082 -0.00148 0.00097
O9 -0.00116 0.00145 -0.00062
O10 0.04557 -0.09960 -0.07006
O11 -0.01112 -0.00537 0.03748
O12 -0.00114 -0.00110 0.00265
O13 -0.00006 -0.00168 0.00236
O14 -0.00302 0.01470 0.00559
O15 -0.00408 0.00766 -0.00324
O16 -0.00020 -0.00257 -0.00029
O17 0.00067 -0.00086 0.00096
O18 -0.00393 0.00291 -0.00236
O19 0.00072 0.03192 0.01543
O20 0.00094 -0.00006 -0.00026
O21 -0.00032 -0.00240 0.00135
O22 -0.00461 0.00602 -0.00893
O23 -0.00181 0.00512 -0.00059
O24 -0.00086 -0.00231 -0.00089
O25 -0.00050 0.00083 -0.00090
O26 -0.01200 0.01147 0.00417
O27 0.00852 -0.11293 0.07323
O28 0.00036 0.00206 0.00077
O29 0.00038 0.00179 -0.00107
O30 -0.00268 0.01131 -0.00009
O31 0.00072 0.00593 -0.00123
O32 -0.00070 0.00080 -0.00046
O33 0.00072 0.00217 -0.00034
O34 -0.00140 0.00606 0.00401
O35 -0.01055 0.00966 -0.01258
O36 -0.00106 0.00227 0.00034

P2 moved by 0.00145 0.00109 0.01489; energy -94700.664948
K1 -0.00312 -0.00300 -0.00631
K2 -0.00860 -0.00231 0.00481
K3 -0.00006 0.00059 0.00391
K4 0.00084 -0.00064 0.00333
Tl1 0.00099 0.00181 0.01216
Tl2 0.00847 -0.01418 0.02235
Tl3 -0.00010 -0.00180 -0.00008
Tl4 -0.00123 -0.00415 0.00184
Rb1 -0.00432 0.00816 0.00884
Rb2 0.00066 -0.00076 -0.00503
Rb3 0.00204 0.00269 0.00248
Rb4 0.00536 0.01027 -0.00413
P1 0.00126 -0.00001 0.01071
P2 0.07237 -0.13229 -0.91778
P3 -0.01933 0.05961 0.03036
P4 0.00612 0.00514 0.01313
P5 0.00022 0.00298 0.01324
P6 -0.00398 0.00245 -0.01796
P7 0.00150 -0.00137 -0.00428
P8 0.00118 0.00035 0.01236
P9 -0.00100 -0.00474 0.01063
P10 -0.00438 -0.00907 -0.01612
P11 0.11054 -0.03602 0.02197
P12 0.00287 -0.00154 0.00380
O1 -0.00295 0.00092 -0.00416
O2 0.02076 0.08434 0.09381
O3 0.01581 -0.00799 0.00897
O4 0.00030 -0.00383 -0.00590
O5 -0.00200 -0.00138 -0.00462
O6 0.07512 0.02041 0.09976
O7 -0.02715 -0.00470 0.00096
O8 -0.00283 -0.00256 -0.00921
O9 0.00000 0.00236 -0.00549
O10 -0.25050 0.08964 0.46191
O11 0.00272 -0.01040 -0.01064
O12 -0.00018 -0.00291 -0.00551
O13 -0.00434 0.00044 -0.00619
O14 -0.00071 0.00176 0.00556
O15 0.00206 0.00138 0.00356
O16 0.00075 -0.00388 -0.00695
O17 0.00157 -0.00007 -0.00819
O18 0.00036 0.00114 0.00534
O19 -0.00210 -0.00887 -0.00206
O20 -0.00201 0.00168 -0.00440
O21 0.00097 0.00133 -0.00703
O22 0.00004 0.00192 0.00781
O23 -0.00048 -0.00164 -0.00007
O24 0.00285 0.00381 -0.00540
O25 -0.00367 0.00311 -0.00681
O26 -0.01691 0.01554 0.02206
O27 0.03645 -0.08037 0.19248
O28 0.00128 0.00227 -0.00369
O29 -0.00023 0.00036 -0.00347
O30 0.00168 0.00151 0.00748
O31 -0.00005 0.00003 0.00237
O32 -0.00080 -0.00107 -0.00197
O33 0.00064 0.00325 -0.00659
O34 -0.00144 0.00171 0.00814
O35 -0.01292 0.00996 -0.01521
O36 -0.00045 -0.00135 -0.00092

P2 moved by -0.00145 -0.00109 -0.01489; energy -94700.664864
K1 0.00384 0.00337 0.00667
K2 0.00856 0.00206 -0.00477
K3 0.00083 -0.00053 -0.00483
K4 -0.00049 0.00184 -0.00351
Tl1 -0.00041 -0.00083 -0.01197
Tl2 -0.00970 0.01351 -0.02184
Tl3 -0.00057 0.00128 0.00103
Tl4 0.00098 0.00448 -0.00230
Rb1 0.00467 -0.00839 -0.00782
Rb2 -0.00003 0.00097 0.00558
Rb3 -0.00212 -0.00297 -0.00271
Rb4 -0.00517 -0.00997 0.00323
P1 0.00094 0.00058 -0.01116
P2 -0.11622 0.14605 0.93599
P3 0.01998 -0.05758 -0.03393
P4 -0.00327 -0.00440 -0.01056
P5 -0.00229 -0.00175 -0.01276
P6 0.00169 -0.00392 0.01708
P7 -0.00004 0.00222 0.00154
P8 0.00225 -0.00089 -0.01048
P9 -0.00109 0.00464 -0.00773
P10 0.00156 0.01059 0.01488
P11 -0.11009 0.03891 -0.02234
P12 0.00030 0.00277 -0.00387
O1 0.00049 -0.00188 0.00344
O2 -0.01974 -0.08049 -0.09176
O3 -0.01218 0.00595 -0.00591
O4 0.00098 0.00531 0.00582
O5 0.00178 0.00068 0.00527
O6 -0.06906 -0.01973 -0.09770
O7 0.02734 0.00638 -0.00025
O8 0.00169 0.00248 0.00771
O9 -0.00148 -0.00150 0.00655
O10 0.28215 -0.09753 -0.49464
O11 -0.00423 0.00961 0.01040
O12 -0.00148 0.00177 0.00410
O13 0.00188 -0.00115 0.00634
O14 -0.00056 0.00076 -0.00257
O15 0.00117 -0.00105 -0.00220
O16 -0.00131 0.00244 0.00620
O17 -0.00162 -0.00195 0.00797
O18 -0.00165 -0.00031 -0.00452
O19 0.00131 0.00786 0.00167
O20 0.00333 -0.00103 0.00329
O21 0.00033 -0.00039 0.00601
O22 0.00221 -0.00235 -0.01023
O23 -0.00090 -0.00053 -0.00017
O24 -0.00489 -0.00377 0.00546
O25 0.00220 -0.00142 0.00454
O26 0.01547 -0.02067 -0.02390
O27 -0.03063 0.06963 -0.18005
O28 -0.00015 -0.00097 0.00341
O29 0.00005 -0.00010 0.00278
O30 -0.00122 -0.00171 -0.00735
O31 0.00014 -0.00257 -0.00203
O32 -0.00022 0.00024 0.00146
O33 0.00115 -0.00274 0.00496
O34 0.00231 -0.00035 -0.00688
O35 0.01220 -0.01169 0.01792
O36 -0.00101 0.00076 0.00140

P3 moved by 0.01500 -0.00001 0.00000; energy -94700.666365
K1 0.00561 0.00412 0.00165
K2 0.00031 0.00680 -0.00246
K3 -0.00280 -0.00154 -0.00461
K4 0.00117 0.00007 -0.00001
Tl1 0.00002 0.00055 0.00168
Tl2 -0.00338 0.00266 0.00047
Tl3 0.00137 -0.00250 0.00482
Tl4 -0.00068 0.01068 0.00302
Rb1 0.00061 -0.00085 -0.00041
Rb2 0.00200 0.00395 -0.00805
Rb3 0.02863 0.00109 0.00291
Rb4 -0.00130 -0.00183 -0.00042
P1 -0.00018 -0.00152 0.00263
P2 -0.02604 -0.05995 -0.01234
P3 -0.72261 -0.23785 0.01560
P4 0.00127 0.00015 0.00126
P5 -0.00112 0.00169 -0.00075
P6 0.05882 -0.09139 0.11137
P7 0.01038 -0.02103 -0.01395
P8 0.00395 -0.00018 0.00161
P9 0.00001 -0.00114 0.00651
P10 0.00639 -0.00620 -0.00035
P11 0.01029 -0.00521 0.00099
P12 0.00178 0.00138 0.00152
O1 -0.00141 -0.00027 -0.00134
O2 0.10209 -0.01859 -0.05621
O3 0.23799 0.00029 0.03256
O4 0.00101 0.00112 -0.00098
O5 -0.00018 -0.00089 0.00057
O6 0.02206 0.00638 -0.00070
O7 -0.00657 0.00292 0.00014
O8 -0.00047 -0.00041 -0.00077
O9 0.00051 0.00022 -0.00175
O10 -0.00119 0.01215 0.00992
O11 0.08824 0.02718 -0.03481
O12 -0.00086 -0.00064 -0.00069
O13 -0.00082 -0.00056 0.00016
O14 -0.00310 0.03891 0.00455
O15 -0.00571 0.00487 -0.00084
O16 -0.00073 -0.00087 0.00005
O17 0.00012 -0.00064 -0.00176
O18 -0.03182 0.00880 -0.01453
O19 0.23937 0.27714 -0.00244
O20 -0.00023 -0.00040 -0.00096
O21 0.00015 -0.00021 0.00051
O22 0.00904 0.00995 -0.03792
O23 -0.00312 0.00652 0.00470
O24 -0.00212 -0.00003 0.00033
O25 -0.00228 0.00147 -0.00222
O26 -0.00300 0.00169 0.00109
O27 -0.00554 0.01248 -0.00508
O28 0.00082 -0.00014 -0.00167
O29 0.00111 0.00120 -0.00196
O30 -0.00293 0.00005 0.00137
O31 0.00242 0.00556 0.00245
O32 -0.00150 -0.00030 -0.00071
O33 -0.00059 0.00039 -0.00420
O34 -0.00236 0.00317 0.00120
O35 -0.00340 -0.00046 -0.00049
O36 0.00044 -0.00001 -0.00033

P3 moved by -0.01500 0.00001 0.00000; energy -94700.666222
K1 -0.00485 -0.00379 -0.00136
K2 -0.00017 -0.00708 0.00243
K3 0.00364 0.00159 0.00370
K4 -0.00083 0.00114 -0.00015
Tl1 0.00049 0.00047 -0.00154
Tl2 0.00218 -0.00345 0.00014
Tl3 -0.00204 0.00199 -0.00392
Tl4 0.00038 -0.01048 -0.00349
Rb1 -0.00030 0.00064 0.00142
Rb2 -0.00142 -0.00370 0.00854
Rb3 -0.02841 -0.00131 -0.00296
Rb4 0.00152 0.00220 -0.00054
P1 0.00239 0.00213 -0.00310
P2 0.02461 0.05872 0.01367
P3 0.74988 0.21786 0.00175
P4 0.00168 0.00061 0.00132
P5 -0.00093 -0.00051 0.00129
P6 -0.06234 0.09047 -0.11312
P7 -0.00894 0.02205 0.01127
P8 -0.00050 -0.00035 0.00026
P9 -0.00218 0.00095 -0.00357
P10 -0.00923 0.00777 -0.00091
P11 -0.01061 0.00866 -0.00171
P12 0.00137 -0.00016 -0.00164
O1 -0.00105 -0.00071 0.00064
O2 -0.10170 0.01732 0.05534
O3 -0.26321 0.00234 -0.04071
O4 0.00026 0.00033 0.00090
O5 -0.00002 0.00021 0.00008
O6 -0.02128 -0.00631 0.00171
O7 0.00689 -0.00113 0.00052
O8 -0.00073 0.00029 -0.00074
O9 -0.00201 0.00062 0.00284
O10 0.00413 -0.01201 -0.01130
O11 -0.08875 -0.02438 0.02945
O12 -0.00085 -0.00051 -0.00071
O13 -0.00167 -0.00014 -0.00004
O14 0.00188 -0.03659 -0.00157
O15 0.00898 -0.00458 0.00222
O16 0.00017 -0.00056 -0.00082
O17 -0.00011 -0.00131 0.00150
O18 0.03016 -0.00789 0.01517
O19 -0.23789 -0.26347 0.00163
O20 0.00150 0.00106 -0.00014
O21 0.00113 0.00119 -0.00160
O22 -0.00678 -0.01048 0.03577
O23 0.00171 -0.00879 -0.00498
O24 0.00010 0.00007 -0.00024
O25 0.00082 0.00022 -0.00004
O26 0.00163 -0.00689 -0.00294
O27 0.00434 -0.01249 0.00436
O28 0.00032 0.00147 0.00139
O29 -0.00130 -0.00096 0.00129
O30 0.00344 -0.00023 -0.00127
O31 -0.00237 -0.00816 -0.00213
O32 0.00049 -0.00052 0.00021
O33 0.00242 0.00012 0.00253
O34 0.00323 -0.00183 0.00008
O35 0.00256 -0.00115 0.00294
O36 -0.00190 -0.00058 0.00083

P3 moved by 0.00076 0.01498 0.00000; energy -94700.662894
K1 -0.00108 -0.00229 0.00167
K2 0.00680 0.01022 -0.00383
K3 -0.00122 -0.00641 0.00714
K4 0.00026 0.00346 0.00120
Tl1 -0.00447 0.00726 -0.00869
Tl2 0.00089 -0.00424 0.00346
Tl3 -0.00058 -0.00016 -0.00162
Tl4 0.00305 0.02545 0.00713
Rb1 -0.00040 0.00230 0.00088
Rb2 0.00402 -0.00276 -0.01156
Rb3 0.00437 -0.01145 0.00353
Rb4 0.00030 0.00571 -0.00132
P1 0.00058 0.00569 0.00226
P2 -0.00784 0.09259 0.05181
P3 -0.28557 -1.18427 0.22976
P4 0.00296 0.00510 0.00170
P5 -0.00054 -0.00016 -0.00342
P6 -0.02981 0.00119 -0.02699
P7 -0.00668 0.01784 -0.00149
P8 0.00184 -0.00509 0.00199
P9 -0.00250 -0.01001 0.01080
P10 0.00215 0.01800 -0.00481
P11 -0.01992 0.02269 -0.00636
P12 0.00172 0.00177 -0.00182
O1 -0.00070 -0.00214 0.00015
O2 -0.02951 0.11638 0.06454
O3 0.00249 0.07431 -0.00820
O4 0.00076 -0.00304 -0.00204
O5 0.00166 -0.00111 0.00127
O6 -0.01054 -0.01449 -0.00849
O7 0.00544 -0.00338 0.00257
O8 -0.00207 -0.00115 0.00063
O9 -0.00003 -0.00498 -0.00136
O10 0.00714 -0.01098 -0.01288
O11 0.03270 0.29789 -0.28747
O12 -0.00133 -0.00185 -0.00125
O13 -0.00139 -0.00108 0.00104
O14 0.00733 0.00160 0.00329
O15 0.00455 -0.00644 0.00488
O16 -0.00046 0.00203 0.00155
O17 0.00243 0.00454 -0.00141
O18 0.00076 0.00129 0.00282
O19 0.30270 0.61269 -0.01640
O20 0.00029 0.00215 -0.00081
O21 -0.00265 0.00230 0.00130
O22 0.00081 0.00500 0.00769
O23 0.00399 -0.00705 -0.00138
O24 -0.00075 0.00287 -0.00014
O25 -0.00244 0.00392 -0.00409
O26 0.00140 -0.01449 -0.00486
O27 0.01270 -0.01746 0.00490
O28 0.00113 0.00215 -0.00161
O29 -0.00056 -0.00221 -0.00104
O30 -0.00240 -0.00702 0.00318
O31 0.00044 -0.00883 0.00101
O32 -0.00045 -0.00130 0.00012
O33 -0.00012 0.00275 -0.00862
O34 -0.00058 -0.00287 0.00258
O35 -0.00066 -0.01077 0.00537
O36 -0.00049 -0.00163 0.00170

P3 moved by -0.00076 -0.01498 0.00000; energy -94700.663086
K1 0.00183 0.00268 -0.00135
K2 -0.00683 -0.01054 0.00386
K3 0.00198 0.00644 -0.00800
K4 0.00009 -0.00227 -0.00134
Tl1 0.00502 -0.00620 0.00890
Tl2 -0.00210 0.00348 -0.00285
Tl3 -0.00008 -0.00038 0.00256
Tl4 -0.00327 -0.02521 -0.00755
Rb1 0.00072 -0.00252 0.00012
Rb2 -0.00335 0.00296 0.01205
Rb3 -0.00451 0.01115 -0.00376
Rb4 -0.00010 -0.00537 0.00034
P1 0.00162 -0.00513 -0.00265
P2 0.00670 -0.09443 -0.05177
P3 0.24694 1.14506 -0.24500
P4 -0.00002 -0.00433 0.00086
P5 -0.00152 0.00143 0.00391
P6 0.02736 -0.00322 0.02599
P7 0.00803 -0.01693 -0.00121
P8 0.00161 0.00457 -0.00014
P9 0.00035 0.00980 -0.00791
P10 -0.00491 -0.01653 0.00356
P11 0.02001 -0.01917 0.00567
P12 0.00144 -0.00059 0.00172
O1 -0.00178 0.00119 -0.00088
O2 0.03308 -0.11881 -0.06817
O3 0.00358 -0.07662 0.01204
O4 0.00051 0.00450 0.00193
O5 -0.00188 0.00039 -0.00063
O6 0.01136 0.01451 0.00967
O7 -0.00521 0.00497 -0.00190
O8 0.00088 0.00103 -0.00215
O9 -0.00146 0.00583 0.00239
O10 -0.00428 0.01107 0.01157
O11 -0.03509 -0.30454 0.30628
O12 -0.00037 0.00069 -0.00015
O13 -0.00108 0.00035 -0.00089
O14 -0.00852 0.00103 -0.00027
O15 -0.00128 0.00678 -0.00352
O16 -0.00011 -0.00348 -0.00231
O17 -0.00243 -0.00650 0.00118
O18 -0.00221 -0.00038 -0.00213
O19 -0.26913 -0.56282 0.01514
O20 0.00098 -0.00149 -0.00028
O21 0.00395 -0.00139 -0.00231
O22 0.00150 -0.00533 -0.01019
O23 -0.00531 0.00489 0.00111
O24 -0.00127 -0.00283 0.00024
O25 0.00098 -0.00223 0.00184
O26 -0.00283 0.00933 0.00303
O27 -0.01411 0.01755 -0.00557
O28 0.00000 -0.00080 0.00135
O29 0.00038 0.00248 0.00034
O30 0.00285 0.00685 -0.00305
O31 -0.00035 0.00631 -0.00069
O32 -0.00057 0.00048 -0.00062
O33 0.00192 -0.00218 0.00698
O34 0.00143 0.00424 -0.00129
O35 -0.00027 0.00912 -0.00291
O36 -0.00097 0.00106 -0.00121

P3 moved by 0.00145 0.00109 0.01489; energy -94700.664706
K1 -0.00016 0.00238 0.00352
K2 -0.00462 -0.00632 -0.00782
K3 -0.00663 0.00978 0.01467
K4 0.00018 0.00023 -0.00031
Tl1 0.00878 -0.01218 0.01342
Tl2 0.00026 0.00058 0.01182
Tl3 0.00081 -0.00188 0.00636
Tl4 0.00062 0.00626 -0.00243
Rb1 -0.00024 0.00079 0.00427
Rb2 -0.00475 -0.00892 0.00562
Rb3 0.01159 0.00091 -0.00737
Rb4 0.00047 0.00186 0.00064
P1 0.00142 -0.00212 0.00557
P2 0.00432 0.11084 0.02631
P3 -0.07906 0.15246 -0.95999
P4 0.00132 -0.00137 0.01183
P5 -0.00098 -0.00082 0.01338
P6 0.04598 -0.04196 0.03690
P7 0.00344 -0.00414 -0.01927
P8 0.00128 0.00293 0.01337
P9 0.00327 0.00656 0.00958
P10 -0.00045 0.00367 -0.00318
P11 -0.01239 0.00611 -0.01586
P12 0.00254 0.00175 0.00777
O1 -0.00278 0.00099 -0.00394
O2 -0.05950 0.05931 0.17803
O3 0.08657 -0.00895 0.09668
O4 0.00069 0.00038 -0.00343
O5 -0.00289 0.00146 -0.00315
O6 -0.01412 -0.02225 -0.00132
O7 0.00327 -0.00013 0.00852
O8 0.00014 -0.00108 -0.00738
O9 0.00032 0.00400 -0.00164
O10 0.00597 -0.01538 -0.01710
O11 -0.02655 -0.28073 0.51707
O12 0.00071 -0.00139 -0.00644
O13 -0.00348 0.00181 -0.00643
O14 -0.00174 0.01881 0.00906
O15 0.00141 -0.00029 0.00450
O16 0.00029 -0.00459 -0.00724
O17 -0.00296 -0.00389 -0.00845
O18 -0.00840 0.00314 -0.00150
O19 0.03765 0.05053 0.09458
O20 -0.00005 -0.00052 -0.00581
O21 0.00535 0.00363 -0.00705
O22 -0.00614 0.00767 -0.01406
O23 0.00049 -0.00409 0.00804
O24 0.00120 -0.00035 -0.00664
O25 -0.00330 0.00094 -0.00597
O26 0.00029 -0.00457 0.00134
O27 0.01076 -0.02270 0.02138
O28 0.00088 -0.00281 -0.00491
O29 0.00062 0.00015 -0.00364
O30 -0.00047 -0.00174 0.00277
O31 0.00082 0.00032 0.00463
O32 -0.00166 -0.00062 -0.00268
O33 -0.00057 -0.00169 -0.00310
O34 -0.00034 0.00089 0.00083
O35 0.00027 -0.00343 0.00968
O36 0.00018 -0.00021 -0.00405

P3 moved by -0.00145 -0.00109 -0.01489; energy -94700.664833
K1 0.00092 -0.00203 -0.00317
K2 0.00474 0.00616 0.00776
K3 0.00726 -0.00963 -0.01537
K4 0.00017 0.00099 0.00014
Tl1 -0.00829 0.01318 -0.01338
Tl2 -0.00147 -0.00140 -0.01125
Tl3 -0.00149 0.00137 -0.00544
Tl4 -0.00089 -0.00592 0.00197
Rb1 0.00056 -0.00100 -0.00327
Rb2 0.00550 0.00925 -0.00521
Rb3 -0.01158 -0.00124 0.00708
Rb4 -0.00026 -0.00150 -0.00158
P1 0.00079 0.00277 -0.00604
P2 -0.00556 -0.11329 -0.02532
P3 0.08203 -0.10632 0.93591
P4 0.00163 0.00215 -0.00927
P5 -0.00109 0.00199 -0.01294
P6 -0.04897 0.04090 -0.03720
P7 -0.00193 0.00495 0.01648
P8 0.00215 -0.00352 -0.01152
P9 -0.00536 -0.00668 -0.00664
P10 -0.00229 -0.00213 0.00199
P11 0.01231 -0.00244 0.01519
P12 0.00062 -0.00050 -0.00789
O1 0.00033 -0.00198 0.00325
O2 0.06749 -0.06892 -0.18796
O3 -0.08649 0.00716 -0.09357
O4 0.00057 0.00106 0.00334
O5 0.00271 -0.00215 0.00382
O6 0.01508 0.02238 0.00225
O7 -0.00300 0.00174 -0.00787
O8 -0.00134 0.00098 0.00590
O9 -0.00180 -0.00320 0.00273
O10 -0.00310 0.01558 0.01567
O11 0.02137 0.25046 -0.48292
O12 -0.00242 0.00024 0.00505
O13 0.00101 -0.00252 0.00659
O14 0.00045 -0.01618 -0.00616
O15 0.00182 0.00063 -0.00315
O16 -0.00086 0.00320 0.00652
O17 0.00289 0.00193 0.00815
O18 0.00695 -0.00229 0.00208
O19 -0.04110 -0.05652 -0.09597
O20 0.00134 0.00120 0.00469
O21 -0.00404 -0.00264 0.00605
O22 0.00864 -0.00821 0.01161
O23 -0.00187 0.00192 -0.00824
O24 -0.00322 0.00040 0.00675
O25 0.00182 0.00076 0.00371
O26 -0.00169 -0.00066 -0.00322
O27 -0.01212 0.02285 -0.02219
O28 0.00025 0.00412 0.00463
O29 -0.00081 0.00006 0.00296
O30 0.00093 0.00155 -0.00266
O31 -0.00073 -0.00287 -0.00430
O32 0.00065 -0.00021 0.00219
O33 0.00235 0.00220 0.00145
O34 0.00119 0.00046 0.00042
O35 -0.00119 0.00175 -0.00721
O36 -0.00164 -0.00038 0.00455

P4 moved by 0.01500 -0.00001 0.00000; energy -94700.662611
K1 0.00263 -0.00380 -0.00482
K2 -0.00061 0.00015 0.00216
K3 -0.00117 -0.00136 0.00046
K4 0.00199 0.00175 0.00076
Tl1 0.00634 0.00332 -0.02341
Tl2 -0.00132 0.02425 0.01036
Tl3 -0.00155 0.00291 -0.00159
Tl4 -0.00077 0.00047 0.00013
Rb1 0.02639 -0.00068 0.00081
Rb2 0.00172 0.00081 0.00108
Rb3 0.00117 0.00006 0.00021
Rb4 -0.00568 -0.00019 0.00347
P1 -0.02434 0.00393 0.01721
P2 -0.00565 -0.00119 0.00587
P3 0.00014 0.00220 -0.00166
P4 -1.24062 -0.00620 0.20718
P5 0.06386 -0.02998 0.04808
P6 -0.00429 0.00031 0.00238
P7 0.00017 0.00125 -0.00025
P8 0.00826 -0.01799 -0.00324
P9 0.00691 0.00153 0.00001
P10 0.00118 0.00021 -0.00336
P11 0.00259 0.00079 -0.00415
P12 0.00665 -0.00506 -0.00475
O1 0.01332 0.00013 0.00097
O2 0.00079 -0.00008 -0.00002
O3 0.00282 -0.00142 0.00129
O4 0.08821 0.04624 -0.00191
O5 -0.01663 -0.00217 -0.00785
O6 0.00381 0.00098 0.00049
O7 -0.00138 0.00091 0.00179
O8 0.71941 0.06312 -0.00485
O9 0.00670 -0.00006 -0.00672
O10 -0.00007 -0.00025 -0.00500
O11 0.00180 -0.00227 0.00111
O12 0.27871 -0.06568 -0.27585
O13 0.09245 -0.03369 0.04551
O14 0.00007 -0.00066 -0.00020
O15 0.00172 0.00000 0.00138
O16 -0.00851 0.01085 0.00216
O17 -0.00255 -0.00443 0.00134
O18 0.00081 0.00085 0.00015
O19 -0.00071 -0.00145 -0.00049
O20 0.00167 0.00642 0.00138
O21 -0.00560 0.00621 -0.00827
O22 0.00475 -0.00339 -0.00521
O23 -0.00070 -0.00123 -0.00089
O24 -0.00654 0.00296 0.00311
O25 -0.00513 0.00431 -0.00283
O26 -0.00182 -0.00169 0.00116
O27 -0.00059 0.00062 -0.00095
O28 -0.00158 0.00022 0.00227
O29 -0.00067 -0.00542 -0.00434
O30 -0.00069 0.00006 0.00009
O31 0.00006 -0.00173 -0.00012
O32 -0.00330 -0.00024 0.00086
O33 -0.00057 -0.00084 0.00025
O34 -0.00154 -0.00038 0.00270
O35 -0.00224 0.00129 0.00360
O36 -0.00031 0.00444 0.00091

P4 moved by -0.01500 0.00001 0.00000; energy -94700.662918
K1 -0.00184 0.00419 0.00520
K2 0.00073 -0.00034 -0.00221
K3 0.00195 0.00139 -0.00136
K4 -0.00163 -0.00058 -0.00095
Tl1 -0.00584 -0.00228 0.02359
Tl2 0.00001 -0.02512 -0.00981
Tl3 0.00092 -0.00344 0.00250
Tl4 0.00051 -0.00014 -0.00055
Rb1 -0.02624 0.00043 0.00029
Rb2 -0.00109 -0.00059 -0.00057
Rb3 -0.00126 -0.00035 -0.00041
Rb4 0.00586 0.00053 -0.00439
P1 0.02620 -0.00318 -0.01762
P2 0.00388 -0.00044 -0.00456
P3 0.00055 -0.00080 -0.00117
P4 1.17325 -0.00978 -0.21979
P5 -0.06558 0.03186 -0.04842
P6 0.00198 -0.00170 -0.00333
P7 0.00130 -0.00039 -0.00246
P8 -0.00472 0.01762 0.00513
P9 -0.00907 -0.00176 0.00288
P10 -0.00395 0.00132 0.00221
P11 -0.00272 0.00285 0.00346
P12 -0.00351 0.00613 0.00463
O1 -0.01568 -0.00104 -0.00165
O2 -0.00062 0.00078 0.00222
O3 0.00093 -0.00070 0.00170
O4 -0.08569 -0.04401 0.00229
O5 0.01633 0.00126 0.00872
O6 -0.00281 -0.00094 0.00050
O7 0.00165 0.00070 -0.00114
O8 -0.64729 -0.05313 0.00339
O9 -0.00813 0.00085 0.00766
O10 0.00299 0.00060 0.00379
O11 -0.00331 0.00173 -0.00149
O12 -0.28459 0.06867 0.29133
O13 -0.09451 0.03425 -0.04693
O14 -0.00134 0.00317 0.00318
O15 0.00150 0.00034 -0.00004
O16 0.00783 -0.01237 -0.00284
O17 0.00256 0.00250 -0.00162
O18 -0.00210 -0.00004 0.00068
O19 -0.00009 0.00023 -0.00014
O20 -0.00045 -0.00575 -0.00248
O21 0.00666 -0.00522 0.00713
O22 -0.00250 0.00296 0.00287
O23 -0.00068 -0.00093 0.00063
O24 0.00453 -0.00295 -0.00301
O25 0.00367 -0.00264 0.00058
O26 0.00042 -0.00354 -0.00304
O27 -0.00069 -0.00053 0.00017
O28 0.00274 0.00119 -0.00253
O29 0.00046 0.00548 0.00355
O30 0.00117 -0.00024 0.00001
O31 0.00002 -0.00082 0.00045
O32 0.00230 -0.00053 -0.00135
O33 0.00238 0.00140 -0.00190
O34 0.00239 0.00176 -0.00147
O35 0.00134 -0.00297 -0.00112
O36 -0.00112 -0.00496 -0.00042

P4 moved by 0.00076 0.01498 0.00000; energy -94700.667097
K1 -0.00090 0.00223 0.00425
K2 0.00122 -0.00405 -0.00058
K3 0.00120 0.00756 -0.00176
K4 0.00325 -0.00016 0.00375
Tl1 0.00236 -0.00724 -0.00799
Tl2 0.01013 0.01627 0.00797
Tl3 0.00285 0.01544 -0.00729
Tl4 -0.00188 0.00258 0.00398
Rb1 0.00339 -0.00769 -0.00092
Rb2 0.00035 0.00273 -0.00044
Rb3 -0.00064 0.00196 -0.00140
Rb4 -0.00073 -0.00306 -0.00791
P1 -0.04821 0.09024 0.12135
P2 -0.00061 -0.00091 0.00567
P3 0.00011 0.00549 -0.00350
P4 -0.05191 -0.62195 -0.06671
P5 -0.08369 0.00473 -0.03069
P6 -0.00097 0.00295 -0.00249
P7 0.00126 0.00199 0.00020
P8 -0.00391 0.02233 0.00228
P9 -0.00671 0.01725 0.00343
P10 -0.00223 -0.00335 -0.00209
P11 0.00036 -0.00245 -0.00015
P12 -0.01350 0.02288 -0.00969
O1 0.02934 -0.01724 -0.00115
O2 0.00013 -0.00142 0.00039
O3 0.00284 -0.00292 0.00332
O4 0.05952 0.22184 0.02716
O5 0.01659 0.02018 0.00187
O6 0.00004 0.00060 -0.00153
O7 0.00052 0.00265 0.00043
O8 0.10316 0.09410 0.00403
O9 0.00885 0.00902 -0.03874
O10 0.00135 0.00120 -0.00375
O11 -0.00094 -0.00231 0.00222
O12 -0.05463 0.10421 0.08585
O13 -0.01589 0.12139 -0.08388
O14 -0.00054 -0.00088 0.00047
O15 0.00158 0.00046 0.00049
O16 0.01204 -0.01402 -0.00548
O17 -0.00152 -0.00757 0.00162
O18 -0.00072 -0.00127 0.00122
O19 -0.00087 -0.00391 -0.00003
O20 0.00156 -0.01322 -0.00280
O21 0.01243 -0.00789 0.01187
O22 0.00286 -0.00412 0.00001
O23 -0.00112 -0.00268 -0.00118
O24 -0.00136 -0.00544 -0.00230
O25 0.00480 -0.00699 0.00278
O26 -0.00064 0.00064 0.00010
O27 -0.00153 0.00164 -0.00233
O28 0.00263 -0.01345 -0.00387
O29 -0.00231 -0.02833 -0.01486
O30 0.00108 0.00112 -0.00048
O31 -0.00086 -0.00162 -0.00070
O32 0.00342 -0.00248 0.00144
O33 0.00203 -0.00572 -0.00025
O34 -0.00001 0.00306 0.00208
O35 -0.00033 0.00276 0.00127
O36 0.00588 -0.00714 0.00542

P4 moved by -0.00076 -0.01498 0.00000; energy -94700.666913
K1 0.00168 -0.00191 -0.00391
K2 -0.00112 0.00388 0.00055
K3 -0.00043 -0.00752 0.00082
K4 -0.00289 0.00138 -0.00392
Tl1 -0.00188 0.00820 0.00826
Tl2 -0.01122 -0.01695 -0.00727
Tl3 -0.00352 -0.01594 0.00820
Tl4 0.00163 -0.00226 -0.00443
Rb1 -0.00305 0.00750 0.00192
Rb2 0.00029 -0.00249 0.00097
Rb3 0.00056 -0.00227 0.00121
Rb4 0.00094 0.00349 0.00698
P1 0.05005 -0.09114 -0.12267
P2 -0.00113 -0.00076 -0.00437
P3 0.00058 -0.00412 0.00071
P4 0.06753 0.65611 0.09056
P5 0.08194 -0.00358 0.03085
P6 -0.00136 -0.00432 0.00162
P7 0.00019 -0.00111 -0.00291
P8 0.00713 -0.02298 -0.00053
P9 0.00458 -0.01745 -0.00058
P10 -0.00052 0.00491 0.00086
P11 -0.00046 0.00606 -0.00055
P12 0.01680 -0.02176 0.00961
O1 -0.03188 0.01637 0.00046
O2 0.00003 0.00215 0.00181
O3 0.00090 0.00080 -0.00036
O4 -0.06533 -0.24950 -0.03749
O5 -0.01683 -0.02102 -0.00119
O6 0.00095 -0.00055 0.00250
O7 -0.00025 -0.00103 0.00022
O8 -0.10768 -0.09689 -0.00583
O9 -0.01035 -0.00811 0.03998
O10 0.00152 -0.00077 0.00253
O11 -0.00058 0.00180 -0.00263
O12 0.05444 -0.10818 -0.09004
O13 0.01007 -0.11934 0.07716
O14 -0.00072 0.00335 0.00249
O15 0.00166 -0.00013 0.00087
O16 -0.01265 0.01276 0.00485
O17 0.00149 0.00562 -0.00184
O18 -0.00056 0.00208 -0.00041
O19 0.00008 0.00271 -0.00061
O20 -0.00016 0.01384 0.00172
O21 -0.01135 0.00903 -0.01308
O22 -0.00059 0.00367 -0.00241
O23 -0.00026 0.00052 0.00092
O24 -0.00068 0.00550 0.00242
O25 -0.00623 0.00869 -0.00499
O26 -0.00076 -0.00587 -0.00196
O27 0.00024 -0.00153 0.00155
O28 -0.00151 0.01481 0.00363
O29 0.00217 0.02821 0.01392
O30 -0.00061 -0.00132 0.00061
O31 0.00095 -0.00095 0.00104
O32 -0.00448 0.00164 -0.00194
O33 -0.00023 0.00625 -0.00137
O34 0.00086 -0.00174 -0.00081
O35 -0.00058 -0.00444 0.00120
O36 -0.00743 0.00660 -0.00495

P4 moved by 0.00145 0.00109 0.01489; energy -94700.664593
K1 -0.00417 0.00833 0.00898
K2 0.00031 0.00063 0.00807
K3 -0.00055 -0.00385 0.00106
K4 0.00198 0.00356 0.00194
Tl1 -0.00974 -0.00154 0.00322
Tl2 0.00714 0.01379 -0.00485
Tl3 -0.00010 0.00144 -0.00636
Tl4 -0.00091 0.00156 0.00520
Rb1 -0.00276 -0.00391 -0.00648
Rb2 0.00067 0.00006 0.00037
Rb3 0.00081 -0.00129 0.00299
Rb4 0.00539 -0.01154 0.01484
P1 -0.01328 0.06108 0.03417
P2 0.00599 0.00404 0.01227
P3 0.00028 0.00162 0.00893
P4 0.11820 -0.14406 -0.97506
P5 0.10784 -0.03327 0.03090
P6 -0.00007 -0.00128 0.00270
P7 0.00177 -0.00128 0.00610
P8 -0.00058 -0.01149 -0.01832
P9 0.00085 -0.00100 -0.00115
P10 -0.00335 -0.00093 0.00865
P11 0.00126 0.00202 0.01183
P12 -0.00184 0.00459 -0.01617
O1 0.01242 -0.00793 0.00606
O2 -0.00027 -0.00487 -0.00472
O3 0.00046 -0.00044 -0.00175
O4 0.01922 0.07753 0.09269
O5 -0.02684 -0.00733 -0.00213
O6 -0.00389 -0.00286 -0.00654
O7 -0.00061 0.00021 -0.00452
O8 0.05618 0.01349 0.09621
O9 0.00370 -0.01083 -0.00999
O10 0.00171 -0.00196 -0.00485
O11 0.00037 0.00128 -0.00589
O12 -0.27652 0.10807 0.51981
O13 0.03805 -0.08335 0.19391
O14 -0.00032 0.00144 -0.00152
O15 -0.00044 0.00184 -0.00400
O16 -0.01866 0.01868 0.02314
O17 -0.00045 0.00007 0.00392
O18 -0.00096 -0.00064 -0.00095
O19 -0.00086 -0.00133 -0.00300
O20 0.00188 0.00288 0.00800
O21 -0.01231 0.01113 -0.01592
O22 0.00231 -0.00186 -0.00208
O23 -0.00088 0.00052 -0.00408
O24 -0.00497 0.00012 0.00803
O25 -0.00076 0.00259 0.00164
O26 0.00057 -0.00374 -0.00651
O27 -0.00401 0.00144 -0.00614
O28 0.00011 -0.00012 0.00387
O29 -0.00240 -0.00895 -0.00102
O30 0.00029 0.00129 -0.00416
O31 -0.00022 -0.00089 -0.00448
O32 0.00028 0.00000 0.00417
O33 0.00049 -0.00028 -0.00067
O34 0.00371 0.00474 -0.00335
O35 -0.00058 0.00025 -0.00529
O36 -0.00101 0.00250 0.00824

P4 moved by -0.00145 -0.00109 -0.01489; energy -94700.664629
K1 0.00490 -0.00795 -0.00866
K2 -0.00021 -0.00081 -0.00815
K3 0.00132 0.00390 -0.00196
K4 -0.00164 -0.00238 -0.00208
Tl1 0.01041 0.00259 -0.00306
Tl2 -0.00844 -0.01459 0.00536
Tl3 -0.00055 -0.00190 0.00724
Tl4 0.00066 -0.00125 -0.00563
Rb1 0.00316 0.00367 0.00745
Rb2 -0.00004 0.00017 0.00012
Rb3 -0.00089 0.00100 -0.00319
Rb4 -0.00516 0.01173 -0.01560
P1 0.01555 -0.06124 -0.03393
P2 -0.00762 -0.00565 -0.01099
P3 0.00040 -0.00020 -0.01176
P4 -0.07251 0.12650 0.95883
P5 -0.11054 0.03532 -0.03083
P6 -0.00226 -0.00011 -0.00370
P7 -0.00033 0.00209 -0.00880
P8 0.00411 0.01095 0.02023
P9 -0.00298 0.00085 0.00410
P10 0.00060 0.00245 -0.00990
P11 -0.00136 0.00159 -0.01255
P12 0.00497 -0.00330 0.01602
O1 -0.01477 0.00689 -0.00687
O2 0.00042 0.00557 0.00694
O3 0.00330 -0.00170 0.00475
O4 -0.01882 -0.07894 -0.09252
O5 0.02672 0.00657 0.00276
O6 0.00481 0.00286 0.00748
O7 0.00088 0.00140 0.00519
O8 -0.06250 -0.01417 -0.09854
O9 -0.00520 0.01192 0.01093
O10 0.00113 0.00233 0.00368
O11 -0.00189 -0.00183 0.00551
O12 0.24594 -0.09930 -0.48695
O13 -0.04796 0.09454 -0.20823
O14 -0.00094 0.00108 0.00451
O15 0.00367 -0.00150 0.00536
O16 0.01813 -0.02021 -0.02393
O17 0.00043 -0.00205 -0.00418
O18 -0.00032 0.00145 0.00179
O19 0.00006 0.00011 0.00237
O20 -0.00060 -0.00220 -0.00912
O21 0.01344 -0.01015 0.01466
O22 -0.00006 0.00142 -0.00024
O23 -0.00049 -0.00267 0.00380
O24 0.00293 -0.00008 -0.00793
O25 -0.00072 -0.00090 -0.00391
O26 -0.00197 -0.00147 0.00466
O27 0.00270 -0.00134 0.00537
O28 0.00102 0.00142 -0.00415
O29 0.00219 0.00903 0.00010
O30 0.00016 -0.00147 0.00429
O31 0.00032 -0.00164 0.00479
O32 -0.00129 -0.00083 -0.00467
O33 0.00131 0.00081 -0.00100
O34 -0.00284 -0.00338 0.00464
O35 -0.00033 -0.00191 0.00777
O36 -0.00045 -0.00308 -0.00769

P5 moved by 0.01500 -0.00001 0.00000; energy -94700.666418
K1 -0.00151 0.00209 0.00035
K2 -0.00253 -0.00190 -0.00388
K3 0.00093 0.00620 -0.00282
K4 0.00010 0.00565 0.00149
Tl1 0.03553 -0.00035 0.00125
Tl2 0.00622 0.00496 0.00199
Tl3 -0.00187 -0.00289 0.00075
Tl4 0.00092 -0.00046 -0.00048
Rb1 0.00117 0.00378 -0.00773
Rb2 0.00085 -0.00045 -0.00034
Rb3 0.00029 -0.00114 0.00205
Rb4 0.00107 -0.00128 0.00173
P1 0.00784 -0.01892 -0.01493
P2 0.00152 -0.00073 0.00164
P3 0.00024 0.00122 -0.00142
P4 0.06679 -0.08601 0.11173
P5 -0.72308 -0.21936 -0.00257
P6 -0.00179 -0.00088 0.00005
P7 0.00025 0.00020 0.00002
P8 -0.02634 -0.06089 -0.01381
P9 0.00984 -0.00680 0.00372
P10 -0.00151 0.00124 0.00041
P11 0.00061 0.00093 0.00398
P12 0.00864 -0.00511 0.00047
O1 -0.00773 0.00368 -0.00132
O2 -0.00036 0.00015 0.00114
O3 0.00186 -0.00100 0.00112
O4 -0.00122 0.03807 0.00238
O5 0.21983 0.26187 0.00493
O6 -0.00090 -0.00051 -0.00032
O7 0.00021 0.00114 -0.00083
O8 -0.03275 0.00620 -0.01312
O9 -0.00371 0.00613 0.00680
O10 0.00023 0.00028 -0.00050
O11 -0.00146 0.00046 -0.00086
O12 0.00493 0.00745 -0.03566
O13 0.24927 -0.00160 0.04633
O14 -0.00037 0.00132 0.00094
O15 0.00145 0.00020 0.00021
O16 0.10369 -0.01521 -0.05595
O17 -0.00582 0.00056 -0.00014
O18 -0.00020 0.00048 0.00042
O19 -0.00046 -0.00064 -0.00026
O20 0.02134 0.00708 -0.00196
O21 0.08722 0.02993 -0.03627
O22 0.00143 -0.00045 -0.00183
O23 -0.00012 -0.00115 -0.00082
O24 -0.00499 0.01301 0.01145
O25 -0.00573 0.01424 -0.00602
O26 -0.00034 -0.00311 -0.00235
O27 -0.00197 0.00067 -0.00159
O28 -0.00188 0.00404 0.00174
O29 0.00201 0.00562 0.00180
O30 -0.00012 -0.00012 -0.00005
O31 0.00043 -0.00105 -0.00060
O32 -0.00329 -0.00080 0.00085
O33 -0.00114 0.00160 -0.00273
O34 0.00146 0.00094 0.00039
O35 -0.00203 -0.00056 -0.00153
O36 -0.00302 0.00200 0.00052

P5 moved by -0.01500 0.00001 0.00000; energy -94700.666581
K1 0.00227 -0.00173 -0.00004
K2 0.00256 0.00170 0.00385
K3 -0.00019 -0.00608 0.00190
K4 0.00027 -0.00445 -0.00165
Tl1 -0.03514 0.00134 -0.00110
Tl2 -0.00742 -0.00573 -0.00138
Tl3 0.00119 0.00235 0.00018
Tl4 -0.00117 0.00077 0.00004
Rb1 -0.00080 -0.00400 0.00874
Rb2 -0.00021 0.00067 0.00084
Rb3 -0.00035 0.00086 -0.00225
Rb4 -0.00086 0.00164 -0.00267
P1 -0.00565 0.01935 0.01449
P2 -0.00324 -0.00093 -0.00040
P3 0.00044 0.00023 -0.00149
P4 -0.06258 0.08641 -0.10838
P5 0.69448 0.24035 -0.01767
P6 -0.00054 -0.00050 -0.00101
P7 0.00121 0.00066 -0.00272
P8 0.02948 0.05984 0.01557
P9 -0.01177 0.00670 -0.00077
P10 -0.00125 0.00028 -0.00163
P11 -0.00069 0.00270 -0.00474
P12 -0.00541 0.00628 -0.00053
O1 0.00523 -0.00460 0.00057
O2 0.00052 0.00057 0.00110
O3 0.00191 -0.00114 0.00189
O4 0.00243 -0.03643 -0.00249
O5 -0.22137 -0.27634 -0.00439
O6 0.00188 0.00055 0.00129
O7 0.00003 0.00047 0.00149
O8 0.03193 -0.00646 0.01180
O9 0.00230 -0.00517 -0.00575
O10 0.00264 0.00011 -0.00067
O11 -0.00003 -0.00105 0.00055
O12 -0.00666 -0.00855 0.03406
O13 -0.22377 -0.00342 -0.03456
O14 -0.00090 0.00117 0.00204
O15 0.00178 0.00014 0.00114
O16 -0.10455 0.01592 0.05858
O17 0.00577 -0.00263 -0.00014
O18 -0.00108 0.00033 0.00041
O19 -0.00035 -0.00059 -0.00035
O20 -0.01987 -0.00644 0.00082
O21 -0.08699 -0.03246 0.04023
O22 0.00082 0.00001 -0.00052
O23 -0.00125 -0.00101 0.00055
O24 0.00290 -0.01271 -0.01112
O25 0.00417 -0.01240 0.00371
O26 -0.00106 -0.00210 0.00051
O27 0.00067 -0.00057 0.00084
O28 0.00298 -0.00271 -0.00203
O29 -0.00216 -0.00532 -0.00250
O30 0.00058 -0.00006 0.00018
O31 -0.00034 -0.00151 0.00092
O32 0.00224 -0.00003 -0.00135
O33 0.00289 -0.00108 0.00108
O34 -0.00060 0.00042 0.00088
O35 0.00107 -0.00108 0.00405
O36 0.00154 -0.00258 -0.00004

P5 moved by 0.00076 0.01498 0.00000; energy -94700.662984
K1 0.00115 -0.00217 0.00243
K2 -0.00140 -0.00653 0.00783
K3 0.00786 0.00974 -0.00418
K4 0.00264 0.01545 0.00377
Tl1 0.01535 -0.01525 0.00708
Tl2 -0.00264 -0.00416 0.00231
Tl3 0.00024 0.00762 -0.00005
Tl4 -0.00047 0.00418 0.00112
Rb1 0.00361 -0.00256 -0.01112
Rb2 -0.00023 0.00219 0.00096
Rb3 -0.00426 0.00316 -0.00646
Rb4 0.00013 0.00061 -0.00147
P1 -0.00795 0.01982 -0.00331
P2 -0.00051 -0.00461 0.00334
P3 0.00144 -0.00015 -0.00286
P4 -0.02606 0.00209 -0.02503
P5 -0.24889 -1.15973 0.24909
P6 -0.00014 0.00242 0.00001
P7 0.00044 0.00626 -0.00129
P8 -0.00223 0.08900 0.05660
P9 -0.02206 0.01739 -0.00209
P10 -0.00146 0.00279 -0.00160
P11 -0.00109 -0.00614 0.00925
P12 0.00403 0.01588 -0.00405
O1 0.00247 -0.00683 0.00399
O2 -0.00005 0.00228 0.00183
O3 0.00051 -0.00113 0.00153
O4 0.00839 0.00088 0.00259
O5 0.25323 0.57565 -0.00049
O6 0.00031 0.00129 -0.00020
O7 0.00220 0.00546 -0.00053
O8 0.00108 0.00141 0.00155
O9 0.00616 -0.00762 -0.00018
O10 0.00141 0.00287 -0.00177
O11 -0.00556 0.00377 -0.00133
O12 -0.00184 0.00505 0.00640
O13 -0.00345 0.07144 -0.01033
O14 -0.00058 -0.00161 0.00034
O15 0.00256 -0.00143 0.00145
O16 -0.03249 0.11427 0.06457
O17 0.00636 -0.00173 0.00154
O18 -0.00159 -0.00066 0.00058
O19 0.00030 -0.00169 -0.00017
O20 -0.01165 -0.01533 -0.01069
O21 0.03912 0.32887 -0.32325
O22 0.00108 -0.00143 -0.00144
O23 -0.00070 -0.00514 0.00070
O24 0.00496 -0.01064 -0.01165
O25 0.01235 -0.01498 0.00242
O26 -0.00027 -0.00229 -0.00274
O27 -0.00229 0.00266 -0.00384
O28 0.00308 -0.00961 -0.00391
O29 -0.00046 -0.00856 0.00141
O30 0.00032 -0.00082 0.00008
O31 -0.00021 -0.00378 -0.00057
O32 -0.00222 -0.00710 0.00236
O33 0.00337 -0.00643 0.00260
O34 0.00108 -0.00104 0.00122
O35 -0.00265 0.00020 -0.00631
O36 -0.00194 -0.00356 0.00195

P5 moved by -0.00076 -0.01498 0.00000; energy -94700.662754
K1 -0.00038 0.00251 -0.00211
K2 0.00154 0.00637 -0.00793
K3 -0.00693 -0.00958 0.00320
K4 -0.00235 -0.01429 -0.00397
Tl1 -0.01452 0.01627 -0.00681
Tl2 0.00146 0.00333 -0.00171
Tl3 -0.00090 -0.00813 0.00100
Tl4 0.00023 -0.00384 -0.00157
Rb1 -0.00334 0.00238 0.01217
Rb2 0.00086 -0.00196 -0.00044
Rb3 0.00413 -0.00347 0.00619
Rb4 0.00007 -0.00023 0.00052
P1 0.01030 -0.01930 0.00287
P2 -0.00122 0.00295 -0.00204
P3 -0.00075 0.00150 0.00005
P4 0.02913 -0.00062 0.02764
P5 0.28488 1.20187 -0.23159
P6 -0.00217 -0.00382 -0.00094
P7 0.00101 -0.00537 -0.00148
P8 0.00512 -0.08941 -0.05352
P9 0.01970 -0.01754 0.00498
P10 -0.00131 -0.00122 0.00039
P11 0.00098 0.00979 -0.00991
P12 -0.00090 -0.01463 0.00396
O1 -0.00497 0.00585 -0.00471
O2 0.00021 -0.00155 0.00038
O3 0.00322 -0.00098 0.00144
O4 -0.00723 0.00042 -0.00274
O5 -0.28718 -0.62865 -0.00022
O6 0.00066 -0.00125 0.00117
O7 -0.00195 -0.00384 0.00116
O8 -0.00212 -0.00163 -0.00292
O9 -0.00778 0.00843 0.00127
O10 0.00147 -0.00248 0.00057
O11 0.00402 -0.00423 0.00091
O12 0.00009 -0.00631 -0.00764
O13 -0.00142 -0.07203 0.00956
O14 -0.00069 0.00412 0.00265
O15 0.00069 0.00175 -0.00007
O16 0.02878 -0.11304 -0.06008
O17 -0.00632 -0.00017 -0.00180
O18 0.00030 0.00147 0.00024
O19 -0.00109 0.00050 -0.00047
O20 0.01306 0.01601 0.00937
O21 -0.03662 -0.32023 0.30109
O22 0.00117 0.00100 -0.00092
O23 -0.00068 0.00295 -0.00091
O24 -0.00695 0.01097 0.01189
O25 -0.01370 0.01670 -0.00478
O26 -0.00112 -0.00296 0.00085
O27 0.00099 -0.00256 0.00305
O28 -0.00191 0.01092 0.00362
O29 0.00024 0.00879 -0.00209
O30 0.00015 0.00062 0.00005
O31 0.00029 0.00120 0.00092
O32 0.00123 0.00627 -0.00288
O33 -0.00154 0.00696 -0.00424
O34 -0.00023 0.00238 0.00003
O35 0.00174 -0.00192 0.00876
O36 0.00048 0.00297 -0.00148

P5 moved by 0.00145 0.00109 0.01489; energy -94700.664778
K1 0.00080 0.00057 0.00810
K2 -0.00721 0.00975 0.01596
K3 -0.00457 -0.00669 -0.00787
K4 0.00114 0.00554 -0.00159
Tl1 0.01498 0.00077 -0.00964
Tl2 -0.00131 0.00194 0.00399
Tl3 0.00045 0.00344 0.00197
Tl4 -0.00056 0.00049 -0.00024
Rb1 -0.00539 -0.00962 0.00571
Rb2 -0.00013 0.00125 0.00384
Rb3 0.00616 -0.00849 0.00789
Rb4 0.00066 -0.00062 0.00320
P1 0.00270 -0.00200 -0.02117
P2 -0.00212 0.00149 0.01389
P3 -0.00060 -0.00288 0.01202
P4 0.05371 -0.04073 0.03794
P5 -0.07983 0.10952 -0.94325
P6 -0.00093 -0.00246 0.01163
P7 0.00186 0.00048 0.00464
P8 0.01011 0.11167 0.02912
P9 -0.01346 0.00304 -0.01415
P10 -0.00107 0.00280 0.00786
P11 0.00551 0.01024 0.00771
P12 0.00163 0.00360 -0.00395
O1 -0.00069 -0.00168 0.00437
O2 0.00083 -0.00272 -0.00549
O3 0.00013 0.00172 -0.00527
O4 -0.00036 0.01809 0.00844
O5 0.04387 0.07055 0.09871
O6 0.00083 -0.00035 -0.00528
O7 -0.00436 -0.00347 -0.00614
O8 -0.01132 0.00169 0.00029
O9 0.00031 -0.00446 0.01010
O10 0.00375 0.00011 -0.00811
O11 0.00444 0.00326 -0.00717
O12 -0.01006 0.00728 -0.01060
O13 0.08803 -0.00942 0.09878
O14 -0.00051 -0.00010 -0.00239
O15 -0.00012 0.00093 -0.00292
O16 -0.07104 0.06585 0.18945
O17 0.00350 -0.00104 0.00767
O18 -0.00099 0.00044 -0.00451
O19 -0.00082 0.00190 -0.00370
O20 -0.01524 -0.02297 -0.00177
O21 -0.02580 -0.26471 0.48146
O22 0.00283 -0.00108 -0.00768
O23 -0.00047 0.00146 -0.00226
O24 0.00332 -0.01526 -0.01487
O25 0.01077 -0.02259 0.01998
O26 -0.00056 -0.00707 -0.00612
O27 -0.00336 0.00023 -0.00573
O28 0.00171 -0.00103 0.00230
O29 0.00020 0.00068 0.00489
O30 -0.00018 -0.00061 -0.00262
O31 0.00014 -0.00282 -0.00232
O32 -0.00052 -0.00186 0.00208
O33 0.00201 -0.00179 0.00678
O34 0.00184 0.00029 -0.00447
O35 -0.00283 -0.00249 -0.00062
O36 -0.00186 -0.00001 0.00105

P5 moved by -0.00145 -0.00109 -0.01489; energy -94700.664702
K1 -0.00003 -0.00019 -0.00775
K2 0.00746 -0.01005 -0.01624
K3 0.00533 0.00669 0.00698
K4 -0.00078 -0.00439 0.00144
Tl1 -0.01443 0.00033 0.00996
Tl2 0.00011 -0.00271 -0.00343
Tl3 -0.00111 -0.00396 -0.00106
Tl4 0.00031 -0.00018 -0.00017
Rb1 0.00559 0.00929 -0.00460
Rb2 0.00077 -0.00102 -0.00333
Rb3 -0.00624 0.00826 -0.00809
Rb4 -0.00045 0.00097 -0.00416
P1 -0.00055 0.00264 0.02080
P2 0.00042 -0.00309 -0.01262
P3 0.00129 0.00433 -0.01482
P4 -0.05006 0.04117 -0.03595
P5 0.07498 -0.15233 0.96133
P6 -0.00138 0.00109 -0.01258
P7 -0.00040 0.00034 -0.00732
P8 -0.00714 -0.11135 -0.02698
P9 0.01130 -0.00329 0.01702
P10 -0.00171 -0.00132 -0.00908
P11 -0.00567 -0.00671 -0.00843
P12 0.00151 -0.00240 0.00382
O1 -0.00176 0.00071 -0.00509
O2 -0.00066 0.00341 0.00768
O3 0.00361 -0.00386 0.00825
O4 0.00165 -0.01677 -0.00845
O5 -0.04179 -0.06700 -0.09682
O6 0.00012 0.00037 0.00627
O7 0.00469 0.00512 0.00684
O8 0.01032 -0.00186 -0.00156
O9 -0.00179 0.00528 -0.00911
O10 -0.00087 0.00026 0.00692
O11 -0.00597 -0.00383 0.00676
O12 0.00813 -0.00834 0.00931
O13 -0.08622 0.00829 -0.09838
O14 -0.00076 0.00261 0.00536
O15 0.00334 -0.00057 0.00426
O16 0.06236 -0.05725 -0.17771
O17 -0.00352 -0.00090 -0.00791
O18 -0.00030 0.00036 0.00533
O19 0.00001 -0.00312 0.00306
O20 0.01653 0.02353 0.00071
O21 0.03111 0.29551 -0.51456
O22 -0.00058 0.00064 0.00534
O23 -0.00091 -0.00359 0.00196
O24 -0.00531 0.01545 0.01521
O25 -0.01218 0.02424 -0.02220
O26 -0.00083 0.00190 0.00427
O27 0.00208 -0.00013 0.00498
O28 -0.00057 0.00238 -0.00256
O29 -0.00038 -0.00044 -0.00558
O30 0.00065 0.00044 0.00274
O31 -0.00005 0.00030 0.00264
O32 -0.00049 0.00104 -0.00257
O33 -0.00021 0.00234 -0.00843
O34 -0.00099 0.00109 0.00574
O35 0.00196 0.00085 0.00308
O36 0.00040 -0.00057 -0.00054

P6 moved by 0.01500 -0.00001 0.00000; energy -94700.662461
K1 -0.00097 0.01314 0.00523
K2 -0.00145 -0.00143 0.00026
K3 -0.00028 0.00060 0.00116
K4 0.00002 0.00054 -0.00052
Tl1 0.00145 -0.00018 0.00019
Tl2 0.00297 -0.00590 -0.00644
Tl3 -0.00935 0.00122 0.00264
Tl4 0.00187 0.00213 0.00010
Rb1 0.00104 -0.00010 0.00142
Rb2 0.02738 -0.00206 0.00211
Rb3 0.00410 0.00237 -0.01442
Rb4 -0.00054 0.00223 -0.00081
P1 0.00036 -0.00016 -0.00025
P2 0.00451 -0.01473 -0.00176
P3 0.06080 -0.03136 0.04325
P4 -0.00167 0.00073 0.00267
P5 -0.00165 0.00167 0.00045
P6 -1.23484 -0.03863 0.21112
P7 -0.02023 -0.00504 0.00437
P8 -0.00207 0.00033 0.00787
P9 0.00190 0.00070 -0.00005
P10 0.00548 -0.00888 -0.00356
P11 0.00743 0.00430 -0.00220
P12 0.00249 0.00007 -0.00084
O1 -0.00081 -0.00056 0.00026
O2 -0.00768 0.01018 0.00325
O3 0.09765 -0.03592 0.04921
O4 0.00115 0.00039 -0.00042
O5 -0.00034 -0.00072 0.00018
O6 0.00114 0.00449 0.00154
O7 -0.00255 -0.00356 0.00288
O8 0.00102 0.00161 -0.00050
O9 -0.00059 0.00047 0.00029
O10 -0.00226 0.00197 0.00068
O11 -0.00560 0.00462 -0.00617
O12 0.00091 -0.00142 -0.00249
O13 -0.00040 -0.00067 0.00007
O14 0.08555 0.04719 0.00527
O15 0.01333 0.00364 0.00223
O16 0.00017 -0.00204 -0.00191
O17 -0.00149 -0.00204 0.00157
O18 0.68141 0.10131 0.01283
O19 -0.01587 -0.00215 -0.00738
O20 0.00290 0.00064 -0.00142
O21 0.00208 -0.00028 -0.00009
O22 0.31477 -0.05123 -0.30059
O23 0.00566 -0.00084 -0.00353
O24 -0.00355 -0.00146 -0.00650
O25 -0.00119 0.00150 -0.00273
O26 -0.00233 -0.00112 0.00057
O27 -0.00474 0.00291 -0.00206
O28 -0.00002 0.00094 0.00078
O29 -0.00005 0.00053 -0.00079
O30 -0.00328 0.00077 0.00116
O31 -0.00003 -0.00396 -0.00270
O32 0.00019 -0.00059 -0.00006
O33 -0.00030 0.00059 0.00040
O34 -0.00007 0.00627 -0.00019
O35 -0.00229 -0.00227 0.00296
O36 -0.00134 -0.00073 0.00138

P6 moved by -0.01500 0.00001 0.00000; energy -94700.662153
K1 0.00178 -0.01284 -0.00492
K2 0.00155 0.00125 -0.00032
K3 0.00104 -0.00056 -0.00206
K4 0.00034 0.00066 0.00037
Tl1 -0.00091 0.00119 -0.00001
Tl2 -0.00423 0.00513 0.00702
Tl3 0.00870 -0.00184 -0.00155
Tl4 -0.00214 -0.00175 -0.00050
Rb1 -0.00071 -0.00012 -0.00042
Rb2 -0.02658 0.00231 -0.00170
Rb3 -0.00417 -0.00269 0.01431
Rb4 0.00072 -0.00186 -0.00015
P1 0.00181 0.00074 -0.00016
P2 -0.00631 0.01293 0.00299
P3 -0.06045 0.03205 -0.04530
P4 0.00460 0.00003 -0.00010
P5 -0.00040 -0.00043 0.00003
P6 1.30111 0.05890 -0.19063
P7 0.02208 0.00574 -0.00713
P8 0.00558 -0.00086 -0.00603
P9 -0.00403 -0.00091 0.00299
P10 -0.00821 0.01050 0.00231
P11 -0.00753 -0.00070 0.00151
P12 0.00069 0.00114 0.00069
O1 -0.00165 -0.00041 -0.00097
O2 0.00795 -0.00938 -0.00109
O3 -0.09427 0.03247 -0.04474
O4 0.00012 0.00107 0.00031
O5 0.00012 0.00002 0.00047
O6 -0.00011 -0.00445 -0.00056
O7 0.00281 0.00519 -0.00222
O8 -0.00222 -0.00173 -0.00102
O9 -0.00088 0.00036 0.00076
O10 0.00514 -0.00156 -0.00184
O11 0.00433 -0.00519 0.00592
O12 -0.00261 0.00026 0.00109
O13 -0.00208 -0.00004 0.00006
O14 -0.08801 -0.04586 -0.00290
O15 -0.01019 -0.00337 -0.00090
O16 -0.00074 0.00061 0.00116
O17 0.00147 0.00009 -0.00185
O18 -0.75714 -0.11550 -0.01538
O19 0.01516 0.00113 0.00652
O20 -0.00165 0.00001 0.00029
O21 -0.00079 0.00123 -0.00094
O22 -0.30552 0.04728 0.27846
O23 -0.00712 -0.00130 0.00338
O24 0.00150 0.00152 0.00664
O25 -0.00030 0.00020 0.00046
O26 0.00092 -0.00412 -0.00243
O27 0.00345 -0.00278 0.00129
O28 0.00116 0.00040 -0.00105
O29 -0.00012 -0.00027 0.00007
O30 0.00373 -0.00099 -0.00104
O31 0.00013 0.00160 0.00313
O32 -0.00124 -0.00023 -0.00043
O33 0.00209 -0.00005 -0.00207
O34 0.00088 -0.00493 0.00149
O35 0.00137 0.00060 -0.00050
O36 -0.00011 0.00014 -0.00084

P6 moved by 0.00076 0.01498 0.00000; energy -94700.666934
K1 0.00846 0.01373 0.00636
K2 0.00102 0.00805 -0.00162
K3 0.00171 -0.00441 -0.00108
K4 -0.00090 0.00262 0.00336
Tl1 -0.00079 0.00363 -0.00178
Tl2 -0.00175 0.00136 0.00492
Tl3 -0.00002 -0.00596 -0.00343
Tl4 0.00508 -0.00118 0.00526
Rb1 -0.00015 0.00205 -0.00051
Rb2 0.00367 -0.00712 -0.00057
Rb3 0.00213 -0.00622 -0.00597
Rb4 0.00336 0.01062 -0.00678
P1 0.00165 0.00279 0.00263
P2 -0.00966 0.02147 0.00296
P3 -0.08751 0.00594 -0.03234
P4 0.00232 0.00398 0.00038
P5 -0.00125 0.00381 -0.00176
P6 -0.11866 -0.65005 -0.07253
P7 -0.05588 0.09201 0.11237
P8 0.00103 -0.00116 0.00621
P9 -0.00135 -0.00535 0.00423
P10 -0.01651 0.02308 -0.01238
P11 -0.00637 0.02040 0.00148
P12 0.00177 -0.00193 -0.00040
O1 -0.00180 -0.00057 -0.00086
O2 0.01303 -0.01303 -0.00411
O3 -0.00441 0.11926 -0.07226
O4 0.00076 -0.00146 -0.00156
O5 0.00016 -0.00244 0.00069
O6 0.00429 -0.01144 -0.00072
O7 -0.00172 -0.00735 0.00198
O8 -0.00125 -0.00169 -0.00015
O9 -0.00130 -0.00186 -0.00102
O10 0.00366 -0.00469 -0.00381
O11 0.01258 -0.00993 0.01435
O12 -0.00062 -0.00334 -0.00038
O13 -0.00046 -0.00165 0.00125
O14 0.05956 0.24523 0.04720
O15 0.03354 -0.01689 0.00255
O16 -0.00010 -0.00146 -0.00062
O17 0.00083 0.00136 -0.00100
O18 0.14445 0.11612 0.01058
O19 0.01762 0.02119 0.00171
O20 0.00083 0.00198 -0.00201
O21 0.00026 -0.00081 0.00177
O22 -0.03348 0.09441 0.05192
O23 0.00855 0.00462 -0.03711
O24 -0.00096 0.00059 -0.00320
O25 -0.00188 0.00281 -0.00371
O26 0.00154 -0.01637 -0.00504
O27 0.00541 -0.00797 0.00375
O28 0.00058 0.00297 -0.00031
O29 -0.00086 -0.00090 -0.00216
O30 0.00440 -0.00242 0.00176
O31 -0.00237 -0.02965 -0.01521
O32 -0.00078 0.00024 -0.00048
O33 0.00138 0.00421 -0.00346
O34 0.00726 -0.00491 0.00741
O35 0.00085 -0.00814 0.00177
O36 -0.00102 0.00183 0.00144

P6 moved by -0.00076 -0.01498 0.00000; energy -94700.667114
K1 -0.00786 -0.01357 -0.00617
K2 -0.00090 -0.00825 0.00160
K3 -0.00093 0.00443 0.00016
K4 0.00125 -0.00141 -0.00351
Tl1 0.00133 -0.00260 0.00193
Tl2 0.00053 -0.00208 -0.00433
Tl3 -0.00062 0.00533 0.00446
Tl4 -0.00536 0.00148 -0.00568
Rb1 0.00047 -0.00228 0.00150
Rb2 -0.00305 0.00733 0.00108
Rb3 -0.00218 0.00597 0.00575
Rb4 -0.00313 -0.01022 0.00581
P1 0.00055 -0.00222 -0.00305
P2 0.00817 -0.02303 -0.00163
P3 0.08795 -0.00447 0.02982
P4 0.00063 -0.00323 0.00214
P5 -0.00081 -0.00256 0.00221
P6 0.10770 0.61752 0.04768
P7 0.05764 -0.08974 -0.11422
P8 0.00243 0.00065 -0.00435
P9 -0.00078 0.00517 -0.00130
P10 0.01361 -0.02146 0.01113
P11 0.00625 -0.01681 -0.00213
P12 0.00139 0.00312 0.00031
O1 -0.00067 -0.00039 0.00014
O2 -0.01283 0.01360 0.00623
O3 0.01161 -0.12471 0.08234
O4 0.00051 0.00294 0.00148
O5 -0.00038 0.00173 -0.00003
O6 -0.00348 0.01154 0.00168
O7 0.00202 0.00899 -0.00135
O8 0.00005 0.00158 -0.00135
O9 -0.00017 0.00270 0.00208
O10 -0.00081 0.00505 0.00264
O11 -0.01387 0.00919 -0.01452
O12 -0.00109 0.00220 -0.00098
O13 -0.00201 0.00093 -0.00109
O14 -0.05503 -0.21480 -0.03286
O15 -0.03021 0.01712 -0.00122
O16 -0.00047 0.00002 -0.00013
O17 -0.00084 -0.00332 0.00074
O18 -0.14404 -0.11218 -0.00951
O19 -0.01840 -0.02228 -0.00235
O20 0.00045 -0.00133 0.00091
O21 0.00103 0.00174 -0.00278
O22 0.03310 -0.09286 -0.05028
O23 -0.00991 -0.00687 0.03670
O24 -0.00107 -0.00057 0.00330
O25 0.00041 -0.00112 0.00145
O26 -0.00292 0.01114 0.00315
O27 -0.00673 0.00806 -0.00454
O28 0.00056 -0.00164 0.00003
O29 0.00069 0.00116 0.00144
O30 -0.00390 0.00225 -0.00164
O31 0.00240 0.02746 0.01575
O32 -0.00025 -0.00105 -0.00003
O33 0.00042 -0.00367 0.00180
O34 -0.00631 0.00624 -0.00610
O35 -0.00175 0.00649 0.00067
O36 -0.00043 -0.00239 -0.00094

P6 moved by 0.00145 0.00109 0.01489; energy -94700.664892
K1 0.00488 0.01012 -0.00443
K2 -0.00053 -0.00372 0.00230
K3 0.00114 0.00077 0.00855
K4 -0.00010 0.00125 0.00469
Tl1 0.00140 -0.00100 0.00604
Tl2 -0.00708 0.01207 0.01216
Tl3 0.00834 -0.01434 0.02394
Tl4 0.00289 0.00464 0.00366
Rb1 0.00027 -0.00081 -0.00020
Rb2 -0.00169 -0.00287 -0.00628
Rb3 -0.00910 -0.00276 0.00551
Rb4 0.00056 -0.00055 -0.00654
P1 0.00050 -0.00516 0.00986
P2 -0.00181 -0.01286 -0.01597
P3 0.11126 -0.03425 0.02913
P4 0.00409 -0.00148 0.00445
P5 -0.00057 0.00138 0.01213
P6 0.05140 -0.11465 -0.92365
P7 -0.02002 0.06253 0.03693
P8 0.00780 0.00498 0.01264
P9 -0.00090 -0.00101 0.01492
P10 -0.00480 0.00366 -0.02018
P11 0.00052 0.00035 -0.00249
P12 0.00211 0.00038 0.00995
O1 -0.00391 0.00175 -0.00580
O2 -0.01832 0.01893 0.02232
O3 0.04050 -0.09026 0.19523
O4 0.00105 0.00218 -0.00384
O5 -0.00123 -0.00039 -0.00288
O6 0.00155 0.00259 0.00840
O7 0.00060 0.00208 0.00221
O8 -0.00154 -0.00295 -0.00394
O9 -0.00026 0.00307 -0.00570
O10 -0.00077 0.00123 0.00812
O11 -0.01429 0.01101 -0.01724
O12 -0.00069 -0.00174 -0.00122
O13 -0.00345 0.00072 -0.00405
O14 0.02075 0.08607 0.09587
O15 0.01733 -0.00768 0.00839
O16 -0.00034 -0.00588 -0.00673
O17 0.00003 -0.00048 -0.00699
O18 0.09384 0.02644 0.10104
O19 -0.02753 -0.00817 -0.00177
O20 -0.00290 -0.00280 -0.00641
O21 0.00165 0.00262 -0.00734
O22 -0.25132 0.06893 0.44972
O23 0.00332 -0.01217 -0.01144
O24 -0.00077 -0.00188 -0.00406
O25 -0.00400 0.00206 -0.00704
O26 -0.00061 -0.00199 0.00308
O27 -0.00061 0.00164 0.00237
O28 0.00154 -0.00149 -0.00609
O29 0.00192 0.00252 -0.00894
O30 0.00104 0.00071 0.00536
O31 -0.00237 -0.01130 -0.00275
O32 -0.00357 0.00094 -0.00399
O33 0.00131 0.00242 -0.00856
O34 -0.00043 0.00376 0.01064
O35 -0.00061 -0.00231 0.00080
O36 0.00244 0.00313 -0.00392

P6 moved by -0.00145 -0.00109 -0.01489; energy -94700.664850
K1 -0.00411 -0.00983 0.00481
K2 0.00064 0.00352 -0.00237
K3 -0.00034 -0.00074 -0.00943
K4 0.00045 -0.00003 -0.00486
Tl1 -0.00085 0.00202 -0.00588
Tl2 0.00587 -0.01280 -0.01146
Tl3 -0.00902 0.01394 -0.02315
Tl4 -0.00315 -0.00429 -0.00413
Rb1 0.00005 0.00060 0.00122
Rb2 0.00226 0.00313 0.00682
Rb3 0.00887 0.00240 -0.00561
Rb4 -0.00036 0.00088 0.00562
P1 0.00175 0.00584 -0.01030
P2 0.00004 0.01120 0.01721
P3 -0.10998 0.03488 -0.03164
P4 -0.00112 0.00229 -0.00184
P5 -0.00148 -0.00017 -0.01165
P6 -0.09513 0.12634 0.93810
P7 0.02143 -0.06095 -0.04029
P8 -0.00441 -0.00555 -0.01080
P9 -0.00126 0.00081 -0.01200
P10 0.00207 -0.00221 0.01901
P11 -0.00062 0.00324 0.00175
P12 0.00102 0.00081 -0.01003
O1 0.00145 -0.00273 0.00508
O2 0.01846 -0.01814 -0.02008
O3 -0.02993 0.07683 -0.17924
O4 0.00021 -0.00078 0.00374
O5 0.00102 -0.00032 0.00354
O6 -0.00057 -0.00256 -0.00741
O7 -0.00033 -0.00045 -0.00153
O8 0.00032 0.00281 0.00241
O9 -0.00123 -0.00226 0.00677
O10 0.00366 -0.00085 -0.00932
O11 0.01294 -0.01159 0.01712
O12 -0.00102 0.00058 -0.00021
O13 0.00096 -0.00143 0.00418
O14 -0.02103 -0.07967 -0.09268
O15 -0.01422 0.00809 -0.00695
O16 -0.00021 0.00447 0.00598
O17 -0.00003 -0.00146 0.00671
O18 -0.09058 -0.02492 -0.09862
O19 0.02664 0.00700 0.00117
O20 0.00420 0.00350 0.00532
O21 -0.00036 -0.00166 0.00631
O22 0.28234 -0.07580 -0.48284
O23 -0.00468 0.00976 0.01130
O24 -0.00122 0.00193 0.00416
O25 0.00255 -0.00037 0.00478
O26 -0.00079 -0.00319 -0.00493
O27 -0.00068 -0.00153 -0.00313
O28 -0.00040 0.00283 0.00581
O29 -0.00215 -0.00233 0.00830
O30 -0.00058 -0.00088 -0.00523
O31 0.00247 0.00893 0.00332
O32 0.00259 -0.00177 0.00349
O33 0.00051 -0.00188 0.00691
O34 0.00128 -0.00239 -0.00943
O35 -0.00030 0.00064 0.00168
O36 -0.00391 -0.00371 0.00439

P7 moved by 0.01500 -0.00001 0.00000; energy -94700.666645
K1 -0.00091 -0.00170 0.00036
K2 -0.00008 0.00469 0.00141
K3 0.00072 -0.00079 0.00149
K4 -0.00253 -0.00123 -0.00453
Tl1 0.00145 -0.00023 -0.00032
Tl2 0.00006 -0.00146 -0.00075
Tl3 -0.00292 0.00258 0.00082
Tl4 0.03620 0.00005 0.00165
Rb1 0.00115 -0.00152 0.00287
Rb2 0.00529 0.00385 0.00195
Rb3 0.00089 0.00707 -0.00282
Rb4 0.00124 0.00423 -0.00890
P1 0.00168 -0.00070 0.00364
P2 0.00599 -0.00725 0.00120
P3 0.00990 -0.00722 0.00090
P4 0.00091 0.00095 0.00236
P5 -0.00151 0.00035 0.00143
P6 -0.02221 -0.05624 -0.01517
P7 -0.68528 -0.21789 0.00426
P8 0.00180 -0.00060 0.00113
P9 -0.00119 0.00065 0.00151
P10 0.06563 -0.08713 0.10950
P11 0.00711 -0.01749 -0.01550
P12 0.00358 0.00076 0.00114
O1 -0.00241 0.00008 -0.00147
O2 -0.00222 0.00445 0.00304
O3 -0.00268 0.01111 -0.00289
O4 0.00097 0.00021 -0.00131
O5 0.00029 -0.00010 -0.00033
O6 -0.00232 0.00005 0.00137
O7 0.00221 0.00620 0.00283
O8 -0.00072 0.00021 -0.00077
O9 -0.00210 0.00066 -0.00203
O10 -0.00115 0.00265 -0.00050
O11 -0.00250 0.00141 -0.00224
O12 0.00041 -0.00033 -0.00117
O13 -0.00134 -0.00035 -0.00037
O14 0.09582 -0.01471 -0.05424
O15 0.22561 0.00351 0.02712
O16 -0.00019 -0.00055 -0.00080
O17 -0.00019 -0.00115 0.00009
O18 0.01865 0.00722 0.00006
O19 -0.00639 0.00184 -0.00093
O20 0.00059 -0.00006 -0.00070
O21 0.00131 0.00040 -0.00103
O22 -0.00234 0.01054 0.00926
O23 0.08405 0.01373 -0.01679
O24 -0.00103 -0.00009 -0.00014
O25 -0.00085 0.00096 -0.00150
O26 -0.00231 0.03402 0.00141
O27 -0.00712 0.00456 -0.00147
O28 0.00031 0.00037 -0.00017
O29 -0.00005 0.00060 -0.00154
O30 -0.03273 0.00824 -0.01103
O31 0.21460 0.26740 -0.00178
O32 -0.00139 -0.00096 -0.00094
O33 0.00000 0.00097 -0.00147
O34 0.00572 0.00893 -0.03510
O35 -0.00375 0.00454 0.00761
O36 -0.00179 -0.00025 0.00025

P7 moved by -0.01500 0.00001 0.00000; energy -94700.666476
K1 0.00169 0.00206 -0.00004
K2 0.00016 -0.00489 -0.00147
K3 0.00003 0.00083 -0.00240
K4 0.00296 0.00243 0.00435
Tl1 -0.00090 0.00125 0.00050
Tl2 -0.00129 0.00070 0.00137
Tl3 0.00228 -0.00313 0.00012
Tl4 -0.03626 0.00030 -0.00205
Rb1 -0.00084 0.00130 -0.00187
Rb2 -0.00468 -0.00363 -0.00146
Rb3 -0.00094 -0.00744 0.00263
Rb4 -0.00109 -0.00387 0.00794
P1 0.00049 0.00126 -0.00402
P2 -0.00779 0.00564 0.00004
P3 -0.00944 0.00851 -0.00378
P4 0.00204 -0.00017 0.00022
P5 -0.00055 0.00089 -0.00098
P6 0.02017 0.05539 0.01432
P7 0.71608 0.19902 0.01242
P8 0.00166 0.00006 0.00073
P9 -0.00094 -0.00088 0.00148
P10 -0.06972 0.08909 -0.11147
P11 -0.00722 0.02124 0.01481
P12 -0.00041 0.00045 -0.00122
O1 -0.00006 -0.00104 0.00073
O2 0.00242 -0.00373 -0.00081
O3 0.00654 -0.01338 0.00595
O4 0.00030 0.00124 0.00120
O5 -0.00052 -0.00060 0.00099
O6 0.00333 -0.00001 -0.00040
O7 -0.00197 -0.00463 -0.00216
O8 -0.00048 -0.00033 -0.00076
O9 0.00067 0.00015 0.00304
O10 0.00405 -0.00228 -0.00068
O11 0.00103 -0.00192 0.00186
O12 -0.00212 -0.00083 -0.00024
O13 -0.00113 -0.00037 0.00051
O14 -0.09726 0.01553 0.05449
O15 -0.25142 0.00125 -0.03624
O16 -0.00038 -0.00088 0.00006
O17 0.00019 -0.00079 -0.00038
O18 -0.02014 -0.00641 0.00079
O19 0.00564 -0.00293 0.00031
O20 0.00068 0.00072 -0.00040
O21 -0.00002 0.00054 0.00003
O22 0.00468 -0.01123 -0.01183
O23 -0.08519 -0.01236 0.01134
O24 -0.00100 0.00013 0.00024
O25 -0.00065 0.00075 -0.00078
O26 0.00096 -0.03941 -0.00326
O27 0.00587 -0.00449 0.00074
O28 0.00083 0.00096 -0.00013
O29 -0.00010 -0.00034 0.00085
O30 0.03281 -0.00829 0.01096
O31 -0.21357 -0.25688 0.00193
O32 0.00037 0.00014 0.00045
O33 0.00176 -0.00038 -0.00025
O34 -0.00483 -0.00765 0.03656
O35 0.00278 -0.00632 -0.00513
O36 0.00034 -0.00034 0.00023

P7 moved by 0.00076 0.01498 0.00000; energy -94700.662852
K1 0.00071 0.00544 -0.00032
K2 0.00263 0.01473 0.00383
K3 -0.00325 0.00341 -0.00661
K4 -0.00130 -0.00565 0.00871
Tl1 -0.00019 0.00458 0.00139
Tl2 -0.00142 0.00271 0.00156
Tl3 0.00097 -0.00360 0.00403
Tl4 0.01451 -0.01664 0.00796
Rb1 0.00008 0.00023 -0.00081
Rb2 -0.00090 -0.00223 0.00188
Rb3 0.00807 0.00988 -0.00385
Rb4 0.00388 -0.00241 -0.01303
P1 -0.00058 -0.00791 0.00876
P2 0.00126 0.01550 -0.00255
P3 -0.02055 0.01876 -0.00513
P4 0.00226 0.00190 -0.00054
P5 -0.00128 0.00642 -0.00001
P6 -0.00732 0.08759 0.05411
P7 -0.26354 -1.19102 0.23060
P8 0.00225 0.00286 0.00167
P9 0.00016 -0.00184 0.00044
P10 -0.02831 0.00054 -0.02484
P11 -0.00944 0.02076 -0.00165
P12 0.00233 -0.00277 0.00178
O1 -0.00261 0.00188 -0.00330
O2 0.00272 -0.01038 -0.00301
O3 0.01482 -0.01679 0.00529
O4 0.00107 0.00161 -0.00167
O5 -0.00039 -0.00284 -0.00042
O6 -0.00146 -0.00695 0.00259
O7 0.00023 -0.00792 0.00107
O8 -0.00103 -0.00140 -0.00065
O9 -0.00269 0.00159 -0.00665
O10 0.00112 -0.00340 0.00113
O11 0.00166 -0.00719 0.00344
O12 -0.00079 -0.00203 0.00090
O13 -0.00039 -0.00181 0.00104
O14 -0.02748 0.11651 0.06549
O15 0.00135 0.07438 -0.00906
O16 -0.00017 -0.00346 -0.00140
O17 0.00061 -0.00144 -0.00005
O18 -0.01108 -0.01306 -0.00865
O19 0.00697 -0.00147 0.00211
O20 0.00010 -0.00048 -0.00025
O21 0.00075 -0.00365 0.00047
O22 0.00738 -0.01094 -0.01487
O23 0.01880 0.30711 -0.29524
O24 -0.00131 -0.00099 -0.00082
O25 -0.00221 0.00099 -0.00131
O26 0.00766 -0.00218 0.00057
O27 0.00309 -0.00659 0.00387
O28 0.00039 0.00256 0.00052
O29 0.00247 0.00506 -0.00159
O30 0.00077 0.00078 0.00141
O31 0.27874 0.62525 -0.01279
O32 -0.00127 0.00079 -0.00081
O33 -0.00355 0.00476 -0.00267
O34 -0.00066 0.00649 0.00792
O35 0.00594 -0.00826 -0.00007
O36 -0.00066 0.00221 0.00003

P7 moved by -0.00076 -0.01498 0.00000; energy -94700.663059
K1 0.00007 -0.00509 0.00062
K2 -0.00246 -0.01489 -0.00385
K3 0.00407 -0.00335 0.00578
K4 0.00161 0.00681 -0.00881
Tl1 0.00074 -0.00359 -0.00120
Tl2 0.00019 -0.00348 -0.00097
Tl3 -0.00163 0.00310 -0.00310
Tl4 -0.01504 0.01695 -0.00849
Rb1 0.00024 -0.00046 0.00182
Rb2 0.00150 0.00251 -0.00138
Rb3 -0.00831 -0.01029 0.00373
Rb4 -0.00363 0.00272 0.01204
P1 0.00277 0.00844 -0.00923
P2 -0.00296 -0.01720 0.00379
P3 0.02147 -0.01740 0.00231
P4 0.00068 -0.00117 0.00312
P5 -0.00077 -0.00521 0.00054
P6 0.00547 -0.08905 -0.05628
P7 0.22660 1.14964 -0.24705
P8 0.00121 -0.00337 0.00017
P9 -0.00230 0.00171 0.00247
P10 0.02539 0.00029 0.02356
P11 0.00917 -0.01711 0.00096
P12 0.00083 0.00399 -0.00190
O1 0.00015 -0.00284 0.00260
O2 -0.00259 0.01112 0.00525
O3 -0.01118 0.01463 -0.00219
O4 0.00019 -0.00012 0.00160
O5 0.00017 0.00216 0.00106
O6 0.00241 0.00699 -0.00160
O7 0.00007 0.00958 -0.00041
O8 -0.00017 0.00129 -0.00087
O9 0.00121 -0.00071 0.00772
O10 0.00176 0.00379 -0.00229
O11 -0.00321 0.00666 -0.00384
O12 -0.00091 0.00089 -0.00230
O13 -0.00210 0.00111 -0.00092
O14 0.02923 -0.11684 -0.06818
O15 0.00428 -0.07418 0.01124
O16 -0.00039 0.00202 0.00064
O17 -0.00063 -0.00055 -0.00021
O18 0.00965 0.01381 0.00965
O19 -0.00783 0.00018 -0.00274
O20 0.00118 0.00114 -0.00086
O21 0.00054 0.00462 -0.00153
O22 -0.00512 0.01021 0.01240
O23 -0.02023 -0.31589 0.31483
O24 -0.00071 0.00103 0.00094
O25 0.00076 0.00067 -0.00093
O26 -0.00894 -0.00288 -0.00237
O27 -0.00434 0.00671 -0.00463
O28 0.00074 -0.00125 -0.00079
O29 -0.00264 -0.00480 0.00094
O30 -0.00044 -0.00085 -0.00142
O31 -0.24555 -0.57507 0.01300
O32 0.00026 -0.00161 0.00032
O33 0.00537 -0.00429 0.00106
O34 0.00156 -0.00503 -0.00681
O35 -0.00673 0.00662 0.00251
O36 -0.00081 -0.00279 0.00047

P7 moved by 0.00145 0.00109 0.01489; energy -94700.664622
K1 0.00077 0.00220 0.00090
K2 0.00098 0.00446 -0.00146
K3 0.00602 -0.00806 0.00816
K4 -0.00739 0.01094 0.01639
Tl1 -0.00018 0.00108 0.00049
Tl2 -0.00145 0.00140 0.00519
Tl3 0.00044 -0.00028 0.01171
Tl4 0.01588 0.00113 -0.00971
Rb1 0.00057 -0.00095 0.00361
Rb2 -0.00003 0.00201 0.00329
Rb3 -0.00447 -0.00624 -0.00789
Rb4 -0.00548 -0.00974 0.00527
P1 0.00531 0.00679 0.00768
P2 -0.00148 0.00220 -0.00247
P3 -0.01279 0.00183 -0.01813
P4 0.00257 0.00206 0.00848
P5 0.00027 0.00107 0.00615
P6 0.00243 0.11245 0.03179
P7 -0.08612 0.15618 -0.97050
P8 0.00353 -0.00156 0.01129
P9 -0.00269 -0.00440 0.01399
P10 0.04874 -0.03683 0.03074
P11 0.00114 -0.00097 -0.01920
P12 0.00051 0.00249 0.01150
O1 -0.00381 -0.00030 -0.00518
O2 0.00153 -0.00101 0.00350
O3 0.01413 -0.02427 0.02347
O4 0.00081 -0.00299 -0.00496
O5 -0.00015 -0.00206 -0.00206
O6 0.00086 -0.00130 0.00229
O7 0.00046 0.00185 0.00516
O8 -0.00147 -0.00121 -0.00327
O9 -0.00273 -0.00075 -0.00175
O10 0.00071 0.00050 -0.00011
O11 0.00052 -0.00184 0.00713
O12 0.00001 -0.00059 -0.00464
O13 -0.00310 0.00023 -0.00335
O14 -0.05967 0.06137 0.18562
O15 0.07926 -0.00793 0.09465
O16 -0.00034 -0.00213 -0.00388
O17 0.00035 0.00190 -0.00430
O18 -0.01508 -0.02221 -0.00327
O19 0.00312 0.00004 0.00854
O20 -0.00054 -0.00062 -0.00484
O21 0.00077 0.00272 -0.00262
O22 0.00680 -0.01607 -0.01962
O23 -0.00694 -0.29277 0.52317
O24 -0.00013 -0.00062 -0.00510
O25 -0.00241 0.00351 -0.00724
O26 -0.00128 0.01324 0.00648
O27 -0.00002 -0.00100 0.00391
O28 0.00138 -0.00176 -0.00600
O29 -0.00340 -0.00283 -0.00883
O30 -0.00933 0.00194 0.00246
O31 0.03449 0.05247 0.09542
O32 -0.00061 -0.00052 -0.00565
O33 0.00572 0.00408 -0.00755
O34 -0.00862 0.00759 -0.00861
O35 0.00024 -0.00535 0.00971
O36 0.00134 -0.00054 -0.00601

P7 moved by -0.00145 -0.00109 -0.01489; energy -94700.664738
K1 0.00000 -0.00185 -0.00056
K2 -0.00088 -0.00461 0.00139
K3 -0.00525 0.00805 -0.00908
K4 0.00759 -0.00963 -0.01633
Tl1 0.00073 -0.00005 -0.00034
Tl2 0.00023 -0.00217 -0.00459
Tl3 -0.00109 -0.00028 -0.01080
Tl4 -0.01615 -0.00090 0.00913
Rb1 -0.00026 0.00074 -0.00260
Rb2 0.00065 -0.00178 -0.00276
Rb3 0.00442 0.00601 0.00767
Rb4 0.00581 0.01022 -0.00633
P1 -0.00305 -0.00612 -0.00810
P2 -0.00022 -0.00384 0.00378
P3 0.01351 -0.00034 0.01536
P4 0.00038 -0.00125 -0.00592
P5 -0.00232 0.00021 -0.00573
P6 -0.00425 -0.11467 -0.03311
P7 0.08715 -0.10936 0.94860
P8 -0.00009 0.00102 -0.00945
P9 0.00056 0.00418 -0.01111
P10 -0.05212 0.03867 -0.03129
P11 -0.00120 0.00451 0.01842
P12 0.00262 -0.00132 -0.01161
O1 0.00133 -0.00067 0.00446
O2 -0.00137 0.00171 -0.00131
O3 -0.01045 0.02220 -0.02054
O4 0.00045 0.00440 0.00485
O5 -0.00007 0.00132 0.00272
O6 0.00010 0.00133 -0.00133
O7 -0.00019 -0.00023 -0.00450
O8 0.00027 0.00108 0.00176
O9 0.00122 0.00155 0.00282
O10 0.00217 -0.00013 -0.00109
O11 -0.00204 0.00127 -0.00752
O12 -0.00172 -0.00058 0.00324
O13 0.00063 -0.00096 0.00351
O14 0.06639 -0.06982 -0.19646
O15 -0.07918 0.00848 -0.09313
O16 -0.00022 0.00070 0.00314
O17 -0.00035 -0.00385 0.00405
O18 0.01378 0.02313 0.00408
O19 -0.00392 -0.00128 -0.00920
O20 0.00183 0.00130 0.00374
O21 0.00052 -0.00181 0.00164
O22 -0.00454 0.01546 0.01702
O23 0.00376 0.26034 -0.48923
O24 -0.00189 0.00067 0.00520
O25 0.00095 -0.00181 0.00499
O26 -0.00015 -0.01831 -0.00843
O27 -0.00129 0.00111 -0.00468
O28 -0.00025 0.00313 0.00575
O29 0.00315 0.00304 0.00810
O30 0.00960 -0.00207 -0.00257
O31 -0.03684 -0.05968 -0.09595
O32 -0.00038 -0.00030 0.00513
O33 -0.00390 -0.00352 0.00592
O34 0.00970 -0.00633 0.00976
O35 -0.00114 0.00370 -0.00717
O36 -0.00280 -0.00004 0.00651

P8 moved by 0.01500 -0.00001 0.00000; energy -94700.662657
K1 -0.00435 0.00005 0.00373
K2 -0.00015 0.00001 0.00000
K3 0.00393 0.00279 -0.01358
K4 -0.00132 -0.00092 0.00035
Tl1 0.00264 0.00246 0.00061
Tl2 0.03588 -0.00192 0.00201
Tl3 0.00003 0.02409 0.01049
Tl4 0.00109 -0.00071 0.00082
Rb1 -0.00047 0.00275 -0.00050
Rb2 0.00220 -0.00361 -0.00347
Rb3 -0.00055 0.00047 0.00219
Rb4 0.00135 0.00088 0.00078
P1 0.00839 0.00200 -0.00362
P2 0.00077 -0.00057 -0.00006
P3 0.00257 0.00072 -0.00208
P4 0.00796 -0.00556 -0.00125
P5 -0.02911 -0.00164 0.01176
P6 -0.00500 -0.00119 0.00608
P7 0.00080 0.00095 0.00042
P8 -1.23489 -0.04571 0.21802
P9 0.07072 -0.03328 0.04321
P10 -0.00401 0.00156 0.00342
P11 -0.00044 0.00272 0.00114
P12 0.00595 -0.01556 -0.00484
O1 -0.00501 0.00238 -0.00131
O2 -0.00077 0.00040 0.00174
O3 0.00158 -0.00047 -0.00006
O4 -0.00168 0.00059 0.00269
O5 0.00001 -0.00553 -0.00394
O6 -0.00045 -0.00015 0.00044
O7 0.00010 0.00020 0.00005
O8 -0.00327 -0.00006 0.00027
O9 -0.00240 -0.00117 0.00250
O10 -0.00089 -0.00019 -0.00057
O11 -0.00167 0.00025 0.00035
O12 -0.00144 0.00365 -0.00073
O13 0.01203 0.00218 0.00247
O14 -0.00006 0.00084 -0.00010
O15 0.00173 0.00033 -0.00068
O16 0.09031 0.04723 0.00160
O17 -0.01847 -0.00386 -0.00430
O18 0.00219 0.00145 -0.00019
O19 -0.00145 -0.00085 0.00002
O20 0.72066 0.08940 -0.03392
O21 0.00868 0.00138 -0.00507
O22 0.00000 0.00029 -0.00571
O23 0.00051 -0.00124 -0.00055
O24 0.26006 -0.04527 -0.27038
O25 0.09368 -0.03660 0.04517
O26 -0.00016 -0.00441 -0.00279
O27 -0.00061 -0.00012 -0.00034
O28 -0.00803 0.01265 0.00386
O29 -0.00261 -0.00330 0.00219
O30 0.00172 0.00038 -0.00092
O31 -0.00039 -0.00150 -0.00046
O32 0.00083 0.00459 0.00217
O33 -0.00639 0.00638 -0.00868
O34 0.00385 -0.00180 -0.00415
O35 -0.00039 -0.00098 0.00038
O36 -0.00585 0.00217 0.00329

P8 moved by -0.01500 0.00001 0.00000; energy -94700.662960
K1 0.00511 0.00029 -0.00337
K2 0.00025 -0.00020 -0.00005
K3 -0.00314 -0.00269 0.01256
K4 0.00167 0.00211 -0.00050
Tl1 -0.00208 -0.00150 -0.00047
Tl2 -0.03744 0.00114 -0.00139
Tl3 -0.00077 -0.02474 -0.00961
Tl4 -0.00134 0.00103 -0.00124
Rb1 0.00082 -0.00299 0.00151
Rb2 -0.00156 0.00389 0.00402
Rb3 0.00047 -0.00075 -0.00239
Rb4 -0.00116 -0.00053 -0.00174
P1 -0.00621 -0.00145 0.00318
P2 -0.00249 -0.00108 0.00138
P3 -0.00189 0.00071 -0.00076
P4 -0.00504 0.00618 0.00386
P5 0.02663 0.00301 -0.01125
P6 0.00264 -0.00018 -0.00704
P7 0.00065 -0.00008 -0.00314
P8 1.16733 0.02603 -0.22667
P9 -0.07259 0.03384 -0.04105
P10 0.00125 -0.00004 -0.00466
P11 0.00035 0.00087 -0.00186
P12 -0.00271 0.01689 0.00477
O1 0.00255 -0.00335 0.00059
O2 0.00093 0.00031 0.00047
O3 0.00219 -0.00167 0.00306
O4 0.00297 0.00093 -0.00278
O5 -0.00023 0.00465 0.00449
O6 0.00143 0.00019 0.00052
O7 0.00017 0.00143 0.00062
O8 0.00208 0.00000 -0.00177
O9 0.00093 0.00203 -0.00143
O10 0.00376 0.00058 -0.00065
O11 0.00017 -0.00079 -0.00072
O12 -0.00024 -0.00476 -0.00068
O13 -0.01442 -0.00281 -0.00230
O14 -0.00120 0.00165 0.00308
O15 0.00151 0.00001 0.00204
O16 -0.08959 -0.04779 -0.00192
O17 0.01838 0.00171 0.00420
O18 -0.00346 -0.00064 0.00104
O19 0.00064 -0.00038 -0.00064
O20 -0.64615 -0.07559 0.03038
O21 -0.00730 -0.00044 0.00396
O22 0.00229 -0.00077 0.00335
O23 -0.00188 -0.00092 0.00029
O24 -0.26494 0.04801 0.28604
O25 -0.09513 0.04016 -0.04965
O26 -0.00125 -0.00079 0.00095
O27 -0.00069 0.00023 -0.00043
O28 0.00908 -0.01140 -0.00409
O29 0.00244 0.00356 -0.00290
O30 -0.00126 -0.00056 0.00105
O31 0.00047 -0.00106 0.00079
O32 -0.00190 -0.00541 -0.00267
O33 0.00795 -0.00578 0.00688
O34 -0.00302 0.00318 0.00544
O35 -0.00053 -0.00068 0.00209
O36 0.00441 -0.00277 -0.00280

P8 moved by 0.00076 0.01498 0.00000; energy -94700.667072
K1 -0.00030 -0.00317 -0.00473
K2 -0.00099 0.00188 0.00335
K3 0.00262 -0.00547 -0.00611
K4 0.00116 0.00857 -0.00157
Tl1 0.00558 -0.00027 0.00525
Tl2 0.00341 -0.01073 0.00006
Tl3 0.00935 0.01508 0.00787
Tl4 -0.00113 0.00300 -0.00219
Rb1 0.00359 0.01024 -0.00556
Rb2 -0.00112 0.00175 0.00458
Rb3 0.00127 -0.00468 -0.00084
Rb4 -0.00022 0.00265 -0.00113
P1 -0.00506 0.01859 0.00057
P2 -0.00114 -0.00305 0.00141
P3 0.00055 -0.00413 0.00213
P4 -0.01588 0.02360 -0.01011
P5 -0.06282 0.09207 0.11165
P6 -0.00077 -0.00166 0.00517
P7 0.00041 0.00358 -0.00275
P8 -0.08962 -0.62315 -0.04422
P9 -0.08866 0.01236 -0.02749
P10 -0.00087 0.00481 -0.00068
P11 0.00076 0.00399 0.00259
P12 -0.00475 0.02233 0.00055
O1 0.00454 -0.00823 0.00382
O2 0.00012 0.00231 0.00067
O3 0.00040 0.00095 -0.00152
O4 0.00301 -0.01334 -0.00369
O5 -0.00185 -0.02912 -0.01516
O6 0.00078 0.00070 0.00016
O7 -0.00080 0.00013 -0.00115
O8 0.00481 -0.00073 0.00197
O9 0.00055 -0.00715 0.00138
O10 0.00064 0.00283 -0.00080
O11 -0.00012 0.00355 -0.00313
O12 0.00706 -0.00718 0.00506
O13 0.03096 -0.01684 0.00358
O14 -0.00070 0.00038 0.00102
O15 0.00242 -0.00115 0.00157
O16 0.06088 0.22055 0.03466
O17 0.01976 0.01837 0.00181
O18 -0.00115 0.00100 -0.00168
O19 0.00008 0.00147 -0.00100
O20 0.12830 0.10236 -0.00222
O21 0.01173 0.00623 -0.03631
O22 0.00069 0.00118 -0.00420
O23 -0.00102 -0.00218 0.00196
O24 -0.03203 0.09341 0.05607
O25 -0.01900 0.12573 -0.08317
O26 -0.00074 -0.00534 -0.00248
O27 -0.00120 0.00007 -0.00132
O28 0.01308 -0.01320 -0.00569
O29 -0.00167 -0.00793 0.00157
O30 -0.00018 -0.00146 0.00048
O31 0.00037 -0.00337 0.00047
O32 0.00148 -0.01087 -0.00103
O33 0.01354 -0.01010 0.01302
O34 0.00129 -0.00254 0.00008
O35 -0.00098 -0.00305 -0.00058
O36 -0.00046 -0.00563 -0.00207

P8 moved by -0.00076 -0.01498 0.00000; energy -94700.666919
K1 0.00109 0.00358 0.00505
K2 0.00110 -0.00208 -0.00342
K3 -0.00187 0.00547 0.00522
K4 -0.00082 -0.00737 0.00138
Tl1 -0.00500 0.00131 -0.00508
Tl2 -0.00459 0.01001 0.00049
Tl3 -0.00991 -0.01552 -0.00684
Tl4 0.00090 -0.00270 0.00178
Rb1 -0.00329 -0.01049 0.00658
Rb2 0.00175 -0.00154 -0.00405
Rb3 -0.00136 0.00441 0.00066
Rb4 0.00043 -0.00227 0.00019
P1 0.00728 -0.01799 -0.00106
P2 -0.00057 0.00142 -0.00017
P3 0.00015 0.00554 -0.00498
P4 0.01899 -0.02291 0.01272
P5 0.06047 -0.09223 -0.11212
P6 -0.00157 0.00026 -0.00611
P7 0.00106 -0.00273 0.00006
P8 0.10429 0.65371 0.07019
P9 0.08675 -0.01264 0.03004
P10 -0.00191 -0.00328 -0.00048
P11 -0.00088 -0.00038 -0.00330
P12 0.00773 -0.02121 -0.00073
O1 -0.00698 0.00727 -0.00451
O2 0.00004 -0.00160 0.00155
O3 0.00335 -0.00307 0.00450
O4 -0.00176 0.01481 0.00363
O5 0.00171 0.02805 0.01560
O6 0.00019 -0.00067 0.00082
O7 0.00107 0.00149 0.00182
O8 -0.00607 0.00058 -0.00349
O9 -0.00204 0.00798 -0.00029
O10 0.00224 -0.00249 -0.00036
O11 -0.00140 -0.00410 0.00275
O12 -0.00888 0.00606 -0.00650
O13 -0.03353 0.01622 -0.00342
O14 -0.00056 0.00213 0.00196
O15 0.00081 0.00149 -0.00024
O16 -0.06830 -0.25010 -0.04661
O17 -0.01981 -0.02043 -0.00207
O18 -0.00013 -0.00017 0.00251
O19 -0.00089 -0.00269 0.00036
O20 -0.12921 -0.10470 0.00097
O21 -0.01046 -0.00522 0.03545
O22 0.00156 -0.00157 0.00184
O23 -0.00036 0.00003 -0.00223
O24 0.03226 -0.09550 -0.06020
O25 0.01348 -0.12042 0.07370
O26 -0.00066 0.00011 0.00061
O27 -0.00008 0.00003 0.00056
O28 -0.01198 0.01468 0.00552
O29 0.00147 0.00817 -0.00223
O30 0.00065 0.00127 -0.00038
O31 -0.00029 0.00082 -0.00015
O32 -0.00240 0.01001 0.00055
O33 -0.01197 0.01086 -0.01488
O34 -0.00042 0.00388 0.00113
O35 0.00007 0.00139 0.00306
O36 -0.00101 0.00506 0.00258

P8 moved by 0.00145 0.00109 0.01489; energy -94700.664616
K1 0.00514 -0.00895 0.01445
K2 -0.00051 0.00072 0.00372
K3 -0.00805 -0.00244 0.00381
K4 -0.00058 -0.00247 0.00152
Tl1 0.00326 0.00422 0.00241
Tl2 -0.01303 -0.00620 -0.01065
Tl3 0.00581 0.01299 -0.00509
Tl4 0.00109 -0.00121 0.00451
Rb1 0.00037 -0.00115 -0.00457
Rb2 -0.00449 0.00868 0.00806
Rb3 0.00089 0.00039 0.00824
Rb4 0.00033 -0.00025 -0.00013
P1 0.00316 0.00051 -0.00435
P2 -0.00207 -0.00127 0.01217
P3 0.00124 0.00137 0.01107
P4 -0.00335 0.00320 -0.01878
P5 -0.02265 0.06221 0.03520
P6 0.00548 0.00411 0.01122
P7 0.00091 0.00147 0.00899
P8 0.12554 -0.12485 -0.97473
P9 0.10462 -0.03382 0.02686
P10 -0.00094 0.00054 0.00367
P11 0.00166 -0.00062 0.00814
P12 0.00072 -0.01072 -0.01500
O1 -0.00150 0.00098 0.00219
O2 0.00130 -0.00184 -0.00492
O3 -0.00146 0.00023 -0.00448
O4 0.00055 0.00081 0.00495
O5 -0.00222 -0.00984 -0.00221
O6 0.00029 0.00090 -0.00323
O7 -0.00006 0.00113 -0.00441
O8 0.00056 0.00297 0.00533
O9 -0.00120 -0.00179 0.00147
O10 0.00576 0.00363 -0.00628
O11 -0.00047 0.00123 -0.00676
O12 -0.00172 0.00373 0.00833
O13 0.01507 -0.00817 0.00891
O14 -0.00104 -0.00387 -0.00452
O15 0.00017 0.00078 -0.00285
O16 0.02249 0.08320 0.09651
O17 -0.02790 -0.00895 0.00142
O18 -0.00496 -0.00275 -0.00681
O19 -0.00115 -0.00136 -0.00502
O20 0.04854 0.01307 0.09337
O21 0.00503 -0.01056 -0.01050
O22 0.00111 -0.00230 -0.00503
O23 0.00023 0.00081 -0.00589
O24 -0.26236 0.07937 0.54096
O25 0.03739 -0.07763 0.17658
O26 -0.00059 -0.00266 -0.00407
O27 -0.00330 0.00211 -0.00597
O28 -0.01683 0.01902 0.02026
O29 -0.00070 0.00020 0.00380
O30 0.00055 -0.00095 -0.00270
O31 -0.00089 -0.00144 -0.00265
O32 0.00036 0.00245 0.00673
O33 -0.01239 0.01053 -0.01610
O34 0.00133 -0.00065 -0.00115
O35 -0.00044 0.00056 -0.00352
O36 -0.00416 0.00063 0.00745

P8 moved by -0.00145 -0.00109 -0.01489; energy -94700.664695
K1 -0.00431 0.00915 -0.01394
K2 0.00063 -0.00093 -0.00378
K3 0.00898 0.00255 -0.00482
K4 0.00092 0.00369 -0.00167
Tl1 -0.00271 -0.00323 -0.00220
Tl2 0.01205 0.00547 0.01121
Tl3 -0.00653 -0.01353 0.00593
Tl4 -0.00134 0.00153 -0.00493
Rb1 -0.00005 0.00095 0.00555
Rb2 0.00507 -0.00841 -0.00753
Rb3 -0.00099 -0.00067 -0.00848
Rb4 -0.00012 0.00062 -0.00084
P1 -0.00095 0.00012 0.00395
P2 0.00034 -0.00038 -0.01095
P3 -0.00053 0.00003 -0.01393
P4 0.00629 -0.00232 0.02134
P5 0.02066 -0.06175 -0.03408
P6 -0.00767 -0.00545 -0.01220
P7 0.00055 -0.00057 -0.01173
P8 -0.07844 0.11089 0.95110
P9 -0.10733 0.03435 -0.02422
P10 -0.00183 0.00098 -0.00492
P11 -0.00181 0.00418 -0.00884
P12 0.00248 0.01194 0.01491
O1 -0.00097 -0.00195 -0.00292
O2 -0.00114 0.00257 0.00716
O3 0.00519 -0.00236 0.00747
O4 0.00071 0.00060 -0.00507
O5 0.00199 0.00897 0.00262
O6 0.00067 -0.00086 0.00423
O7 0.00035 0.00052 0.00506
O8 -0.00175 -0.00312 -0.00687
O9 -0.00027 0.00261 -0.00043
O10 -0.00285 -0.00325 0.00513
O11 -0.00106 -0.00176 0.00639
O12 -0.00001 -0.00490 -0.00969
O13 -0.01746 0.00740 -0.00887
O14 -0.00024 0.00635 0.00750
O15 0.00307 -0.00045 0.00422
O16 -0.02415 -0.08839 -0.09726
O17 0.02797 0.00694 -0.00173
O18 0.00361 0.00351 0.00760
O19 0.00035 0.00014 0.00440
O20 -0.05300 -0.01324 -0.09480
O21 -0.00375 0.01179 0.00937
O22 0.00110 0.00187 0.00272
O23 -0.00161 -0.00299 0.00565
O24 0.23085 -0.07214 -0.50301
O25 -0.04602 0.09020 -0.19049
O26 -0.00080 -0.00253 0.00223
O27 0.00202 -0.00200 0.00522
O28 0.01799 -0.01774 -0.02056
O29 0.00050 0.00002 -0.00449
O30 -0.00008 0.00077 0.00283
O31 0.00096 -0.00112 0.00298
O32 -0.00137 -0.00327 -0.00724
O33 0.01405 -0.00993 0.01420
O34 -0.00048 0.00201 0.00244
O35 -0.00047 -0.00221 0.00599
O36 0.00269 -0.00122 -0.00695

P9 moved by 0.01500 -0.00001 0.00000; energy -94700.666175
K1 0.00182 -0.00125 0.00246
K2 0.00102 -0.00056 -0.00037
K3 0.02567 0.00137 0.00159
K4 0.00067 0.00734 -0.00273
Tl1 -0.00060 0.01032 0.00289
Tl2 0.00072 0.00505 -0.01449
Tl3 0.00675 0.00508 0.00227
Tl4 -0.00038 0.00013 0.00102
Rb1 -0.00135 -0.00188 0.00092
Rb2 -0.00189 0.00202 0.00033
Rb3 -0.00336 -0.00209 -0.00536
Rb4 0.00069 -0.00002 -0.00107
P1 0.01020 -0.00631 0.00018
P2 -0.00160 -0.00037 0.00073
P3 0.00145 -0.00076 0.00292
P4 0.00950 -0.00570 0.00290
P5 0.00978 -0.02093 -0.01174
P6 0.00182 -0.00113 -0.00056
P7 0.00060 0.00170 -0.00311
P8 0.07399 -0.09200 0.10783
P9 -0.75518 -0.21571 0.01033
P10 -0.00208 0.00140 -0.00022
P11 -0.00136 0.00078 0.00186
P12 -0.02422 -0.05177 -0.00777
O1 -0.00515 0.01004 -0.00453
O2 0.00050 0.00018 0.00004
O3 0.00022 -0.00028 0.00053
O4 -0.00169 0.00420 0.00210
O5 0.00225 0.00660 0.00272
O6 0.00044 -0.00027 0.00086
O7 0.00093 0.00158 -0.00021
O8 -0.00395 -0.00031 -0.00022
O9 -0.00361 0.00067 -0.00072
O10 0.00360 -0.00004 -0.00036
O11 -0.00241 -0.00029 -0.00337
O12 -0.00378 0.00147 -0.00091
O13 -0.00880 0.00446 -0.00197
O14 -0.00126 0.00152 0.00245
O15 0.00221 -0.00024 0.00093
O16 -0.00475 0.03743 0.00258
O17 0.25487 0.26361 0.00421
O18 -0.00225 -0.00014 -0.00014
O19 -0.00009 -0.00025 -0.00166
O20 -0.03302 0.00670 -0.01428
O21 -0.00247 0.00846 0.00437
O22 -0.00070 0.00112 -0.00029
O23 -0.00145 -0.00208 0.00167
O24 0.00375 0.01073 -0.03581
O25 0.25806 -0.01347 0.03625
O26 -0.00033 -0.00289 -0.00180
O27 -0.00039 0.00000 -0.00077
O28 0.09679 -0.01681 -0.05241
O29 -0.00644 0.00254 0.00010
O30 0.00065 -0.00024 0.00013
O31 0.00003 -0.00198 0.00065
O32 0.01897 0.00478 -0.00320
O33 0.08897 0.02841 -0.03638
O34 0.00080 0.00032 0.00010
O35 0.00086 -0.00146 -0.00069
O36 -0.00406 0.01123 0.00917

P9 moved by -0.01500 0.00001 0.00000; energy -94700.666330
K1 -0.00103 0.00159 -0.00212
K2 -0.00090 0.00036 0.00031
K3 -0.02513 -0.00140 -0.00266
K4 -0.00034 -0.00604 0.00255
Tl1 0.00118 -0.00921 -0.00268
Tl2 -0.00186 -0.00581 0.01502
Tl3 -0.00739 -0.00560 -0.00130
Tl4 0.00017 0.00018 -0.00142
Rb1 0.00166 0.00165 0.00009
Rb2 0.00251 -0.00177 0.00017
Rb3 0.00322 0.00179 0.00515
Rb4 -0.00048 0.00039 0.00011
P1 -0.00778 0.00706 -0.00060
P2 -0.00013 -0.00128 0.00055
P3 -0.00074 0.00218 -0.00578
P4 -0.00647 0.00645 -0.00028
P5 -0.01180 0.02201 0.01216
P6 -0.00412 -0.00026 -0.00042
P7 0.00085 -0.00078 0.00032
P8 -0.06924 0.09094 -0.10523
P9 0.72835 0.24180 -0.02569
P10 -0.00070 0.00014 -0.00099
P11 0.00124 0.00281 -0.00254
P12 0.02707 0.05251 0.00758
O1 0.00259 -0.01089 0.00375
O2 -0.00034 0.00054 0.00218
O3 0.00352 -0.00185 0.00246
O4 0.00292 -0.00278 -0.00221
O5 -0.00244 -0.00726 -0.00206
O6 0.00053 0.00030 0.00012
O7 -0.00065 0.00004 0.00087
O8 0.00271 0.00018 -0.00129
O9 0.00207 0.00010 0.00180
O10 -0.00070 0.00042 -0.00083
O11 0.00087 -0.00023 0.00301
O12 0.00206 -0.00262 -0.00051
O13 0.00628 -0.00514 0.00209
O14 -0.00001 0.00098 0.00056
O15 0.00105 0.00056 0.00044
O16 0.00412 -0.03867 -0.00332
O17 -0.25934 -0.28283 -0.00429
O18 0.00095 0.00094 0.00096
O19 -0.00072 -0.00098 0.00103
O20 0.03469 -0.00613 0.01333
O21 0.00378 -0.00742 -0.00536
O22 0.00294 -0.00154 -0.00205
O23 0.00008 -0.00012 -0.00186
O24 -0.00580 -0.01062 0.03571
O25 -0.23072 0.00881 -0.02822
O26 -0.00107 -0.00233 -0.00007
O27 -0.00090 0.00011 -0.00001
O28 -0.09540 0.01948 0.05440
O29 0.00622 -0.00246 -0.00080
O30 -0.00018 0.00006 -0.00001
O31 0.00004 -0.00059 -0.00031
O32 -0.01979 -0.00564 0.00266
O33 -0.08838 -0.03136 0.03970
O34 0.00006 0.00103 0.00116
O35 -0.00175 -0.00022 0.00314
O36 0.00256 -0.01157 -0.00850

P9 moved by 0.00076 0.01498 0.00000; energy -94700.663292
K1 0.00069 0.00069 -0.00150
K2 0.00025 0.00271 0.00079
K3 0.00467 -0.01011 0.00410
K4 0.00697 0.01042 -0.00408
Tl1 0.00258 0.02289 0.00626
Tl2 0.00444 -0.00106 -0.02279
Tl3 -0.00231 -0.00571 0.00299
Tl4 -0.00528 0.00639 -0.01018
Rb1 0.00056 0.00557 0.00030
Rb2 0.00112 -0.00333 0.00289
Rb3 -0.00171 -0.00583 0.00731
Rb4 -0.00059 0.00276 -0.00005
P1 -0.02019 0.02103 -0.00558
P2 -0.00103 0.00099 -0.00422
P3 -0.00064 -0.00921 0.00629
P4 0.00353 0.01738 -0.00097
P5 -0.00716 0.01733 0.00216
P6 -0.00021 -0.00602 -0.00109
P7 0.00149 -0.00134 -0.00571
P8 -0.02807 0.00961 -0.02568
P9 -0.24928 -1.11902 0.25279
P10 0.00054 0.00547 -0.00025
P11 -0.00157 0.00715 0.00085
P12 -0.00330 0.09750 0.05210
O1 0.01244 -0.01816 0.00500
O2 0.00048 0.00193 0.00067
O3 0.00034 0.00182 -0.00086
O4 0.00335 -0.01082 -0.00472
O5 0.00003 -0.00790 0.00064
O6 0.00044 -0.00138 0.00211
O7 -0.00003 -0.00111 0.00001
O8 -0.00247 -0.00614 0.00131
O9 -0.00063 -0.00927 0.00462
O10 0.00253 -0.00246 0.00268
O11 -0.00173 0.00173 -0.00734
O12 -0.00158 -0.00482 0.00008
O13 0.00148 -0.00669 0.00359
O14 -0.00109 0.00509 0.00437
O15 0.00131 -0.00033 0.00182
O16 0.00712 -0.00289 -0.00015
O17 0.27289 0.52339 -0.00625
O18 -0.00106 0.00215 0.00036
O19 0.00161 0.00508 -0.00072
O20 0.00316 0.00135 0.00267
O21 0.00361 -0.00489 -0.00215
O22 -0.00035 0.00489 0.00020
O23 -0.00335 0.00096 0.00207
O24 -0.00124 0.00412 0.00837
O25 -0.01311 0.07566 -0.01461
O26 -0.00050 -0.00642 -0.00265
O27 0.00072 -0.00214 0.00143
O28 -0.02978 0.12243 0.07201
O29 0.00600 -0.00402 0.00070
O30 -0.00162 -0.00148 0.00166
O31 0.00209 -0.00166 0.00142
O32 -0.01240 -0.01576 -0.00891
O33 0.03985 0.31011 -0.31467
O34 -0.00034 -0.00059 0.00021
O35 0.00044 -0.00619 -0.00015
O36 0.00583 -0.01184 -0.01163

P9 moved by -0.00076 -0.01498 0.00000; energy -94700.663117
K1 0.00009 -0.00032 0.00182
K2 -0.00014 -0.00289 -0.00086
K3 -0.00389 0.01017 -0.00498
K4 -0.00649 -0.00911 0.00384
Tl1 -0.00206 -0.02185 -0.00610
Tl2 -0.00568 0.00040 0.02330
Tl3 0.00169 0.00511 -0.00206
Tl4 0.00503 -0.00613 0.00972
Rb1 -0.00024 -0.00577 0.00073
Rb2 -0.00050 0.00355 -0.00240
Rb3 0.00165 0.00556 -0.00757
Rb4 0.00079 -0.00239 -0.00090
P1 0.02215 -0.02037 0.00514
P2 -0.00070 -0.00261 0.00545
P3 0.00134 0.01065 -0.00913
P4 -0.00058 -0.01654 0.00359
P5 0.00520 -0.01611 -0.00169
P6 -0.00211 0.00463 0.00013
P7 -0.00003 0.00217 0.00298
P8 0.03168 -0.00953 0.02766
P9 0.28550 1.15288 -0.23701
P10 -0.00330 -0.00395 -0.00097
P11 0.00144 -0.00351 -0.00162
P12 0.00592 -0.09597 -0.05087
O1 -0.01478 0.01720 -0.00582
O2 -0.00031 -0.00123 0.00155
O3 0.00341 -0.00395 0.00385
O4 -0.00206 0.01221 0.00458
O5 -0.00027 0.00716 0.00001
O6 0.00054 0.00140 -0.00112
O7 0.00029 0.00272 0.00067
O8 0.00128 0.00598 -0.00285
O9 -0.00081 0.01010 -0.00354
O10 0.00037 0.00281 -0.00386
O11 0.00022 -0.00229 0.00697
O12 -0.00013 0.00364 -0.00151
O13 -0.00399 0.00596 -0.00347
O14 -0.00017 -0.00258 -0.00138
O15 0.00192 0.00067 -0.00047
O16 -0.00777 0.00133 -0.00066
O17 -0.30719 -0.57104 0.00650
O18 -0.00023 -0.00134 0.00047
O19 -0.00243 -0.00629 0.00007
O20 -0.00170 -0.00078 -0.00366
O21 -0.00237 0.00582 0.00115
O22 0.00260 -0.00531 -0.00255
O23 0.00197 -0.00309 -0.00232
O24 -0.00080 -0.00418 -0.00812
O25 0.00968 -0.07361 0.01166
O26 -0.00090 0.00121 0.00081
O27 -0.00199 0.00222 -0.00217
O28 0.02763 -0.11772 -0.06601
O29 -0.00614 0.00431 -0.00141
O30 0.00209 0.00130 -0.00153
O31 -0.00199 -0.00088 -0.00108
O32 0.01151 0.01492 0.00818
O33 -0.03689 -0.30276 0.29286
O34 0.00118 0.00196 0.00106
O35 -0.00134 0.00451 0.00267
O36 -0.00724 0.01154 0.01222

P9 moved by 0.00145 0.00109 0.01489; energy -94700.664833
K1 0.00087 -0.00060 0.00392
K2 -0.00002 -0.00037 -0.00057
K3 0.01125 0.00183 -0.00710
K4 -0.00469 -0.00591 -0.00745
Tl1 0.00090 0.00580 -0.00293
Tl2 -0.00627 -0.01258 0.00287
Tl3 -0.00129 0.00169 0.00472
Tl4 0.00828 -0.01201 0.01342
Rb1 0.00066 0.00168 0.00192
Rb2 0.00086 0.00043 0.00911
Rb3 -0.00717 0.00993 0.01422
Rb4 -0.00032 0.00121 0.00388
P1 -0.01148 0.00323 -0.01642
P2 -0.00058 0.00112 0.00931
P3 0.00536 0.00886 0.00649
P4 0.00093 0.00312 -0.00138
P5 0.00173 -0.00376 -0.01623
P6 -0.00230 0.00173 0.01286
P7 0.00079 -0.00056 0.01080
P8 0.04827 -0.03894 0.03229
P9 -0.07234 0.11547 -0.93792
P10 -0.00312 -0.00066 0.01110
P11 0.00110 0.00098 0.00496
P12 0.01051 0.11583 0.01908
O1 0.01044 -0.02257 0.02244
O2 0.00034 -0.00370 -0.00378
O3 -0.00051 -0.00094 -0.00377
O4 0.00181 -0.00051 0.00291
O5 0.00074 0.00136 0.00472
O6 -0.00012 -0.00056 -0.00211
O7 0.00008 -0.00051 -0.00182
O8 -0.00060 -0.00034 0.00234
O9 0.00019 -0.00205 0.00907
O10 0.00269 0.00007 -0.00586
O11 -0.00238 -0.00304 -0.00186
O12 -0.00153 -0.00012 -0.00060
O13 -0.00114 -0.00084 0.00393
O14 -0.00011 -0.00229 -0.00502
O15 -0.00025 0.00230 -0.00568
O16 -0.00192 0.01544 0.00677
O17 0.04254 0.05138 0.09737
O18 -0.00064 0.00013 -0.00537
O19 -0.00405 -0.00465 -0.00641
O20 -0.00768 0.00194 -0.00191
O21 0.00133 -0.00179 0.00739
O22 0.00309 0.00042 -0.00824
O23 0.00306 0.00165 -0.00581
O24 -0.00746 0.00796 -0.00867
O25 0.08056 -0.01176 0.09002
O26 -0.00052 -0.00360 -0.00442
O27 -0.00217 0.00126 -0.00404
O28 -0.06356 0.07511 0.19857
O29 0.00277 0.00006 0.00799
O30 0.00197 0.00003 -0.00695
O31 -0.00284 0.00032 -0.00336
O32 -0.01642 -0.02274 0.00099
O33 -0.02640 -0.25922 0.48201
O34 0.00269 -0.00066 -0.00642
O35 0.00036 0.00220 -0.00035
O36 0.00363 -0.01723 -0.01503

P9 moved by -0.00145 -0.00109 -0.01489; energy -94700.664714
K1 -0.00009 0.00094 -0.00360
K2 0.00013 0.00016 0.00053
K3 -0.01058 -0.00176 0.00627
K4 0.00503 0.00708 0.00730
Tl1 -0.00034 -0.00482 0.00313
Tl2 0.00496 0.01172 -0.00228
Tl3 0.00065 -0.00222 -0.00383
Tl4 -0.00849 0.01235 -0.01374
Rb1 -0.00034 -0.00189 -0.00091
Rb2 -0.00023 -0.00017 -0.00857
Rb3 0.00722 -0.01032 -0.01462
Rb4 0.00053 -0.00085 -0.00484
P1 0.01363 -0.00270 0.01595
P2 -0.00115 -0.00281 -0.00803
P3 -0.00471 -0.00750 -0.00936
P4 0.00198 -0.00235 0.00394
P5 -0.00384 0.00505 0.01678
P6 0.00002 -0.00306 -0.01383
P7 0.00068 0.00148 -0.01349
P8 -0.04429 0.03814 -0.03109
P9 0.06792 -0.16112 0.96025
P10 0.00035 0.00219 -0.01231
P11 -0.00122 0.00256 -0.00564
P12 -0.00779 -0.11376 -0.01886
O1 -0.01283 0.02154 -0.02313
O2 -0.00018 0.00444 0.00600
O3 0.00427 -0.00119 0.00678
O4 -0.00054 0.00198 -0.00299
O5 -0.00096 -0.00207 -0.00408
O6 0.00110 0.00061 0.00308
O7 0.00020 0.00218 0.00248
O8 -0.00058 0.00024 -0.00385
O9 -0.00165 0.00289 -0.00801
O10 0.00019 0.00032 0.00467
O11 0.00088 0.00253 0.00148
O12 -0.00017 -0.00103 -0.00079
O13 -0.00131 0.00012 -0.00379
O14 -0.00116 0.00475 0.00798
O15 0.00348 -0.00198 0.00704
O16 0.00138 -0.01702 -0.00745
O17 -0.03988 -0.04891 -0.09689
O18 -0.00068 0.00066 0.00621
O19 0.00329 0.00343 0.00582
O20 0.00916 -0.00133 0.00103
O21 -0.00003 0.00274 -0.00846
O22 -0.00084 -0.00086 0.00590
O23 -0.00445 -0.00385 0.00553
O24 0.00525 -0.00782 0.00891
O25 -0.07921 0.01308 -0.09260
O26 -0.00088 -0.00160 0.00256
O27 0.00087 -0.00113 0.00326
O28 0.05710 -0.06262 -0.18553
O29 -0.00295 0.00021 -0.00866
O30 -0.00149 -0.00022 0.00705
O31 0.00290 -0.00288 0.00368
O32 0.01539 0.02181 -0.00145
O33 0.03241 0.28968 -0.51724
O34 -0.00184 0.00201 0.00769
O35 -0.00127 -0.00384 0.00280
O36 -0.00506 0.01683 0.01575

P10 moved by 0.01500 -0.00001 0.00000; energy -94700.662805
K1 0.00019 0.00213 -0.00072
K2 0.00202 0.00070 0.00068
K3 0.00167 0.00037 -0.00058
K4 -0.00047 0.00098 0.00202
Tl1 -0.00043 0.00049 0.00019
Tl2 0.00054 -0.00054 0.00092
Tl3 0.00351 -0.00509 -0.00666
Tl4 0.00795 0.00400 -0.02814
Rb1 -0.00532 -0.00080 0.00458
Rb2 -0.00189 0.01238 0.00584
Rb3 -0.00179 -0.00144 0.00074
Rb4 0.02592 -0.00115 0.00043
P1 0.00405 0.00015 -0.00475
P2 0.00328 -0.00847 -0.00218
P3 0.00817 0.00384 -0.00147
P4 0.00404 -0.00060 -0.00091
P5 -0.00117 0.00055 0.00057
P6 0.00565 -0.01621 -0.00349
P7 0.06830 -0.03024 0.04552
P8 -0.00090 0.00039 0.00158
P9 -0.00176 0.00187 -0.00038
P10 -1.18808 0.00148 0.23151
P11 -0.02612 0.00381 0.01636
P12 -0.00349 0.00142 0.00440
O1 -0.00103 -0.00020 -0.00071
O2 -0.00139 0.00084 0.00204
O3 -0.00271 0.00199 -0.00075
O4 -0.00041 0.00163 0.00204
O5 -0.00007 -0.00043 0.00021
O6 -0.00215 0.00104 0.00119
O7 -0.00018 -0.00382 -0.00394
O8 -0.00150 0.00026 -0.00080
O9 -0.00261 0.00249 0.00346
O10 0.00224 0.00462 -0.00055
O11 -0.00226 -0.00167 0.00068
O12 -0.00284 -0.00120 0.00119
O13 -0.00144 -0.00021 0.00069
O14 -0.00922 0.01177 0.00415
O15 0.09658 -0.03378 0.04659
O16 0.00022 -0.00124 -0.00079
O17 -0.00017 -0.00180 0.00011
O18 -0.00038 0.00556 0.00164
O19 -0.00331 -0.00542 0.00095
O20 0.00191 0.00169 -0.00026
O21 0.00054 0.00050 -0.00094
O22 -0.00270 0.00174 0.00077
O23 -0.00732 0.00405 -0.00754
O24 0.00045 -0.00098 -0.00128
O25 0.00078 0.00003 -0.00029
O26 0.09112 0.05070 -0.00180
O27 0.01340 0.00161 0.00049
O28 0.00106 -0.00024 -0.00079
O29 -0.00214 -0.00058 0.00270
O30 0.66662 0.06445 -0.01251
O31 -0.01772 -0.00327 -0.00774
O32 0.00253 0.00003 -0.00018
O33 0.00385 -0.00232 0.00145
O34 0.27148 -0.06555 -0.28510
O35 0.00729 -0.00058 -0.00557
O36 -0.00246 -0.00173 -0.00488

P10 moved by -0.01500 0.00001 0.00000; energy -94700.662482
K1 0.00056 -0.00177 0.00105
K2 -0.00192 -0.00087 -0.00071
K3 -0.00090 -0.00031 -0.00033
K4 0.00081 0.00021 -0.00219
Tl1 0.00099 0.00050 -0.00003
Tl2 -0.00176 -0.00022 -0.00034
Tl3 -0.00421 0.00457 0.00757
Tl4 -0.00815 -0.00370 0.02766
Rb1 0.00565 0.00060 -0.00360
Rb2 0.00257 -0.01218 -0.00532
Rb3 0.00171 0.00117 -0.00094
Rb4 -0.02555 0.00155 -0.00146
P1 -0.00184 0.00040 0.00427
P2 -0.00496 0.00690 0.00346
P3 -0.00746 -0.00241 -0.00133
P4 -0.00109 0.00137 0.00342
P5 -0.00091 0.00069 -0.00011
P6 -0.00802 0.01468 0.00251
P7 -0.06712 0.03042 -0.04738
P8 0.00435 -0.00092 0.00026
P9 -0.00038 -0.00204 0.00327
P10 1.25817 0.01654 -0.22145
P11 0.02631 -0.00042 -0.01711
P12 0.00669 -0.00023 -0.00457
O1 -0.00143 -0.00076 0.00002
O2 0.00154 -0.00016 0.00015
O3 0.00645 -0.00410 0.00372
O4 0.00167 -0.00016 -0.00211
O5 -0.00015 -0.00027 0.00045
O6 0.00309 -0.00104 -0.00022
O7 0.00049 0.00563 0.00470
O8 0.00030 -0.00038 -0.00069
O9 0.00112 -0.00163 -0.00239
O10 0.00061 -0.00427 -0.00065
O11 0.00073 0.00112 -0.00108
O12 0.00114 0.00003 -0.00255
O13 -0.00102 -0.00051 -0.00052
O14 0.00807 -0.00921 -0.00126
O15 -0.09346 0.03256 -0.04331
O16 -0.00079 -0.00018 0.00004
O17 0.00016 -0.00016 -0.00036
O18 -0.00086 -0.00475 -0.00082
O19 0.00249 0.00418 -0.00158
O20 -0.00063 -0.00103 -0.00083
O21 0.00076 0.00044 -0.00006
O22 0.00496 -0.00216 -0.00310
O23 0.00618 -0.00626 0.00739
O24 -0.00247 0.00101 0.00139
O25 -0.00224 0.00165 -0.00196
O26 -0.09381 -0.05639 -0.00041
O27 -0.01479 -0.00153 -0.00130
O28 0.00008 0.00158 0.00053
O29 0.00195 0.00083 -0.00337
O30 -0.74117 -0.07476 0.01478
O31 0.01786 0.00092 0.00784
O32 -0.00356 -0.00086 -0.00032
O33 -0.00204 0.00285 -0.00309
O34 -0.26755 0.06309 0.27074
O35 -0.00825 -0.00104 0.00816
O36 0.00098 0.00117 0.00543

P10 moved by 0.00076 0.01498 0.00000; energy -94700.666856
K1 0.00363 0.01057 -0.00558
K2 0.00338 -0.00072 0.00408
K3 -0.00027 0.00222 -0.00177
K4 0.00145 -0.00375 -0.00077
Tl1 -0.00180 0.00314 0.00461
Tl2 -0.00161 0.00310 -0.00122
Tl3 -0.00183 0.00218 0.00528
Tl4 0.00209 -0.00728 -0.00858
Rb1 -0.00077 -0.00366 -0.00686
Rb2 0.00988 0.01558 0.00800
Rb3 0.00077 0.00821 -0.00162
Rb4 0.00335 -0.00752 -0.00184
P1 0.00103 -0.00474 0.00005
P2 -0.01631 0.02247 -0.00962
P3 -0.00623 0.01849 0.00092
P4 0.00104 -0.00378 -0.00016
P5 -0.00055 0.00259 0.00213
P6 -0.01036 0.02134 0.00163
P7 -0.08396 0.00352 -0.02857
P8 0.00240 0.00377 0.00034
P9 -0.00047 0.00471 -0.00049
P10 -0.07802 -0.66449 -0.09917
P11 -0.05031 0.09738 0.12118
P12 0.00215 0.00048 0.00457
O1 -0.00200 0.00110 -0.00212
O2 0.00278 -0.01395 -0.00341
O3 0.00776 -0.00893 0.00564
O4 0.00066 0.00404 0.00096
O5 -0.00111 -0.00081 -0.00075
O6 0.00451 -0.00254 0.00261
O7 -0.00165 -0.02779 -0.01592
O8 -0.00006 0.00082 -0.00141
O9 -0.00047 0.00426 0.00022
O10 0.00939 -0.00799 0.00593
O11 0.00052 -0.00638 0.00036
O12 -0.00167 0.00156 0.00128
O13 -0.00125 -0.00009 -0.00009
O14 0.01235 -0.01177 -0.00423
O15 -0.00737 0.11582 -0.06908
O16 -0.00032 -0.00314 -0.00162
O17 -0.00087 -0.00430 0.00050
O18 0.00308 -0.01056 -0.00072
O19 -0.00176 -0.00740 0.00120
O20 0.00047 -0.00165 -0.00044
O21 0.00038 -0.00128 -0.00157
O22 0.00333 -0.00502 -0.00456
O23 0.01191 -0.00948 0.01211
O24 -0.00097 -0.00289 0.00010
O25 -0.00005 -0.00090 0.00015
O26 0.07114 0.25534 0.03426
O27 0.02996 -0.01772 -0.00015
O28 0.00041 -0.00113 -0.00062
O29 0.00060 0.00251 -0.00057
O30 0.10900 0.10195 0.00412
O31 0.01660 0.02017 0.00073
O32 -0.00106 0.00028 -0.00200
O33 0.00065 -0.00180 0.00151
O34 -0.05260 0.10913 0.09244
O35 0.00995 0.00625 -0.03899
O36 -0.00098 0.00049 -0.00246

P10 moved by -0.00076 -0.01498 0.00000; energy -94700.667007
K1 -0.00284 -0.01018 0.00589
K2 -0.00329 0.00051 -0.00412
K3 0.00104 -0.00215 0.00085
K4 -0.00110 0.00492 0.00059
Tl1 0.00235 -0.00213 -0.00442
Tl2 0.00039 -0.00388 0.00179
Tl3 0.00116 -0.00264 -0.00436
Tl4 -0.00227 0.00766 0.00805
Rb1 0.00107 0.00339 0.00785
Rb2 -0.00945 -0.01558 -0.00768
Rb3 -0.00084 -0.00849 0.00145
Rb4 -0.00316 0.00786 0.00089
P1 0.00117 0.00532 -0.00050
P2 0.01445 -0.02402 0.01088
P3 0.00690 -0.01706 -0.00369
P4 0.00189 0.00452 0.00275
P5 -0.00150 -0.00137 -0.00166
P6 0.00828 -0.02261 -0.00251
P7 0.08515 -0.00258 0.02618
P8 0.00106 -0.00431 0.00146
P9 -0.00167 -0.00485 0.00337
P10 0.06171 0.63235 0.07775
P11 0.05057 -0.09230 -0.12100
P12 0.00102 0.00075 -0.00467
O1 -0.00047 -0.00207 0.00141
O2 -0.00260 0.01463 0.00559
O3 -0.00404 0.00678 -0.00269
O4 0.00061 -0.00258 -0.00105
O5 0.00089 0.00012 0.00140
O6 -0.00350 0.00259 -0.00164
O7 0.00190 0.02978 0.01681
O8 -0.00114 -0.00092 -0.00011
O9 -0.00100 -0.00341 0.00084
O10 -0.00640 0.00830 -0.00708
O11 -0.00203 0.00584 -0.00078
O12 -0.00003 -0.00268 -0.00268
O13 -0.00123 -0.00061 0.00023
O14 -0.01358 0.01412 0.00710
O15 0.01394 -0.11832 0.07690
O16 -0.00025 0.00173 0.00088
O17 0.00085 0.00232 -0.00076
O18 -0.00452 0.01143 0.00154
O19 0.00098 0.00617 -0.00188
O20 0.00081 0.00231 -0.00065
O21 0.00092 0.00222 0.00055
O22 -0.00109 0.00455 0.00222
O23 -0.01306 0.00713 -0.01219
O24 -0.00107 0.00293 0.00004
O25 -0.00141 0.00258 -0.00238
O26 -0.06480 -0.23093 -0.02631
O27 -0.03118 0.01772 -0.00064
O28 0.00072 0.00245 0.00035
O29 -0.00079 -0.00227 -0.00009
O30 -0.10499 -0.09956 -0.00385
O31 -0.01651 -0.02258 -0.00043
O32 0.00004 -0.00112 0.00149
O33 0.00116 0.00231 -0.00314
O34 0.05202 -0.10498 -0.08843
O35 -0.01084 -0.00799 0.04129
O36 -0.00049 -0.00111 0.00295

P10 moved by 0.00145 0.00109 0.01489; energy -94700.664691
K1 0.00082 0.00047 -0.00490
K2 0.00195 0.00264 0.00217
K3 0.00113 -0.00093 0.00337
K4 0.00071 0.00125 0.00867
Tl1 -0.00072 0.00196 0.00586
Tl2 -0.00085 -0.00054 -0.00010
Tl3 -0.00715 0.01121 0.01305
Tl4 -0.01014 -0.00179 0.00333
Rb1 0.00512 -0.01106 0.01490
Rb2 0.00662 0.01210 -0.00348
Rb3 -0.00091 -0.00425 0.00184
Rb4 -0.00261 -0.00309 -0.00754
P1 0.00152 -0.00182 0.01157
P2 -0.00396 0.00245 -0.01579
P3 0.00087 -0.00189 -0.00357
P4 -0.00109 -0.00134 0.01063
P5 0.00002 -0.00026 0.00885
P6 -0.00415 -0.01206 -0.01909
P7 0.11080 -0.03218 0.02363
P8 0.00555 -0.00020 0.00489
P9 -0.00070 0.00077 0.01280
P10 0.08302 -0.13729 -0.95085
P11 -0.01410 0.06171 0.03167
P12 0.00730 0.00508 0.01221
O1 -0.00426 0.00112 -0.00611
O2 0.00002 0.00061 0.00481
O3 0.00235 0.00047 0.00478
O4 0.00183 -0.00012 -0.00537
O5 -0.00059 -0.00033 -0.00434
O6 0.00135 0.00065 0.00506
O7 -0.00162 -0.00677 -0.00129
O8 -0.00024 0.00153 -0.00474
O9 -0.00061 0.00241 -0.00624
O10 0.00091 0.00241 0.00794
O11 -0.00088 -0.00014 -0.00064
O12 0.00301 0.00286 -0.00499
O13 -0.00327 0.00118 -0.00496
O14 -0.01841 0.02032 0.02593
O15 0.04424 -0.08521 0.19595
O16 -0.00046 -0.00150 -0.00402
O17 -0.00042 -0.00179 -0.00316
O18 0.00129 0.00142 0.00878
O19 -0.00011 0.00143 0.00180
O20 -0.00125 -0.00301 -0.00280
O21 0.00042 0.00203 -0.00500
O22 -0.00125 0.00068 0.00748
O23 -0.01420 0.00911 -0.01518
O24 -0.00115 -0.00125 -0.00101
O25 -0.00281 0.00164 -0.00486
O26 0.02003 0.07702 0.08983
O27 0.01225 -0.00719 0.00625
O28 0.00059 -0.00438 -0.00609
O29 0.00002 0.00130 -0.00710
O30 0.04915 0.01485 0.09848
O31 -0.02686 -0.00848 -0.00082
O32 -0.00383 -0.00264 -0.00691
O33 0.00203 0.00191 -0.00716
O34 -0.23933 0.10092 0.49522
O35 0.00405 -0.01199 -0.00919
O36 -0.00107 -0.00198 -0.00451

P10 moved by -0.00145 -0.00109 -0.01489; energy -94700.664611
K1 -0.00004 -0.00014 0.00526
K2 -0.00184 -0.00282 -0.00224
K3 -0.00036 0.00097 -0.00428
K4 -0.00034 -0.00006 -0.00880
Tl1 0.00127 -0.00093 -0.00569
Tl2 -0.00037 -0.00022 0.00071
Tl3 0.00648 -0.01170 -0.01200
Tl4 0.00976 0.00206 -0.00373
Rb1 -0.00482 0.01100 -0.01409
Rb2 -0.00599 -0.01196 0.00404
Rb3 0.00083 0.00396 -0.00205
Rb4 0.00273 0.00347 0.00661
P1 0.00066 0.00238 -0.01199
P2 0.00226 -0.00418 0.01712
P3 -0.00018 0.00327 0.00072
P4 0.00402 0.00210 -0.00804
P5 -0.00205 0.00154 -0.00839
P6 0.00177 0.01068 0.01809
P7 -0.10874 0.03227 -0.02599
P8 -0.00207 -0.00030 -0.00301
P9 -0.00142 -0.00097 -0.00987
P10 -0.12897 0.15726 0.97268
P11 0.01394 -0.05741 -0.03309
P12 -0.00421 -0.00391 -0.01234
O1 0.00181 -0.00208 0.00540
O2 0.00015 0.00013 -0.00259
O3 0.00141 -0.00259 -0.00178
O4 -0.00056 0.00158 0.00526
O5 0.00035 -0.00040 0.00501
O6 -0.00037 -0.00060 -0.00410
O7 0.00191 0.00856 0.00219
O8 -0.00094 -0.00165 0.00322
O9 -0.00087 -0.00157 0.00729
O10 0.00198 -0.00203 -0.00918
O11 -0.00063 -0.00040 0.00027
O12 -0.00473 -0.00402 0.00356
O13 0.00080 -0.00190 0.00509
O14 0.01710 -0.01772 -0.02291
O15 -0.03375 0.07448 -0.18134
O16 -0.00012 0.00004 0.00326
O17 0.00041 -0.00017 0.00289
O18 -0.00258 -0.00063 -0.00794
O19 -0.00069 -0.00263 -0.00242
O20 0.00251 0.00365 0.00169
O21 0.00087 -0.00110 0.00400
O22 0.00352 -0.00112 -0.00983
O23 0.01300 -0.01131 0.01515
O24 -0.00088 0.00128 0.00110
O25 0.00133 0.00006 0.00259
O26 -0.02061 -0.07982 -0.09220
O27 -0.01365 0.00737 -0.00692
O28 0.00056 0.00573 0.00582
O29 -0.00019 -0.00103 0.00639
O30 -0.04296 -0.01446 -0.09800
O31 0.02686 0.00597 0.00117
O32 0.00283 0.00185 0.00644
O33 -0.00022 -0.00136 0.00550
O34 0.26928 -0.10996 -0.53053
O35 -0.00495 0.01007 0.01179
O36 -0.00034 0.00142 0.00501

P11 moved by 0.01500 -0.00001 0.00000; energy -94700.666283
K1 0.00199 0.00425 -0.00910
K2 0.02648 0.00154 0.00230
K3 0.00139 -0.00047 -0.00047
K4 0.00026 -0.00058 0.00240
Tl1 -0.00382 -0.00049 -0.00435
Tl2 0.00123 -0.00262 0.00428
Tl3 0.00041 -0.00144 -0.00064
Tl4 0.00068 0.00681 -0.00306
Rb1 -0.00184 0.00185 0.00042
Rb2 -0.00111 -0.00173 0.00035
Rb3 -0.00144 0.00538 0.00181
Rb4 0.00535 0.00339 0.00026
P1 0.00139 0.00120 -0.00030
P2 0.06204 -0.08868 0.11170
P3 0.01077 -0.01977 -0.01334
P4 0.00413 0.00067 0.00233
P5 -0.00038 -0.00045 0.00589
P6 0.00629 -0.00739 -0.00016
P7 0.00778 -0.00934 -0.00018
P8 0.00134 0.00057 0.00265
P9 -0.00237 -0.00154 0.00286
P10 -0.02747 -0.04821 -0.00854
P11 -0.73329 -0.25193 0.01615
P12 0.00105 -0.00004 -0.00001
O1 -0.00117 -0.00054 -0.00047
O2 -0.00338 0.03764 0.00285
O3 -0.00547 0.00349 -0.00012
O4 0.00017 0.00039 0.00005
O5 0.00082 -0.00033 -0.00129
O6 -0.03149 0.00828 -0.01368
O7 0.26942 0.29854 -0.00645
O8 -0.00211 -0.00077 -0.00149
O9 -0.00133 0.00012 0.00109
O10 0.00846 0.00951 -0.03647
O11 -0.00340 0.00669 0.00506
O12 -0.00218 -0.00077 -0.00041
O13 -0.00260 0.00031 -0.00129
O14 -0.00277 0.00605 0.00405
O15 -0.00106 0.01095 -0.00330
O16 0.00025 -0.00158 -0.00221
O17 0.00096 0.00003 -0.00136
O18 -0.00353 0.00013 0.00151
O19 0.00118 0.00569 0.00167
O20 0.00000 0.00070 -0.00100
O21 -0.00092 0.00026 -0.00447
O22 -0.00149 0.00219 -0.00069
O23 -0.00227 0.00088 -0.00204
O24 0.00036 0.00041 -0.00066
O25 -0.00062 0.00098 -0.00179
O26 0.09166 -0.01487 -0.05116
O27 0.23101 -0.00754 0.01810
O28 0.00090 0.00142 -0.00055
O29 -0.00053 -0.00034 -0.00016
O30 0.01974 0.00460 -0.00176
O31 -0.00596 0.00366 -0.00017
O32 -0.00011 -0.00032 -0.00028
O33 0.00197 0.00026 -0.00158
O34 -0.00160 0.01179 0.00945
O35 0.08686 0.02143 -0.02245
O36 -0.00070 -0.00033 0.00017

P11 moved by -0.01500 0.00001 0.00000; energy -94700.666154
K1 -0.00127 -0.00389 0.00941
K2 -0.02613 -0.00164 -0.00220
K3 -0.00062 0.00052 -0.00043
K4 0.00008 0.00177 -0.00255
Tl1 0.00448 0.00147 0.00442
Tl2 -0.00246 0.00185 -0.00371
Tl3 -0.00108 0.00093 0.00158
Tl4 -0.00086 -0.00652 0.00265
Rb1 0.00218 -0.00208 0.00061
Rb2 0.00176 0.00197 0.00015
Rb3 0.00134 -0.00566 -0.00201
Rb4 -0.00517 -0.00304 -0.00125
P1 0.00082 -0.00063 -0.00009
P2 -0.06502 0.08759 -0.11119
P3 -0.01011 0.02130 0.01057
P4 -0.00118 0.00011 0.00025
P5 -0.00168 0.00167 -0.00539
P6 -0.00867 0.00603 -0.00084
P7 -0.00656 0.01005 -0.00258
P8 0.00212 -0.00111 -0.00080
P9 0.00023 0.00135 0.00005
P10 0.02503 0.05025 0.00742
P11 0.75926 0.22859 0.00031
P12 0.00211 0.00125 -0.00009
O1 -0.00130 -0.00043 -0.00026
O2 0.00360 -0.03711 -0.00065
O3 0.00925 -0.00566 0.00313
O4 0.00110 0.00106 -0.00016
O5 -0.00102 -0.00037 0.00194
O6 0.03208 -0.00817 0.01446
O7 -0.26487 -0.27937 0.00661
O8 0.00091 0.00065 0.00000
O9 -0.00018 0.00072 -0.00007
O10 -0.00558 -0.00921 0.03550
O11 0.00186 -0.00731 -0.00548
O12 0.00048 -0.00039 -0.00100
O13 0.00011 -0.00103 0.00143
O14 0.00154 -0.00353 -0.00104
O15 0.00439 -0.01075 0.00473
O16 -0.00082 0.00015 0.00146
O17 -0.00097 -0.00198 0.00110
O18 0.00227 0.00069 -0.00069
O19 -0.00200 -0.00694 -0.00231
O20 0.00128 -0.00004 -0.00010
O21 0.00223 0.00067 0.00344
O22 0.00376 -0.00264 -0.00164
O23 0.00094 -0.00300 0.00177
O24 -0.00239 -0.00038 0.00076
O25 -0.00085 0.00071 -0.00046
O26 -0.09355 0.00869 0.04754
O27 -0.26158 0.01385 -0.02810
O28 0.00023 -0.00008 0.00028
O29 0.00035 0.00060 -0.00054
O30 -0.01947 -0.00476 0.00192
O31 0.00607 -0.00602 0.00050
O32 -0.00091 -0.00050 -0.00022
O33 -0.00018 0.00029 -0.00008
O34 0.00250 -0.01069 -0.00838
O35 -0.08719 -0.01961 0.01995
O36 -0.00076 -0.00025 0.00033

P11 moved by 0.00076 0.01498 0.00000; energy -94700.662993
K1 0.00416 -0.00140 -0.01350
K2 0.00543 -0.01029 0.00532
K3 0.00076 0.00299 0.00008
K4 -0.00248 0.00347 -0.00623
Tl1 0.00059 -0.00981 0.00469
Tl2 -0.00114 0.00053 -0.00236
Tl3 -0.00121 0.00282 0.00123
Tl4 0.00959 0.01264 -0.00492
Rb1 0.00128 -0.00294 0.00311
Rb2 0.00053 0.00546 -0.00014
Rb3 0.00116 0.01653 0.00517
Rb4 -0.00177 -0.00279 0.00117
P1 0.00193 -0.00233 -0.00306
P2 -0.03058 0.00872 -0.02927
P3 -0.00610 0.02094 0.00141
P4 0.00057 -0.00379 0.00197
P5 -0.00189 -0.00738 0.00971
P6 0.00174 0.01741 -0.00354
P7 -0.01813 0.01982 -0.00364
P8 0.00263 0.00189 -0.00164
P9 -0.00215 0.00519 0.00047
P10 -0.00032 0.09288 0.05109
P11 -0.29912 -1.17060 0.23049
P12 0.00217 0.00324 0.00010
O1 -0.00170 -0.00034 0.00031
O2 0.00812 -0.00355 0.00049
O3 0.00412 -0.00840 0.00505
O4 0.00051 0.00353 0.00155
O5 0.00105 0.00425 -0.00029
O6 0.00220 -0.00036 0.00454
O7 0.32220 0.59724 -0.02346
O8 0.00000 0.00123 -0.00149
O9 -0.00182 0.00402 0.00177
O10 0.00099 0.00509 0.01000
O11 0.00179 -0.00589 -0.00296
O12 -0.00043 0.00206 -0.00083
O13 -0.00294 0.00195 -0.00241
O14 0.00181 -0.01068 -0.00376
O15 0.01259 -0.01562 0.00501
O16 0.00018 -0.00030 -0.00203
O17 -0.00029 -0.00189 0.00059
O18 -0.00303 -0.00736 0.00251
O19 -0.00092 -0.01138 -0.00102
O20 0.00030 -0.00125 -0.00014
O21 -0.00056 0.00175 -0.00868
O22 0.00053 -0.00404 0.00060
O23 0.00044 -0.00846 0.00278
O24 -0.00105 -0.00157 0.00206
O25 0.00076 -0.00111 0.00056
O26 -0.02567 0.11839 0.07044
O27 -0.00685 0.07528 -0.01018
O28 0.00066 -0.00163 -0.00047
O29 0.00038 0.00076 0.00075
O30 -0.01276 -0.01340 -0.00603
O31 0.00679 -0.00449 0.00110
O32 -0.00099 -0.00115 0.00010
O33 0.00192 -0.00410 0.00059
O34 0.00540 -0.01100 -0.01142
O35 0.01966 0.30036 -0.28304
O36 -0.00111 -0.00114 -0.00033

P11 moved by -0.00076 -0.01498 0.00000; energy -94700.663124
K1 -0.00333 0.00172 0.01377
K2 -0.00534 0.01008 -0.00540
K3 0.00002 -0.00297 -0.00097
K4 0.00287 -0.00226 0.00615
Tl1 0.00005 0.01072 -0.00468
Tl2 -0.00007 -0.00133 0.00296
Tl3 0.00055 -0.00334 -0.00030
Tl4 -0.00999 -0.01240 0.00457
Rb1 -0.00096 0.00274 -0.00210
Rb2 0.00010 -0.00524 0.00062
Rb3 -0.00120 -0.01679 -0.00534
Rb4 0.00194 0.00320 -0.00213
P1 0.00028 0.00298 0.00265
P2 0.02868 -0.01103 0.03052
P3 0.00667 -0.01955 -0.00421
P4 0.00237 0.00459 0.00060
P5 -0.00018 0.00856 -0.00925
P6 -0.00403 -0.01886 0.00254
P7 0.01980 -0.01904 0.00091
P8 0.00083 -0.00247 0.00350
P9 0.00001 -0.00543 0.00251
P10 -0.00201 -0.09159 -0.05362
P11 0.25911 1.13907 -0.24210
P12 0.00099 -0.00203 -0.00022
O1 -0.00076 -0.00064 -0.00102
O2 -0.00786 0.00441 0.00177
O3 -0.00035 0.00630 -0.00206
O4 0.00076 -0.00211 -0.00166
O5 -0.00125 -0.00495 0.00098
O6 -0.00139 0.00051 -0.00371
O7 -0.28674 -0.54881 0.02256
O8 -0.00120 -0.00136 -0.00001
O9 0.00034 -0.00324 -0.00071
O10 0.00195 -0.00461 -0.01134
O11 -0.00326 0.00540 0.00253
O12 -0.00127 -0.00322 -0.00058
O13 0.00046 -0.00267 0.00256
O14 -0.00310 0.01323 0.00678
O15 -0.00944 0.01591 -0.00353
O16 -0.00075 -0.00110 0.00130
O17 0.00029 -0.00002 -0.00087
O18 0.00172 0.00817 -0.00165
O19 0.00015 0.01021 0.00039
O20 0.00097 0.00192 -0.00097
O21 0.00185 -0.00077 0.00766
O22 0.00171 0.00362 -0.00292
O23 -0.00185 0.00631 -0.00306
O24 -0.00097 0.00162 -0.00196
O25 -0.00224 0.00282 -0.00284
O26 0.02730 -0.12703 -0.07876
O27 0.00742 -0.07545 0.00999
O28 0.00048 0.00297 0.00019
O29 -0.00057 -0.00053 -0.00145
O30 0.01312 0.01319 0.00631
O31 -0.00675 0.00190 -0.00075
O32 -0.00002 0.00032 -0.00060
O33 -0.00012 0.00468 -0.00229
O34 -0.00456 0.01207 0.01258
O35 -0.02095 -0.30894 0.30527
O36 -0.00034 0.00055 0.00084

P11 moved by 0.00145 0.00109 0.01489; energy -94700.664900
K1 -0.00496 -0.00950 0.00507
K2 0.01107 0.00153 -0.00679
K3 -0.00009 0.00042 -0.00024
K4 0.00464 -0.00749 0.00789
Tl1 -0.01066 0.01492 0.02020
Tl2 0.00056 -0.00128 0.00643
Tl3 -0.00123 0.00129 0.00571
Tl4 -0.00955 -0.01125 -0.01267
Rb1 0.00108 -0.00002 0.00952
Rb2 0.00088 0.00205 0.00120
Rb3 0.00054 0.00438 -0.00205
Rb4 -0.00117 0.00245 0.00280
P1 0.00033 -0.00394 0.00975
P2 0.04614 -0.03879 0.02940
P3 0.00222 -0.00578 -0.01757
P4 -0.00216 0.00047 0.01397
P5 0.00332 0.00928 0.00842
P6 -0.00207 0.00191 -0.00273
P7 -0.01499 0.00044 -0.01868
P8 0.00326 0.00285 0.00903
P9 0.00092 0.00132 0.00648
P10 0.01314 0.12197 0.02426
P11 -0.08156 0.15277 -0.93420
P12 0.00241 -0.00024 0.01006
O1 -0.00257 0.00201 -0.00576
O2 -0.00165 0.01735 0.00889
O3 0.00230 -0.00133 0.00518
O4 0.00132 -0.00068 -0.00496
O5 -0.00394 -0.00440 -0.00599
O6 -0.00652 0.00249 0.00012
O7 0.03801 0.04644 0.09354
O8 0.00171 0.00049 -0.00898
O9 0.00162 0.00478 -0.00380
O10 -0.00844 0.00941 -0.01060
O11 -0.00001 -0.00148 0.00804
O12 0.00254 -0.00066 -0.00822
O13 -0.00266 0.00010 -0.00592
O14 0.00118 0.00018 0.00409
O15 0.01403 -0.02298 0.02444
O16 -0.00025 -0.00567 -0.00585
O17 -0.00043 -0.00522 -0.00387
O18 -0.00014 -0.00088 0.00194
O19 0.00021 0.00423 0.00474
O20 -0.00094 -0.00120 -0.00314
O21 -0.00104 -0.00195 -0.00252
O22 0.00061 -0.00024 -0.00134
O23 0.00170 -0.00269 0.00714
O24 -0.00004 -0.00014 -0.00428
O25 -0.00273 0.00112 -0.00429
O26 -0.05512 0.05747 0.18340
O27 0.06944 -0.01071 0.08765
O28 0.00069 -0.00120 -0.00382
O29 0.00015 0.00266 -0.00426
O30 -0.01896 -0.02397 0.00174
O31 0.00528 -0.00105 0.01035
O32 -0.00110 -0.00053 -0.00456
O33 0.00091 0.00123 -0.00219
O34 0.00435 -0.01824 -0.01662
O35 -0.00182 -0.28335 0.49958
O36 0.00020 -0.00115 -0.00518

P11 moved by -0.00145 -0.00109 -0.01489; energy -94700.664980
K1 0.00585 0.00998 -0.00483
K2 -0.01086 -0.00175 0.00664
K3 0.00087 -0.00034 -0.00070
K4 -0.00429 0.00861 -0.00804
Tl1 0.01109 -0.01384 -0.01994
Tl2 -0.00179 0.00054 -0.00583
Tl3 0.00056 -0.00181 -0.00476
Tl4 0.00945 0.01176 0.01223
Rb1 -0.00075 -0.00023 -0.00853
Rb2 -0.00025 -0.00181 -0.00067
Rb3 -0.00064 -0.00462 0.00183
Rb4 0.00136 -0.00209 -0.00373
P1 0.00187 0.00447 -0.01024
P2 -0.04842 0.03744 -0.02731
P3 -0.00146 0.00718 0.01467
P4 0.00504 0.00024 -0.01139
P5 -0.00534 -0.00796 -0.00794
P6 -0.00022 -0.00327 0.00182
P7 0.01652 0.00047 0.01604
P8 0.00021 -0.00333 -0.00718
P9 -0.00304 -0.00142 -0.00364
P10 -0.01548 -0.12134 -0.02585
P11 0.08138 -0.10276 0.91545
P12 0.00074 0.00144 -0.01018
O1 0.00012 -0.00297 0.00506
O2 0.00179 -0.01651 -0.00678
O3 0.00143 -0.00080 -0.00220
O4 -0.00005 0.00218 0.00490
O5 0.00367 0.00366 0.00660
O6 0.00734 -0.00241 0.00060
O7 -0.04067 -0.04984 -0.09350
O8 -0.00285 -0.00058 0.00742
O9 -0.00310 -0.00390 0.00491
O10 0.01160 -0.00915 0.00926
O11 -0.00151 0.00093 -0.00835
O12 -0.00424 -0.00048 0.00681
O13 0.00019 -0.00082 0.00605
O14 -0.00245 0.00230 -0.00114
O15 -0.01087 0.02339 -0.02313
O16 -0.00032 0.00420 0.00509
O17 0.00040 0.00319 0.00362
O18 -0.00116 0.00168 -0.00113
O19 -0.00101 -0.00550 -0.00538
O20 0.00222 0.00184 0.00204
O21 0.00231 0.00285 0.00151
O22 0.00165 -0.00021 -0.00103
O23 -0.00311 0.00051 -0.00741
O24 -0.00199 0.00016 0.00439
O25 0.00128 0.00054 0.00206
O26 0.06104 -0.07436 -0.19940
O27 -0.07286 0.01099 -0.08797
O28 0.00045 0.00251 0.00356
O29 -0.00033 -0.00240 0.00359
O30 0.01944 0.02390 -0.00167
O31 -0.00523 -0.00149 -0.01005
O32 0.00009 -0.00029 0.00406
O33 0.00089 -0.00074 0.00060
O34 -0.00351 0.01940 0.01762
O35 -0.00143 0.25210 -0.46424
O36 -0.00165 0.00057 0.00567

P12 moved by 0.01500 -0.00001 0.00000; energy -94700.662393
K1 0.00113 0.00020 0.00077
K2 0.00086 -0.00047 0.00022
K3 0.00205 0.00084 -0.00024
K4 0.00424 0.00332 -0.01497
Tl1 -0.00223 -0.00143 0.00064
Tl2 -0.00105 0.00085 -0.00089
Tl3 0.03408 -0.00272 0.00290
Tl4 -0.00083 0.00116 0.00242
Rb1 -0.00069 0.01291 0.00668
Rb2 -0.00431 -0.00100 0.00538
Rb3 -0.00039 -0.00027 -0.00023
Rb4 0.00250 -0.00266 -0.00448
P1 0.07473 -0.02962 0.04275
P2 -0.00252 -0.00074 0.00209
P3 0.00055 0.00083 -0.00047
P4 0.00658 -0.01499 -0.00149
P5 0.00600 0.00272 -0.00056
P6 -0.00026 -0.00054 -0.00001
P7 0.00272 0.00109 -0.00267
P8 0.00604 -0.00677 0.00011
P9 -0.02684 -0.00336 0.01339
P10 -0.00649 0.00159 0.00563
P11 -0.00059 0.00242 0.00049
P12 -1.27030 -0.02355 0.22848
O1 0.09574 -0.03396 0.04745
O2 0.00040 -0.00021 0.00034
O3 0.00159 -0.00094 0.00114
O4 -0.00844 0.01122 0.00373
O5 -0.00277 -0.00483 0.00261
O6 0.00129 0.00051 0.00034
O7 0.00012 0.00058 0.00003
O8 0.00035 0.00519 0.00018
O9 -0.00716 0.00561 -0.00676
O10 0.00310 -0.00077 -0.00227
O11 -0.00101 -0.00008 -0.00076
O12 -0.00441 0.00159 0.00132
O13 -0.00517 0.00254 -0.00194
O14 -0.00132 0.00107 0.00200
O15 0.00179 0.00044 -0.00075
O16 -0.00170 0.00014 0.00075
O17 -0.00030 -0.00463 -0.00351
O18 -0.00116 0.00046 0.00019
O19 -0.00045 -0.00116 -0.00074
O20 -0.00085 0.00102 0.00001
O21 -0.00069 -0.00077 0.00062
O22 -0.00069 0.00006 -0.00233
O23 -0.00172 -0.00074 0.00093
O24 -0.00078 0.00314 -0.00044
O25 0.01200 0.00332 -0.00051
O26 -0.00005 -0.00349 -0.00231
O27 -0.00006 -0.00003 -0.00076
O28 0.09253 0.05312 0.00023
O29 -0.01842 -0.00321 -0.00410
O30 0.00345 0.00034 -0.00070
O31 -0.00120 -0.00181 0.00081
O32 0.74975 0.09085 -0.04343
O33 0.00906 0.00168 -0.00483
O34 -0.00038 0.00001 -0.00477
O35 0.00091 -0.00141 0.00136
O36 0.26160 -0.06465 -0.26910

P12 moved by -0.01500 0.00001 0.00000; energy -94700.662714
K1 -0.00035 0.00015 -0.00044
K2 -0.00075 0.00027 -0.00027
K3 -0.00127 -0.00082 -0.00069
K4 -0.00388 -0.00209 0.01471
Tl1 0.00278 0.00242 -0.00046
Tl2 -0.00014 -0.00161 0.00147
Tl3 -0.03508 0.00217 -0.00197
Tl4 0.00059 -0.00083 -0.00283
Rb1 0.00098 -0.01309 -0.00567
Rb2 0.00492 0.00122 -0.00486
Rb3 0.00029 -0.00002 0.00003
Rb4 -0.00230 0.00305 0.00358
P1 -0.07234 0.03091 -0.04405
P2 0.00081 -0.00090 -0.00082
P3 0.00015 0.00058 -0.00235
P4 -0.00357 0.01590 0.00409
P5 -0.00806 -0.00148 0.00100
P6 -0.00205 -0.00083 -0.00091
P7 -0.00127 -0.00021 -0.00005
P8 -0.00263 0.00619 0.00177
P9 0.02437 0.00339 -0.01038
P10 0.00368 -0.00006 -0.00683
P11 0.00047 0.00118 -0.00120
P12 1.19993 0.00596 -0.23618
O1 -0.09839 0.03489 -0.05075
O2 -0.00024 0.00092 0.00187
O3 0.00215 -0.00118 0.00184
O4 0.00960 -0.00983 -0.00375
O5 0.00255 0.00412 -0.00195
O6 -0.00032 -0.00048 0.00063
O7 0.00015 0.00104 0.00064
O8 -0.00160 -0.00531 -0.00169
O9 0.00543 -0.00471 0.00770
O10 -0.00022 0.00115 0.00109
O11 -0.00051 -0.00045 0.00037
O12 0.00270 -0.00277 -0.00273
O13 0.00269 -0.00328 0.00209
O14 0.00006 0.00142 0.00098
O15 0.00145 -0.00011 0.00211
O16 0.00114 -0.00155 -0.00149
O17 0.00026 0.00248 0.00314
O18 -0.00012 0.00035 0.00063
O19 -0.00035 -0.00007 0.00011
O20 0.00214 -0.00031 -0.00111
O21 0.00198 0.00172 -0.00162
O22 0.00293 -0.00049 -0.00003
O23 0.00034 -0.00142 -0.00118
O24 -0.00122 -0.00310 0.00054
O25 -0.01338 -0.00160 -0.00173
O26 -0.00134 -0.00173 0.00044
O27 -0.00123 0.00013 -0.00001
O28 -0.09009 -0.05110 -0.00017
O29 0.01817 0.00328 0.00356
O30 -0.00296 -0.00052 0.00084
O31 0.00128 -0.00075 -0.00049
O32 -0.67505 -0.07987 0.03864
O33 -0.00718 -0.00115 0.00307
O34 0.00126 0.00133 0.00601
O35 -0.00181 -0.00025 0.00110
O36 -0.26559 0.06777 0.28459

P12 moved by 0.00076 0.01498 0.00000; energy -94700.667087
K1 0.00026 0.00203 -0.00064
K2 -0.00031 0.00137 -0.00134
K3 0.00359 -0.00016 0.00329
K4 0.00188 -0.00458 -0.00532
Tl1 0.00133 0.01152 -0.00170
Tl2 0.00306 0.01377 -0.00704
Tl3 0.00374 -0.01085 -0.00017
Tl4 0.00216 -0.00536 -0.00021
Rb1 0.00957 0.01485 0.00802
Rb2 -0.00072 -0.00297 -0.00667
Rb3 -0.00088 0.00167 0.00264
Rb4 -0.00163 0.00240 0.00412
P1 -0.08176 0.01093 -0.02655
P2 -0.00049 0.00177 -0.00166
P3 0.00112 0.00186 -0.00040
P4 -0.00397 0.02216 0.00397
P5 -0.00634 0.01627 0.00259
P6 -0.00164 -0.00317 -0.00045
P7 0.00098 -0.00292 0.00072
P8 -0.01417 0.02195 -0.01056
P9 -0.05452 0.09832 0.11489
P10 -0.00082 0.00061 0.00415
P11 -0.00072 0.00448 -0.00128
P12 -0.06988 -0.62239 -0.07477
O1 -0.01420 0.10828 -0.07243
O2 0.00002 -0.00081 0.00081
O3 0.00173 -0.00090 0.00113
O4 0.01199 -0.01271 -0.00590
O5 -0.00097 -0.00712 0.00155
O6 0.00025 -0.00140 0.00127
O7 -0.00003 -0.00084 0.00073
O8 0.00125 -0.01356 -0.00242
O9 0.00912 -0.00946 0.01316
O10 0.00246 -0.00291 0.00103
O11 -0.00068 -0.00202 -0.00045
O12 0.00025 -0.00603 -0.00386
O13 0.00360 -0.00712 0.00353
O14 -0.00057 0.00321 0.00151
O15 0.00041 0.00149 -0.00138
O16 0.00240 -0.01339 -0.00428
O17 -0.00303 -0.03356 -0.01403
O18 -0.00022 0.00123 0.00027
O19 -0.00112 -0.00030 -0.00097
O20 0.00559 0.00002 0.00246
O21 0.00158 -0.00522 -0.00017
O22 0.00027 0.00269 -0.00145
O23 0.00015 0.00140 -0.00163
O24 0.00425 -0.00623 0.00514
O25 0.03006 -0.01753 0.00037
O26 -0.00064 -0.00381 -0.00166
O27 0.00024 -0.00120 0.00106
O28 0.06070 0.22339 0.02262
O29 0.01741 0.01822 0.00079
O30 -0.00024 0.00026 -0.00197
O31 -0.00010 0.00030 -0.00032
O32 0.11745 0.10281 -0.00245
O33 0.01037 0.00512 -0.03806
O34 0.00001 0.00151 -0.00185
O35 0.00001 -0.00189 0.00243
O36 -0.04970 0.10454 0.08976

P12 moved by -0.00076 -0.01498 0.00000; energy -94700.666889
K1 0.00052 -0.00167 0.00098
K2 0.00042 -0.00157 0.00129
K3 -0.00281 0.00021 -0.00421
K4 -0.00156 0.00575 0.00518
Tl1 -0.00079 -0.01050 0.00184
Tl2 -0.00428 -0.01451 0.00763
Tl3 -0.00436 0.01039 0.00106
Tl4 -0.00242 0.00570 -0.00019
Rb1 -0.00904 -0.01485 -0.00684
Rb2 0.00137 0.00326 0.00720
Rb3 0.00080 -0.00197 -0.00285
Rb4 0.00183 -0.00208 -0.00506
P1 0.08423 -0.01047 0.02581
P2 -0.00125 -0.00340 0.00299
P3 -0.00044 -0.00043 -0.00244
P4 0.00665 -0.02148 -0.00146
P5 0.00429 -0.01504 -0.00217
P6 -0.00066 0.00181 -0.00054
P7 0.00048 0.00379 -0.00345
P8 0.01777 -0.02257 0.01249
P9 0.05210 -0.10011 -0.11288
P10 -0.00195 0.00088 -0.00539
P11 0.00061 -0.00091 0.00059
P12 0.08542 0.65847 0.09346
O1 0.00850 -0.10697 0.06593
O2 0.00015 0.00150 0.00139
O3 0.00203 -0.00124 0.00188
O4 -0.01076 0.01432 0.00591
O5 0.00074 0.00641 -0.00086
O6 0.00073 0.00143 -0.00031
O7 0.00030 0.00248 -0.00007
O8 -0.00229 0.01336 0.00093
O9 -0.01082 0.01050 -0.01227
O10 0.00043 0.00329 -0.00226
O11 -0.00083 0.00147 0.00007
O12 -0.00193 0.00490 0.00245
O13 -0.00603 0.00642 -0.00336
O14 -0.00069 -0.00071 0.00148
O15 0.00282 -0.00115 0.00274
O16 -0.00298 0.01198 0.00355
O17 0.00303 0.03123 0.01351
O18 -0.00106 -0.00044 0.00057
O19 0.00032 -0.00093 0.00036
O20 -0.00436 0.00061 -0.00358
O21 -0.00029 0.00616 -0.00082
O22 0.00198 -0.00317 -0.00087
O23 -0.00154 -0.00357 0.00138
O24 -0.00634 0.00630 -0.00507
O25 -0.03164 0.01935 -0.00262
O26 -0.00076 -0.00138 -0.00019
O27 -0.00154 0.00131 -0.00185
O28 -0.06679 -0.25195 -0.03201
O29 -0.01763 -0.01808 -0.00147
O30 0.00071 -0.00043 0.00210
O31 0.00019 -0.00285 0.00064
O32 -0.12155 -0.10649 0.00195
O33 -0.00861 -0.00450 0.03660
O34 0.00084 -0.00012 0.00312
O35 -0.00092 0.00025 0.00003
O36 0.04962 -0.10794 -0.09205

P12 moved by 0.00145 0.00109 0.01489; energy -94700.664657
K1 0.00058 -0.00027 0.00025
K2 0.00072 -0.00114 0.00297
K3 0.00211 0.00230 0.00095
K4 -0.00830 -0.00118 0.00481
Tl1 -0.00091 -0.00463 0.00156
Tl2 -0.00019 0.00019 -0.00583
Tl3 -0.01021 -0.00658 -0.01066
Tl4 0.00075 0.00113 0.01112
Rb1 0.00682 0.01174 -0.00254
Rb2 0.00545 -0.01079 0.01472
Rb3 -0.00063 0.00044 0.00330
Rb4 -0.00530 0.00831 0.00873
P1 0.11236 -0.03171 0.02099
P2 0.00047 -0.00131 0.00432
P3 0.00197 -0.00106 0.00656
P4 -0.00308 -0.00881 -0.01371
P5 -0.00027 -0.00203 -0.00328
P6 -0.00186 -0.00117 0.00962
P7 0.00212 0.00201 0.00997
P8 -0.00380 0.00169 -0.01455
P9 -0.01489 0.05807 0.02720
P10 0.00270 0.00522 0.01184
P11 -0.00012 0.00222 0.00976
P12 0.13367 -0.15207 -0.96696
O1 0.03607 -0.07026 0.18262
O2 0.00031 0.00031 -0.00196
O3 -0.00081 0.00075 -0.00366
O4 -0.01548 0.01802 0.02354
O5 0.00002 0.00120 0.00261
O6 -0.00008 -0.00113 -0.00097
O7 -0.00001 0.00068 -0.00241
O8 0.00156 0.00066 0.00684
O9 -0.01401 0.01044 -0.01507
O10 0.00214 -0.00139 -0.00164
O11 -0.00139 0.00162 -0.00464
O12 -0.00259 0.00016 0.00575
O13 -0.00045 0.00101 0.00315
O14 0.00027 -0.00076 -0.00412
O15 -0.00129 0.00123 -0.00519
O16 0.00004 0.00028 0.00371
O17 -0.00241 -0.00799 0.00058
O18 -0.00160 0.00135 -0.00304
O19 -0.00060 -0.00129 -0.00490
O20 0.00258 0.00344 0.00426
O21 0.00078 0.00028 -0.00003
O22 0.00467 0.00356 -0.00527
O23 -0.00061 -0.00024 -0.00575
O24 -0.00099 0.00279 0.00697
O25 0.01223 -0.00600 0.00558
O26 -0.00089 -0.00721 -0.00648
O27 -0.00197 0.00091 -0.00367
O28 0.01864 0.07410 0.08975
O29 -0.02833 -0.00834 0.00152
O30 -0.00176 -0.00193 -0.00917
O31 -0.00168 -0.00194 -0.00457
O32 0.03418 0.01209 0.09508
O33 0.00359 -0.01082 -0.00913
O34 0.00009 -0.00130 -0.00462
O35 0.00031 0.00085 -0.00427
O36 -0.26074 0.11430 0.53740

P12 moved by -0.00145 -0.00109 -0.01489; energy -94700.664759
K1 0.00020 0.00063 0.00006
K2 -0.00061 0.00095 -0.00302
K3 -0.00134 -0.00227 -0.00183
K4 0.00882 0.00244 -0.00508
Tl1 0.00145 0.00564 -0.00136
Tl2 -0.00102 -0.00090 0.00638
Tl3 0.00978 0.00611 0.01154
Tl4 -0.00103 -0.00078 -0.01158
Rb1 -0.00647 -0.01186 0.00350
Rb2 -0.00476 0.01086 -0.01404
Rb3 0.00055 -0.00075 -0.00349
Rb4 0.00545 -0.00793 -0.00967
P1 -0.11077 0.03301 -0.02177
P2 -0.00221 -0.00035 -0.00308
P3 -0.00131 0.00242 -0.00939
P4 0.00607 0.00959 0.01632
P5 -0.00179 0.00330 0.00379
P6 -0.00044 -0.00021 -0.01064
P7 -0.00064 -0.00116 -0.01271
P8 0.00726 -0.00211 0.01639
P9 0.01284 -0.05892 -0.02351
P10 -0.00535 -0.00365 -0.01306
P11 0.00000 0.00140 -0.01047
P12 -0.08649 0.13462 0.94251
O1 -0.04644 0.07998 -0.19657
O2 -0.00014 0.00043 0.00418
O3 0.00457 -0.00288 0.00667
O4 0.01680 -0.01664 -0.02368
O5 -0.00025 -0.00192 -0.00197
O6 0.00106 0.00117 0.00196
O7 0.00028 0.00093 0.00308
O8 -0.00275 -0.00078 -0.00837
O9 0.01234 -0.00954 0.01589
O10 0.00074 0.00176 0.00048
O11 -0.00012 -0.00214 0.00425
O12 0.00088 -0.00133 -0.00716
O13 -0.00202 -0.00173 -0.00302
O14 -0.00153 0.00327 0.00713
O15 0.00450 -0.00089 0.00655
O16 -0.00062 -0.00175 -0.00448
O17 0.00237 0.00586 -0.00108
O18 0.00029 -0.00054 0.00389
O19 -0.00018 0.00010 0.00426
O20 -0.00130 -0.00282 -0.00537
O21 0.00051 0.00066 -0.00101
O22 -0.00240 -0.00401 0.00298
O23 -0.00078 -0.00191 0.00550
O24 -0.00105 -0.00277 -0.00683
O25 -0.01360 0.00761 -0.00795
O26 -0.00052 0.00198 0.00462
O27 0.00068 -0.00081 0.00292
O28 -0.01822 -0.07473 -0.08939
O29 0.02824 0.00854 -0.00226
O30 0.00216 0.00171 0.00926
O31 0.00177 -0.00061 0.00491
O32 -0.04137 -0.01363 -0.09555
O33 -0.00179 0.01165 0.00733
O34 0.00070 0.00266 0.00590
O35 -0.00121 -0.00254 0.00675
O36 0.23016 -0.10439 -0.49963

O1 moved by 0.01500 -0.00001 0.00000; energy -94700.668262
K1 0.00005 0.00072 0.00008
K2 -0.00100 0.00143 -0.00226
K3 0.00081 -0.00241 -0.00068
K4 -0.00752 0.00013 0.00429
Tl1 0.00395 0.00213 0.00130
Tl2 0.00030 0.00212 -0.00013
Tl3 -0.00525 -0.00083 0.00498
Tl4 0.00289 -0.00247 -0.00244
Rb1 -0.00249 -0.00442 -0.00142
Rb2 0.00007 0.00115 -0.00234
Rb3 -0.00034 0.00034 0.00009
Rb4 0.00097 -0.00106 -0.00097
P1 0.23589 -0.01719 0.04531
P2 -0.00021 -0.00024 -0.00118
P3 0.00016 0.00125 -0.00299
P4 0.01582 0.03002 0.01126
P5 -0.00746 0.00462 0.00110
P6 -0.00075 -0.00127 -0.00315
P7 -0.00044 -0.00088 -0.00370
P8 -0.00201 0.00564 0.00059
P9 -0.00483 0.01360 0.01234
P10 -0.00116 0.00000 -0.00361
P11 0.00001 0.00133 -0.00166
P12 0.09926 -0.01696 0.03478
O1 -0.46731 0.11245 -0.15626
O2 -0.00008 0.00031 0.00185
O3 0.00232 -0.00139 0.00262
O4 0.03303 -0.03682 -0.02072
O5 0.00304 -0.00040 -0.00047
O6 0.00006 -0.00018 0.00119
O7 0.00052 0.00082 0.00077
O8 -0.00831 -0.00282 -0.00226
O9 0.01960 -0.01630 0.02376
O10 0.00107 0.00023 0.00060
O11 -0.00110 -0.00080 0.00038
O12 -0.00084 -0.00616 -0.00607
O13 0.00100 -0.00582 0.00135
O14 -0.00079 0.00237 0.00295
O15 0.00220 -0.00001 0.00199
O16 0.00111 -0.00384 -0.00224
O17 -0.00135 -0.00603 -0.00193
O18 -0.00048 0.00041 0.00103
O19 -0.00051 -0.00019 0.00046
O20 0.00182 -0.00061 -0.00120
O21 0.00187 -0.00043 -0.00064
O22 0.00036 -0.00071 0.00047
O23 0.00038 -0.00081 0.00112
O24 0.00003 -0.00203 0.00018
O25 0.00241 -0.00291 -0.00095
O26 -0.00066 -0.00181 -0.00010
O27 -0.00076 -0.00017 0.00049
O28 -0.00642 -0.02286 -0.00025
O29 0.05042 0.01554 0.00891
O30 0.00003 0.00009 0.00189
O31 0.00059 -0.00024 0.00139
O32 0.05758 -0.02921 0.04825
O33 0.00080 -0.00460 -0.00613
O34 0.00076 0.00114 0.00234
O35 -0.00091 -0.00073 0.00139
O36 -0.01827 -0.00222 0.00422

O1 moved by -0.01500 0.00001 0.00000; energy -94700.668149
K1 0.00072 -0.00038 0.00025
K2 0.00112 -0.00165 0.00225
K3 -0.00006 0.00250 -0.00023
K4 0.00809 0.00106 -0.00450
Tl1 -0.00346 -0.00117 -0.00115
Tl2 -0.00154 -0.00295 0.00073
Tl3 0.00450 0.00036 -0.00421
Tl4 -0.00320 0.00285 0.00205
Rb1 0.00286 0.00422 0.00241
Rb2 0.00059 -0.00094 0.00290
Rb3 0.00027 -0.00064 -0.00029
Rb4 -0.00081 0.00147 0.00005
P1 -0.26196 0.02322 -0.05463
P2 -0.00151 -0.00142 0.00250
P3 0.00052 0.00014 0.00020
P4 -0.01323 -0.02982 -0.00891
P5 0.00550 -0.00349 -0.00065
P6 -0.00158 -0.00009 0.00225
P7 0.00191 0.00177 0.00105
P8 0.00554 -0.00629 0.00126
P9 0.00290 -0.01408 -0.00985
P10 -0.00156 0.00155 0.00243
P11 -0.00012 0.00227 0.00099
P12 -0.09488 0.01573 -0.03171
O1 0.49488 -0.11755 0.16203
O2 0.00024 0.00041 0.00034
O3 0.00142 -0.00073 0.00034
O4 -0.03308 0.03959 0.02156
O5 -0.00329 -0.00028 0.00114
O6 0.00091 0.00022 -0.00024
O7 -0.00026 0.00080 -0.00012
O8 0.00728 0.00271 0.00076
O9 -0.02186 0.01800 -0.02389
O10 0.00181 0.00015 -0.00180
O11 -0.00041 0.00028 -0.00078
O12 -0.00086 0.00512 0.00479
O13 -0.00350 0.00522 -0.00123
O14 -0.00046 0.00011 -0.00001
O15 0.00102 0.00034 -0.00066
O16 -0.00170 0.00248 0.00153
O17 0.00137 0.00419 0.00174
O18 -0.00082 0.00040 -0.00021
O19 -0.00029 -0.00103 -0.00111
O20 -0.00057 0.00128 0.00012
O21 -0.00059 0.00141 -0.00038
O22 0.00192 0.00027 -0.00283
O23 -0.00177 -0.00136 -0.00142
O24 -0.00208 0.00211 -0.00007
O25 -0.00400 0.00467 -0.00130
O26 -0.00074 -0.00342 -0.00177
O27 -0.00053 0.00028 -0.00128
O28 0.00721 0.02503 0.00000
O29 -0.05267 -0.01639 -0.01002
O30 0.00042 -0.00029 -0.00181
O31 -0.00051 -0.00233 -0.00110
O32 -0.05693 0.02772 -0.04752
O33 0.00094 0.00517 0.00459
O34 0.00008 0.00021 -0.00108
O35 0.00000 -0.00092 0.00107
O36 0.01673 0.00193 -0.00462

O1 moved by 0.00076 0.01498 0.00000; energy -94700.670183
K1 0.00054 -0.00057 0.00028
K2 0.00076 -0.00107 0.00172
K3 -0.00010 -0.00156 -0.00165
K4 0.00028 0.00397 -0.00130
Tl1 -0.00134 -0.00511 0.00155
Tl2 -0.00155 -0.00475 0.00121
Tl3 -0.00062 0.00056 0.00205
Tl4 -0.00122 0.00334 0.00062
Rb1 -0.00020 0.00079 -0.00116
Rb2 0.00061 -0.00037 0.00194
Rb3 0.00006 -0.00119 -0.00048
Rb4 -0.00044 0.00143 -0.00048
P1 0.00512 0.07425 -0.01333
P2 -0.00100 -0.00173 0.00203
P3 0.00056 -0.00095 0.00010
P4 0.00287 -0.01483 -0.00443
P5 0.00276 -0.00571 -0.00084
P6 -0.00121 -0.00081 0.00165
P7 0.00123 0.00270 -0.00152
P8 0.00436 -0.00784 0.00268
P9 0.00911 -0.01753 -0.01968
P10 -0.00109 0.00230 0.00070
P11 -0.00011 0.00194 0.00208
P12 -0.02620 0.10845 -0.07591
O1 0.08659 -0.22097 0.13232
O2 0.00012 0.00087 0.00067
O3 0.00117 -0.00039 0.00033
O4 -0.02956 0.01192 0.01234
O5 -0.00072 0.00145 0.00050
O6 0.00062 0.00028 -0.00007
O7 0.00001 0.00105 -0.00041
O8 -0.00218 0.00909 0.00405
O9 -0.03291 0.00617 -0.02580
O10 0.00145 0.00066 -0.00134
O11 -0.00109 0.00142 -0.00144
O12 -0.00242 0.00228 0.00303
O13 -0.00393 0.00314 -0.00113
O14 -0.00062 0.00055 0.00094
O15 0.00165 -0.00030 0.00049
O16 -0.00123 0.00388 0.00173
O17 0.00147 0.00703 0.00334
O18 -0.00083 0.00057 -0.00018
O19 -0.00021 -0.00043 -0.00079
O20 0.00001 0.00193 -0.00088
O21 0.00018 0.00272 -0.00072
O22 0.00136 0.00029 -0.00228
O23 -0.00094 -0.00170 0.00065
O24 -0.00183 0.00214 -0.00073
O25 -0.00607 0.00528 -0.00179
O26 -0.00067 -0.00374 -0.00209
O27 -0.00089 0.00038 -0.00143
O28 -0.01634 0.05350 -0.01346
O29 0.02912 -0.00828 0.00900
O30 0.00005 -0.00056 -0.00077
O31 -0.00031 -0.00261 -0.00037
O32 -0.00996 -0.00710 -0.00800
O33 -0.00163 0.00509 0.00573
O34 0.00050 -0.00032 -0.00017
O35 -0.00019 -0.00108 -0.00007
O36 -0.00302 -0.00990 -0.00903

O1 moved by -0.00076 -0.01498 0.00000; energy -94700.670185
K1 0.00023 0.00093 0.00004
K2 -0.00065 0.00089 -0.00179
K3 0.00089 0.00157 0.00074
K4 0.00002 -0.00277 0.00115
Tl1 0.00191 0.00614 -0.00136
Tl2 0.00035 0.00400 -0.00065
Tl3 -0.00006 -0.00111 -0.00109
Tl4 0.00099 -0.00304 -0.00107
Rb1 0.00051 -0.00101 0.00217
Rb2 0.00003 0.00060 -0.00144
Rb3 -0.00014 0.00090 0.00029
Rb4 0.00065 -0.00105 -0.00047
P1 -0.00124 -0.07354 0.01310
P2 -0.00072 0.00009 -0.00078
P3 0.00014 0.00234 -0.00293
P4 0.00025 0.01580 0.00709
P5 -0.00484 0.00698 0.00132
P6 -0.00110 -0.00058 -0.00261
P7 0.00023 -0.00184 -0.00120
P8 -0.00097 0.00735 -0.00085
P9 -0.01137 0.01748 0.02294
P10 -0.00167 -0.00076 -0.00192
P11 -0.00001 0.00167 -0.00279
P12 0.03259 -0.10865 0.08104
O1 -0.09389 0.22316 -0.13934
O2 0.00004 -0.00015 0.00155
O3 0.00258 -0.00173 0.00265
O4 0.03049 -0.01075 -0.01229
O5 0.00052 -0.00217 0.00015
O6 0.00034 -0.00024 0.00105
O7 0.00026 0.00057 0.00107
O8 0.00086 -0.00904 -0.00546
O9 0.03104 -0.00538 0.02636
O10 0.00143 -0.00028 0.00017
O11 -0.00044 -0.00195 0.00104
O12 0.00069 -0.00347 -0.00445
O13 0.00146 -0.00389 0.00127
O14 -0.00064 0.00196 0.00205
O15 0.00158 0.00063 0.00087
O16 0.00067 -0.00533 -0.00249
O17 -0.00151 -0.00907 -0.00366
O18 -0.00046 0.00024 0.00101
O19 -0.00060 -0.00078 0.00016
O20 0.00128 -0.00126 -0.00021
O21 0.00113 -0.00179 -0.00029
O22 0.00089 -0.00072 -0.00006
O23 -0.00043 -0.00045 -0.00090
O24 -0.00017 -0.00211 0.00085
O25 0.00470 -0.00363 -0.00048
O26 -0.00073 -0.00147 0.00023
O27 -0.00040 -0.00028 0.00067
O28 0.01794 -0.05435 0.01394
O29 -0.02941 0.00861 -0.00976
O30 0.00041 0.00037 0.00090
O31 0.00040 0.00006 0.00070
O32 0.00936 0.00636 0.00768
O33 0.00348 -0.00465 -0.00751
O34 0.00035 0.00167 0.00144
O35 -0.00071 -0.00059 0.00253
O36 0.00144 0.00954 0.00957

O1 moved by 0.00145 0.00109 0.01489; energy -94700.669193
K1 0.00034 0.00052 -0.00062
K2 -0.00109 0.00188 -0.00288
K3 0.00031 -0.00147 0.00009
K4 -0.00106 -0.00060 0.00278
Tl1 0.00299 0.00613 0.00171
Tl2 -0.00029 0.00143 0.00053
Tl3 0.00045 0.00132 0.00405
Tl4 0.00110 -0.00331 -0.00660
Rb1 -0.00176 -0.00371 0.00012
Rb2 -0.00109 0.00222 -0.00329
Rb3 0.00006 0.00004 -0.00069
Rb4 0.00167 -0.00253 -0.00399
P1 0.04643 -0.00841 0.08873
P2 -0.00117 -0.00005 -0.00325
P3 -0.00064 0.00121 -0.00501
P4 0.00427 0.00139 0.00827
P5 -0.00232 0.00493 0.00473
P6 -0.00051 -0.00127 -0.00605
P7 -0.00044 -0.00240 -0.00612
P8 0.00062 0.00395 0.00337
P9 -0.00479 0.00554 0.02375
P10 -0.00171 -0.00094 -0.00640
P11 -0.00016 0.00243 -0.00577
P12 0.06105 -0.06953 0.19347
O1 -0.20018 0.14239 -0.34468
O2 0.00000 0.00061 0.00284
O3 0.00315 -0.00182 0.00403
O4 -0.01175 0.00481 -0.01289
O5 0.00027 -0.00174 -0.00218
O6 0.00062 0.00016 0.00206
O7 0.00034 0.00030 0.00188
O8 -0.00360 0.00230 -0.00317
O9 0.04400 -0.02620 0.02766
O10 0.00106 0.00038 0.00138
O11 -0.00059 -0.00148 0.00153
O12 -0.00049 -0.00098 -0.00252
O13 -0.00169 -0.00096 -0.00336
O14 -0.00106 0.00314 0.00448
O15 0.00262 0.00003 0.00329
O16 0.00017 -0.00372 -0.00316
O17 -0.00034 -0.00479 -0.00473
O18 -0.00036 0.00033 0.00204
O19 -0.00023 0.00052 0.00155
O20 0.00073 -0.00098 -0.00190
O21 0.00092 -0.00037 -0.00180
O22 -0.00046 -0.00133 0.00175
O23 -0.00018 -0.00059 0.00175
O24 -0.00012 -0.00188 -0.00098
O25 0.00035 -0.00113 -0.00404
O26 -0.00077 -0.00082 0.00180
O27 0.00016 -0.00087 0.00209
O28 0.00337 -0.02093 -0.01393
O29 0.02907 0.01007 -0.01364
O30 0.00033 0.00038 0.00426
O31 0.00138 0.00013 0.00269
O32 0.02866 -0.01587 0.00881
O33 -0.00085 0.00775 -0.00618
O34 -0.00003 0.00146 0.00353
O35 -0.00097 -0.00210 0.00394
O36 0.00411 -0.02492 0.05485

O1 moved by -0.00145 -0.00109 -0.01489; energy -94700.669278
K1 0.00043 -0.00016 0.00096
K2 0.00119 -0.00206 0.00280
K3 0.00047 0.00149 -0.00100
K4 0.00140 0.00179 -0.00294
Tl1 -0.00243 -0.00511 -0.00157
Tl2 -0.00092 -0.00217 0.00007
Tl3 -0.00110 -0.00184 -0.00307
Tl4 -0.00134 0.00363 0.00615
Rb1 0.00205 0.00344 0.00090
Rb2 0.00170 -0.00195 0.00376
Rb3 -0.00015 -0.00032 0.00048
Rb4 -0.00144 0.00285 0.00302
P1 -0.04639 0.00973 -0.08919
P2 -0.00055 -0.00159 0.00452
P3 0.00133 0.00022 0.00215
P4 -0.00123 -0.00022 -0.00557
P5 0.00021 -0.00364 -0.00427
P6 -0.00179 -0.00009 0.00506
P7 0.00190 0.00327 0.00335
P8 0.00281 -0.00443 -0.00150
P9 0.00264 -0.00565 -0.02075
P10 -0.00107 0.00245 0.00515
P11 0.00004 0.00116 0.00502
P12 -0.05030 0.06031 -0.18140
O1 0.19180 -0.13279 0.32976
O2 0.00016 0.00010 -0.00062
O3 0.00061 -0.00032 -0.00102
O4 0.01334 -0.00370 0.01250
O5 -0.00047 0.00101 0.00284
O6 0.00035 -0.00012 -0.00109
O7 -0.00007 0.00132 -0.00121
O8 0.00234 -0.00247 0.00161
O9 -0.04646 0.02789 -0.02720
O10 0.00182 0.00000 -0.00257
O11 -0.00093 0.00093 -0.00189
O12 -0.00120 -0.00025 0.00103
O13 -0.00075 0.00019 0.00353
O14 -0.00021 -0.00064 -0.00147
O15 0.00063 0.00030 -0.00191
O16 -0.00073 0.00226 0.00239
O17 0.00031 0.00278 0.00444
O18 -0.00093 0.00048 -0.00120
O19 -0.00057 -0.00175 -0.00216
O20 0.00055 0.00162 0.00079
O21 0.00039 0.00130 0.00080
O22 0.00269 0.00086 -0.00408
O23 -0.00119 -0.00157 -0.00197
O24 -0.00190 0.00190 0.00107
O25 -0.00180 0.00279 0.00178
O26 -0.00063 -0.00437 -0.00364
O27 -0.00145 0.00098 -0.00285
O28 -0.00232 0.02204 0.01340
O29 -0.02908 -0.00984 0.01334
O30 0.00015 -0.00056 -0.00412
O31 -0.00130 -0.00268 -0.00235
O32 -0.02853 0.01468 -0.00905
O33 0.00268 -0.00725 0.00450
O34 0.00088 -0.00010 -0.00225
O35 0.00006 0.00044 -0.00145
O36 -0.00574 0.02344 -0.05187

O2 moved by 0.01500 -0.00001 0.00000; energy -94700.670302
K1 -0.00493 0.00123 0.00087
K2 -0.00065 -0.00102 0.00144
K3 0.00033 0.00051 0.00028
K4 -0.00005 0.00080 -0.00011
Tl1 0.00110 -0.00041 0.00010
Tl2 0.00105 -0.00106 0.00075
Tl3 -0.00077 -0.00004 -0.00016
Tl4 0.00039 0.00019 -0.00047
Rb1 -0.00014 0.00045 0.00117
Rb2 0.00111 -0.00086 0.00067
Rb3 -0.00312 -0.00171 -0.00180
Rb4 0.00075 -0.00062 -0.00110
P1 0.00140 0.00046 -0.00030
P2 0.09183 0.05677 0.00786
P3 0.10263 -0.03475 -0.07130
P4 0.00217 0.00040 0.00087
P5 -0.00147 0.00051 0.00104
P6 -0.00897 0.01262 -0.01910
P7 -0.00158 0.00319 0.00011
P8 0.00087 -0.00018 0.00224
P9 -0.00064 0.00029 0.00165
P10 -0.00284 0.00352 -0.00073
P11 -0.00342 0.01002 -0.00233
P12 0.00189 0.00052 0.00016
O1 -0.00139 -0.00044 -0.00043
O2 -0.20173 0.00200 0.08618
O3 0.03662 -0.03354 -0.00819
O4 0.00050 0.00070 0.00005
O5 -0.00013 -0.00021 0.00007
O6 0.01344 0.04032 0.01483
O7 0.00527 -0.00544 0.00346
O8 -0.00101 -0.00014 -0.00093
O9 -0.00093 0.00052 0.00062
O10 -0.00775 -0.02338 -0.02011
O11 -0.01073 -0.00524 -0.01140
O12 -0.00057 -0.00058 -0.00010
O13 -0.00132 -0.00035 0.00003
O14 0.00020 -0.00323 0.00137
O15 0.00314 -0.00093 0.00131
O16 -0.00005 -0.00099 -0.00098
O17 -0.00028 -0.00114 -0.00046
O18 0.00552 0.00012 0.00355
O19 -0.01151 0.01143 0.00696
O20 0.00089 0.00051 -0.00088
O21 0.00111 0.00068 -0.00090
O22 0.00235 -0.00331 0.00355
O23 -0.00016 -0.00213 -0.00087
O24 -0.00055 0.00007 -0.00101
O25 -0.00087 0.00095 -0.00164
O26 0.00005 -0.00519 -0.00212
O27 -0.00793 -0.01724 0.00431
O28 0.00049 0.00065 -0.00024
O29 -0.00025 -0.00006 -0.00024
O30 0.00034 -0.00061 0.00011
O31 0.00017 -0.00171 -0.00038
O32 -0.00052 -0.00054 -0.00034
O33 0.00087 0.00018 -0.00077
O34 0.00127 0.00012 0.00047
O35 -0.00038 -0.00255 0.00303
O36 -0.00118 -0.00011 0.00025

O2 moved by -0.01500 0.00001 0.00000; energy -94700.670303
K1 0.00569 -0.00085 -0.00052
K2 0.00074 0.00083 -0.00150
K3 0.00044 -0.00046 -0.00119
K4 0.00041 0.00039 -0.00005
Tl1 -0.00054 0.00141 0.00007
Tl2 -0.00227 0.00031 -0.00017
Tl3 0.00011 -0.00049 0.00109
Tl4 -0.00065 0.00011 0.00004
Rb1 0.00046 -0.00068 -0.00017
Rb2 -0.00048 0.00110 -0.00016
Rb3 0.00304 0.00141 0.00157
Rb4 -0.00056 0.00096 0.00014
P1 0.00080 0.00013 -0.00014
P2 -0.09171 -0.05767 -0.00649
P3 -0.10114 0.03838 0.07101
P4 0.00076 0.00037 0.00170
P5 -0.00059 0.00073 -0.00057
P6 0.00665 -0.01410 0.01841
P7 0.00306 -0.00238 -0.00285
P8 0.00258 -0.00035 -0.00037
P9 -0.00149 -0.00046 0.00126
P10 0.00009 -0.00204 -0.00048
P11 0.00359 -0.00634 0.00168
P12 0.00126 0.00068 -0.00025
O1 -0.00107 -0.00053 -0.00029
O2 0.20114 -0.00457 -0.08688
O3 -0.03428 0.03249 0.01163
O4 0.00077 0.00076 -0.00014
O5 -0.00010 -0.00050 0.00059
O6 -0.01300 -0.04122 -0.01417
O7 -0.00493 0.00690 -0.00273
O8 -0.00019 0.00003 -0.00059
O9 -0.00054 0.00032 0.00044
O10 0.01054 0.02369 0.01867
O11 0.00938 0.00456 0.01114
O12 -0.00113 -0.00057 -0.00131
O13 -0.00115 -0.00037 0.00011
O14 -0.00146 0.00581 0.00161
O15 0.00008 0.00128 0.00003
O16 -0.00052 -0.00044 0.00023
O17 0.00026 -0.00083 0.00020
O18 -0.00684 0.00070 -0.00277
O19 0.01075 -0.01240 -0.00753
O20 0.00039 0.00015 -0.00022
O21 0.00019 0.00026 -0.00011
O22 -0.00010 0.00290 -0.00596
O23 -0.00122 -0.00001 0.00062
O24 -0.00147 -0.00004 0.00110
O25 -0.00060 0.00074 -0.00062
O26 -0.00148 -0.00001 0.00027
O27 0.00638 0.01755 -0.00506
O28 0.00065 0.00068 -0.00004
O29 0.00007 0.00031 -0.00045
O30 0.00012 0.00044 0.00001
O31 -0.00008 -0.00083 0.00071
O32 -0.00050 -0.00028 -0.00016
O33 0.00092 0.00036 -0.00087
O34 -0.00042 0.00125 0.00080
O35 -0.00058 0.00089 -0.00058
O36 -0.00028 -0.00047 0.00024

O2 moved by 0.00076 0.01498 0.00000; energy -94700.667992
K1 0.00058 0.00486 -0.00032
K2 -0.00052 0.00142 0.00405
K3 0.00119 -0.00020 -0.00375
K4 0.00033 -0.00067 -0.00003
Tl1 -0.00100 0.00298 -0.00043
Tl2 -0.00238 0.00472 -0.00320
Tl3 0.00005 -0.00129 0.00172
Tl4 -0.00152 -0.01063 -0.00125
Rb1 0.00106 -0.00251 -0.00230
Rb2 -0.00076 0.00026 0.00440
Rb3 -0.00303 0.00202 -0.00310
Rb4 -0.00087 -0.00517 -0.00127
P1 0.00129 -0.00180 -0.00257
P2 0.04988 0.22281 0.05705
P3 -0.01422 0.11917 0.05562
P4 0.00108 -0.00137 -0.00377
P5 -0.00126 0.00252 -0.00289
P6 0.00816 -0.01371 0.01713
P7 0.00466 -0.01031 -0.00224
P8 0.00173 0.00169 -0.00135
P9 -0.00122 0.00154 -0.00271
P10 -0.00098 -0.01332 0.00062
P11 0.03673 -0.00369 0.01325
P12 0.00103 -0.00052 0.00004
O1 -0.00129 0.00003 -0.00014
O2 -0.00226 -0.50611 -0.19932
O3 -0.03353 0.00998 0.00441
O4 0.00055 0.00295 0.00190
O5 -0.00006 -0.00113 0.00122
O6 0.02822 0.02713 0.01072
O7 -0.00639 -0.00281 -0.00333
O8 -0.00012 0.00010 0.00129
O9 -0.00143 0.00177 0.00169
O10 -0.00387 0.03141 0.03044
O11 -0.00577 -0.01886 0.00513
O12 -0.00130 0.00006 0.00231
O13 -0.00015 -0.00107 0.00229
O14 -0.00295 0.00836 0.00223
O15 -0.00124 0.00486 -0.00215
O16 -0.00045 -0.00159 0.00064
O17 -0.00027 -0.00210 0.00224
O18 -0.00387 0.00090 -0.00343
O19 -0.00681 0.06354 0.05148
O20 0.00116 -0.00047 0.00041
O21 0.00024 -0.00163 0.00139
O22 -0.00241 0.00186 -0.00918
O23 -0.00194 0.00304 -0.00011
O24 -0.00161 -0.00210 0.00072
O25 0.00027 -0.00014 0.00060
O26 -0.00466 0.00568 0.00077
O27 -0.02487 0.05511 -0.02177
O28 0.00032 0.00084 0.00116
O29 0.00017 0.00134 0.00003
O30 0.00068 0.00580 -0.00113
O31 -0.00007 0.00351 -0.00098
O32 -0.00041 0.00058 -0.00017
O33 0.00115 0.00017 0.00178
O34 0.00039 0.00414 0.00077
O35 -0.00446 0.00476 -0.00678
O36 -0.00099 0.00131 0.00008

O2 moved by -0.00076 -0.01498 0.00000; energy -94700.667847
K1 0.00020 -0.00458 0.00064
K2 0.00062 -0.00167 -0.00416
K3 -0.00043 0.00029 0.00288
K4 0.00001 0.00188 -0.00014
Tl1 0.00160 -0.00205 0.00065
Tl2 0.00119 -0.00557 0.00385
Tl3 -0.00072 0.00078 -0.00080
Tl4 0.00128 0.01098 0.00078
Rb1 -0.00075 0.00232 0.00335
Rb2 0.00146 0.00020 -0.00403
Rb3 0.00296 -0.00230 0.00292
Rb4 0.00109 0.00560 0.00034
P1 0.00092 0.00240 0.00215
P2 -0.05808 -0.25172 -0.06587
P3 0.01121 -0.11412 -0.05204
P4 0.00186 0.00214 0.00643
P5 -0.00080 -0.00132 0.00344
P6 -0.01056 0.01256 -0.01839
P7 -0.00326 0.01132 -0.00047
P8 0.00172 -0.00223 0.00325
P9 -0.00090 -0.00168 0.00565
P10 -0.00181 0.01503 -0.00185
P11 -0.03756 0.00723 -0.01420
P12 0.00213 0.00174 -0.00013
O1 -0.00117 -0.00100 -0.00058
O2 0.01254 0.53317 0.20557
O3 0.03738 -0.01257 -0.00121
O4 0.00071 -0.00152 -0.00201
O5 -0.00017 0.00045 -0.00059
O6 -0.02843 -0.02775 -0.01008
O7 0.00674 0.00459 0.00403
O8 -0.00108 -0.00021 -0.00285
O9 -0.00005 -0.00094 -0.00063
O10 0.00715 -0.03219 -0.03311
O11 0.00457 0.01811 -0.00637
O12 -0.00039 -0.00122 -0.00376
O13 -0.00234 0.00037 -0.00219
O14 0.00170 -0.00598 0.00074
O15 0.00452 -0.00459 0.00354
O16 -0.00011 0.00016 -0.00142
O17 0.00024 0.00013 -0.00254
O18 0.00263 -0.00011 0.00432
O19 0.00612 -0.06283 -0.05067
O20 0.00011 0.00114 -0.00153
O21 0.00108 0.00260 -0.00245
O22 0.00465 -0.00233 0.00690
O23 0.00057 -0.00527 -0.00015
O24 -0.00040 0.00216 -0.00064
O25 -0.00174 0.00183 -0.00287
O26 0.00335 -0.01099 -0.00266
O27 0.02426 -0.05733 0.02202
O28 0.00082 0.00048 -0.00146
O29 -0.00035 -0.00111 -0.00073
O30 -0.00021 -0.00605 0.00125
O31 0.00016 -0.00612 0.00132
O32 -0.00061 -0.00142 -0.00034
O33 0.00065 0.00035 -0.00344
O34 0.00047 -0.00283 0.00049
O35 0.00366 -0.00647 0.00941
O36 -0.00047 -0.00191 0.00040

O2 moved by 0.00145 0.00109 0.01489; energy -94700.669228
K1 0.00249 0.00173 0.00031
K2 0.00136 0.00268 0.00323
K3 0.00168 -0.00227 -0.00442
K4 0.00015 0.00036 -0.00066
Tl1 -0.00249 0.00431 -0.00465
Tl2 -0.00311 0.00221 -0.00689
Tl3 -0.00037 -0.00008 -0.00033
Tl4 -0.00076 -0.00517 -0.00050
Rb1 0.00114 -0.00228 -0.00254
Rb2 0.00003 0.00081 0.00387
Rb3 -0.00272 -0.00024 -0.00074
Rb4 -0.00088 -0.00308 -0.00040
P1 0.00094 0.00022 -0.00433
P2 0.01312 0.05499 0.09574
P3 -0.05034 0.07969 0.18484
P4 0.00040 -0.00039 -0.00483
P5 -0.00106 0.00148 -0.00659
P6 0.00097 -0.00565 0.02046
P7 0.00272 -0.00433 0.00126
P8 0.00228 -0.00058 -0.00520
P9 -0.00211 -0.00033 -0.00360
P10 -0.00055 -0.00458 0.00340
P11 0.00426 0.00139 0.00824
P12 0.00081 0.00026 -0.00302
O1 -0.00050 -0.00092 0.00135
O2 0.07103 -0.24642 -0.33936
O3 -0.01406 0.00689 -0.01353
O4 0.00069 0.00225 0.00240
O5 0.00085 -0.00101 0.00242
O6 0.01942 0.02374 -0.01040
O7 0.00033 -0.00233 -0.00296
O8 -0.00006 0.00072 0.00274
O9 -0.00140 -0.00008 0.00254
O10 -0.00606 0.05229 0.02886
O11 -0.02558 0.01128 0.05220
O12 -0.00158 0.00015 0.00236
O13 0.00022 -0.00134 0.00351
O14 -0.00197 0.00319 -0.00131
O15 -0.00016 0.00241 -0.00203
O16 -0.00076 0.00059 0.00299
O17 0.00039 -0.00083 0.00379
O18 -0.00291 0.00048 -0.00433
O19 -0.00611 0.03575 0.01177
O20 0.00118 0.00005 0.00173
O21 -0.00102 -0.00139 0.00307
O22 0.00700 -0.00459 -0.00606
O23 -0.00156 0.00173 -0.00140
O24 -0.00250 -0.00095 0.00310
O25 0.00070 0.00009 0.00176
O26 -0.00097 -0.00087 -0.00395
O27 -0.00340 -0.01011 -0.01497
O28 0.00034 0.00143 0.00216
O29 -0.00011 0.00054 0.00114
O30 0.00027 0.00204 -0.00250
O31 -0.00014 0.00068 -0.00143
O32 -0.00012 0.00013 0.00080
O33 0.00127 0.00012 0.00172
O34 0.00059 0.00191 -0.00067
O35 -0.00042 0.00098 -0.00186
O36 -0.00089 0.00029 0.00167

O2 moved by -0.00145 -0.00109 -0.01489; energy -94700.669255
K1 -0.00173 -0.00136 -0.00001
K2 -0.00123 -0.00283 -0.00323
K3 -0.00088 0.00228 0.00348
K4 0.00020 0.00083 0.00050
Tl1 0.00300 -0.00324 0.00478
Tl2 0.00190 -0.00297 0.00747
Tl3 -0.00029 -0.00045 0.00125
Tl4 0.00049 0.00540 0.00007
Rb1 -0.00082 0.00206 0.00352
Rb2 0.00061 -0.00053 -0.00336
Rb3 0.00260 -0.00004 0.00056
Rb4 0.00108 0.00341 -0.00057
P1 0.00126 0.00038 0.00389
P2 -0.01518 -0.06007 -0.09469
P3 0.04337 -0.06824 -0.17645
P4 0.00255 0.00116 0.00735
P5 -0.00099 -0.00022 0.00701
P6 -0.00324 0.00427 -0.02139
P7 -0.00124 0.00514 -0.00395
P8 0.00118 0.00004 0.00702
P9 -0.00004 0.00013 0.00649
P10 -0.00221 0.00601 -0.00463
P11 -0.00399 0.00211 -0.00883
P12 0.00235 0.00093 0.00289
O1 -0.00196 -0.00005 -0.00206
O2 -0.06207 0.23988 0.32886
O3 0.01771 -0.00910 0.01625
O4 0.00057 -0.00079 -0.00248
O5 -0.00106 0.00029 -0.00175
O6 -0.01848 -0.02363 0.01180
O7 -0.00013 0.00394 0.00356
O8 -0.00114 -0.00084 -0.00423
O9 -0.00009 0.00090 -0.00148
O10 0.00940 -0.05320 -0.03078
O11 0.02300 -0.01173 -0.05031
O12 -0.00013 -0.00130 -0.00373
O13 -0.00269 0.00061 -0.00334
O14 0.00069 -0.00066 0.00429
O15 0.00338 -0.00204 0.00336
O16 0.00019 -0.00201 -0.00372
O17 -0.00040 -0.00112 -0.00403
O18 0.00159 0.00032 0.00514
O19 0.00533 -0.03567 -0.01209
O20 0.00010 0.00061 -0.00282
O21 0.00229 0.00231 -0.00406
O22 -0.00478 0.00419 0.00369
O23 0.00017 -0.00386 0.00112
O24 0.00047 0.00099 -0.00298
O25 -0.00216 0.00160 -0.00400
O26 -0.00046 -0.00426 0.00213
O27 0.00190 0.01070 0.01395
O28 0.00079 -0.00008 -0.00242
O29 -0.00007 -0.00029 -0.00182
O30 0.00019 -0.00218 0.00262
O31 0.00023 -0.00321 0.00175
O32 -0.00089 -0.00095 -0.00129
O33 0.00053 0.00043 -0.00337
O34 0.00026 -0.00053 0.00195
O35 -0.00054 -0.00259 0.00423
O36 -0.00057 -0.00087 -0.00116

O3 moved by 0.01500 -0.00001 0.00000; energy -94700.668228
K1 -0.00195 -0.00453 -0.00177
K2 0.00241 0.00056 0.00089
K3 0.00252 -0.00168 -0.00200
K4 -0.00028 0.00132 0.00010
Tl1 -0.00169 0.00286 -0.00323
Tl2 0.00044 -0.00226 -0.00030
Tl3 -0.00027 0.00094 -0.00335
Tl4 0.00039 -0.00442 -0.00085
Rb1 -0.00024 0.00056 0.00031
Rb2 -0.00312 -0.00046 0.00239
Rb3 -0.00541 -0.00081 0.00308
Rb4 0.00095 0.00195 -0.00080
P1 0.00166 0.00257 -0.00251
P2 0.01151 0.02984 0.01145
P3 0.26442 -0.01488 0.06787
P4 0.00242 0.00132 -0.00032
P5 -0.00106 -0.00074 -0.00145
P6 0.09448 -0.01272 0.02548
P7 -0.00399 0.01383 0.01074
P8 0.00140 -0.00175 -0.00231
P9 -0.00273 -0.00156 -0.00073
P10 -0.00601 0.00697 -0.00014
P11 -0.00747 0.00447 0.00062
P12 0.00130 0.00046 -0.00276
O1 -0.00077 -0.00122 0.00095
O2 0.03629 -0.03765 -0.01604
O3 -0.48484 0.10162 -0.17346
O4 0.00038 0.00009 0.00080
O5 0.00114 -0.00019 0.00093
O6 -0.00697 -0.00275 -0.00118
O7 0.00357 0.00154 -0.00036
O8 -0.00138 -0.00004 0.00060
O9 -0.00154 -0.00069 0.00202
O10 0.00189 -0.00513 -0.00636
O11 0.01832 -0.01550 0.02391
O12 -0.00145 -0.00049 0.00028
O13 -0.00122 -0.00046 0.00101
O14 -0.00784 -0.02355 0.00057
O15 0.00488 -0.00341 0.00063
O16 -0.00025 0.00075 0.00099
O17 0.00089 0.00010 0.00127
O18 0.05137 -0.02832 0.05118
O19 0.04833 0.01681 0.01453
O20 0.00076 0.00109 0.00063
O21 -0.00021 0.00084 -0.00012
O22 -0.01766 -0.00074 -0.00100
O23 -0.00079 -0.00486 -0.00499
O24 -0.00048 0.00090 0.00201
O25 0.00019 0.00081 0.00003
O26 0.00081 -0.00562 -0.00270
O27 0.00261 -0.00560 0.00088
O28 0.00054 0.00168 0.00110
O29 -0.00088 -0.00083 0.00111
O30 0.00212 -0.00093 -0.00102
O31 -0.00148 -0.00604 -0.00216
O32 0.00001 -0.00062 0.00051
O33 0.00197 0.00039 0.00007
O34 0.00194 -0.00187 0.00062
O35 0.00142 -0.00115 0.00067
O36 -0.00140 -0.00075 0.00162

O3 moved by -0.01500 0.00001 0.00000; energy -94700.668317
K1 0.00269 0.00486 0.00211
K2 -0.00226 -0.00072 -0.00093
K3 -0.00171 0.00169 0.00106
K4 0.00062 -0.00010 -0.00026
Tl1 0.00220 -0.00179 0.00331
Tl2 -0.00161 0.00142 0.00085
Tl3 -0.00045 -0.00142 0.00418
Tl4 -0.00061 0.00465 0.00041
Rb1 0.00056 -0.00076 0.00070
Rb2 0.00377 0.00067 -0.00181
Rb3 0.00502 0.00054 -0.00318
Rb4 -0.00072 -0.00153 -0.00016
P1 0.00056 -0.00192 0.00202
P2 -0.01291 -0.03086 -0.00991
P3 -0.23673 0.01189 -0.05997
P4 0.00052 -0.00052 0.00286
P5 -0.00100 0.00197 0.00186
P6 -0.09745 0.01318 -0.02858
P7 0.00523 -0.01269 -0.01301
P8 0.00201 0.00118 0.00412
P9 0.00057 0.00135 0.00356
P10 0.00316 -0.00533 -0.00107
P11 0.00724 -0.00077 -0.00131
P12 0.00185 0.00073 0.00258
O1 -0.00168 0.00024 -0.00163
O2 -0.03461 0.03698 0.01744
O3 0.45949 -0.10009 0.16696
O4 0.00088 0.00134 -0.00087
O5 -0.00134 -0.00052 -0.00026
O6 0.00777 0.00278 0.00213
O7 -0.00327 0.00005 0.00102
O8 0.00018 -0.00006 -0.00208
O9 0.00004 0.00149 -0.00092
O10 0.00099 0.00540 0.00502
O11 -0.01915 0.01421 -0.02306
O12 -0.00026 -0.00066 -0.00168
O13 -0.00124 -0.00027 -0.00084
O14 0.00692 0.02521 0.00235
O15 -0.00153 0.00368 0.00072
O16 -0.00032 -0.00215 -0.00171
O17 -0.00089 -0.00204 -0.00148
O18 -0.05410 0.02976 -0.05167
O19 -0.04722 -0.01688 -0.01459
O20 0.00054 -0.00040 -0.00170
O21 0.00149 0.00009 -0.00087
O22 0.01988 -0.00005 -0.00047
O23 -0.00054 0.00267 0.00462
O24 -0.00155 -0.00085 -0.00190
O25 -0.00164 0.00088 -0.00226
O26 -0.00218 0.00033 0.00080
O27 -0.00386 0.00558 -0.00163
O28 0.00059 -0.00031 -0.00133
O29 0.00067 0.00105 -0.00176
O30 -0.00162 0.00073 0.00112
O31 0.00153 0.00337 0.00240
O32 -0.00100 -0.00021 -0.00099
O33 -0.00016 0.00016 -0.00167
O34 -0.00104 0.00319 0.00064
O35 -0.00230 -0.00053 0.00180
O36 -0.00008 0.00016 -0.00110

O3 moved by 0.00076 0.01498 0.00000; energy -94700.670036
K1 -0.00046 0.00083 -0.00189
K2 -0.00099 -0.00522 0.00184
K3 -0.00029 0.00242 0.00001
K4 0.00050 -0.00042 -0.00069
Tl1 0.00158 -0.00164 0.00275
Tl2 -0.00141 0.00159 0.00024
Tl3 0.00022 -0.00076 0.00296
Tl4 -0.00127 -0.00193 -0.00191
Rb1 0.00039 -0.00106 0.00062
Rb2 0.00027 0.00140 0.00094
Rb3 0.00009 0.00344 -0.00085
Rb4 -0.00073 -0.00295 0.00054
P1 0.00088 -0.00196 0.00016
P2 0.00359 -0.01672 -0.00498
P3 0.01117 0.07540 -0.01199
P4 0.00115 -0.00141 0.00202
P5 -0.00096 0.00047 0.00296
P6 -0.03212 0.12354 -0.09208
P7 0.01280 -0.01530 -0.02434
P8 0.00231 0.00164 0.00187
P9 -0.00036 0.00268 0.00120
P10 0.00145 -0.00696 0.00126
P11 0.00415 -0.00567 -0.00047
P12 0.00169 0.00076 0.00162
O1 -0.00154 0.00017 -0.00107
O2 -0.03091 0.01155 0.01052
O3 0.08112 -0.24102 0.15484
O4 0.00067 0.00202 0.00006
O5 -0.00089 0.00017 -0.00039
O6 -0.00295 0.00929 0.00535
O7 0.00024 0.00333 -0.00001
O8 -0.00018 0.00009 -0.00175
O9 -0.00053 0.00224 0.00033
O10 -0.00074 0.00277 0.00357
O11 -0.03271 0.00345 -0.02892
O12 -0.00066 -0.00002 -0.00093
O13 -0.00166 0.00013 -0.00094
O14 -0.01745 0.05819 -0.01068
O15 -0.00407 0.00422 -0.00005
O16 -0.00024 -0.00192 -0.00171
O17 -0.00071 -0.00247 -0.00068
O18 -0.00922 -0.00714 -0.00784
O19 0.02932 -0.00851 0.01107
O20 0.00037 -0.00059 -0.00108
O21 0.00139 0.00052 -0.00215
O22 -0.00073 -0.00865 -0.01436
O23 -0.00312 0.00218 0.00629
O24 -0.00116 -0.00092 -0.00038
O25 -0.00076 0.00012 -0.00104
O26 -0.00160 0.00243 0.00102
O27 -0.00416 0.00432 -0.00220
O28 0.00056 -0.00032 -0.00063
O29 0.00047 0.00106 -0.00082
O30 -0.00045 0.00163 -0.00019
O31 0.00103 0.00559 0.00411
O32 -0.00091 -0.00021 -0.00071
O33 0.00070 -0.00078 -0.00002
O34 -0.00096 0.00276 -0.00035
O35 -0.00090 0.00217 0.00066
O36 -0.00038 -0.00001 -0.00074

O3 moved by -0.00076 -0.01498 0.00000; energy -94700.670085
K1 0.00125 -0.00048 0.00223
K2 0.00109 0.00502 -0.00192
K3 0.00105 -0.00236 -0.00090
K4 -0.00014 0.00162 0.00052
Tl1 -0.00101 0.00263 -0.00257
Tl2 0.00019 -0.00237 0.00036
Tl3 -0.00089 0.00024 -0.00202
Tl4 0.00100 0.00230 0.00148
Rb1 -0.00007 0.00083 0.00039
Rb2 0.00037 -0.00115 -0.00044
Rb3 -0.00011 -0.00373 0.00063
Rb4 0.00092 0.00329 -0.00147
P1 0.00132 0.00256 -0.00059
P2 -0.00549 0.01485 0.00617
P3 -0.01243 -0.07428 0.00867
P4 0.00178 0.00218 0.00058
P5 -0.00110 0.00076 -0.00248
P6 0.02633 -0.12260 0.08462
P7 -0.01117 0.01601 0.02120
P8 0.00114 -0.00217 -0.00001
P9 -0.00176 -0.00285 0.00173
P10 -0.00415 0.00844 -0.00245
P11 -0.00423 0.00923 -0.00026
P12 0.00147 0.00045 -0.00171
O1 -0.00092 -0.00113 0.00035
O2 0.03140 -0.01056 -0.00841
O3 -0.07204 0.23476 -0.14396
O4 0.00060 -0.00057 -0.00016
O5 0.00066 -0.00087 0.00104
O6 0.00407 -0.00944 -0.00448
O7 0.00001 -0.00170 0.00069
O8 -0.00102 -0.00020 0.00022
O9 -0.00094 -0.00140 0.00073
O10 0.00364 -0.00235 -0.00474
O11 0.03146 -0.00389 0.02904
O12 -0.00104 -0.00113 -0.00049
O13 -0.00081 -0.00085 0.00108
O14 0.01571 -0.05328 0.01301
O15 0.00720 -0.00384 0.00141
O16 -0.00033 0.00049 0.00096
O17 0.00070 0.00050 0.00041
O18 0.00753 0.00786 0.00844
O19 -0.02996 0.00720 -0.01164
O20 0.00091 0.00125 -0.00003
O21 -0.00010 0.00042 0.00114
O22 0.00310 0.00797 0.01189
O23 0.00170 -0.00428 -0.00642
O24 -0.00087 0.00096 0.00047
O25 -0.00072 0.00157 -0.00122
O26 0.00019 -0.00761 -0.00287
O27 0.00287 -0.00417 0.00144
O28 0.00058 0.00165 0.00035
O29 -0.00065 -0.00081 0.00013
O30 0.00090 -0.00182 0.00032
O31 -0.00092 -0.00805 -0.00371
O32 -0.00010 -0.00062 0.00021
O33 0.00109 0.00131 -0.00163
O34 0.00178 -0.00140 0.00160
O35 -0.00002 -0.00383 0.00182
O36 -0.00108 -0.00058 0.00123

O3 moved by 0.00145 0.00109 0.01489; energy -94700.669215
K1 -0.00125 -0.00349 0.00002
K2 0.00177 0.00417 0.00057
K3 0.00098 -0.00281 -0.00594
K4 0.00000 0.00101 -0.00090
Tl1 -0.00206 0.00410 -0.00496
Tl2 0.00118 -0.00447 -0.00404
Tl3 -0.00272 0.00290 -0.00619
Tl4 -0.00015 -0.00300 -0.00010
Rb1 0.00001 0.00050 -0.00019
Rb2 0.00051 0.00075 0.00231
Rb3 -0.00211 -0.00116 0.00308
Rb4 0.00055 0.00187 -0.00017
P1 0.00137 0.00337 -0.00430
P2 0.00189 0.00331 0.00828
P3 0.06259 -0.00740 0.09640
P4 0.00133 0.00217 -0.00217
P5 -0.00140 0.00055 -0.00643
P6 0.04897 -0.06667 0.17808
P7 -0.00321 0.00444 0.02021
P8 0.00020 -0.00316 -0.00490
P9 -0.00213 -0.00231 -0.00375
P10 -0.00380 0.00499 0.00273
P11 -0.00201 0.00508 0.00331
P12 0.00121 0.00025 -0.00526
O1 -0.00008 -0.00171 0.00220
O2 -0.00893 0.00116 -0.01382
O3 -0.20367 0.14257 -0.33902
O4 0.00044 -0.00024 0.00162
O5 0.00138 -0.00092 0.00218
O6 -0.00301 0.00188 -0.00201
O7 0.00040 -0.00030 -0.00170
O8 -0.00093 0.00067 0.00202
O9 -0.00139 -0.00172 0.00277
O10 0.00192 -0.00063 -0.00321
O11 0.04878 -0.02854 0.03296
O12 -0.00140 -0.00045 0.00091
O13 0.00002 -0.00128 0.00294
O14 0.00116 -0.01766 -0.01326
O15 0.00283 -0.00147 -0.00241
O16 -0.00040 0.00191 0.00317
O17 0.00077 0.00021 0.00314
O18 0.03021 -0.01757 0.01422
O19 0.02913 0.01013 -0.01136
O20 0.00163 0.00175 0.00194
O21 -0.00049 -0.00076 0.00309
O22 0.00142 -0.02682 0.05130
O23 -0.00256 0.00695 -0.00486
O24 -0.00126 0.00108 0.00272
O25 0.00055 0.00088 0.00129
O26 -0.00004 -0.00549 -0.00357
O27 -0.00046 -0.00098 -0.00325
O28 0.00024 0.00249 0.00268
O29 -0.00107 -0.00101 0.00273
O30 0.00107 -0.00082 -0.00173
O31 -0.00021 -0.00382 -0.00410
O32 0.00083 -0.00082 0.00150
O33 0.00118 0.00062 0.00146
O34 0.00186 -0.00160 -0.00095
O35 0.00027 -0.00130 -0.00016
O36 -0.00198 -0.00132 0.00283

O3 moved by -0.00145 -0.00109 -0.01489; energy -94700.669104
K1 0.00205 0.00389 0.00029
K2 -0.00167 -0.00438 -0.00060
K3 -0.00022 0.00286 0.00501
K4 0.00036 0.00018 0.00075
Tl1 0.00260 -0.00308 0.00513
Tl2 -0.00243 0.00377 0.00466
Tl3 0.00211 -0.00349 0.00721
Tl4 -0.00010 0.00336 -0.00032
Rb1 0.00031 -0.00073 0.00120
Rb2 0.00011 -0.00050 -0.00184
Rb3 0.00202 0.00088 -0.00328
Rb4 -0.00035 -0.00153 -0.00080
P1 0.00083 -0.00281 0.00391
P2 -0.00367 -0.00534 -0.00713
P3 -0.05809 0.00792 -0.09892
P4 0.00161 -0.00142 0.00475
P5 -0.00065 0.00069 0.00694
P6 -0.05795 0.07632 -0.19105
P7 0.00466 -0.00362 -0.02295
P8 0.00327 0.00265 0.00678
P9 0.00000 0.00214 0.00672
P10 0.00107 -0.00353 -0.00399
P11 0.00196 -0.00154 -0.00401
P12 0.00194 0.00096 0.00520
O1 -0.00239 0.00075 -0.00294
O2 0.00869 -0.00009 0.01626
O3 0.21053 -0.15574 0.35539
O4 0.00083 0.00170 -0.00172
O5 -0.00160 0.00021 -0.00154
O6 0.00402 -0.00178 0.00305
O7 -0.00014 0.00194 0.00236
O8 -0.00027 -0.00079 -0.00354
O9 -0.00008 0.00257 -0.00173
O10 0.00094 0.00107 0.00212
O11 -0.04920 0.02704 -0.03244
O12 -0.00030 -0.00071 -0.00232
O13 -0.00250 0.00057 -0.00280
O14 -0.00232 0.02022 0.01652
O15 0.00040 0.00183 0.00377
O16 -0.00017 -0.00336 -0.00394
O17 -0.00078 -0.00217 -0.00343
O18 -0.03274 0.01884 -0.01379
O19 -0.02999 -0.01131 0.01032
O20 -0.00037 -0.00110 -0.00305
O21 0.00178 0.00170 -0.00412
O22 0.00118 0.02741 -0.05593
O23 0.00115 -0.00906 0.00462
O24 -0.00077 -0.00105 -0.00263
O25 -0.00203 0.00082 -0.00357
O26 -0.00137 0.00032 0.00174
O27 -0.00087 0.00115 0.00245
O28 0.00090 -0.00117 -0.00298
O29 0.00089 0.00127 -0.00344
O30 -0.00062 0.00065 0.00187
O31 0.00031 0.00130 0.00443
O32 -0.00186 0.00000 -0.00201
O33 0.00062 -0.00008 -0.00314
O34 -0.00102 0.00298 0.00225
O35 -0.00119 -0.00035 0.00262
O36 0.00053 0.00076 -0.00236

O4 moved by 0.01500 -0.00001 0.00000; energy -94700.670418
K1 0.00008 0.00071 0.00084
K2 0.00047 -0.00054 -0.00019
K3 0.00072 0.00006 -0.00074
K4 -0.00236 -0.00047 -0.00109
Tl1 -0.00116 -0.00059 0.00235
Tl2 0.00013 -0.00309 -0.00116
Tl3 0.00057 -0.00237 0.00142
Tl4 -0.00005 0.00060 0.00063
Rb1 -0.00511 0.00077 0.00129
Rb2 -0.00018 0.00021 -0.00008
Rb3 -0.00033 0.00004 -0.00010
Rb4 0.00129 -0.00024 -0.00042
P1 0.09154 -0.02920 -0.06447
P2 -0.00023 -0.00074 0.00023
P3 0.00072 0.00082 -0.00140
P4 0.08753 0.05793 0.00770
P5 -0.00300 0.00849 -0.00122
P6 -0.00064 -0.00059 -0.00012
P7 0.00106 0.00085 -0.00124
P8 -0.00061 0.00227 0.00089
P9 -0.00338 0.00277 0.00267
P10 -0.00242 0.00084 0.00068
P11 -0.00052 0.00170 0.00039
P12 -0.00744 0.01249 -0.01641
O1 0.03244 -0.03274 -0.01418
O2 -0.00006 0.00028 0.00119
O3 0.00163 -0.00102 0.00132
O4 -0.18648 -0.01124 0.07288
O5 0.00583 -0.00737 0.00490
O6 0.00002 -0.00012 0.00035
O7 0.00035 0.00092 0.00009
O8 0.01776 0.04294 0.01316
O9 -0.01219 -0.00295 -0.00709
O10 0.00172 0.00007 -0.00021
O11 -0.00112 -0.00014 -0.00020
O12 -0.00988 -0.02100 -0.01706
O13 -0.00930 -0.01497 0.00436
O14 -0.00078 0.00123 0.00149
O15 0.00159 0.00020 0.00024
O16 0.00057 -0.00299 -0.00154
O17 0.00005 -0.00147 -0.00042
O18 -0.00087 0.00034 0.00018
O19 -0.00053 -0.00089 -0.00035
O20 0.00115 0.00058 -0.00041
O21 0.00066 -0.00135 0.00094
O22 0.00006 0.00055 -0.00122
O23 -0.00066 -0.00119 -0.00001
O24 0.00022 -0.00049 -0.00024
O25 0.00095 -0.00036 -0.00045
O26 -0.00045 -0.00279 -0.00147
O27 -0.00064 0.00007 -0.00046
O28 0.00144 -0.00345 -0.00046
O29 -0.01021 0.01400 0.00864
O30 0.00078 0.00003 -0.00025
O31 -0.00026 -0.00146 -0.00006
O32 0.00539 -0.00077 0.00223
O33 0.00139 -0.00099 -0.00154
O34 0.00108 0.00071 -0.00025
O35 -0.00009 -0.00077 0.00080
O36 0.00173 -0.00407 0.00464

O4 moved by -0.01500 0.00001 0.00000; energy -94700.670392
K1 0.00069 -0.00034 -0.00051
K2 -0.00037 0.00035 0.00013
K3 0.00005 -0.00001 -0.00017
K4 0.00271 0.00168 0.00096
Tl1 0.00174 0.00160 -0.00217
Tl2 -0.00134 0.00231 0.00174
Tl3 -0.00123 0.00191 -0.00052
Tl4 -0.00020 -0.00029 -0.00106
Rb1 0.00542 -0.00101 -0.00029
Rb2 0.00081 0.00003 0.00058
Rb3 0.00025 -0.00032 -0.00010
Rb4 -0.00108 0.00059 -0.00053
P1 -0.09067 0.02851 0.06271
P2 -0.00148 -0.00090 0.00104
P3 -0.00003 0.00059 -0.00144
P4 -0.08640 -0.05762 -0.00504
P5 0.00068 -0.00733 0.00163
P6 -0.00167 -0.00079 -0.00085
P7 0.00039 0.00001 -0.00148
P8 0.00405 -0.00277 0.00096
P9 0.00123 -0.00290 0.00027
P10 -0.00034 0.00068 -0.00192
P11 0.00041 0.00190 -0.00110
P12 0.01060 -0.01123 0.01612
O1 -0.03369 0.03078 0.01290
O2 0.00022 0.00043 0.00103
O3 0.00213 -0.00111 0.00167
O4 0.18915 0.01458 -0.07140
O5 -0.00616 0.00685 -0.00436
O6 0.00095 0.00015 0.00062
O7 -0.00007 0.00071 0.00058
O8 -0.01832 -0.04205 -0.01435
O9 0.01056 0.00392 0.00816
O10 0.00115 0.00031 -0.00097
O11 -0.00040 -0.00040 -0.00018
O12 0.00825 0.01993 0.01589
O13 0.00705 0.01404 -0.00423
O14 -0.00049 0.00127 0.00150
O15 0.00165 0.00013 0.00112
O16 -0.00111 0.00155 0.00079
O17 -0.00006 -0.00051 0.00015
O18 -0.00042 0.00046 0.00066
O19 -0.00027 -0.00033 -0.00027
O20 0.00013 0.00006 -0.00070
O21 0.00068 0.00230 -0.00193
O22 0.00219 -0.00099 -0.00111
O23 -0.00072 -0.00097 -0.00025
O24 -0.00224 0.00052 0.00034
O25 -0.00241 0.00204 -0.00181
O26 -0.00095 -0.00241 -0.00038
O27 -0.00066 0.00003 -0.00030
O28 -0.00030 0.00472 0.00019
O29 0.01001 -0.01400 -0.00941
O30 -0.00032 -0.00022 0.00038
O31 0.00035 -0.00109 0.00039
O32 -0.00638 -0.00007 -0.00270
O33 0.00041 0.00151 -0.00013
O34 -0.00024 0.00065 0.00153
O35 -0.00082 -0.00089 0.00167
O36 -0.00315 0.00344 -0.00409

O4 moved by 0.00076 0.01498 0.00000; energy -94700.667921
K1 0.00147 -0.00240 -0.00273
K2 -0.00054 0.00189 -0.00008
K3 -0.00019 -0.00665 -0.00089
K4 -0.00249 0.00279 -0.00295
Tl1 -0.00032 0.00332 0.00614
Tl2 -0.00231 -0.00898 -0.00134
Tl3 -0.00115 -0.00415 0.00786
Tl4 0.00111 -0.00016 -0.00433
Rb1 0.00090 0.00479 0.00016
Rb2 0.00006 -0.00124 0.00089
Rb3 0.00019 -0.00181 0.00015
Rb4 -0.00095 0.00421 -0.00245
P1 -0.00504 0.11300 0.04835
P2 -0.00198 -0.00201 -0.00382
P3 0.00075 -0.00310 -0.00152
P4 0.05479 0.25035 0.06384
P5 0.03644 -0.00057 0.01433
P6 -0.00148 -0.00288 0.00121
P7 0.00022 0.00133 -0.00510
P8 0.00145 -0.01429 0.00209
P9 0.00232 -0.01171 0.00079
P10 -0.00053 0.00405 -0.00174
P11 -0.00041 0.00465 -0.00196
P12 0.01168 -0.01294 0.01671
O1 -0.03773 0.01142 0.00588
O2 0.00004 0.00260 0.00249
O3 0.00124 0.00027 0.00047
O4 -0.02736 -0.52381 -0.19935
O5 -0.00720 -0.00553 -0.00331
O6 0.00148 0.00039 0.00251
O7 -0.00014 -0.00028 0.00086
O8 0.03233 0.02924 0.00786
O9 -0.00645 -0.01844 0.00623
O10 0.00118 0.00059 0.00175
O11 -0.00098 0.00150 -0.00105
O12 -0.00404 0.03297 0.02985
O13 -0.02282 0.05673 -0.02464
O14 -0.00085 0.00225 0.00285
O15 0.00238 -0.00077 0.00218
O16 -0.00455 0.00697 0.00174
O17 0.00077 0.00384 -0.00146
O18 -0.00055 0.00176 -0.00021
O19 -0.00008 0.00162 -0.00011
O20 0.00148 0.00815 -0.00013
O21 -0.00488 0.00394 -0.00738
O22 -0.00052 0.00283 -0.00230
O23 -0.00004 -0.00073 0.00266
O24 0.00001 0.00373 0.00005
O25 -0.00344 0.00580 -0.00379
O26 -0.00093 -0.00473 -0.00085
O27 0.00033 -0.00104 0.00140
O28 -0.00135 0.00885 0.00045
O29 -0.00228 0.05526 0.04670
O30 -0.00033 -0.00126 0.00149
O31 0.00046 -0.00195 0.00174
O32 -0.00387 -0.00001 -0.00355
O33 -0.00001 0.00438 -0.00076
O34 0.00017 -0.00200 0.00067
O35 -0.00051 -0.00372 0.00196
O36 -0.00501 0.00174 -0.00657

O4 moved by -0.00076 -0.01498 0.00000; energy -94700.668035
K1 -0.00068 0.00273 0.00301
K2 0.00062 -0.00203 0.00000
K3 0.00095 0.00664 0.00000
K4 0.00282 -0.00160 0.00277
Tl1 0.00088 -0.00223 -0.00587
Tl2 0.00106 0.00809 0.00190
Tl3 0.00045 0.00345 -0.00684
Tl4 -0.00134 0.00042 0.00383
Rb1 -0.00057 -0.00494 0.00086
Rb2 0.00058 0.00146 -0.00039
Rb3 -0.00027 0.00150 -0.00035
Rb4 0.00114 -0.00379 0.00148
P1 0.01012 -0.11584 -0.05524
P2 0.00024 0.00037 0.00502
P3 -0.00007 0.00447 -0.00132
P4 -0.04476 -0.22226 -0.05149
P5 -0.03778 0.00195 -0.01358
P6 -0.00085 0.00147 -0.00219
P7 0.00122 -0.00050 0.00235
P8 0.00204 0.01359 -0.00022
P9 -0.00440 0.01139 0.00213
P10 -0.00221 -0.00249 0.00049
P11 0.00030 -0.00101 0.00120
P12 -0.00841 0.01395 -0.01653
O1 0.03521 -0.01191 -0.00681
O2 0.00012 -0.00187 -0.00025
O3 0.00252 -0.00239 0.00252
O4 0.01842 0.49840 0.19572
O5 0.00692 0.00463 0.00393
O6 -0.00049 -0.00035 -0.00150
O7 0.00041 0.00188 -0.00018
O8 -0.03235 -0.02872 -0.00911
O9 0.00468 0.01942 -0.00426
O10 0.00169 -0.00020 -0.00290
O11 -0.00053 -0.00203 0.00065
O12 0.00203 -0.03289 -0.02983
O13 0.01978 -0.05510 0.02369
O14 -0.00042 0.00028 0.00015
O15 0.00085 0.00110 -0.00081
O16 0.00388 -0.00833 -0.00247
O17 -0.00077 -0.00576 0.00118
O18 -0.00073 -0.00094 0.00104
O19 -0.00071 -0.00279 -0.00051
O20 -0.00020 -0.00742 -0.00097
O21 0.00606 -0.00296 0.00623
O22 0.00277 -0.00325 -0.00003
O23 -0.00134 -0.00141 -0.00291
O24 -0.00205 -0.00366 0.00006
O25 0.00192 -0.00404 0.00149
O26 -0.00047 -0.00050 -0.00100
O27 -0.00161 0.00112 -0.00213
O28 0.00247 -0.00740 -0.00072
O29 0.00192 -0.05665 -0.04885
O30 0.00078 0.00106 -0.00134
O31 -0.00036 -0.00059 -0.00139
O32 0.00280 -0.00079 0.00299
O33 0.00180 -0.00379 -0.00090
O34 0.00067 0.00334 0.00060
O35 -0.00041 0.00202 0.00053
O36 0.00358 -0.00229 0.00702

O4 moved by 0.00145 0.00109 0.01489; energy -94700.669136
K1 0.00157 -0.00203 -0.00317
K2 -0.00154 0.00257 -0.00308
K3 0.00004 -0.00313 -0.00033
K4 -0.00225 0.00063 -0.00072
Tl1 0.00267 0.00505 0.00494
Tl2 -0.00241 -0.00554 0.00016
Tl3 -0.00101 -0.00021 0.00659
Tl4 0.00206 -0.00322 -0.00597
Rb1 0.00268 0.00166 0.00080
Rb2 0.00023 -0.00034 -0.00056
Rb3 0.00011 -0.00076 -0.00061
Rb4 -0.00179 0.00244 -0.00632
P1 -0.03607 0.07020 0.18036
P2 -0.00246 -0.00152 -0.00535
P3 -0.00052 -0.00147 -0.00457
P4 0.01138 0.05670 0.09667
P5 0.00372 0.00382 0.00907
P6 -0.00150 -0.00231 -0.00395
P7 -0.00052 -0.00101 -0.00627
P8 0.00419 -0.00478 0.00603
P9 0.00109 -0.00537 0.00460
P10 0.00064 0.00190 -0.00614
P11 -0.00002 0.00357 -0.00544
P12 0.00515 -0.00531 0.02330
O1 -0.02165 0.01070 -0.01266
O2 0.00016 0.00245 0.00349
O3 0.00263 -0.00090 0.00299
O4 0.04884 -0.23347 -0.34474
O5 0.00080 -0.00551 -0.00223
O6 0.00170 0.00052 0.00332
O7 0.00018 0.00002 0.00208
O8 0.02163 0.02477 -0.01294
O9 -0.02278 0.00872 0.05577
O10 0.00089 0.00068 0.00228
O11 -0.00089 -0.00005 0.00074
O12 -0.00661 0.05430 0.02815
O13 -0.00395 -0.01161 -0.01478
O14 -0.00084 0.00311 0.00422
O15 0.00248 -0.00053 0.00354
O16 -0.00089 -0.00040 -0.00386
O17 0.00021 0.00046 -0.00237
O18 -0.00038 0.00124 0.00154
O19 0.00020 0.00186 0.00106
O20 -0.00021 0.00146 -0.00321
O21 -0.00018 0.00083 -0.00291
O22 0.00037 0.00100 0.00096
O23 -0.00004 -0.00072 0.00229
O24 -0.00043 0.00128 -0.00150
O25 -0.00298 0.00328 -0.00413
O26 -0.00125 -0.00267 0.00136
O27 0.00048 -0.00120 0.00262
O28 -0.00054 0.00335 -0.00337
O29 -0.00369 0.03345 0.01199
O30 -0.00085 -0.00095 0.00343
O31 0.00114 -0.00058 0.00288
O32 -0.00282 0.00002 -0.00530
O33 0.00015 0.00306 -0.00251
O34 -0.00110 -0.00061 0.00331
O35 -0.00109 -0.00308 0.00358
O36 0.00581 -0.00580 -0.00514

O4 moved by -0.00145 -0.00109 -0.01489; energy -94700.669058
K1 -0.00080 0.00239 0.00352
K2 0.00167 -0.00281 0.00305
K3 0.00074 0.00323 -0.00059
K4 0.00264 0.00056 0.00056
Tl1 -0.00215 -0.00412 -0.00484
Tl2 0.00119 0.00483 0.00045
Tl3 0.00035 -0.00031 -0.00573
Tl4 -0.00236 0.00362 0.00563
Rb1 -0.00235 -0.00190 0.00024
Rb2 0.00040 0.00058 0.00108
Rb3 -0.00020 0.00049 0.00041
Rb4 0.00198 -0.00209 0.00536
P1 0.04562 -0.08072 -0.19449
P2 0.00074 -0.00013 0.00669
P3 0.00122 0.00291 0.00175
P4 -0.00799 -0.05268 -0.09383
P5 -0.00620 -0.00253 -0.00876
P6 -0.00082 0.00097 0.00303
P7 0.00199 0.00190 0.00359
P8 -0.00075 0.00434 -0.00418
P9 -0.00325 0.00526 -0.00171
P10 -0.00341 -0.00038 0.00495
P11 -0.00010 -0.00001 0.00476
P12 -0.00205 0.00656 -0.02349
O1 0.01945 -0.01168 0.01220
O2 0.00000 -0.00175 -0.00129
O3 0.00112 -0.00123 -0.00001
O4 -0.05600 0.24345 0.36027
O5 -0.00094 0.00485 0.00296
O6 -0.00073 -0.00048 -0.00237
O7 0.00009 0.00162 -0.00142
O8 -0.02288 -0.02505 0.01100
O9 0.02224 -0.00790 -0.05722
O10 0.00200 -0.00030 -0.00350
O11 -0.00062 -0.00049 -0.00112
O12 0.00450 -0.05413 -0.02884
O13 0.00167 0.01037 0.01522
O14 -0.00043 -0.00064 -0.00126
O15 0.00075 0.00087 -0.00220
O16 0.00037 -0.00109 0.00308
O17 -0.00023 -0.00244 0.00212
O18 -0.00091 -0.00044 -0.00072
O19 -0.00100 -0.00311 -0.00170
O20 0.00149 -0.00084 0.00210
O21 0.00154 0.00007 0.00199
O22 0.00189 -0.00146 -0.00333
O23 -0.00135 -0.00145 -0.00256
O24 -0.00160 -0.00126 0.00160
O25 0.00154 -0.00163 0.00190
O26 -0.00014 -0.00253 -0.00323
O27 -0.00178 0.00132 -0.00342
O28 0.00169 -0.00206 0.00311
O29 0.00344 -0.03450 -0.01310
O30 0.00132 0.00077 -0.00333
O31 -0.00107 -0.00199 -0.00257
O32 0.00184 -0.00084 0.00482
O33 0.00166 -0.00255 0.00088
O34 0.00195 0.00198 -0.00206
O35 0.00020 0.00144 -0.00113
O36 -0.00723 0.00517 0.00567

O5 moved by 0.01500 -0.00001 0.00000; energy -94700.669940
K1 0.00072 0.00005 -0.00059
K2 -0.00087 0.00014 0.00228
K3 -0.00080 -0.00087 0.00030
K4 0.00170 0.00038 0.00025
Tl1 -0.00389 0.00180 0.00145
Tl2 -0.00181 -0.00111 -0.00030
Tl3 -0.00005 -0.00018 -0.00004
Tl4 -0.00066 -0.00003 0.00007
Rb1 0.00224 0.00033 -0.00018
Rb2 0.00034 -0.00003 0.00002
Rb3 0.00101 -0.00018 0.00054
Rb4 -0.00023 0.00043 -0.00113
P1 -0.00483 0.00747 0.00451
P2 -0.00204 -0.00080 -0.00114
P3 0.00026 0.00247 -0.00434
P4 -0.01497 0.01806 -0.02548
P5 0.22036 0.26561 0.00302
P6 -0.00138 -0.00040 -0.00160
P7 0.00113 0.00014 -0.00142
P8 0.00190 -0.00188 -0.00102
P9 0.00122 -0.00005 0.00207
P10 -0.00134 -0.00023 -0.00101
P11 0.00085 0.00289 -0.00434
P12 -0.00109 -0.00009 0.00039
O1 0.00194 -0.00127 -0.00023
O2 0.00007 0.00041 0.00206
O3 0.00310 -0.00190 0.00292
O4 0.00666 -0.00669 0.00082
O5 -0.25019 -0.31163 -0.01096
O6 0.00122 0.00017 0.00092
O7 -0.00069 0.00018 0.00110
O8 0.00869 -0.00225 0.00127
O9 0.00527 0.00009 -0.00226
O10 0.00169 -0.00019 0.00000
O11 0.00146 -0.00386 0.00396
O12 -0.00079 -0.00193 0.00552
O13 0.04977 0.02760 0.02537
O14 -0.00066 0.00127 0.00173
O15 0.00141 0.00045 0.00066
O16 -0.01076 -0.00694 -0.00428
O17 -0.00070 -0.00270 -0.00121
O18 -0.00042 0.00042 0.00069
O19 -0.00089 -0.00148 0.00027
O20 -0.00101 0.00090 0.00008
O21 -0.01075 0.01654 -0.00228
O22 0.00106 -0.00017 -0.00049
O23 -0.00083 -0.00072 -0.00020
O24 -0.00110 0.00015 0.00054
O25 -0.00221 0.00184 -0.00129
O26 -0.00101 -0.00207 0.00030
O27 0.00002 -0.00042 0.00107
O28 0.00071 0.00069 -0.00037
O29 -0.00008 -0.00097 -0.00131
O30 0.00040 0.00019 0.00009
O31 -0.00013 -0.00126 0.00022
O32 0.00038 0.00098 -0.00097
O33 0.00065 0.00054 -0.00107
O34 -0.00008 0.00107 0.00081
O35 -0.00031 -0.00032 0.00402
O36 0.00024 -0.00062 0.00011

O5 moved by -0.01500 0.00001 0.00000; energy -94700.669956
K1 0.00006 0.00030 0.00092
K2 0.00103 -0.00034 -0.00235
K3 0.00160 0.00092 -0.00122
K4 -0.00135 0.00082 -0.00042
Tl1 0.00419 -0.00072 -0.00132
Tl2 0.00057 0.00031 0.00088
Tl3 -0.00060 -0.00033 0.00096
Tl4 0.00040 0.00037 -0.00050
Rb1 -0.00194 -0.00057 0.00125
Rb2 0.00029 0.00026 0.00050
Rb3 -0.00112 -0.00010 -0.00076
Rb4 0.00043 -0.00007 0.00018
P1 0.00707 -0.00683 -0.00497
P2 0.00032 -0.00085 0.00244
P3 0.00043 -0.00109 0.00155
P4 0.01796 -0.01706 0.02784
P5 -0.22085 -0.25126 -0.00214
P6 -0.00092 -0.00097 0.00066
P7 0.00032 0.00073 -0.00130
P8 0.00165 0.00166 0.00297
P9 -0.00346 -0.00013 0.00082
P10 -0.00142 0.00177 -0.00020
P11 -0.00099 0.00069 0.00367
P12 0.00422 0.00134 -0.00051
O1 -0.00439 0.00029 -0.00047
O2 0.00010 0.00030 0.00014
O3 0.00062 -0.00022 0.00004
O4 -0.00533 0.00805 -0.00086
O5 0.24750 0.29729 0.01088
O6 -0.00025 -0.00014 0.00004
O7 0.00098 0.00146 -0.00044
O8 -0.00985 0.00211 -0.00272
O9 -0.00675 0.00066 0.00332
O10 0.00119 0.00057 -0.00120
O11 -0.00302 0.00339 -0.00441
O12 -0.00096 0.00076 -0.00687
O13 -0.05073 -0.02726 -0.02451
O14 -0.00060 0.00123 0.00125
O15 0.00182 -0.00012 0.00069
O16 0.01006 0.00482 0.00325
O17 0.00072 0.00077 0.00097
O18 -0.00087 0.00038 0.00013
O19 0.00010 0.00028 -0.00091
O20 0.00221 -0.00029 -0.00120
O21 0.01163 -0.01573 0.00126
O22 0.00119 -0.00027 -0.00186
O23 -0.00055 -0.00145 -0.00006
O24 -0.00091 -0.00017 -0.00050
O25 0.00079 -0.00023 -0.00094
O26 -0.00038 -0.00315 -0.00217
O27 -0.00131 0.00053 -0.00186
O28 0.00044 0.00063 0.00009
O29 -0.00012 0.00119 0.00063
O30 0.00007 -0.00038 0.00002
O31 0.00022 -0.00130 0.00011
O32 -0.00139 -0.00181 0.00048
O33 0.00117 -0.00001 -0.00057
O34 0.00093 0.00029 0.00046
O35 -0.00059 -0.00135 -0.00159
O36 -0.00170 0.00003 0.00039

O5 moved by 0.00076 0.01498 0.00000; energy -94700.666388
K1 0.00026 0.00089 -0.00095
K2 0.00054 0.00379 -0.00073
K3 -0.00165 -0.00366 0.00001
K4 0.00024 0.00294 0.00080
Tl1 -0.00766 0.00870 -0.00156
Tl2 -0.00029 -0.00013 -0.00085
Tl3 -0.00014 -0.00360 0.00136
Tl4 -0.00025 -0.00142 -0.00108
Rb1 0.00039 0.00356 0.00198
Rb2 0.00053 -0.00099 0.00010
Rb3 0.00177 -0.00179 0.00220
Rb4 -0.00005 0.00047 -0.00043
P1 0.00541 -0.00301 0.00086
P2 -0.00130 0.00097 -0.00059
P3 -0.00021 0.00008 0.00035
P4 -0.00101 0.02191 -0.00834
P5 0.29617 0.62787 0.00084
P6 -0.00154 -0.00274 -0.00038
P7 0.00099 -0.00210 -0.00289
P8 -0.00341 -0.02880 -0.00606
P9 0.00601 -0.00797 0.00312
P10 -0.00146 0.00024 -0.00055
P11 0.00002 0.00644 -0.00497
P12 -0.00301 -0.00598 0.00245
O1 -0.00115 0.00130 -0.00187
O2 0.00022 -0.00044 0.00055
O3 0.00211 -0.00060 0.00095
O4 -0.00615 -0.00433 -0.00415
O5 -0.33449 -0.71621 -0.02080
O6 0.00076 -0.00052 0.00089
O7 -0.00071 -0.00151 0.00083
O8 0.00276 -0.00410 0.00091
O9 -0.00531 0.00035 0.00132
O10 0.00162 -0.00107 -0.00013
O11 0.00115 -0.00097 -0.00080
O12 -0.00079 -0.00433 0.00136
O13 0.01828 -0.00707 0.01166
O14 -0.00077 0.00288 0.00249
O15 0.00144 0.00071 0.00073
O16 0.01037 0.05597 0.02904
O17 -0.00140 0.00005 -0.00098
O18 -0.00025 0.00107 0.00030
O19 -0.00057 0.00040 -0.00054
O20 0.00563 0.00663 0.00159
O21 0.02148 0.02995 -0.01127
O22 0.00100 0.00062 -0.00121
O23 -0.00104 0.00114 0.00050
O24 -0.00305 0.00595 0.00566
O25 -0.00559 0.00820 -0.00386
O26 -0.00091 -0.00304 -0.00001
O27 0.00056 -0.00147 0.00135
O28 0.00028 0.00547 0.00133
O29 -0.00120 0.00256 -0.00112
O30 0.00029 0.00014 0.00018
O31 0.00004 -0.00030 0.00095
O32 0.00204 0.00369 -0.00299
O33 0.00065 0.00394 -0.00223
O34 0.00004 0.00116 0.00044
O35 0.00162 -0.00254 0.00531
O36 0.00070 0.00067 -0.00113

O5 moved by -0.00076 -0.01498 0.00000; energy -94700.666669
K1 0.00051 -0.00052 0.00127
K2 -0.00041 -0.00397 0.00062
K3 0.00241 0.00371 -0.00092
K4 0.00000 -0.00244 -0.00124
Tl1 0.00813 -0.00775 0.00170
Tl2 -0.00091 -0.00061 0.00144
Tl3 -0.00053 0.00306 -0.00045
Tl4 0.00000 0.00173 0.00065
Rb1 -0.00008 -0.00380 -0.00094
Rb2 0.00011 0.00122 0.00040
Rb3 -0.00184 0.00150 -0.00239
Rb4 0.00026 -0.00012 -0.00052
P1 -0.00321 0.00347 -0.00127
P2 -0.00042 -0.00261 0.00186
P3 0.00090 0.00135 -0.00320
P4 0.00406 -0.02124 0.01106
P5 -0.26550 -0.57531 0.00105
P6 -0.00078 0.00137 -0.00058
P7 0.00046 0.00295 0.00021
P8 0.00678 0.02803 0.00791
P9 -0.00807 0.00779 -0.00020
P10 -0.00130 0.00126 -0.00066
P11 -0.00013 -0.00287 0.00423
P12 0.00621 0.00717 -0.00257
O1 -0.00136 -0.00224 0.00114
O2 -0.00006 0.00114 0.00167
O3 0.00166 -0.00154 0.00205
O4 0.00745 0.00585 0.00410
O5 0.30080 0.66316 0.01981
O6 0.00021 0.00055 0.00008
O7 0.00098 0.00313 -0.00016
O8 -0.00396 0.00400 -0.00244
O9 0.00385 0.00058 -0.00028
O10 0.00126 0.00145 -0.00106
O11 -0.00264 0.00039 0.00044
O12 -0.00091 0.00316 -0.00281
O13 -0.02087 0.00603 -0.01161
O14 -0.00050 -0.00038 0.00048
O15 0.00179 -0.00036 0.00061
O16 -0.01069 -0.05594 -0.02878
O17 0.00136 -0.00205 0.00071
O18 -0.00103 -0.00026 0.00053
O19 -0.00023 -0.00163 -0.00008
O20 -0.00427 -0.00591 -0.00268
O21 -0.01949 -0.02824 0.00969
O22 0.00125 -0.00107 -0.00113
O23 -0.00033 -0.00330 -0.00078
O24 0.00100 -0.00583 -0.00547
O25 0.00409 -0.00645 0.00158
O26 -0.00049 -0.00216 -0.00184
O27 -0.00185 0.00158 -0.00211
O28 0.00084 -0.00413 -0.00160
O29 0.00104 -0.00228 0.00042
O30 0.00018 -0.00032 -0.00006
O31 0.00005 -0.00225 -0.00063
O32 -0.00308 -0.00453 0.00252
O33 0.00112 -0.00341 0.00057
O34 0.00080 0.00021 0.00083
O35 -0.00254 0.00090 -0.00285
O36 -0.00217 -0.00124 0.00164

O5 moved by 0.00145 0.00109 0.01489; energy -94700.671008
K1 0.00019 -0.00013 -0.00190
K2 0.00279 -0.00060 -0.00446
K3 0.00109 0.00105 0.00115
K4 0.00027 0.00200 0.00339
Tl1 -0.00117 0.00124 0.00519
Tl2 -0.00034 -0.00134 -0.00027
Tl3 -0.00073 -0.00025 0.00020
Tl4 -0.00017 -0.00052 -0.00059
Rb1 -0.00010 0.00094 0.00430
Rb2 0.00045 0.00002 -0.00079
Rb3 -0.00096 0.00129 -0.00125
Rb4 0.00013 0.00042 -0.00192
P1 0.00034 0.00130 0.01087
P2 -0.00032 -0.00112 -0.00460
P3 0.00054 0.00176 -0.00515
P4 -0.00846 0.00545 -0.00357
P5 0.04357 0.06618 0.09713
P6 -0.00135 -0.00044 -0.00380
P7 0.00013 -0.00047 -0.00375
P8 -0.00284 -0.01751 -0.00066
P9 0.00204 -0.00045 0.00579
P10 -0.00150 -0.00042 -0.00523
P11 -0.00156 0.00167 -0.00714
P12 0.00327 0.00115 0.00216
O1 -0.00173 -0.00021 -0.00291
O2 -0.00017 0.00122 0.00321
O3 0.00260 -0.00185 0.00345
O4 0.00531 -0.00416 -0.00304
O5 -0.05618 -0.09705 -0.09557
O6 0.00033 0.00009 0.00242
O7 0.00098 0.00096 0.00257
O8 0.00161 -0.00012 -0.00230
O9 -0.00201 0.00350 -0.00353
O10 0.00032 0.00097 0.00251
O11 -0.00121 -0.00194 0.00230
O12 0.00193 -0.00087 0.00105
O13 0.02138 0.01343 -0.00882
O14 -0.00066 0.00192 0.00289
O15 0.00232 0.00003 0.00235
O16 0.00694 0.05297 0.01006
O17 -0.00106 -0.00183 -0.00216
O18 -0.00042 0.00041 0.00165
O19 -0.00045 -0.00110 0.00071
O20 0.00395 0.00400 -0.00085
O21 -0.01454 -0.03630 -0.00703
O22 0.00069 -0.00005 0.00064
O23 -0.00073 -0.00124 0.00072
O24 -0.00171 0.00358 0.00311
O25 -0.00347 0.00576 -0.00561
O26 -0.00097 -0.00087 0.00194
O27 0.00081 -0.00076 0.00243
O28 0.00001 0.00008 -0.00148
O29 -0.00038 0.00002 -0.00269
O30 0.00034 0.00004 0.00155
O31 0.00004 -0.00043 0.00131
O32 -0.00137 -0.00148 -0.00136
O33 0.00078 0.00109 -0.00289
O34 0.00023 0.00040 0.00322
O35 0.00192 -0.00054 0.00519
O36 -0.00079 -0.00086 -0.00020

O5 moved by -0.00145 -0.00109 -0.01489; energy -94700.670992
K1 0.00059 0.00048 0.00223
K2 -0.00270 0.00039 0.00440
K3 -0.00029 -0.00097 -0.00206
K4 0.00007 -0.00090 -0.00355
Tl1 0.00175 -0.00026 -0.00501
Tl2 -0.00088 0.00057 0.00088
Tl3 0.00006 -0.00026 0.00072
Tl4 -0.00008 0.00086 0.00015
Rb1 0.00027 -0.00122 -0.00283
Rb2 0.00018 0.00022 0.00130
Rb3 0.00086 -0.00157 0.00102
Rb4 0.00008 -0.00005 0.00097
P1 0.00188 -0.00073 -0.01131
P2 -0.00139 -0.00055 0.00587
P3 0.00015 -0.00035 0.00229
P4 0.01142 -0.00486 0.00638
P5 -0.04779 -0.06903 -0.09803
P6 -0.00097 -0.00092 0.00284
P7 0.00133 0.00136 0.00103
P8 0.00628 0.01712 0.00253
P9 -0.00418 0.00031 -0.00288
P10 -0.00126 0.00196 0.00400
P11 0.00146 0.00189 0.00647
P12 -0.00009 0.00008 -0.00226
O1 -0.00074 -0.00076 0.00219
O2 0.00033 -0.00049 -0.00098
O3 0.00115 -0.00028 -0.00045
O4 -0.00400 0.00562 0.00294
O5 0.05824 0.09962 0.09726
O6 0.00064 -0.00004 -0.00145
O7 -0.00071 0.00069 -0.00191
O8 -0.00286 0.00004 0.00075
O9 0.00054 -0.00265 0.00460
O10 0.00256 -0.00058 -0.00369
O11 -0.00031 0.00140 -0.00266
O12 -0.00359 -0.00026 -0.00249
O13 -0.02379 -0.01408 0.00858
O14 -0.00060 0.00057 0.00009
O15 0.00092 0.00030 -0.00099
O16 -0.00761 -0.05369 -0.01072
O17 0.00104 -0.00014 0.00189
O18 -0.00088 0.00039 -0.00082
O19 -0.00035 -0.00013 -0.00133
O20 -0.00266 -0.00336 -0.00026
O21 0.01587 0.03745 0.00604
O22 0.00156 -0.00039 -0.00298
O23 -0.00064 -0.00094 -0.00097
O24 -0.00031 -0.00355 -0.00301
O25 0.00201 -0.00405 0.00333
O26 -0.00043 -0.00434 -0.00380
O27 -0.00212 0.00087 -0.00321
O28 0.00112 0.00124 0.00119
O29 0.00020 0.00022 0.00201
O30 0.00013 -0.00023 -0.00142
O31 0.00005 -0.00214 -0.00098
O32 0.00035 0.00064 0.00087
O33 0.00102 -0.00057 0.00124
O34 0.00063 0.00094 -0.00195
O35 -0.00288 -0.00114 -0.00277
O36 -0.00067 0.00027 0.00068

O6 moved by 0.01500 -0.00001 0.00000; energy -94700.665490
K1 -0.00366 0.00012 0.00011
K2 0.00257 -0.00001 0.00150
K3 0.00069 -0.00007 -0.00069
K4 -0.00028 0.00074 -0.00024
Tl1 0.00046 0.00035 -0.00133
Tl2 0.00354 -0.00139 0.00094
Tl3 -0.00069 -0.00035 -0.00001
Tl4 0.00098 0.00024 -0.00049
Rb1 -0.00094 0.00151 0.00229
Rb2 0.00009 -0.00124 0.00122
Rb3 -0.00153 -0.00014 -0.00032
Rb4 0.00275 -0.00104 -0.00097
P1 0.00155 -0.00034 -0.00093
P2 0.75225 0.09713 -0.00283
P3 0.02208 -0.01132 -0.01735
P4 0.00477 -0.00024 -0.00337
P5 -0.00242 0.00051 0.00074
P6 -0.00057 0.00319 0.00023
P7 -0.00212 -0.00136 -0.00056
P8 0.00078 0.00007 0.00082
P9 -0.00110 -0.00013 0.00085
P10 -0.00398 0.00495 0.00022
P11 -0.03192 0.00522 -0.00449
P12 0.00239 0.00033 -0.00069
O1 -0.00166 -0.00032 -0.00019
O2 0.01335 0.02827 0.01695
O3 -0.00549 -0.00423 -0.00109
O4 0.00017 0.00173 0.00114
O5 0.00063 -0.00011 0.00008
O6 -0.85669 -0.11129 -0.01341
O7 0.01113 0.00367 -0.00031
O8 -0.00239 -0.00031 0.00000
O9 -0.00151 0.00083 0.00051
O10 0.03822 0.00461 -0.01347
O11 -0.00441 -0.00031 0.00374
O12 -0.00065 0.00059 0.00381
O13 -0.00117 -0.00073 0.00140
O14 -0.00036 0.00115 0.00103
O15 0.00318 -0.00057 0.00114
O16 0.00016 -0.00084 -0.00074
O17 0.00011 -0.00085 0.00031
O18 -0.00007 -0.00100 -0.00004
O19 -0.00259 0.00421 0.00272
O20 0.00060 0.00029 -0.00037
O21 0.00106 0.00006 -0.00101
O22 -0.00010 -0.00154 -0.00092
O23 -0.00022 -0.00017 -0.00089
O24 -0.00034 0.00024 -0.00026
O25 -0.00061 0.00079 -0.00112
O26 0.00492 -0.00643 -0.00321
O27 0.05216 -0.01221 0.02490
O28 0.00042 0.00105 0.00028
O29 -0.00009 0.00041 -0.00007
O30 0.00042 -0.00144 -0.00032
O31 0.00094 0.00127 -0.00111
O32 -0.00084 -0.00068 -0.00015
O33 0.00099 0.00021 -0.00048
O34 0.00197 0.00014 -0.00001
O35 0.00453 -0.00348 0.00537
O36 -0.00151 0.00026 0.00110

O6 moved by -0.01500 0.00001 0.00000; energy -94700.665850
K1 0.00393 0.00036 0.00002
K2 -0.00251 -0.00020 -0.00145
K3 0.00008 0.00012 -0.00021
K4 0.00063 0.00046 0.00007
Tl1 0.00010 0.00064 0.00149
Tl2 -0.00473 0.00062 -0.00038
Tl3 0.00003 -0.00018 0.00092
Tl4 -0.00122 0.00009 0.00006
Rb1 0.00127 -0.00171 -0.00127
Rb2 0.00055 0.00146 -0.00071
Rb3 0.00145 -0.00016 0.00011
Rb4 -0.00255 0.00140 0.00001
P1 0.00065 0.00093 0.00050
P2 -0.68066 -0.08645 0.00498
P3 -0.02123 0.01280 0.01448
P4 -0.00185 0.00101 0.00595
P5 0.00036 0.00072 -0.00026
P6 -0.00183 -0.00454 -0.00121
P7 0.00354 0.00222 -0.00214
P8 0.00266 -0.00062 0.00107
P9 -0.00102 -0.00004 0.00206
P10 0.00125 -0.00333 -0.00142
P11 0.03165 -0.00160 0.00377
P12 0.00078 0.00088 0.00058
O1 -0.00080 -0.00065 -0.00052
O2 -0.01307 -0.02707 -0.01455
O3 0.00925 0.00206 0.00409
O4 0.00110 -0.00029 -0.00124
O5 -0.00085 -0.00059 0.00057
O6 0.78273 0.09861 0.01325
O7 -0.01084 -0.00203 0.00101
O8 0.00120 0.00020 -0.00151
O9 0.00003 0.00000 0.00055
O10 -0.03439 -0.00414 0.01174
O11 0.00285 -0.00025 -0.00413
O12 -0.00103 -0.00176 -0.00523
O13 -0.00130 0.00001 -0.00126
O14 -0.00089 0.00134 0.00194
O15 0.00007 0.00088 0.00023
O16 -0.00073 -0.00059 -0.00002
O17 -0.00013 -0.00111 -0.00056
O18 -0.00119 0.00182 0.00087
O19 0.00178 -0.00541 -0.00333
O20 0.00069 0.00038 -0.00074
O21 0.00024 0.00088 -0.00001
O22 0.00237 0.00108 -0.00142
O23 -0.00115 -0.00199 0.00063
O24 -0.00169 -0.00018 0.00033
O25 -0.00087 0.00090 -0.00115
O26 -0.00631 0.00115 0.00133
O27 -0.05240 0.01200 -0.02495
O28 0.00071 0.00028 -0.00055
O29 -0.00009 -0.00017 -0.00062
O30 0.00002 0.00124 0.00044
O31 -0.00083 -0.00382 0.00143
O32 -0.00019 -0.00015 -0.00035
O33 0.00080 0.00032 -0.00116
O34 -0.00110 0.00120 0.00127
O35 -0.00539 0.00176 -0.00282
O36 0.00005 -0.00084 -0.00059

O6 moved by 0.00076 0.01498 0.00000; energy -94700.670888
K1 -0.00086 0.00347 0.00014
K2 0.00047 0.00327 0.00003
K3 0.00064 -0.00051 -0.00114
K4 0.00013 0.00028 0.00026
Tl1 -0.00015 0.00187 -0.00026
Tl2 -0.00083 0.00095 0.00254
Tl3 -0.00024 -0.00175 0.00082
Tl4 0.00024 -0.00257 0.00060
Rb1 0.00036 0.00011 -0.00019
Rb2 -0.00014 -0.00230 0.00158
Rb3 -0.00067 -0.00037 -0.00138
Rb4 0.00071 0.00669 0.00145
P1 0.00107 -0.00055 -0.00041
P2 0.12375 0.10615 0.00426
P3 0.00778 -0.01472 -0.02424
P4 0.00259 0.00087 -0.00195
P5 -0.00162 0.00191 -0.00015
P6 0.00335 -0.01222 0.00259
P7 0.00063 -0.00663 -0.00214
P8 0.00151 0.00045 0.00176
P9 -0.00136 -0.00146 0.00097
P10 -0.00048 -0.00169 0.00013
P11 0.00668 0.00110 0.00119
P12 0.00211 -0.00085 -0.00116
O1 -0.00145 -0.00020 -0.00022
O2 0.04206 0.02748 0.02010
O3 -0.00125 0.00837 0.00282
O4 0.00048 0.00116 0.00050
O5 0.00008 -0.00088 0.00041
O6 -0.14452 -0.11587 -0.00516
O7 -0.00223 -0.00287 0.00027
O8 -0.00125 -0.00103 0.00010
O9 -0.00103 0.00062 0.00031
O10 -0.00315 -0.01954 0.00238
O11 -0.00143 -0.00135 0.00614
O12 -0.00057 -0.00132 0.00167
O13 -0.00081 -0.00098 0.00121
O14 -0.00102 0.00740 0.00306
O15 0.00081 0.00190 -0.00010
O16 -0.00010 -0.00147 -0.00061
O17 0.00047 -0.00044 -0.00046
O18 -0.00187 0.00206 -0.00015
O19 -0.00015 0.00612 0.00310
O20 0.00052 0.00041 -0.00071
O21 0.00063 -0.00045 -0.00014
O22 0.00013 0.00358 -0.00324
O23 -0.00069 0.00161 -0.00059
O24 -0.00068 -0.00021 -0.00045
O25 -0.00078 0.00102 -0.00127
O26 -0.00073 -0.00206 -0.00095
O27 -0.02636 -0.00572 -0.01252
O28 0.00050 0.00191 0.00049
O29 0.00008 0.00067 -0.00049
O30 -0.00097 0.00157 -0.00059
O31 0.00129 0.00277 -0.00140
O32 -0.00085 -0.00003 -0.00003
O33 0.00087 0.00109 -0.00084
O34 0.00108 0.00185 0.00094
O35 -0.00136 0.00013 -0.00052
O36 -0.00147 0.00124 0.00161

O6 moved by -0.00076 -0.01498 0.00000; energy -94700.670874
K1 0.00165 -0.00312 0.00018
K2 -0.00038 -0.00346 -0.00008
K3 0.00013 0.00056 0.00023
K4 0.00023 0.00092 -0.00042
Tl1 0.00070 -0.00086 0.00044
Tl2 -0.00041 -0.00170 -0.00196
Tl3 -0.00041 0.00124 0.00012
Tl4 -0.00050 0.00289 -0.00104
Rb1 -0.00003 -0.00036 0.00118
Rb2 0.00076 0.00254 -0.00106
Rb3 0.00058 0.00009 0.00117
Rb4 -0.00060 -0.00702 -0.00271
P1 0.00113 0.00113 -0.00001
P2 -0.12829 -0.11050 -0.00295
P3 -0.00707 0.01614 0.02133
P4 0.00034 -0.00012 0.00455
P5 -0.00042 -0.00067 0.00062
P6 -0.00562 0.01083 -0.00352
P7 0.00087 0.00750 -0.00059
P8 0.00195 -0.00097 0.00008
P9 -0.00078 0.00130 0.00195
P10 -0.00229 0.00312 -0.00138
P11 -0.00652 0.00245 -0.00184
P12 0.00104 0.00206 0.00109
O1 -0.00101 -0.00076 -0.00051
O2 -0.04074 -0.02608 -0.01747
O3 0.00500 -0.01032 0.00026
O4 0.00079 0.00030 -0.00060
O5 -0.00030 0.00018 0.00025
O6 0.14773 0.11834 0.00597
O7 0.00246 0.00448 0.00038
O8 0.00007 0.00093 -0.00162
O9 -0.00045 0.00022 0.00075
O10 0.00574 0.01985 -0.00358
O11 -0.00009 0.00079 -0.00651
O12 -0.00114 0.00018 -0.00309
O13 -0.00167 0.00027 -0.00107
O14 -0.00026 -0.00490 -0.00007
O15 0.00241 -0.00155 0.00145
O16 -0.00048 0.00004 -0.00014
O17 -0.00048 -0.00153 0.00020
O18 0.00056 -0.00126 0.00098
O19 -0.00064 -0.00732 -0.00371
O20 0.00075 0.00024 -0.00039
O21 0.00066 0.00139 -0.00087
O22 0.00212 -0.00400 0.00088
O23 -0.00070 -0.00378 0.00035
O24 -0.00135 0.00023 0.00056
O25 -0.00069 0.00066 -0.00098
O26 -0.00072 -0.00307 -0.00088
O27 0.02472 0.00603 0.01172
O28 0.00064 -0.00059 -0.00077
O29 -0.00026 -0.00042 -0.00020
O30 0.00146 -0.00174 0.00073
O31 -0.00122 -0.00534 0.00176
O32 -0.00016 -0.00079 -0.00048
O33 0.00093 -0.00056 -0.00081
O34 -0.00025 -0.00048 0.00034
O35 0.00041 -0.00175 0.00294
O36 0.00003 -0.00184 -0.00115

O6 moved by 0.00145 0.00109 0.01489; energy -94700.671003
K1 0.00169 0.00083 0.00413
K2 0.00002 -0.00041 0.00528
K3 0.00043 -0.00024 -0.00187
K4 0.00018 0.00112 -0.00121
Tl1 -0.00003 0.00014 -0.00318
Tl2 -0.00037 0.00277 -0.00433
Tl3 -0.00053 0.00003 0.00036
Tl4 -0.00026 0.00115 -0.00061
Rb1 0.00075 -0.00172 -0.00100
Rb2 0.00033 0.00001 0.00177
Rb3 -0.00019 -0.00099 -0.00075
Rb4 0.00035 0.00265 0.00367
P1 0.00113 0.00064 -0.00487
P2 0.06896 0.02092 0.09859
P3 0.00161 -0.01047 -0.00545
P4 0.00184 -0.00163 -0.00622
P5 -0.00200 0.00006 -0.00541
P6 0.00027 -0.00240 0.00770
P7 0.00134 0.00180 0.00023
P8 0.00159 -0.00052 -0.00273
P9 -0.00073 0.00139 -0.00138
P10 -0.00085 0.00305 0.00388
P11 -0.01641 0.00685 0.00015
P12 0.00155 0.00126 -0.00171
O1 -0.00058 -0.00104 0.00122
O2 0.01875 0.01449 -0.00945
O3 -0.00066 0.00430 -0.00139
O4 0.00045 0.00285 0.00281
O5 0.00041 0.00001 0.00218
O6 -0.09754 -0.02253 -0.09802
O7 0.00334 0.00212 -0.00069
O8 -0.00075 0.00060 0.00208
O9 -0.00045 -0.00080 0.00333
O10 -0.03794 -0.00266 -0.00578
O11 0.00043 0.00280 0.00217
O12 -0.00053 0.00102 0.00406
O13 0.00007 -0.00101 0.00326
O14 -0.00065 0.00133 -0.00055
O15 0.00095 -0.00004 -0.00059
O16 -0.00051 0.00034 0.00198
O17 -0.00054 -0.00142 0.00255
O18 -0.00117 0.00010 -0.00149
O19 -0.00004 0.00207 -0.00017
O20 0.00127 0.00000 0.00070
O21 0.00033 0.00053 0.00240
O22 0.00167 -0.00146 -0.00435
O23 -0.00095 -0.00115 -0.00014
O24 -0.00223 -0.00091 0.00146
O25 -0.00003 0.00027 0.00048
O26 0.00242 -0.00676 -0.00612
O27 0.05165 -0.01251 0.00842
O28 0.00027 0.00025 0.00111
O29 -0.00007 -0.00002 0.00091
O30 -0.00033 -0.00043 -0.00178
O31 -0.00028 -0.00307 -0.00092
O32 -0.00057 -0.00035 0.00039
O33 0.00087 -0.00067 0.00095
O34 0.00139 0.00054 -0.00153
O35 0.00199 -0.00326 0.00434
O36 -0.00113 0.00022 0.00110

O6 moved by -0.00145 -0.00109 -0.01489; energy -94700.670981
K1 -0.00097 -0.00044 -0.00381
K2 -0.00010 0.00011 -0.00472
K3 0.00035 0.00028 0.00097
K4 0.00017 0.00008 0.00105
Tl1 0.00058 0.00087 0.00336
Tl2 -0.00088 -0.00355 0.00493
Tl3 -0.00013 -0.00056 0.00056
Tl4 0.00001 -0.00081 0.00018
Rb1 -0.00042 0.00149 0.00199
Rb2 0.00030 0.00023 -0.00128
Rb3 0.00011 0.00070 0.00057
Rb4 -0.00017 -0.00244 -0.00464
P1 0.00107 -0.00003 0.00443
P2 -0.07554 -0.02324 -0.09854
P3 -0.00110 0.01195 0.00287
P4 0.00108 0.00242 0.00884
P5 -0.00005 0.00117 0.00586
P6 -0.00259 0.00105 -0.00867
P7 0.00013 -0.00092 -0.00294
P8 0.00187 -0.00003 0.00457
P9 -0.00141 -0.00158 0.00430
P10 -0.00189 -0.00153 -0.00510
P11 0.01647 -0.00331 -0.00084
P12 0.00160 -0.00006 0.00159
O1 -0.00188 0.00007 -0.00193
O2 -0.01857 -0.01378 0.01129
O3 0.00445 -0.00641 0.00437
O4 0.00082 -0.00141 -0.00291
O5 -0.00063 -0.00072 -0.00151
O6 0.10278 0.02382 0.09972
O7 -0.00309 -0.00048 0.00135
O8 -0.00043 -0.00071 -0.00360
O9 -0.00102 0.00161 -0.00227
O10 0.04105 0.00297 0.00464
O11 -0.00190 -0.00329 -0.00260
O12 -0.00119 -0.00219 -0.00551
O13 -0.00255 0.00030 -0.00312
O14 -0.00062 0.00115 0.00352
O15 0.00228 0.00038 0.00195
O16 -0.00006 -0.00177 -0.00272
O17 0.00054 -0.00054 -0.00283
O18 -0.00012 0.00070 0.00232
O19 -0.00074 -0.00334 -0.00051
O20 0.00001 0.00067 -0.00180
O21 0.00096 0.00042 -0.00340
O22 0.00059 0.00101 0.00202
O23 -0.00043 -0.00102 -0.00013
O24 0.00021 0.00094 -0.00134
O25 -0.00144 0.00143 -0.00273
O26 -0.00380 0.00154 0.00424
O27 -0.05234 0.01231 -0.00910
O28 0.00087 0.00109 -0.00138
O29 -0.00011 0.00026 -0.00159
O30 0.00079 0.00025 0.00190
O31 0.00037 0.00050 0.00124
O32 -0.00045 -0.00047 -0.00089
O33 0.00093 0.00121 -0.00260
O34 -0.00054 0.00081 0.00280
O35 -0.00291 0.00160 -0.00187
O36 -0.00032 -0.00080 -0.00060

O7 moved by 0.01500 -0.00001 0.00000; energy -94700.669597
K1 0.00276 0.00041 0.00073
K2 0.00230 -0.00046 0.00188
K3 -0.00008 -0.00031 -0.00046
K4 0.00091 0.00058 0.00035
Tl1 0.00045 0.00141 0.00208
Tl2 -0.00111 0.00010 -0.00038
Tl3 -0.00033 -0.00051 0.00047
Tl4 -0.00137 -0.00148 0.00040
Rb1 0.00055 -0.00018 -0.00001
Rb2 0.00063 0.00010 0.00008
Rb3 0.00150 -0.00196 -0.00047
Rb4 -0.00096 0.00003 -0.00067
P1 0.00070 0.00093 -0.00053
P2 -0.01802 0.01777 -0.02636
P3 -0.00639 0.00634 0.00197
P4 -0.00005 0.00085 0.00065
P5 -0.00093 0.00270 -0.00450
P6 -0.00383 -0.00245 0.00039
P7 0.00285 0.00041 -0.00123
P8 0.00169 -0.00121 0.00080
P9 -0.00027 -0.00029 0.00134
P10 -0.00175 -0.00111 -0.00225
P11 0.26498 0.28380 -0.00802
P12 0.00156 0.00044 -0.00018
O1 -0.00084 -0.00063 -0.00018
O2 0.00516 -0.00642 0.00133
O3 0.00529 -0.00111 0.00143
O4 0.00084 0.00044 0.00000
O5 -0.00095 -0.00116 0.00132
O6 0.01144 -0.00286 0.00283
O7 -0.29499 -0.32470 0.00357
O8 0.00033 0.00006 -0.00094
O9 0.00024 -0.00046 0.00125
O10 0.00211 -0.00143 0.00581
O11 0.00207 -0.00125 -0.00152
O12 -0.00035 -0.00103 -0.00085
O13 -0.00011 -0.00108 0.00116
O14 -0.00052 0.00177 0.00156
O15 0.00043 0.00128 0.00047
O16 -0.00064 -0.00036 0.00090
O17 -0.00033 -0.00128 -0.00002
O18 0.00028 0.00211 -0.00027
O19 -0.00022 -0.00138 -0.00084
O20 0.00094 0.00061 -0.00046
O21 0.00111 0.00077 0.00332
O22 0.00210 -0.00031 -0.00167
O23 -0.00076 -0.00078 -0.00007
O24 -0.00150 0.00032 -0.00005
O25 -0.00111 0.00118 -0.00123
O26 -0.01137 -0.00408 -0.00374
O27 0.04909 0.02476 0.02020
O28 0.00044 0.00073 0.00001
O29 -0.00013 -0.00007 -0.00036
O30 -0.00147 0.00032 0.00042
O31 0.00010 -0.00275 -0.00006
O32 -0.00049 -0.00033 -0.00023
O33 0.00051 0.00076 -0.00074
O34 0.00015 0.00107 0.00132
O35 -0.01207 0.01159 -0.00020
O36 -0.00066 -0.00020 0.00037

O7 moved by -0.01500 0.00001 0.00000; energy -94700.669569
K1 -0.00197 -0.00004 -0.00044
K2 -0.00154 0.00008 -0.00168
K3 0.00085 0.00035 -0.00045
K4 -0.00054 0.00061 -0.00050
Tl1 0.00007 -0.00038 -0.00189
Tl2 -0.00011 -0.00088 0.00099
Tl3 -0.00032 -0.00003 0.00045
Tl4 0.00108 0.00180 -0.00084
Rb1 -0.00024 -0.00003 0.00101
Rb2 -0.00001 0.00013 0.00043
Rb3 -0.00157 0.00163 0.00025
Rb4 0.00117 0.00035 -0.00027
P1 0.00150 -0.00032 0.00009
P2 0.01627 -0.01972 0.02793
P3 0.00706 -0.00501 -0.00483
P4 0.00298 -0.00007 0.00192
P5 -0.00112 -0.00144 0.00493
P6 0.00153 0.00102 -0.00133
P7 -0.00132 0.00044 -0.00148
P8 0.00176 0.00067 0.00106
P9 -0.00186 0.00010 0.00158
P10 -0.00109 0.00237 0.00098
P11 -0.26932 -0.29709 0.00763
P12 0.00159 0.00076 0.00008
O1 -0.00162 -0.00034 -0.00054
O2 -0.00504 0.00724 0.00086
O3 -0.00155 -0.00099 0.00155
O4 0.00042 0.00101 -0.00009
O5 0.00072 0.00045 -0.00066
O6 -0.01051 0.00294 -0.00193
O7 0.30013 0.34396 -0.00322
O8 -0.00152 -0.00018 -0.00058
O9 -0.00170 0.00127 -0.00017
O10 0.00084 0.00183 -0.00708
O11 -0.00357 0.00074 0.00115
O12 -0.00135 -0.00012 -0.00056
O13 -0.00235 0.00036 -0.00101
O14 -0.00076 0.00074 0.00143
O15 0.00276 -0.00088 0.00086
O16 0.00007 -0.00107 -0.00165
O17 0.00032 -0.00068 -0.00025
O18 -0.00158 -0.00129 0.00109
O19 -0.00057 0.00020 0.00021
O20 0.00033 0.00006 -0.00064
O21 0.00017 0.00018 -0.00430
O22 0.00015 -0.00012 -0.00069
O23 -0.00063 -0.00138 -0.00019
O24 -0.00052 -0.00027 0.00014
O25 -0.00036 0.00052 -0.00103
O26 0.01019 -0.00047 0.00215
O27 -0.05223 -0.02570 -0.02156
O28 0.00070 0.00061 -0.00028
O29 -0.00006 0.00031 -0.00033
O30 0.00200 -0.00048 -0.00029
O31 -0.00003 0.00017 0.00038
O32 -0.00052 -0.00050 -0.00027
O33 0.00129 -0.00022 -0.00091
O34 0.00069 0.00034 0.00000
O35 0.01158 -0.01314 0.00264
O36 -0.00079 -0.00038 0.00012

O7 moved by 0.00076 0.01498 0.00000; energy -94700.666872
K1 0.00039 0.00383 0.00190
K2 -0.00265 0.00525 -0.00069
K3 -0.00006 -0.00125 -0.00097
K4 0.00147 -0.00093 0.00235
Tl1 0.00030 0.00542 0.00006
Tl2 -0.00071 -0.00006 0.00054
Tl3 0.00005 -0.00176 0.00031
Tl4 -0.00283 -0.00499 0.00044
Rb1 -0.00005 0.00075 -0.00073
Rb2 0.00059 -0.00217 0.00089
Rb3 0.00031 0.00609 0.00224
Rb4 0.00038 0.00037 -0.00160
P1 0.00071 0.00081 0.00144
P2 -0.00243 0.01838 -0.00766
P3 0.00201 -0.00324 -0.00206
P4 0.00150 0.00224 0.00051
P5 -0.00068 0.00536 -0.00469
P6 -0.00569 -0.00871 0.00186
P7 0.00620 -0.00861 -0.00017
P8 0.00111 -0.00095 0.00132
P9 -0.00026 -0.00204 0.00015
P10 -0.00610 -0.02776 -0.00586
P11 0.28571 0.55189 -0.02084
P12 0.00135 -0.00105 -0.00004
O1 -0.00121 -0.00025 -0.00088
O2 -0.00585 -0.00341 -0.00121
O3 0.00281 0.00140 0.00011
O4 0.00075 -0.00037 -0.00078
O5 -0.00079 -0.00268 0.00074
O6 0.00389 -0.00397 0.00193
O7 -0.33214 -0.63576 0.00415
O8 -0.00060 -0.00060 -0.00023
O9 -0.00048 -0.00062 -0.00043
O10 0.00118 -0.00358 0.00086
O11 -0.00175 -0.00027 0.00064
O12 -0.00086 -0.00174 -0.00047
O13 -0.00016 -0.00171 0.00164
O14 -0.00093 0.00673 0.00358
O15 -0.00233 0.00715 -0.00208
O16 -0.00053 -0.00104 0.00068
O17 -0.00015 -0.00077 0.00024
O18 0.00203 0.00482 -0.00189
O19 -0.00116 0.00322 -0.00013
O20 0.00105 0.00097 -0.00051
O21 0.00178 -0.00119 0.00410
O22 0.00234 0.00106 -0.00270
O23 -0.00005 0.00324 -0.00146
O24 -0.00121 0.00045 -0.00059
O25 -0.00113 0.00148 -0.00131
O26 0.01460 0.05496 0.02618
O27 0.01477 -0.00906 0.00803
O28 0.00038 0.00191 0.00060
O29 -0.00020 0.00020 -0.00089
O30 0.00522 0.00541 0.00114
O31 -0.00099 0.00123 -0.00025
O32 -0.00030 0.00008 -0.00038
O33 -0.00008 0.00264 -0.00021
O34 -0.00139 0.00685 0.00611
O35 0.02341 0.02608 -0.01349
O36 -0.00063 0.00027 0.00045

O7 moved by -0.00076 -0.01498 0.00000; energy -94700.666604
K1 0.00041 -0.00345 -0.00163
K2 0.00278 -0.00542 0.00066
K3 0.00083 0.00130 0.00006
K4 -0.00114 0.00212 -0.00252
Tl1 0.00025 -0.00442 0.00013
Tl2 -0.00052 -0.00070 0.00005
Tl3 -0.00071 0.00124 0.00063
Tl4 0.00261 0.00533 -0.00086
Rb1 0.00038 -0.00098 0.00175
Rb2 0.00005 0.00241 -0.00038
Rb3 -0.00035 -0.00558 -0.00210
Rb4 -0.00019 -0.00004 0.00064
P1 0.00150 -0.00025 -0.00187
P2 0.00059 -0.01986 0.00878
P3 -0.00134 0.00474 -0.00075
P4 0.00144 -0.00148 0.00206
P5 -0.00137 -0.00411 0.00518
P6 0.00334 0.00736 -0.00279
P7 -0.00481 0.00945 -0.00255
P8 0.00234 0.00044 0.00051
P9 -0.00188 0.00189 0.00273
P10 0.00341 0.02950 0.00461
P11 -0.32019 -0.59428 0.02151
P12 0.00181 0.00226 -0.00006
O1 -0.00127 -0.00071 0.00016
O2 0.00597 0.00405 0.00337
O3 0.00097 -0.00354 0.00288
O4 0.00052 0.00183 0.00068
O5 0.00057 0.00197 -0.00009
O6 -0.00291 0.00397 -0.00093
O7 0.36762 0.68428 -0.00466
O8 -0.00060 0.00049 -0.00130
O9 -0.00101 0.00147 0.00149
O10 0.00171 0.00396 -0.00199
O11 0.00023 -0.00030 -0.00103
O12 -0.00084 0.00059 -0.00093
O13 -0.00231 0.00100 -0.00150
O14 -0.00032 -0.00424 -0.00060
O15 0.00560 -0.00686 0.00346
O16 -0.00004 -0.00040 -0.00144
O17 0.00013 -0.00120 -0.00049
O18 -0.00330 -0.00401 0.00270
O19 0.00035 -0.00447 -0.00050
O20 0.00023 -0.00032 -0.00059
O21 -0.00049 0.00211 -0.00511
O22 -0.00007 -0.00151 0.00035
O23 -0.00131 -0.00539 0.00120
O24 -0.00081 -0.00042 0.00070
O25 -0.00033 0.00020 -0.00094
O26 -0.01643 -0.06175 -0.02909
O27 -0.01578 0.00952 -0.00867
O28 0.00075 -0.00058 -0.00086
O29 0.00003 0.00006 0.00020
O30 -0.00484 -0.00565 -0.00102
O31 0.00110 -0.00374 0.00057
O32 -0.00072 -0.00090 -0.00012
O33 0.00187 -0.00211 -0.00141
O34 0.00227 -0.00558 -0.00494
O35 -0.02503 -0.02843 0.01658
O36 -0.00083 -0.00085 0.00004

O7 moved by 0.00145 0.00109 0.01489; energy -94700.671021
K1 0.00037 0.00115 0.00434
K2 0.00132 -0.00054 0.00478
K3 0.00027 -0.00043 -0.00074
K4 -0.00059 0.00216 -0.00138
Tl1 0.00333 -0.00072 -0.00397
Tl2 -0.00085 -0.00017 -0.00192
Tl3 -0.00013 -0.00034 -0.00103
Tl4 0.00147 0.00184 0.00240
Rb1 -0.00013 -0.00045 -0.00179
Rb2 -0.00001 0.00037 0.00004
Rb3 0.00019 0.00321 0.00360
Rb4 0.00047 -0.00078 -0.00112
P1 0.00127 0.00175 -0.00321
P2 -0.00893 0.00428 -0.00154
P3 -0.00036 0.00318 0.00691
P4 0.00278 0.00060 -0.00382
P5 -0.00215 0.00039 -0.00691
P6 0.00078 0.00008 0.00128
P7 0.00380 0.00035 0.00328
P8 0.00139 -0.00188 -0.00365
P9 -0.00147 -0.00056 -0.00072
P10 -0.00606 -0.01762 -0.00129
P11 0.04187 0.05055 0.09360
P12 0.00126 0.00088 -0.00281
O1 -0.00075 -0.00124 0.00117
O2 0.00318 -0.00438 -0.00231
O3 0.00158 -0.00120 -0.00055
O4 0.00042 0.00114 0.00163
O5 0.00052 -0.00015 0.00259
O6 0.00113 -0.00058 -0.00011
O7 -0.05134 -0.07631 -0.09640
O8 -0.00139 -0.00009 0.00211
O9 -0.00125 -0.00138 0.00182
O10 0.00505 -0.00029 0.00178
O11 -0.00105 0.00079 -0.00342
O12 -0.00226 0.00015 0.00249
O13 -0.00012 -0.00119 0.00310
O14 -0.00124 0.00063 0.00016
O15 -0.00099 0.00477 -0.00419
O16 -0.00065 0.00127 0.00270
O17 -0.00005 -0.00009 0.00126
O18 -0.00164 -0.00086 -0.00058
O19 -0.00095 -0.00191 -0.00231
O20 0.00111 0.00077 0.00079
O21 0.00221 0.00121 0.00385
O22 0.00097 -0.00062 -0.00122
O23 -0.00081 -0.00016 -0.00208
O24 -0.00117 -0.00021 0.00253
O25 -0.00010 0.00076 0.00042
O26 0.00991 0.05288 0.00874
O27 0.01670 0.01027 -0.01226
O28 0.00049 0.00115 0.00110
O29 -0.00027 -0.00063 0.00085
O30 0.00421 0.00383 -0.00077
O31 -0.00114 -0.00141 -0.00202
O32 -0.00027 -0.00042 0.00084
O33 0.00074 0.00027 0.00003
O34 -0.00014 0.00467 0.00378
O35 -0.01962 -0.03855 -0.00157
O36 -0.00100 -0.00015 0.00168

O7 moved by -0.00145 -0.00109 -0.01489; energy -94700.671013
K1 0.00058 -0.00067 -0.00461
K2 -0.00108 0.00032 -0.00480
K3 0.00050 0.00047 -0.00017
K4 0.00095 -0.00096 0.00124
Tl1 -0.00275 0.00176 0.00414
Tl2 -0.00037 -0.00061 0.00251
Tl3 -0.00053 -0.00019 0.00195
Tl4 -0.00174 -0.00154 -0.00283
Rb1 0.00045 0.00024 0.00279
Rb2 0.00065 -0.00014 0.00047
Rb3 -0.00027 -0.00337 -0.00380
Rb4 -0.00028 0.00114 0.00015
P1 0.00093 -0.00114 0.00280
P2 0.00719 -0.00573 0.00254
P3 0.00103 -0.00175 -0.00973
P4 0.00015 0.00019 0.00640
P5 0.00009 0.00088 0.00733
P6 -0.00312 -0.00148 -0.00225
P7 -0.00235 0.00046 -0.00600
P8 0.00206 0.00132 0.00552
P9 -0.00066 0.00036 0.00365
P10 0.00330 0.01898 0.00005
P11 -0.03916 -0.04224 -0.09347
P12 0.00190 0.00032 0.00271
O1 -0.00171 0.00027 -0.00189
O2 -0.00304 0.00506 0.00453
O3 0.00218 -0.00092 0.00354
O4 0.00085 0.00030 -0.00174
O5 -0.00075 -0.00057 -0.00193
O6 -0.00010 0.00058 0.00114
O7 0.04844 0.07404 0.09671
O8 0.00020 -0.00002 -0.00361
O9 -0.00023 0.00220 -0.00077
O10 -0.00223 0.00064 -0.00293
O11 -0.00046 -0.00133 0.00303
O12 0.00056 -0.00132 -0.00390
O13 -0.00235 0.00046 -0.00295
O14 -0.00002 0.00189 0.00283
O15 0.00423 -0.00446 0.00556
O16 0.00008 -0.00270 -0.00345
O17 0.00003 -0.00187 -0.00152
O18 0.00037 0.00169 0.00141
O19 0.00015 0.00070 0.00168
O20 0.00017 -0.00010 -0.00190
O21 -0.00089 -0.00026 -0.00482
O22 0.00129 0.00018 -0.00112
O23 -0.00057 -0.00198 0.00182
O24 -0.00086 0.00026 -0.00244
O25 -0.00137 0.00094 -0.00268
O26 -0.01127 -0.05879 -0.01068
O27 -0.01791 -0.01015 0.01185
O28 0.00065 0.00019 -0.00138
O29 0.00009 0.00088 -0.00155
O30 -0.00376 -0.00400 0.00089
O31 0.00123 -0.00113 0.00235
O32 -0.00075 -0.00040 -0.00134
O33 0.00106 0.00028 -0.00169
O34 0.00098 -0.00330 -0.00251
O35 0.01866 0.03657 0.00402
O36 -0.00045 -0.00043 -0.00118

O8 moved by 0.01500 -0.00001 0.00000; energy -94700.665997
K1 -0.00067 0.00218 0.00258
K2 0.00037 0.00001 -0.00112
K3 0.00115 0.00026 -0.00102
K4 -0.00112 0.00046 -0.00063
Tl1 0.00270 0.00054 0.00602
Tl2 0.00269 -0.00724 -0.00217
Tl3 -0.00021 -0.00263 0.00235
Tl4 0.00045 -0.00010 -0.00088
Rb1 0.00380 -0.00293 0.00417
Rb2 -0.00027 -0.00021 0.00004
Rb3 -0.00078 -0.00043 -0.00030
Rb4 0.00285 -0.00082 0.00082
P1 0.02038 -0.01439 -0.02137
P2 0.00203 -0.00075 -0.00191
P3 0.00047 -0.00078 -0.00057
P4 0.64896 0.06663 -0.01082
P5 -0.03327 0.00385 -0.00773
P6 0.00045 -0.00142 -0.00150
P7 0.00060 0.00001 -0.00219
P8 -0.00094 0.00525 0.00190
P9 -0.00438 -0.00180 0.00189
P10 -0.00227 0.00135 -0.00023
P11 -0.00156 0.00248 0.00203
P12 0.00260 0.00233 0.00189
O1 -0.00902 -0.00160 -0.00250
O2 -0.00033 0.00086 0.00165
O3 0.00109 -0.00060 0.00119
O4 0.01854 0.03186 0.01818
O5 0.00914 0.00253 0.00144
O6 -0.00131 -0.00055 0.00054
O7 0.00106 0.00076 -0.00055
O8 -0.76327 -0.06943 -0.01351
O9 -0.00441 0.00043 0.00638
O10 0.00174 0.00106 0.00182
O11 -0.00254 0.00164 -0.00167
O12 0.03921 0.00092 -0.01454
O13 0.05275 -0.01306 0.02906
O14 -0.00094 0.00231 0.00237
O15 0.00174 0.00006 0.00076
O16 0.00590 -0.00526 -0.00290
O17 0.00116 0.00122 -0.00057
O18 -0.00141 0.00024 0.00042
O19 -0.00011 0.00022 -0.00034
O20 0.00004 -0.00133 -0.00139
O21 0.00599 -0.00257 0.00478
O22 -0.00072 0.00168 0.00072
O23 -0.00059 -0.00098 0.00043
O24 0.00070 -0.00102 -0.00092
O25 0.00091 -0.00013 -0.00061
O26 -0.00011 -0.00318 -0.00204
O27 -0.00075 -0.00027 -0.00020
O28 0.00112 0.00160 -0.00089
O29 -0.00155 0.00565 0.00297
O30 0.00037 -0.00037 0.00035
O31 0.00023 -0.00100 0.00031
O32 -0.00020 -0.00126 -0.00088
O33 0.00146 0.00102 -0.00127
O34 0.00165 0.00058 0.00050
O35 0.00059 -0.00247 -0.00028
O36 -0.00222 -0.00143 -0.00009

O8 moved by -0.01500 0.00001 0.00000; energy -94700.665649
K1 0.00144 -0.00186 -0.00227
K2 -0.00026 -0.00019 0.00108
K3 -0.00038 -0.00022 0.00011
K4 0.00148 0.00075 0.00048
Tl1 -0.00206 0.00046 -0.00585
Tl2 -0.00381 0.00645 0.00275
Tl3 -0.00047 0.00213 -0.00144
Tl4 -0.00070 0.00042 0.00045
Rb1 -0.00274 0.00251 -0.00287
Rb2 0.00092 0.00045 0.00048
Rb3 0.00070 0.00014 0.00010
Rb4 -0.00268 0.00117 -0.00173
P1 -0.01837 0.01499 0.02101
P2 -0.00373 -0.00091 0.00321
P3 0.00022 0.00218 -0.00225
P4 -0.71768 -0.07555 0.01320
P5 0.03141 -0.00263 0.00824
P6 -0.00279 0.00004 0.00058
P7 0.00085 0.00086 -0.00052
P8 0.00440 -0.00592 -0.00012
P9 0.00229 0.00161 0.00100
P10 -0.00047 0.00018 -0.00103
P11 0.00146 0.00112 -0.00276
P12 0.00065 -0.00113 -0.00201
O1 0.00657 0.00067 0.00179
O2 0.00049 -0.00014 0.00055
O3 0.00265 -0.00152 0.00178
O4 -0.01751 -0.03102 -0.01848
O5 -0.00941 -0.00326 -0.00082
O6 0.00228 0.00059 0.00043
O7 -0.00080 0.00086 0.00122
O8 0.83525 0.07947 0.01222
O9 0.00296 0.00039 -0.00533
O10 0.00112 -0.00065 -0.00300
O11 0.00103 -0.00217 0.00128
O12 -0.04190 -0.00211 0.01374
O13 -0.05632 0.01270 -0.02968
O14 -0.00032 0.00017 0.00060
O15 0.00150 0.00027 0.00061
O16 -0.00649 0.00392 0.00218
O17 -0.00119 -0.00317 0.00032
O18 0.00013 0.00057 0.00041
O19 -0.00070 -0.00144 -0.00029
O20 0.00124 0.00202 0.00031
O21 -0.00476 0.00357 -0.00588
O22 0.00300 -0.00214 -0.00310
O23 -0.00079 -0.00118 -0.00070
O24 -0.00278 0.00108 0.00105
O25 -0.00240 0.00184 -0.00164
O26 -0.00129 -0.00203 0.00020
O27 -0.00055 0.00038 -0.00057
O28 -0.00001 -0.00027 0.00065
O29 0.00137 -0.00544 -0.00369
O30 0.00009 0.00018 -0.00023
O31 -0.00014 -0.00155 0.00001
O32 -0.00085 0.00041 0.00039
O33 0.00034 -0.00049 -0.00037
O34 -0.00080 0.00076 0.00080
O35 -0.00150 0.00082 0.00276
O36 0.00073 0.00089 0.00059

O8 moved by 0.00076 0.01498 0.00000; energy -94700.670986
K1 0.00058 0.00094 -0.00002
K2 -0.00009 0.00076 -0.00053
K3 0.00055 -0.00139 -0.00014
K4 -0.00040 0.00041 -0.00144
Tl1 0.00071 0.00498 -0.00005
Tl2 -0.00090 0.00456 0.00183
Tl3 -0.00041 -0.00494 0.00287
Tl4 0.00033 -0.00058 -0.00133
Rb1 -0.00194 0.00242 0.00043
Rb2 -0.00031 -0.00178 0.00000
Rb3 -0.00009 -0.00053 -0.00010
Rb4 -0.00035 0.00043 0.00275
P1 0.00721 -0.01526 -0.02638
P2 -0.00041 0.00060 -0.00217
P3 0.00000 -0.00043 -0.00232
P4 0.09564 0.09767 0.00210
P5 0.00350 0.00199 0.00087
P6 0.00061 -0.00245 -0.00350
P7 0.00100 -0.00096 -0.00249
P8 0.00156 -0.00058 0.00412
P9 -0.00151 -0.00622 0.00167
P10 -0.00111 0.00164 0.00092
P11 -0.00085 0.00316 0.00027
P12 0.00683 -0.01304 0.00127
O1 -0.00440 0.00859 0.00148
O2 -0.00002 0.00054 0.00193
O3 0.00185 -0.00090 0.00222
O4 0.04345 0.02885 0.01966
O5 -0.00180 -0.00413 0.00081
O6 0.00013 -0.00099 0.00124
O7 0.00030 0.00026 0.00028
O8 -0.11671 -0.10480 -0.00385
O9 -0.00195 -0.00118 0.00770
O10 0.00202 -0.00158 0.00099
O11 -0.00091 0.00007 -0.00009
O12 -0.00347 -0.02012 0.00159
O13 -0.02421 -0.00678 -0.01107
O14 -0.00106 0.00356 0.00327
O15 0.00128 0.00040 0.00043
O16 -0.00034 -0.00168 -0.00087
O17 0.00132 0.00151 -0.00181
O18 -0.00151 0.00082 0.00094
O19 -0.00012 0.00035 -0.00003
O20 -0.00020 0.00161 -0.00163
O21 -0.00023 0.00055 -0.00124
O22 -0.00197 0.00365 0.00263
O23 -0.00067 -0.00050 0.00045
O24 0.00224 0.00056 -0.00116
O25 -0.00157 0.00237 -0.00232
O26 -0.00051 -0.00370 -0.00168
O27 -0.00017 -0.00069 0.00052
O28 0.00085 0.00800 0.00048
O29 0.00051 0.00659 0.00278
O30 -0.00016 -0.00018 -0.00021
O31 0.00038 -0.00072 0.00029
O32 -0.00201 0.00161 -0.00047
O33 0.00089 0.00259 -0.00131
O34 0.00057 0.00070 -0.00026
O35 -0.00001 -0.00224 0.00074
O36 -0.00203 0.00559 -0.00112

O8 moved by -0.00076 -0.01498 0.00000; energy -94700.670998
K1 0.00019 -0.00055 0.00036
K2 0.00020 -0.00096 0.00046
K3 0.00023 0.00145 -0.00076
K4 0.00075 0.00078 0.00128
Tl1 -0.00016 -0.00397 0.00026
Tl2 -0.00030 -0.00485 -0.00105
Tl3 -0.00024 0.00439 -0.00194
Tl4 -0.00059 0.00089 0.00090
Rb1 0.00224 -0.00263 0.00058
Rb2 0.00092 0.00200 0.00048
Rb3 0.00000 0.00025 -0.00011
Rb4 0.00057 -0.00010 -0.00368
P1 -0.00499 0.01579 0.02596
P2 -0.00130 -0.00221 0.00341
P3 0.00068 0.00186 -0.00056
P4 -0.08928 -0.09465 0.00041
P5 -0.00586 -0.00074 -0.00049
P6 -0.00289 0.00106 0.00247
P7 0.00047 0.00180 -0.00024
P8 0.00189 0.00017 -0.00221
P9 -0.00067 0.00605 0.00128
P10 -0.00166 -0.00013 -0.00213
P11 0.00072 0.00043 -0.00099
P12 -0.00373 0.01423 -0.00137
O1 0.00190 -0.00970 -0.00229
O2 0.00018 0.00017 0.00031
O3 0.00191 -0.00124 0.00080
O4 -0.04330 -0.02799 -0.02010
O5 0.00162 0.00345 -0.00014
O6 0.00083 0.00101 -0.00027
O7 -0.00003 0.00137 0.00039
O8 0.11264 0.10291 0.00250
O9 0.00046 0.00205 -0.00666
O10 0.00087 0.00193 -0.00215
O11 -0.00060 -0.00063 -0.00026
O12 0.00212 0.01899 -0.00300
O13 0.02211 0.00586 0.01129
O14 -0.00022 -0.00103 -0.00025
O15 0.00195 -0.00006 0.00092
O16 -0.00018 0.00015 0.00008
O17 -0.00132 -0.00346 0.00151
O18 0.00020 -0.00002 -0.00009
O19 -0.00069 -0.00157 -0.00059
O20 0.00146 -0.00098 0.00050
O21 0.00156 0.00036 0.00028
O22 0.00416 -0.00404 -0.00489
O23 -0.00071 -0.00166 -0.00071
O24 -0.00420 -0.00055 0.00123
O25 0.00012 -0.00070 0.00006
O26 -0.00088 -0.00150 -0.00017
O27 -0.00111 0.00078 -0.00128
O28 0.00031 -0.00666 -0.00079
O29 -0.00070 -0.00635 -0.00348
O30 0.00064 0.00000 0.00033
O31 -0.00030 -0.00182 0.00004
O32 0.00101 -0.00241 -0.00003
O33 0.00092 -0.00205 -0.00036
O34 0.00028 0.00068 0.00152
O35 -0.00089 0.00059 0.00174
O36 0.00058 -0.00621 0.00163

O8 moved by 0.00145 0.00109 0.01489; energy -94700.671011
K1 0.00099 -0.00124 -0.00189
K2 -0.00016 -0.00047 -0.00209
K3 0.00038 0.00100 -0.00017
K4 0.00008 -0.00046 -0.00013
Tl1 0.00091 -0.00009 0.00306
Tl2 -0.00093 -0.00081 0.00445
Tl3 0.00002 -0.00125 0.00228
Tl4 -0.00017 -0.00054 -0.00179
Rb1 0.00409 -0.00054 0.00452
Rb2 -0.00013 -0.00017 -0.00049
Rb3 0.00022 0.00102 -0.00127
Rb4 0.00066 0.00319 -0.00459
P1 0.00203 -0.00992 -0.00376
P2 -0.00164 -0.00238 -0.00804
P3 0.00032 0.00185 -0.00812
P4 0.07005 0.01941 0.09812
P5 -0.01616 0.00390 0.00143
P6 -0.00062 -0.00030 -0.00402
P7 0.00073 0.00040 -0.00404
P8 0.00246 0.00289 0.00705
P9 -0.00088 0.00133 0.00440
P10 -0.00150 0.00025 -0.00437
P11 -0.00100 0.00128 -0.00814
P12 0.00299 -0.00196 0.00787
O1 -0.00371 0.00487 -0.00301
O2 -0.00013 0.00249 0.00456
O3 0.00312 -0.00205 0.00424
O4 0.01916 0.01351 -0.01056
O5 0.00263 0.00120 -0.00135
O6 0.00104 0.00071 0.00325
O7 0.00006 0.00130 0.00307
O8 -0.09815 -0.01759 -0.09625
O9 -0.00020 0.00336 0.00142
O10 0.00155 0.00168 0.00391
O11 0.00067 -0.00325 0.00435
O12 -0.04209 -0.00091 -0.00520
O13 0.04909 -0.01208 0.01006
O14 -0.00093 0.00181 0.00324
O15 0.00213 -0.00006 0.00229
O16 0.00327 -0.00555 -0.00642
O17 0.00007 -0.00292 -0.00325
O18 -0.00087 0.00049 0.00153
O19 -0.00042 -0.00092 0.00125
O20 -0.00053 -0.00023 -0.00294
O21 0.00266 -0.00163 0.00123
O22 -0.00050 0.00122 0.00154
O23 -0.00071 -0.00157 0.00107
O24 0.00125 -0.00015 -0.00239
O25 -0.00149 0.00061 -0.00276
O26 -0.00097 -0.00131 0.00213
O27 0.00113 -0.00088 0.00342
O28 0.00104 0.00135 -0.00303
O29 0.00034 0.00300 -0.00079
O30 0.00054 -0.00032 0.00177
O31 0.00007 -0.00112 0.00170
O32 -0.00088 -0.00049 -0.00210
O33 0.00085 0.00040 -0.00159
O34 -0.00022 -0.00003 0.00232
O35 -0.00127 0.00077 0.00566
O36 -0.00039 -0.00206 -0.00270

O8 moved by -0.00145 -0.00109 -0.01489; energy -94700.671042
K1 -0.00023 0.00161 0.00224
K2 0.00027 0.00028 0.00203
K3 0.00040 -0.00097 -0.00075
K4 0.00026 0.00167 -0.00004
Tl1 -0.00024 0.00119 -0.00331
Tl2 -0.00026 0.00008 -0.00385
Tl3 -0.00069 0.00071 -0.00134
Tl4 -0.00007 0.00087 0.00135
Rb1 -0.00369 0.00028 -0.00351
Rb2 0.00076 0.00040 0.00101
Rb3 -0.00031 -0.00132 0.00108
Rb4 -0.00044 -0.00282 0.00365
P1 0.00034 0.01041 0.00303
P2 -0.00006 0.00072 0.00931
P3 0.00037 -0.00047 0.00532
P4 -0.06240 -0.01808 -0.09456
P5 0.01391 -0.00260 -0.00102
P6 -0.00169 -0.00108 0.00310
P7 0.00073 0.00047 0.00132
P8 0.00096 -0.00342 -0.00521
P9 -0.00127 -0.00154 -0.00150
P10 -0.00127 0.00130 0.00318
P11 0.00087 0.00235 0.00748
P12 0.00018 0.00313 -0.00797
O1 0.00120 -0.00586 0.00230
O2 0.00029 -0.00176 -0.00235
O3 0.00062 -0.00007 -0.00127
O4 -0.01786 -0.01199 0.01086
O5 -0.00281 -0.00192 0.00203
O6 -0.00008 -0.00067 -0.00229
O7 0.00022 0.00031 -0.00243
O8 0.09289 0.01644 0.09399
O9 -0.00133 -0.00257 -0.00029
O10 0.00135 -0.00127 -0.00507
O11 -0.00222 0.00274 -0.00476
O12 0.04013 -0.00018 0.00376
O13 -0.05215 0.01168 -0.00996
O14 -0.00033 0.00068 -0.00026
O15 0.00111 0.00039 -0.00094
O16 -0.00385 0.00414 0.00569
O17 -0.00008 0.00099 0.00300
O18 -0.00042 0.00031 -0.00071
O19 -0.00038 -0.00028 -0.00189
O20 0.00181 0.00089 0.00184
O21 -0.00133 0.00256 -0.00222
O22 0.00275 -0.00166 -0.00390
O23 -0.00067 -0.00059 -0.00133
O24 -0.00327 0.00018 0.00250
O25 0.00003 0.00108 0.00051
O26 -0.00042 -0.00392 -0.00401
O27 -0.00243 0.00098 -0.00420
O28 0.00010 0.00001 0.00276
O29 -0.00053 -0.00270 0.00015
O30 -0.00007 0.00013 -0.00165
O31 0.00001 -0.00144 -0.00137
O32 -0.00013 -0.00032 0.00160
O33 0.00095 0.00014 -0.00005
O34 0.00108 0.00139 -0.00107
O35 0.00038 -0.00247 -0.00322
O36 -0.00107 0.00149 0.00319

O9 moved by 0.01500 -0.00001 0.00000; energy -94700.671136
K1 0.00022 0.00030 0.00039
K2 0.00271 -0.00129 0.00192
K3 0.00097 -0.00132 -0.00113
K4 -0.00697 -0.00124 0.00005
Tl1 0.00319 0.00019 -0.00072
Tl2 -0.00017 -0.00013 -0.00017
Tl3 -0.00086 -0.00088 0.00324
Tl4 0.00243 -0.00037 -0.00011
Rb1 -0.00080 -0.00050 0.00059
Rb2 0.00005 0.00035 0.00028
Rb3 -0.00082 -0.00039 0.00021
Rb4 0.00062 -0.00012 -0.00037
P1 0.08605 0.00933 -0.00081
P2 0.00040 -0.00047 0.00125
P3 0.00160 0.00135 -0.00051
P4 0.00893 0.00976 0.00440
P5 -0.00408 0.00772 0.00102
P6 -0.00101 -0.00126 0.00006
P7 -0.00065 -0.00143 -0.00306
P8 0.00005 0.00110 0.00051
P9 -0.00391 0.00013 0.00263
P10 -0.00325 0.00113 -0.00031
P11 -0.00062 0.00074 0.00218
P12 -0.00469 0.01087 -0.01343
O1 0.01966 -0.03378 0.04598
O2 -0.00011 -0.00032 0.00051
O3 0.00108 -0.00082 0.00089
O4 -0.01067 -0.00427 -0.02132
O5 0.00588 -0.00522 -0.00115
O6 -0.00029 -0.00023 0.00086
O7 0.00110 0.00103 -0.00030
O8 -0.00431 -0.00110 0.00025
O9 -0.08978 0.00200 -0.00248
O10 0.00130 0.00012 -0.00079
O11 -0.00224 -0.00025 -0.00112
O12 -0.00103 -0.00240 -0.00226
O13 -0.00134 -0.00360 -0.00195
O14 -0.00076 0.00204 0.00209
O15 0.00284 0.00004 0.00096
O16 0.00049 -0.00255 -0.00138
O17 0.00017 0.00152 0.00082
O18 -0.00057 0.00054 0.00012
O19 -0.00093 -0.00226 -0.00079
O20 0.00117 0.00035 -0.00070
O21 0.00184 -0.00114 0.00012
O22 0.00075 0.00004 -0.00149
O23 -0.00042 -0.00033 0.00076
O24 -0.00048 -0.00036 -0.00006
O25 0.00111 0.00017 -0.00051
O26 -0.00030 -0.00282 -0.00176
O27 -0.00111 0.00031 -0.00090
O28 0.00080 -0.00370 0.00029
O29 -0.01191 0.02501 -0.01948
O30 0.00134 0.00030 -0.00093
O31 0.00001 0.00062 0.00205
O32 0.00473 -0.00151 0.00170
O33 0.00169 0.00027 -0.00127
O34 0.00122 0.00035 0.00005
O35 0.00152 -0.00056 -0.00061
O36 -0.00190 -0.00107 0.00564

O9 moved by -0.01500 0.00001 0.00000; energy -94700.671162
K1 0.00055 0.00005 -0.00006
K2 -0.00262 0.00118 -0.00209
K3 -0.00020 0.00134 0.00020
K4 0.00733 0.00249 -0.00023
Tl1 -0.00249 0.00094 0.00088
Tl2 -0.00104 -0.00064 0.00076
Tl3 0.00019 0.00033 -0.00226
Tl4 -0.00270 0.00072 -0.00031
Rb1 0.00111 0.00028 0.00041
Rb2 0.00058 -0.00012 0.00024
Rb3 0.00073 0.00009 -0.00040
Rb4 -0.00041 0.00049 -0.00056
P1 -0.08381 -0.00509 -0.00457
P2 -0.00212 -0.00119 0.00006
P3 -0.00091 0.00003 -0.00229
P4 -0.00591 -0.00869 -0.00177
P5 0.00193 -0.00655 -0.00064
P6 -0.00130 -0.00012 -0.00097
P7 0.00212 0.00234 0.00037
P8 0.00337 -0.00167 0.00132
P9 0.00176 -0.00035 0.00026
P10 0.00049 0.00042 -0.00088
P11 0.00053 0.00285 -0.00283
P12 0.00788 -0.00974 0.01342
O1 -0.02178 0.03236 -0.04600
O2 0.00027 0.00104 0.00169
O3 0.00266 -0.00130 0.00208
O4 0.01209 0.00570 0.02108
O5 -0.00615 0.00457 0.00187
O6 0.00126 0.00027 0.00009
O7 -0.00084 0.00060 0.00095
O8 0.00306 0.00094 -0.00175
O9 0.08747 -0.00452 0.00792
O10 0.00158 0.00026 -0.00041
O11 0.00072 -0.00026 0.00071
O12 -0.00067 0.00118 0.00082
O13 -0.00107 0.00284 0.00216
O14 -0.00051 0.00044 0.00087
O15 0.00038 0.00029 0.00038
O16 -0.00104 0.00115 0.00066
O17 -0.00018 -0.00343 -0.00106
O18 -0.00072 0.00027 0.00069
O19 0.00013 0.00105 0.00015
O20 0.00012 0.00033 -0.00040
O21 -0.00052 0.00209 -0.00111
O22 0.00150 -0.00047 -0.00088
O23 -0.00096 -0.00184 -0.00102
O24 -0.00154 0.00041 0.00016
O25 -0.00257 0.00153 -0.00173
O26 -0.00110 -0.00241 -0.00013
O27 -0.00019 -0.00020 0.00011
O28 0.00034 0.00503 -0.00055
O29 0.01191 -0.02495 0.01871
O30 -0.00087 -0.00049 0.00105
O31 0.00006 -0.00320 -0.00176
O32 -0.00573 0.00069 -0.00220
O33 0.00010 0.00027 -0.00037
O34 -0.00036 0.00100 0.00120
O35 -0.00241 -0.00109 0.00303
O36 0.00042 0.00049 -0.00511

O9 moved by 0.00076 0.01498 0.00000; energy -94700.669270
K1 0.00042 -0.00034 0.00051
K2 -0.00195 0.00366 -0.00205
K3 0.00032 -0.00494 -0.00181
K4 -0.00226 0.00388 -0.00187
Tl1 -0.00152 -0.00037 -0.00144
Tl2 -0.00045 -0.00239 -0.00045
Tl3 -0.00120 -0.00174 0.00677
Tl4 -0.00078 0.00521 0.00012
Rb1 0.00028 0.00169 -0.00028
Rb2 0.00020 -0.00074 0.00082
Rb3 -0.00017 -0.00256 0.00080
Rb4 -0.00007 0.00153 -0.00025
P1 0.01765 0.31039 -0.29025
P2 -0.00128 -0.00183 0.00274
P3 0.00020 -0.00467 0.00268
P4 0.00144 0.00969 -0.01059
P5 0.00447 -0.00731 -0.00459
P6 -0.00109 -0.00301 0.00239
P7 0.00090 0.00146 -0.00271
P8 0.00004 -0.00769 -0.00061
P9 -0.00093 -0.00981 -0.00030
P10 0.00059 0.00452 0.00093
P11 -0.00039 0.00541 0.00391
P12 0.00644 -0.00916 0.00964
O1 -0.01728 0.00465 -0.02404
O2 0.00017 0.00167 0.00047
O3 0.00075 0.00083 -0.00073
O4 -0.00336 -0.01832 0.00860
O5 -0.00007 -0.00074 0.00339
O6 0.00086 0.00018 -0.00077
O7 -0.00068 -0.00019 -0.00135
O8 -0.00079 -0.00176 0.00241
O9 -0.00211 -0.33828 0.33900
O10 0.00180 0.00021 -0.00140
O11 -0.00119 0.00317 -0.00320
O12 -0.00158 -0.00235 0.00140
O13 -0.00405 0.00442 0.01099
O14 -0.00077 0.00183 0.00166
O15 0.00110 -0.00057 0.00098
O16 -0.00103 0.00453 0.00332
O17 0.00064 0.00618 0.00147
O18 -0.00070 0.00131 -0.00064
O19 0.00033 0.00299 -0.00091
O20 0.00179 0.00346 -0.00026
O21 0.00074 0.00319 0.00021
O22 0.00064 0.00130 -0.00281
O23 -0.00024 -0.00072 0.00132
O24 -0.00079 0.00185 0.00065
O25 -0.00110 0.00377 -0.00163
O26 -0.00063 -0.00595 -0.00345
O27 -0.00060 -0.00015 -0.00188
O28 -0.00088 0.00611 0.00127
O29 0.01129 0.03192 -0.04282
O30 -0.00134 -0.00158 0.00176
O31 0.00052 -0.00296 0.00046
O32 -0.00279 0.00040 -0.00185
O33 0.00051 0.00321 -0.00091
O34 0.00048 -0.00094 -0.00050
O35 0.00006 -0.00373 -0.00091
O36 -0.00063 0.00015 -0.00346

O9 moved by -0.00076 -0.01498 0.00000; energy -94700.669215
K1 0.00035 0.00069 -0.00017
K2 0.00194 -0.00375 0.00178
K3 0.00045 0.00499 0.00090
K4 0.00259 -0.00271 0.00171
Tl1 0.00218 0.00150 0.00158
Tl2 -0.00076 0.00162 0.00104
Tl3 0.00054 0.00119 -0.00591
Tl4 0.00061 -0.00501 -0.00069
Rb1 0.00003 -0.00190 0.00129
Rb2 0.00043 0.00097 -0.00030
Rb3 0.00008 0.00225 -0.00099
Rb4 0.00028 -0.00117 -0.00069
P1 -0.01519 -0.31827 0.31077
P2 -0.00044 0.00018 -0.00144
P3 0.00048 0.00605 -0.00549
P4 0.00159 -0.00841 0.01317
P5 -0.00651 0.00860 0.00500
P6 -0.00122 0.00162 -0.00334
P7 0.00054 -0.00063 -0.00001
P8 0.00342 0.00714 0.00245
P9 -0.00121 0.00956 0.00319
P10 -0.00334 -0.00298 -0.00215
P11 0.00027 -0.00177 -0.00460
P12 -0.00322 0.01028 -0.00961
O1 0.01487 -0.00529 0.02335
O2 -0.00001 -0.00096 0.00174
O3 0.00300 -0.00295 0.00371
O4 0.00468 0.01970 -0.00940
O5 -0.00011 -0.00004 -0.00271
O6 0.00011 -0.00015 0.00173
O7 0.00095 0.00180 0.00200
O8 -0.00046 0.00158 -0.00389
O9 0.00086 0.34793 -0.35952
O10 0.00108 0.00017 0.00021
O11 -0.00033 -0.00370 0.00280
O12 -0.00012 0.00110 -0.00283
O13 0.00150 -0.00501 -0.01057
O14 -0.00050 0.00068 0.00133
O15 0.00214 0.00091 0.00037
O16 0.00045 -0.00596 -0.00406
O17 -0.00065 -0.00809 -0.00171
O18 -0.00059 -0.00051 0.00147
O19 -0.00113 -0.00419 0.00027
O20 -0.00052 -0.00279 -0.00082
O21 0.00057 -0.00226 -0.00120
O22 0.00162 -0.00174 0.00046
O23 -0.00114 -0.00143 -0.00158
O24 -0.00124 -0.00181 -0.00054
O25 -0.00037 -0.00206 -0.00062
O26 -0.00077 0.00072 0.00158
O27 -0.00069 0.00025 0.00110
O28 0.00202 -0.00470 -0.00153
O29 -0.01216 -0.03283 0.04345
O30 0.00180 0.00140 -0.00164
O31 -0.00042 0.00042 -0.00012
O32 0.00175 -0.00121 0.00134
O33 0.00129 -0.00265 -0.00074
O34 0.00037 0.00231 0.00177
O35 -0.00096 0.00204 0.00338
O36 -0.00084 -0.00071 0.00393

O9 moved by 0.00145 0.00109 0.01489; energy -94700.667826
K1 0.00060 0.00002 -0.00192
K2 0.00279 -0.00179 0.00524
K3 0.00026 0.00072 0.00201
K4 -0.00119 -0.00067 0.00489
Tl1 0.00383 0.00403 0.00685
Tl2 -0.00126 -0.00111 -0.00105
Tl3 0.00047 0.00297 -0.00346
Tl4 0.00241 -0.00417 -0.00174
Rb1 0.00069 -0.00113 -0.00121
Rb2 0.00029 0.00009 -0.00218
Rb3 0.00033 -0.00043 0.00055
Rb4 -0.00034 0.00007 -0.00461
P1 0.00070 -0.28807 0.48707
P2 -0.00061 0.00027 -0.00527
P3 -0.00182 -0.00137 -0.00288
P4 -0.00505 -0.03708 -0.00615
P5 0.00533 -0.00029 0.00905
P6 -0.00137 -0.00243 -0.00631
P7 -0.00190 -0.00665 -0.00316
P8 0.00340 0.00005 0.00150
P9 -0.00256 0.00335 0.00979
P10 0.00149 0.00061 -0.00747
P11 0.00044 0.00317 -0.00432
P12 -0.00581 0.01385 -0.01635
O1 0.02340 -0.03063 0.02945
O2 0.00016 0.00154 0.00292
O3 0.00318 -0.00118 0.00340
O4 -0.00859 0.00441 0.05646
O5 -0.00231 0.00008 -0.00347
O6 0.00043 -0.00021 0.00324
O7 0.00087 -0.00023 0.00146
O8 0.00489 0.00660 -0.00066
O9 -0.01326 0.33772 -0.56451
O10 0.00069 0.00025 0.00272
O11 -0.00105 -0.00030 -0.00106
O12 -0.00205 0.00635 0.00417
O13 -0.00668 0.00739 -0.00452
O14 -0.00063 0.00460 0.00437
O15 0.00162 0.00036 0.00328
O16 -0.00138 -0.00082 -0.00186
O17 -0.00015 -0.00297 -0.00224
O18 -0.00032 0.00078 0.00214
O19 0.00075 0.00401 0.00132
O20 -0.00014 -0.00023 -0.00095
O21 0.00023 0.00083 -0.00451
O22 0.00066 -0.00021 0.00249
O23 0.00009 0.00070 -0.00118
O24 -0.00114 -0.00032 0.00049
O25 -0.00133 0.00063 -0.00275
O26 -0.00115 -0.00178 0.00134
O27 -0.00041 -0.00117 0.00242
O28 0.00201 -0.00714 -0.00255
O29 -0.00166 -0.00986 -0.00715
O30 -0.00160 -0.00093 0.00487
O31 0.00248 0.00252 0.00358
O32 0.00400 -0.00208 0.00197
O33 0.00065 0.00100 -0.00626
O34 -0.00148 0.00130 0.00490
O35 -0.00194 -0.00269 0.00234
O36 0.00000 -0.00233 0.00543

O9 moved by -0.00145 -0.00109 -0.01489; energy -94700.667957
K1 0.00018 0.00033 0.00225
K2 -0.00294 0.00194 -0.00567
K3 0.00051 -0.00069 -0.00294
K4 0.00149 0.00185 -0.00507
Tl1 -0.00327 -0.00298 -0.00674
Tl2 0.00004 0.00032 0.00166
Tl3 -0.00113 -0.00346 0.00445
Tl4 -0.00265 0.00447 0.00125
Rb1 -0.00036 0.00090 0.00223
Rb2 0.00033 0.00015 0.00269
Rb3 -0.00042 0.00015 -0.00077
Rb4 0.00054 0.00030 0.00365
P1 0.00036 0.26004 -0.45723
P2 -0.00112 -0.00193 0.00656
P3 0.00252 0.00279 0.00003
P4 0.00791 0.03739 0.00884
P5 -0.00737 0.00161 -0.00855
P6 -0.00094 0.00107 0.00538
P7 0.00337 0.00757 0.00042
P8 0.00005 -0.00059 0.00038
P9 0.00044 -0.00351 -0.00688
P10 -0.00425 0.00091 0.00628
P11 -0.00056 0.00043 0.00359
P12 0.00900 -0.01265 0.01621
O1 -0.02537 0.02906 -0.02989
O2 0.00000 -0.00083 -0.00071
O3 0.00057 -0.00095 -0.00042
O4 0.00926 -0.00307 -0.05453
O5 0.00211 -0.00083 0.00409
O6 0.00055 0.00025 -0.00228
O7 -0.00061 0.00186 -0.00079
O8 -0.00604 -0.00665 -0.00087
O9 0.01320 -0.30787 0.53413
O10 0.00219 0.00014 -0.00392
O11 -0.00046 -0.00025 0.00070
O12 0.00034 -0.00741 -0.00554
O13 0.00418 -0.00806 0.00457
O14 -0.00064 -0.00212 -0.00140
O15 0.00162 -0.00003 -0.00193
O16 0.00081 -0.00063 0.00109
O17 0.00014 0.00099 0.00197
O18 -0.00097 0.00003 -0.00132
O19 -0.00156 -0.00526 -0.00195
O20 0.00142 0.00089 -0.00016
O21 0.00105 0.00010 0.00350
O22 0.00159 -0.00023 -0.00485
O23 -0.00147 -0.00287 0.00094
O24 -0.00087 0.00036 -0.00040
O25 -0.00013 0.00105 0.00049
O26 -0.00025 -0.00343 -0.00319
O27 -0.00087 0.00128 -0.00319
O28 -0.00089 0.00843 0.00227
O29 0.00157 0.01043 0.00587
O30 0.00206 0.00075 -0.00475
O31 -0.00241 -0.00511 -0.00329
O32 -0.00497 0.00125 -0.00246
O33 0.00115 -0.00048 0.00463
O34 0.00234 0.00005 -0.00364
O35 0.00106 0.00103 0.00014
O36 -0.00145 0.00174 -0.00495

O10 moved by 0.01500 -0.00001 0.00000; energy -94700.669433
K1 -0.00216 0.00123 -0.00151
K2 -0.00103 -0.00076 0.00315
K3 0.00014 0.00021 -0.00005
K4 0.00008 0.00067 0.00026
Tl1 0.00085 0.00003 0.00065
Tl2 0.00420 -0.00251 0.00150
Tl3 -0.00103 -0.00005 0.00038
Tl4 0.00039 0.00035 -0.00020
Rb1 0.00173 -0.00092 -0.00043
Rb2 0.00117 -0.00051 -0.00031
Rb3 0.00001 -0.00021 -0.00013
Rb4 -0.00094 -0.00363 -0.00192
P1 0.00109 0.00014 0.00089
P2 0.30146 -0.05960 -0.28352
P3 -0.00240 0.00661 0.00307
P4 -0.00008 0.00038 0.00175
P5 -0.00223 0.00065 0.00269
P6 -0.00488 0.00173 -0.00254
P7 -0.00187 0.00025 -0.00183
P8 -0.00061 -0.00096 0.00556
P9 0.00109 0.00089 0.00244
P10 -0.00053 0.00865 -0.00181
P11 0.00717 0.00094 -0.01109
P12 0.00324 0.00154 0.00043
O1 -0.00160 -0.00045 -0.00071
O2 -0.00887 -0.00488 -0.00565
O3 0.00236 -0.00329 0.00212
O4 0.00092 0.00045 -0.00062
O5 0.00014 -0.00019 -0.00084
O6 0.03603 -0.00623 -0.04168
O7 0.00074 0.00050 0.00399
O8 -0.00028 0.00051 -0.00073
O9 -0.00087 0.00078 -0.00024
O10 -0.31758 0.07634 0.32582
O11 -0.00092 -0.00095 -0.00193
O12 0.00133 -0.00091 -0.00087
O13 -0.00091 -0.00038 -0.00032
O14 0.00027 0.00089 0.00154
O15 0.00303 -0.00158 0.00217
O16 0.00039 -0.00097 -0.00205
O17 -0.00112 -0.00175 0.00090
O18 0.00113 0.00105 0.00121
O19 -0.00065 -0.00283 -0.00084
O20 0.00244 0.00048 -0.00125
O21 0.00112 0.00069 -0.00173
O22 0.00182 -0.00115 -0.00043
O23 -0.00019 -0.00109 -0.00018
O24 -0.00011 0.00274 -0.00398
O25 -0.00157 0.00139 -0.00297
O26 0.00120 -0.00840 0.00659
O27 -0.01960 -0.00099 0.00349
O28 -0.00009 -0.00018 -0.00027
O29 -0.00005 0.00013 -0.00067
O30 -0.00141 -0.00135 0.00078
O31 0.00100 -0.00028 -0.00005
O32 -0.00128 -0.00143 -0.00068
O33 0.00052 0.00001 -0.00113
O34 0.00116 -0.00081 0.00100
O35 -0.00218 -0.00059 0.00225
O36 -0.00124 -0.00036 0.00048

O10 moved by -0.01500 0.00001 0.00000; energy -94700.669357
K1 0.00348 -0.00072 0.00187
K2 0.00112 0.00057 -0.00323
K3 0.00063 -0.00017 -0.00086
K4 0.00028 0.00053 -0.00042
Tl1 -0.00030 0.00097 -0.00046
Tl2 -0.00545 0.00181 -0.00100
Tl3 0.00037 -0.00047 0.00055
Tl4 -0.00065 -0.00003 -0.00022
Rb1 -0.00141 0.00066 0.00138
Rb2 -0.00052 0.00075 0.00080
Rb3 -0.00009 -0.00008 -0.00007
Rb4 0.00111 0.00401 0.00098
P1 0.00111 0.00046 -0.00130
P2 -0.30945 0.06207 0.30336
P3 0.00294 -0.00510 -0.00575
P4 0.00298 0.00040 0.00086
P5 0.00018 0.00060 -0.00220
P6 0.00252 -0.00312 0.00155
P7 0.00333 0.00062 -0.00090
P8 0.00405 0.00041 -0.00366
P9 -0.00321 -0.00106 0.00049
P10 -0.00216 -0.00708 0.00058
P11 -0.00685 0.00262 0.01035
P12 -0.00008 -0.00033 -0.00053
O1 -0.00086 -0.00051 -0.00001
O2 0.00939 0.00527 0.00746
O3 0.00146 0.00115 0.00089
O4 0.00035 0.00099 0.00051
O5 -0.00036 -0.00052 0.00149
O6 -0.03658 0.00633 0.04407
O7 -0.00054 0.00109 -0.00326
O8 -0.00090 -0.00061 -0.00079
O9 -0.00060 0.00005 0.00130
O10 0.32707 -0.08005 -0.34615
O11 -0.00057 0.00041 0.00149
O12 -0.00302 -0.00026 -0.00056
O13 -0.00156 -0.00033 0.00046
O14 -0.00153 0.00161 0.00145
O15 0.00020 0.00190 -0.00080
O16 -0.00095 -0.00046 0.00128
O17 0.00110 -0.00022 -0.00116
O18 -0.00241 -0.00023 -0.00037
O19 -0.00015 0.00157 0.00018
O20 -0.00114 0.00019 0.00014
O21 0.00017 0.00026 0.00071
O22 0.00045 0.00071 -0.00190
O23 -0.00119 -0.00107 -0.00008
O24 -0.00191 -0.00266 0.00404
O25 0.00009 0.00031 0.00070
O26 -0.00258 0.00308 -0.00831
O27 0.01835 0.00117 -0.00482
O28 0.00123 0.00150 -0.00001
O29 -0.00013 0.00012 -0.00003
O30 0.00185 0.00118 -0.00066
O31 -0.00091 -0.00229 0.00038
O32 0.00026 0.00060 0.00017
O33 0.00127 0.00053 -0.00052
O34 -0.00032 0.00216 0.00028
O35 0.00120 -0.00106 0.00021
O36 -0.00022 -0.00023 0.00001

O10 moved by 0.00076 0.01498 0.00000; energy -94700.671013
K1 0.00070 0.00382 0.00005
K2 0.00008 0.00081 0.00052
K3 0.00066 -0.00049 -0.00055
K4 0.00024 0.00014 0.00008
Tl1 -0.00025 0.00207 -0.00002
Tl2 -0.00081 0.00339 0.00102
Tl3 -0.00002 -0.00215 0.00039
Tl4 -0.00051 -0.00197 0.00080
Rb1 -0.00112 0.00436 0.00347
Rb2 -0.00012 -0.00363 0.00081
Rb3 -0.00071 -0.00024 -0.00077
Rb4 -0.00312 -0.00264 -0.00057
P1 0.00099 -0.00059 -0.00069
P2 -0.04599 0.09903 0.07647
P3 0.01228 -0.01062 -0.01706
P4 0.00098 0.00139 -0.00088
P5 -0.00100 0.00329 0.00010
P6 0.00042 -0.00551 0.00065
P7 0.00305 -0.00330 -0.00104
P8 0.00123 0.00238 0.00447
P9 -0.00119 -0.00267 0.00161
P10 0.00306 -0.00722 0.00171
P11 0.00980 0.00606 0.00722
P12 0.00071 -0.00240 -0.00128
O1 -0.00121 -0.00001 -0.00023
O2 -0.02402 0.03343 0.05427
O3 -0.00338 0.00165 0.00098
O4 0.00052 0.00111 0.00040
O5 -0.00048 -0.00158 0.00117
O6 0.00674 -0.02024 -0.00360
O7 -0.00148 -0.00290 0.00047
O8 0.00026 -0.00183 0.00077
O9 -0.00081 0.00046 0.00054
O10 0.06188 -0.10999 -0.09530
O11 -0.00268 -0.00153 0.00660
O12 -0.00140 -0.00177 0.00017
O13 -0.00055 -0.00130 0.00099
O14 -0.00112 0.00451 0.00249
O15 -0.00080 0.00256 -0.00142
O16 -0.00026 -0.00299 -0.00130
O17 0.00097 -0.00011 -0.00166
O18 -0.00081 0.00154 0.00029
O19 -0.00033 0.00570 0.00278
O20 -0.00040 0.00060 -0.00148
O21 0.00045 -0.00057 -0.00014
O22 0.00029 0.00119 -0.00171
O23 -0.00108 0.00039 -0.00063
O24 0.00055 0.00092 -0.00327
O25 -0.00129 0.00136 -0.00244
O26 -0.00441 0.00060 -0.00640
O27 -0.00257 -0.00893 -0.02574
O28 0.00083 0.00283 0.00038
O29 0.00005 0.00072 -0.00042
O30 -0.00083 0.00440 -0.00208
O31 -0.00029 -0.00003 -0.00051
O32 -0.00005 0.00119 0.00023
O33 0.00087 0.00151 -0.00129
O34 -0.00057 0.00276 0.00092
O35 -0.00148 -0.00016 -0.00130
O36 -0.00054 0.00119 0.00095

O10 moved by -0.00076 -0.01498 0.00000; energy -94700.670996
K1 0.00011 -0.00346 0.00024
K2 0.00001 -0.00101 -0.00052
K3 0.00012 0.00053 -0.00036
K4 0.00011 0.00106 -0.00023
Tl1 0.00080 -0.00105 0.00022
Tl2 -0.00042 -0.00416 -0.00046
Tl3 -0.00064 0.00163 0.00053
Tl4 0.00026 0.00227 -0.00124
Rb1 0.00154 -0.00473 -0.00270
Rb2 0.00075 0.00385 -0.00031
Rb3 0.00062 -0.00004 0.00057
Rb4 0.00336 0.00298 -0.00040
P1 0.00122 0.00118 0.00029
P2 0.04649 -0.10317 -0.07859
P3 -0.01156 0.01206 0.01429
P4 0.00198 -0.00062 0.00347
P5 -0.00106 -0.00206 0.00040
P6 -0.00273 0.00416 -0.00162
P7 -0.00160 0.00415 -0.00169
P8 0.00222 -0.00291 -0.00260
P9 -0.00094 0.00248 0.00132
P10 -0.00590 0.00872 -0.00300
P11 -0.00962 -0.00260 -0.00789
P12 0.00246 0.00361 0.00120
O1 -0.00126 -0.00095 -0.00050
O2 0.02388 -0.03203 -0.05094
O3 0.00709 -0.00379 0.00201
O4 0.00074 0.00033 -0.00050
O5 0.00026 0.00088 -0.00053
O6 -0.00565 0.02023 0.00433
O7 0.00171 0.00452 0.00017
O8 -0.00148 0.00171 -0.00231
O9 -0.00067 0.00038 0.00050
O10 -0.06139 0.11229 0.09684
O11 0.00113 0.00096 -0.00692
O12 -0.00030 0.00062 -0.00156
O13 -0.00193 0.00058 -0.00086
O14 -0.00015 -0.00202 0.00050
O15 0.00405 -0.00222 0.00279
O16 -0.00031 0.00156 0.00054
O17 -0.00098 -0.00185 0.00139
O18 -0.00048 -0.00074 0.00054
O19 -0.00047 -0.00688 -0.00339
O20 0.00167 0.00006 0.00038
O21 0.00084 0.00151 -0.00089
O22 0.00195 -0.00164 -0.00062
O23 -0.00029 -0.00254 0.00037
O24 -0.00254 -0.00086 0.00333
O25 -0.00018 0.00033 0.00017
O26 0.00306 -0.00577 0.00468
O27 0.00128 0.00920 0.02485
O28 0.00030 -0.00150 -0.00066
O29 -0.00023 -0.00047 -0.00028
O30 0.00132 -0.00463 0.00226
O31 0.00038 -0.00251 0.00084
O32 -0.00097 -0.00202 -0.00074
O33 0.00093 -0.00097 -0.00037
O34 0.00143 -0.00140 0.00037
O35 0.00052 -0.00146 0.00373
O36 -0.00092 -0.00178 -0.00047

O10 moved by 0.00145 0.00109 0.01489; energy -94700.667760
K1 0.00210 0.00036 0.00597
K2 0.00150 0.00025 -0.00289
K3 0.00045 0.00003 -0.00304
K4 -0.00003 0.00106 -0.00217
Tl1 0.00000 -0.00038 -0.00566
Tl2 -0.00373 0.00348 -0.00242
Tl3 -0.00037 0.00083 0.00159
Tl4 0.00007 0.00147 -0.00183
Rb1 -0.00095 0.00301 0.00566
Rb2 0.00018 0.00007 0.00334
Rb3 -0.00073 -0.00125 -0.00197
Rb4 -0.00111 -0.00035 0.00319
P1 0.00078 0.00027 -0.00602
P2 -0.27577 0.09024 0.49430
P3 0.01150 -0.01223 -0.01864
P4 -0.00305 -0.00244 -0.00247
P5 -0.00106 -0.00036 -0.00698
P6 -0.00013 -0.00408 0.00825
P7 0.00075 0.00183 -0.00101
P8 0.00152 -0.00036 -0.00409
P9 -0.00064 0.00305 -0.00396
P10 -0.00090 0.00734 0.00753
P11 -0.03461 0.01449 -0.00809
P12 0.00001 0.00219 -0.00113
O1 -0.00007 -0.00126 0.00154
O2 -0.02196 0.03519 0.03383
O3 -0.00414 0.00334 -0.00093
O4 0.00103 0.00301 0.00262
O5 0.00049 0.00001 0.00329
O6 -0.00801 0.00153 -0.00835
O7 0.00651 0.00161 0.00231
O8 0.00187 0.00130 0.00349
O9 -0.00095 -0.00034 0.00385
O10 0.32382 -0.11714 -0.57205
O11 -0.00227 0.00096 0.00593
O12 -0.00109 0.00023 -0.00063
O13 0.00054 -0.00058 0.00280
O14 -0.00060 0.00110 -0.00021
O15 0.00164 -0.00093 -0.00042
O16 -0.00088 0.00070 0.00296
O17 -0.00133 -0.00175 0.00460
O18 -0.00103 0.00087 -0.00195
O19 0.00002 0.00528 0.00242
O20 0.00359 -0.00068 0.00146
O21 0.00039 -0.00008 0.00324
O22 0.00206 -0.00060 -0.00690
O23 -0.00093 -0.00119 0.00062
O24 -0.00326 -0.00278 0.00223
O25 0.00105 -0.00051 0.00187
O26 0.00363 -0.01132 -0.00572
O27 -0.00231 -0.01311 0.05404
O28 0.00006 -0.00089 0.00179
O29 0.00009 0.00008 0.00121
O30 -0.00014 -0.00151 -0.00272
O31 0.00008 -0.00254 -0.00015
O32 -0.00002 0.00046 0.00058
O33 0.00097 -0.00161 0.00266
O34 0.00120 0.00005 -0.00383
O35 0.00446 -0.00541 0.00710
O36 -0.00037 -0.00001 -0.00009

O10 moved by -0.00145 -0.00109 -0.01489; energy -94700.667922
K1 -0.00131 0.00001 -0.00569
K2 -0.00138 -0.00045 0.00287
K3 0.00033 0.00001 0.00214
K4 0.00038 0.00014 0.00201
Tl1 0.00055 0.00138 0.00583
Tl2 0.00248 -0.00422 0.00293
Tl3 -0.00029 -0.00136 -0.00068
Tl4 -0.00032 -0.00113 0.00141
Rb1 0.00145 -0.00357 -0.00498
Rb2 0.00044 0.00018 -0.00284
Rb3 0.00064 0.00096 0.00178
Rb4 0.00128 0.00066 -0.00417
P1 0.00143 0.00033 0.00559
P2 0.24619 -0.08384 -0.46216
P3 -0.01079 0.01370 0.01579
P4 0.00604 0.00321 0.00502
P5 -0.00100 0.00158 0.00746
P6 -0.00216 0.00272 -0.00921
P7 0.00071 -0.00098 -0.00169
P8 0.00195 -0.00018 0.00593
P9 -0.00150 -0.00323 0.00689
P10 -0.00182 -0.00588 -0.00875
P11 0.03408 -0.01082 0.00752
P12 0.00316 -0.00099 0.00101
O1 -0.00239 0.00029 -0.00225
O2 0.02169 -0.03376 -0.03124
O3 0.00784 -0.00548 0.00391
O4 0.00023 -0.00157 -0.00271
O5 -0.00070 -0.00071 -0.00264
O6 0.00932 -0.00153 0.00873
O7 -0.00617 0.00003 -0.00168
O8 -0.00310 -0.00142 -0.00504
O9 -0.00053 0.00117 -0.00280
O10 -0.29251 0.10957 0.53877
O11 0.00074 -0.00150 -0.00633
O12 -0.00062 -0.00138 -0.00074
O13 -0.00303 -0.00014 -0.00266
O14 -0.00067 0.00140 0.00319
O15 0.00158 0.00128 0.00177
O16 0.00031 -0.00213 -0.00371
O17 0.00132 -0.00021 -0.00488
O18 -0.00028 -0.00008 0.00278
O19 -0.00081 -0.00647 -0.00304
O20 -0.00234 0.00135 -0.00257
O21 0.00090 0.00103 -0.00426
O22 0.00019 0.00016 0.00458
O23 -0.00045 -0.00096 -0.00089
O24 0.00125 0.00285 -0.00211
O25 -0.00253 0.00221 -0.00413
O26 -0.00500 0.00611 0.00378
O27 0.00068 0.01260 -0.05292
O28 0.00108 0.00224 -0.00207
O29 -0.00028 0.00017 -0.00190
O30 0.00060 0.00136 0.00282
O31 0.00000 0.00000 0.00047
O32 -0.00100 -0.00129 -0.00108
O33 0.00083 0.00215 -0.00432
O34 -0.00036 0.00131 0.00511
O35 -0.00529 0.00371 -0.00460
O36 -0.00109 -0.00057 0.00060

O11 moved by 0.01500 -0.00001 0.00000; energy -94700.671118
K1 -0.00048 -0.00047 -0.00011
K2 0.00252 -0.00042 0.00014
K3 0.00266 0.00061 0.00019
K4 -0.00034 0.00082 0.00003
Tl1 0.00340 -0.00136 0.00198
Tl2 -0.00007 -0.00109 -0.00001
Tl3 -0.00056 0.00024 -0.00015
Tl4 0.00034 -0.00161 -0.00082
Rb1 -0.00012 0.00002 0.00047
Rb2 -0.00007 -0.00010 0.00128
Rb3 -0.00742 -0.00075 -0.00016
Rb4 0.00039 0.00038 -0.00069
P1 0.00213 0.00125 -0.00064
P2 0.00660 0.00905 0.00266
P3 0.08837 0.02823 -0.03360
P4 0.00403 0.00008 0.00218
P5 -0.00176 -0.00414 0.00587
P6 -0.00614 0.01287 -0.01478
P7 -0.00104 0.00297 -0.00006
P8 0.00081 0.00040 0.00124
P9 -0.00272 -0.00100 0.00004
P10 -0.00286 0.00213 -0.00069
P11 -0.00266 0.00449 0.00049
P12 0.00133 0.00069 -0.00069
O1 -0.00158 -0.00080 -0.00012
O2 -0.01006 -0.00430 -0.02204
O3 0.02048 -0.03399 0.05117
O4 0.00027 0.00052 -0.00013
O5 0.00215 0.00142 -0.00047
O6 -0.00313 -0.00045 0.00205
O7 0.00296 -0.00034 -0.00017
O8 -0.00239 -0.00013 0.00090
O9 -0.00222 0.00005 0.00041
O10 0.00126 -0.00168 -0.00194
O11 -0.09173 -0.01964 0.02612
O12 -0.00147 -0.00040 -0.00071
O13 -0.00243 0.00074 -0.00113
O14 -0.00059 -0.00435 0.00104
O15 0.00306 -0.00063 0.00115
O16 0.00020 -0.00077 -0.00208
O17 0.00034 0.00003 0.00122
O18 0.00443 -0.00119 0.00295
O19 -0.01304 0.02171 -0.01758
O20 0.00092 0.00039 -0.00098
O21 0.00545 0.00275 -0.00584
O22 -0.00064 -0.00174 0.00504
O23 0.00002 -0.00219 -0.00035
O24 -0.00057 -0.00012 -0.00014
O25 0.00034 0.00053 -0.00086
O26 -0.00019 -0.00360 -0.00161
O27 -0.00049 -0.00245 -0.00184
O28 0.00064 0.00106 0.00034
O29 -0.00052 -0.00066 -0.00016
O30 0.00083 -0.00013 -0.00017
O31 -0.00025 -0.00153 0.00007
O32 -0.00021 -0.00050 -0.00011
O33 0.00136 0.00056 -0.00020
O34 0.00094 0.00018 0.00053
O35 0.00037 -0.00122 0.00093
O36 -0.00095 -0.00038 0.00052

O11 moved by -0.01500 0.00001 0.00000; energy -94700.671132
K1 0.00126 0.00081 0.00043
K2 -0.00256 0.00002 -0.00019
K3 -0.00189 -0.00055 -0.00105
K4 0.00069 0.00039 -0.00019
Tl1 -0.00286 0.00233 -0.00176
Tl2 -0.00115 0.00031 0.00058
Tl3 -0.00010 -0.00076 0.00106
Tl4 -0.00059 0.00198 0.00042
Rb1 0.00044 -0.00024 0.00053
Rb2 0.00071 0.00035 -0.00080
Rb3 0.00737 0.00043 -0.00002
Rb4 -0.00019 -0.00001 -0.00027
P1 0.00007 -0.00063 0.00020
P2 -0.00836 -0.01096 -0.00144
P3 -0.08863 -0.03019 0.03568
P4 -0.00108 0.00070 0.00036
P5 -0.00032 0.00538 -0.00546
P6 0.00379 -0.01414 0.01369
P7 0.00249 -0.00209 -0.00262
P8 0.00265 -0.00097 0.00057
P9 0.00057 0.00079 0.00287
P10 0.00012 -0.00058 -0.00053
P11 0.00260 -0.00084 -0.00115
P12 0.00183 0.00052 0.00056
O1 -0.00088 -0.00018 -0.00058
O2 0.01004 0.00501 0.02425
O3 -0.01696 0.03217 -0.04879
O4 0.00099 0.00093 0.00004
O5 -0.00234 -0.00214 0.00114
O6 0.00413 0.00052 -0.00107
O7 -0.00269 0.00193 0.00081
O8 0.00118 0.00001 -0.00238
O9 0.00074 0.00076 0.00065
O10 0.00161 0.00211 0.00078
O11 0.09198 0.02224 -0.03083
O12 -0.00024 -0.00075 -0.00067
O13 -0.00003 -0.00146 0.00130
O14 -0.00066 0.00685 0.00193
O15 0.00017 0.00096 0.00020
O16 -0.00077 -0.00064 0.00137
O17 -0.00034 -0.00197 -0.00146
O18 -0.00572 0.00199 -0.00212
O19 0.01204 -0.02270 0.01701
O20 0.00036 0.00028 -0.00011
O21 -0.00422 -0.00183 0.00490
O22 0.00291 0.00130 -0.00740
O23 -0.00139 0.00003 0.00007
O24 -0.00146 0.00017 0.00026
O25 -0.00181 0.00117 -0.00139
O26 -0.00122 -0.00163 -0.00026
O27 -0.00085 0.00258 0.00101
O28 0.00049 0.00029 -0.00060
O29 0.00034 0.00089 -0.00052
O30 -0.00037 -0.00007 0.00029
O31 0.00033 -0.00103 0.00025
O32 -0.00080 -0.00033 -0.00038
O33 0.00044 -0.00001 -0.00146
O34 -0.00009 0.00117 0.00075
O35 -0.00129 -0.00046 0.00152
O36 -0.00051 -0.00020 -0.00001

O11 moved by 0.00076 0.01498 0.00000; energy -94700.669381
K1 0.00048 0.00160 0.00017
K2 0.00108 0.00174 -0.00026
K3 0.00041 0.00388 -0.00136
K4 0.00024 -0.00126 -0.00043
Tl1 0.00061 0.00088 0.00213
Tl2 -0.00082 0.00146 0.00104
Tl3 -0.00014 -0.00088 0.00177
Tl4 -0.00068 -0.00764 -0.00291
Rb1 0.00036 -0.00077 0.00141
Rb2 -0.00038 0.00017 0.00354
Rb3 -0.00246 0.00335 -0.00209
Rb4 0.00015 -0.00133 -0.00010
P1 0.00076 -0.00411 0.00072
P2 0.00071 0.00442 -0.00980
P3 0.03121 0.30524 -0.30421
P4 -0.00040 -0.00158 0.00323
P5 -0.00031 0.00432 0.00371
P6 0.00346 -0.00976 0.01035
P7 0.00229 -0.00642 -0.00249
P8 0.00220 0.00356 0.00210
P9 -0.00118 0.00188 -0.00156
P10 -0.00286 -0.00521 0.00010
P11 0.00678 -0.00408 -0.00175
P12 0.00175 -0.00114 0.00191
O1 -0.00178 0.00121 -0.00162
O2 -0.00537 -0.01806 0.01366
O3 -0.01202 0.00149 -0.02279
O4 0.00074 0.00248 0.00003
O5 -0.00360 -0.00076 -0.00100
O6 0.00029 -0.00104 0.00369
O7 -0.00072 0.00084 0.00145
O8 0.00121 0.00020 -0.00388
O9 -0.00080 0.00382 0.00025
O10 0.00074 -0.00107 0.00075
O11 -0.02709 -0.32417 0.35417
O12 0.00005 -0.00047 -0.00184
O13 -0.00161 -0.00043 -0.00132
O14 -0.00240 0.00457 0.00190
O15 0.00082 0.00256 -0.00034
O16 -0.00021 -0.00365 -0.00269
O17 0.00032 -0.00346 0.00088
O18 -0.00307 0.00117 -0.00178
O19 0.01410 0.03060 -0.04408
O20 0.00016 -0.00085 -0.00044
O21 0.00227 -0.00189 -0.00196
O22 0.00161 0.00013 -0.00616
O23 -0.00172 0.00143 0.00012
O24 -0.00094 -0.00118 -0.00085
O25 -0.00027 -0.00027 -0.00042
O26 -0.00163 0.00154 0.00131
O27 -0.00497 0.00404 0.00653
O28 0.00040 0.00080 0.00020
O29 0.00052 0.00246 -0.00062
O30 0.00118 0.00233 -0.00054
O31 0.00023 0.00242 0.00049
O32 -0.00068 0.00026 -0.00080
O33 0.00127 -0.00005 0.00138
O34 0.00068 0.00207 0.00014
O35 -0.00034 0.00218 0.00180
O36 -0.00069 0.00048 -0.00089

O11 moved by -0.00076 -0.01498 0.00000; energy -94700.669422
K1 0.00030 -0.00126 0.00015
K2 -0.00129 -0.00228 0.00019
K3 0.00029 -0.00371 0.00061
K4 0.00011 0.00247 0.00026
Tl1 -0.00007 0.00014 -0.00195
Tl2 -0.00041 -0.00224 -0.00047
Tl3 -0.00053 0.00036 -0.00086
Tl4 0.00043 0.00794 0.00246
Rb1 -0.00003 0.00055 -0.00042
Rb2 0.00101 0.00009 -0.00303
Rb3 0.00239 -0.00362 0.00190
Rb4 0.00005 0.00169 -0.00085
P1 0.00145 0.00472 -0.00118
P2 -0.00251 -0.00658 0.01109
P3 -0.02973 -0.29754 0.28237
P4 0.00334 0.00236 -0.00068
P5 -0.00175 -0.00312 -0.00326
P6 -0.00582 0.00850 -0.01144
P7 -0.00084 0.00733 -0.00020
P8 0.00125 -0.00411 -0.00027
P9 -0.00096 -0.00205 0.00447
P10 0.00009 0.00674 -0.00131
P11 -0.00693 0.00765 0.00107
P12 0.00141 0.00236 -0.00203
O1 -0.00067 -0.00219 0.00092
O2 0.00546 0.01888 -0.01079
O3 0.01575 -0.00400 0.02581
O4 0.00052 -0.00103 -0.00012
O5 0.00341 0.00006 0.00166
O6 0.00073 0.00114 -0.00275
O7 0.00098 0.00082 -0.00081
O8 -0.00242 -0.00031 0.00239
O9 -0.00067 -0.00300 0.00082
O10 0.00213 0.00154 -0.00190
O11 0.02457 0.31712 -0.33481
O12 -0.00176 -0.00068 0.00045
O13 -0.00086 -0.00029 0.00148
O14 0.00113 -0.00215 0.00106
O15 0.00243 -0.00223 0.00169
O16 -0.00036 0.00224 0.00195
O17 -0.00033 0.00150 -0.00115
O18 0.00181 -0.00038 0.00263
O19 -0.01418 -0.03072 0.04217
O20 0.00112 0.00152 -0.00066
O21 -0.00099 0.00286 0.00094
O22 0.00065 -0.00059 0.00386
O23 0.00034 -0.00361 -0.00038
O24 -0.00109 0.00122 0.00096
O25 -0.00120 0.00196 -0.00182
O26 0.00024 -0.00675 -0.00318
O27 0.00374 -0.00400 -0.00749
O28 0.00074 0.00053 -0.00047
O29 -0.00071 -0.00222 -0.00006
O30 -0.00071 -0.00251 0.00065
O31 -0.00015 -0.00500 -0.00018
O32 -0.00033 -0.00109 0.00030
O33 0.00054 0.00058 -0.00302
O34 0.00018 -0.00071 0.00113
O35 -0.00057 -0.00383 0.00065
O36 -0.00077 -0.00107 0.00139

O11 moved by 0.00145 0.00109 0.01489; energy -94700.667796
K1 0.00064 -0.00093 -0.00178
K2 0.00079 0.00108 0.00490
K3 0.00109 -0.00130 0.00151
K4 0.00005 0.00144 0.00083
Tl1 -0.00063 0.00390 -0.00064
Tl2 -0.00107 -0.00114 -0.00519
Tl3 -0.00066 0.00017 -0.00268
Tl4 0.00020 0.00194 0.00311
Rb1 0.00019 -0.00014 -0.00197
Rb2 0.00105 0.00212 -0.00250
Rb3 -0.00100 -0.00122 0.00498
Rb4 -0.00015 -0.00008 -0.00177
P1 0.00118 0.00241 -0.00147
P2 -0.00349 -0.03662 -0.00742
P3 -0.01962 -0.25379 0.48175
P4 0.00287 0.00256 -0.00448
P5 -0.00174 -0.00064 -0.00579
P6 -0.00730 0.01455 -0.01866
P7 -0.00135 0.00389 0.00591
P8 0.00220 -0.00288 -0.00536
P9 -0.00441 -0.00701 0.00027
P10 -0.00075 0.00098 -0.00115
P11 0.00543 -0.00140 0.00752
P12 0.00101 0.00025 -0.00435
O1 -0.00073 -0.00165 0.00132
O2 -0.01208 0.00488 0.05084
O3 0.02560 -0.03357 0.03675
O4 0.00060 -0.00001 0.00094
O5 0.00402 -0.00104 0.00229
O6 0.00402 0.00595 0.00243
O7 -0.00099 0.00161 -0.00278
O8 -0.00210 0.00011 0.00385
O9 -0.00179 -0.00231 -0.00009
O10 -0.00031 0.00668 0.00516
O11 0.01566 0.30064 -0.55765
O12 -0.00213 -0.00042 0.00264
O13 -0.00001 -0.00130 0.00335
O14 0.00075 -0.00631 -0.00051
O15 0.00182 -0.00038 -0.00025
O16 -0.00042 0.00202 0.00326
O17 0.00278 0.00247 0.00433
O18 0.00387 -0.00159 0.00352
O19 -0.00224 -0.01006 -0.00795
O20 0.00082 0.00111 0.00214
O21 -0.00323 -0.00049 0.00182
O22 0.00110 -0.00230 0.00576
O23 -0.00041 -0.00065 -0.00397
O24 -0.00210 0.00066 0.00361
O25 0.00037 0.00162 0.00058
O26 -0.00141 -0.00205 -0.00211
O27 -0.00604 0.00694 -0.00502
O28 0.00061 0.00299 0.00190
O29 -0.00048 -0.00013 0.00080
O30 0.00000 -0.00017 -0.00029
O31 -0.00018 -0.00237 -0.00157
O32 0.00007 -0.00044 0.00101
O33 0.00154 0.00216 -0.00207
O34 0.00032 0.00037 0.00166
O35 -0.00073 -0.00074 -0.00410
O36 -0.00113 -0.00040 0.00275

O11 moved by -0.00145 -0.00109 -0.01489; energy -94700.667643
K1 0.00013 0.00128 0.00209
K2 -0.00069 -0.00131 -0.00492
K3 -0.00043 0.00157 -0.00219
K4 0.00029 -0.00024 -0.00098
Tl1 0.00122 -0.00296 0.00086
Tl2 -0.00014 0.00036 0.00578
Tl3 0.00000 -0.00070 0.00359
Tl4 -0.00045 -0.00156 -0.00351
Rb1 0.00013 -0.00008 0.00297
Rb2 -0.00042 -0.00190 0.00298
Rb3 0.00097 0.00094 -0.00517
Rb4 0.00035 0.00045 0.00080
P1 0.00103 -0.00181 0.00105
P2 0.00185 0.03539 0.00860
P3 0.02382 0.28405 -0.51827
P4 0.00008 -0.00178 0.00705
P5 -0.00032 0.00185 0.00629
P6 0.00493 -0.01594 0.01774
P7 0.00281 -0.00302 -0.00866
P8 0.00125 0.00234 0.00722
P9 0.00225 0.00677 0.00268
P10 -0.00200 0.00056 -0.00009
P11 -0.00554 0.00495 -0.00824
P12 0.00215 0.00095 0.00423
O1 -0.00173 0.00068 -0.00203
O2 0.01296 -0.00411 -0.05041
O3 -0.02244 0.03217 -0.03427
O4 0.00067 0.00145 -0.00105
O5 -0.00420 0.00034 -0.00164
O6 -0.00310 -0.00597 -0.00144
O7 0.00126 0.00003 0.00347
O8 0.00089 -0.00023 -0.00536
O9 0.00031 0.00312 0.00113
O10 0.00320 -0.00638 -0.00638
O11 -0.02067 -0.33095 0.59226
O12 0.00043 -0.00074 -0.00404
O13 -0.00247 0.00058 -0.00321
O14 -0.00200 0.00887 0.00351
O15 0.00141 0.00070 0.00162
O16 -0.00014 -0.00344 -0.00401
O17 -0.00275 -0.00439 -0.00455
O18 -0.00521 0.00240 -0.00271
O19 0.00133 0.00853 0.00793
O20 0.00045 -0.00045 -0.00324
O21 0.00449 0.00145 -0.00286
O22 0.00115 0.00187 -0.00810
O23 -0.00096 -0.00152 0.00371
O24 0.00008 -0.00062 -0.00351
O25 -0.00183 0.00008 -0.00285
O26 0.00001 -0.00315 0.00026
O27 0.00476 -0.00687 0.00433
O28 0.00053 -0.00164 -0.00218
O29 0.00030 0.00037 -0.00149
O30 0.00046 -0.00002 0.00043
O31 0.00027 -0.00018 0.00190
O32 -0.00108 -0.00039 -0.00151
O33 0.00026 -0.00161 0.00039
O34 0.00052 0.00099 -0.00037
O35 -0.00017 -0.00093 0.00656
O36 -0.00033 -0.00018 -0.00224

O12 moved by 0.01500 -0.00001 0.00000; energy -94700.669489
K1 0.00188 0.00039 0.00062
K2 0.00044 -0.00016 0.00037
K3 0.00076 0.00000 -0.00053
K4 0.00014 0.00061 -0.00016
Tl1 -0.00116 -0.00017 0.00528
Tl2 -0.00137 -0.00574 -0.00188
Tl3 0.00063 -0.00065 -0.00022
Tl4 -0.00028 0.00035 0.00043
Rb1 0.00237 0.00254 -0.00105
Rb2 -0.00027 -0.00002 0.00016
Rb3 -0.00030 -0.00030 0.00027
Rb4 0.00369 -0.00196 0.00119
P1 -0.00067 0.00474 0.00305
P2 -0.00221 -0.00047 0.00139
P3 0.00034 0.00022 0.00019
P4 0.28541 -0.07071 -0.29249
P5 0.00454 -0.00062 -0.00941
P6 0.00060 -0.00054 -0.00049
P7 0.00199 0.00043 -0.00062
P8 0.00110 0.00773 -0.00046
P9 -0.00399 -0.00067 0.00110
P10 -0.00336 0.00005 0.00351
P11 -0.00138 0.00228 0.00315
P12 -0.00195 0.00189 -0.00153
O1 -0.00126 -0.00203 0.00011
O2 0.00035 -0.00010 0.00039
O3 0.00128 -0.00084 0.00098
O4 -0.00858 -0.00170 -0.00437
O5 0.00001 -0.00028 0.00308
O6 0.00067 0.00029 0.00078
O7 0.00064 0.00078 -0.00113
O8 0.04074 -0.00496 -0.04653
O9 -0.00093 -0.00030 -0.00057
O10 0.00361 -0.00046 -0.00099
O11 -0.00138 0.00067 -0.00149
O12 -0.30973 0.08271 0.33390
O13 -0.01898 -0.00195 0.00507
O14 -0.00116 0.00126 0.00153
O15 0.00100 0.00064 -0.00084
O16 0.00139 -0.00484 0.00648
O17 0.00099 0.00013 -0.00035
O18 -0.00148 -0.00027 0.00012
O19 -0.00033 -0.00048 -0.00070
O20 -0.00050 -0.00144 0.00007
O21 -0.00050 0.00068 0.00057
O22 0.00023 0.00028 -0.00036
O23 -0.00089 -0.00098 -0.00044
O24 0.00085 -0.00167 0.00024
O25 0.00084 -0.00073 0.00021
O26 0.00009 -0.00300 -0.00296
O27 -0.00030 -0.00007 -0.00103
O28 0.00154 0.00093 -0.00025
O29 -0.00040 -0.00161 -0.00052
O30 0.00151 0.00011 -0.00085
O31 -0.00045 -0.00142 0.00013
O32 0.00100 0.00053 0.00047
O33 0.00143 0.00044 -0.00090
O34 0.00141 0.00265 -0.00201
O35 0.00021 -0.00121 -0.00055
O36 0.00006 -0.00101 0.00080

O12 moved by -0.01500 0.00001 0.00000; energy -94700.669539
K1 -0.00111 0.00000 -0.00023
K2 -0.00034 -0.00004 -0.00044
K3 0.00002 0.00005 -0.00039
K4 0.00020 0.00059 -0.00001
Tl1 0.00173 0.00116 -0.00503
Tl2 0.00020 0.00494 0.00246
Tl3 -0.00130 0.00012 0.00117
Tl4 0.00004 -0.00003 -0.00088
Rb1 -0.00276 -0.00300 0.00202
Rb2 0.00090 0.00025 0.00035
Rb3 0.00021 0.00001 -0.00047
Rb4 -0.00346 0.00224 -0.00205
P1 0.00301 -0.00427 -0.00368
P2 0.00052 -0.00119 -0.00014
P3 0.00035 0.00118 -0.00303
P4 -0.27788 0.06732 0.27820
P5 -0.00703 0.00191 0.00987
P6 -0.00292 -0.00084 -0.00046
P7 -0.00054 0.00044 -0.00211
P8 0.00229 -0.00831 0.00233
P9 0.00185 0.00048 0.00182
P10 0.00061 0.00150 -0.00477
P11 0.00127 0.00131 -0.00387
P12 0.00515 -0.00067 0.00147
O1 -0.00129 0.00109 -0.00084
O2 -0.00020 0.00083 0.00184
O3 0.00247 -0.00129 0.00201
O4 0.00953 0.00351 0.00473
O5 -0.00016 -0.00040 -0.00246
O6 0.00029 -0.00026 0.00019
O7 -0.00037 0.00084 0.00180
O8 -0.04038 0.00473 0.04354
O9 -0.00058 0.00114 0.00170
O10 -0.00074 0.00085 -0.00018
O11 -0.00015 -0.00121 0.00111
O12 0.30319 -0.07960 -0.31792
O13 0.01648 0.00117 -0.00433
O14 -0.00011 0.00124 0.00146
O15 0.00224 -0.00032 0.00221
O16 -0.00197 0.00349 -0.00738
O17 -0.00101 -0.00209 0.00009
O18 0.00019 0.00108 0.00071
O19 -0.00047 -0.00073 0.00007
O20 0.00180 0.00209 -0.00117
O21 0.00187 0.00023 -0.00156
O22 0.00202 -0.00072 -0.00199
O23 -0.00049 -0.00118 0.00019
O24 -0.00287 0.00172 -0.00016
O25 -0.00231 0.00243 -0.00248
O26 -0.00149 -0.00222 0.00111
O27 -0.00099 0.00018 0.00027
O28 -0.00040 0.00040 -0.00003
O29 0.00022 0.00191 -0.00014
O30 -0.00105 -0.00030 0.00099
O31 0.00054 -0.00114 0.00020
O32 -0.00203 -0.00137 -0.00099
O33 0.00037 0.00010 -0.00074
O34 -0.00056 -0.00132 0.00330
O35 -0.00112 -0.00046 0.00302
O36 -0.00154 0.00042 -0.00032

O12 moved by 0.00076 0.01498 0.00000; energy -94700.670948
K1 -0.00022 0.00360 0.00131
K2 -0.00018 0.00083 -0.00026
K3 0.00018 -0.00128 0.00012
K4 -0.00039 0.00053 -0.00071
Tl1 0.00046 0.00194 0.00045
Tl2 -0.00419 -0.00235 0.00074
Tl3 -0.00081 -0.00533 0.00123
Tl4 0.00029 -0.00051 -0.00056
Rb1 0.00236 0.00388 0.00064
Rb2 0.00038 -0.00136 0.00006
Rb3 0.00007 -0.00060 -0.00001
Rb4 -0.00114 0.00401 -0.00158
P1 0.01137 -0.01071 -0.01877
P2 -0.00211 -0.00024 -0.00162
P3 0.00028 -0.00058 -0.00208
P4 -0.05207 0.10785 0.09091
P5 0.00711 0.00588 0.00641
P6 -0.00191 -0.00341 -0.00137
P7 0.00104 -0.00104 -0.00125
P8 0.00593 -0.00667 0.00534
P9 0.00083 -0.00445 0.00202
P10 -0.00209 0.00288 0.00296
P11 -0.00031 0.00447 -0.00047
P12 0.00357 -0.00492 0.00082
O1 -0.00684 0.00260 -0.00039
O2 0.00009 0.00098 0.00176
O3 0.00194 -0.00051 0.00156
O4 -0.02012 0.03420 0.05319
O5 -0.00143 -0.00402 0.00057
O6 0.00167 -0.00078 0.00207
O7 -0.00030 -0.00033 0.00113
O8 0.00286 -0.01991 -0.00197
O9 -0.00252 -0.00123 0.00766
O10 0.00122 -0.00103 0.00031
O11 -0.00061 -0.00014 -0.00011
O12 0.06548 -0.11848 -0.11102
O13 -0.00313 -0.01016 -0.02392
O14 -0.00050 0.00306 0.00208
O15 0.00113 0.00045 -0.00035
O16 -0.00299 0.00042 -0.00529
O17 0.00013 0.00032 -0.00158
O18 -0.00023 0.00186 0.00079
O19 -0.00026 0.00030 -0.00017
O20 0.00006 0.00553 -0.00242
O21 -0.00050 0.00065 -0.00238
O22 0.00079 0.00131 -0.00087
O23 -0.00066 -0.00033 -0.00019
O24 -0.00069 0.00205 -0.00056
O25 -0.00307 0.00314 -0.00331
O26 -0.00061 -0.00465 -0.00189
O27 0.00023 -0.00092 0.00069
O28 0.00022 0.00448 0.00065
O29 0.00034 0.00591 0.00260
O30 0.00004 -0.00031 -0.00074
O31 0.00035 -0.00088 -0.00031
O32 -0.00095 0.00073 -0.00029
O33 0.00053 0.00194 -0.00149
O34 0.00203 0.00161 -0.00181
O35 -0.00049 -0.00184 0.00154
O36 -0.00169 0.00156 0.00012

O12 moved by -0.00076 -0.01498 0.00000; energy -94700.670977
K1 0.00091 -0.00312 -0.00078
K2 0.00029 -0.00103 0.00019
K3 0.00060 0.00134 -0.00103
K4 0.00074 0.00066 0.00055
Tl1 0.00011 -0.00093 -0.00034
Tl2 0.00291 0.00162 -0.00011
Tl3 0.00016 0.00482 -0.00031
Tl4 -0.00054 0.00083 0.00013
Rb1 -0.00210 -0.00410 0.00040
Rb2 0.00026 0.00159 0.00045
Rb3 -0.00015 0.00031 -0.00020
Rb4 0.00143 -0.00372 0.00078
P1 -0.00920 0.01126 0.01831
P2 0.00037 -0.00141 0.00287
P3 0.00041 0.00200 -0.00080
P4 0.05331 -0.10436 -0.08547
P5 -0.00947 -0.00455 -0.00599
P6 -0.00041 0.00203 0.00040
P7 0.00042 0.00190 -0.00148
P8 -0.00240 0.00618 -0.00339
P9 -0.00296 0.00428 0.00091
P10 -0.00066 -0.00136 -0.00420
P11 0.00020 -0.00087 -0.00029
P12 -0.00042 0.00610 -0.00092
O1 0.00442 -0.00356 -0.00034
O2 0.00007 -0.00026 0.00047
O3 0.00182 -0.00163 0.00145
O4 0.02165 -0.03348 -0.05443
O5 0.00125 0.00333 0.00010
O6 -0.00069 0.00081 -0.00108
O7 0.00056 0.00195 -0.00045
O8 -0.00424 0.01984 0.00073
O9 0.00107 0.00211 -0.00667
O10 0.00166 0.00140 -0.00150
O11 -0.00090 -0.00042 -0.00025
O12 -0.06531 0.11529 0.10735
O13 0.00065 0.00930 0.02423
O14 -0.00076 -0.00056 0.00091
O15 0.00210 -0.00012 0.00172
O16 0.00240 -0.00191 0.00442
O17 -0.00014 -0.00230 0.00130
O18 -0.00106 -0.00105 0.00005
O19 -0.00054 -0.00152 -0.00045
O20 0.00120 -0.00482 0.00126
O21 0.00185 0.00025 0.00140
O22 0.00147 -0.00175 -0.00146
O23 -0.00072 -0.00184 -0.00007
O24 -0.00132 -0.00201 0.00064
O25 0.00158 -0.00146 0.00104
O26 -0.00079 -0.00056 0.00005
O27 -0.00151 0.00102 -0.00144
O28 0.00091 -0.00314 -0.00093
O29 -0.00052 -0.00570 -0.00332
O30 0.00042 0.00013 0.00086
O31 -0.00026 -0.00168 0.00064
O32 -0.00006 -0.00154 -0.00021
O33 0.00127 -0.00141 -0.00016
O34 -0.00120 -0.00026 0.00311
O35 -0.00043 0.00019 0.00095
O36 0.00024 -0.00213 0.00037

O12 moved by 0.00145 0.00109 0.01489; energy -94700.667722
K1 0.00072 0.00057 0.00278
K2 -0.00014 -0.00050 -0.00380
K3 0.00065 0.00119 -0.00132
K4 -0.00042 -0.00041 -0.00147
Tl1 0.00213 0.00092 -0.00328
Tl2 -0.00257 -0.00097 0.00537
Tl3 -0.00054 -0.00095 0.00406
Tl4 0.00002 -0.00013 -0.00305
Rb1 0.00294 0.00083 0.00556
Rb2 0.00039 0.00018 0.00078
Rb3 -0.00026 0.00027 -0.00186
Rb4 0.00069 0.00016 0.00302
P1 0.00953 -0.01188 -0.01743
P2 -0.00766 -0.00375 -0.00339
P3 0.00035 0.00002 -0.00702
P4 -0.24381 0.09872 0.48778
P5 -0.03425 0.00958 -0.00746
P6 -0.00283 -0.00049 -0.00090
P7 0.00041 0.00194 -0.00529
P8 0.00194 0.00577 0.00970
P9 -0.00140 0.00034 0.00151
P10 0.00024 0.00274 -0.00455
P11 0.00010 0.00190 -0.00758
P12 0.00339 -0.00292 0.00636
O1 -0.00700 0.00358 -0.00185
O2 0.00071 0.00335 0.00385
O3 0.00280 -0.00127 0.00299
O4 -0.01787 0.03307 0.03111
O5 0.00591 0.00113 0.00165
O6 0.00510 0.00213 0.00484
O7 0.00000 0.00096 0.00345
O8 -0.01076 0.00103 -0.00808
O9 -0.00241 0.00240 0.00579
O10 0.00148 0.00091 -0.00057
O11 -0.00082 -0.00131 0.00312
O12 0.28470 -0.12169 -0.56226
O13 -0.00261 -0.00955 0.05121
O14 -0.00068 0.00068 0.00270
O15 0.00269 -0.00085 0.00295
O16 0.00421 -0.00845 -0.00524
O17 0.00021 -0.00160 -0.00155
O18 -0.00002 0.00154 0.00094
O19 -0.00017 -0.00027 0.00103
O20 0.00022 -0.00108 -0.00360
O21 0.00593 -0.00376 0.00424
O22 0.00138 0.00018 -0.00202
O23 -0.00063 -0.00206 0.00207
O24 0.00022 0.00012 -0.00394
O25 -0.00060 -0.00013 -0.00220
O26 -0.00180 -0.00261 0.00211
O27 0.00146 -0.00064 0.00239
O28 0.00061 0.00141 -0.00125
O29 0.00081 0.00590 0.00170
O30 0.00030 -0.00096 0.00186
O31 0.00008 -0.00188 0.00262
O32 -0.00108 -0.00001 -0.00200
O33 0.00097 0.00029 -0.00015
O34 -0.00178 -0.00205 0.00183
O35 -0.00074 -0.00130 0.00517
O36 -0.00047 -0.00029 -0.00348

O12 moved by -0.00145 -0.00109 -0.01489; energy -94700.667586
K1 -0.00010 0.00006 -0.00217
K2 0.00024 0.00032 0.00375
K3 0.00012 -0.00116 0.00041
K4 0.00078 0.00162 0.00131
Tl1 -0.00160 0.00010 0.00340
Tl2 0.00136 0.00025 -0.00473
Tl3 -0.00012 0.00043 -0.00314
Tl4 -0.00027 0.00046 0.00261
Rb1 -0.00260 -0.00105 -0.00451
Rb2 0.00025 0.00005 -0.00026
Rb3 0.00018 -0.00056 0.00166
Rb4 -0.00032 -0.00002 -0.00374
P1 -0.00736 0.01244 0.01704
P2 0.00588 0.00210 0.00469
P3 0.00034 0.00139 0.00418
P4 0.27485 -0.10762 -0.51867
P5 0.03266 -0.00842 0.00786
P6 0.00050 -0.00089 -0.00004
P7 0.00105 -0.00107 0.00257
P8 0.00148 -0.00627 -0.00786
P9 -0.00073 -0.00051 0.00138
P10 -0.00300 -0.00119 0.00335
P11 -0.00020 0.00170 0.00685
P12 -0.00025 0.00412 -0.00649
O1 0.00460 -0.00456 0.00114
O2 -0.00054 -0.00262 -0.00164
O3 0.00096 -0.00086 0.00000
O4 0.01954 -0.03236 -0.03160
O5 -0.00621 -0.00187 -0.00098
O6 -0.00408 -0.00208 -0.00383
O7 0.00026 0.00066 -0.00278
O8 0.00922 -0.00115 0.00717
O9 0.00094 -0.00158 -0.00473
O10 0.00141 -0.00053 -0.00064
O11 -0.00068 0.00077 -0.00350
O12 -0.31520 0.13043 0.59543
O13 0.00046 0.00937 -0.05300
O14 -0.00058 0.00181 0.00028
O15 0.00054 0.00118 -0.00160
O16 -0.00482 0.00705 0.00457
O17 -0.00022 -0.00036 0.00130
O18 -0.00127 -0.00072 -0.00012
O19 -0.00063 -0.00095 -0.00165
O20 0.00106 0.00172 0.00252
O21 -0.00472 0.00475 -0.00530
O22 0.00088 -0.00062 -0.00034
O23 -0.00075 -0.00010 -0.00233
O24 -0.00225 -0.00008 0.00404
O25 -0.00086 0.00181 -0.00004
O26 0.00040 -0.00261 -0.00397
O27 -0.00274 0.00074 -0.00315
O28 0.00053 -0.00008 0.00099
O29 -0.00101 -0.00569 -0.00241
O30 0.00018 0.00077 -0.00174
O31 0.00000 -0.00068 -0.00229
O32 0.00006 -0.00080 0.00150
O33 0.00083 0.00024 -0.00149
O34 0.00262 0.00340 -0.00058
O35 -0.00017 -0.00036 -0.00269
O36 -0.00098 -0.00028 0.00397

O13 moved by 0.01500 -0.00001 0.00000; energy -94700.668406
K1 0.00103 -0.00081 -0.00013
K2 0.00177 -0.00180 -0.00211
K3 0.00258 0.00124 0.00032
K4 0.00012 -0.00193 -0.00055
Tl1 -0.00921 0.00114 0.00458
Tl2 -0.00359 -0.00707 -0.00191
Tl3 0.00062 0.00188 0.00035
Tl4 -0.00042 0.00088 -0.00008
Rb1 -0.00290 -0.00085 0.00280
Rb2 -0.00015 0.00056 0.00004
Rb3 -0.00150 0.00104 -0.00195
Rb4 0.00024 0.00112 -0.00282
P1 -0.00120 0.01041 0.01100
P2 -0.00087 -0.00199 -0.00238
P3 0.00077 0.00053 -0.00368
P4 0.09533 -0.01832 0.03787
P5 0.22246 -0.01051 0.06053
P6 -0.00032 0.00004 -0.00281
P7 0.00063 0.00129 -0.00327
P8 0.01479 0.03105 0.01356
P9 -0.00855 0.00298 0.00204
P10 -0.00160 0.00077 -0.00261
P11 -0.00140 0.00018 -0.00149
P12 -0.00231 0.00558 0.00075
O1 0.00096 -0.00327 -0.00084
O2 -0.00001 0.00145 0.00249
O3 0.00188 -0.00149 0.00278
O4 -0.00771 -0.01978 -0.00051
O5 0.04921 0.01618 0.01661
O6 0.00053 0.00043 0.00175
O7 0.00125 0.00182 0.00125
O8 0.05464 -0.02637 0.04750
O9 -0.00091 -0.00235 -0.00466
O10 0.00176 0.00086 0.00112
O11 -0.00195 -0.00058 0.00117
O12 -0.01861 -0.00141 -0.00086
O13 -0.44847 0.09992 -0.17497
O14 -0.00084 0.00120 0.00242
O15 0.00222 -0.00030 0.00168
O16 0.03795 -0.03947 -0.01892
O17 0.00281 -0.00067 -0.00083
O18 -0.00115 0.00013 0.00119
O19 -0.00012 -0.00101 0.00028
O20 -0.00662 -0.00345 -0.00279
O21 0.01948 -0.01323 0.02191
O22 0.00030 0.00018 0.00055
O23 -0.00099 -0.00196 0.00085
O24 0.00031 -0.00528 -0.00604
O25 0.00239 -0.00521 0.00006
O26 -0.00071 -0.00186 -0.00005
O27 0.00001 0.00003 0.00064
O28 0.00218 -0.00173 -0.00203
O29 -0.00120 -0.00339 -0.00223
O30 0.00051 -0.00022 0.00068
O31 -0.00015 -0.00140 0.00097
O32 0.00102 -0.00090 -0.00120
O33 0.00239 -0.00046 -0.00087
O34 0.00002 0.00028 0.00162
O35 0.00091 -0.00144 0.00119
O36 0.00033 -0.00266 0.00002

O13 moved by -0.01500 0.00001 0.00000; energy -94700.668301
K1 -0.00029 0.00121 0.00049
K2 -0.00170 0.00164 0.00210
K3 -0.00184 -0.00123 -0.00124
K4 0.00022 0.00318 0.00039
Tl1 0.01004 -0.00015 -0.00443
Tl2 0.00244 0.00632 0.00248
Tl3 -0.00130 -0.00246 0.00059
Tl4 0.00018 -0.00057 -0.00035
Rb1 0.00319 0.00065 -0.00186
Rb2 0.00079 -0.00034 0.00048
Rb3 0.00144 -0.00135 0.00179
Rb4 -0.00001 -0.00079 0.00192
P1 0.00360 -0.01007 -0.01192
P2 -0.00081 0.00037 0.00371
P3 -0.00008 0.00087 0.00091
P4 -0.09163 0.01728 -0.03307
P5 -0.25054 0.01576 -0.07122
P6 -0.00200 -0.00143 0.00190
P7 0.00083 -0.00044 0.00060
P8 -0.01170 -0.03221 -0.01199
P9 0.00653 -0.00327 0.00086
P10 -0.00117 0.00077 0.00146
P11 0.00131 0.00345 0.00087
P12 0.00555 -0.00447 -0.00086
O1 -0.00354 0.00236 0.00014
O2 0.00016 -0.00075 -0.00030
O3 0.00186 -0.00063 0.00018
O4 0.00865 0.02212 0.00045
O5 -0.05128 -0.01796 -0.01658
O6 0.00041 -0.00042 -0.00081
O7 -0.00099 -0.00022 -0.00063
O8 -0.05442 0.02555 -0.04769
O9 -0.00064 0.00320 0.00585
O10 0.00112 -0.00049 -0.00232
O11 0.00045 0.00006 -0.00159
O12 0.01685 0.00056 -0.00140
O13 0.47429 -0.10391 0.18489
O14 -0.00042 0.00130 0.00054
O15 0.00100 0.00064 -0.00035
O16 -0.04018 0.03948 0.01905
O17 -0.00286 -0.00127 0.00058
O18 -0.00014 0.00068 -0.00038
O19 -0.00068 -0.00020 -0.00092
O20 0.00807 0.00411 0.00170
O21 -0.01883 0.01486 -0.02406
O22 0.00196 -0.00061 -0.00292
O23 -0.00039 -0.00018 -0.00113
O24 -0.00234 0.00543 0.00628
O25 -0.00389 0.00703 -0.00234
O26 -0.00068 -0.00338 -0.00186
O27 -0.00132 0.00008 -0.00144
O28 -0.00107 0.00313 0.00180
O29 0.00104 0.00374 0.00163
O30 -0.00005 0.00003 -0.00057
O31 0.00024 -0.00115 -0.00067
O32 -0.00206 0.00008 0.00072
O33 -0.00061 0.00103 -0.00078
O34 0.00085 0.00109 -0.00038
O35 -0.00183 -0.00024 0.00123
O36 -0.00183 0.00212 0.00048

O13 moved by 0.00076 0.01498 0.00000; energy -94700.670074
K1 -0.00011 0.00130 0.00015
K2 -0.00063 0.00210 0.00053
K3 -0.00078 -0.00470 0.00118
K4 -0.00047 -0.00062 -0.00114
Tl1 -0.00111 0.00512 -0.00121
Tl2 -0.00101 0.00138 -0.00152
Tl3 -0.00129 -0.00483 0.00157
Tl4 0.00034 -0.00101 -0.00101
Rb1 -0.00004 0.00113 0.00113
Rb2 0.00051 -0.00069 0.00033
Rb3 0.00089 -0.00122 0.00135
Rb4 0.00037 -0.00019 0.00104
P1 0.01146 -0.01462 -0.02252
P2 -0.00029 0.00041 0.00112
P3 0.00016 0.00000 0.00071
P4 -0.02600 0.12066 -0.08881
P5 0.01295 0.07177 -0.01047
P6 -0.00143 -0.00192 0.00060
P7 0.00073 -0.00099 -0.00075
P8 0.00496 -0.01519 -0.00522
P9 0.00332 -0.00648 0.00103
P10 -0.00124 0.00101 0.00079
P11 0.00054 0.00398 -0.00019
P12 0.00425 -0.00604 0.00158
O1 -0.00659 0.00316 -0.00071
O2 0.00008 -0.00031 0.00025
O3 0.00178 -0.00059 0.00061
O4 -0.01404 0.05513 -0.01351
O5 0.02973 -0.00739 0.01288
O6 0.00012 -0.00057 -0.00002
O7 -0.00053 -0.00045 -0.00028
O8 -0.01049 -0.00701 -0.00852
O9 -0.00393 0.00511 0.00791
O10 0.00143 -0.00071 -0.00065
O11 0.00028 -0.00042 -0.00116
O12 -0.00337 -0.01016 -0.00931
O13 0.07439 -0.23499 0.14489
O14 -0.00060 0.00203 0.00143
O15 0.00121 0.00055 0.00009
O16 -0.03146 0.00985 0.00999
O17 -0.00038 0.00053 -0.00017
O18 -0.00042 0.00079 -0.00006
O19 -0.00052 0.00024 -0.00075
O20 -0.00217 0.01177 0.00559
O21 -0.03070 0.00402 -0.02878
O22 0.00112 0.00037 -0.00186
O23 -0.00057 0.00015 -0.00052
O24 -0.00314 0.00253 0.00387
O25 -0.00415 0.00484 -0.00273
O26 -0.00065 -0.00344 -0.00158
O27 -0.00078 -0.00044 -0.00032
O28 -0.00042 0.00491 0.00164
O29 0.00101 0.00654 0.00285
O30 -0.00004 -0.00010 -0.00015
O31 0.00030 -0.00082 -0.00002
O32 -0.00116 0.00103 -0.00056
O33 0.00017 0.00252 -0.00137
O34 0.00062 0.00094 -0.00007
O35 -0.00048 -0.00167 0.00144
O36 -0.00182 0.00174 -0.00065

O13 moved by -0.00076 -0.01498 0.00000; energy -94700.670069
K1 0.00089 -0.00094 0.00018
K2 0.00075 -0.00231 -0.00060
K3 0.00156 0.00475 -0.00207
K4 0.00083 0.00179 0.00098
Tl1 0.00157 -0.00410 0.00142
Tl2 -0.00022 -0.00216 0.00211
Tl3 0.00064 0.00434 -0.00068
Tl4 -0.00060 0.00133 0.00059
Rb1 0.00036 -0.00136 -0.00011
Rb2 0.00012 0.00093 0.00017
Rb3 -0.00098 0.00095 -0.00157
Rb4 -0.00017 0.00055 -0.00200
P1 -0.00938 0.01531 0.02250
P2 -0.00143 -0.00205 0.00014
P3 0.00053 0.00143 -0.00356
P4 0.03226 -0.12172 0.09768
P5 -0.01306 -0.07027 0.01142
P6 -0.00088 0.00055 -0.00158
P7 0.00073 0.00185 -0.00197
P8 -0.00134 0.01491 0.00718
P9 -0.00550 0.00634 0.00190
P10 -0.00152 0.00050 -0.00203
P11 -0.00066 -0.00040 -0.00053
P12 -0.00115 0.00729 -0.00170
O1 0.00421 -0.00416 -0.00002
O2 0.00008 0.00102 0.00196
O3 0.00197 -0.00154 0.00239
O4 0.01569 -0.05605 0.01418
O5 -0.03013 0.00675 -0.01231
O6 0.00085 0.00060 0.00100
O7 0.00080 0.00208 0.00095
O8 0.00972 0.00696 0.00722
O9 0.00251 -0.00437 -0.00702
O10 0.00145 0.00109 -0.00053
O11 -0.00180 -0.00013 0.00079
O12 0.00155 0.00924 0.00797
O13 -0.08199 0.23795 -0.15241
O14 -0.00067 0.00047 0.00156
O15 0.00203 -0.00022 0.00126
O16 0.03061 -0.01161 -0.01066
O17 0.00038 -0.00250 -0.00010
O18 -0.00087 0.00001 0.00090
O19 -0.00028 -0.00147 0.00013
O20 0.00331 -0.01088 -0.00657
O21 0.03172 -0.00315 0.02726
O22 0.00113 -0.00082 -0.00046
O23 -0.00081 -0.00231 0.00026
O24 0.00109 -0.00253 -0.00379
O25 0.00268 -0.00319 0.00046
O26 -0.00075 -0.00176 -0.00026
O27 -0.00051 0.00055 -0.00044
O28 0.00156 -0.00361 -0.00193
O29 -0.00122 -0.00637 -0.00361
O30 0.00051 -0.00008 0.00028
O31 -0.00022 -0.00174 0.00035
O32 0.00016 -0.00185 0.00005
O33 0.00164 -0.00199 -0.00029
O34 0.00023 0.00043 0.00135
O35 -0.00042 0.00001 0.00104
O36 0.00039 -0.00234 0.00115

O13 moved by 0.00145 0.00109 0.01489; energy -94700.668952
K1 0.00183 -0.00274 -0.00321
K2 0.00089 -0.00281 -0.00534
K3 0.00230 0.00442 0.00031
K4 0.00005 -0.00164 0.00013
Tl1 -0.00361 -0.00077 0.00500
Tl2 -0.00305 -0.00592 0.00022
Tl3 0.00018 0.00146 0.00081
Tl4 -0.00016 0.00016 -0.00131
Rb1 0.00085 0.00075 0.00281
Rb2 0.00012 0.00039 -0.00060
Rb3 -0.00161 0.00201 -0.00287
Rb4 -0.00122 0.00248 -0.00408
P1 -0.00241 0.00359 0.02460
P2 -0.00261 -0.00304 -0.00556
P3 0.00047 0.00159 -0.00808
P4 0.05755 -0.08068 0.20717
P5 0.05965 -0.00683 0.10079
P6 -0.00109 0.00046 -0.00483
P7 0.00028 0.00141 -0.00497
P8 0.00560 0.00513 0.01015
P9 -0.00349 0.00337 0.00527
P10 -0.00079 0.00059 -0.00579
P11 -0.00149 -0.00060 -0.00616
P12 -0.00060 0.00413 0.00318
O1 -0.00013 -0.00175 -0.00391
O2 0.00003 0.00265 0.00445
O3 0.00279 -0.00212 0.00441
O4 0.00299 -0.02145 -0.01489
O5 0.03153 0.01100 -0.00887
O6 0.00179 0.00109 0.00356
O7 0.00127 0.00232 0.00319
O8 0.03351 -0.01580 0.01136
O9 -0.00300 0.01129 -0.00458
O10 0.00108 0.00113 0.00227
O11 -0.00200 -0.00165 0.00337
O12 0.00182 -0.02602 0.05332
O13 -0.21841 0.15454 -0.37673
O14 -0.00080 0.00122 0.00326
O15 0.00266 -0.00059 0.00302
O16 -0.00885 -0.00150 -0.01719
O17 0.00050 -0.00219 -0.00276
O18 -0.00074 0.00040 0.00214
O19 -0.00005 -0.00133 0.00136
O20 -0.00327 0.00211 -0.00354
O21 0.04806 -0.02562 0.03041
O22 0.00034 0.00013 0.00122
O23 -0.00086 -0.00253 0.00152
O24 0.00008 -0.00092 -0.00289
O25 -0.00061 -0.00037 -0.00405
O26 -0.00122 -0.00092 0.00226
O27 0.00090 -0.00022 0.00242
O28 0.00143 -0.00170 -0.00290
O29 -0.00018 -0.00192 -0.00512
O30 0.00036 -0.00033 0.00193
O31 -0.00001 -0.00129 0.00199
O32 0.00014 -0.00091 -0.00180
O33 0.00158 -0.00042 -0.00206
O34 -0.00101 -0.00040 0.00326
O35 0.00007 -0.00032 0.00396
O36 0.00052 -0.00255 -0.00110

O13 moved by -0.00145 -0.00109 -0.01489; energy -94700.669024
K1 -0.00104 0.00305 0.00351
K2 -0.00077 0.00262 0.00530
K3 -0.00152 -0.00436 -0.00124
K4 0.00030 0.00281 -0.00030
Tl1 0.00415 0.00177 -0.00481
Tl2 0.00180 0.00507 0.00039
Tl3 -0.00084 -0.00195 0.00014
Tl4 -0.00010 0.00016 0.00086
Rb1 -0.00051 -0.00097 -0.00176
Rb2 0.00050 -0.00015 0.00111
Rb3 0.00152 -0.00230 0.00266
Rb4 0.00140 -0.00208 0.00309
P1 0.00463 -0.00297 -0.02497
P2 0.00086 0.00137 0.00680
P3 0.00022 -0.00018 0.00521
P4 -0.04744 0.06985 -0.19110
P5 -0.06615 0.00904 -0.10097
P6 -0.00122 -0.00183 0.00386
P7 0.00117 -0.00053 0.00222
P8 -0.00207 -0.00527 -0.00815
P9 0.00129 -0.00350 -0.00236
P10 -0.00196 0.00094 0.00452
P11 0.00138 0.00419 0.00539
P12 0.00373 -0.00288 -0.00326
O1 -0.00232 0.00076 0.00319
O2 0.00013 -0.00192 -0.00222
O3 0.00097 -0.00001 -0.00141
O4 -0.00181 0.02277 0.01450
O5 -0.03172 -0.01176 0.00994
O6 -0.00080 -0.00104 -0.00257
O7 -0.00100 -0.00069 -0.00251
O8 -0.03346 0.01525 -0.01254
O9 0.00156 -0.01052 0.00559
O10 0.00180 -0.00074 -0.00344
O11 0.00049 0.00110 -0.00373
O12 -0.00380 0.02394 -0.05233
O13 0.21285 -0.14369 0.36223
O14 -0.00047 0.00128 -0.00026
O15 0.00058 0.00092 -0.00164
O16 0.00873 -0.00031 0.01618
O17 -0.00050 0.00022 0.00249
O18 -0.00056 0.00040 -0.00131
O19 -0.00075 0.00011 -0.00198
O20 0.00451 -0.00152 0.00237
O21 -0.04787 0.02750 -0.03230
O22 0.00191 -0.00057 -0.00356
O23 -0.00052 0.00036 -0.00176
O24 -0.00208 0.00090 0.00290
O25 -0.00082 0.00199 0.00183
O26 -0.00019 -0.00428 -0.00409
O27 -0.00218 0.00032 -0.00317
O28 -0.00028 0.00300 0.00260
O29 -0.00001 0.00214 0.00441
O30 0.00011 0.00014 -0.00179
O31 0.00010 -0.00127 -0.00164
O32 -0.00114 0.00008 0.00129
O33 0.00023 0.00094 0.00042
O34 0.00185 0.00173 -0.00198
O35 -0.00098 -0.00134 -0.00145
O36 -0.00198 0.00194 0.00157

O14 moved by 0.01500 -0.00001 0.00000; energy -94700.670344
K1 0.00106 -0.00087 -0.00049
K2 0.00036 0.00012 -0.00016
K3 0.00093 -0.00059 -0.00046
K4 0.00006 0.00110 0.00065
Tl1 -0.00008 0.00089 0.00017
Tl2 -0.00119 0.00053 0.00139
Tl3 0.00118 -0.00090 0.00083
Tl4 -0.00333 -0.00136 -0.00130
Rb1 -0.00018 0.00008 0.00010
Rb2 -0.00493 0.00107 0.00073
Rb3 -0.00080 -0.00115 0.00137
Rb4 0.00100 -0.00024 -0.00041
P1 0.00155 0.00089 0.00008
P2 -0.00248 0.00164 0.00054
P3 -0.00203 0.00881 -0.00284
P4 0.00217 0.00044 0.00154
P5 -0.00076 0.00066 0.00033
P6 0.08651 0.05244 0.00823
P7 0.09780 -0.03198 -0.07068
P8 0.00229 -0.00037 0.00048
P9 -0.00169 -0.00052 0.00208
P10 -0.01002 0.01415 -0.01853
P11 -0.00220 0.00435 0.00149
P12 0.00089 0.00070 0.00092
O1 -0.00140 -0.00046 -0.00077
O2 0.00090 -0.00201 -0.00014
O3 -0.00562 -0.01723 0.00518
O4 0.00049 0.00052 -0.00023
O5 -0.00014 -0.00049 0.00031
O6 0.00075 -0.00037 0.00047
O7 0.00026 0.00051 -0.00027
O8 -0.00091 -0.00046 -0.00100
O9 -0.00087 0.00029 0.00056
O10 0.00234 -0.00034 -0.00061
O11 -0.00074 -0.00205 0.00131
O12 -0.00138 -0.00042 -0.00072
O13 -0.00145 -0.00031 -0.00008
O14 -0.19548 0.00722 0.08364
O15 0.03924 -0.03314 -0.01128
O16 -0.00036 -0.00065 -0.00029
O17 0.00025 -0.00067 -0.00057
O18 0.00977 0.03789 0.01576
O19 0.00532 -0.00726 0.00362
O20 0.00030 0.00032 -0.00063
O21 0.00042 0.00058 -0.00055
O22 -0.00671 -0.02316 -0.02178
O23 -0.01121 -0.00542 -0.00907
O24 -0.00058 0.00012 0.00074
O25 -0.00066 0.00088 -0.00114
O26 0.00003 -0.00713 -0.00117
O27 0.00084 -0.00104 0.00016
O28 0.00075 0.00052 -0.00058
O29 -0.00038 -0.00021 -0.00075
O30 0.00660 -0.00066 0.00282
O31 -0.01008 0.00934 0.00760
O32 -0.00028 -0.00029 -0.00050
O33 0.00134 0.00045 -0.00114
O34 0.00247 -0.00268 0.00535
O35 0.00029 -0.00172 0.00019
O36 -0.00028 -0.00033 -0.00054

O14 moved by -0.01500 0.00001 0.00000; energy -94700.670368
K1 -0.00029 0.00121 0.00082
K2 -0.00026 -0.00032 0.00011
K3 -0.00014 0.00063 -0.00045
K4 0.00028 0.00011 -0.00081
Tl1 0.00063 0.00011 0.00000
Tl2 -0.00002 -0.00132 -0.00081
Tl3 -0.00185 0.00039 0.00009
Tl4 0.00310 0.00168 0.00083
Rb1 0.00050 -0.00030 0.00091
Rb2 0.00556 -0.00081 -0.00020
Rb3 0.00071 0.00086 -0.00157
Rb4 -0.00080 0.00061 -0.00054
P1 0.00066 -0.00029 -0.00052
P2 0.00078 -0.00333 0.00074
P3 0.00300 -0.00731 0.00009
P4 0.00076 0.00033 0.00105
P5 -0.00129 0.00057 0.00014
P6 -0.08706 -0.05292 -0.00905
P7 -0.09526 0.03471 0.07011
P8 0.00116 -0.00017 0.00137
P9 -0.00044 0.00035 0.00083
P10 0.00726 -0.01271 0.01755
P11 0.00211 -0.00081 -0.00222
P12 0.00227 0.00051 -0.00102
O1 -0.00107 -0.00050 0.00006
O2 -0.00077 0.00273 0.00236
O3 0.00912 0.01529 -0.00218
O4 0.00078 0.00093 0.00013
O5 -0.00008 -0.00021 0.00035
O6 0.00021 0.00043 0.00050
O7 0.00001 0.00114 0.00093
O8 -0.00029 0.00035 -0.00051
O9 -0.00061 0.00054 0.00051
O10 0.00053 0.00073 -0.00058
O11 -0.00082 0.00150 -0.00171
O12 -0.00032 -0.00073 -0.00069
O13 -0.00103 -0.00040 0.00022
O14 0.19317 -0.00787 -0.08328
O15 -0.03748 0.03456 0.01319
O16 -0.00021 -0.00077 -0.00046
O17 -0.00026 -0.00129 0.00031
O18 -0.01151 -0.03793 -0.01527
O19 -0.00602 0.00585 -0.00416
O20 0.00098 0.00035 -0.00047
O21 0.00087 0.00036 -0.00047
O22 0.00891 0.02263 0.01917
O23 0.00998 0.00311 0.00889
O24 -0.00145 -0.00008 -0.00064
O25 -0.00081 0.00081 -0.00112
O26 -0.00142 0.00199 -0.00069
O27 -0.00215 0.00117 -0.00094
O28 0.00038 0.00081 0.00030
O29 0.00019 0.00045 0.00006
O30 -0.00617 0.00049 -0.00273
O31 0.01019 -0.01164 -0.00720
O32 -0.00074 -0.00053 -0.00001
O33 0.00046 0.00008 -0.00050
O34 -0.00164 0.00407 -0.00415
O35 -0.00120 0.00008 0.00229
O36 -0.00118 -0.00026 0.00102

O14 moved by 0.00076 0.01498 0.00000; energy -94700.668111
K1 -0.00054 -0.00524 -0.00056
K2 -0.00096 -0.00700 -0.00046
K3 -0.00027 0.00214 -0.00082
K4 0.00110 0.00022 -0.00389
Tl1 0.00085 -0.00185 -0.00013
Tl2 0.00077 -0.00396 -0.00377
Tl3 -0.00208 0.00478 -0.00341
Tl4 -0.00506 0.00365 -0.00429
Rb1 0.00036 -0.00117 0.00142
Rb2 0.00037 0.00478 -0.00010
Rb3 -0.00087 0.00194 0.00365
Rb4 -0.00069 0.00122 0.00368
P1 0.00093 0.00116 -0.00514
P2 0.00026 -0.01414 0.00201
P3 0.03755 -0.00058 0.01241
P4 -0.00040 -0.00162 0.00183
P5 -0.00094 -0.00224 -0.00091
P6 0.04700 0.21656 0.05689
P7 -0.01105 0.11788 0.05692
P8 0.00136 -0.00113 -0.00409
P9 -0.00083 0.00368 -0.00232
P10 0.00859 -0.01192 0.01742
P11 0.00458 -0.01019 -0.00090
P12 0.00137 0.00257 -0.00214
O1 -0.00012 -0.00124 0.00146
O2 -0.00434 0.00759 0.00287
O3 -0.02246 0.05387 -0.01871
O4 0.00061 0.00169 0.00174
O5 -0.00009 0.00126 0.00088
O6 0.00041 0.00612 0.00013
O7 0.00065 0.00623 -0.00078
O8 0.00045 0.00215 -0.00047
O9 0.00005 0.00093 0.00378
O10 0.00113 0.00343 -0.00095
O11 -0.00628 0.00326 -0.00740
O12 -0.00086 0.00123 -0.00141
O13 -0.00130 0.00042 -0.00002
O14 0.00113 -0.49136 -0.20592
O15 -0.03517 0.01055 0.00452
O16 -0.00047 0.00109 0.00113
O17 -0.00074 -0.00258 0.00173
O18 0.02422 0.02654 0.01223
O19 -0.00770 -0.00632 -0.00422
O20 0.00119 0.00024 0.00107
O21 0.00068 0.00149 -0.00061
O22 -0.00582 0.02914 0.03198
O23 -0.00558 -0.01991 0.00423
O24 -0.00135 0.00036 0.00281
O25 0.00052 -0.00050 0.00137
O26 -0.00308 0.00462 -0.00019
O27 -0.00381 0.00502 -0.00341
O28 0.00040 -0.00054 0.00092
O29 -0.00029 -0.00052 0.00250
O30 -0.00325 0.00051 -0.00329
O31 -0.00432 0.05610 0.05101
O32 0.00009 -0.00119 0.00070
O33 0.00087 -0.00305 0.00229
O34 -0.00353 0.00191 -0.00726
O35 -0.00222 0.00422 0.00142
O36 -0.00110 -0.00227 0.00056

O14 moved by -0.00076 -0.01498 0.00000; energy -94700.667945
K1 0.00133 0.00565 0.00090
K2 0.00108 0.00687 0.00040
K3 0.00108 -0.00216 -0.00006
K4 -0.00076 0.00103 0.00378
Tl1 -0.00031 0.00288 0.00029
Tl2 -0.00201 0.00325 0.00445
Tl3 0.00144 -0.00538 0.00439
Tl4 0.00481 -0.00332 0.00389
Rb1 -0.00005 0.00097 -0.00042
Rb2 0.00027 -0.00461 0.00061
Rb3 0.00079 -0.00229 -0.00392
Rb4 0.00098 -0.00057 -0.00482
P1 0.00128 -0.00053 0.00475
P2 -0.00202 0.01266 -0.00074
P3 -0.03760 0.00186 -0.01552
P4 0.00336 0.00242 0.00077
P5 -0.00111 0.00350 0.00140
P6 -0.05528 -0.24407 -0.06858
P7 0.00926 -0.11362 -0.05338
P8 0.00210 0.00059 0.00602
P9 -0.00132 -0.00392 0.00531
P10 -0.01146 0.01367 -0.01897
P11 -0.00475 0.01394 0.00019
P12 0.00178 -0.00138 0.00207
O1 -0.00236 0.00028 -0.00220
O2 0.00460 -0.00696 -0.00068
O3 0.02691 -0.05841 0.02268
O4 0.00066 -0.00026 -0.00187
O5 -0.00013 -0.00199 -0.00023
O6 0.00056 -0.00615 0.00084
O7 -0.00039 -0.00466 0.00146
O8 -0.00166 -0.00229 -0.00105
O9 -0.00153 -0.00012 -0.00274
O10 0.00176 -0.00309 -0.00024
O11 0.00489 -0.00384 0.00717
O12 -0.00084 -0.00240 0.00000
O13 -0.00118 -0.00114 0.00016
O14 0.00664 0.51945 0.21395
O15 0.03855 -0.01074 -0.00294
O16 -0.00009 -0.00254 -0.00189
O17 0.00073 0.00065 -0.00202
O18 -0.02662 -0.02640 -0.01179
O19 0.00698 0.00529 0.00363
O20 0.00008 0.00043 -0.00220
O21 0.00061 -0.00055 -0.00040
O22 0.00855 -0.03063 -0.03584
O23 0.00449 0.01754 -0.00535
O24 -0.00067 -0.00032 -0.00275
O25 -0.00201 0.00222 -0.00367
O26 0.00170 -0.00995 -0.00167
O27 0.00257 -0.00498 0.00268
O28 0.00074 0.00188 -0.00122
O29 0.00010 0.00074 -0.00324
O30 0.00378 -0.00071 0.00348
O31 0.00446 -0.05694 -0.04927
O32 -0.00112 0.00038 -0.00122
O33 0.00095 0.00364 -0.00399
O34 0.00437 -0.00058 0.00860
O35 0.00132 -0.00595 0.00105
O36 -0.00035 0.00170 -0.00008

O14 moved by 0.00145 0.00109 0.01489; energy -94700.669075
K1 -0.00050 -0.00328 0.00041
K2 -0.00054 -0.00363 -0.00027
K3 -0.00165 0.00298 -0.00386
K4 0.00164 -0.00186 -0.00449
Tl1 0.00050 -0.00047 -0.00121
Tl2 0.00112 -0.00403 -0.00436
Tl3 -0.00270 0.00268 -0.00695
Tl4 -0.00425 0.00065 -0.00100
Rb1 0.00025 -0.00027 0.00024
Rb2 0.00226 0.00180 0.00048
Rb3 0.00142 0.00319 0.00291
Rb4 -0.00051 0.00013 0.00411
P1 0.00003 -0.00034 -0.00600
P2 0.00043 -0.00577 0.00496
P3 0.00610 0.00295 0.00674
P4 -0.00029 -0.00069 -0.00144
P5 -0.00155 -0.00071 -0.00359
P6 0.01450 0.05829 0.09560
P7 -0.04897 0.08039 0.19376
P8 0.00018 -0.00072 -0.00534
P9 -0.00016 0.00298 -0.00559
P10 0.00125 -0.00469 0.02365
P11 0.00262 -0.00425 0.00255
P12 0.00201 0.00075 -0.00581
O1 0.00031 -0.00116 0.00262
O2 -0.00031 0.00145 -0.00171
O3 -0.00162 -0.00992 -0.01374
O4 0.00061 0.00213 0.00272
O5 0.00013 0.00075 0.00168
O6 0.00005 0.00202 -0.00165
O7 0.00025 0.00327 -0.00131
O8 0.00033 0.00178 0.00078
O9 -0.00008 0.00058 0.00360
O10 0.00154 0.00138 -0.00239
O11 -0.00163 0.00028 -0.00263
O12 -0.00086 0.00016 0.00042
O13 -0.00033 -0.00041 0.00173
O14 0.06843 -0.25127 -0.35984
O15 -0.01824 0.01044 -0.01463
O16 -0.00031 0.00097 0.00201
O17 -0.00053 -0.00262 0.00296
O18 0.01789 0.02531 -0.00778
O19 -0.00003 -0.00563 -0.00334
O20 0.00175 0.00095 0.00199
O21 0.00051 0.00001 0.00101
O22 -0.00874 0.05212 0.03255
O23 -0.02391 0.00999 0.05322
O24 -0.00161 0.00045 0.00288
O25 0.00058 -0.00066 0.00241
O26 -0.00218 -0.00024 -0.00387
O27 -0.00272 0.00262 -0.00332
O28 0.00005 0.00128 0.00290
O29 0.00046 0.00045 0.00405
O30 -0.00197 0.00025 -0.00565
O31 -0.00395 0.03319 0.01339
O32 -0.00005 -0.00083 0.00209
O33 -0.00062 -0.00253 0.00351
O34 0.00713 -0.00435 -0.00523
O35 -0.00155 0.00297 0.00008
O36 -0.00203 -0.00119 0.00296

O14 moved by -0.00145 -0.00109 -0.01489; energy -94700.669098
K1 0.00127 0.00359 -0.00010
K2 0.00064 0.00339 0.00023
K3 0.00239 -0.00289 0.00293
K4 -0.00127 0.00303 0.00429
Tl1 0.00006 0.00146 0.00139
Tl2 -0.00235 0.00327 0.00496
Tl3 0.00204 -0.00318 0.00786
Tl4 0.00394 -0.00031 0.00059
Rb1 0.00007 0.00005 0.00076
Rb2 -0.00164 -0.00154 0.00000
Rb3 -0.00149 -0.00343 -0.00306
Rb4 0.00072 0.00028 -0.00504
P1 0.00216 0.00091 0.00554
P2 -0.00213 0.00403 -0.00369
P3 -0.00500 -0.00160 -0.00942
P4 0.00321 0.00144 0.00400
P5 -0.00051 0.00194 0.00404
P6 -0.01733 -0.06394 -0.09713
P7 0.04259 -0.06887 -0.18363
P8 0.00328 0.00020 0.00713
P9 -0.00196 -0.00312 0.00845
P10 -0.00397 0.00621 -0.02481
P11 -0.00270 0.00777 -0.00324
P12 0.00116 0.00046 0.00567
O1 -0.00276 0.00019 -0.00332
O2 0.00042 -0.00067 0.00395
O3 0.00515 0.00834 0.01647
O4 0.00065 -0.00066 -0.00279
O5 -0.00035 -0.00144 -0.00102
O6 0.00091 -0.00195 0.00262
O7 0.00002 -0.00161 0.00196
O8 -0.00152 -0.00188 -0.00229
O9 -0.00138 0.00026 -0.00252
O10 0.00133 -0.00098 0.00121
O11 0.00006 -0.00078 0.00215
O12 -0.00084 -0.00130 -0.00181
O13 -0.00214 -0.00031 -0.00158
O14 -0.06059 0.24675 0.34877
O15 0.02133 -0.01016 0.01568
O16 -0.00026 -0.00239 -0.00275
O17 0.00051 0.00064 -0.00321
O18 -0.01925 -0.02449 0.00903
O19 -0.00085 0.00438 0.00264
O20 -0.00048 -0.00030 -0.00307
O21 0.00079 0.00093 -0.00202
O22 0.01153 -0.05388 -0.03574
O23 0.02155 -0.01209 -0.05113
O24 -0.00041 -0.00041 -0.00275
O25 -0.00205 0.00234 -0.00463
O26 0.00076 -0.00494 0.00201
O27 0.00141 -0.00248 0.00253
O28 0.00108 0.00006 -0.00315
O29 -0.00063 -0.00019 -0.00470
O30 0.00241 -0.00044 0.00575
O31 0.00405 -0.03448 -0.01271
O32 -0.00097 0.00001 -0.00257
O33 0.00240 0.00304 -0.00513
O34 -0.00632 0.00575 0.00646
O35 0.00063 -0.00460 0.00237
O36 0.00056 0.00060 -0.00245

O15 moved by 0.01500 -0.00001 0.00000; energy -94700.668253
K1 0.00118 0.00188 -0.00004
K2 0.00002 -0.00249 -0.00044
K3 -0.00109 0.00136 -0.00258
K4 0.00203 -0.00120 -0.00209
Tl1 -0.00011 0.00131 0.00030
Tl2 -0.00115 0.00058 0.00029
Tl3 0.00068 -0.00197 0.00005
Tl4 -0.01074 0.00031 0.00497
Rb1 0.00017 0.00087 -0.00201
Rb2 -0.00185 -0.00417 -0.00163
Rb3 0.00237 0.00107 0.00070
Rb4 -0.00299 -0.00064 0.00187
P1 -0.00017 -0.00116 -0.00117
P2 -0.00479 0.00512 0.00103
P3 -0.00706 0.00406 -0.00114
P4 0.00159 0.00034 -0.00082
P5 -0.00119 0.00157 -0.00158
P6 0.01078 0.03095 0.01211
P7 0.25276 -0.01532 0.06143
P8 0.00183 0.00054 -0.00062
P9 -0.00049 -0.00042 -0.00048
P10 0.09315 -0.01376 0.02924
P11 -0.00288 0.01311 0.01188
P12 0.00173 -0.00062 -0.00293
O1 -0.00063 -0.00048 0.00060
O2 0.00162 -0.00265 -0.00063
O3 0.00510 -0.00694 0.00284
O4 0.00060 0.00151 0.00079
O5 -0.00032 -0.00052 0.00107
O6 0.00205 -0.00087 -0.00028
O7 -0.00105 -0.00316 -0.00194
O8 -0.00048 -0.00040 -0.00022
O9 0.00050 -0.00016 0.00048
O10 0.00288 -0.00233 -0.00051
O11 0.00070 -0.00117 -0.00006
O12 -0.00149 -0.00104 0.00049
O13 -0.00062 -0.00080 0.00110
O14 0.03852 -0.03832 -0.01983
O15 -0.48129 0.10123 -0.16737
O16 -0.00035 -0.00097 0.00031
O17 0.00016 -0.00129 0.00041
O18 -0.00765 -0.00254 -0.00145
O19 0.00275 -0.00032 -0.00070
O20 0.00060 0.00039 0.00017
O21 0.00035 -0.00043 0.00042
O22 0.00201 -0.00571 -0.00777
O23 0.02086 -0.01549 0.02300
O24 -0.00135 0.00010 0.00089
O25 -0.00076 0.00050 -0.00011
O26 -0.00859 -0.02400 -0.00166
O27 0.00190 -0.00329 -0.00062
O28 0.00041 0.00176 0.00112
O29 0.00102 0.00103 0.00063
O30 0.05430 -0.02865 0.04432
O31 0.05341 0.01764 0.01482
O32 -0.00066 0.00006 0.00094
O33 -0.00018 0.00003 0.00039
O34 -0.01755 -0.00106 0.00395
O35 -0.00031 -0.00348 -0.00400
O36 -0.00032 0.00050 0.00203

O15 moved by -0.01500 0.00001 0.00000; energy -94700.668350
K1 -0.00039 -0.00148 0.00036
K2 0.00010 0.00225 0.00039
K3 0.00184 -0.00129 0.00163
K4 -0.00164 0.00236 0.00190
Tl1 0.00065 -0.00029 -0.00013
Tl2 -0.00007 -0.00134 0.00030
Tl3 -0.00129 0.00138 0.00082
Tl4 0.01021 0.00003 -0.00538
Rb1 0.00012 -0.00106 0.00297
Rb2 0.00243 0.00438 0.00216
Rb3 -0.00242 -0.00132 -0.00089
Rb4 0.00321 0.00097 -0.00275
P1 0.00235 0.00173 0.00065
P2 0.00298 -0.00666 0.00025
P3 0.00764 -0.00254 -0.00168
P4 0.00137 0.00042 0.00334
P5 -0.00087 -0.00032 0.00201
P6 -0.01278 -0.03170 -0.01278
P7 -0.22423 0.01205 -0.05407
P8 0.00161 -0.00106 0.00244
P9 -0.00165 0.00024 0.00334
P10 -0.09689 0.01734 -0.03298
P11 0.00257 -0.00924 -0.01212
P12 0.00139 0.00181 0.00277
O1 -0.00181 -0.00049 -0.00129
O2 -0.00143 0.00328 0.00280
O3 -0.00131 0.00468 0.00016
O4 0.00066 -0.00003 -0.00085
O5 0.00009 -0.00019 -0.00040
O6 -0.00105 0.00090 0.00123
O7 0.00129 0.00467 0.00252
O8 -0.00072 0.00028 -0.00128
O9 -0.00196 0.00100 0.00063
O10 0.00005 0.00267 -0.00067
O11 -0.00219 0.00060 -0.00032
O12 -0.00024 -0.00013 -0.00186
O13 -0.00184 0.00008 -0.00093
O14 -0.03820 0.03941 0.02185
O15 0.45534 -0.09786 0.16047
O16 -0.00022 -0.00047 -0.00104
O17 -0.00017 -0.00068 -0.00066
O18 0.00619 0.00334 0.00226
O19 -0.00352 -0.00093 0.00006
O20 0.00069 0.00028 -0.00125
O21 0.00094 0.00135 -0.00141
O22 0.00025 0.00515 0.00527
O23 -0.02146 0.01262 -0.02210
O24 -0.00067 -0.00006 -0.00078
O25 -0.00070 0.00118 -0.00212
O26 0.00750 0.01794 -0.00022
O27 -0.00307 0.00333 -0.00016
O28 0.00072 -0.00041 -0.00137
O29 -0.00119 -0.00077 -0.00127
O30 -0.05531 0.02919 -0.04550
O31 -0.05140 -0.01907 -0.01395
O32 -0.00033 -0.00086 -0.00141
O33 0.00197 0.00049 -0.00201
O34 0.01848 0.00211 -0.00182
O35 -0.00054 0.00180 0.00634
O36 -0.00113 -0.00108 -0.00153

O15 moved by 0.00076 0.01498 0.00000; energy -94700.670126
K1 -0.00047 -0.00288 0.00108
K2 -0.00064 -0.00142 -0.00115
K3 0.00133 -0.00115 0.00121
K4 -0.00057 0.00291 0.00033
Tl1 0.00082 -0.00077 -0.00074
Tl2 -0.00024 -0.00161 0.00035
Tl3 -0.00106 0.00133 0.00031
Tl4 -0.00114 0.00501 -0.00206
Rb1 0.00048 -0.00042 0.00217
Rb2 -0.00052 0.00081 -0.00171
Rb3 -0.00132 -0.00507 0.00162
Rb4 -0.00002 0.00155 0.00029
P1 0.00182 0.00241 -0.00014
P2 0.00196 -0.00820 0.00217
P3 0.00470 -0.00600 -0.00183
P4 0.00131 0.00069 0.00286
P5 -0.00101 -0.00093 0.00101
P6 0.00284 -0.01640 -0.00690
P7 0.01309 0.07381 -0.01247
P8 0.00189 -0.00156 0.00156
P9 -0.00144 -0.00059 0.00359
P10 -0.03129 0.11966 -0.08771
P11 0.01070 -0.01402 -0.02314
P12 0.00186 0.00185 0.00075
O1 -0.00138 -0.00094 -0.00040
O2 -0.00095 0.00500 0.00302
O3 -0.00150 0.00287 -0.00006
O4 0.00067 -0.00018 -0.00065
O5 0.00017 0.00016 0.00016
O6 -0.00017 0.00173 0.00018
O7 0.00117 0.00761 0.00428
O8 -0.00070 0.00016 -0.00097
O9 -0.00080 -0.00035 0.00079
O10 -0.00024 0.00255 -0.00172
O11 -0.00148 0.00213 -0.00083
O12 -0.00040 -0.00034 -0.00174
O13 -0.00167 0.00003 -0.00062
O14 -0.03234 0.01181 0.01314
O15 0.07966 -0.23008 0.14319
O16 -0.00031 0.00009 -0.00043
O17 0.00000 -0.00025 -0.00067
O18 -0.00339 0.00826 0.00517
O19 -0.00081 0.00093 -0.00075
O20 0.00056 0.00044 -0.00098
O21 0.00066 0.00182 -0.00107
O22 -0.00111 0.00235 0.00325
O23 -0.03190 0.00173 -0.02579
O24 -0.00090 0.00051 -0.00008
O25 -0.00080 0.00125 -0.00186
O26 -0.01576 0.05136 -0.01467
O27 -0.00611 0.00408 -0.00094
O28 0.00067 -0.00004 -0.00106
O29 -0.00082 -0.00112 -0.00097
O30 -0.00993 -0.00671 -0.00745
O31 0.03186 -0.00804 0.01176
O32 -0.00059 -0.00097 -0.00078
O33 0.00198 -0.00001 -0.00174
O34 -0.00201 -0.00924 -0.00845
O35 -0.00365 0.00351 0.00846
O36 -0.00083 -0.00110 -0.00021

O15 moved by -0.00076 -0.01498 0.00000; energy -94700.670136
K1 0.00123 0.00322 -0.00074
K2 0.00074 0.00126 0.00109
K3 -0.00055 0.00118 -0.00211
K4 0.00091 -0.00169 -0.00047
Tl1 -0.00026 0.00177 0.00089
Tl2 -0.00097 0.00083 0.00026
Tl3 0.00040 -0.00186 0.00061
Tl4 0.00098 -0.00470 0.00159
Rb1 -0.00016 0.00021 -0.00114
Rb2 0.00116 -0.00058 0.00223
Rb3 0.00123 0.00475 -0.00183
Rb4 0.00023 -0.00117 -0.00126
P1 0.00039 -0.00180 -0.00028
P2 -0.00362 0.00650 -0.00086
P3 -0.00398 0.00737 -0.00102
P4 0.00163 0.00009 -0.00028
P5 -0.00105 0.00217 -0.00054
P6 -0.00533 0.01478 0.00586
P7 -0.01357 -0.07325 0.00936
P8 0.00156 0.00101 0.00031
P9 -0.00070 0.00040 -0.00067
P10 0.02520 -0.11627 0.08058
P11 -0.01068 0.01748 0.02202
P12 0.00130 -0.00064 -0.00085
O1 -0.00109 -0.00003 -0.00032
O2 0.00110 -0.00426 -0.00079
O3 0.00524 -0.00496 0.00305
O4 0.00060 0.00162 0.00055
O5 -0.00039 -0.00087 0.00049
O6 0.00112 -0.00170 0.00080
O7 -0.00088 -0.00590 -0.00355
O8 -0.00050 -0.00028 -0.00055
O9 -0.00068 0.00117 0.00026
O10 0.00309 -0.00215 0.00051
O11 -0.00004 -0.00266 0.00045
O12 -0.00130 -0.00082 0.00033
O13 -0.00080 -0.00075 0.00077
O14 0.03136 -0.00898 -0.01026
O15 -0.07130 0.22678 -0.13466
O16 -0.00026 -0.00151 -0.00032
O17 -0.00001 -0.00170 0.00040
O18 0.00222 -0.00759 -0.00443
O19 -0.00001 -0.00214 0.00012
O20 0.00072 0.00023 -0.00013
O21 0.00063 -0.00088 0.00006
O22 0.00338 -0.00275 -0.00557
O23 0.03081 -0.00380 0.02599
O24 -0.00112 -0.00047 0.00017
O25 -0.00067 0.00045 -0.00041
O26 0.01397 -0.05432 0.01208
O27 0.00473 -0.00393 0.00018
O28 0.00046 0.00137 0.00078
O29 0.00063 0.00136 0.00028
O30 0.00998 0.00647 0.00738
O31 -0.03158 0.00542 -0.01135
O32 -0.00042 0.00015 0.00028
O33 -0.00018 0.00055 0.00009
O34 0.00298 0.01036 0.00966
O35 0.00269 -0.00509 -0.00584
O36 -0.00063 0.00052 0.00070

O15 moved by 0.00145 0.00109 0.01489; energy -94700.669228
K1 0.00085 0.00157 0.00041
K2 -0.00007 -0.00202 0.00018
K3 -0.00112 0.00220 -0.00365
K4 0.00084 -0.00221 -0.00577
Tl1 0.00026 0.00050 -0.00105
Tl2 -0.00069 0.00008 -0.00063
Tl3 0.00165 -0.00390 -0.00406
Tl4 -0.00417 -0.00130 0.00501
Rb1 -0.00109 0.00201 -0.00291
Rb2 -0.00160 -0.00359 -0.00006
Rb3 0.00187 0.00420 0.00070
Rb4 0.00050 0.00087 0.00166
P1 0.00010 -0.00118 -0.00539
P2 -0.00289 0.00314 0.00355
P3 -0.00151 0.00475 0.00225
P4 0.00216 0.00017 -0.00350
P5 -0.00150 0.00137 -0.00346
P6 0.00176 0.00268 0.00752
P7 0.05680 -0.00753 0.09506
P8 0.00041 0.00068 -0.00264
P9 -0.00080 0.00097 -0.00501
P10 0.04656 -0.06159 0.17982
P11 -0.00352 0.00611 0.02293
P12 0.00021 -0.00139 -0.00582
O1 0.00012 -0.00077 0.00221
O2 0.00078 -0.00242 -0.00145
O3 0.00186 -0.00201 -0.00154
O4 0.00020 0.00223 0.00278
O5 -0.00012 -0.00027 0.00204
O6 0.00103 -0.00072 -0.00086
O7 -0.00009 -0.00179 -0.00424
O8 -0.00052 -0.00032 0.00090
O9 -0.00034 0.00059 0.00308
O10 0.00292 -0.00203 -0.00174
O11 -0.00021 -0.00120 -0.00114
O12 -0.00238 -0.00154 0.00181
O13 -0.00021 -0.00100 0.00238
O14 -0.01173 0.00289 -0.01374
O15 -0.19693 0.13373 -0.33657
O16 -0.00022 -0.00060 0.00130
O17 0.00005 -0.00175 0.00175
O18 -0.00405 0.00232 -0.00186
O19 0.00006 -0.00207 -0.00249
O20 0.00137 0.00128 0.00116
O21 0.00055 -0.00091 0.00123
O22 0.00168 -0.00086 -0.00376
O23 0.04756 -0.02653 0.02859
O24 -0.00124 0.00020 0.00159
O25 0.00030 -0.00018 0.00152
O26 0.00133 -0.02313 -0.01479
O27 0.00050 -0.00154 -0.00354
O28 0.00036 0.00269 0.00299
O29 0.00066 0.00093 0.00316
O30 0.03061 -0.01635 0.00884
O31 0.02985 0.00986 -0.01163
O32 0.00041 0.00046 0.00255
O33 -0.00033 -0.00114 0.00274
O34 0.00437 -0.02374 0.05245
O35 -0.00236 0.00856 -0.00387
O36 -0.00090 0.00054 0.00296

O15 moved by -0.00145 -0.00109 -0.01489; energy -94700.669136
K1 -0.00008 -0.00124 -0.00010
K2 0.00018 0.00185 -0.00023
K3 0.00190 -0.00217 0.00276
K4 -0.00050 0.00341 0.00559
Tl1 0.00029 0.00050 0.00124
Tl2 -0.00053 -0.00086 0.00122
Tl3 -0.00235 0.00344 0.00501
Tl4 0.00394 0.00163 -0.00547
Rb1 0.00143 -0.00226 0.00395
Rb2 0.00226 0.00387 0.00056
Rb3 -0.00196 -0.00450 -0.00088
Rb4 -0.00031 -0.00051 -0.00266
P1 0.00210 0.00177 0.00501
P2 0.00119 -0.00484 -0.00229
P3 0.00225 -0.00339 -0.00506
P4 0.00076 0.00059 0.00612
P5 -0.00055 -0.00014 0.00396
P6 -0.00414 -0.00446 -0.00863
P7 -0.05203 0.00761 -0.09747
P8 0.00306 -0.00122 0.00450
P9 -0.00134 -0.00115 0.00796
P10 -0.05633 0.07387 -0.19327
P11 0.00340 -0.00256 -0.02370
P12 0.00297 0.00261 0.00576
O1 -0.00260 -0.00019 -0.00294
O2 -0.00063 0.00317 0.00368
O3 0.00185 -0.00005 0.00450
O4 0.00107 -0.00079 -0.00290
O5 -0.00010 -0.00043 -0.00140
O6 -0.00007 0.00077 0.00184
O7 0.00037 0.00345 0.00491
O8 -0.00068 0.00022 -0.00243
O9 -0.00114 0.00024 -0.00205
O10 -0.00005 0.00243 0.00057
O11 -0.00132 0.00068 0.00074
O12 0.00070 0.00041 -0.00324
O13 -0.00227 0.00029 -0.00226
O14 0.01006 -0.00003 0.01701
O15 0.20426 -0.14427 0.35172
O16 -0.00035 -0.00082 -0.00206
O17 -0.00007 -0.00021 -0.00202
O18 0.00281 -0.00146 0.00275
O19 -0.00087 0.00087 0.00186
O20 -0.00010 -0.00063 -0.00227
O21 0.00075 0.00185 -0.00226
O22 0.00055 0.00048 0.00151
O23 -0.04786 0.02352 -0.02809
O24 -0.00078 -0.00016 -0.00149
O25 -0.00177 0.00187 -0.00379
O26 -0.00265 0.01806 0.01321
O27 -0.00181 0.00166 0.00278
O28 0.00078 -0.00137 -0.00328
O29 -0.00084 -0.00068 -0.00387
O30 -0.03132 0.01659 -0.00899
O31 -0.02988 -0.01239 0.01154
O32 -0.00144 -0.00130 -0.00308
O33 0.00213 0.00168 -0.00442
O34 -0.00329 0.02600 -0.05360
O35 0.00141 -0.01017 0.00638
O36 -0.00056 -0.00113 -0.00247

O16 moved by 0.01500 -0.00001 0.00000; energy -94700.670248
K1 0.00133 -0.00029 0.00041
K2 -0.00012 0.00042 0.00062
K3 -0.00025 -0.00086 0.00077
K4 0.00048 0.00083 -0.00025
Tl1 -0.00310 -0.00097 -0.00096
Tl2 -0.00695 0.00034 0.00089
Tl3 0.00018 -0.00255 -0.00094
Tl4 -0.00046 0.00051 -0.00032
Rb1 0.00104 -0.00079 0.00072
Rb2 0.00006 0.00074 0.00080
Rb3 0.00052 -0.00073 -0.00021
Rb4 -0.00028 0.00023 -0.00090
P1 -0.00098 0.00293 0.00193
P2 -0.00161 -0.00087 0.00175
P3 -0.00010 0.00055 -0.00078
P4 -0.00669 0.01321 -0.01753
P5 0.10275 -0.03656 -0.07583
P6 -0.00069 -0.00052 -0.00060
P7 0.00083 0.00054 -0.00144
P8 0.09075 0.05927 0.01116
P9 -0.00567 0.00755 -0.00038
P10 -0.00088 0.00071 -0.00083
P11 0.00047 0.00223 -0.00039
P12 0.00015 0.00340 0.00021
O1 0.00018 -0.00152 0.00004
O2 0.00031 0.00018 0.00062
O3 0.00191 -0.00102 0.00137
O4 0.00147 -0.00358 -0.00045
O5 -0.01052 0.01057 0.00780
O6 0.00093 0.00019 0.00021
O7 -0.00022 0.00059 0.00001
O8 0.00562 -0.00045 0.00228
O9 0.00002 -0.00038 -0.00060
O10 0.00211 0.00018 -0.00126
O11 -0.00028 -0.00022 -0.00039
O12 0.00084 -0.00338 0.00392
O13 0.03861 -0.03398 -0.01042
O14 -0.00071 0.00106 0.00148
O15 0.00155 0.00014 0.00075
O16 -0.20836 0.00136 0.08977
O17 0.00497 -0.00620 0.00229
O18 -0.00106 0.00020 0.00020
O19 -0.00030 -0.00052 -0.00050
O20 0.01664 0.04111 0.01431
O21 -0.00899 -0.00432 -0.01204
O22 0.00151 -0.00066 -0.00110
O23 -0.00086 -0.00102 -0.00008
O24 -0.00943 -0.02074 -0.01898
O25 -0.00685 -0.01773 0.00348
O26 -0.00085 -0.00252 -0.00080
O27 -0.00079 0.00012 -0.00075
O28 0.00138 -0.00188 -0.00145
O29 0.00002 -0.00033 -0.00086
O30 0.00001 -0.00018 0.00007
O31 0.00006 -0.00143 0.00021
O32 -0.00044 -0.00091 -0.00050
O33 0.00134 -0.00142 0.00089
O34 -0.00036 0.00117 0.00114
O35 -0.00064 -0.00090 0.00145
O36 0.00034 -0.00090 -0.00007

O16 moved by -0.01500 0.00001 0.00000; energy -94700.670254
K1 -0.00055 0.00063 -0.00008
K2 0.00023 -0.00062 -0.00067
K3 0.00104 0.00090 -0.00168
K4 -0.00013 0.00037 0.00008
Tl1 0.00364 0.00199 0.00117
Tl2 0.00573 -0.00115 -0.00032
Tl3 -0.00083 0.00203 0.00186
Tl4 0.00020 -0.00018 -0.00011
Rb1 -0.00072 0.00056 0.00029
Rb2 0.00056 -0.00050 -0.00028
Rb3 -0.00062 0.00044 0.00001
Rb4 0.00048 0.00014 -0.00006
P1 0.00316 -0.00228 -0.00235
P2 -0.00011 -0.00078 -0.00048
P3 0.00079 0.00085 -0.00206
P4 0.00964 -0.01236 0.01985
P5 -0.10547 0.03548 0.07345
P6 -0.00161 -0.00085 -0.00036
P7 0.00063 0.00033 -0.00128
P8 -0.08916 -0.06033 -0.00934
P9 0.00324 -0.00781 0.00322
P10 -0.00188 0.00082 -0.00040
P11 -0.00059 0.00135 -0.00031
P12 0.00299 -0.00215 -0.00032
O1 -0.00263 0.00054 -0.00075
O2 -0.00015 0.00054 0.00160
O3 0.00184 -0.00111 0.00161
O4 -0.00021 0.00496 0.00036
O5 0.01028 -0.01150 -0.00720
O6 0.00004 -0.00015 0.00077
O7 0.00049 0.00104 0.00065
O8 -0.00678 0.00034 -0.00375
O9 -0.00150 0.00118 0.00165
O10 0.00077 0.00020 0.00007
O11 -0.00125 -0.00031 0.00000
O12 -0.00253 0.00219 -0.00526
O13 -0.03954 0.03217 0.01007
O14 -0.00056 0.00143 0.00150
O15 0.00168 0.00019 0.00061
O16 0.20827 0.00043 -0.08726
O17 -0.00505 0.00440 -0.00262
O18 -0.00024 0.00060 0.00063
O19 -0.00050 -0.00070 -0.00013
O20 -0.01480 -0.03951 -0.01512
O21 0.01010 0.00540 0.01092
O22 0.00074 0.00022 -0.00124
O23 -0.00052 -0.00115 -0.00018
O24 0.00754 0.02080 0.01930
O25 0.00565 0.01922 -0.00576
O26 -0.00055 -0.00269 -0.00106
O27 -0.00050 -0.00001 -0.00002
O28 -0.00021 0.00320 0.00117
O29 -0.00021 0.00056 0.00017
O30 0.00046 -0.00001 0.00006
O31 0.00003 -0.00113 0.00012
O32 -0.00057 0.00007 0.00000
O33 0.00051 0.00197 -0.00252
O34 0.00121 0.00018 0.00014
O35 -0.00027 -0.00076 0.00101
O36 -0.00179 0.00031 0.00057

O16 moved by 0.00076 0.01498 0.00000; energy -94700.667932
K1 -0.00049 0.00356 -0.00179
K2 0.00104 -0.00048 -0.00357
K3 -0.00026 0.00198 0.00331
K4 -0.00079 -0.00621 -0.00037
Tl1 -0.00458 0.00360 -0.00336
Tl2 0.00038 0.00636 -0.00010
Tl3 -0.00194 -0.00821 -0.00092
Tl4 0.00037 -0.00198 -0.00006
Rb1 -0.00070 0.00045 0.00427
Rb2 0.00137 -0.00209 -0.00233
Rb3 -0.00066 0.00206 -0.00025
Rb4 0.00016 -0.00100 -0.00004
P1 0.00531 -0.01174 0.00054
P2 -0.00050 0.00102 -0.00269
P3 0.00017 0.00349 -0.00553
P4 0.01270 -0.01305 0.01996
P5 -0.00956 0.11163 0.04847
P6 -0.00246 -0.00135 -0.00555
P7 0.00089 -0.00232 -0.00260
P8 0.05742 0.24885 0.07156
P9 0.03709 -0.00371 0.01441
P10 -0.00189 -0.00167 -0.00118
P11 -0.00090 0.00224 -0.00529
P12 0.00236 -0.01206 0.00184
O1 -0.00434 0.00426 -0.00341
O2 -0.00018 -0.00051 0.00250
O3 0.00333 -0.00235 0.00412
O4 -0.00160 0.00833 -0.00007
O5 -0.00648 0.05560 0.05009
O6 0.00038 -0.00072 0.00161
O7 0.00048 0.00047 0.00232
O8 -0.00490 -0.00076 -0.00502
O9 -0.00255 0.00575 0.00016
O10 0.00121 -0.00208 0.00100
O11 -0.00081 -0.00323 0.00280
O12 -0.00492 0.00067 -0.00799
O13 -0.03874 0.01095 0.00175
O14 -0.00058 0.00306 0.00305
O15 0.00136 0.00098 0.00076
O16 -0.01592 -0.52118 -0.20755
O17 -0.00714 -0.00595 -0.00339
O18 0.00048 0.00079 0.00264
O19 -0.00070 -0.00155 0.00087
O20 0.03052 0.02846 0.01042
O21 -0.00429 -0.01829 0.00304
O22 0.00097 -0.00008 0.00105
O23 -0.00068 -0.00016 -0.00028
O24 -0.00599 0.03041 0.03185
O25 -0.02505 0.05958 -0.02123
O26 -0.00075 -0.00109 0.00092
O27 0.00055 -0.00081 0.00186
O28 -0.00392 0.00785 0.00186
O29 0.00057 0.00556 -0.00203
O30 0.00047 0.00100 0.00030
O31 -0.00002 0.00030 0.00068
O32 -0.00052 0.00532 -0.00099
O33 -0.00474 0.00427 -0.00819
O34 -0.00045 0.00297 0.00125
O35 0.00045 -0.00013 0.00447
O36 -0.00008 0.00293 0.00000

O16 moved by -0.00076 -0.01498 0.00000; energy -94700.668086
K1 0.00125 -0.00316 0.00209
K2 -0.00092 0.00024 0.00347
K3 0.00104 -0.00188 -0.00416
K4 0.00113 0.00735 0.00022
Tl1 0.00513 -0.00260 0.00351
Tl2 -0.00159 -0.00704 0.00070
Tl3 0.00124 0.00757 0.00181
Tl4 -0.00061 0.00228 -0.00036
Rb1 0.00094 -0.00094 -0.00308
Rb2 -0.00073 0.00230 0.00281
Rb3 0.00054 -0.00229 0.00002
Rb4 0.00005 0.00135 -0.00092
P1 -0.00306 0.01218 -0.00096
P2 -0.00120 -0.00265 0.00391
P3 0.00052 -0.00203 0.00261
P4 -0.00964 0.01361 -0.01706
P5 0.01086 -0.11360 -0.05380
P6 0.00013 -0.00002 0.00452
P7 0.00056 0.00317 -0.00012
P8 -0.04719 -0.22302 -0.05899
P9 -0.03847 0.00360 -0.01124
P10 -0.00088 0.00316 -0.00007
P11 0.00077 0.00131 0.00454
P12 0.00083 0.01311 -0.00194
O1 0.00183 -0.00517 0.00265
O2 0.00034 0.00122 -0.00025
O3 0.00044 0.00019 -0.00108
O4 0.00285 -0.00676 -0.00002
O5 0.00624 -0.05803 -0.05087
O6 0.00059 0.00075 -0.00062
O7 -0.00019 0.00117 -0.00162
O8 0.00364 0.00064 0.00343
O9 0.00106 -0.00484 0.00089
O10 0.00166 0.00244 -0.00216
O11 -0.00073 0.00265 -0.00313
O12 0.00322 -0.00180 0.00653
O13 0.03612 -0.01116 -0.00184
O14 -0.00069 -0.00055 -0.00005
O15 0.00187 -0.00064 0.00060
O16 0.00520 0.49378 0.20142
O17 0.00703 0.00383 0.00309
O18 -0.00175 0.00002 -0.00177
O19 -0.00010 0.00030 -0.00148
O20 -0.02809 -0.02715 -0.01119
O21 0.00526 0.01942 -0.00323
O22 0.00128 -0.00037 -0.00336
O23 -0.00070 -0.00200 0.00001
O24 0.00367 -0.02933 -0.03028
O25 0.02288 -0.05542 0.01803
O26 -0.00065 -0.00408 -0.00275
O27 -0.00183 0.00091 -0.00261
O28 0.00496 -0.00643 -0.00210
O29 -0.00074 -0.00525 0.00132
O30 0.00000 -0.00118 -0.00017
O31 0.00010 -0.00284 -0.00035
O32 -0.00050 -0.00608 0.00049
O33 0.00642 -0.00368 0.00639
O34 0.00129 -0.00159 0.00003
O35 -0.00136 -0.00151 -0.00199
O36 -0.00139 -0.00348 0.00050

O16 moved by 0.00145 0.00109 0.01489; energy -94700.669191
K1 -0.00126 0.00196 -0.00490
K2 0.00149 -0.00252 -0.00410
K3 0.00176 0.00315 0.00269
K4 -0.00035 -0.00290 -0.00013
Tl1 -0.00344 0.00096 -0.00009
Tl2 0.00291 0.00223 0.00108
Tl3 -0.00178 -0.00538 0.00044
Tl4 0.00003 -0.00062 -0.00104
Rb1 -0.00025 -0.00010 0.00461
Rb2 0.00146 -0.00209 -0.00265
Rb3 -0.00204 0.00272 -0.00306
Rb4 0.00005 -0.00003 -0.00121
P1 0.00324 -0.00590 0.00389
P2 0.00014 -0.00083 -0.00614
P3 0.00072 0.00277 -0.00869
P4 0.00398 -0.00465 0.02457
P5 -0.04504 0.06552 0.17558
P6 -0.00273 -0.00089 -0.00702
P7 0.00032 -0.00074 -0.00485
P8 0.01602 0.06471 0.10061
P9 0.00401 0.00050 0.00898
P10 -0.00178 -0.00063 -0.00416
P11 -0.00188 0.00033 -0.00588
P12 0.00261 -0.00396 0.00438
O1 -0.00318 0.00194 -0.00328
O2 -0.00052 0.00133 0.00449
O3 0.00331 -0.00254 0.00518
O4 -0.00060 0.00301 -0.00360
O5 -0.00525 0.03311 0.01316
O6 0.00017 -0.00023 0.00293
O7 0.00138 0.00175 0.00331
O8 -0.00284 -0.00048 -0.00656
O9 -0.00180 0.00443 -0.00124
O10 -0.00017 -0.00080 0.00300
O11 -0.00242 -0.00269 0.00396
O12 0.00591 -0.00594 -0.00598
O13 -0.01913 0.00863 -0.01627
O14 -0.00055 0.00286 0.00386
O15 0.00226 0.00014 0.00231
O16 0.06271 -0.24225 -0.33802
O17 0.00003 -0.00458 -0.00335
O18 0.00060 0.00089 0.00343
O19 -0.00038 -0.00157 0.00182
O20 0.01911 0.02353 -0.01145
O21 -0.02430 0.01112 0.04822
O22 0.00050 0.00024 0.00175
O23 -0.00084 -0.00158 0.00114
O24 -0.00923 0.05560 0.03306
O25 -0.00359 -0.00777 -0.01642
O26 -0.00077 -0.00081 0.00177
O27 0.00087 -0.00064 0.00284
O28 0.00020 0.00184 -0.00274
O29 0.00024 0.00277 -0.00257
O30 0.00037 0.00059 0.00147
O31 0.00019 -0.00026 0.00142
O32 -0.00079 0.00137 -0.00249
O33 0.00016 0.00126 -0.00350
O34 -0.00019 0.00166 0.00274
O35 0.00033 -0.00035 0.00399
O36 -0.00004 0.00084 -0.00129

O16 moved by -0.00145 -0.00109 -0.01489; energy -94700.669144
K1 0.00202 -0.00162 0.00522
K2 -0.00140 0.00236 0.00409
K3 -0.00100 -0.00315 -0.00365
K4 0.00070 0.00415 -0.00004
Tl1 0.00404 0.00002 0.00024
Tl2 -0.00410 -0.00303 -0.00045
Tl3 0.00112 0.00490 0.00051
Tl4 -0.00029 0.00095 0.00060
Rb1 0.00056 -0.00017 -0.00361
Rb2 -0.00083 0.00232 0.00318
Rb3 0.00199 -0.00306 0.00288
Rb4 0.00015 0.00040 0.00026
P1 -0.00107 0.00656 -0.00436
P2 -0.00186 -0.00081 0.00746
P3 -0.00004 -0.00140 0.00591
P4 -0.00108 0.00543 -0.02201
P5 0.05085 -0.07408 -0.18671
P6 0.00042 -0.00050 0.00613
P7 0.00114 0.00162 0.00215
P8 -0.01195 -0.06112 -0.09835
P9 -0.00654 -0.00061 -0.00619
P10 -0.00098 0.00218 0.00297
P11 0.00178 0.00330 0.00520
P12 0.00054 0.00525 -0.00449
O1 0.00074 -0.00294 0.00259
O2 0.00068 -0.00062 -0.00230
O3 0.00043 0.00043 -0.00223
O4 0.00188 -0.00159 0.00351
O5 0.00505 -0.03510 -0.01287
O6 0.00081 0.00027 -0.00198
O7 -0.00113 -0.00014 -0.00267
O8 0.00167 0.00038 0.00506
O9 0.00033 -0.00363 0.00232
O10 0.00305 0.00119 -0.00422
O11 0.00093 0.00217 -0.00437
O12 -0.00756 0.00473 0.00461
O13 0.01672 -0.00926 0.01672
O14 -0.00072 -0.00036 -0.00089
O15 0.00097 0.00020 -0.00096
O16 -0.07259 0.24704 0.34999
O17 0.00003 0.00264 0.00314
O18 -0.00189 -0.00008 -0.00262
O19 -0.00042 0.00037 -0.00246
O20 -0.01786 -0.02297 0.00996
O21 0.02670 -0.01022 -0.05145
O22 0.00175 -0.00068 -0.00413
O23 -0.00054 -0.00057 -0.00140
O24 0.00677 -0.05413 -0.03202
O25 0.00232 0.00893 0.01439
O26 -0.00063 -0.00443 -0.00365
O27 -0.00217 0.00075 -0.00363
O28 0.00098 -0.00057 0.00243
O29 -0.00043 -0.00256 0.00190
O30 0.00010 -0.00079 -0.00136
O31 -0.00010 -0.00231 -0.00110
O32 -0.00022 -0.00223 0.00199
O33 0.00170 -0.00077 0.00194
O34 0.00105 -0.00031 -0.00150
O35 -0.00125 -0.00133 -0.00153
O36 -0.00142 -0.00144 0.00178

O17 moved by 0.01500 -0.00001 0.00000; energy -94700.669646
K1 -0.00010 0.00046 -0.00028
K2 -0.00030 -0.00038 0.00020
K3 0.00235 -0.00039 0.00161
K4 -0.00059 -0.00106 0.00055
Tl1 0.00183 -0.00394 -0.00083
Tl2 0.00210 -0.00068 0.00407
Tl3 -0.00171 -0.00063 -0.00028
Tl4 0.00096 -0.00042 0.00107
Rb1 0.00051 -0.00028 0.00012
Rb2 0.00080 0.00028 -0.00033
Rb3 -0.00004 0.00071 0.00236
Rb4 0.00007 -0.00026 -0.00055
P1 0.00315 -0.00045 0.00025
P2 -0.00077 -0.00150 0.00228
P3 0.00045 0.00311 -0.00454
P4 -0.00109 -0.00096 0.00118
P5 -0.00682 0.00729 0.00386
P6 -0.00263 0.00022 -0.00036
P7 0.00054 0.00105 -0.00103
P8 -0.01668 0.02061 -0.02707
P9 0.25819 0.28468 -0.00243
P10 -0.00154 -0.00008 -0.00095
P11 0.00091 0.00147 -0.00083
P12 0.00133 -0.00225 -0.00219
O1 -0.00256 0.00104 -0.00065
O2 -0.00019 0.00012 0.00155
O3 0.00276 -0.00181 0.00224
O4 0.00070 0.00148 0.00011
O5 -0.00082 -0.00171 -0.00056
O6 0.00061 0.00048 -0.00010
O7 -0.00019 0.00069 0.00033
O8 0.00058 0.00119 -0.00088
O9 -0.00056 0.00104 0.00033
O10 0.00033 0.00122 -0.00189
O11 -0.00041 0.00004 0.00252
O12 0.00015 -0.00050 -0.00059
O13 0.00160 -0.00090 0.00034
O14 -0.00038 0.00050 0.00099
O15 0.00178 0.00017 0.00072
O16 0.00475 -0.00810 -0.00031
O17 -0.28997 -0.33045 -0.00524
O18 0.00017 0.00035 0.00040
O19 -0.00108 -0.00173 0.00026
O20 0.01121 -0.00239 0.00223
O21 0.00336 -0.00105 -0.00186
O22 0.00213 -0.00173 -0.00177
O23 0.00029 -0.00177 0.00008
O24 -0.00120 -0.00206 0.00696
O25 0.05179 0.02559 0.02232
O26 -0.00087 -0.00200 -0.00049
O27 -0.00115 0.00055 -0.00095
O28 -0.01008 -0.00098 -0.00279
O29 -0.00004 -0.00062 -0.00074
O30 0.00047 0.00019 -0.00012
O31 -0.00047 -0.00134 -0.00004
O32 -0.00198 0.00024 0.00058
O33 -0.01021 0.01639 -0.00285
O34 0.00044 0.00092 0.00093
O35 -0.00099 0.00009 0.00194
O36 -0.00091 0.00024 0.00112

O17 moved by -0.01500 0.00001 0.00000; energy -94700.669670
K1 0.00087 -0.00011 0.00060
K2 0.00040 0.00020 -0.00025
K3 -0.00217 0.00062 -0.00275
K4 0.00096 0.00227 -0.00071
Tl1 -0.00131 0.00504 0.00105
Tl2 -0.00335 -0.00010 -0.00354
Tl3 0.00103 0.00007 0.00119
Tl4 -0.00123 0.00076 -0.00152
Rb1 -0.00018 0.00008 0.00088
Rb2 -0.00016 -0.00005 0.00085
Rb3 -0.00002 -0.00101 -0.00257
Rb4 0.00013 0.00062 -0.00041
P1 -0.00103 0.00106 -0.00070
P2 -0.00094 -0.00014 -0.00102
P3 0.00022 -0.00173 0.00173
P4 0.00402 0.00178 0.00137
P5 0.00477 -0.00599 -0.00337
P6 0.00032 -0.00160 -0.00058
P7 0.00092 -0.00020 -0.00168
P8 0.02012 -0.02085 0.02866
P9 -0.25603 -0.26839 0.00543
P10 -0.00121 0.00162 -0.00027
P11 -0.00102 0.00214 0.00013
P12 0.00189 0.00375 0.00212
O1 0.00015 -0.00207 -0.00003
O2 0.00035 0.00060 0.00066
O3 0.00098 -0.00031 0.00074
O4 0.00058 -0.00005 -0.00021
O5 0.00060 0.00098 0.00122
O6 0.00036 -0.00045 0.00107
O7 0.00046 0.00093 0.00033
O8 -0.00177 -0.00132 -0.00062
O9 -0.00090 -0.00022 0.00074
O10 0.00255 -0.00084 0.00071
O11 -0.00110 -0.00058 -0.00294
O12 -0.00185 -0.00066 -0.00081
O13 -0.00406 0.00015 -0.00019
O14 -0.00088 0.00200 0.00199
O15 0.00145 0.00017 0.00063
O16 -0.00526 0.00659 -0.00042
O17 0.28510 0.31120 0.00497
O18 -0.00146 0.00046 0.00043
O19 0.00029 0.00052 -0.00089
O20 -0.00988 0.00302 -0.00326
O21 -0.00208 0.00196 0.00084
O22 0.00013 0.00129 -0.00059
O23 -0.00169 -0.00037 -0.00036
O24 -0.00087 0.00208 -0.00678
O25 -0.05145 -0.02288 -0.02392
O26 -0.00053 -0.00322 -0.00137
O27 -0.00014 -0.00045 0.00019
O28 0.01102 0.00164 0.00223
O29 -0.00011 0.00088 0.00005
O30 -0.00001 -0.00038 0.00025
O31 0.00057 -0.00121 0.00037
O32 0.00089 -0.00110 -0.00109
O33 0.01157 -0.01592 0.00119
O34 0.00040 0.00043 0.00034
O35 0.00008 -0.00177 0.00052
O36 -0.00053 -0.00088 -0.00068

O17 moved by 0.00076 0.01498 0.00000; energy -94700.666834
K1 -0.00001 0.00046 0.00022
K2 -0.00042 -0.00108 -0.00069
K3 -0.00140 0.00473 -0.00056
K4 -0.00147 -0.00380 0.00076
Tl1 -0.00067 -0.00339 -0.00043
Tl2 -0.00097 0.00374 0.00580
Tl3 -0.00015 0.00039 -0.00128
Tl4 0.00209 -0.00334 0.00366
Rb1 0.00027 -0.00233 0.00094
Rb2 0.00033 0.00128 -0.00105
Rb3 0.00011 0.00367 0.00026
Rb4 0.00038 -0.00115 -0.00069
P1 0.00762 -0.01039 0.00442
P2 -0.00084 -0.00098 0.00170
P3 0.00068 0.00632 -0.00495
P4 -0.00210 -0.00612 0.00315
P5 0.00029 0.00004 0.00025
P6 -0.00229 0.00176 -0.00005
P7 0.00053 0.00005 0.00160
P8 -0.00191 0.02022 -0.00955
P9 0.30237 0.56974 -0.01424
P10 -0.00221 -0.00255 -0.00112
P11 0.00100 0.00078 -0.00460
P12 -0.00204 -0.03186 -0.00439
O1 -0.00641 0.00792 -0.00431
O2 -0.00009 -0.00076 0.00137
O3 0.00299 -0.00264 0.00274
O4 0.00015 0.00559 0.00112
O5 -0.00187 0.00074 -0.00048
O6 0.00062 0.00058 -0.00004
O7 -0.00018 0.00104 0.00123
O8 0.00164 0.00237 -0.00310
O9 0.00173 0.00744 -0.00223
O10 0.00062 0.00116 -0.00144
O11 0.00025 -0.00277 0.00348
O12 0.00030 0.00069 -0.00151
O13 -0.00081 0.00112 -0.00127
O14 -0.00031 -0.00042 -0.00009
O15 0.00133 0.00090 -0.00012
O16 -0.00530 -0.00567 -0.00312
O17 -0.35304 -0.65405 -0.00834
O18 -0.00004 -0.00027 0.00051
O19 -0.00141 -0.00333 -0.00012
O20 0.00464 -0.00374 0.00170
O21 -0.00026 -0.00038 -0.00019
O22 0.00232 -0.00304 -0.00221
O23 0.00049 -0.00110 -0.00206
O24 -0.00147 -0.00369 0.00274
O25 0.01728 -0.00887 0.00909
O26 -0.00099 -0.00026 0.00117
O27 -0.00077 0.00053 -0.00008
O28 0.01516 0.06278 0.03037
O29 -0.00115 0.00382 -0.00134
O30 0.00112 0.00082 -0.00050
O31 -0.00098 -0.00049 -0.00051
O32 0.00458 0.00611 0.00119
O33 0.02531 0.03074 -0.01497
O34 0.00056 0.00162 0.00105
O35 -0.00214 0.00278 0.00524
O36 -0.00311 0.00656 0.00587

O17 moved by -0.00076 -0.01498 0.00000; energy -94700.667103
K1 0.00079 -0.00011 0.00011
K2 0.00054 0.00088 0.00065
K3 0.00215 -0.00471 -0.00037
K4 0.00181 0.00502 -0.00092
Tl1 0.00121 0.00413 0.00049
Tl2 -0.00025 -0.00458 -0.00520
Tl3 -0.00050 -0.00088 0.00221
Tl4 -0.00232 0.00368 -0.00407
Rb1 0.00004 0.00210 0.00006
Rb2 0.00030 -0.00103 0.00156
Rb3 -0.00018 -0.00396 -0.00052
Rb4 -0.00017 0.00151 -0.00027
P1 -0.00535 0.01101 -0.00487
P2 -0.00088 -0.00068 -0.00038
P3 0.00000 -0.00492 0.00210
P4 0.00508 0.00686 -0.00060
P5 -0.00231 0.00109 0.00021
P6 -0.00002 -0.00312 -0.00090
P7 0.00092 0.00085 -0.00432
P8 0.00549 -0.02096 0.01159
P9 -0.27103 -0.52499 0.01689
P10 -0.00055 0.00408 -0.00010
P11 -0.00111 0.00279 0.00395
P12 0.00513 0.03287 0.00432
O1 0.00392 -0.00885 0.00357
O2 0.00025 0.00148 0.00084
O3 0.00076 0.00051 0.00025
O4 0.00110 -0.00413 -0.00120
O5 0.00166 -0.00140 0.00114
O6 0.00035 -0.00054 0.00100
O7 0.00046 0.00060 -0.00058
O8 -0.00287 -0.00250 0.00163
O9 -0.00325 -0.00664 0.00329
O10 0.00226 -0.00076 0.00022
O11 -0.00177 0.00226 -0.00388
O12 -0.00202 -0.00183 0.00013
O13 -0.00170 -0.00182 0.00141
O14 -0.00095 0.00291 0.00307
O15 0.00191 -0.00058 0.00148
O16 0.00478 0.00432 0.00242
O17 0.31865 0.60586 0.00800
O18 -0.00126 0.00107 0.00032
O19 0.00062 0.00211 -0.00050
O20 -0.00337 0.00444 -0.00283
O21 0.00155 0.00137 -0.00082
O22 -0.00007 0.00259 -0.00014
O23 -0.00186 -0.00109 0.00181
O24 -0.00054 0.00374 -0.00269
O25 -0.01905 0.01020 -0.01149
O26 -0.00041 -0.00495 -0.00305
O27 -0.00054 -0.00041 -0.00072
O28 -0.01364 -0.05993 -0.02960
O29 0.00095 -0.00362 0.00066
O30 -0.00064 -0.00101 0.00062
O31 0.00105 -0.00207 0.00084
O32 -0.00551 -0.00689 -0.00169
O33 -0.02280 -0.02955 0.01271
O34 0.00029 -0.00027 0.00021
O35 0.00125 -0.00445 -0.00282
O36 0.00161 -0.00706 -0.00529

O17 moved by 0.00145 0.00109 0.01489; energy -94700.671034
K1 0.00088 0.00049 -0.00139
K2 -0.00012 -0.00031 -0.00063
K3 0.00092 -0.00037 0.00361
K4 0.00119 0.00140 0.00134
Tl1 0.00012 -0.00037 0.00293
Tl2 -0.00125 0.00148 0.00397
Tl3 0.00012 -0.00154 0.00038
Tl4 -0.00155 0.00226 -0.00281
Rb1 -0.00013 0.00028 0.00075
Rb2 -0.00010 -0.00057 -0.00177
Rb3 0.00267 -0.00118 -0.00419
Rb4 0.00025 0.00042 -0.00153
P1 0.00321 -0.00074 0.00539
P2 -0.00155 -0.00195 -0.00709
P3 -0.00124 0.00012 -0.01000
P4 0.00245 0.00145 0.00522
P5 -0.00146 0.00284 0.00823
P6 0.00033 -0.00139 -0.00739
P7 0.00093 0.00053 -0.00534
P8 -0.00444 0.00520 -0.00047
P9 0.04680 0.05702 0.09666
P10 -0.00122 0.00107 -0.00377
P11 -0.00112 0.00249 -0.00440
P12 -0.00202 -0.01546 0.00158
O1 -0.00355 0.00385 -0.00535
O2 -0.00028 0.00265 0.00493
O3 0.00340 -0.00185 0.00485
O4 0.00032 -0.00016 -0.00208
O5 -0.00139 -0.00118 -0.00168
O6 0.00094 -0.00025 0.00308
O7 0.00020 0.00117 0.00175
O8 -0.00078 -0.00140 -0.00391
O9 0.00039 0.00251 -0.00200
O10 0.00231 -0.00122 0.00399
O11 0.00067 0.00051 0.00455
O12 -0.00090 -0.00191 -0.00206
O13 -0.00165 -0.00029 -0.00256
O14 -0.00102 0.00296 0.00433
O15 0.00214 -0.00034 0.00250
O16 0.00225 -0.00508 -0.00382
O17 -0.05500 -0.08314 -0.09275
O18 -0.00114 0.00054 0.00267
O19 0.00040 -0.00018 0.00238
O20 0.00117 -0.00002 -0.00187
O21 0.00022 0.00170 -0.00337
O22 -0.00103 0.00222 0.00335
O23 -0.00121 -0.00213 0.00178
O24 0.00102 -0.00034 0.00052
O25 0.01687 0.01175 -0.01291
O26 -0.00071 -0.00228 0.00083
O27 0.00071 -0.00075 0.00262
O28 0.00962 0.05303 0.00797
O29 -0.00045 0.00025 -0.00265
O30 0.00001 -0.00019 0.00179
O31 0.00060 -0.00149 0.00139
O32 0.00249 0.00288 -0.00129
O33 -0.01801 -0.03801 -0.00472
O34 -0.00016 0.00095 0.00235
O35 -0.00099 -0.00113 0.00367
O36 -0.00119 0.00323 0.00241

O17 moved by -0.00145 -0.00109 -0.01489; energy -94700.671034
K1 -0.00010 -0.00014 0.00172
K2 0.00023 0.00013 0.00057
K3 -0.00027 0.00044 -0.00456
K4 -0.00082 -0.00016 -0.00150
Tl1 0.00043 0.00139 -0.00272
Tl2 -0.00008 -0.00234 -0.00294
Tl3 -0.00077 0.00101 0.00057
Tl4 0.00128 -0.00192 0.00234
Rb1 0.00045 -0.00049 0.00027
Rb2 0.00073 0.00080 0.00229
Rb3 -0.00276 0.00087 0.00397
Rb4 -0.00005 -0.00004 0.00058
P1 -0.00102 0.00139 -0.00582
P2 -0.00019 0.00032 0.00832
P3 0.00193 0.00124 0.00720
P4 0.00052 -0.00064 -0.00261
P5 -0.00057 -0.00164 -0.00778
P6 -0.00263 -0.00002 0.00642
P7 0.00053 0.00033 0.00258
P8 0.00797 -0.00596 0.00261
P9 -0.05140 -0.06135 -0.09474
P10 -0.00153 0.00048 0.00255
P11 0.00099 0.00113 0.00368
P12 0.00517 0.01687 -0.00167
O1 0.00110 -0.00481 0.00462
O2 0.00044 -0.00193 -0.00272
O3 0.00034 -0.00026 -0.00187
O4 0.00095 0.00158 0.00197
O5 0.00117 0.00048 0.00233
O6 0.00003 0.00027 -0.00208
O7 0.00007 0.00044 -0.00108
O8 -0.00043 0.00127 0.00239
O9 -0.00188 -0.00170 0.00306
O10 0.00060 0.00158 -0.00515
O11 -0.00221 -0.00106 -0.00498
O12 -0.00082 0.00074 0.00064
O13 -0.00085 -0.00042 0.00270
O14 -0.00025 -0.00043 -0.00132
O15 0.00110 0.00067 -0.00114
O16 -0.00281 0.00371 0.00306
O17 0.05774 0.08440 0.09324
O18 -0.00016 0.00027 -0.00184
O19 -0.00120 -0.00101 -0.00301
O20 0.00004 0.00072 0.00071
O21 0.00107 -0.00075 0.00237
O22 0.00327 -0.00262 -0.00568
O23 -0.00018 -0.00003 -0.00202
O24 -0.00300 0.00041 -0.00048
O25 -0.01842 -0.01005 0.01027
O26 -0.00069 -0.00294 -0.00269
O27 -0.00198 0.00084 -0.00337
O28 -0.00853 -0.05101 -0.00819
O29 0.00026 -0.00003 0.00195
O30 0.00045 -0.00001 -0.00166
O31 -0.00050 -0.00107 -0.00105
O32 -0.00349 -0.00373 0.00078
O33 0.01983 0.03877 0.00309
O34 0.00101 0.00040 -0.00109
O35 0.00009 -0.00055 -0.00119
O36 -0.00026 -0.00383 -0.00193

O18 moved by 0.01500 -0.00001 0.00000; energy -94700.665395
K1 0.00338 -0.00177 -0.00050
K2 0.00070 0.00016 -0.00026
K3 0.00055 -0.00008 -0.00139
K4 0.00043 0.00052 -0.00034
Tl1 -0.00041 0.00080 -0.00017
Tl2 -0.00244 0.00190 0.00300
Tl3 0.00359 -0.00121 0.00135
Tl4 -0.00182 -0.00004 -0.00043
Rb1 -0.00016 -0.00010 0.00013
Rb2 0.00340 -0.00215 0.00360
Rb3 0.00237 0.00026 0.00043
Rb4 -0.00016 -0.00107 0.00046
P1 0.00096 0.00046 -0.00071
P2 -0.00398 0.00269 0.00171
P3 -0.03073 0.00376 -0.00635
P4 0.00294 0.00024 0.00083
P5 -0.00059 -0.00035 -0.00009
P6 0.75456 0.11480 0.01616
P7 0.02018 -0.01089 -0.01695
P8 0.00454 -0.00093 -0.00362
P9 -0.00267 -0.00043 0.00166
P10 -0.00119 0.00457 0.00104
P11 -0.00298 -0.00043 0.00061
P12 0.00105 0.00105 -0.00097
O1 -0.00107 -0.00068 -0.00008
O2 0.00626 -0.00324 -0.00151
O3 0.05515 -0.01228 0.02927
O4 0.00041 0.00083 0.00023
O5 0.00012 0.00002 0.00051
O6 0.00103 -0.00124 -0.00001
O7 0.00108 0.00343 -0.00097
O8 -0.00138 -0.00088 -0.00085
O9 -0.00067 0.00036 0.00086
O10 0.00321 -0.00007 -0.00113
O11 0.00434 -0.00300 0.00412
O12 -0.00169 -0.00012 -0.00002
O13 -0.00174 -0.00010 0.00001
O14 0.01002 0.02634 0.01740
O15 -0.00530 -0.00231 -0.00192
O16 -0.00069 0.00042 0.00083
O17 0.00081 -0.00041 -0.00075
O18 -0.86806 -0.12564 -0.03811
O19 0.00903 0.00224 -0.00036
O20 -0.00080 0.00011 0.00007
O21 -0.00022 0.00103 -0.00071
O22 0.04226 0.00570 -0.01563
O23 -0.00385 -0.00090 0.00371
O24 -0.00031 0.00136 0.00447
O25 -0.00047 0.00042 0.00012
O26 -0.00045 -0.00272 -0.00141
O27 0.00091 -0.00059 -0.00007
O28 0.00091 0.00066 -0.00023
O29 0.00006 0.00009 0.00003
O30 0.00085 -0.00128 -0.00077
O31 -0.00161 0.00304 0.00309
O32 -0.00073 -0.00053 0.00006
O33 0.00143 -0.00021 -0.00114
O34 -0.00068 -0.00124 0.00060
O35 0.00021 0.00024 0.00034
O36 0.00000 -0.00060 0.00066

O18 moved by -0.01500 0.00001 0.00000; energy -94700.665786
K1 -0.00263 0.00210 0.00081
K2 -0.00058 -0.00035 0.00021
K3 0.00023 0.00011 0.00047
K4 -0.00008 0.00068 0.00018
Tl1 0.00095 0.00021 0.00034
Tl2 0.00123 -0.00264 -0.00237
Tl3 -0.00423 0.00070 -0.00047
Tl4 0.00156 0.00035 -0.00001
Rb1 0.00047 -0.00012 0.00087
Rb2 -0.00355 0.00261 -0.00343
Rb3 -0.00248 -0.00056 -0.00055
Rb4 0.00037 0.00142 -0.00141
P1 0.00126 0.00014 0.00027
P2 0.00229 -0.00424 -0.00042
P3 0.03126 -0.00235 0.00351
P4 0.00003 0.00054 0.00174
P5 -0.00147 0.00159 0.00056
P6 -0.68393 -0.10164 -0.01370
P7 -0.01858 0.01182 0.01421
P8 -0.00111 0.00039 0.00546
P9 0.00053 0.00024 0.00126
P10 -0.00166 -0.00302 -0.00226
P11 0.00283 0.00402 -0.00131
P12 0.00209 0.00015 0.00090
O1 -0.00140 -0.00029 -0.00065
O2 -0.00609 0.00389 0.00370
O3 -0.05034 0.00984 -0.02550
O4 0.00085 0.00062 -0.00032
O5 -0.00033 -0.00073 0.00015
O6 -0.00009 0.00126 0.00097
O7 -0.00079 -0.00180 0.00162
O8 0.00017 0.00076 -0.00067
O9 -0.00081 0.00047 0.00021
O10 -0.00032 0.00044 -0.00006
O11 -0.00580 0.00241 -0.00443
O12 -0.00002 -0.00103 -0.00137
O13 -0.00074 -0.00061 0.00013
O14 -0.01124 -0.02345 -0.01425
O15 0.00854 0.00261 0.00328
O16 0.00013 -0.00185 -0.00158
O17 -0.00082 -0.00155 0.00048
O18 0.79239 0.11150 0.03540
O19 -0.00980 -0.00344 -0.00024
O20 0.00208 0.00056 -0.00116
O21 0.00151 -0.00009 -0.00030
O22 -0.03896 -0.00602 0.01269
O23 0.00244 -0.00128 -0.00398
O24 -0.00169 -0.00133 -0.00438
O25 -0.00099 0.00127 -0.00238
O26 -0.00093 -0.00250 -0.00046
O27 -0.00219 0.00068 -0.00069
O28 0.00023 0.00067 -0.00006
O29 -0.00025 0.00015 -0.00071
O30 -0.00034 0.00112 0.00090
O31 0.00169 -0.00557 -0.00275
O32 -0.00028 -0.00029 -0.00056
O33 0.00038 0.00074 -0.00052
O34 0.00155 0.00257 0.00067
O35 -0.00111 -0.00189 0.00212
O36 -0.00147 0.00004 -0.00020

O18 moved by 0.00076 0.01498 0.00000; energy -94700.670881
K1 0.00036 0.00381 0.00056
K2 0.00028 -0.00194 0.00059
K3 0.00019 0.00102 -0.00062
K4 0.00046 0.00008 -0.00081
Tl1 0.00025 -0.00015 0.00047
Tl2 -0.00061 0.00002 -0.00034
Tl3 -0.00052 0.00113 0.00273
Tl4 -0.00110 0.00015 -0.00180
Rb1 0.00011 -0.00128 0.00064
Rb2 -0.00329 0.00353 -0.00078
Rb3 0.00030 0.00310 -0.00017
Rb4 -0.00042 -0.00233 0.00086
P1 0.00085 -0.00115 -0.00097
P2 0.00010 -0.00325 0.00149
P3 0.00725 0.00126 0.00026
P4 0.00197 -0.00132 0.00031
P5 -0.00093 -0.00050 0.00034
P6 0.14227 0.11198 0.00757
P7 0.00853 -0.01392 -0.02465
P8 0.00291 0.00023 -0.00258
P9 -0.00168 0.00166 0.00112
P10 0.00380 -0.01031 0.00083
P11 -0.00047 -0.00606 -0.00101
P12 0.00161 0.00146 0.00078
O1 -0.00121 -0.00033 -0.00043
O2 0.00008 0.00073 0.00106
O3 -0.02465 -0.00755 -0.01218
O4 0.00056 0.00208 0.00072
O5 -0.00008 0.00033 0.00029
O6 -0.00088 0.00169 0.00018
O7 0.00187 0.00526 -0.00149
O8 -0.00080 0.00034 -0.00069
O9 -0.00060 0.00131 0.00085
O10 0.00216 0.00129 -0.00029
O11 -0.00211 0.00046 -0.00191
O12 -0.00156 0.00093 0.00041
O13 -0.00153 0.00006 0.00006
O14 0.03833 0.02741 0.02208
O15 -0.00166 0.00818 0.00218
O16 -0.00050 -0.00026 0.00016
O17 -0.00002 -0.00162 0.00003
O18 -0.16014 -0.11628 -0.00565
O19 -0.00280 -0.00476 -0.00042
O20 0.00004 -0.00063 0.00020
O21 0.00053 0.00081 -0.00098
O22 -0.00126 -0.02078 0.00131
O23 -0.00153 -0.00244 0.00578
O24 -0.00044 -0.00060 0.00274
O25 -0.00024 -0.00001 0.00012
O26 -0.00101 0.00349 0.00093
O27 -0.00145 0.00194 -0.00128
O28 0.00071 -0.00031 -0.00043
O29 0.00037 0.00083 -0.00052
O30 -0.00130 0.00132 0.00001
O31 0.00041 0.00458 0.00354
O32 -0.00073 -0.00052 -0.00050
O33 0.00106 -0.00098 -0.00036
O34 -0.00107 0.00510 -0.00078
O35 -0.00034 0.00219 0.00069
O36 -0.00051 -0.00048 -0.00030

O18 moved by -0.00076 -0.01498 0.00000; energy -94700.670855
K1 0.00036 -0.00412 -0.00049
K2 -0.00018 0.00174 -0.00065
K3 0.00058 -0.00097 -0.00028
K4 -0.00011 0.00113 0.00064
Tl1 0.00030 0.00114 -0.00030
Tl2 -0.00060 -0.00083 0.00092
Tl3 -0.00017 -0.00162 -0.00183
Tl4 0.00084 0.00018 0.00136
Rb1 0.00022 0.00107 0.00039
Rb2 0.00394 -0.00333 0.00128
Rb3 -0.00039 -0.00339 -0.00004
Rb4 0.00061 0.00270 -0.00180
P1 0.00135 0.00175 0.00053
P2 -0.00182 0.00152 -0.00024
P3 -0.00628 0.00013 -0.00302
P4 0.00094 0.00210 0.00230
P5 -0.00112 0.00173 0.00014
P6 -0.14656 -0.11631 -0.00854
P7 -0.00703 0.01479 0.02185
P8 0.00053 -0.00078 0.00446
P9 -0.00044 -0.00184 0.00179
P10 -0.00651 0.01182 -0.00205
P11 0.00040 0.00967 0.00028
P12 0.00155 -0.00025 -0.00090
O1 -0.00124 -0.00064 -0.00028
O2 0.00003 0.00006 0.00119
O3 0.02801 0.00562 0.01511
O4 0.00071 -0.00064 -0.00082
O5 -0.00014 -0.00103 0.00036
O6 0.00188 -0.00164 0.00081
O7 -0.00162 -0.00366 0.00218
O8 -0.00038 -0.00044 -0.00083
O9 -0.00088 -0.00049 0.00022
O10 0.00070 -0.00090 -0.00090
O11 0.00055 -0.00097 0.00148
O12 -0.00012 -0.00210 -0.00185
O13 -0.00094 -0.00077 0.00007
O14 -0.03850 -0.02422 -0.01863
O15 0.00490 -0.00772 -0.00075
O16 -0.00006 -0.00117 -0.00092
O17 0.00001 -0.00034 -0.00029
O18 0.16030 0.11984 0.00632
O19 0.00197 0.00351 -0.00022
O20 0.00124 0.00130 -0.00131
O21 0.00077 0.00014 -0.00004
O22 0.00320 0.02023 -0.00366
O23 0.00014 0.00025 -0.00602
O24 -0.00160 0.00064 -0.00266
O25 -0.00124 0.00171 -0.00239
O26 -0.00040 -0.00870 -0.00277
O27 0.00014 -0.00182 0.00051
O28 0.00042 0.00165 0.00016
O29 -0.00055 -0.00058 -0.00017
O30 0.00176 -0.00152 0.00011
O31 -0.00032 -0.00711 -0.00320
O32 -0.00028 -0.00031 0.00000
O33 0.00074 0.00151 -0.00129
O34 0.00191 -0.00370 0.00203
O35 -0.00058 -0.00386 0.00180
O36 -0.00096 -0.00012 0.00080

O18 moved by 0.00145 0.00109 0.01489; energy -94700.670946
K1 0.00043 0.00087 0.00407
K2 -0.00006 0.00073 -0.00044
K3 0.00012 -0.00026 -0.00280
K4 0.00016 0.00037 -0.00154
Tl1 0.00021 0.00118 -0.00171
Tl2 0.00016 -0.00273 -0.00169
Tl3 -0.00012 0.00312 -0.00453
Tl4 -0.00049 -0.00103 -0.00108
Rb1 0.00000 0.00002 0.00050
Rb2 0.00477 -0.00061 0.00497
Rb3 -0.00050 -0.00086 0.00621
Rb4 0.00004 0.00008 0.00120
P1 0.00160 0.00219 -0.00332
P2 -0.00063 0.00206 0.00548
P3 -0.01671 0.00421 -0.00233
P4 0.00138 0.00107 -0.00024
P5 -0.00098 0.00062 -0.00473
P6 0.08814 0.02665 0.09844
P7 0.00266 -0.01072 -0.00737
P8 0.00146 -0.00234 -0.00673
P9 -0.00180 -0.00003 -0.00429
P10 0.00023 -0.00086 0.00797
P11 0.00074 0.00303 0.00097
P12 0.00132 0.00057 -0.00351
O1 -0.00060 -0.00111 0.00127
O2 0.00380 -0.00397 -0.00390
O3 0.05624 -0.01343 0.01291
O4 0.00037 0.00023 0.00123
O5 0.00019 -0.00040 0.00156
O6 -0.00002 -0.00051 -0.00140
O7 -0.00033 -0.00087 -0.00069
O8 -0.00068 0.00041 0.00032
O9 -0.00100 -0.00056 0.00242
O10 0.00244 0.00008 -0.00305
O11 0.00213 -0.00279 0.00312
O12 -0.00128 -0.00004 -0.00003
O13 -0.00052 -0.00082 0.00176
O14 0.01862 0.01664 -0.00645
O15 -0.00109 0.00539 -0.00194
O16 -0.00055 0.00162 0.00266
O17 0.00005 -0.00088 0.00208
O18 -0.12423 -0.02274 -0.10281
O19 0.00314 0.00136 -0.00108
O20 0.00096 0.00111 0.00166
O21 0.00093 -0.00084 0.00247
O22 -0.03824 -0.00382 -0.00644
O23 -0.00007 0.00161 0.00192
O24 -0.00009 0.00158 0.00475
O25 0.00067 0.00005 0.00198
O26 -0.00083 -0.00277 -0.00289
O27 -0.00124 -0.00022 -0.00161
O28 0.00034 0.00154 0.00207
O29 -0.00077 -0.00081 0.00251
O30 -0.00025 -0.00045 -0.00193
O31 0.00045 0.00161 0.00067
O32 0.00017 -0.00076 0.00100
O33 0.00056 0.00017 0.00230
O34 0.00092 -0.00102 -0.00285
O35 -0.00067 -0.00065 0.00133
O36 -0.00171 -0.00124 0.00155

O18 moved by -0.00145 -0.00109 -0.01489; energy -94700.670926
K1 0.00033 -0.00064 -0.00376
K2 0.00016 -0.00091 0.00040
K3 0.00066 0.00030 0.00190
K4 0.00019 0.00083 0.00139
Tl1 0.00035 -0.00017 0.00188
Tl2 -0.00137 0.00194 0.00226
Tl3 -0.00058 -0.00365 0.00546
Tl4 0.00025 0.00135 0.00066
Rb1 0.00032 -0.00024 0.00051
Rb2 -0.00425 0.00090 -0.00446
Rb3 0.00023 0.00046 -0.00583
Rb4 0.00017 0.00029 -0.00217
P1 0.00060 -0.00161 0.00289
P2 -0.00106 -0.00371 -0.00421
P3 0.01755 -0.00286 -0.00048
P4 0.00155 -0.00030 0.00281
P5 -0.00108 0.00063 0.00519
P6 -0.09467 -0.02872 -0.10109
P7 -0.00135 0.01165 0.00488
P8 0.00198 0.00182 0.00862
P9 -0.00032 -0.00016 0.00719
P10 -0.00300 0.00241 -0.00920
P11 -0.00085 0.00058 -0.00167
P12 0.00185 0.00063 0.00340
O1 -0.00186 0.00015 -0.00198
O2 -0.00362 0.00467 0.00609
O3 -0.05182 0.01095 -0.00981
O4 0.00090 0.00123 -0.00133
O5 -0.00041 -0.00031 -0.00091
O6 0.00098 0.00055 0.00237
O7 0.00059 0.00248 0.00135
O8 -0.00051 -0.00052 -0.00183
O9 -0.00047 0.00139 -0.00136
O10 0.00043 0.00030 0.00186
O11 -0.00365 0.00225 -0.00351
O12 -0.00042 -0.00111 -0.00137
O13 -0.00194 0.00010 -0.00161
O14 -0.01980 -0.01408 0.00908
O15 0.00436 -0.00504 0.00330
O16 -0.00002 -0.00306 -0.00341
O17 -0.00007 -0.00108 -0.00233
O18 0.12652 0.02476 0.10486
O19 -0.00396 -0.00256 0.00044
O20 0.00032 -0.00045 -0.00277
O21 0.00037 0.00177 -0.00347
O22 0.04065 0.00332 0.00416
O23 -0.00128 -0.00374 -0.00223
O24 -0.00196 -0.00156 -0.00470
O25 -0.00214 0.00164 -0.00424
O26 -0.00057 -0.00245 0.00103
O27 -0.00006 0.00033 0.00084
O28 0.00080 -0.00020 -0.00234
O29 0.00059 0.00106 -0.00322
O30 0.00072 0.00026 0.00206
O31 -0.00035 -0.00420 -0.00039
O32 -0.00119 -0.00006 -0.00149
O33 0.00123 0.00038 -0.00394
O34 -0.00006 0.00237 0.00413
O35 -0.00024 -0.00102 0.00113
O36 0.00025 0.00066 -0.00105

O19 moved by 0.01500 -0.00001 0.00000; energy -94700.669800
K1 -0.00063 -0.00034 -0.00032
K2 -0.00062 -0.00165 0.00056
K3 0.00030 0.00061 0.00170
K4 -0.00018 0.00039 -0.00006
Tl1 0.00130 -0.00013 0.00101
Tl2 -0.00014 -0.00056 -0.00056
Tl3 -0.00082 0.00028 -0.00051
Tl4 0.00129 -0.00462 -0.00144
Rb1 0.00016 -0.00032 0.00053
Rb2 0.00235 0.00053 -0.00005
Rb3 0.00580 -0.00188 0.00369
Rb4 0.00043 0.00023 -0.00063
P1 0.00171 0.00043 -0.00146
P2 -0.00056 -0.00211 -0.00106
P3 0.23786 0.26689 -0.00520
P4 0.00116 -0.00008 0.00089
P5 -0.00108 0.00133 -0.00024
P6 -0.01667 0.01799 -0.02750
P7 -0.00529 0.00812 0.00220
P8 0.00068 0.00027 0.00023
P9 -0.00074 0.00193 -0.00243
P10 -0.00427 -0.00048 0.00006
P11 0.00157 0.00118 0.00015
P12 0.00153 -0.00012 -0.00020
O1 -0.00134 -0.00028 -0.00020
O2 -0.01099 -0.00525 -0.00301
O3 0.04883 0.02565 0.02427
O4 0.00051 0.00105 0.00055
O5 -0.00061 -0.00050 0.00034
O6 -0.00166 0.00039 0.00103
O7 0.00030 0.00003 -0.00018
O8 -0.00030 0.00021 -0.00082
O9 -0.00127 0.00118 0.00170
O10 0.00118 0.00030 -0.00013
O11 -0.01309 0.01456 -0.00184
O12 -0.00078 -0.00044 -0.00048
O13 -0.00095 -0.00049 0.00041
O14 0.00500 -0.00634 0.00190
O15 0.00475 -0.00038 0.00087
O16 -0.00019 -0.00102 -0.00034
O17 -0.00070 -0.00197 0.00081
O18 0.00875 -0.00244 0.00325
O19 -0.26775 -0.30577 -0.00306
O20 0.00120 0.00037 -0.00043
O21 0.00178 -0.00061 0.00042
O22 0.00101 -0.00187 0.00565
O23 0.00252 -0.00298 -0.00151
O24 -0.00071 -0.00050 0.00007
O25 0.00009 0.00017 -0.00013
O26 -0.00053 -0.00210 -0.00093
O27 -0.00173 0.00122 -0.00060
O28 0.00029 0.00082 0.00084
O29 -0.00048 -0.00007 0.00010
O30 0.00137 0.00133 -0.00061
O31 -0.00085 -0.00284 -0.00079
O32 -0.00020 -0.00020 -0.00019
O33 0.00118 0.00047 0.00201
O34 0.00148 0.00050 0.00030
O35 -0.00011 -0.00012 0.00110
O36 -0.00121 0.00002 0.00021

O19 moved by -0.01500 0.00001 0.00000; energy -94700.669799
K1 0.00142 0.00071 0.00066
K2 0.00071 0.00144 -0.00062
K3 0.00045 -0.00055 -0.00260
K4 0.00053 0.00080 -0.00010
Tl1 -0.00072 0.00111 -0.00081
Tl2 -0.00109 -0.00020 0.00114
Tl3 0.00016 -0.00080 0.00144
Tl4 -0.00151 0.00482 0.00096
Rb1 0.00016 0.00009 0.00047
Rb2 -0.00169 -0.00027 0.00051
Rb3 -0.00520 0.00136 -0.00362
Rb4 -0.00024 0.00012 -0.00032
P1 0.00049 0.00015 0.00101
P2 -0.00124 0.00016 0.00226
P3 -0.23941 -0.27964 0.00230
P4 0.00177 0.00084 0.00169
P5 -0.00098 -0.00008 0.00070
P6 0.01432 -0.01962 0.02680
P7 0.00674 -0.00731 -0.00493
P8 0.00277 -0.00080 0.00162
P9 -0.00137 -0.00208 0.00531
P10 0.00153 0.00196 -0.00126
P11 -0.00160 0.00240 -0.00085
P12 0.00163 0.00132 0.00010
O1 -0.00112 -0.00068 -0.00052
O2 0.01129 0.00666 0.00551
O3 -0.04674 -0.02888 -0.02195
O4 0.00076 0.00041 -0.00064
O5 0.00038 -0.00021 0.00031
O6 0.00271 -0.00031 -0.00005
O7 -0.00006 0.00157 0.00084
O8 -0.00089 -0.00033 -0.00069
O9 -0.00021 -0.00033 -0.00063
O10 0.00168 0.00014 -0.00099
O11 0.01200 -0.01497 0.00147
O12 -0.00091 -0.00072 -0.00092
O13 -0.00151 -0.00023 -0.00026
O14 -0.00634 0.00893 0.00104
O15 -0.00152 0.00074 0.00047
O16 -0.00038 -0.00041 -0.00041
O17 0.00067 -0.00001 -0.00107
O18 -0.01008 0.00328 -0.00248
O19 0.26968 0.31956 0.00258
O20 0.00008 0.00029 -0.00067
O21 -0.00046 0.00152 -0.00141
O22 0.00130 0.00145 -0.00806
O23 -0.00389 0.00085 0.00125
O24 -0.00131 0.00053 0.00003
O25 -0.00156 0.00151 -0.00211
O26 -0.00089 -0.00308 -0.00092
O27 0.00039 -0.00104 -0.00020
O28 0.00084 0.00051 -0.00111
O29 0.00030 0.00032 -0.00079
O30 -0.00091 -0.00150 0.00072
O31 0.00094 0.00031 0.00111
O32 -0.00082 -0.00062 -0.00031
O33 0.00061 0.00007 -0.00363
O34 -0.00064 0.00087 0.00096
O35 -0.00081 -0.00153 0.00137
O36 -0.00025 -0.00060 0.00028

O19 moved by 0.00076 0.01498 0.00000; energy -94700.666751
K1 0.00052 -0.00002 -0.00089
K2 -0.00147 -0.00477 0.00071
K3 0.00066 0.00394 -0.00056
K4 -0.00031 -0.00038 -0.00113
Tl1 0.00241 -0.00344 0.00338
Tl2 -0.00097 0.00063 -0.00151
Tl3 -0.00054 0.00060 0.00013
Tl4 -0.00113 -0.00246 -0.00026
Rb1 0.00040 -0.00134 0.00044
Rb2 0.00055 0.00396 0.00074
Rb3 -0.00276 0.00480 -0.00040
Rb4 0.00035 -0.00203 0.00040
P1 0.00187 -0.00049 -0.00564
P2 -0.00404 -0.03296 -0.00519
P3 0.26651 0.56342 -0.01607
P4 0.00061 -0.00291 0.00087
P5 -0.00105 -0.00045 0.00282
P6 -0.00363 0.02217 -0.01102
P7 0.00279 -0.00005 -0.00067
P8 0.00144 0.00184 0.00000
P9 -0.00068 0.00569 -0.00324
P10 -0.00635 -0.00583 0.00243
P11 0.00629 -0.00937 0.00478
P12 0.00103 0.00092 -0.00075
O1 -0.00081 -0.00032 0.00075
O2 0.01132 0.06185 0.03054
O3 0.02121 -0.00821 0.01251
O4 0.00035 0.00296 0.00235
O5 -0.00101 0.00070 -0.00015
O6 0.00514 0.00649 0.00228
O7 -0.00063 0.00468 -0.00121
O8 0.00025 0.00088 -0.00123
O9 -0.00243 0.00414 0.00517
O10 -0.00075 0.00655 0.00504
O11 0.02048 0.02968 -0.01367
O12 -0.00072 0.00033 -0.00043
O13 -0.00163 0.00052 -0.00066
O14 -0.00691 -0.00466 -0.00251
O15 0.00210 0.00165 -0.00093
O16 -0.00019 -0.00165 -0.00129
O17 -0.00117 -0.00369 0.00063
O18 0.00267 -0.00404 0.00258
O19 -0.31007 -0.65080 -0.00371
O20 0.00095 -0.00042 -0.00033
O21 0.00208 0.00066 -0.00227
O22 0.00085 -0.00425 0.00128
O23 -0.00265 -0.00190 0.00023
O24 -0.00101 -0.00123 0.00040
O25 0.00057 -0.00091 0.00062
O26 -0.00084 0.00253 0.00005
O27 -0.00593 0.00888 -0.00454
O28 0.00037 -0.00040 0.00076
O29 -0.00048 0.00037 0.00120
O30 0.00317 0.00325 -0.00298
O31 -0.00193 -0.00036 -0.00089
O32 -0.00016 -0.00021 -0.00002
O33 0.00202 -0.00271 0.00339
O34 0.00187 0.00157 -0.00099
O35 0.00233 0.00669 -0.00158
O36 -0.00099 -0.00010 0.00019

O19 moved by -0.00076 -0.01498 0.00000; energy -94700.666504
K1 0.00025 0.00035 0.00121
K2 0.00159 0.00456 -0.00076
K3 0.00009 -0.00390 -0.00029
K4 0.00065 0.00159 0.00096
Tl1 -0.00188 0.00443 -0.00324
Tl2 -0.00024 -0.00143 0.00211
Tl3 -0.00013 -0.00111 0.00077
Tl4 0.00090 0.00313 -0.00001
Rb1 -0.00008 0.00112 0.00057
Rb2 0.00010 -0.00371 -0.00028
Rb3 0.00269 -0.00506 0.00022
Rb4 -0.00014 0.00241 -0.00135
P1 0.00035 0.00111 0.00514
P2 0.00240 0.03149 0.00645
P3 -0.29935 -0.61235 0.01365
P4 0.00233 0.00367 0.00171
P5 -0.00100 0.00166 -0.00235
P6 0.00118 -0.02338 0.00989
P7 -0.00137 0.00106 -0.00203
P8 0.00202 -0.00239 0.00184
P9 -0.00145 -0.00585 0.00618
P10 0.00354 0.00739 -0.00363
P11 -0.00647 0.01292 -0.00547
P12 0.00212 0.00031 0.00061
O1 -0.00164 -0.00065 -0.00144
O2 -0.01144 -0.06270 -0.02936
O3 -0.01724 0.00645 -0.00940
O4 0.00092 -0.00151 -0.00243
O5 0.00080 -0.00139 0.00081
O6 -0.00425 -0.00649 -0.00132
O7 0.00092 -0.00301 0.00188
O8 -0.00144 -0.00099 -0.00028
O9 0.00093 -0.00329 -0.00406
O10 0.00366 -0.00625 -0.00631
O11 -0.02265 -0.03087 0.01389
O12 -0.00098 -0.00149 -0.00097
O13 -0.00085 -0.00122 0.00080
O14 0.00561 0.00706 0.00543
O15 0.00118 -0.00133 0.00229
O16 -0.00038 0.00024 0.00054
O17 0.00115 0.00173 -0.00091
O18 -0.00395 0.00481 -0.00173
O19 0.34359 0.70122 0.00301
O20 0.00033 0.00109 -0.00077
O21 -0.00080 0.00031 0.00124
O22 0.00142 0.00380 -0.00356
O23 0.00127 -0.00032 -0.00049
O24 -0.00102 0.00128 -0.00030
O25 -0.00203 0.00260 -0.00288
O26 -0.00055 -0.00774 -0.00191
O27 0.00466 -0.00881 0.00379
O28 0.00077 0.00172 -0.00104
O29 0.00028 -0.00015 -0.00187
O30 -0.00267 -0.00342 0.00307
O31 0.00200 -0.00225 0.00121
O32 -0.00085 -0.00062 -0.00047
O33 -0.00021 0.00321 -0.00503
O34 -0.00100 -0.00023 0.00224
O35 -0.00319 -0.00831 0.00404
O36 -0.00046 -0.00050 0.00032

O19 moved by 0.00145 0.00109 0.01489; energy -94700.671020
K1 0.00059 -0.00075 -0.00036
K2 0.00093 0.00042 0.00154
K3 0.00307 -0.00064 -0.00448
K4 -0.00005 0.00042 -0.00044
Tl1 -0.00104 0.00229 -0.00205
Tl2 -0.00089 -0.00101 -0.00264
Tl3 -0.00049 0.00027 -0.00172
Tl4 -0.00018 0.00158 0.00376
Rb1 0.00029 -0.00016 -0.00043
Rb2 0.00015 0.00111 0.00410
Rb3 0.00278 -0.00125 0.00456
Rb4 -0.00013 0.00049 -0.00055
P1 0.00097 0.00107 -0.00361
P2 -0.00437 -0.01875 -0.00037
P3 0.04242 0.05580 0.09425
P4 0.00121 0.00039 -0.00147
P5 -0.00099 0.00075 -0.00300
P6 -0.00968 0.00520 -0.00487
P7 -0.00031 0.00356 0.00779
P8 0.00193 -0.00074 -0.00389
P9 -0.00235 0.00021 -0.00524
P10 -0.00077 0.00162 0.00155
P11 0.00253 0.00010 0.00499
P12 0.00112 -0.00009 -0.00460
O1 -0.00044 -0.00096 0.00155
O2 0.00715 0.05443 0.01040
O3 0.02219 0.01148 -0.00839
O4 0.00056 0.00113 0.00156
O5 0.00036 -0.00055 0.00127
O6 0.00363 0.00377 0.00031
O7 -0.00042 0.00124 -0.00179
O8 -0.00053 0.00032 0.00075
O9 -0.00138 0.00021 0.00270
O10 0.00075 0.00377 0.00242
O11 -0.01757 -0.03879 -0.00454
O12 -0.00121 -0.00034 0.00070
O13 -0.00064 -0.00077 0.00169
O14 0.00328 -0.00401 -0.00182
O15 0.00157 -0.00019 -0.00153
O16 -0.00045 0.00036 0.00162
O17 0.00041 -0.00112 0.00264
O18 0.00044 -0.00030 0.00012
O19 -0.05347 -0.08413 -0.09490
O20 0.00078 0.00054 0.00116
O21 0.00009 -0.00042 0.00109
O22 0.00398 -0.00049 0.00184
O23 -0.00151 0.00022 -0.00332
O24 -0.00194 0.00085 0.00285
O25 0.00070 0.00009 0.00138
O26 -0.00111 -0.00302 -0.00235
O27 -0.00327 0.00520 -0.00531
O28 0.00028 0.00205 0.00255
O29 -0.00043 0.00008 0.00123
O30 0.00018 -0.00116 -0.00216
O31 -0.00127 -0.00234 -0.00196
O32 -0.00010 -0.00038 0.00112
O33 0.00214 0.00064 0.00285
O34 0.00060 0.00003 0.00011
O35 0.00065 0.00137 -0.00131
O36 -0.00081 -0.00070 0.00262

O19 moved by -0.00145 -0.00109 -0.01489; energy -94700.671038
K1 0.00018 0.00110 0.00068
K2 -0.00083 -0.00064 -0.00159
K3 -0.00228 0.00071 0.00357
K4 0.00040 0.00077 0.00028
Tl1 0.00161 -0.00130 0.00225
Tl2 -0.00033 0.00025 0.00323
Tl3 -0.00018 -0.00079 0.00264
Tl4 -0.00008 -0.00126 -0.00424
Rb1 0.00003 -0.00006 0.00144
Rb2 0.00064 -0.00080 -0.00409
Rb3 -0.00275 0.00094 -0.00475
Rb4 0.00034 -0.00014 -0.00040
P1 0.00124 -0.00050 0.00317
P2 0.00267 0.01692 0.00162
P3 -0.03928 -0.04985 -0.09612
P4 0.00173 0.00036 0.00405
P5 -0.00107 0.00048 0.00350
P6 0.00735 -0.00637 0.00366
P7 0.00174 -0.00268 -0.01049
P8 0.00152 0.00023 0.00575
P9 0.00020 -0.00035 0.00810
P10 -0.00202 -0.00012 -0.00277
P11 -0.00264 0.00345 -0.00570
P12 0.00204 0.00128 0.00451
O1 -0.00203 0.00001 -0.00227
O2 -0.00689 -0.05435 -0.00822
O3 -0.01845 -0.01364 0.01175
O4 0.00071 0.00034 -0.00165
O5 -0.00059 -0.00015 -0.00063
O6 -0.00266 -0.00371 0.00067
O7 0.00070 0.00041 0.00245
O8 -0.00066 -0.00043 -0.00227
O9 -0.00010 0.00064 -0.00163
O10 0.00213 -0.00337 -0.00360
O11 0.01601 0.03799 0.00413
O12 -0.00049 -0.00081 -0.00211
O13 -0.00183 0.00006 -0.00156
O14 -0.00458 0.00647 0.00481
O15 0.00168 0.00052 0.00288
O16 -0.00012 -0.00180 -0.00239
O17 -0.00043 -0.00086 -0.00290
O18 -0.00168 0.00107 0.00076
O19 0.04990 0.07928 0.09368
O20 0.00050 0.00011 -0.00226
O21 0.00122 0.00136 -0.00212
O22 -0.00179 0.00001 -0.00416
O23 0.00012 -0.00239 0.00305
O24 -0.00008 -0.00083 -0.00275
O25 -0.00215 0.00158 -0.00363
O26 -0.00029 -0.00217 0.00051
O27 0.00197 -0.00511 0.00455
O28 0.00085 -0.00072 -0.00282
O29 0.00024 0.00017 -0.00192
O30 0.00030 0.00099 0.00228
O31 0.00135 -0.00021 0.00228
O32 -0.00092 -0.00043 -0.00163
O33 -0.00031 -0.00010 -0.00445
O34 0.00026 0.00133 0.00116
O35 -0.00155 -0.00300 0.00378
O36 -0.00065 0.00012 -0.00213

O20 moved by 0.01500 -0.00001 0.00000; energy -94700.666074
K1 0.00241 -0.00046 0.00095
K2 0.00034 -0.00028 -0.00058
K3 0.00300 0.00062 -0.00086
K4 0.00077 0.00091 -0.00034
Tl1 -0.00148 0.00020 -0.00031
Tl2 -0.01097 -0.00028 -0.00036
Tl3 0.00211 -0.00694 -0.00214
Tl4 -0.00075 0.00054 -0.00095
Rb1 -0.00018 -0.00160 0.00183
Rb2 -0.00072 0.00160 0.00168
Rb3 -0.00003 -0.00023 -0.00136
Rb4 -0.00032 -0.00005 -0.00092
P1 -0.00162 -0.00135 0.00134
P2 -0.00050 -0.00115 -0.00210
P3 -0.00051 0.00039 -0.00202
P4 0.00258 0.00119 0.00238
P5 0.01946 -0.01282 -0.01675
P6 0.00113 -0.00062 -0.00427
P7 0.00068 -0.00010 -0.00250
P8 0.64928 0.08787 -0.02036
P9 -0.03484 0.00404 -0.00403
P10 -0.00012 0.00054 -0.00259
P11 -0.00071 0.00150 -0.00186
P12 0.00009 0.00560 0.00164
O1 -0.00004 -0.00117 -0.00033
O2 0.00033 0.00088 0.00160
O3 0.00198 -0.00134 0.00251
O4 0.00113 0.00153 -0.00101
O5 -0.00171 0.00467 0.00343
O6 0.00043 -0.00010 0.00114
O7 0.00044 0.00121 0.00075
O8 -0.00122 -0.00087 -0.00182
O9 -0.00022 0.00154 -0.00038
O10 0.00323 -0.00096 0.00234
O11 -0.00048 -0.00076 0.00001
O12 -0.00201 -0.00108 -0.00098
O13 -0.00859 -0.00270 -0.00296
O14 -0.00097 0.00182 0.00261
O15 0.00157 0.00009 0.00142
O16 0.01534 0.02756 0.01451
O17 0.01053 0.00249 -0.00086
O18 -0.00209 -0.00012 0.00091
O19 0.00016 -0.00032 -0.00025
O20 -0.75408 -0.09270 0.01324
O21 -0.00283 0.00086 0.00369
O22 0.00073 0.00037 0.00142
O23 -0.00133 -0.00092 0.00016
O24 0.04152 0.00488 -0.01633
O25 0.05897 -0.01405 0.02541
O26 -0.00084 -0.00179 0.00015
O27 -0.00028 -0.00023 0.00080
O28 0.00614 -0.00405 -0.00316
O29 0.00089 0.00213 -0.00144
O30 -0.00054 -0.00040 0.00065
O31 0.00037 -0.00103 0.00059
O32 -0.00131 -0.00180 -0.00147
O33 0.00634 -0.00280 0.00383
O34 -0.00127 0.00210 0.00309
O35 -0.00032 -0.00086 0.00200
O36 0.00085 -0.00118 -0.00086

O20 moved by -0.01500 0.00001 0.00000; energy -94700.665687
K1 -0.00166 0.00079 -0.00058
K2 -0.00023 0.00009 0.00052
K3 -0.00218 -0.00055 -0.00015
K4 -0.00043 0.00029 0.00017
Tl1 0.00204 0.00082 0.00049
Tl2 0.00992 -0.00048 0.00098
Tl3 -0.00266 0.00643 0.00306
Tl4 0.00051 -0.00022 0.00053
Rb1 0.00049 0.00140 -0.00082
Rb2 0.00134 -0.00139 -0.00119
Rb3 -0.00006 -0.00005 0.00116
Rb4 0.00054 0.00042 -0.00003
P1 0.00386 0.00194 -0.00181
P2 -0.00119 -0.00049 0.00330
P3 0.00121 0.00100 -0.00084
P4 0.00047 -0.00044 0.00022
P5 -0.02171 0.01398 0.01727
P6 -0.00342 -0.00077 0.00333
P7 0.00078 0.00097 -0.00021
P8 -0.71749 -0.10114 0.02448
P9 0.03286 -0.00426 0.00694
P10 -0.00266 0.00100 0.00140
P11 0.00057 0.00210 0.00115
P12 0.00307 -0.00451 -0.00181
O1 -0.00244 0.00022 -0.00039
O2 -0.00017 -0.00015 0.00063
O3 0.00176 -0.00079 0.00048
O4 0.00011 -0.00009 0.00093
O5 0.00151 -0.00540 -0.00280
O6 0.00052 0.00013 -0.00015
O7 -0.00017 0.00042 -0.00008
O8 -0.00002 0.00073 0.00030
O9 -0.00127 -0.00071 0.00146
O10 -0.00035 0.00130 -0.00345
O11 -0.00104 0.00022 -0.00038
O12 0.00028 -0.00005 -0.00043
O13 0.00610 0.00205 0.00310
O14 -0.00029 0.00068 0.00038
O15 0.00166 0.00024 -0.00007
O16 -0.01607 -0.02949 -0.01543
O17 -0.01056 -0.00447 0.00057
O18 0.00080 0.00093 -0.00009
O19 -0.00097 -0.00089 -0.00038
O20 0.82904 0.10626 -0.01623
O21 0.00417 0.00012 -0.00469
O22 0.00150 -0.00078 -0.00375
O23 -0.00005 -0.00124 -0.00042
O24 -0.04436 -0.00496 0.01700
O25 -0.06167 0.01615 -0.02843
O26 -0.00055 -0.00343 -0.00202
O27 -0.00100 0.00033 -0.00154
O28 -0.00502 0.00547 0.00292
O29 -0.00110 -0.00188 0.00076
O30 0.00102 0.00021 -0.00053
O31 -0.00029 -0.00152 -0.00026
O32 0.00030 0.00101 0.00098
O33 -0.00460 0.00340 -0.00556
O34 0.00215 -0.00076 -0.00186
O35 -0.00059 -0.00080 0.00047
O36 -0.00237 0.00061 0.00138

O20 moved by 0.00076 0.01498 0.00000; energy -94700.670929
K1 0.00026 0.00048 0.00277
K2 0.00030 -0.00077 -0.00096
K3 0.00115 0.00352 -0.00184
K4 0.00038 -0.00106 0.00042
Tl1 -0.00073 -0.00002 -0.00162
Tl2 -0.00224 0.00257 0.00034
Tl3 -0.00069 0.00374 0.00123
Tl4 -0.00018 -0.00025 -0.00020
Rb1 -0.00011 -0.00345 0.00210
Rb2 0.00058 0.00119 0.00002
Rb3 -0.00027 0.00089 -0.00062
Rb4 -0.00041 -0.00167 -0.00088
P1 0.00060 -0.00675 0.00072
P2 -0.00110 -0.00043 0.00187
P3 -0.00044 0.00255 -0.00238
P4 0.00756 -0.01343 0.00432
P5 0.00676 -0.01611 -0.02349
P6 -0.00071 0.00097 -0.00401
P7 0.00033 -0.00038 -0.00230
P8 0.11965 0.10520 -0.00235
P9 0.00346 0.00089 0.00210
P10 0.00005 -0.00130 -0.00408
P11 0.00029 0.00017 -0.00188
P12 0.00217 0.00059 0.00318
O1 -0.00211 0.00112 -0.00170
O2 0.00027 -0.00043 0.00089
O3 0.00263 -0.00204 0.00299
O4 0.00094 0.00855 0.00045
O5 0.00040 0.00614 0.00367
O6 0.00044 0.00010 0.00017
O7 0.00042 0.00147 0.00072
O8 -0.00229 0.00130 -0.00131
O9 -0.00070 0.00360 -0.00032
O10 0.00168 0.00041 -0.00151
O11 -0.00069 -0.00148 0.00069
O12 -0.00266 0.00466 -0.00233
O13 -0.00538 0.01094 0.00121
O14 -0.00067 0.00118 0.00219
O15 0.00167 0.00026 0.00168
O16 0.04024 0.02620 0.01777
O17 -0.00215 -0.00475 0.00002
O18 -0.00096 -0.00059 0.00132
O19 -0.00033 -0.00136 -0.00004
O20 -0.13949 -0.11176 0.00288
O21 -0.00010 -0.00009 0.00597
O22 0.00198 -0.00240 0.00068
O23 -0.00076 -0.00110 -0.00011
O24 -0.00069 -0.01968 0.00166
O25 -0.02553 -0.00545 -0.01171
O26 -0.00102 -0.00020 0.00091
O27 -0.00087 0.00042 -0.00056
O28 0.00042 -0.00067 -0.00052
O29 0.00139 0.00370 -0.00215
O30 -0.00066 0.00027 0.00088
O31 0.00020 -0.00065 0.00043
O32 -0.00184 0.00038 -0.00165
O33 0.00001 0.00043 -0.00179
O34 -0.00224 0.00385 0.00485
O35 -0.00047 0.00004 0.00204
O36 0.00219 0.00049 -0.00087

O20 moved by -0.00076 -0.01498 0.00000; energy -94700.670929
K1 0.00053 -0.00015 -0.00243
K2 -0.00020 0.00057 0.00091
K3 -0.00036 -0.00347 0.00090
K4 -0.00002 0.00227 -0.00057
Tl1 0.00128 0.00100 0.00179
Tl2 0.00094 -0.00332 0.00024
Tl3 0.00005 -0.00383 -0.00012
Tl4 -0.00008 0.00059 -0.00024
Rb1 0.00044 0.00321 -0.00109
Rb2 0.00004 -0.00092 0.00051
Rb3 0.00019 -0.00119 0.00040
Rb4 0.00060 0.00201 -0.00009
P1 0.00156 0.00735 -0.00111
P2 -0.00063 -0.00122 -0.00057
P3 0.00111 -0.00114 -0.00046
P4 -0.00468 0.01416 -0.00175
P5 -0.00881 0.01728 0.02399
P6 -0.00158 -0.00231 0.00301
P7 0.00112 0.00125 -0.00044
P8 -0.11386 -0.10309 0.00411
P9 -0.00592 -0.00101 0.00073
P10 -0.00278 0.00281 0.00279
P11 -0.00039 0.00341 0.00116
P12 0.00099 0.00073 -0.00322
O1 -0.00034 -0.00210 0.00097
O2 -0.00011 0.00114 0.00132
O3 0.00113 -0.00010 0.00001
O4 0.00035 -0.00708 -0.00057
O5 -0.00063 -0.00685 -0.00302
O6 0.00053 -0.00006 0.00079
O7 -0.00016 0.00016 -0.00005
O8 0.00112 -0.00138 -0.00020
O9 -0.00077 -0.00276 0.00136
O10 0.00121 -0.00001 0.00031
O11 -0.00082 0.00094 -0.00107
O12 0.00097 -0.00583 0.00094
O13 0.00290 -0.01186 -0.00118
O14 -0.00060 0.00131 0.00080
O15 0.00157 0.00007 -0.00029
O16 -0.04192 -0.02823 -0.01889
O17 0.00219 0.00281 -0.00027
O18 -0.00035 0.00138 -0.00049
O19 -0.00047 0.00013 -0.00058
O20 0.13896 0.11031 -0.00361
O21 0.00140 0.00107 -0.00699
O22 0.00028 0.00192 -0.00300
O23 -0.00062 -0.00108 -0.00013
O24 -0.00097 0.01981 -0.00158
O25 0.02447 0.00689 0.00952
O26 -0.00038 -0.00498 -0.00274
O27 -0.00043 -0.00031 -0.00022
O28 0.00078 0.00190 0.00020
O29 -0.00155 -0.00344 0.00143
O30 0.00111 -0.00046 -0.00074
O31 -0.00011 -0.00191 -0.00009
O32 0.00081 -0.00123 0.00112
O33 0.00184 0.00006 0.00020
O34 0.00304 -0.00245 -0.00351
O35 -0.00044 -0.00170 0.00043
O36 -0.00359 -0.00109 0.00133

O20 moved by 0.00145 0.00109 0.01489; energy -94700.671039
K1 0.00072 0.00262 -0.00348
K2 0.00019 -0.00051 -0.00125
K3 0.00052 -0.00022 0.00475
K4 0.00014 0.00131 -0.00020
Tl1 -0.00008 -0.00069 -0.00029
Tl2 0.00269 0.00007 0.00537
Tl3 -0.00053 0.00076 0.00561
Tl4 -0.00024 0.00079 -0.00168
Rb1 0.00018 -0.00044 0.00187
Rb2 0.00090 -0.00133 -0.00120
Rb3 -0.00044 -0.00024 -0.00224
Rb4 -0.00021 0.00000 -0.00102
P1 0.00118 0.00088 0.00240
P2 -0.00065 -0.00112 -0.00336
P3 -0.00020 0.00057 -0.00672
P4 0.00394 -0.00291 0.01016
P5 0.00016 -0.01178 -0.00359
P6 -0.00175 -0.00197 -0.00678
P7 0.00055 0.00063 -0.00583
P8 0.04461 0.01656 0.09605
P9 -0.01769 0.00423 0.00057
P10 -0.00087 0.00068 -0.00332
P11 -0.00054 0.00209 -0.00319
P12 0.00203 0.00405 0.00488
O1 -0.00184 -0.00073 -0.00171
O2 -0.00021 0.00133 0.00337
O3 0.00310 -0.00174 0.00412
O4 0.00085 0.00179 -0.00280
O5 0.00041 0.00270 0.00038
O6 0.00066 -0.00016 0.00177
O7 0.00027 0.00093 0.00173
O8 -0.00162 -0.00105 -0.00313
O9 -0.00084 0.00104 -0.00002
O10 0.00094 -0.00079 0.00175
O11 -0.00115 -0.00028 0.00261
O12 -0.00048 -0.00210 -0.00384
O13 -0.00447 0.00640 -0.00331
O14 -0.00074 0.00293 0.00406
O15 0.00231 -0.00029 0.00250
O16 0.01879 0.01394 -0.01033
O17 0.00357 0.00118 -0.00190
O18 -0.00020 0.00100 0.00263
O19 -0.00022 -0.00043 0.00139
O20 -0.07093 -0.01517 -0.09563
O21 0.00185 0.00436 0.00164
O22 0.00113 0.00064 0.00158
O23 -0.00043 -0.00240 0.00255
O24 -0.04222 -0.00210 -0.00353
O25 0.05152 -0.01252 0.00670
O26 -0.00083 -0.00205 0.00053
O27 0.00007 -0.00044 0.00143
O28 0.00394 -0.00411 -0.00510
O29 -0.00005 -0.00128 -0.00272
O30 -0.00022 0.00001 0.00131
O31 0.00029 -0.00138 0.00132
O32 -0.00147 -0.00113 -0.00232
O33 0.00367 -0.00205 0.00190
O34 -0.00078 0.00174 0.00281
O35 -0.00050 -0.00121 0.00271
O36 0.00118 -0.00060 -0.00201

O20 moved by -0.00145 -0.00109 -0.01489; energy -94700.671055
K1 0.00008 -0.00226 0.00380
K2 -0.00008 0.00031 0.00119
K3 0.00046 0.00041 -0.00629
K4 0.00021 -0.00011 0.00003
Tl1 0.00062 0.00170 0.00045
Tl2 -0.00393 -0.00086 -0.00482
Tl3 -0.00012 -0.00124 -0.00469
Tl4 -0.00001 -0.00047 0.00125
Rb1 0.00014 0.00021 -0.00085
Rb2 -0.00028 0.00158 0.00173
Rb3 0.00036 -0.00005 0.00204
Rb4 0.00041 0.00036 0.00007
P1 0.00101 -0.00031 -0.00283
P2 -0.00108 -0.00052 0.00465
P3 0.00088 0.00084 0.00391
P4 -0.00099 0.00365 -0.00758
P5 -0.00203 0.01295 0.00380
P6 -0.00054 0.00058 0.00580
P7 0.00091 0.00022 0.00312
P8 -0.03587 -0.01631 -0.09370
P9 0.01534 -0.00436 0.00232
P10 -0.00188 0.00084 0.00211
P11 0.00043 0.00151 0.00248
P12 0.00111 -0.00283 -0.00499
O1 -0.00062 -0.00023 0.00100
O2 0.00037 -0.00062 -0.00116
O3 0.00065 -0.00039 -0.00113
O4 0.00042 -0.00032 0.00271
O5 -0.00064 -0.00336 0.00032
O6 0.00031 0.00019 -0.00080
O7 -0.00001 0.00069 -0.00107
O8 0.00043 0.00094 0.00161
O9 -0.00064 -0.00020 0.00108
O10 0.00195 0.00117 -0.00295
O11 -0.00035 -0.00027 -0.00301
O12 -0.00123 0.00095 0.00243
O13 0.00196 -0.00715 0.00346
O14 -0.00052 -0.00042 -0.00108
O15 0.00091 0.00063 -0.00115
O16 -0.01936 -0.01535 0.00994
O17 -0.00354 -0.00315 0.00163
O18 -0.00110 -0.00020 -0.00180
O19 -0.00058 -0.00079 -0.00203
O20 0.06754 0.01458 0.09452
O21 -0.00061 -0.00348 -0.00262
O22 0.00113 -0.00106 -0.00390
O23 -0.00095 0.00025 -0.00282
O24 0.03988 0.00217 0.00363
O25 -0.05344 0.01449 -0.00894
O26 -0.00057 -0.00316 -0.00239
O27 -0.00136 0.00054 -0.00220
O28 -0.00281 0.00545 0.00484
O29 -0.00012 0.00155 0.00202
O30 0.00069 -0.00020 -0.00119
O31 -0.00020 -0.00117 -0.00100
O32 0.00046 0.00030 0.00182
O33 -0.00184 0.00258 -0.00354
O34 0.00162 -0.00038 -0.00154
O35 -0.00041 -0.00045 -0.00024
O36 -0.00264 0.00001 0.00251

O21 moved by 0.01500 -0.00001 0.00000; energy -94700.671110
K1 0.00079 -0.00012 0.00015
K2 0.00226 0.00036 0.00023
K3 0.00321 0.00033 -0.00037
K4 0.00039 -0.00053 -0.00064
Tl1 -0.00793 0.00040 0.00010
Tl2 -0.00179 -0.00114 0.00027
Tl3 -0.00001 -0.00012 0.00035
Tl4 -0.00067 0.00011 -0.00031
Rb1 -0.00009 -0.00040 0.00168
Rb2 0.00011 0.00019 0.00043
Rb3 0.00428 -0.00368 0.00434
Rb4 -0.00003 0.00045 -0.00065
P1 -0.00014 0.00183 0.00191
P2 -0.00192 0.00021 0.00100
P3 -0.00014 -0.00258 0.00362
P4 -0.00464 0.01256 -0.01193
P5 0.08664 0.03560 -0.04152
P6 0.00028 -0.00115 0.00044
P7 0.00140 0.00050 -0.00130
P8 0.00975 0.01055 0.00382
P9 -0.00422 0.00304 0.00219
P10 -0.00149 0.00050 -0.00079
P11 -0.00163 0.00068 -0.00180
P12 0.00024 0.00161 0.00013
O1 0.00000 -0.00102 -0.00017
O2 0.00054 -0.00009 -0.00059
O3 0.00102 -0.00027 0.00037
O4 0.00061 -0.00475 -0.00050
O5 -0.01119 0.02058 -0.01545
O6 0.00089 -0.00002 0.00012
O7 0.00060 0.00192 0.00175
O8 0.00478 -0.00123 0.00082
O9 0.00043 0.00043 0.00001
O10 0.00192 -0.00003 -0.00089
O11 0.00411 0.00113 -0.00469
O12 -0.00205 -0.00170 0.00488
O13 0.01801 -0.03273 0.04920
O14 -0.00086 0.00130 0.00136
O15 0.00132 0.00020 0.00060
O16 -0.00974 -0.00499 -0.02479
O17 0.00271 -0.00201 -0.00074
O18 -0.00151 0.00033 0.00077
O19 0.00072 0.00078 -0.00110
O20 -0.00288 -0.00026 0.00107
O21 -0.09476 -0.02658 0.03273
O22 0.00089 -0.00010 -0.00143
O23 -0.00151 -0.00091 -0.00045
O24 -0.00094 -0.00218 -0.00167
O25 -0.00038 -0.00180 -0.00259
O26 -0.00065 -0.00207 -0.00038
O27 0.00046 -0.00032 -0.00002
O28 0.00114 -0.00020 -0.00077
O29 -0.00023 0.00031 -0.00049
O30 0.00038 -0.00006 0.00004
O31 -0.00011 -0.00164 0.00018
O32 0.00000 -0.00030 -0.00059
O33 0.00163 -0.00046 -0.00065
O34 0.00024 0.00071 0.00069
O35 -0.00007 -0.00050 0.00192
O36 -0.00027 -0.00069 0.00001

O21 moved by -0.01500 0.00001 0.00000; energy -94700.671100
K1 -0.00002 0.00047 0.00020
K2 -0.00214 -0.00058 -0.00032
K3 -0.00229 -0.00007 -0.00054
K4 -0.00004 0.00170 0.00046
Tl1 0.00846 0.00067 0.00003
Tl2 0.00056 0.00038 0.00033
Tl3 -0.00065 -0.00040 0.00058
Tl4 0.00042 0.00020 -0.00012
Rb1 0.00040 0.00016 -0.00065
Rb2 0.00052 0.00005 0.00009
Rb3 -0.00444 0.00353 -0.00474
Rb4 0.00024 -0.00008 -0.00030
P1 0.00235 -0.00125 -0.00239
P2 0.00020 -0.00184 0.00030
P3 0.00085 0.00398 -0.00641
P4 0.00763 -0.01188 0.01463
P5 -0.08760 -0.03088 0.03711
P6 -0.00259 -0.00023 -0.00137
P7 0.00006 0.00035 -0.00141
P8 -0.00625 -0.01085 -0.00191
P9 0.00204 -0.00327 0.00067
P10 -0.00127 0.00103 -0.00040
P11 0.00153 0.00294 0.00109
P12 0.00290 -0.00041 -0.00025
O1 -0.00246 0.00006 -0.00054
O2 -0.00038 0.00079 0.00277
O3 0.00272 -0.00185 0.00260
O4 0.00064 0.00620 0.00042
O5 0.01119 -0.02153 0.01605
O6 0.00008 0.00005 0.00084
O7 -0.00034 -0.00031 -0.00111
O8 -0.00598 0.00111 -0.00232
O9 -0.00193 0.00039 0.00107
O10 0.00097 0.00040 -0.00032
O11 -0.00556 -0.00165 0.00423
O12 0.00032 0.00054 -0.00626
O13 -0.02027 0.03172 -0.04847
O14 -0.00041 0.00120 0.00161
O15 0.00191 0.00014 0.00074
O16 0.00935 0.00358 0.02409
O17 -0.00273 0.00007 0.00051
O18 0.00022 0.00048 0.00004
O19 -0.00152 -0.00199 0.00046
O20 0.00413 0.00089 -0.00217
O21 0.09420 0.02412 -0.02935
O22 0.00137 -0.00034 -0.00094
O23 0.00013 -0.00123 0.00018
O24 -0.00108 0.00218 0.00174
O25 -0.00105 0.00346 0.00039
O26 -0.00075 -0.00315 -0.00149
O27 -0.00175 0.00042 -0.00076
O28 0.00000 0.00154 0.00052
O29 0.00004 -0.00006 -0.00019
O30 0.00009 -0.00013 0.00007
O31 0.00019 -0.00091 0.00014
O32 -0.00101 -0.00051 0.00009
O33 0.00017 0.00100 -0.00098
O34 0.00061 0.00065 0.00057
O35 -0.00083 -0.00117 0.00055
O36 -0.00119 0.00011 0.00048

O21 moved by 0.00076 0.01498 0.00000; energy -94700.669217
K1 0.00028 0.00121 0.00053
K2 -0.00002 0.00387 -0.00080
K3 0.00108 0.00221 -0.00058
K4 -0.00028 -0.00435 -0.00170
Tl1 -0.00328 0.00520 -0.00270
Tl2 -0.00045 0.00162 -0.00003
Tl3 -0.00033 -0.00217 0.00062
Tl4 -0.00002 -0.00206 -0.00035
Rb1 -0.00055 -0.00014 0.00361
Rb2 0.00044 -0.00034 0.00077
Rb3 -0.00266 0.00397 -0.00332
Rb4 0.00016 -0.00034 0.00023
P1 0.00299 -0.00685 -0.00102
P2 -0.00053 0.00209 0.00128
P3 -0.00038 0.00243 0.00193
P4 0.00688 -0.00779 0.01146
P5 0.03423 0.32134 -0.29970
P6 -0.00184 -0.00195 0.00190
P7 0.00069 -0.00370 0.00125
P8 0.00309 0.00619 -0.01068
P9 0.00672 -0.00568 -0.00115
P10 -0.00136 -0.00101 0.00108
P11 -0.00035 0.00300 -0.00292
P12 0.00027 -0.00497 0.00029
O1 -0.00209 0.00180 -0.00127
O2 0.00031 -0.00180 -0.00071
O3 0.00221 -0.00099 0.00015
O4 -0.00119 0.00402 0.00024
O5 0.01510 0.02841 -0.04060
O6 0.00010 -0.00088 0.00063
O7 0.00046 -0.00079 0.00124
O8 -0.00340 0.00014 -0.00251
O9 -0.00229 0.00324 0.00083
O10 0.00168 -0.00087 -0.00112
O11 0.00178 -0.00270 -0.00143
O12 -0.00069 -0.00044 -0.00475
O13 -0.01427 0.00247 -0.02312
O14 -0.00053 0.00227 0.00093
O15 0.00071 0.00157 -0.00074
O16 -0.00560 -0.01957 0.01063
O17 -0.00137 -0.00184 0.00128
O18 -0.00013 0.00070 -0.00097
O19 -0.00141 -0.00031 -0.00116
O20 0.00081 -0.00032 0.00350
O21 -0.02901 -0.34429 0.35246
O22 0.00163 -0.00008 -0.00238
O23 -0.00054 0.00217 -0.00202
O24 -0.00190 -0.00141 0.00158
O25 -0.00500 0.00403 0.00644
O26 -0.00078 -0.00214 -0.00057
O27 -0.00025 -0.00076 0.00030
O28 -0.00051 0.00456 0.00221
O29 0.00033 0.00408 -0.00007
O30 0.00023 0.00041 -0.00048
O31 0.00042 0.00094 -0.00020
O32 0.00032 0.00214 -0.00080
O33 -0.00025 0.00259 -0.00039
O34 0.00040 0.00147 -0.00029
O35 0.00032 -0.00059 0.00316
O36 -0.00045 0.00101 -0.00003

O21 moved by -0.00076 -0.01498 0.00000; energy -94700.669161
K1 0.00050 -0.00085 -0.00019
K2 0.00020 -0.00419 0.00058
K3 0.00002 -0.00181 -0.00030
K4 0.00064 0.00556 0.00155
Tl1 0.00385 -0.00422 0.00287
Tl2 -0.00077 -0.00238 0.00063
Tl3 -0.00034 0.00166 0.00030
Tl4 -0.00023 0.00237 -0.00008
Rb1 0.00086 -0.00011 -0.00260
Rb2 0.00019 0.00058 -0.00025
Rb3 0.00244 -0.00418 0.00292
Rb4 0.00005 0.00069 -0.00118
P1 -0.00079 0.00741 0.00057
P2 -0.00120 -0.00373 0.00002
P3 0.00106 -0.00100 -0.00475
P4 -0.00390 0.00847 -0.00877
P5 -0.03743 -0.32796 0.32110
P6 -0.00047 0.00058 -0.00282
P7 0.00077 0.00455 -0.00394
P8 0.00045 -0.00625 0.01252
P9 -0.00882 0.00552 0.00403
P10 -0.00140 0.00252 -0.00229
P11 0.00023 0.00058 0.00221
P12 0.00290 0.00617 -0.00041
O1 -0.00038 -0.00276 0.00055
O2 -0.00015 0.00250 0.00291
O3 0.00155 -0.00113 0.00282
O4 0.00246 -0.00250 -0.00032
O5 -0.01605 -0.03029 0.04253
O6 0.00087 0.00092 0.00034
O7 -0.00018 0.00242 -0.00057
O8 0.00218 -0.00024 0.00098
O9 0.00082 -0.00238 0.00024
O10 0.00121 0.00125 -0.00008
O11 -0.00328 0.00214 0.00105
O12 -0.00102 -0.00070 0.00332
O13 0.01183 -0.00285 0.02326
O14 -0.00073 0.00023 0.00204
O15 0.00251 -0.00123 0.00208
O16 0.00511 0.01808 -0.01204
O17 0.00136 -0.00015 -0.00153
O18 -0.00117 0.00010 0.00178
O19 0.00060 -0.00091 0.00053
O20 0.00043 0.00093 -0.00456
O21 0.03176 0.35330 -0.37496
O22 0.00063 -0.00037 0.00002
O23 -0.00084 -0.00432 0.00174
O24 -0.00012 0.00136 -0.00150
O25 0.00347 -0.00229 -0.00851
O26 -0.00062 -0.00306 -0.00129
O27 -0.00104 0.00086 -0.00107
O28 0.00163 -0.00323 -0.00248
O29 -0.00051 -0.00381 -0.00061
O30 0.00024 -0.00060 0.00060
O31 -0.00033 -0.00348 0.00052
O32 -0.00134 -0.00297 0.00032
O33 0.00204 -0.00206 -0.00124
O34 0.00045 -0.00011 0.00155
O35 -0.00123 -0.00106 -0.00069
O36 -0.00101 -0.00159 0.00053

O21 moved by 0.00145 0.00109 0.01489; energy -94700.667651
K1 0.00017 -0.00006 -0.00350
K2 0.00119 -0.00195 0.00142
K3 0.00169 0.00170 0.00425
K4 0.00024 0.00109 0.00197
Tl1 -0.00101 -0.00104 0.00647
Tl2 -0.00037 -0.00152 -0.00177
Tl3 -0.00077 -0.00113 -0.00100
Tl4 0.00001 0.00057 0.00064
Rb1 0.00098 0.00187 -0.00173
Rb2 0.00042 -0.00008 -0.00178
Rb3 0.00337 -0.00250 0.00582
Rb4 0.00000 0.00031 -0.00241
P1 -0.00075 0.00281 0.00754
P2 0.00019 -0.00242 -0.00577
P3 0.00129 0.00227 -0.00750
P4 -0.00632 0.01373 -0.01472
P5 -0.03052 -0.29559 0.51392
P6 -0.00065 0.00141 -0.00725
P7 0.00026 0.00116 -0.00333
P8 -0.00198 -0.03445 -0.00651
P9 0.00403 -0.00207 0.00893
P10 -0.00183 -0.00042 -0.00489
P11 -0.00414 -0.00611 -0.00174
P12 0.00246 0.00055 0.00036
O1 -0.00131 -0.00057 -0.00169
O2 -0.00025 0.00209 0.00428
O3 0.00219 -0.00264 0.00498
O4 0.00191 -0.00641 -0.00216
O5 -0.00171 -0.00640 -0.01007
O6 0.00000 0.00033 0.00338
O7 0.00397 0.00516 0.00416
O8 0.00501 -0.00118 0.00056
O9 -0.00013 0.00130 -0.00361
O10 0.00029 0.00053 0.00318
O11 -0.00544 -0.00149 0.00226
O12 0.00011 -0.00261 0.00433
O13 0.02269 -0.03255 0.03446
O14 -0.00069 0.00123 0.00297
O15 0.00243 -0.00034 0.00227
O16 -0.01334 0.00115 0.04973
O17 -0.00119 -0.00076 -0.00286
O18 -0.00089 -0.00004 0.00337
O19 0.00053 -0.00225 0.00120
O20 0.00451 0.00649 0.00115
O21 0.02283 0.34759 -0.59160
O22 0.00009 -0.00011 0.00252
O23 -0.00111 -0.00278 0.00000
O24 -0.00270 0.00651 0.00496
O25 -0.00583 0.00741 -0.00573
O26 -0.00055 0.00042 0.00142
O27 0.00069 0.00067 0.00160
O28 -0.00014 0.00101 -0.00132
O29 -0.00012 -0.00076 -0.00216
O30 0.00062 0.00023 0.00122
O31 -0.00006 -0.00057 0.00099
O32 -0.00094 -0.00062 -0.00043
O33 0.00064 0.00079 -0.00481
O34 -0.00014 0.00090 0.00330
O35 0.00063 0.00076 -0.00004
O36 -0.00063 -0.00059 0.00071

O21 moved by -0.00145 -0.00109 -0.01489; energy -94700.667811
K1 0.00061 0.00041 0.00382
K2 -0.00097 0.00154 -0.00171
K3 -0.00090 -0.00162 -0.00519
K4 0.00010 0.00008 -0.00215
Tl1 0.00152 0.00206 -0.00632
Tl2 -0.00083 0.00074 0.00237
Tl3 0.00011 0.00060 0.00193
Tl4 -0.00026 -0.00025 -0.00108
Rb1 -0.00066 -0.00206 0.00276
Rb2 0.00022 0.00031 0.00230
Rb3 -0.00373 0.00252 -0.00633
Rb4 0.00020 0.00005 0.00146
P1 0.00296 -0.00222 -0.00794
P2 -0.00191 0.00077 0.00705
P3 -0.00061 -0.00085 0.00463
P4 0.00930 -0.01293 0.01725
P5 0.02458 0.26780 -0.48215
P6 -0.00167 -0.00280 0.00630
P7 0.00119 -0.00030 0.00060
P8 0.00534 0.03351 0.00844
P9 -0.00617 0.00193 -0.00601
P10 -0.00093 0.00195 0.00367
P11 0.00405 0.00976 0.00100
P12 0.00068 0.00065 -0.00045
O1 -0.00115 -0.00039 0.00096
O2 0.00041 -0.00138 -0.00206
O3 0.00157 0.00051 -0.00199
O4 -0.00066 0.00780 0.00205
O5 0.00162 0.00602 0.01015
O6 0.00097 -0.00030 -0.00241
O7 -0.00374 -0.00357 -0.00353
O8 -0.00615 0.00106 -0.00206
O9 -0.00135 -0.00046 0.00467
O10 0.00259 -0.00015 -0.00437
O11 0.00395 0.00094 -0.00262
O12 -0.00181 0.00144 -0.00573
O13 -0.02455 0.03109 -0.03377
O14 -0.00058 0.00128 0.00002
O15 0.00081 0.00067 -0.00091
O16 0.01203 -0.00268 -0.04871
O17 0.00118 -0.00121 0.00258
O18 -0.00040 0.00084 -0.00255
O19 -0.00134 0.00103 -0.00182
O20 -0.00319 -0.00577 -0.00227
O21 -0.01748 -0.31693 0.55817
O22 0.00216 -0.00032 -0.00487
O23 -0.00026 0.00063 -0.00025
O24 0.00066 -0.00638 -0.00482
O25 0.00435 -0.00569 0.00340
O26 -0.00085 -0.00565 -0.00328
O27 -0.00199 -0.00057 -0.00236
O28 0.00128 0.00032 0.00104
O29 -0.00006 0.00100 0.00146
O30 -0.00015 -0.00042 -0.00110
O31 0.00014 -0.00198 -0.00066
O32 -0.00007 -0.00019 -0.00009
O33 0.00116 -0.00025 0.00317
O34 0.00099 0.00046 -0.00204
O35 -0.00154 -0.00244 0.00254
O36 -0.00082 0.00000 -0.00023

O22 moved by 0.01500 -0.00001 0.00000; energy -94700.669317
K1 -0.00047 -0.00389 -0.00136
K2 0.00040 -0.00007 0.00016
K3 0.00087 -0.00036 0.00018
K4 -0.00011 0.00085 0.00041
Tl1 0.00012 0.00077 0.00110
Tl2 -0.00067 0.00174 0.00308
Tl3 0.00451 -0.00245 0.00181
Tl4 0.00015 0.00005 -0.00013
Rb1 -0.00051 0.00026 0.00035
Rb2 0.00614 0.00431 -0.00152
Rb3 -0.00116 -0.00071 0.00289
Rb4 0.00097 -0.00025 -0.00131
P1 0.00311 0.00201 0.00115
P2 -0.00056 0.00497 -0.00092
P3 0.00847 -0.00007 -0.00958
P4 0.00511 0.00194 0.00202
P5 -0.00072 0.00056 0.00193
P6 0.30532 -0.04810 -0.28592
P7 -0.00286 0.00693 0.00432
P8 0.00056 -0.00065 0.00109
P9 -0.00289 -0.00148 0.00373
P10 -0.00523 0.00317 -0.00284
P11 -0.00268 0.00135 -0.00059
P12 -0.00024 -0.00017 0.00376
O1 -0.00202 -0.00021 -0.00190
O2 0.00130 -0.00328 0.00725
O3 -0.01687 -0.00197 0.00325
O4 -0.00044 -0.00088 -0.00060
O5 -0.00017 -0.00048 -0.00010
O6 -0.00077 -0.00091 0.00122
O7 0.00111 0.00196 0.00000
O8 -0.00247 -0.00305 -0.00201
O9 -0.00112 -0.00006 0.00013
O10 0.00212 -0.00068 0.00035
O11 -0.00257 0.00032 -0.00009
O12 -0.00175 -0.00088 -0.00034
O13 -0.00207 -0.00033 -0.00065
O14 -0.00824 -0.00574 -0.00771
O15 0.00254 -0.00214 0.00134
O16 0.00011 -0.00089 -0.00104
O17 0.00099 0.00017 -0.00249
O18 0.03916 -0.00389 -0.04226
O19 -0.00058 -0.00090 0.00265
O20 0.00026 0.00122 -0.00058
O21 0.00041 0.00098 -0.00157
O22 -0.33273 0.05830 0.32793
O23 -0.00059 -0.00176 -0.00209
O24 0.00076 -0.00003 0.00046
O25 -0.00035 0.00103 -0.00150
O26 0.00014 -0.00298 -0.00081
O27 0.00068 -0.00133 0.00091
O28 0.00111 0.00079 -0.00143
O29 -0.00138 -0.00103 0.00084
O30 0.00188 0.00053 0.00096
O31 -0.00030 -0.00365 -0.00054
O32 0.00118 -0.00033 -0.00088
O33 0.00151 0.00094 -0.00236
O34 0.00139 -0.00014 0.00152
O35 0.00017 -0.00092 0.00094
O36 -0.00008 0.00149 -0.00268

O22 moved by -0.01500 0.00001 0.00000; energy -94700.669246
K1 0.00121 0.00426 0.00169
K2 -0.00030 -0.00013 -0.00020
K3 -0.00009 0.00041 -0.00107
K4 0.00045 0.00036 -0.00056
Tl1 0.00044 0.00023 -0.00092
Tl2 -0.00055 -0.00244 -0.00244
Tl3 -0.00521 0.00200 -0.00101
Tl4 -0.00038 0.00027 -0.00030
Rb1 0.00083 -0.00048 0.00066
Rb2 -0.00461 -0.00382 0.00206
Rb3 0.00106 0.00042 -0.00311
Rb4 -0.00075 0.00062 0.00034
P1 -0.00089 -0.00140 -0.00156
P2 -0.00109 -0.00659 0.00217
P3 -0.00734 0.00143 0.00675
P4 -0.00215 -0.00116 0.00057
P5 -0.00133 0.00068 -0.00144
P6 -0.31497 0.05026 0.30463
P7 0.00417 -0.00595 -0.00687
P8 0.00286 0.00011 0.00079
P9 0.00075 0.00130 -0.00079
P10 0.00243 -0.00165 0.00157
P11 0.00257 0.00226 -0.00013
P12 0.00338 0.00136 -0.00382
O1 -0.00046 -0.00075 0.00116
O2 -0.00115 0.00392 -0.00491
O3 0.02068 -0.00006 -0.00085
O4 0.00170 0.00232 0.00049
O5 -0.00005 -0.00023 0.00075
O6 0.00171 0.00096 -0.00025
O7 -0.00084 -0.00035 0.00068
O8 0.00126 0.00290 0.00048
O9 -0.00036 0.00089 0.00092
O10 0.00075 0.00105 -0.00152
O11 0.00098 -0.00082 -0.00032
O12 0.00004 -0.00028 -0.00106
O13 -0.00041 -0.00039 0.00078
O14 0.00736 0.00789 0.01025
O15 0.00078 0.00245 0.00004
O16 -0.00067 -0.00055 0.00027
O17 -0.00101 -0.00213 0.00221
O18 -0.04206 0.00466 0.04453
O19 -0.00029 -0.00035 -0.00323
O20 0.00103 -0.00054 -0.00052
O21 0.00089 -0.00004 0.00054
O22 0.34239 -0.06240 -0.35053
O23 -0.00076 -0.00041 0.00177
O24 -0.00278 0.00006 -0.00038
O25 -0.00112 0.00066 -0.00077
O26 -0.00153 -0.00223 -0.00104
O27 -0.00198 0.00142 -0.00167
O28 0.00003 0.00055 0.00113
O29 0.00119 0.00126 -0.00153
O30 -0.00140 -0.00070 -0.00082
O31 0.00039 0.00104 0.00084
O32 -0.00218 -0.00049 0.00037
O33 0.00029 -0.00040 0.00070
O34 -0.00052 0.00150 -0.00024
O35 -0.00108 -0.00075 0.00153
O36 -0.00137 -0.00204 0.00314

O22 moved by 0.00076 0.01498 0.00000; energy -94700.671092
K1 -0.00260 -0.00256 0.00031
K2 -0.00022 -0.00156 0.00044
K3 -0.00003 0.00128 -0.00056
K4 0.00053 0.00006 -0.00025
Tl1 0.00045 -0.00057 -0.00020
Tl2 -0.00089 0.00226 0.00022
Tl3 -0.00098 0.00322 0.00135
Tl4 -0.00112 0.00026 -0.00120
Rb1 0.00051 -0.00179 0.00058
Rb2 0.00292 0.00373 0.00000
Rb3 -0.00001 0.00090 0.00028
Rb4 -0.00035 -0.00387 0.00017
P1 0.00083 -0.00300 -0.00059
P2 0.00332 -0.00703 0.00274
P3 0.01110 0.00526 0.00485
P4 -0.00151 -0.00327 0.00027
P5 -0.00124 -0.00058 -0.00041
P6 -0.03314 0.09197 0.05300
P7 0.01142 -0.01034 -0.01714
P8 0.00221 0.00106 -0.00131
P9 0.00016 0.00486 0.00173
P10 0.00037 -0.00398 0.00034
P11 0.00221 -0.00218 -0.00033
P12 0.00176 0.00348 0.00371
O1 -0.00176 0.00006 -0.00154
O2 -0.00294 0.00245 -0.00280
O3 0.00058 -0.00932 -0.02506
O4 0.00135 0.00364 0.00086
O5 -0.00007 0.00049 0.00041
O6 -0.00087 0.00381 -0.00085
O7 0.00009 0.00217 -0.00017
O8 0.00121 0.00353 0.00015
O9 -0.00050 0.00190 0.00038
O10 0.00055 0.00161 -0.00094
O11 -0.00239 0.00022 -0.00219
O12 -0.00040 0.00091 -0.00044
O13 -0.00089 0.00022 0.00030
O14 -0.02402 0.03223 0.05483
O15 -0.00378 0.00287 0.00036
O16 -0.00070 -0.00056 0.00007
O17 -0.00146 -0.00365 0.00251
O18 0.00732 -0.02062 -0.00455
O19 -0.00209 -0.00457 0.00002
O20 0.00118 -0.00182 0.00040
O21 0.00076 0.00064 -0.00049
O22 0.04276 -0.09808 -0.07115
O23 -0.00239 -0.00243 0.00654
O24 -0.00241 -0.00154 0.00058
O25 -0.00046 -0.00041 -0.00035
O26 -0.00113 0.00066 0.00014
O27 -0.00290 0.00231 -0.00228
O28 0.00044 -0.00236 -0.00127
O29 0.00115 0.00158 -0.00195
O30 -0.00011 0.00097 0.00015
O31 0.00040 0.00412 0.00313
O32 -0.00201 -0.00037 -0.00137
O33 0.00055 -0.00159 -0.00011
O34 -0.00049 0.00201 0.00036
O35 -0.00091 0.00086 0.00098
O36 0.00059 0.00044 -0.00274

O22 moved by -0.00076 -0.01498 0.00000; energy -94700.671091
K1 0.00342 0.00289 -0.00001
K2 0.00033 0.00135 -0.00049
K3 0.00080 -0.00123 -0.00033
K4 -0.00018 0.00114 0.00009
Tl1 0.00011 0.00157 0.00040
Tl2 -0.00029 -0.00308 0.00028
Tl3 0.00030 -0.00375 -0.00047
Tl4 0.00086 0.00007 0.00078
Rb1 -0.00019 0.00157 0.00042
Rb2 -0.00226 -0.00351 0.00046
Rb3 -0.00008 -0.00119 -0.00044
Rb4 0.00055 0.00421 -0.00113
P1 0.00138 0.00358 0.00018
P2 -0.00511 0.00534 -0.00154
P3 -0.01011 -0.00396 -0.00762
P4 0.00447 0.00405 0.00233
P5 -0.00081 0.00182 0.00092
P6 0.03359 -0.09531 -0.05795
P7 -0.00995 0.01125 0.01451
P8 0.00127 -0.00159 0.00317
P9 -0.00231 -0.00507 0.00122
P10 -0.00313 0.00554 -0.00159
P11 -0.00234 0.00576 -0.00039
P12 0.00139 -0.00227 -0.00380
O1 -0.00071 -0.00102 0.00080
O2 0.00313 -0.00169 0.00514
O3 0.00317 0.00736 0.02799
O4 -0.00008 -0.00220 -0.00097
O5 -0.00016 -0.00119 0.00024
O6 0.00187 -0.00381 0.00187
O7 0.00018 -0.00053 0.00084
O8 -0.00242 -0.00367 -0.00169
O9 -0.00097 -0.00107 0.00067
O10 0.00233 -0.00123 -0.00022
O11 0.00082 -0.00072 0.00176
O12 -0.00131 -0.00207 -0.00097
O13 -0.00160 -0.00093 -0.00018
O14 0.02247 -0.02917 -0.05082
O15 0.00698 -0.00255 0.00100
O16 0.00013 -0.00088 -0.00084
O17 0.00146 0.00170 -0.00281
O18 -0.00847 0.02142 0.00512
O19 0.00125 0.00334 -0.00068
O20 0.00007 0.00247 -0.00152
O21 0.00054 0.00031 -0.00055
O22 -0.04337 0.09903 0.07205
O23 0.00099 0.00023 -0.00675
O24 0.00040 0.00159 -0.00046
O25 -0.00101 0.00211 -0.00192
O26 -0.00027 -0.00587 -0.00199
O27 0.00162 -0.00220 0.00153
O28 0.00070 0.00370 0.00098
O29 -0.00133 -0.00134 0.00125
O30 0.00058 -0.00117 -0.00002
O31 -0.00031 -0.00665 -0.00279
O32 0.00099 -0.00045 0.00086
O33 0.00125 0.00213 -0.00157
O34 0.00133 -0.00066 0.00092
O35 0.00001 -0.00252 0.00148
O36 -0.00203 -0.00100 0.00321

O22 moved by 0.00145 0.00109 0.01489; energy -94700.667889
K1 -0.00043 0.00009 0.00404
K2 0.00012 0.00114 -0.00156
K3 0.00007 -0.00042 -0.00473
K4 0.00014 0.00051 -0.00293
Tl1 -0.00006 0.00098 -0.00364
Tl2 0.00069 -0.00185 0.00017
Tl3 -0.00186 0.00230 -0.00126
Tl4 -0.00130 -0.00167 -0.00305
Rb1 0.00029 0.00022 0.00158
Rb2 0.00195 -0.00001 0.00532
Rb3 0.00160 0.00031 -0.00324
Rb4 -0.00012 -0.00022 0.00298
P1 0.00209 0.00350 -0.00632
P2 -0.00196 0.00704 0.00924
P3 -0.03490 0.01174 -0.01173
P4 -0.00241 0.00166 0.00064
P5 -0.00166 0.00030 -0.00608
P6 -0.27621 0.07017 0.48067
P7 0.01165 -0.01381 -0.02031
P8 -0.00282 -0.00298 -0.00247
P9 -0.00027 0.00147 -0.00556
P10 0.00031 -0.00281 0.00798
P11 0.00034 0.00318 -0.00069
P12 0.00029 0.00051 -0.00343
O1 0.00029 -0.00161 0.00226
O2 0.00470 -0.00806 -0.00338
O3 -0.00044 -0.01513 0.05522
O4 0.00053 -0.00033 0.00220
O5 0.00056 -0.00037 0.00204
O6 0.00051 -0.00184 -0.00261
O7 -0.00027 -0.00047 0.00036
O8 0.00126 0.00356 0.00146
O9 -0.00106 -0.00113 0.00430
O10 0.00217 -0.00036 -0.00629
O11 0.00517 -0.00549 0.00641
O12 -0.00009 -0.00024 -0.00158
O13 0.00044 -0.00109 0.00230
O14 -0.02360 0.03797 0.03831
O15 -0.00519 0.00486 -0.00164
O16 -0.00021 0.00147 0.00237
O17 -0.00061 -0.00207 0.00448
O18 -0.01012 0.00164 -0.00847
O19 0.00630 0.00115 0.00216
O20 0.00319 0.00195 0.00187
O21 0.00039 -0.00065 0.00320
O22 0.32408 -0.09336 -0.55576
O23 -0.00242 0.00072 0.00616
O24 -0.00174 0.00000 -0.00054
O25 0.00090 0.00040 0.00128
O26 -0.00080 -0.00258 -0.00235
O27 -0.00038 -0.00116 -0.00151
O28 0.00026 0.00160 0.00243
O29 -0.00178 -0.00129 0.00482
O30 -0.00028 0.00033 -0.00196
O31 0.00097 0.00489 0.00322
O32 0.00308 -0.00132 0.00158
O33 0.00055 -0.00121 0.00359
O34 0.00107 0.00047 -0.00507
O35 -0.00069 -0.00048 0.00247
O36 -0.00233 -0.00212 0.00102

O22 moved by -0.00145 -0.00109 -0.01489; energy -94700.668066
K1 0.00118 0.00020 -0.00374
K2 -0.00001 -0.00132 0.00152
K3 0.00070 0.00046 0.00382
K4 0.00022 0.00069 0.00278
Tl1 0.00061 0.00003 0.00382
Tl2 -0.00185 0.00100 0.00036
Tl3 0.00112 -0.00274 0.00205
Tl4 0.00104 0.00199 0.00264
Rb1 0.00003 -0.00044 -0.00058
Rb2 -0.00134 0.00025 -0.00486
Rb3 -0.00167 -0.00061 0.00308
Rb4 0.00031 0.00060 -0.00395
P1 0.00010 -0.00290 0.00592
P2 0.00028 -0.00874 -0.00796
P3 0.03520 -0.01027 0.00900
P4 0.00537 -0.00090 0.00192
P5 -0.00039 0.00093 0.00656
P6 0.24601 -0.06529 -0.45145
P7 -0.01017 0.01474 0.01757
P8 0.00632 0.00244 0.00430
P9 -0.00186 -0.00165 0.00849
P10 -0.00306 0.00436 -0.00920
P11 -0.00045 0.00040 0.00001
P12 0.00289 0.00069 0.00331
O1 -0.00276 0.00064 -0.00298
O2 -0.00451 0.00877 0.00552
O3 0.00380 0.01235 -0.05048
O4 0.00074 0.00179 -0.00230
O5 -0.00078 -0.00033 -0.00139
O6 0.00044 0.00190 0.00357
O7 0.00053 0.00210 0.00029
O8 -0.00246 -0.00369 -0.00298
O9 -0.00041 0.00196 -0.00325
O10 0.00071 0.00075 0.00512
O11 -0.00661 0.00492 -0.00676
O12 -0.00162 -0.00091 0.00019
O13 -0.00291 0.00038 -0.00216
O14 0.02186 -0.03471 -0.03488
O15 0.00836 -0.00453 0.00299
O16 -0.00036 -0.00290 -0.00311
O17 0.00059 0.00011 -0.00475
O18 0.00924 -0.00086 0.00866
O19 -0.00703 -0.00235 -0.00281
O20 -0.00196 -0.00130 -0.00299
O21 0.00090 0.00159 -0.00422
O22 -0.29311 0.08646 0.52194
O23 0.00104 -0.00288 -0.00643
O24 -0.00028 0.00005 0.00068
O25 -0.00239 0.00129 -0.00354
O26 -0.00061 -0.00263 0.00049
O27 -0.00092 0.00128 0.00073
O28 0.00087 -0.00027 -0.00271
O29 0.00161 0.00153 -0.00552
O30 0.00075 -0.00053 0.00207
O31 -0.00087 -0.00741 -0.00288
O32 -0.00413 0.00050 -0.00208
O33 0.00125 0.00174 -0.00526
O34 -0.00023 0.00088 0.00636
O35 -0.00022 -0.00118 -0.00002
O36 0.00088 0.00156 -0.00050

O23 moved by 0.01500 -0.00001 0.00000; energy -94700.671119
K1 0.00065 0.00032 0.00009
K2 0.00034 -0.00115 -0.00050
K3 0.00357 -0.00182 0.00181
K4 0.00237 0.00089 0.00010
Tl1 -0.00030 0.00041 0.00002
Tl2 -0.00082 -0.00027 0.00063
Tl3 0.00019 -0.00067 0.00029
Tl4 -0.00808 -0.00062 0.00019
Rb1 0.00002 0.00013 0.00030
Rb2 -0.00051 -0.00039 0.00018
Rb3 0.00437 0.00219 -0.00001
Rb4 -0.00014 -0.00004 0.00061
P1 -0.00033 -0.00097 -0.00169
P2 -0.00210 0.00037 0.00089
P3 -0.00204 0.00552 -0.00031
P4 0.00146 -0.00004 0.00111
P5 -0.00046 0.00059 0.00040
P6 0.00522 0.00808 0.00225
P7 0.08520 0.01366 -0.01328
P8 0.00292 -0.00066 0.00175
P9 -0.00184 -0.00271 0.00548
P10 -0.00815 0.01365 -0.01466
P11 -0.00167 0.00303 0.00215
P12 0.00055 0.00149 0.00005
O1 -0.00016 -0.00079 0.00007
O2 0.00061 -0.00094 0.00027
O3 0.00172 -0.00346 -0.00022
O4 0.00066 0.00138 0.00057
O5 -0.00025 -0.00070 0.00032
O6 0.00095 -0.00001 0.00018
O7 0.00007 0.00144 0.00016
O8 -0.00050 -0.00004 -0.00078
O9 -0.00047 0.00085 0.00126
O10 0.00194 -0.00023 -0.00085
O11 -0.00006 -0.00134 0.00008
O12 -0.00105 -0.00054 -0.00062
O13 -0.00153 -0.00022 -0.00007
O14 -0.01131 -0.00325 -0.02000
O15 0.02261 -0.03213 0.04875
O16 -0.00045 -0.00070 -0.00051
O17 0.00099 0.00014 -0.00082
O18 -0.00377 -0.00026 0.00138
O19 0.00281 -0.00275 -0.00131
O20 0.00000 0.00030 -0.00021
O21 -0.00018 0.00065 -0.00086
O22 0.00120 -0.00189 -0.00278
O23 -0.09164 -0.00838 0.00345
O24 -0.00116 0.00012 -0.00019
O25 -0.00131 0.00148 -0.00204
O26 -0.00068 -0.00794 -0.00132
O27 0.00062 -0.00051 -0.00023
O28 0.00092 0.00032 -0.00142
O29 0.00041 0.00129 0.00135
O30 0.00604 -0.00154 0.00117
O31 -0.01224 0.01938 -0.01497
O32 -0.00017 -0.00042 -0.00062
O33 0.00481 0.00115 -0.00396
O34 -0.00057 -0.00052 0.00635
O35 0.00098 -0.00046 0.00050
O36 -0.00032 -0.00048 0.00007

O23 moved by -0.01500 0.00001 0.00000; energy -94700.671134
K1 0.00012 0.00003 0.00024
K2 -0.00022 0.00098 0.00047
K3 -0.00275 0.00176 -0.00258
K4 -0.00203 0.00034 -0.00021
Tl1 0.00086 0.00060 0.00015
Tl2 -0.00040 -0.00050 -0.00006
Tl3 -0.00086 0.00014 0.00062
Tl4 0.00784 0.00087 -0.00058
Rb1 0.00030 -0.00035 0.00071
Rb2 0.00115 0.00062 0.00033
Rb3 -0.00464 -0.00276 -0.00020
Rb4 0.00035 0.00042 -0.00159
P1 0.00253 0.00154 0.00124
P2 0.00041 -0.00201 0.00040
P3 0.00280 -0.00405 -0.00246
P4 0.00148 0.00081 0.00145
P5 -0.00160 0.00066 0.00006
P6 -0.00758 -0.00973 -0.00327
P7 -0.08405 -0.01636 0.01571
P8 0.00053 0.00013 0.00008
P9 -0.00031 0.00254 -0.00261
P10 0.00534 -0.01205 0.01333
P11 0.00155 0.00057 -0.00282
P12 0.00261 -0.00030 -0.00019
O1 -0.00230 -0.00017 -0.00078
O2 -0.00046 0.00164 0.00193
O3 0.00197 0.00136 0.00315
O4 0.00060 0.00008 -0.00065
O5 0.00003 -0.00001 0.00033
O6 0.00001 0.00004 0.00079
O7 0.00021 0.00018 0.00049
O8 -0.00070 -0.00007 -0.00072
O9 -0.00101 -0.00002 -0.00020
O10 0.00094 0.00061 -0.00034
O11 -0.00147 0.00079 -0.00049
O12 -0.00065 -0.00062 -0.00077
O13 -0.00094 -0.00050 0.00023
O14 0.00988 0.00574 0.02306
O15 -0.01969 0.03282 -0.04807
O16 -0.00012 -0.00073 -0.00024
O17 -0.00100 -0.00211 0.00058
O18 0.00252 0.00110 -0.00055
O19 -0.00360 0.00149 0.00064
O20 0.00128 0.00037 -0.00087
O21 0.00147 0.00028 -0.00014
O22 0.00104 0.00150 0.00047
O23 0.09145 0.00970 -0.00837
O24 -0.00086 -0.00008 0.00030
O25 -0.00015 0.00021 -0.00020
O26 -0.00071 0.00274 -0.00055
O27 -0.00192 0.00061 -0.00055
O28 0.00021 0.00102 0.00117
O29 -0.00059 -0.00103 -0.00201
O30 -0.00558 0.00136 -0.00107
O31 0.01211 -0.02176 0.01540
O32 -0.00085 -0.00040 0.00013
O33 -0.00306 -0.00063 0.00237
O34 0.00144 0.00188 -0.00511
O35 -0.00187 -0.00118 0.00196
O36 -0.00114 -0.00010 0.00044

O23 moved by 0.00076 0.01498 0.00000; energy -94700.669244
K1 0.00040 -0.00121 0.00019
K2 -0.00043 -0.00507 -0.00159
K3 -0.00059 0.00299 -0.00128
K4 -0.00013 0.00477 -0.00069
Tl1 0.00042 -0.00172 0.00013
Tl2 -0.00051 -0.00104 0.00083
Tl3 -0.00054 0.00116 0.00076
Tl4 -0.00362 0.00527 -0.00314
Rb1 0.00022 -0.00061 0.00123
Rb2 0.00044 0.00148 -0.00002
Rb3 0.00295 0.00409 -0.00029
Rb4 -0.00060 0.00023 0.00272
P1 0.00089 0.00123 -0.00260
P2 -0.00208 -0.00690 0.00066
P3 0.00785 -0.00543 -0.00464
P4 0.00131 -0.00122 0.00301
P5 -0.00107 -0.00342 0.00307
P6 -0.00063 0.00526 -0.01181
P7 0.01830 0.31544 -0.31407
P8 0.00162 -0.00138 0.00296
P9 -0.00208 0.00184 0.00437
P10 0.00340 -0.00710 0.00902
P11 0.00179 -0.00560 -0.00146
P12 0.00187 0.00311 0.00057
O1 -0.00090 -0.00114 0.00018
O2 -0.00094 0.00450 0.00367
O3 -0.00186 0.00220 0.00948
O4 0.00053 0.00110 0.00034
O5 0.00025 0.00183 -0.00002
O6 0.00142 0.00267 0.00012
O7 0.00043 0.00513 0.00089
O8 -0.00050 0.00052 -0.00131
O9 0.00003 0.00075 0.00227
O10 0.00146 0.00163 -0.00083
O11 -0.00183 0.00226 0.00017
O12 -0.00076 0.00018 -0.00175
O13 -0.00213 0.00092 -0.00139
O14 -0.00547 -0.01745 0.01361
O15 -0.01135 0.00183 -0.02091
O16 -0.00023 0.00020 -0.00096
O17 -0.00065 -0.00089 -0.00115
O18 -0.00059 -0.00095 0.00323
O19 -0.00215 -0.00139 0.00118
O20 0.00077 0.00032 -0.00188
O21 0.00077 0.00371 -0.00248
O22 0.00044 -0.00156 0.00074
O23 -0.01473 -0.34235 0.36335
O24 -0.00064 0.00012 -0.00070
O25 -0.00030 0.00084 -0.00230
O26 -0.00257 0.00067 -0.00035
O27 -0.00151 0.00251 -0.00131
O28 0.00082 -0.00131 -0.00170
O29 0.00016 -0.00126 0.00059
O30 -0.00212 0.00056 -0.00136
O31 0.01449 0.02961 -0.04343
O32 -0.00077 -0.00120 -0.00002
O33 0.00295 -0.00214 -0.00161
O34 0.00074 0.00074 -0.00348
O35 -0.00185 0.00196 0.00160
O36 -0.00065 -0.00125 -0.00043

O23 moved by -0.00076 -0.01498 0.00000; energy -94700.669312
K1 0.00038 0.00156 0.00014
K2 0.00053 0.00487 0.00153
K3 0.00148 -0.00303 0.00055
K4 0.00039 -0.00343 0.00070
Tl1 0.00014 0.00273 0.00004
Tl2 -0.00070 0.00026 -0.00025
Tl3 -0.00012 -0.00169 0.00014
Tl4 0.00335 -0.00491 0.00271
Rb1 0.00010 0.00040 -0.00022
Rb2 0.00020 -0.00125 0.00053
Rb3 -0.00341 -0.00475 0.00007
Rb4 0.00080 0.00016 -0.00367
P1 0.00131 -0.00062 0.00216
P2 0.00034 0.00526 0.00063
P3 -0.00719 0.00680 0.00185
P4 0.00162 0.00200 -0.00045
P5 -0.00099 0.00467 -0.00263
P6 -0.00175 -0.00712 0.01086
P7 -0.01681 -0.30776 0.29167
P8 0.00183 0.00084 -0.00114
P9 -0.00004 -0.00204 -0.00147
P10 -0.00620 0.00873 -0.01036
P11 -0.00190 0.00924 0.00077
P12 0.00129 -0.00191 -0.00069
O1 -0.00156 0.00017 -0.00089
O2 0.00111 -0.00379 -0.00146
O3 0.00566 -0.00439 -0.00669
O4 0.00074 0.00034 -0.00043
O5 -0.00047 -0.00254 0.00068
O6 -0.00045 -0.00263 0.00084
O7 -0.00017 -0.00353 -0.00023
O8 -0.00070 -0.00064 -0.00020
O9 -0.00151 0.00007 -0.00120
O10 0.00143 -0.00126 -0.00036
O11 0.00032 -0.00279 -0.00058
O12 -0.00095 -0.00133 0.00035
O13 -0.00033 -0.00164 0.00155
O14 0.00415 0.02002 -0.00998
O15 0.01457 -0.00184 0.02230
O16 -0.00034 -0.00163 0.00022
O17 0.00064 -0.00107 0.00090
O18 -0.00066 0.00182 -0.00242
O19 0.00135 0.00021 -0.00183
O20 0.00051 0.00035 0.00079
O21 0.00053 -0.00278 0.00149
O22 0.00179 0.00121 -0.00305
O23 0.01311 0.33313 -0.34330
O24 -0.00139 -0.00008 0.00081
O25 -0.00117 0.00085 0.00006
O26 0.00116 -0.00595 -0.00152
O27 0.00022 -0.00242 0.00054
O28 0.00031 0.00265 0.00144
O29 -0.00035 0.00150 -0.00128
O30 0.00261 -0.00076 0.00150
O31 -0.01373 -0.03096 0.04242
O32 -0.00024 0.00038 -0.00047
O33 -0.00116 0.00270 -0.00004
O34 0.00012 0.00060 0.00477
O35 0.00093 -0.00364 0.00087
O36 -0.00081 0.00066 0.00093

O23 moved by 0.00145 0.00109 0.01489; energy -94700.667740
K1 0.00017 -0.00014 -0.00077
K2 0.00016 0.00053 0.00199
K3 0.00197 -0.00044 0.00328
K4 0.00114 -0.00109 0.00169
Tl1 0.00040 0.00068 0.00077
Tl2 -0.00040 -0.00068 -0.00235
Tl3 -0.00074 -0.00038 -0.00477
Tl4 -0.00165 -0.00169 0.00655
Rb1 0.00010 0.00005 -0.00121
Rb2 0.00052 -0.00076 -0.00136
Rb3 0.00172 0.00202 0.00420
Rb4 0.00092 0.00214 -0.00295
P1 -0.00249 -0.00704 -0.00158
P2 0.00026 -0.00078 0.00054
P3 0.00547 -0.00080 0.00622
P4 0.00070 -0.00078 -0.00239
P5 -0.00166 0.00116 -0.00164
P6 -0.00394 -0.03568 -0.00943
P7 -0.00348 -0.26338 0.48826
P8 0.00142 0.00173 -0.00473
P9 0.00055 0.00189 -0.00393
P10 -0.00907 0.01381 -0.01655
P11 -0.00197 0.00437 0.00702
P12 0.00255 -0.00068 -0.00561
O1 0.00016 0.00015 0.00140
O2 -0.00069 0.00060 0.00003
O3 -0.00317 0.00549 -0.00279
O4 0.00075 0.00359 0.00225
O5 -0.00016 0.00042 0.00110
O6 -0.00016 -0.00022 0.00054
O7 0.00021 -0.00013 -0.00150
O8 -0.00002 0.00053 0.00031
O9 0.00023 0.00188 -0.00054
O10 0.00143 -0.00024 0.00017
O11 -0.00098 0.00008 -0.00398
O12 -0.00118 -0.00056 0.00147
O13 -0.00035 -0.00069 0.00153
O14 -0.01057 0.00471 0.05205
O15 0.02472 -0.02926 0.03153
O16 -0.00024 -0.00080 0.00084
O17 0.00026 -0.00281 0.00174
O18 0.00286 0.00588 0.00201
O19 -0.00160 -0.00043 -0.00337
O20 0.00087 0.00032 0.00205
O21 0.00026 -0.00113 -0.00040
O22 -0.00082 0.00617 0.00478
O23 -0.00497 0.30944 -0.56392
O24 -0.00171 0.00002 0.00283
O25 -0.00063 -0.00067 0.00199
O26 0.00055 -0.00927 -0.00268
O27 -0.00069 -0.00015 -0.00150
O28 0.00016 0.00199 0.00260
O29 0.00339 0.00420 0.00483
O30 0.00556 -0.00157 0.00086
O31 -0.00187 -0.00969 -0.00782
O32 -0.00080 -0.00020 0.00244
O33 -0.00320 -0.00102 0.00124
O34 0.00123 -0.00096 0.00592
O35 0.00023 0.00010 -0.00270
O36 -0.00176 0.00019 0.00342

O23 moved by -0.00145 -0.00109 -0.01489; energy -94700.667589
K1 0.00061 0.00050 0.00109
K2 -0.00004 -0.00069 -0.00202
K3 -0.00096 0.00020 -0.00389
K4 -0.00090 0.00250 -0.00163
Tl1 0.00015 0.00033 -0.00059
Tl2 -0.00082 -0.00008 0.00295
Tl3 0.00008 -0.00014 0.00570
Tl4 0.00144 0.00201 -0.00695
Rb1 0.00022 -0.00027 0.00221
Rb2 0.00010 0.00100 0.00187
Rb3 -0.00180 -0.00233 -0.00438
Rb4 -0.00072 -0.00180 0.00197
P1 0.00466 0.00757 0.00117
P2 -0.00196 -0.00086 0.00071
P3 -0.00479 0.00216 -0.00906
P4 0.00224 0.00155 0.00497
P5 -0.00040 0.00008 0.00212
P6 0.00170 0.03476 0.00841
P7 0.00666 0.29366 -0.52436
P8 0.00205 -0.00225 0.00658
P9 -0.00267 -0.00209 0.00688
P10 0.00628 -0.01232 0.01537
P11 0.00184 -0.00077 -0.00776
P12 0.00061 0.00189 0.00550
O1 -0.00262 -0.00111 -0.00213
O2 0.00085 0.00012 0.00219
O3 0.00694 -0.00766 0.00586
O4 0.00052 -0.00212 -0.00234
O5 -0.00006 -0.00112 -0.00045
O6 0.00112 0.00025 0.00045
O7 0.00006 0.00176 0.00217
O8 -0.00118 -0.00065 -0.00182
O9 -0.00170 -0.00104 0.00157
O10 0.00144 0.00062 -0.00134
O11 -0.00053 -0.00061 0.00359
O12 -0.00052 -0.00059 -0.00287
O13 -0.00213 -0.00002 -0.00139
O14 0.00994 -0.00214 -0.05098
O15 -0.02205 0.03026 -0.03060
O16 -0.00032 -0.00064 -0.00160
O17 -0.00027 0.00084 -0.00202
O18 -0.00420 -0.00513 -0.00116
O19 0.00080 -0.00077 0.00276
O20 0.00040 0.00034 -0.00314
O21 0.00103 0.00206 -0.00063
O22 0.00309 -0.00671 -0.00717
O23 0.00176 -0.34170 0.59815
O24 -0.00031 0.00002 -0.00272
O25 -0.00085 0.00236 -0.00425
O26 -0.00193 0.00412 0.00084
O27 -0.00060 0.00025 0.00075
O28 0.00098 -0.00066 -0.00288
O29 -0.00353 -0.00391 -0.00547
O30 -0.00514 0.00139 -0.00076
O31 0.00184 0.00683 0.00875
O32 -0.00022 -0.00062 -0.00294
O33 0.00497 0.00157 -0.00292
O34 -0.00038 0.00233 -0.00465
O35 -0.00114 -0.00178 0.00517
O36 0.00031 -0.00077 -0.00293

O24 moved by 0.01500 -0.00001 0.00000; energy -94700.669696
K1 0.00206 0.00001 0.00013
K2 -0.00013 0.00003 0.00052
K3 -0.00056 -0.00056 0.00239
K4 0.00051 0.00062 0.00008
Tl1 0.00052 0.00044 -0.00010
Tl2 -0.00709 0.00069 -0.00377
Tl3 -0.00153 -0.00582 -0.00176
Tl4 -0.00028 0.00021 0.00026
Rb1 0.00102 -0.00067 -0.00007
Rb2 0.00221 -0.00209 -0.00188
Rb3 0.00035 -0.00027 0.00032
Rb4 -0.00040 -0.00022 -0.00058
P1 -0.00121 -0.00080 -0.00054
P2 -0.00139 -0.00095 0.00456
P3 -0.00076 0.00101 0.00088
P4 -0.00404 0.00035 -0.00210
P5 -0.00487 0.00672 0.00444
P6 -0.00366 -0.00051 -0.00004
P7 0.00071 0.00014 -0.00046
P8 0.26598 -0.04724 -0.27734
P9 0.00345 -0.00053 -0.00539
P10 0.00008 0.00074 -0.00089
P11 0.00131 0.00169 0.00049
P12 0.00177 0.00589 -0.00043
O1 -0.00017 -0.00136 0.00050
O2 0.00054 -0.00027 -0.00038
O3 0.00241 -0.00124 0.00121
O4 0.00186 0.00168 0.00034
O5 -0.00021 -0.00235 -0.00020
O6 0.00117 0.00032 -0.00082
O7 -0.00036 0.00063 0.00024
O8 0.00114 0.00305 0.00110
O9 -0.00021 0.00061 0.00033
O10 0.00234 0.00167 -0.00303
O11 -0.00031 -0.00022 -0.00133
O12 0.00099 -0.00037 0.00033
O13 0.00004 -0.00253 0.00117
O14 -0.00020 0.00089 0.00088
O15 0.00127 0.00030 0.00047
O16 -0.00893 -0.00495 -0.00707
O17 -0.00012 -0.00141 0.00192
O18 0.00004 0.00095 0.00125
O19 -0.00010 -0.00062 -0.00128
O20 0.04428 -0.00167 -0.04667
O21 0.00070 -0.00042 -0.00212
O22 0.00289 -0.00170 -0.00196
O23 -0.00084 -0.00070 -0.00084
O24 -0.28185 0.05791 0.32911
O25 -0.01759 -0.00081 0.00551
O26 -0.00114 -0.00246 -0.00090
O27 -0.00149 0.00056 -0.00187
O28 0.00154 -0.00241 0.00421
O29 0.00084 0.00139 -0.00085
O30 -0.00044 -0.00066 -0.00026
O31 0.00007 -0.00119 -0.00011
O32 -0.00155 -0.00133 0.00000
O33 -0.00019 0.00039 -0.00037
O34 -0.00041 0.00114 0.00156
O35 -0.00070 -0.00069 0.00083
O36 0.00058 -0.00105 0.00034

O24 moved by -0.01500 0.00001 0.00000; energy -94700.669747
K1 -0.00123 0.00028 0.00028
K2 0.00024 -0.00023 -0.00059
K3 0.00135 0.00060 -0.00328
K4 -0.00015 0.00059 -0.00025
Tl1 0.00001 0.00057 0.00027
Tl2 0.00556 -0.00153 0.00434
Tl3 0.00091 0.00526 0.00268
Tl4 0.00002 0.00012 -0.00071
Rb1 -0.00072 0.00044 0.00109
Rb2 -0.00157 0.00238 0.00247
Rb3 -0.00044 -0.00002 -0.00054
Rb4 0.00060 0.00059 -0.00038
P1 0.00341 0.00140 0.00012
P2 -0.00034 -0.00070 -0.00335
P3 0.00145 0.00038 -0.00374
P4 0.00704 0.00046 0.00477
P5 0.00302 -0.00562 -0.00415
P6 0.00138 -0.00088 -0.00096
P7 0.00074 0.00073 -0.00228
P8 -0.25903 0.04396 0.26347
P9 -0.00607 0.00040 0.00829
P10 -0.00284 0.00079 -0.00033
P11 -0.00144 0.00191 -0.00122
P12 0.00133 -0.00470 0.00033
O1 -0.00228 0.00040 -0.00122
O2 -0.00038 0.00099 0.00261
O3 0.00134 -0.00089 0.00179
O4 -0.00060 -0.00025 -0.00046
O5 -0.00001 0.00171 0.00089
O6 -0.00019 -0.00029 0.00182
O7 0.00063 0.00099 0.00043
O8 -0.00234 -0.00322 -0.00265
O9 -0.00127 0.00022 0.00073
O10 0.00054 -0.00133 0.00189
O11 -0.00121 -0.00032 0.00096
O12 -0.00273 -0.00082 -0.00176
O13 -0.00261 0.00184 -0.00107
O14 -0.00107 0.00162 0.00212
O15 0.00196 0.00003 0.00089
O16 0.00801 0.00390 0.00681
O17 0.00020 -0.00050 -0.00223
O18 -0.00135 -0.00014 -0.00042
O19 -0.00070 -0.00060 0.00066
O20 -0.04162 0.00238 0.04414
O21 0.00056 0.00137 0.00116
O22 -0.00065 0.00129 -0.00036
O23 -0.00054 -0.00146 0.00059
O24 0.27573 -0.05535 -0.31287
O25 0.01614 0.00240 -0.00715
O26 -0.00026 -0.00275 -0.00095
O27 0.00021 -0.00047 0.00113
O28 -0.00039 0.00380 -0.00460
O29 -0.00103 -0.00114 0.00016
O30 0.00091 0.00048 0.00039
O31 0.00002 -0.00137 0.00045
O32 0.00055 0.00049 -0.00050
O33 0.00207 0.00012 -0.00124
O34 0.00126 0.00022 -0.00029
O35 -0.00020 -0.00098 0.00165
O36 -0.00203 0.00047 0.00014

O24 moved by 0.00076 0.01498 0.00000; energy -94700.671055
K1 0.00041 0.00271 0.00119
K2 0.00028 -0.00057 -0.00040
K3 0.00039 0.00104 -0.00010
K4 -0.00006 -0.00081 0.00040
Tl1 -0.00069 0.00045 -0.00086
Tl2 -0.00082 0.00450 -0.00025
Tl3 -0.00350 -0.00227 0.00092
Tl4 0.00002 -0.00055 -0.00012
Rb1 -0.00056 -0.00425 0.00101
Rb2 -0.00168 0.00598 0.00436
Rb3 -0.00033 0.00091 -0.00028
Rb4 0.00026 -0.00125 -0.00053
P1 0.00293 -0.00418 0.00012
P2 -0.00178 0.00156 0.00456
P3 0.00025 0.00358 -0.00190
P4 0.00413 -0.00525 0.00135
P5 0.01159 -0.01055 -0.01544
P6 -0.00278 -0.00002 -0.00228
P7 0.00062 -0.00059 -0.00189
P8 -0.03268 0.09529 0.06284
P9 0.00969 0.00355 0.00773
P10 -0.00231 -0.00210 -0.00160
P11 0.00041 0.00018 -0.00039
P12 0.00473 -0.00554 0.00293
O1 -0.00325 0.00170 -0.00219
O2 0.00016 -0.00181 0.00021
O3 0.00278 -0.00206 0.00254
O4 0.00020 0.00450 0.00102
O5 0.00005 0.00541 0.00343
O6 0.00073 -0.00020 -0.00051
O7 0.00040 0.00122 0.00003
O8 -0.00155 0.00072 -0.00077
O9 -0.00110 0.00228 0.00008
O10 0.00416 0.00101 -0.00385
O11 -0.00088 -0.00146 0.00050
O12 -0.00244 0.00155 -0.00054
O13 -0.00650 0.00234 -0.00047
O14 -0.00051 0.00156 0.00186
O15 0.00169 0.00066 0.00081
O16 -0.02134 0.02970 0.05369
O17 -0.00206 -0.00461 0.00006
O18 0.00074 -0.00026 0.00196
O19 -0.00090 -0.00184 0.00063
O20 0.00765 -0.01978 -0.00388
O21 -0.00152 -0.00084 0.00617
O22 0.00117 -0.00186 -0.00112
O23 -0.00060 -0.00097 -0.00017
O24 0.04264 -0.10365 -0.08457
O25 -0.00299 -0.00735 -0.02775
O26 -0.00055 -0.00075 -0.00032
O27 -0.00108 0.00044 -0.00159
O28 -0.00209 0.00235 -0.00367
O29 0.00011 0.00184 -0.00159
O30 0.00072 0.00145 0.00051
O31 0.00005 -0.00062 0.00022
O32 -0.00108 0.00281 -0.00159
O33 -0.00070 0.00092 -0.00289
O34 0.00041 0.00212 0.00117
O35 -0.00040 0.00008 0.00130
O36 -0.00065 0.00157 -0.00013

O24 moved by -0.00076 -0.01498 0.00000; energy -94700.671063
K1 0.00041 -0.00240 -0.00077
K2 -0.00017 0.00037 0.00034
K3 0.00039 -0.00099 -0.00085
K4 0.00041 0.00202 -0.00056
Tl1 0.00125 0.00055 0.00103
Tl2 -0.00034 -0.00527 0.00089
Tl3 0.00279 0.00178 0.00005
Tl4 -0.00028 0.00088 -0.00033
Rb1 0.00088 0.00405 0.00000
Rb2 0.00217 -0.00554 -0.00356
Rb3 0.00024 -0.00121 0.00006
Rb4 -0.00005 0.00161 -0.00043
P1 -0.00072 0.00477 -0.00054
P2 0.00007 -0.00321 -0.00329
P3 0.00045 -0.00216 -0.00096
P4 -0.00120 0.00599 0.00125
P5 -0.01367 0.01174 0.01584
P6 0.00045 -0.00136 0.00131
P7 0.00084 0.00145 -0.00086
P8 0.03367 -0.09374 -0.05682
P9 -0.01211 -0.00362 -0.00485
P10 -0.00046 0.00362 0.00036
P11 -0.00052 0.00342 -0.00034
P12 -0.00151 0.00677 -0.00296
O1 0.00078 -0.00266 0.00145
O2 0.00000 0.00252 0.00202
O3 0.00098 -0.00007 0.00045
O4 0.00107 -0.00304 -0.00113
O5 -0.00027 -0.00614 -0.00279
O6 0.00024 0.00024 0.00149
O7 -0.00013 0.00040 0.00064
O8 0.00036 -0.00082 -0.00075
O9 -0.00038 -0.00145 0.00098
O10 -0.00132 -0.00065 0.00270
O11 -0.00063 0.00092 -0.00087
O12 0.00075 -0.00270 -0.00087
O13 0.00406 -0.00304 0.00061
O14 -0.00075 0.00094 0.00113
O15 0.00156 -0.00032 0.00055
O16 0.02097 -0.03170 -0.05551
O17 0.00209 0.00266 -0.00032
O18 -0.00201 0.00106 -0.00112
O19 0.00010 0.00062 -0.00124
O20 -0.00650 0.02042 0.00304
O21 0.00284 0.00181 -0.00724
O22 0.00108 0.00141 -0.00123
O23 -0.00078 -0.00120 -0.00007
O24 -0.04203 0.10210 0.08104
O25 0.00152 0.00887 0.02553
O26 -0.00085 -0.00445 -0.00152
O27 -0.00021 -0.00034 0.00083
O28 0.00321 -0.00106 0.00328
O29 -0.00030 -0.00160 0.00088
O30 -0.00024 -0.00163 -0.00038
O31 0.00004 -0.00194 0.00012
O32 0.00005 -0.00362 0.00105
O33 0.00255 -0.00042 0.00127
O34 0.00044 -0.00076 0.00010
O35 -0.00051 -0.00174 0.00118
O36 -0.00080 -0.00215 0.00060

O24 moved by 0.00145 0.00109 0.01489; energy -94700.667569
K1 -0.00066 0.00216 0.00086
K2 0.00020 -0.00022 -0.00195
K3 0.00193 0.00053 -0.00278
K4 0.00034 0.00147 -0.00103
Tl1 -0.00081 -0.00072 -0.00162
Tl2 0.00627 0.00119 0.00808
Tl3 -0.00172 -0.00072 0.00552
Tl4 -0.00053 0.00048 -0.00279
Rb1 -0.00007 -0.00002 0.00312
Rb2 -0.00070 0.00361 0.00542
Rb3 -0.00038 -0.00046 -0.00383
Rb4 0.00026 0.00031 -0.00003
P1 0.00091 0.00028 0.00034
P2 0.00090 0.00018 -0.00437
P3 0.00052 0.00075 -0.00795
P4 0.00418 -0.00253 0.00882
P5 0.01069 -0.01190 -0.01570
P6 -0.00806 -0.00352 -0.00381
P7 0.00053 -0.00054 -0.00637
P8 -0.23843 0.07077 0.50535
P9 -0.03509 0.01008 -0.00481
P10 -0.00265 0.00065 -0.00163
P11 -0.00059 0.00370 -0.00469
P12 0.00133 0.00576 0.00669
O1 -0.00115 -0.00120 -0.00138
O2 -0.00092 0.00086 0.00399
O3 0.00394 -0.00168 0.00406
O4 0.00043 0.00111 -0.00145
O5 0.00041 0.00535 0.00310
O6 0.00027 -0.00045 0.00175
O7 0.00001 0.00019 0.00284
O8 -0.00148 -0.00084 -0.00284
O9 -0.00083 0.00117 0.00090
O10 -0.00227 -0.00270 0.00172
O11 -0.00093 -0.00124 0.00340
O12 -0.00059 -0.00100 -0.00455
O13 -0.00757 0.00374 -0.00245
O14 0.00011 0.00397 0.00400
O15 0.00242 0.00005 0.00214
O16 -0.02137 0.03253 0.03472
O17 0.00661 0.00106 -0.00025
O18 0.00393 0.00288 0.00473
O19 -0.00039 -0.00036 0.00244
O20 -0.01149 0.00111 -0.00690
O21 -0.00119 0.00190 0.00476
O22 0.00172 0.00001 -0.00195
O23 -0.00094 -0.00177 0.00265
O24 0.28040 -0.09719 -0.58451
O25 0.00033 -0.01219 0.04727
O26 -0.00062 -0.00289 0.00031
O27 0.00057 -0.00107 0.00227
O28 0.00447 -0.00567 -0.00502
O29 0.00009 -0.00020 -0.00161
O30 0.00055 0.00102 0.00140
O31 0.00056 -0.00104 0.00145
O32 -0.00066 -0.00160 -0.00273
O33 0.00669 -0.00408 0.00413
O34 0.00079 0.00109 0.00027
O35 -0.00051 -0.00167 0.00379
O36 0.00019 -0.00047 -0.00332

O24 moved by -0.00145 -0.00109 -0.01489; energy -94700.667393
K1 0.00158 -0.00198 -0.00031
K2 -0.00010 0.00003 0.00190
K3 -0.00117 -0.00048 0.00184
K4 0.00001 -0.00028 0.00087
Tl1 0.00137 0.00173 0.00179
Tl2 -0.00751 -0.00196 -0.00742
Tl3 0.00107 0.00025 -0.00457
Tl4 0.00029 -0.00016 0.00236
Rb1 0.00039 -0.00022 -0.00212
Rb2 0.00116 -0.00304 -0.00463
Rb3 0.00030 0.00017 0.00364
Rb4 -0.00006 0.00005 -0.00092
P1 0.00129 0.00033 -0.00080
P2 -0.00260 -0.00181 0.00567
P3 0.00018 0.00067 0.00511
P4 -0.00125 0.00329 -0.00629
P5 -0.01281 0.01312 0.01624
P6 0.00569 0.00214 0.00289
P7 0.00093 0.00140 0.00366
P8 0.27040 -0.07837 -0.54030
P9 0.03341 -0.01035 0.00765
P10 -0.00013 0.00087 0.00043
P11 0.00049 -0.00010 0.00398
P12 0.00180 -0.00452 -0.00681
O1 -0.00130 0.00023 0.00068
O2 0.00107 -0.00016 -0.00178
O3 -0.00018 -0.00045 -0.00108
O4 0.00084 0.00035 0.00137
O5 -0.00063 -0.00612 -0.00247
O6 0.00070 0.00049 -0.00079
O7 0.00025 0.00143 -0.00218
O8 0.00029 0.00074 0.00134
O9 -0.00065 -0.00034 0.00018
O10 0.00513 0.00305 -0.00291
O11 -0.00059 0.00070 -0.00378
O12 -0.00111 -0.00014 0.00316
O13 0.00517 -0.00447 0.00261
O14 -0.00136 -0.00147 -0.00103
O15 0.00082 0.00028 -0.00079
O16 0.02127 -0.03481 -0.03607
O17 -0.00670 -0.00304 0.00001
O18 -0.00518 -0.00205 -0.00388
O19 -0.00042 -0.00087 -0.00306
O20 0.01254 -0.00047 0.00637
O21 0.00250 -0.00097 -0.00578
O22 0.00054 -0.00046 -0.00044
O23 -0.00043 -0.00039 -0.00291
O24 -0.31162 0.10444 0.62257
O25 -0.00159 0.01454 -0.05131
O26 -0.00078 -0.00232 -0.00217
O27 -0.00187 0.00118 -0.00304
O28 -0.00336 0.00702 0.00483
O29 -0.00027 0.00044 0.00094
O30 -0.00007 -0.00120 -0.00128
O31 -0.00047 -0.00151 -0.00113
O32 -0.00035 0.00076 0.00225
O33 -0.00497 0.00467 -0.00583
O34 0.00007 0.00027 0.00098
O35 -0.00040 0.00000 -0.00132
O36 -0.00166 -0.00011 0.00382

O25 moved by 0.01500 -0.00001 0.00000; energy -94700.668324
K1 0.00022 0.00105 -0.00235
K2 -0.00035 0.00057 0.00032
K3 -0.00718 -0.00054 0.00363
K4 0.00247 0.00133 0.00080
Tl1 0.00085 -0.00339 -0.00016
Tl2 -0.00563 -0.00121 0.00442
Tl3 -0.00351 -0.00724 -0.00205
Tl4 -0.00210 0.00241 -0.00367
Rb1 0.00105 0.00163 0.00012
Rb2 0.00115 -0.00118 -0.00017
Rb3 0.00215 -0.00186 -0.00140
Rb4 -0.00044 0.00063 -0.00093
P1 -0.00634 0.00323 0.00141
P2 -0.00058 -0.00107 -0.00230
P3 -0.00120 -0.00092 -0.00369
P4 -0.00288 0.00608 0.00128
P5 -0.00585 0.01378 0.01110
P6 -0.00158 -0.00180 -0.00363
P7 0.00063 -0.00104 -0.00291
P8 0.09667 -0.02262 0.03668
P9 0.22984 -0.02110 0.05513
P10 0.00012 0.00136 -0.00287
P11 0.00006 0.00328 -0.00247
P12 0.01413 0.03057 0.00939
O1 0.00195 -0.00598 0.00081
O2 -0.00005 0.00136 0.00247
O3 0.00278 -0.00113 0.00270
O4 0.00230 -0.00201 -0.00226
O5 -0.00160 -0.00507 -0.00189
O6 0.00061 -0.00003 0.00118
O7 -0.00024 0.00044 0.00103
O8 0.00104 -0.00098 -0.00161
O9 0.00108 -0.00004 -0.00022
O10 0.00063 -0.00032 0.00131
O11 0.00031 0.00014 0.00076
O12 0.00070 -0.00297 -0.00054
O13 0.00184 -0.00390 0.00013
O14 -0.00056 0.00250 0.00270
O15 0.00158 0.00010 0.00172
O16 -0.00673 -0.02400 -0.00095
O17 0.05055 0.01407 0.01120
O18 -0.00040 0.00088 0.00175
O19 0.00042 0.00064 0.00093
O20 0.06180 -0.02813 0.04913
O21 0.00095 -0.00378 -0.00530
O22 0.00151 0.00003 0.00043
O23 -0.00127 -0.00062 -0.00001
O24 -0.01790 -0.00121 0.00235
O25 -0.45983 0.12541 -0.16885
O26 -0.00094 -0.00278 0.00002
O27 -0.00021 -0.00060 0.00100
O28 0.03265 -0.03738 -0.01709
O29 0.00320 0.00052 -0.00138
O30 -0.00095 -0.00035 0.00160
O31 0.00139 -0.00105 0.00079
O32 -0.00744 -0.00336 -0.00170
O33 0.02051 -0.01610 0.02237
O34 -0.00071 0.00111 0.00243
O35 -0.00115 -0.00172 0.00244
O36 0.00040 -0.00564 -0.00521

O25 moved by -0.01500 0.00001 0.00000; energy -94700.668202
K1 0.00059 -0.00072 0.00273
K2 0.00047 -0.00078 -0.00038
K3 0.00817 0.00057 -0.00460
K4 -0.00215 -0.00014 -0.00098
Tl1 -0.00032 0.00448 0.00033
Tl2 0.00432 0.00048 -0.00396
Tl3 0.00290 0.00675 0.00295
Tl4 0.00189 -0.00214 0.00333
Rb1 -0.00075 -0.00190 0.00090
Rb2 -0.00055 0.00147 0.00071
Rb3 -0.00227 0.00160 0.00122
Rb4 0.00065 -0.00028 -0.00002
P1 0.00867 -0.00273 -0.00186
P2 -0.00116 -0.00057 0.00364
P3 0.00191 0.00236 0.00092
P4 0.00591 -0.00542 0.00130
P5 0.00405 -0.01283 -0.01107
P6 -0.00069 0.00045 0.00272
P7 0.00083 0.00192 0.00024
P8 -0.09216 0.01960 -0.03195
P9 -0.25890 0.02683 -0.06208
P10 -0.00290 0.00015 0.00169
P11 -0.00017 0.00028 0.00181
P12 -0.01129 -0.02995 -0.00970
O1 -0.00445 0.00513 -0.00155
O2 0.00022 -0.00067 -0.00029
O3 0.00095 -0.00100 0.00027
O4 -0.00106 0.00353 0.00221
O5 0.00141 0.00449 0.00264
O6 0.00036 0.00007 -0.00022
O7 0.00051 0.00120 -0.00038
O8 -0.00227 0.00088 0.00011
O9 -0.00259 0.00089 0.00128
O10 0.00229 0.00071 -0.00254
O11 -0.00184 -0.00069 -0.00118
O12 -0.00245 0.00185 -0.00086
O13 -0.00444 0.00325 0.00001
O14 -0.00071 -0.00003 0.00025
O15 0.00164 0.00024 -0.00039
O16 0.00578 0.02343 0.00028
O17 -0.05267 -0.01711 -0.01198
O18 -0.00092 -0.00010 -0.00096
O19 -0.00123 -0.00188 -0.00159
O20 -0.05883 0.02806 -0.04899
O21 0.00028 0.00475 0.00440
O22 0.00074 -0.00048 -0.00278
O23 -0.00010 -0.00154 -0.00027
O24 0.01582 0.00159 -0.00312
O25 0.48703 -0.12833 0.17446
O26 -0.00045 -0.00242 -0.00189
O27 -0.00109 0.00072 -0.00180
O28 -0.03286 0.04009 0.01763
O29 -0.00342 -0.00025 0.00070
O30 0.00143 0.00017 -0.00151
O31 -0.00133 -0.00151 -0.00048
O32 0.00658 0.00255 0.00121
O33 -0.01937 0.01746 -0.02523
O34 0.00157 0.00025 -0.00119
O35 0.00025 0.00008 0.00000
O36 -0.00187 0.00517 0.00583

O25 moved by 0.00076 0.01498 0.00000; energy -94700.670043
K1 0.00080 -0.00028 0.00189
K2 0.00033 -0.00110 -0.00072
K3 0.00039 0.00358 -0.00149
K4 -0.00100 -0.00432 0.00159
Tl1 -0.00081 -0.00142 -0.00160
Tl2 -0.00107 0.00092 0.00149
Tl3 -0.00083 0.00207 -0.00149
Tl4 0.00126 -0.00184 0.00263
Rb1 -0.00073 -0.00325 0.00151
Rb2 -0.00023 0.00167 0.00012
Rb3 -0.00075 0.00232 0.00025
Rb4 0.00040 -0.00076 -0.00027
P1 0.00586 -0.00686 -0.00054
P2 -0.00109 -0.00081 0.00278
P3 0.00089 0.00366 -0.00174
P4 0.00468 -0.00731 0.00327
P5 0.01192 -0.01515 -0.02264
P6 -0.00053 0.00119 0.00037
P7 0.00082 0.00051 0.00121
P8 -0.02978 0.12238 -0.08381
P9 0.00108 0.07393 -0.01239
P10 -0.00211 -0.00090 0.00026
P11 0.00009 -0.00010 -0.00004
P12 0.00476 -0.01632 -0.00525
O1 -0.00485 0.00386 -0.00225
O2 0.00018 -0.00058 0.00048
O3 0.00189 -0.00179 0.00164
O4 -0.00047 0.00555 0.00205
O5 0.00084 0.00663 0.00447
O6 0.00044 0.00020 -0.00007
O7 0.00044 0.00142 0.00020
O8 -0.00149 0.00149 -0.00106
O9 -0.00132 0.00334 0.00012
O10 0.00193 0.00066 -0.00195
O11 -0.00102 -0.00134 0.00074
O12 -0.00233 0.00168 -0.00168
O13 -0.00713 0.00377 -0.00083
O14 -0.00060 -0.00005 0.00014
O15 0.00127 0.00058 -0.00029
O16 -0.01876 0.05530 -0.01100
O17 0.02680 -0.01089 0.00983
O18 -0.00106 -0.00041 -0.00021
O19 -0.00102 -0.00227 -0.00081
O20 -0.01115 -0.00645 -0.00967
O21 -0.00194 0.00352 0.00579
O22 0.00133 -0.00148 -0.00146
O23 -0.00008 -0.00110 -0.00170
O24 -0.00353 -0.00796 -0.01243
O25 0.09899 -0.24144 0.14845
O26 -0.00068 -0.00142 -0.00079
O27 -0.00103 0.00074 -0.00124
O28 -0.03134 0.01444 0.01068
O29 -0.00046 0.00244 -0.00015
O30 0.00094 0.00034 -0.00095
O31 -0.00084 -0.00082 -0.00057
O32 -0.00293 0.00876 0.00413
O33 -0.03304 0.00671 -0.03059
O34 0.00077 0.00121 0.00018
O35 -0.00031 0.00085 0.00120
O36 -0.00284 0.00274 0.00412

O25 moved by -0.00076 -0.01498 0.00000; energy -94700.669998
K1 -0.00003 0.00062 -0.00158
K2 -0.00023 0.00091 0.00068
K3 0.00034 -0.00354 0.00059
K4 0.00136 0.00553 -0.00173
Tl1 0.00138 0.00238 0.00177
Tl2 -0.00017 -0.00171 -0.00086
Tl3 0.00015 -0.00260 0.00240
Tl4 -0.00152 0.00217 -0.00307
Rb1 0.00106 0.00305 -0.00053
Rb2 0.00087 -0.00143 0.00038
Rb3 0.00068 -0.00263 -0.00047
Rb4 -0.00020 0.00113 -0.00070
P1 -0.00370 0.00749 0.00013
P2 -0.00064 -0.00085 -0.00151
P3 -0.00021 -0.00226 -0.00111
P4 -0.00180 0.00813 -0.00073
P5 -0.01416 0.01654 0.02353
P6 -0.00178 -0.00256 -0.00134
P7 0.00063 0.00035 -0.00394
P8 0.03719 -0.12554 0.09231
P9 -0.00175 -0.07404 0.01559
P10 -0.00064 0.00243 -0.00151
P11 -0.00019 0.00369 -0.00067
P12 -0.00143 0.01774 0.00522
O1 0.00239 -0.00487 0.00152
O2 -0.00002 0.00130 0.00174
O3 0.00187 -0.00033 0.00135
O4 0.00175 -0.00413 -0.00216
O5 -0.00109 -0.00743 -0.00390
O6 0.00054 -0.00016 0.00104
O7 -0.00018 0.00021 0.00046
O8 0.00031 -0.00160 -0.00046
O9 -0.00014 -0.00251 0.00093
O10 0.00094 -0.00027 0.00077
O11 -0.00049 0.00082 -0.00112
O12 0.00066 -0.00284 0.00030
O13 0.00477 -0.00452 0.00097
O14 -0.00067 0.00255 0.00284
O15 0.00196 -0.00025 0.00166
O16 0.01871 -0.05918 0.01088
O17 -0.02681 0.00906 -0.01014
O18 -0.00023 0.00121 0.00104
O19 0.00023 0.00105 0.00018
O20 0.01290 0.00721 0.00879
O21 0.00328 -0.00263 -0.00693
O22 0.00093 0.00103 -0.00088
O23 -0.00130 -0.00107 0.00145
O24 0.00140 0.00824 0.01268
O25 -0.10594 0.24770 -0.15852
O26 -0.00073 -0.00379 -0.00106
O27 -0.00026 -0.00064 0.00047
O28 0.03207 -0.01335 -0.01081
O29 0.00030 -0.00221 -0.00055
O30 -0.00048 -0.00053 0.00109
O31 0.00094 -0.00174 0.00090
O32 0.00179 -0.00941 -0.00454
O33 0.03451 -0.00622 0.02837
O34 0.00008 0.00015 0.00111
O35 -0.00061 -0.00251 0.00127
O36 0.00136 -0.00336 -0.00364

O25 moved by 0.00145 0.00109 0.01489; energy -94700.669239
K1 -0.00117 0.00224 -0.00364
K2 -0.00001 0.00024 -0.00046
K3 -0.00049 -0.00116 0.00219
K4 0.00191 0.00467 0.00060
Tl1 0.00028 -0.00203 0.00076
Tl2 0.00073 0.00081 0.00382
Tl3 -0.00234 -0.00549 0.00037
Tl4 -0.00239 0.00336 -0.00495
Rb1 0.00064 0.00159 0.00056
Rb2 0.00174 -0.00287 -0.00280
Rb3 0.00045 -0.00297 -0.00551
Rb4 -0.00011 0.00057 -0.00156
P1 -0.00120 0.00329 0.00405
P2 -0.00008 -0.00112 -0.00524
P3 -0.00085 -0.00212 -0.00620
P4 -0.00040 0.00433 0.00410
P5 -0.00536 0.00455 0.02087
P6 -0.00275 -0.00315 -0.00630
P7 0.00037 0.00013 -0.00740
P8 0.05862 -0.07892 0.18793
P9 0.05206 -0.01111 0.09510
P10 -0.00046 0.00192 -0.00465
P11 -0.00070 0.00353 -0.00378
P12 0.00363 0.00382 0.00711
O1 -0.00101 -0.00137 -0.00325
O2 -0.00043 0.00213 0.00400
O3 0.00310 -0.00109 0.00394
O4 0.00139 -0.00186 -0.00300
O5 -0.00036 -0.00300 -0.00384
O6 0.00051 -0.00012 0.00213
O7 0.00002 0.00064 0.00197
O8 0.00000 -0.00125 -0.00246
O9 0.00000 0.00005 -0.00120
O10 -0.00043 -0.00104 0.00277
O11 -0.00041 0.00037 0.00162
O12 0.00052 -0.00288 -0.00181
O13 -0.00018 -0.00204 -0.00293
O14 -0.00063 0.00378 0.00485
O15 0.00259 -0.00058 0.00332
O16 0.00229 -0.01850 -0.01578
O17 0.02977 0.00880 -0.01262
O18 0.00060 0.00158 0.00340
O19 0.00061 0.00108 0.00206
O20 0.03267 -0.01488 0.00955
O21 -0.00097 0.00778 -0.00548
O22 0.00082 0.00052 0.00134
O23 -0.00162 -0.00217 0.00307
O24 0.00340 -0.02803 0.05117
O25 -0.20965 0.16132 -0.33806
O26 -0.00082 -0.00292 0.00058
O27 0.00043 -0.00105 0.00222
O28 -0.00945 0.00339 -0.01434
O29 0.00044 -0.00085 -0.00299
O30 -0.00076 -0.00019 0.00277
O31 0.00153 -0.00174 0.00193
O32 -0.00333 0.00085 -0.00287
O33 0.04834 -0.02853 0.02899
O34 -0.00061 0.00109 0.00303
O35 -0.00088 -0.00244 0.00283
O36 0.00035 -0.00094 -0.00192

O25 moved by -0.00145 -0.00109 -0.01489; energy -94700.669332
K1 0.00192 -0.00186 0.00393
K2 0.00012 -0.00043 0.00040
K3 0.00126 0.00120 -0.00311
K4 -0.00155 -0.00345 -0.00078
Tl1 0.00028 0.00300 -0.00060
Tl2 -0.00193 -0.00159 -0.00318
Tl3 0.00165 0.00490 0.00058
Tl4 0.00215 -0.00305 0.00452
Rb1 -0.00031 -0.00179 0.00046
Rb2 -0.00108 0.00306 0.00330
Rb3 -0.00052 0.00268 0.00532
Rb4 0.00031 -0.00020 0.00061
P1 0.00334 -0.00264 -0.00448
P2 -0.00163 -0.00053 0.00646
P3 0.00153 0.00353 0.00332
P4 0.00332 -0.00350 -0.00149
P5 0.00331 -0.00326 -0.02037
P6 0.00041 0.00175 0.00531
P7 0.00109 0.00073 0.00466
P8 -0.04826 0.06774 -0.17529
P9 -0.05723 0.01185 -0.09232
P10 -0.00229 -0.00038 0.00343
P11 0.00058 0.00008 0.00304
P12 -0.00040 -0.00223 -0.00711
O1 -0.00142 0.00034 0.00257
O2 0.00058 -0.00141 -0.00176
O3 0.00066 -0.00104 -0.00094
O4 -0.00011 0.00327 0.00288
O5 0.00013 0.00225 0.00448
O6 0.00046 0.00016 -0.00115
O7 0.00024 0.00098 -0.00129
O8 -0.00119 0.00112 0.00093
O9 -0.00147 0.00077 0.00227
O10 0.00329 0.00140 -0.00393
O11 -0.00110 -0.00091 -0.00198
O12 -0.00222 0.00170 0.00039
O13 -0.00228 0.00131 0.00306
O14 -0.00063 -0.00127 -0.00185
O15 0.00065 0.00092 -0.00196
O16 -0.00295 0.01700 0.01474
O17 -0.02968 -0.01078 0.01275
O18 -0.00187 -0.00076 -0.00256
O19 -0.00141 -0.00229 -0.00267
O20 -0.03023 0.01517 -0.01042
O21 0.00230 -0.00688 0.00444
O22 0.00144 -0.00095 -0.00368
O23 0.00024 0.00001 -0.00331
O24 -0.00562 0.02702 -0.04880
O25 0.20386 -0.14909 0.32355
O26 -0.00058 -0.00229 -0.00242
O27 -0.00171 0.00114 -0.00296
O28 0.01096 -0.00242 0.01382
O29 -0.00061 0.00108 0.00229
O30 0.00122 0.00000 -0.00264
O31 -0.00144 -0.00081 -0.00160
O32 0.00227 -0.00174 0.00232
O33 -0.04756 0.03006 -0.03147
O34 0.00145 0.00027 -0.00175
O35 -0.00003 0.00077 -0.00034
O36 -0.00178 0.00029 0.00233

O26 moved by 0.01500 -0.00001 0.00000; energy -94700.670362
K1 0.00079 -0.00189 0.00127
K2 -0.00275 -0.00124 -0.00125
K3 0.00008 0.00018 -0.00042
K4 0.00062 0.00016 -0.00027
Tl1 0.00030 0.00096 0.00091
Tl2 -0.00109 -0.00015 -0.00026
Tl3 -0.00088 0.00053 0.00144
Tl4 -0.00183 -0.00083 0.00271
Rb1 0.00135 -0.00040 0.00063
Rb2 0.00108 -0.00070 -0.00042
Rb3 0.00034 -0.00019 -0.00032
Rb4 -0.00530 0.00147 0.00030
P1 0.00054 0.00007 0.00060
P2 -0.00843 0.01087 -0.01571
P3 -0.00196 0.00293 -0.00037
P4 0.00034 0.00050 0.00268
P5 -0.00067 0.00103 0.00031
P6 -0.00277 0.00162 -0.00040
P7 -0.00080 0.00887 -0.00237
P8 0.00227 -0.00034 0.00099
P9 -0.00070 0.00009 0.00159
P10 0.09201 0.06392 0.00609
P11 0.09323 -0.02885 -0.06491
P12 0.00222 0.00063 -0.00030
O1 -0.00119 -0.00046 -0.00044
O2 0.00085 -0.00366 0.00107
O3 0.00337 -0.00203 0.00209
O4 0.00088 0.00048 -0.00062
O5 -0.00043 -0.00055 0.00010
O6 0.00610 -0.00027 0.00308
O7 -0.01063 0.01698 0.01086
O8 0.00000 0.00010 -0.00111
O9 -0.00034 0.00046 0.00004
O10 0.00332 -0.00362 0.00383
O11 -0.00025 -0.00123 -0.00088
O12 -0.00006 -0.00053 -0.00190
O13 -0.00125 -0.00030 -0.00046
O14 0.00008 -0.00119 0.00011
O15 -0.00652 -0.01425 0.00456
O16 -0.00044 -0.00076 -0.00043
O17 -0.00018 -0.00127 -0.00011
O18 -0.00041 0.00009 0.00029
O19 -0.00022 -0.00076 -0.00073
O20 0.00049 0.00002 -0.00065
O21 0.00069 0.00039 -0.00036
O22 0.00196 -0.00070 -0.00131
O23 -0.00070 -0.00296 0.00126
O24 -0.00145 0.00019 0.00016
O25 -0.00098 0.00088 -0.00123
O26 -0.19309 -0.02066 0.06997
O27 0.02984 -0.03176 -0.01226
O28 0.00047 0.00055 -0.00012
O29 0.00020 0.00035 -0.00082
O30 0.01749 0.04132 0.01187
O31 0.00670 -0.00922 0.00486
O32 -0.00091 -0.00050 -0.00040
O33 0.00051 0.00042 -0.00089
O34 -0.00986 -0.01963 -0.01591
O35 -0.01172 -0.00488 -0.00678
O36 -0.00041 -0.00031 0.00069

O26 moved by -0.01500 0.00001 0.00000; energy -94700.670391
K1 -0.00001 0.00224 -0.00095
K2 0.00286 0.00103 0.00117
K3 0.00069 -0.00014 -0.00049
K4 -0.00026 0.00103 0.00012
Tl1 0.00024 0.00006 -0.00073
Tl2 -0.00013 -0.00063 0.00086
Tl3 0.00022 -0.00106 -0.00052
Tl4 0.00156 0.00115 -0.00315
Rb1 -0.00103 0.00019 0.00037
Rb2 -0.00045 0.00092 0.00093
Rb3 -0.00043 -0.00010 0.00012
Rb4 0.00551 -0.00109 -0.00124
P1 0.00166 0.00053 -0.00103
P2 0.00670 -0.01258 0.01717
P3 0.00267 -0.00156 -0.00249
P4 0.00259 0.00027 -0.00009
P5 -0.00138 0.00021 0.00016
P6 0.00048 -0.00303 -0.00056
P7 0.00251 -0.00792 -0.00030
P8 0.00118 -0.00020 0.00087
P9 -0.00144 -0.00027 0.00133
P10 -0.09293 -0.06216 -0.00742
P11 -0.09196 0.03370 0.06543
P12 0.00093 0.00057 0.00020
O1 -0.00127 -0.00051 -0.00028
O2 -0.00068 0.00445 0.00114
O3 0.00037 -0.00008 0.00089
O4 0.00038 0.00096 0.00052
O5 0.00020 -0.00016 0.00055
O6 -0.00514 0.00031 -0.00214
O7 0.01091 -0.01511 -0.01014
O8 -0.00119 -0.00021 -0.00041
O9 -0.00114 0.00037 0.00103
O10 -0.00046 0.00405 -0.00508
O11 -0.00127 0.00071 0.00051
O12 -0.00164 -0.00063 0.00047
O13 -0.00122 -0.00041 0.00059
O14 -0.00138 0.00369 0.00287
O15 0.00956 0.01477 -0.00318
O16 -0.00013 -0.00067 -0.00032
O17 0.00017 -0.00070 -0.00016
O18 -0.00089 0.00073 0.00054
O19 -0.00058 -0.00044 0.00011
O20 0.00079 0.00065 -0.00045
O21 0.00060 0.00055 -0.00065
O22 0.00029 0.00026 -0.00103
O23 -0.00072 0.00078 -0.00153
O24 -0.00057 -0.00015 -0.00007
O25 -0.00049 0.00081 -0.00103
O26 0.19012 0.01385 -0.07322
O27 -0.03229 0.03287 0.01201
O28 0.00066 0.00078 -0.00015
O29 -0.00039 -0.00010 0.00013
O30 -0.01771 -0.04256 -0.01203
O31 -0.00649 0.00647 -0.00441
O32 -0.00010 -0.00032 -0.00011
O33 0.00129 0.00011 -0.00076
O34 0.01065 0.02093 0.01694
O35 0.01097 0.00308 0.00925
O36 -0.00104 -0.00028 -0.00021

O26 moved by 0.00076 0.01498 0.00000; energy -94700.667881
K1 -0.00150 -0.00261 0.00604
K2 -0.00292 0.00213 -0.00322
K3 0.00064 -0.00172 -0.00046
K4 -0.00051 0.00279 -0.00024
Tl1 0.00168 0.00013 -0.00421
Tl2 0.00007 -0.00221 0.00163
Tl3 0.00132 -0.00372 -0.00358
Tl4 -0.00073 0.00263 0.00635
Rb1 -0.00068 0.00386 -0.00115
Rb2 -0.00086 -0.00515 -0.00053
Rb3 -0.00058 -0.00712 -0.00068
Rb4 0.00021 0.00517 -0.00088
P1 0.00120 0.00425 -0.00180
P2 0.00969 -0.01484 0.01790
P3 0.00448 -0.01125 -0.00285
P4 0.00233 0.00358 -0.00010
P5 -0.00151 0.00102 -0.00424
P6 0.00023 -0.01432 0.00100
P7 0.03695 -0.00072 0.01088
P8 -0.00004 -0.00289 0.00124
P9 -0.00133 -0.00386 0.00077
P10 0.05320 0.23046 0.05127
P11 -0.00870 0.12546 0.05816
P12 0.00074 -0.00057 -0.00448
O1 -0.00043 -0.00165 0.00142
O2 -0.00245 0.00856 0.00244
O3 -0.00099 0.00403 -0.00147
O4 0.00046 -0.00139 0.00003
O5 0.00040 -0.00084 0.00203
O6 -0.00300 0.00070 -0.00322
O7 -0.00204 0.06099 0.05367
O8 -0.00113 -0.00112 0.00066
O9 -0.00092 -0.00288 0.00159
O10 -0.00420 0.00345 -0.00882
O11 -0.00171 0.00385 0.00012
O12 -0.00120 -0.00259 -0.00058
O13 -0.00048 -0.00124 0.00172
O14 -0.00510 0.00860 0.00366
O15 -0.01942 0.05221 -0.02126
O16 -0.00021 0.00076 0.00131
O17 0.00059 0.00129 -0.00003
O18 -0.00074 0.00645 -0.00019
O19 0.00010 0.00447 -0.00118
O20 0.00144 0.00265 -0.00026
O21 0.00119 0.00089 0.00247
O22 0.00080 0.00302 -0.00137
O23 -0.00596 0.00239 -0.00647
O24 -0.00089 0.00186 -0.00039
O25 -0.00093 0.00203 -0.00152
O26 -0.02251 -0.51678 -0.20381
O27 -0.03771 0.01319 0.00511
O28 0.00053 0.00292 0.00121
O29 -0.00072 -0.00179 0.00087
O30 0.02991 0.02554 0.00617
O31 -0.00703 -0.00635 -0.00329
O32 0.00027 -0.00025 0.00155
O33 0.00064 0.00208 -0.00133
O34 -0.00255 0.03467 0.03171
O35 -0.00661 -0.02020 0.00788
O36 -0.00086 -0.00001 0.00272

O26 moved by -0.00076 -0.01498 0.00000; energy -94700.667825
K1 0.00232 0.00313 -0.00579
K2 0.00304 -0.00232 0.00319
K3 0.00013 0.00178 -0.00046
K4 0.00089 -0.00165 0.00011
Tl1 -0.00116 0.00094 0.00445
Tl2 -0.00130 0.00146 -0.00104
Tl3 -0.00201 0.00325 0.00459
Tl4 0.00048 -0.00238 -0.00688
Rb1 0.00101 -0.00413 0.00217
Rb2 0.00152 0.00545 0.00105
Rb3 0.00051 0.00689 0.00046
Rb4 0.00000 -0.00487 -0.00008
P1 0.00099 -0.00372 0.00141
P2 -0.01151 0.01339 -0.01688
P3 -0.00384 0.01279 0.00002
P4 0.00059 -0.00285 0.00270
P5 -0.00054 0.00026 0.00473
P6 -0.00258 0.01311 -0.00196
P7 -0.03622 0.00145 -0.01383
P8 0.00352 0.00239 0.00063
P9 -0.00079 0.00373 0.00215
P10 -0.06377 -0.25675 -0.06179
P11 0.00534 -0.11798 -0.05178
P12 0.00243 0.00177 0.00445
O1 -0.00204 0.00070 -0.00217
O2 0.00263 -0.00796 -0.00023
O3 0.00479 -0.00622 0.00450
O4 0.00082 0.00286 -0.00013
O5 -0.00064 0.00012 -0.00140
O6 0.00401 -0.00068 0.00424
O7 0.00257 -0.05754 -0.05153
O8 -0.00005 0.00101 -0.00220
O9 -0.00055 0.00376 -0.00055
O10 0.00706 -0.00310 0.00766
O11 0.00020 -0.00444 -0.00049
O12 -0.00050 0.00145 -0.00083
O13 -0.00200 0.00052 -0.00159
O14 0.00393 -0.00619 -0.00071
O15 0.02322 -0.05411 0.02365
O16 -0.00036 -0.00222 -0.00209
O17 -0.00062 -0.00330 -0.00024
O18 -0.00055 -0.00571 0.00102
O19 -0.00090 -0.00573 0.00057
O20 -0.00018 -0.00202 -0.00085
O21 0.00011 0.00004 -0.00348
O22 0.00146 -0.00350 -0.00099
O23 0.00470 -0.00459 0.00635
O24 -0.00114 -0.00184 0.00048
O25 -0.00055 -0.00035 -0.00074
O26 0.03236 0.53820 0.20443
O27 0.03642 -0.01351 -0.00565
O28 0.00061 -0.00161 -0.00150
O29 0.00054 0.00207 -0.00158
O30 -0.03062 -0.02631 -0.00627
O31 0.00718 0.00399 0.00364
O32 -0.00130 -0.00057 -0.00208
O33 0.00116 -0.00155 -0.00031
O34 0.00374 -0.03460 -0.03201
O35 0.00600 0.01836 -0.00631
O36 -0.00060 -0.00058 -0.00226

O26 moved by 0.00145 0.00109 0.01489; energy -94700.669070
K1 0.00046 0.00185 0.00366
K2 -0.00243 0.00010 -0.00069
K3 0.00053 -0.00071 -0.00122
K4 -0.00156 0.00342 -0.00315
Tl1 0.00288 -0.00311 -0.00597
Tl2 -0.00051 -0.00077 -0.00063
Tl3 0.00151 -0.00356 -0.00416
Tl4 0.00197 0.00425 0.00490
Rb1 -0.00178 0.00193 -0.00535
Rb2 -0.00082 -0.00320 0.00044
Rb3 -0.00030 -0.00336 -0.00026
Rb4 0.00243 0.00160 -0.00027
P1 0.00175 0.00323 -0.00519
P2 0.00162 -0.00602 0.02355
P3 0.00244 -0.00403 0.00097
P4 0.00352 0.00156 -0.00456
P5 -0.00246 -0.00104 -0.00503
P6 0.00029 -0.00567 0.00380
P7 0.00578 0.00244 0.00664
P8 -0.00022 -0.00192 -0.00192
P9 -0.00192 -0.00204 -0.00187
P10 0.01065 0.05297 0.09301
P11 -0.04457 0.09021 0.19465
P12 0.00022 -0.00014 -0.00580
O1 -0.00034 -0.00177 0.00251
O2 -0.00123 0.00237 -0.00186
O3 0.00005 0.00126 -0.00131
O4 0.00010 0.00064 0.00225
O5 0.00114 0.00044 0.00313
O6 -0.00152 0.00012 -0.00452
O7 -0.00390 0.03488 0.01331
O8 -0.00170 -0.00082 0.00255
O9 -0.00153 -0.00229 0.00309
O10 0.00858 -0.00579 -0.00584
O11 -0.00145 0.00222 -0.00153
O12 -0.00283 -0.00159 0.00251
O13 -0.00028 -0.00112 0.00329
O14 -0.00115 0.00235 -0.00143
O15 -0.00151 -0.01031 -0.01370
O16 -0.00016 0.00122 0.00232
O17 0.00046 0.00125 0.00144
O18 -0.00110 0.00270 -0.00169
O19 -0.00035 0.00074 -0.00193
O20 0.00177 0.00223 0.00069
O21 0.00124 0.00083 0.00200
O22 0.00129 0.00104 -0.00270
O23 -0.00149 -0.00038 -0.00228
O24 -0.00102 0.00077 0.00123
O25 0.00018 0.00103 0.00024
O26 0.05457 -0.25379 -0.35645
O27 -0.01950 0.01041 -0.01345
O28 0.00051 0.00266 0.00217
O29 -0.00052 -0.00153 0.00226
O30 0.01994 0.02166 -0.01385
O31 0.00098 -0.00608 -0.00247
O32 0.00048 -0.00002 0.00235
O33 0.00066 0.00049 0.00034
O34 -0.00479 0.05657 0.03031
O35 -0.02396 0.00941 0.05842
O36 -0.00118 0.00021 0.00299

O26 moved by -0.00145 -0.00109 -0.01489; energy -94700.669180
K1 0.00031 -0.00148 -0.00331
K2 0.00250 -0.00028 0.00064
K3 0.00025 0.00074 0.00031
K4 0.00188 -0.00217 0.00298
Tl1 -0.00228 0.00403 0.00606
Tl2 -0.00070 -0.00001 0.00122
Tl3 -0.00218 0.00304 0.00508
Tl4 -0.00219 -0.00386 -0.00525
Rb1 0.00211 -0.00214 0.00637
Rb2 0.00145 0.00340 0.00005
Rb3 0.00021 0.00302 0.00007
Rb4 -0.00224 -0.00121 -0.00072
P1 0.00046 -0.00261 0.00473
P2 -0.00328 0.00434 -0.02219
P3 -0.00173 0.00536 -0.00378
P4 -0.00057 -0.00077 0.00710
P5 0.00039 0.00225 0.00547
P6 -0.00258 0.00419 -0.00477
P7 -0.00390 -0.00165 -0.00922
P8 0.00366 0.00136 0.00375
P9 -0.00023 0.00183 0.00478
P10 -0.01379 -0.05427 -0.09424
P11 0.03729 -0.07524 -0.18233
P12 0.00294 0.00135 0.00563
O1 -0.00212 0.00079 -0.00320
O2 0.00137 -0.00162 0.00407
O3 0.00367 -0.00335 0.00428
O4 0.00116 0.00080 -0.00233
O5 -0.00134 -0.00114 -0.00245
O6 0.00245 -0.00009 0.00547
O7 0.00426 -0.03199 -0.01227
O8 0.00049 0.00070 -0.00405
O9 0.00004 0.00309 -0.00202
O10 -0.00573 0.00621 0.00462
O11 -0.00007 -0.00273 0.00112
O12 0.00112 0.00042 -0.00389
O13 -0.00219 0.00040 -0.00313
O14 -0.00016 0.00022 0.00445
O15 0.00455 0.01112 0.01477
O16 -0.00040 -0.00262 -0.00304
O17 -0.00047 -0.00318 -0.00170
O18 -0.00019 -0.00185 0.00252
O19 -0.00045 -0.00193 0.00128
O20 -0.00048 -0.00156 -0.00179
O21 0.00006 0.00012 -0.00300
O22 0.00096 -0.00145 0.00037
O23 0.00005 -0.00174 0.00193
O24 -0.00101 -0.00072 -0.00112
O25 -0.00165 0.00067 -0.00249
O26 -0.04782 0.23935 0.33957
O27 0.01797 -0.01030 0.01243
O28 0.00062 -0.00131 -0.00243
O29 0.00033 0.00175 -0.00294
O30 -0.01940 -0.02167 0.01437
O31 -0.00097 0.00349 0.00273
O32 -0.00150 -0.00081 -0.00283
O33 0.00114 0.00005 -0.00200
O34 0.00607 -0.05657 -0.02982
O35 0.02208 -0.01097 -0.05346
O36 -0.00028 -0.00079 -0.00246

O27 moved by 0.01500 -0.00001 0.00000; energy -94700.668229
K1 -0.00298 -0.00053 0.00275
K2 -0.00765 -0.00063 0.00399
K3 0.00001 0.00055 -0.00033
K4 -0.00094 0.00219 -0.00236
Tl1 0.00358 -0.00243 -0.00231
Tl2 -0.00064 0.00070 -0.00343
Tl3 -0.00093 0.00076 0.00035
Tl4 0.00329 0.00189 0.00085
Rb1 0.00095 -0.00129 0.00027
Rb2 0.00119 0.00184 -0.00004
Rb3 0.00054 -0.00282 -0.00048
Rb4 -0.00242 -0.00415 -0.00211
P1 0.00130 -0.00019 -0.00179
P2 0.09487 -0.01236 0.02472
P3 -0.00472 0.01453 0.00982
P4 0.00150 -0.00052 -0.00205
P5 -0.00235 -0.00098 -0.00230
P6 -0.00529 0.00566 -0.00050
P7 -0.00582 0.00454 -0.00037
P8 0.00177 -0.00084 -0.00175
P9 -0.00081 0.00127 -0.00023
P10 0.01290 0.03095 0.00897
P11 0.25987 -0.02085 0.05340
P12 0.00216 0.00148 -0.00152
O1 -0.00134 -0.00073 0.00050
O2 -0.00689 -0.02433 0.00091
O3 0.00517 -0.00478 0.00166
O4 0.00065 0.00170 0.00103
O5 0.00056 0.00083 0.00167
O6 0.05205 -0.02789 0.04922
O7 0.05184 0.01406 0.01211
O8 -0.00069 0.00043 0.00103
O9 -0.00120 0.00048 0.00082
O10 -0.01752 -0.00093 0.00029
O11 -0.00055 -0.00465 -0.00539
O12 -0.00050 0.00029 0.00132
O13 -0.00056 -0.00053 0.00159
O14 0.00087 -0.00206 -0.00052
O15 0.00411 -0.00545 0.00202
O16 -0.00044 0.00050 0.00110
O17 -0.00052 -0.00107 0.00130
O18 0.00092 -0.00048 -0.00027
O19 -0.00147 -0.00593 -0.00251
O20 0.00101 0.00009 0.00016
O21 0.00176 0.00082 0.00073
O22 0.00247 -0.00257 -0.00086
O23 0.00059 -0.00203 -0.00023
O24 -0.00187 -0.00038 0.00141
O25 -0.00029 0.00043 -0.00005
O26 0.03098 -0.04198 -0.02043
O27 -0.48224 0.11566 -0.15348
O28 0.00036 0.00022 0.00059
O29 0.00022 0.00015 0.00022
O30 -0.00747 -0.00233 -0.00103
O31 0.00315 -0.00143 -0.00059
O32 -0.00086 -0.00067 0.00043
O33 0.00044 -0.00053 0.00003
O34 0.00049 -0.00505 -0.00502
O35 0.01848 -0.01842 0.02553
O36 -0.00114 -0.00022 0.00112

O27 moved by -0.01500 0.00001 0.00000; energy -94700.668395
K1 0.00377 0.00086 -0.00235
K2 0.00750 0.00045 -0.00398
K3 0.00075 -0.00049 -0.00059
K4 0.00128 -0.00096 0.00216
Tl1 -0.00297 0.00338 0.00242
Tl2 -0.00063 -0.00143 0.00394
Tl3 0.00026 -0.00126 0.00057
Tl4 -0.00349 -0.00151 -0.00126
Rb1 -0.00060 0.00102 0.00071
Rb2 -0.00054 -0.00156 0.00054
Rb3 -0.00060 0.00248 0.00027
Rb4 0.00258 0.00449 0.00118
P1 0.00090 0.00078 0.00131
P2 -0.09749 0.01267 -0.02584
P3 0.00516 -0.01283 -0.01222
P4 0.00141 0.00126 0.00458
P5 0.00029 0.00218 0.00269
P6 0.00289 -0.00692 -0.00045
P7 0.00717 -0.00356 -0.00232
P8 0.00169 0.00029 0.00353
P9 -0.00132 -0.00142 0.00309
P10 -0.01533 -0.02886 -0.00997
P11 -0.23268 0.01874 -0.04520
P12 0.00099 -0.00025 0.00139
O1 -0.00111 -0.00025 -0.00119
O2 0.00742 0.02421 0.00127
O3 -0.00131 0.00259 0.00133
O4 0.00062 -0.00024 -0.00110
O5 -0.00077 -0.00151 -0.00098
O6 -0.05250 0.02856 -0.04951
O7 -0.04946 -0.01143 -0.01099
O8 -0.00049 -0.00052 -0.00251
O9 -0.00028 0.00035 0.00027
O10 0.02042 0.00099 -0.00059
O11 -0.00091 0.00409 0.00489
O12 -0.00119 -0.00143 -0.00271
O13 -0.00189 -0.00019 -0.00141
O14 -0.00211 0.00448 0.00345
O15 -0.00085 0.00566 -0.00064
O16 -0.00014 -0.00189 -0.00181
O17 0.00049 -0.00089 -0.00153
O18 -0.00219 0.00127 0.00108
O19 0.00066 0.00458 0.00179
O20 0.00028 0.00057 -0.00124
O21 -0.00045 0.00013 -0.00170
O22 -0.00018 0.00209 -0.00149
O23 -0.00194 -0.00016 -0.00002
O24 -0.00017 0.00041 -0.00127
O25 -0.00117 0.00125 -0.00217
O26 -0.03114 0.03543 0.01772
O27 0.45162 -0.11054 0.14543
O28 0.00078 0.00110 -0.00085
O29 -0.00040 0.00009 -0.00090
O30 0.00778 0.00214 0.00114
O31 -0.00303 -0.00116 0.00090
O32 -0.00016 -0.00016 -0.00091
O33 0.00135 0.00104 -0.00165
O34 0.00035 0.00629 0.00615
O35 -0.01867 0.01590 -0.02187
O36 -0.00032 -0.00037 -0.00061

O27 moved by 0.00076 0.01498 0.00000; energy -94700.670116
K1 0.00038 0.00129 0.00101
K2 0.00027 0.00336 -0.00122
K3 0.00055 -0.00101 -0.00089
K4 0.00092 -0.00046 0.00169
Tl1 -0.00105 0.00398 0.00117
Tl2 0.00002 -0.00098 0.00288
Tl3 0.00008 -0.00154 0.00069
Tl4 -0.00188 -0.00568 0.00141
Rb1 -0.00037 0.00120 0.00036
Rb2 -0.00051 -0.00284 0.00116
Rb3 -0.00069 -0.00180 -0.00143
Rb4 -0.00037 0.00099 -0.00225
P1 0.00093 0.00037 0.00214
P2 -0.02912 0.11269 -0.08154
P3 0.01264 -0.01682 -0.02385
P4 0.00205 0.00189 0.00235
P5 -0.00047 0.00312 0.00004
P6 0.00150 -0.00855 0.00146
P7 0.00493 -0.00626 -0.00231
P8 0.00155 -0.00026 0.00287
P9 -0.00111 -0.00219 0.00274
P10 0.00080 -0.01562 -0.00633
P11 0.00115 0.07664 -0.01343
P12 0.00153 -0.00060 0.00085
O1 -0.00146 -0.00015 -0.00125
O2 -0.01786 0.05739 -0.01224
O3 -0.00360 0.00330 0.00064
O4 0.00066 -0.00030 -0.00118
O5 -0.00055 -0.00180 -0.00027
O6 -0.00916 -0.00672 -0.00805
O7 0.02791 -0.00915 0.00953
O8 -0.00093 -0.00075 -0.00153
O9 -0.00051 0.00021 -0.00070
O10 -0.00055 -0.00899 -0.01276
O11 -0.00328 0.00369 0.00650
O12 -0.00096 -0.00150 -0.00122
O13 -0.00123 -0.00086 -0.00009
O14 -0.00166 0.00616 0.00369
O15 -0.00156 0.00408 -0.00085
O16 -0.00023 -0.00152 -0.00095
O17 0.00046 -0.00054 -0.00094
O18 -0.00121 0.00227 0.00003
O19 0.00069 0.00796 0.00404
O20 0.00038 0.00070 -0.00101
O21 0.00033 -0.00031 0.00027
O22 -0.00019 0.00199 -0.00243
O23 -0.00119 0.00137 -0.00046
O24 -0.00054 0.00036 -0.00109
O25 -0.00137 0.00154 -0.00216
O26 -0.03118 0.01054 0.01049
O27 0.09072 -0.23181 0.14566
O28 0.00064 0.00152 -0.00047
O29 -0.00013 0.00038 -0.00120
O30 -0.00180 0.00836 0.00387
O31 -0.00068 0.00069 0.00020
O32 -0.00045 -0.00013 -0.00071
O33 0.00063 0.00208 -0.00203
O34 -0.00135 0.00373 0.00475
O35 -0.03201 0.00521 -0.02569
O36 -0.00058 0.00013 -0.00001

O27 moved by -0.00076 -0.01498 0.00000; energy -94700.670132
K1 0.00040 -0.00092 -0.00070
K2 -0.00010 -0.00355 0.00116
K3 0.00023 0.00106 -0.00003
K4 -0.00056 0.00165 -0.00183
Tl1 0.00158 -0.00296 -0.00098
Tl2 -0.00124 0.00022 -0.00227
Tl3 -0.00074 0.00101 0.00025
Tl4 0.00161 0.00598 -0.00186
Rb1 0.00069 -0.00143 0.00065
Rb2 0.00113 0.00306 -0.00063
Rb3 0.00060 0.00154 0.00122
Rb4 0.00058 -0.00063 0.00130
P1 0.00128 0.00022 -0.00258
P2 0.02416 -0.11248 0.07708
P3 -0.01178 0.01808 0.02064
P4 0.00089 -0.00113 0.00023
P5 -0.00158 -0.00188 0.00044
P6 -0.00376 0.00713 -0.00238
P7 -0.00344 0.00708 -0.00042
P8 0.00190 -0.00026 -0.00102
P9 -0.00102 0.00202 0.00017
P10 -0.00374 0.01695 0.00505
P11 -0.00276 -0.07317 0.01253
P12 0.00163 0.00181 -0.00093
O1 -0.00100 -0.00081 0.00053
O2 0.01754 -0.05437 0.01374
O3 0.00724 -0.00539 0.00235
O4 0.00061 0.00176 0.00109
O5 0.00033 0.00109 0.00092
O6 0.00972 0.00667 0.00879
O7 -0.02759 0.01069 -0.00883
O8 -0.00027 0.00064 0.00000
O9 -0.00097 0.00063 0.00176
O10 0.00355 0.00913 0.01151
O11 0.00172 -0.00416 -0.00676
O12 -0.00075 0.00034 -0.00019
O13 -0.00124 0.00014 0.00023
O14 0.00039 -0.00363 -0.00070
O15 0.00480 -0.00371 0.00221
O16 -0.00034 0.00009 0.00019
O17 -0.00048 -0.00143 0.00068
O18 -0.00010 -0.00146 0.00080
O19 -0.00147 -0.00908 -0.00460
O20 0.00090 -0.00004 -0.00009
O21 0.00095 0.00124 -0.00129
O22 0.00242 -0.00242 0.00006
O23 -0.00020 -0.00352 0.00020
O24 -0.00148 -0.00033 0.00119
O25 -0.00009 0.00014 -0.00009
O26 0.03018 -0.01551 -0.01251
O27 -0.08738 0.22827 -0.13957
O28 0.00050 -0.00019 0.00019
O29 -0.00006 -0.00012 0.00050
O30 0.00239 -0.00871 -0.00385
O31 0.00075 -0.00323 0.00014
O32 -0.00057 -0.00069 0.00020
O33 0.00117 -0.00155 0.00039
O34 0.00223 -0.00233 -0.00348
O35 0.03148 -0.00682 0.02868
O36 -0.00088 -0.00071 0.00049

O27 moved by 0.00145 0.00109 0.01489; energy -94700.669287
K1 0.00065 0.00085 0.00228
K2 -0.00138 -0.00123 0.00283
K3 0.00041 0.00020 -0.00133
K4 -0.00105 0.00275 -0.00304
Tl1 0.00176 -0.00336 -0.00685
Tl2 -0.00318 0.00260 -0.00610
Tl3 -0.00055 0.00066 -0.00052
Tl4 0.00251 0.00568 0.00127
Rb1 0.00137 -0.00280 -0.00260
Rb2 0.00075 0.00170 0.00052
Rb3 -0.00006 -0.00186 0.00020
Rb4 -0.00155 -0.00323 -0.00062
P1 0.00120 0.00140 -0.00586
P2 0.04646 -0.06082 0.17846
P3 -0.00390 0.00610 0.01979
P4 0.00097 -0.00147 -0.00449
P5 -0.00232 -0.00271 -0.00497
P6 -0.00299 0.00350 0.00225
P7 -0.00063 0.00457 0.00275
P8 0.00176 -0.00126 -0.00468
P9 -0.00143 0.00168 -0.00233
P10 0.00095 0.00235 0.00628
P11 0.04689 -0.00613 0.08972
P12 0.00126 0.00206 -0.00349
O1 -0.00039 -0.00156 0.00211
O2 0.00280 -0.01972 -0.01303
O3 0.00302 -0.00295 -0.00139
O4 0.00056 0.00249 0.00286
O5 0.00138 0.00129 0.00296
O6 0.02881 -0.01620 0.01161
O7 0.02753 0.00854 -0.01273
O8 -0.00046 0.00082 0.00307
O9 -0.00127 -0.00105 0.00342
O10 0.00377 -0.02543 0.05231
O11 -0.00235 0.00667 -0.00523
O12 -0.00147 0.00052 0.00220
O13 -0.00015 -0.00040 0.00288
O14 -0.00003 -0.00173 -0.00127
O15 0.00137 -0.00058 -0.00242
O16 -0.00065 0.00157 0.00281
O17 -0.00058 -0.00060 0.00295
O18 -0.00024 -0.00044 -0.00086
O19 -0.00061 -0.00458 -0.00480
O20 0.00181 0.00011 0.00119
O21 0.00109 0.00111 0.00154
O22 0.00243 -0.00222 -0.00232
O23 -0.00045 -0.00190 -0.00124
O24 -0.00253 -0.00111 0.00296
O25 0.00064 -0.00006 0.00141
O26 -0.01225 0.00087 -0.01393
O27 -0.18331 0.13778 -0.32890
O28 0.00031 0.00014 0.00160
O29 -0.00005 -0.00067 0.00154
O30 -0.00252 0.00216 -0.00235
O31 0.00036 -0.00266 -0.00221
O32 -0.00042 -0.00046 0.00126
O33 0.00091 -0.00139 0.00131
O34 0.00088 0.00020 -0.00142
O35 0.04519 -0.02962 0.03078
O36 -0.00109 -0.00016 0.00183

O27 moved by -0.00145 -0.00109 -0.01489; energy -94700.669232
K1 0.00012 -0.00049 -0.00200
K2 0.00150 0.00104 -0.00288
K3 0.00037 -0.00017 0.00043
K4 0.00140 -0.00155 0.00290
Tl1 -0.00122 0.00438 0.00704
Tl2 0.00202 -0.00344 0.00678
Tl3 -0.00011 -0.00121 0.00143
Tl4 -0.00276 -0.00538 -0.00167
Rb1 -0.00107 0.00262 0.00362
Rb2 -0.00012 -0.00149 -0.00002
Rb3 -0.00003 0.00159 -0.00039
Rb4 0.00179 0.00364 -0.00035
P1 0.00100 -0.00080 0.00546
P2 -0.05507 0.06977 -0.18928
P3 0.00459 -0.00477 -0.02268
P4 0.00199 0.00227 0.00710
P5 0.00026 0.00395 0.00550
P6 0.00071 -0.00493 -0.00324
P7 0.00215 -0.00377 -0.00546
P8 0.00169 0.00072 0.00659
P9 -0.00071 -0.00189 0.00528
P10 -0.00380 -0.00123 -0.00762
P11 -0.04471 0.00894 -0.09037
P12 0.00190 -0.00086 0.00339
O1 -0.00208 0.00060 -0.00284
O2 -0.00254 0.02059 0.01551
O3 0.00071 0.00085 0.00438
O4 0.00071 -0.00106 -0.00297
O5 -0.00160 -0.00200 -0.00232
O6 -0.02900 0.01665 -0.01100
O7 -0.02743 -0.00689 0.01300
O8 -0.00075 -0.00094 -0.00461
O9 -0.00021 0.00188 -0.00237
O10 -0.00059 0.02679 -0.05589
O11 0.00080 -0.00717 0.00488
O12 -0.00023 -0.00168 -0.00361
O13 -0.00234 -0.00031 -0.00276
O14 -0.00125 0.00427 0.00428
O15 0.00183 0.00098 0.00375
O16 0.00009 -0.00301 -0.00359
O17 0.00057 -0.00135 -0.00324
O18 -0.00106 0.00126 0.00170
O19 -0.00018 0.00341 0.00418
O20 -0.00054 0.00056 -0.00231
O21 0.00020 -0.00017 -0.00259
O22 -0.00019 0.00181 0.00000
O23 -0.00093 -0.00024 0.00097
O24 0.00053 0.00117 -0.00288
O25 -0.00212 0.00176 -0.00369
O26 0.01052 -0.00573 0.01234
O27 0.18694 -0.14838 0.34214
O28 0.00083 0.00120 -0.00189
O29 -0.00014 0.00091 -0.00224
O30 0.00304 -0.00229 0.00252
O31 -0.00030 0.00012 0.00253
O32 -0.00060 -0.00037 -0.00177
O33 0.00089 0.00194 -0.00298
O34 -0.00004 0.00123 0.00278
O35 -0.04510 0.02709 -0.02766
O36 -0.00037 -0.00042 -0.00133

O28 moved by 0.01500 -0.00001 0.00000; energy -94700.670378
K1 0.00004 0.00035 -0.00015
K2 -0.00017 0.00008 0.00002
K3 -0.00229 -0.00114 -0.00157
K4 -0.00049 -0.00022 0.00159
Tl1 0.00079 0.00033 -0.00024
Tl2 0.00017 -0.00206 0.00094
Tl3 -0.00656 0.00063 0.00089
Tl4 0.00058 -0.00067 -0.00009
Rb1 0.00085 -0.00098 -0.00032
Rb2 0.00127 -0.00026 0.00007
Rb3 0.00002 0.00032 0.00060
Rb4 -0.00020 0.00053 0.00011
P1 -0.00249 0.00747 -0.00176
P2 -0.00057 -0.00063 0.00130
P3 0.00059 0.00125 -0.00116
P4 -0.00070 0.00260 0.00089
P5 -0.00346 0.00327 0.00144
P6 -0.00175 -0.00065 0.00055
P7 0.00047 0.00027 -0.00050
P8 -0.00684 0.01276 -0.01684
P9 0.09444 -0.03461 -0.06701
P10 -0.00088 0.00059 -0.00063
P11 0.00028 0.00188 -0.00028
P12 0.09199 0.05929 0.00526
O1 -0.00792 -0.01742 0.00441
O2 0.00000 0.00012 0.00091
O3 0.00185 -0.00107 0.00117
O4 0.00152 -0.00125 -0.00111
O5 0.00002 -0.00065 -0.00022
O6 0.00034 -0.00005 0.00020
O7 0.00001 0.00063 0.00028
O8 -0.00003 0.00017 -0.00036
O9 -0.00048 -0.00105 0.00209
O10 0.00078 0.00048 -0.00105
O11 -0.00068 -0.00044 -0.00015
O12 0.00012 -0.00098 -0.00073
O13 0.00040 -0.00144 0.00085
O14 -0.00045 0.00107 0.00097
O15 0.00146 0.00028 0.00048
O16 0.00051 -0.00524 -0.00052
O17 -0.01056 0.01381 0.00887
O18 -0.00030 0.00053 0.00014
O19 -0.00067 -0.00080 -0.00056
O20 0.00624 -0.00013 0.00236
O21 0.00121 -0.00064 -0.00120
O22 0.00166 -0.00037 -0.00152
O23 -0.00034 -0.00084 -0.00060
O24 -0.00004 -0.00270 0.00412
O25 0.03263 -0.03311 -0.01240
O26 -0.00080 -0.00264 -0.00097
O27 -0.00085 0.00013 -0.00063
O28 -0.19173 -0.00763 0.08385
O29 0.00486 -0.00550 0.00214
O30 -0.00007 -0.00011 -0.00022
O31 -0.00001 -0.00110 -0.00014
O32 0.01656 0.04272 0.01178
O33 -0.01021 -0.00445 -0.01162
O34 0.00078 0.00044 0.00072
O35 -0.00069 -0.00061 0.00127
O36 -0.01028 -0.02052 -0.01577

O28 moved by -0.01500 0.00001 0.00000; energy -94700.670355
K1 0.00074 0.00001 0.00047
K2 0.00027 -0.00027 -0.00007
K3 0.00307 0.00120 0.00069
K4 0.00085 0.00142 -0.00174
Tl1 -0.00024 0.00068 0.00041
Tl2 -0.00138 0.00134 -0.00036
Tl3 0.00590 -0.00119 0.00001
Tl4 -0.00085 0.00100 -0.00035
Rb1 -0.00052 0.00078 0.00133
Rb2 -0.00064 0.00048 0.00044
Rb3 -0.00010 -0.00062 -0.00080
Rb4 0.00040 -0.00016 -0.00105
P1 0.00442 -0.00696 0.00128
P2 -0.00115 -0.00102 -0.00005
P3 0.00009 0.00015 -0.00167
P4 0.00362 -0.00179 0.00170
P5 0.00139 -0.00199 -0.00094
P6 -0.00056 -0.00073 -0.00152
P7 0.00099 0.00059 -0.00222
P8 0.01027 -0.01322 0.01850
P9 -0.09774 0.03275 0.06820
P10 -0.00187 0.00094 -0.00060
P11 -0.00039 0.00173 -0.00044
P12 -0.09065 -0.05846 -0.00528
O1 0.00570 0.01628 -0.00516
O2 0.00016 0.00060 0.00131
O3 0.00190 -0.00105 0.00182
O4 -0.00022 0.00268 0.00102
O5 -0.00024 -0.00007 0.00087
O6 0.00063 0.00008 0.00078
O7 0.00026 0.00099 0.00039
O8 -0.00116 -0.00030 -0.00116
O9 -0.00095 0.00189 -0.00102
O10 0.00210 -0.00011 -0.00012
O11 -0.00083 -0.00010 -0.00024
O12 -0.00182 -0.00018 -0.00068
O13 -0.00286 0.00071 -0.00071
O14 -0.00082 0.00143 0.00202
O15 0.00177 0.00005 0.00088
O16 -0.00108 0.00374 -0.00023
O17 0.01053 -0.01602 -0.00920
O18 -0.00099 0.00027 0.00069
O19 -0.00012 -0.00042 -0.00007
O20 -0.00492 0.00079 -0.00343
O21 0.00008 0.00156 0.00018
O22 0.00059 -0.00006 -0.00082
O23 -0.00105 -0.00132 0.00034
O24 -0.00197 0.00271 -0.00398
O25 -0.03289 0.03375 0.00966
O26 -0.00061 -0.00257 -0.00088
O27 -0.00044 -0.00003 -0.00013
O28 0.19411 0.01114 -0.08209
O29 -0.00512 0.00591 -0.00290
O30 0.00053 -0.00007 0.00035
O31 0.00010 -0.00145 0.00047
O32 -0.01695 -0.04251 -0.01206
O33 0.01183 0.00514 0.00991
O34 0.00006 0.00093 0.00056
O35 -0.00022 -0.00106 0.00120
O36 0.00892 0.01998 0.01648

O28 moved by 0.00076 0.01498 0.00000; energy -94700.667806
K1 0.00036 -0.00064 0.00088
K2 0.00014 -0.00137 0.00019
K3 -0.00218 0.00208 -0.00309
K4 -0.00034 0.00209 0.00407
Tl1 -0.00070 -0.00964 -0.00081
Tl2 -0.00195 -0.00323 0.00692
Tl3 0.00000 0.00720 -0.00033
Tl4 -0.00128 0.00263 -0.00069
Rb1 -0.00101 -0.00581 -0.00060
Rb2 -0.00060 0.00410 -0.00172
Rb3 0.00077 -0.00044 -0.00308
Rb4 0.00131 -0.00241 -0.00342
P1 0.03915 -0.00487 0.01251
P2 -0.00162 -0.00217 0.00246
P3 -0.00045 0.00223 -0.00493
P4 0.00088 -0.01368 0.00158
P5 0.00223 -0.00974 -0.00099
P6 -0.00091 0.00161 -0.00281
P7 0.00042 0.00236 -0.00392
P8 0.01335 -0.01426 0.01856
P9 -0.01251 0.11721 0.05663
P10 -0.00227 -0.00099 -0.00551
P11 0.00071 -0.00054 -0.00212
P12 0.06222 0.25265 0.05728
O1 -0.02578 0.05488 -0.02398
O2 0.00006 0.00054 0.00186
O3 0.00287 -0.00210 0.00331
O4 -0.00344 0.00900 0.00242
O5 -0.00006 0.00445 -0.00064
O6 0.00087 0.00125 -0.00007
O7 0.00019 0.00205 0.00071
O8 0.00037 0.00727 -0.00069
O9 -0.00513 0.00599 -0.00729
O10 0.00057 0.00242 -0.00226
O11 -0.00037 -0.00015 0.00210
O12 -0.00054 0.00322 -0.00025
O13 -0.00359 0.00400 -0.00235
O14 -0.00077 0.00003 0.00219
O15 0.00270 -0.00060 0.00268
O16 -0.00278 0.00638 0.00055
O17 -0.00192 0.06028 0.04753
O18 -0.00064 -0.00057 0.00135
O19 -0.00026 -0.00168 0.00114
O20 -0.00386 -0.00074 -0.00471
O21 -0.00019 0.00438 -0.00041
O22 0.00127 -0.00328 -0.00003
O23 -0.00103 -0.00305 0.00137
O24 -0.00405 0.00175 -0.00599
O25 -0.03774 0.01523 0.00373
O26 -0.00082 -0.00033 0.00092
O27 -0.00110 0.00094 -0.00095
O28 -0.02455 -0.53918 -0.19834
O29 -0.00662 -0.00374 -0.00348
O30 0.00099 0.00042 0.00239
O31 0.00011 -0.00206 0.00104
O32 0.03020 0.02830 0.00727
O33 -0.00399 -0.01761 0.00434
O34 0.00037 0.00122 0.00327
O35 -0.00122 0.00062 0.00212
O36 -0.00589 0.03608 0.03204

O28 moved by -0.00076 -0.01498 0.00000; energy -94700.667923
K1 0.00042 0.00098 -0.00056
K2 -0.00003 0.00117 -0.00023
K3 0.00294 -0.00205 0.00217
K4 0.00069 -0.00083 -0.00418
Tl1 0.00124 0.01062 0.00102
Tl2 0.00069 0.00230 -0.00623
Tl3 -0.00067 -0.00763 0.00125
Tl4 0.00098 -0.00223 0.00022
Rb1 0.00130 0.00552 0.00159
Rb2 0.00122 -0.00382 0.00222
Rb3 -0.00084 0.00011 0.00284
Rb4 -0.00110 0.00275 0.00242
P1 -0.03626 0.00554 -0.01272
P2 -0.00011 0.00050 -0.00120
P3 0.00113 -0.00086 0.00208
P4 0.00208 0.01430 0.00100
P5 -0.00424 0.01086 0.00145
P6 -0.00139 -0.00298 0.00182
P7 0.00103 -0.00146 0.00114
P8 -0.00978 0.01352 -0.01643
P9 0.01389 -0.12135 -0.06061
P10 -0.00050 0.00252 0.00422
P11 -0.00083 0.00412 0.00140
P12 -0.05175 -0.22336 -0.04863
O1 0.02267 -0.05368 0.02223
O2 0.00010 0.00020 0.00037
O3 0.00089 -0.00002 -0.00031
O4 0.00462 -0.00746 -0.00249
O5 -0.00015 -0.00511 0.00129
O6 0.00011 -0.00121 0.00105
O7 0.00008 -0.00042 -0.00004
O8 -0.00156 -0.00732 -0.00082
O9 0.00355 -0.00511 0.00820
O10 0.00231 -0.00202 0.00108
O11 -0.00115 -0.00037 -0.00248
O12 -0.00117 -0.00434 -0.00114
O13 0.00108 -0.00466 0.00246
O14 -0.00050 0.00246 0.00081
O15 0.00055 0.00091 -0.00129
O16 0.00219 -0.00770 -0.00129
O17 0.00168 -0.06408 -0.04929
O18 -0.00065 0.00137 -0.00051
O19 -0.00053 0.00047 -0.00174
O20 0.00508 0.00140 0.00354
O21 0.00148 -0.00339 -0.00061
O22 0.00098 0.00281 -0.00230
O23 -0.00037 0.00086 -0.00160
O24 0.00205 -0.00169 0.00604
O25 0.03628 -0.01310 -0.00622
O26 -0.00058 -0.00487 -0.00276
O27 -0.00019 -0.00083 0.00019
O28 0.01473 0.51358 0.19607
O29 0.00636 0.00383 0.00276
O30 -0.00052 -0.00061 -0.00222
O31 -0.00001 -0.00051 -0.00070
O32 -0.03000 -0.02849 -0.00755
O33 0.00549 0.01837 -0.00515
O34 0.00048 0.00013 -0.00197
O35 0.00031 -0.00229 0.00035
O36 0.00410 -0.03535 -0.03005

O28 moved by 0.00145 0.00109 0.01489; energy -94700.669249
K1 0.00043 0.00007 -0.00050
K2 0.00003 -0.00034 -0.00048
K3 -0.00195 -0.00007 -0.00093
K4 0.00153 0.00328 0.00302
Tl1 -0.00014 -0.00414 0.00021
Tl2 -0.00123 0.00044 0.00583
Tl3 0.00247 0.00254 0.00121
Tl4 -0.00283 0.00381 -0.00494
Rb1 -0.00111 -0.00327 0.00042
Rb2 -0.00149 0.00208 -0.00548
Rb3 0.00117 -0.00230 -0.00345
Rb4 0.00130 -0.00181 -0.00375
P1 0.00433 0.00038 0.00809
P2 -0.00151 -0.00176 -0.00258
P3 -0.00120 -0.00051 -0.00615
P4 0.00360 -0.00424 0.00534
P5 0.00084 -0.00369 0.00278
P6 -0.00029 -0.00073 -0.00655
P7 0.00066 0.00120 -0.00736
P8 0.00568 -0.00582 0.02099
P9 -0.04244 0.07145 0.18529
P10 -0.00206 0.00017 -0.00679
P11 -0.00038 0.00133 -0.00410
P12 0.01456 0.05163 0.09182
O1 -0.00367 -0.01192 -0.01411
O2 -0.00003 0.00164 0.00334
O3 0.00315 -0.00169 0.00434
O4 0.00012 0.00171 -0.00323
O5 -0.00032 0.00142 -0.00121
O6 0.00091 0.00070 0.00157
O7 0.00027 0.00160 0.00152
O8 -0.00124 0.00115 -0.00358
O9 -0.00059 0.00203 -0.00239
O10 0.00119 0.00090 0.00113
O11 -0.00026 0.00003 0.00195
O12 -0.00084 0.00044 -0.00184
O13 -0.00315 0.00171 -0.00272
O14 -0.00106 0.00222 0.00447
O15 0.00291 -0.00085 0.00387
O16 -0.00168 0.00140 -0.00293
O17 -0.00364 0.03422 0.01020
O18 -0.00070 0.00006 0.00268
O19 0.00054 0.00013 0.00229
O20 -0.00216 0.00001 -0.00523
O21 0.00000 0.00300 -0.00184
O22 -0.00009 -0.00150 0.00163
O23 -0.00196 -0.00268 0.00290
O24 0.00324 -0.00380 -0.00508
O25 -0.01751 0.01033 -0.01491
O26 -0.00070 -0.00110 0.00139
O27 0.00002 -0.00024 0.00125
O28 0.05936 -0.23419 -0.33064
O29 0.00067 -0.00302 -0.00340
O30 0.00052 0.00026 0.00374
O31 0.00103 -0.00192 0.00223
O32 0.01622 0.02008 -0.01467
O33 -0.02128 0.01227 0.04974
O34 -0.00023 0.00136 0.00382
O35 -0.00105 -0.00122 0.00298
O36 -0.00803 0.05577 0.02874

O28 moved by -0.00145 -0.00109 -0.01489; energy -94700.669181
K1 0.00035 0.00028 0.00083
K2 0.00008 0.00015 0.00041
K3 0.00276 0.00011 0.00002
K4 -0.00119 -0.00213 -0.00324
Tl1 0.00071 0.00525 -0.00003
Tl2 0.00003 -0.00121 -0.00528
Tl3 -0.00310 -0.00311 -0.00024
Tl4 0.00263 -0.00356 0.00455
Rb1 0.00143 0.00309 0.00061
Rb2 0.00212 -0.00186 0.00598
Rb3 -0.00127 0.00204 0.00329
Rb4 -0.00111 0.00218 0.00282
P1 -0.00254 0.00030 -0.00866
P2 -0.00021 0.00013 0.00388
P3 0.00191 0.00194 0.00335
P4 -0.00067 0.00511 -0.00275
P5 -0.00292 0.00500 -0.00233
P6 -0.00203 -0.00065 0.00564
P7 0.00079 -0.00036 0.00469
P8 -0.00229 0.00533 -0.01918
P9 0.04772 -0.08247 -0.19464
P10 -0.00071 0.00135 0.00564
P11 0.00027 0.00227 0.00340
P12 -0.01122 -0.04805 -0.09201
O1 0.00141 0.01050 0.01367
O2 0.00019 -0.00095 -0.00114
O3 0.00059 -0.00044 -0.00137
O4 0.00119 -0.00033 0.00311
O5 0.00010 -0.00216 0.00188
O6 0.00006 -0.00067 -0.00061
O7 0.00000 0.00001 -0.00086
O8 0.00004 -0.00130 0.00207
O9 -0.00083 -0.00125 0.00355
O10 0.00169 -0.00053 -0.00234
O11 -0.00126 -0.00058 -0.00234
O12 -0.00086 -0.00162 0.00043
O13 0.00070 -0.00246 0.00289
O14 -0.00020 0.00027 -0.00151
O15 0.00032 0.00119 -0.00255
O16 0.00113 -0.00286 0.00218
O17 0.00353 -0.03750 -0.01081
O18 -0.00059 0.00075 -0.00187
O19 -0.00136 -0.00136 -0.00294
O20 0.00348 0.00066 0.00415
O21 0.00130 -0.00209 0.00085
O22 0.00234 0.00108 -0.00401
O23 0.00060 0.00054 -0.00318
O24 -0.00523 0.00380 0.00521
O25 0.01623 -0.00862 0.01292
O26 -0.00070 -0.00412 -0.00327
O27 -0.00131 0.00035 -0.00202
O28 -0.06651 0.24472 0.34455
O29 -0.00078 0.00329 0.00277
O30 -0.00005 -0.00044 -0.00364
O31 -0.00096 -0.00062 -0.00191
O32 -0.01733 -0.02111 0.01378
O33 0.02410 -0.01183 -0.05375
O34 0.00109 -0.00001 -0.00259
O35 0.00015 -0.00044 -0.00051
O36 0.00619 -0.05503 -0.02754

O29 moved by 0.01500 -0.00001 0.00000; energy -94700.669760
K1 0.00036 -0.00021 0.00011
K2 0.00074 -0.00020 0.00060
K3 0.00228 -0.00147 -0.00056
K4 0.00168 0.00052 0.00177
Tl1 -0.00093 -0.00132 0.00087
Tl2 -0.00022 -0.00068 -0.00039
Tl3 0.00246 -0.00081 0.00448
Tl4 0.00029 0.00111 0.00214
Rb1 -0.00086 -0.00037 -0.00001
Rb2 -0.00023 0.00041 -0.00009
Rb3 -0.00054 -0.00047 0.00014
Rb4 0.00064 0.00035 -0.00098
P1 0.24488 0.27756 -0.00061
P2 -0.00078 -0.00129 0.00052
P3 0.00155 0.00018 -0.00078
P4 0.00095 -0.00168 -0.00077
P5 0.00102 0.00018 0.00035
P6 -0.00112 -0.00146 0.00162
P7 0.00075 0.00298 -0.00483
P8 -0.00080 -0.00168 0.00066
P9 -0.00738 0.00635 0.00450
P10 -0.00342 0.00156 -0.00036
P11 -0.00049 0.00229 -0.00010
P12 -0.01671 0.01920 -0.02825
O1 0.05123 0.02676 0.02223
O2 -0.00008 0.00062 0.00109
O3 0.00110 -0.00047 0.00054
O4 -0.00958 -0.00120 -0.00268
O5 -0.00008 -0.00147 0.00012
O6 0.00048 0.00019 0.00049
O7 0.00010 0.00070 0.00017
O8 -0.00210 0.00060 -0.00023
O9 -0.01287 0.01266 -0.00082
O10 0.00148 0.00033 -0.00042
O11 -0.00118 0.00036 -0.00059
O12 -0.00115 -0.00016 0.00019
O13 -0.00234 0.00079 0.00002
O14 -0.00092 0.00107 0.00208
O15 0.00271 -0.00061 0.00138
O16 -0.00016 -0.00008 -0.00011
O17 0.00002 -0.00206 -0.00042
O18 -0.00049 0.00085 -0.00032
O19 -0.00079 -0.00097 -0.00058
O20 0.00163 0.00174 -0.00071
O21 0.00052 0.00089 -0.00055
O22 -0.00015 0.00108 -0.00285
O23 -0.00019 -0.00085 0.00327
O24 -0.00008 0.00017 0.00013
O25 0.00258 0.00028 -0.00088
O26 -0.00041 -0.00325 -0.00134
O27 -0.00034 0.00000 -0.00036
O28 0.00558 -0.00614 0.00061
O29 -0.27446 -0.32202 -0.00815
O30 0.00153 0.00000 -0.00054
O31 -0.00093 -0.00226 0.00084
O32 0.01002 -0.00329 0.00225
O33 0.00385 -0.00115 -0.00225
O34 0.00162 -0.00066 -0.00030
O35 0.00055 -0.00155 0.00153
O36 -0.00083 -0.00195 0.00709

O29 moved by -0.01500 0.00001 0.00000; energy -94700.669780
K1 0.00041 0.00056 0.00022
K2 -0.00065 0.00002 -0.00067
K3 -0.00151 0.00153 -0.00034
K4 -0.00190 0.00085 -0.00215
Tl1 0.00152 0.00233 -0.00069
Tl2 -0.00099 -0.00007 0.00098
Tl3 -0.00315 0.00028 -0.00363
Tl4 -0.00051 -0.00081 -0.00258
Rb1 0.00117 0.00013 0.00100
Rb2 0.00086 -0.00017 0.00059
Rb3 0.00046 0.00019 -0.00034
Rb4 -0.00043 0.00000 0.00003
P1 -0.23984 -0.26222 0.00032
P2 -0.00094 -0.00035 0.00075
P3 -0.00087 0.00124 -0.00206
P4 0.00207 0.00271 0.00340
P5 -0.00315 0.00107 0.00011
P6 -0.00119 0.00010 -0.00259
P7 0.00070 -0.00213 0.00214
P8 0.00425 0.00119 0.00117
P9 0.00527 -0.00645 -0.00156
P10 0.00066 -0.00004 -0.00086
P11 0.00038 0.00130 -0.00060
P12 0.01985 -0.01772 0.02787
O1 -0.05188 -0.02665 -0.02235
O2 0.00024 0.00009 0.00113
O3 0.00265 -0.00167 0.00245
O4 0.01066 0.00206 0.00233
O5 -0.00012 0.00079 0.00053
O6 0.00049 -0.00015 0.00048
O7 0.00017 0.00093 0.00050
O8 0.00083 -0.00075 -0.00129
O9 0.01097 -0.01197 0.00191
O10 0.00140 0.00005 -0.00076
O11 -0.00033 -0.00091 0.00021
O12 -0.00054 -0.00105 -0.00164
O13 -0.00010 -0.00156 0.00015
O14 -0.00034 0.00143 0.00090
O15 0.00051 0.00095 -0.00003
O16 -0.00040 -0.00137 -0.00065
O17 -0.00005 0.00006 0.00015
O18 -0.00080 -0.00005 0.00115
O19 -0.00001 -0.00025 -0.00004
O20 -0.00036 -0.00110 -0.00038
O21 0.00079 0.00004 -0.00046
O22 0.00241 -0.00153 0.00051
O23 -0.00119 -0.00131 -0.00356
O24 -0.00194 -0.00014 -0.00003
O25 -0.00404 0.00138 -0.00137
O26 -0.00099 -0.00196 -0.00052
O27 -0.00096 0.00010 -0.00041
O28 -0.00439 0.00737 -0.00087
O29 0.27081 0.30674 0.00737
O30 -0.00106 -0.00018 0.00067
O31 0.00103 -0.00028 -0.00052
O32 -0.01100 0.00242 -0.00268
O33 -0.00206 0.00165 0.00058
O34 -0.00077 0.00202 0.00156
O35 -0.00147 -0.00010 0.00092
O36 -0.00068 0.00135 -0.00652

O29 moved by 0.00076 0.01498 0.00000; energy -94700.666678
K1 0.00057 -0.00100 -0.00009
K2 0.00140 -0.00158 0.00280
K3 0.00040 -0.00040 -0.00058
K4 -0.00200 0.00591 -0.00047
Tl1 -0.00290 -0.00479 0.00066
Tl2 -0.00047 -0.00375 0.00041
Tl3 -0.00079 0.00326 0.00782
Tl4 -0.00002 0.00508 -0.00007
Rb1 0.00040 0.00032 -0.00089
Rb2 -0.00026 0.00012 0.00058
Rb3 -0.00045 -0.00155 -0.00024
Rb4 0.00012 0.00139 -0.00164
P1 0.30031 0.59475 -0.00998
P2 -0.00113 -0.00250 0.00101
P3 0.00148 -0.00173 -0.00125
P4 -0.00406 -0.02783 -0.00526
P5 0.00457 -0.00835 0.00093
P6 -0.00076 -0.00178 0.00212
P7 0.00120 0.00546 -0.00490
P8 -0.00182 -0.00822 0.00191
P9 0.00110 -0.00411 0.00160
P10 -0.00218 0.00324 0.00047
P11 -0.00055 0.00251 0.00220
P12 -0.00252 0.01978 -0.01092
O1 0.01719 -0.00856 0.00985
O2 -0.00011 0.00160 0.00145
O3 0.00089 -0.00004 0.00031
O4 0.01433 0.05658 0.02907
O5 -0.00119 0.00204 0.00014
O6 0.00078 0.00055 0.00027
O7 -0.00006 0.00088 -0.00042
O8 0.00491 0.00619 0.00114
O9 0.02399 0.03257 -0.01480
O10 0.00145 0.00079 -0.00067
O11 -0.00155 0.00215 -0.00058
O12 -0.00263 0.00538 0.00495
O13 -0.00486 0.00636 -0.00213
O14 -0.00098 0.00063 0.00192
O15 0.00257 -0.00115 0.00153
O16 -0.00072 0.00475 0.00196
O17 -0.00074 0.00273 -0.00021
O18 -0.00067 0.00114 -0.00062
O19 -0.00062 -0.00035 -0.00038
O20 0.00269 0.00387 -0.00242
O21 0.00082 0.00442 -0.00170
O22 -0.00009 0.00137 -0.00269
O23 0.00049 -0.00249 0.00411
O24 0.00030 0.00169 -0.00051
O25 -0.00019 0.00313 -0.00230
O26 -0.00046 -0.00458 -0.00248
O27 -0.00060 0.00029 -0.00120
O28 -0.00486 -0.00313 -0.00244
O29 -0.34574 -0.67683 -0.01137
O30 0.00071 -0.00063 0.00023
O31 -0.00071 -0.00380 0.00028
O32 0.00379 -0.00445 0.00202
O33 -0.00047 0.00035 -0.00025
O34 0.00161 -0.00201 -0.00103
O35 -0.00010 -0.00185 -0.00027
O36 -0.00086 -0.00383 0.00294

O29 moved by -0.00076 -0.01498 0.00000; energy -94700.666927
K1 0.00020 0.00135 0.00040
K2 -0.00128 0.00139 -0.00284
K3 0.00033 -0.00011 -0.00055
K4 0.00233 -0.00473 0.00029
Tl1 0.00341 0.00578 -0.00049
Tl2 -0.00076 0.00296 0.00017
Tl3 0.00013 -0.00387 -0.00693
Tl4 -0.00023 -0.00475 -0.00038
Rb1 -0.00007 -0.00052 0.00190
Rb2 0.00089 0.00010 -0.00007
Rb3 0.00037 0.00125 0.00005
Rb4 0.00008 -0.00102 0.00067
P1 -0.26506 -0.54641 0.00966
P2 -0.00059 0.00086 0.00026
P3 -0.00079 0.00312 -0.00155
P4 0.00692 0.02838 0.00786
P5 -0.00656 0.00960 -0.00046
P6 -0.00156 0.00040 -0.00305
P7 0.00026 -0.00461 0.00217
P8 0.00531 0.00767 -0.00008
P9 -0.00324 0.00383 0.00130
P10 -0.00057 -0.00169 -0.00169
P11 0.00043 0.00112 -0.00291
P12 0.00578 -0.01873 0.01097
O1 -0.01989 0.00724 -0.01068
O2 0.00027 -0.00089 0.00076
O3 0.00285 -0.00207 0.00266
O4 -0.01269 -0.05374 -0.02819
O5 0.00095 -0.00278 0.00051
O6 0.00020 -0.00052 0.00070
O7 0.00033 0.00073 0.00109
O8 -0.00602 -0.00625 -0.00265
O9 -0.02475 -0.03090 0.01522
O10 0.00143 -0.00041 -0.00051
O11 0.00004 -0.00268 0.00017
O12 0.00090 -0.00645 -0.00628
O13 0.00236 -0.00703 0.00225
O14 -0.00029 0.00187 0.00107
O15 0.00066 0.00149 -0.00017
O16 0.00014 -0.00617 -0.00271
O17 0.00074 -0.00467 -0.00005
O18 -0.00062 -0.00032 0.00144
O19 -0.00018 -0.00086 -0.00026
O20 -0.00143 -0.00321 0.00135
O21 0.00046 -0.00349 0.00069
O22 0.00233 -0.00180 0.00032
O23 -0.00187 0.00035 -0.00438
O24 -0.00233 -0.00164 0.00062
O25 -0.00131 -0.00143 0.00004
O26 -0.00094 -0.00064 0.00062
O27 -0.00069 -0.00020 0.00043
O28 0.00604 0.00454 0.00220
O29 0.31166 0.62825 0.01041
O30 -0.00025 0.00044 -0.00009
O31 0.00080 0.00124 0.00005
O32 -0.00481 0.00366 -0.00254
O33 0.00227 0.00022 -0.00140
O34 -0.00076 0.00336 0.00230
O35 -0.00080 0.00017 0.00274
O36 -0.00059 0.00325 -0.00249

O29 moved by 0.00145 0.00109 0.01489; energy -94700.671006
K1 0.00059 0.00046 -0.00087
K2 -0.00070 0.00154 -0.00158
K3 0.00052 -0.00058 0.00212
K4 0.00042 0.00054 0.00400
Tl1 0.00209 0.00247 0.00248
Tl2 -0.00114 -0.00007 0.00061
Tl3 -0.00173 0.00148 0.00542
Tl4 0.00282 -0.00113 -0.00503
Rb1 0.00056 -0.00096 0.00022
Rb2 0.00089 0.00022 -0.00141
Rb3 -0.00006 -0.00063 -0.00065
Rb4 -0.00036 -0.00034 -0.00269
P1 0.05039 0.06418 0.09215
P2 -0.00129 -0.00024 -0.00249
P3 -0.00108 -0.00011 -0.00446
P4 -0.00291 -0.01589 0.00149
P5 0.00171 0.00158 0.00521
P6 -0.00156 -0.00260 -0.00857
P7 -0.00042 -0.00018 -0.01019
P8 0.00377 0.00079 0.00477
P9 -0.00103 0.00123 0.00994
P10 0.00138 0.00061 -0.00753
P11 0.00006 0.00297 -0.00418
P12 -0.00419 0.00495 -0.00116
O1 0.01427 0.01027 -0.01278
O2 0.00015 0.00084 0.00258
O3 0.00316 -0.00149 0.00431
O4 0.00965 0.05199 0.01008
O5 -0.00114 -0.00101 -0.00191
O6 0.00078 -0.00009 0.00171
O7 0.00010 0.00027 0.00151
O8 0.00298 0.00339 -0.00159
O9 -0.01906 -0.03790 -0.00225
O10 0.00113 0.00019 0.00101
O11 -0.00067 -0.00033 0.00090
O12 -0.00119 0.00284 0.00165
O13 -0.00352 0.00355 -0.00493
O14 -0.00108 0.00407 0.00578
O15 0.00273 -0.00067 0.00428
O16 -0.00082 -0.00190 -0.00226
O17 -0.00045 -0.00179 -0.00236
O18 -0.00026 0.00030 0.00313
O19 0.00000 0.00088 0.00108
O20 -0.00022 -0.00101 -0.00284
O21 0.00049 0.00106 -0.00242
O22 0.00211 -0.00165 0.00375
O23 0.00110 -0.00033 0.00540
O24 -0.00134 -0.00106 -0.00113
O25 -0.00142 0.00121 -0.00375
O26 -0.00113 -0.00155 0.00149
O27 -0.00006 -0.00081 0.00146
O28 0.00314 -0.00345 -0.00333
O29 -0.05583 -0.08558 -0.09615
O30 -0.00146 -0.00037 0.00384
O31 0.00084 -0.00092 0.00278
O32 -0.00023 -0.00074 -0.00184
O33 0.00035 0.00171 -0.00408
O34 -0.00215 0.00303 0.00560
O35 -0.00101 -0.00274 0.00291
O36 0.00130 -0.00053 0.00072

O29 moved by -0.00145 -0.00109 -0.01489; energy -94700.671010
K1 0.00018 -0.00010 0.00120
K2 0.00079 -0.00172 0.00150
K3 0.00025 0.00054 -0.00304
K4 -0.00020 0.00068 -0.00421
Tl1 -0.00152 -0.00143 -0.00232
Tl2 -0.00008 -0.00069 -0.00001
Tl3 0.00092 -0.00211 -0.00399
Tl4 -0.00309 0.00141 0.00460
Rb1 -0.00023 0.00074 0.00081
Rb2 -0.00024 0.00002 0.00192
Rb3 -0.00002 0.00035 0.00044
Rb4 0.00056 0.00069 0.00175
P1 -0.05052 -0.06775 -0.09374
P2 -0.00043 -0.00140 0.00376
P3 0.00175 0.00155 0.00160
P4 0.00585 0.01683 0.00112
P5 -0.00377 -0.00028 -0.00473
P6 -0.00077 0.00124 0.00756
P7 0.00188 0.00100 0.00750
P8 -0.00030 -0.00130 -0.00287
P9 -0.00107 -0.00143 -0.00705
P10 -0.00414 0.00088 0.00629
P11 -0.00017 0.00061 0.00344
P12 0.00742 -0.00394 0.00135
O1 -0.01684 -0.01125 0.01168
O2 0.00001 -0.00014 -0.00036
O3 0.00060 -0.00066 -0.00130
O4 -0.00842 -0.04982 -0.01006
O5 0.00093 0.00028 0.00256
O6 0.00019 0.00012 -0.00073
O7 0.00017 0.00136 -0.00083
O8 -0.00416 -0.00353 0.00006
O9 0.01757 0.03896 0.00336
O10 0.00175 0.00019 -0.00219
O11 -0.00084 -0.00023 -0.00127
O12 -0.00050 -0.00401 -0.00306
O13 0.00104 -0.00426 0.00505
O14 -0.00018 -0.00156 -0.00280
O15 0.00050 0.00101 -0.00292
O16 0.00025 0.00045 0.00148
O17 0.00044 -0.00018 0.00209
O18 -0.00102 0.00049 -0.00227
O19 -0.00079 -0.00210 -0.00170
O20 0.00149 0.00165 0.00173
O21 0.00079 -0.00014 0.00141
O22 0.00017 0.00118 -0.00607
O23 -0.00251 -0.00185 -0.00571
O24 -0.00070 0.00108 0.00121
O25 -0.00006 0.00048 0.00149
O26 -0.00028 -0.00363 -0.00332
O27 -0.00123 0.00091 -0.00222
O28 -0.00199 0.00483 0.00305
O29 0.05836 0.08916 0.09624
O30 0.00192 0.00019 -0.00373
O31 -0.00075 -0.00162 -0.00245
O32 -0.00085 -0.00004 0.00128
O33 0.00144 -0.00117 0.00245
O34 0.00298 -0.00164 -0.00431
O35 0.00011 0.00109 -0.00042
O36 -0.00271 -0.00003 -0.00029

O30 moved by 0.01500 -0.00001 0.00000; energy -94700.665503
K1 -0.00003 -0.00116 0.00125
K2 -0.00135 0.00000 -0.00049
K3 -0.00041 -0.00032 -0.00041
K4 0.00048 0.00066 -0.00107
Tl1 0.00092 0.00041 -0.00046
Tl2 -0.00097 -0.00034 0.00024
Tl3 -0.00225 0.00199 0.00389
Tl4 0.00194 -0.00023 0.00684
Rb1 0.00285 -0.00085 0.00150
Rb2 0.00335 -0.00039 0.00000
Rb3 0.00080 0.00003 -0.00071
Rb4 0.00222 -0.00180 0.00259
P1 -0.00067 0.00052 0.00261
P2 0.00051 0.00197 0.00176
P3 -0.00286 -0.00176 -0.00162
P4 0.00053 0.00128 0.00140
P5 -0.00137 0.00072 -0.00016
P6 -0.00465 0.00370 0.00038
P7 -0.03214 0.00270 -0.00787
P8 0.00322 -0.00076 0.00113
P9 -0.00065 -0.00197 0.00329
P10 0.73917 0.07726 -0.02904
P11 0.01963 -0.01213 -0.02060
P12 0.00478 -0.00003 -0.00231
O1 -0.00142 -0.00066 -0.00024
O2 0.00020 0.00079 0.00110
O3 0.00375 -0.00185 0.00222
O4 0.00118 0.00014 -0.00116
O5 0.00005 -0.00031 0.00042
O6 0.00070 -0.00121 0.00000
O7 -0.00160 0.00594 0.00415
O8 -0.00045 -0.00046 -0.00043
O9 0.00037 -0.00121 -0.00131
O10 -0.00018 -0.00083 -0.00074
O11 -0.00015 0.00064 -0.00056
O12 0.00043 -0.00082 -0.00076
O13 -0.00096 -0.00065 0.00019
O14 0.00576 -0.00263 -0.00107
O15 0.05700 -0.01277 0.02783
O16 -0.00052 -0.00047 -0.00023
O17 0.00024 -0.00011 -0.00044
O18 -0.00006 -0.00117 -0.00002
O19 0.00075 0.00225 -0.00070
O20 -0.00014 -0.00052 -0.00087
O21 0.00079 0.00046 -0.00013
O22 0.00277 -0.00066 -0.00183
O23 0.00515 -0.00377 0.00493
O24 -0.00170 0.00054 0.00040
O25 -0.00193 0.00162 -0.00206
O26 0.01700 0.02707 0.01508
O27 -0.00827 -0.00168 -0.00232
O28 0.00027 0.00144 0.00012
O29 0.00121 0.00054 -0.00221
O30 -0.85472 -0.08541 0.00551
O31 0.00978 0.00189 0.00079
O32 -0.00230 -0.00065 -0.00025
O33 -0.00117 0.00264 -0.00300
O34 0.03978 0.00257 -0.01475
O35 -0.00429 -0.00106 0.00688
O36 -0.00039 0.00087 0.00332

O30 moved by -0.01500 0.00001 0.00000; energy -94700.665870
K1 0.00081 0.00151 -0.00092
K2 0.00146 -0.00020 0.00043
K3 0.00118 0.00037 -0.00050
K4 -0.00013 0.00054 0.00090
Tl1 -0.00037 0.00060 0.00063
Tl2 -0.00026 -0.00043 0.00035
Tl3 0.00159 -0.00248 -0.00293
Tl4 -0.00230 0.00057 -0.00728
Rb1 -0.00250 0.00065 -0.00054
Rb2 -0.00272 0.00064 0.00052
Rb3 -0.00087 -0.00032 0.00052
Rb4 -0.00270 0.00236 -0.00382
P1 0.00287 0.00006 -0.00303
P2 -0.00232 -0.00359 -0.00048
P3 0.00351 0.00317 -0.00120
P4 0.00239 -0.00051 0.00122
P5 -0.00067 0.00051 0.00063
P6 0.00235 -0.00497 -0.00130
P7 0.03341 -0.00183 0.00513
P8 0.00025 0.00022 0.00071
P9 -0.00148 0.00179 -0.00039
P10 -0.66857 -0.06598 0.02592
P11 -0.01956 0.01575 0.01983
P12 -0.00163 0.00124 0.00217
O1 -0.00104 -0.00031 -0.00048
O2 -0.00002 -0.00008 0.00110
O3 0.00002 -0.00030 0.00077
O4 0.00009 0.00131 0.00105
O5 -0.00028 -0.00040 0.00024
O6 0.00030 0.00126 0.00098
O7 0.00186 -0.00429 -0.00346
O8 -0.00073 0.00035 -0.00108
O9 -0.00184 0.00204 0.00235
O10 0.00308 0.00117 -0.00046
O11 -0.00136 -0.00118 0.00016
O12 -0.00213 -0.00031 -0.00067
O13 -0.00152 -0.00007 -0.00005
O14 -0.00701 0.00506 0.00402
O15 -0.05263 0.01273 -0.02576
O16 -0.00006 -0.00096 -0.00051
O17 -0.00025 -0.00185 0.00018
O18 -0.00125 0.00196 0.00084
O19 -0.00153 -0.00347 0.00007
O20 0.00141 0.00117 -0.00023
O21 0.00050 0.00048 -0.00088
O22 -0.00051 0.00020 -0.00053
O23 -0.00646 0.00155 -0.00510
O24 -0.00034 -0.00049 -0.00028
O25 0.00046 0.00007 -0.00018
O26 -0.01818 -0.03171 -0.01677
O27 0.00697 0.00175 0.00154
O28 0.00087 -0.00010 -0.00039
O29 -0.00138 -0.00029 0.00151
O30 0.78032 0.07503 -0.00344
O31 -0.00965 -0.00443 -0.00043
O32 0.00128 -0.00017 -0.00024
O33 0.00297 -0.00211 0.00136
O34 -0.03805 -0.00119 0.01540
O35 0.00335 -0.00061 -0.00441
O36 -0.00105 -0.00146 -0.00281

O30 moved by 0.00076 0.01498 0.00000; energy -94700.670971
K1 -0.00012 -0.00231 0.00153
K2 -0.00053 -0.00008 -0.00140
K3 0.00034 -0.00053 -0.00018
K4 -0.00001 0.00150 -0.00031
Tl1 0.00083 -0.00002 -0.00094
Tl2 -0.00051 -0.00194 0.00076
Tl3 -0.00024 -0.00011 0.00004
Tl4 0.00004 0.00467 0.00102
Rb1 -0.00024 0.00059 0.00314
Rb2 0.00036 0.00633 0.00257
Rb3 0.00016 -0.00195 0.00029
Rb4 -0.00245 0.00327 -0.00093
P1 0.00056 0.00158 0.00102
P2 0.00389 -0.01230 0.00272
P3 0.00033 -0.00636 -0.00260
P4 0.00158 0.00165 0.00257
P5 -0.00108 -0.00009 -0.00026
P6 -0.00046 -0.00289 0.00044
P7 0.00745 0.00095 -0.00047
P8 0.00226 -0.00169 0.00015
P9 -0.00120 -0.00158 0.00180
P10 0.10170 0.10045 -0.00108
P11 0.00559 -0.01243 -0.02495
P12 0.00217 0.00089 -0.00206
O1 -0.00105 -0.00096 0.00013
O2 -0.00044 0.00633 0.00285
O3 0.00113 0.00067 0.00074
O4 0.00079 -0.00048 -0.00090
O5 0.00018 -0.00013 0.00042
O6 -0.00085 0.00167 0.00012
O7 0.00046 0.00659 0.00402
O8 -0.00087 -0.00016 -0.00093
O9 -0.00029 -0.00118 -0.00033
O10 0.00009 0.00473 -0.00226
O11 -0.00076 0.00219 -0.00045
O12 -0.00059 -0.00082 -0.00157
O13 -0.00135 -0.00038 -0.00014
O14 -0.00091 0.00172 0.00173
O15 -0.02464 -0.00551 -0.01135
O16 -0.00038 0.00039 0.00025
O17 0.00029 -0.00003 -0.00034
O18 -0.00180 0.00181 0.00004
O19 0.00106 0.00279 -0.00178
O20 0.00030 0.00068 -0.00046
O21 0.00069 0.00097 -0.00020
O22 0.00182 0.00081 -0.00090
O23 -0.00186 -0.00047 -0.00130
O24 -0.00161 0.00160 0.00111
O25 -0.00106 0.00134 -0.00129
O26 0.04268 0.02300 0.01600
O27 -0.00325 0.00870 0.00138
O28 0.00053 0.00122 0.00019
O29 0.00006 -0.00040 -0.00069
O30 -0.11959 -0.10600 -0.00100
O31 -0.00194 -0.00525 0.00065
O32 -0.00080 -0.00091 0.00026
O33 0.00059 0.00108 -0.00141
O34 -0.00518 -0.01947 0.00448
O35 -0.00167 -0.00266 0.00824
O36 -0.00030 -0.00108 0.00177

O30 moved by -0.00076 -0.01498 0.00000; energy -94700.670962
K1 0.00088 0.00267 -0.00120
K2 0.00064 -0.00010 0.00134
K3 0.00044 0.00056 -0.00073
K4 0.00036 -0.00029 0.00016
Tl1 -0.00028 0.00103 0.00111
Tl2 -0.00069 0.00117 -0.00015
Tl3 -0.00041 -0.00045 0.00086
Tl4 -0.00027 -0.00435 -0.00155
Rb1 0.00055 -0.00079 -0.00214
Rb2 0.00023 -0.00673 -0.00237
Rb3 -0.00026 0.00165 -0.00050
Rb4 0.00268 -0.00292 -0.00002
P1 0.00165 -0.00097 -0.00146
P2 -0.00556 0.01062 -0.00143
P3 0.00039 0.00777 -0.00025
P4 0.00137 -0.00087 0.00000
P5 -0.00098 0.00133 0.00073
P6 -0.00185 0.00142 -0.00142
P7 -0.00573 -0.00008 -0.00218
P8 0.00117 0.00115 0.00174
P9 -0.00094 0.00138 0.00113
P10 -0.10825 -0.10127 0.00006
P11 -0.00572 0.01604 0.02418
P12 0.00098 0.00030 0.00197
O1 -0.00141 0.00000 -0.00086
O2 0.00059 -0.00561 -0.00062
O3 0.00260 -0.00279 0.00224
O4 0.00048 0.00192 0.00081
O5 -0.00040 -0.00058 0.00023
O6 0.00180 -0.00165 0.00085
O7 -0.00018 -0.00495 -0.00335
O8 -0.00034 0.00004 -0.00058
O9 -0.00119 0.00200 0.00139
O10 0.00278 -0.00432 0.00106
O11 -0.00076 -0.00274 0.00008
O12 -0.00112 -0.00034 0.00018
O13 -0.00113 -0.00034 0.00029
O14 -0.00041 0.00084 0.00128
O15 0.02757 0.00603 0.01268
O16 -0.00018 -0.00182 -0.00101
O17 -0.00030 -0.00192 0.00007
O18 0.00053 -0.00098 0.00079
O19 -0.00189 -0.00403 0.00118
O20 0.00099 0.00000 -0.00065
O21 0.00060 -0.00003 -0.00081
O22 0.00041 -0.00123 -0.00144
O23 0.00044 -0.00166 0.00100
O24 -0.00040 -0.00158 -0.00104
O25 -0.00042 0.00036 -0.00098
O26 -0.04292 -0.02759 -0.01754
O27 0.00198 -0.00843 -0.00206
O28 0.00060 0.00011 -0.00047
O29 -0.00025 0.00064 0.00000
O30 0.12314 0.10788 0.00099
O31 0.00198 0.00267 -0.00033
O32 -0.00021 0.00009 -0.00076
O33 0.00121 -0.00053 -0.00026
O34 0.00571 0.02079 -0.00323
O35 0.00077 0.00097 -0.00575
O36 -0.00116 0.00051 -0.00129

O30 moved by 0.00145 0.00109 0.01489; energy -94700.671023
K1 0.00041 0.00007 0.00134
K2 0.00001 -0.00099 -0.00002
K3 0.00074 0.00115 -0.00184
K4 -0.00007 0.00022 -0.00214
Tl1 0.00022 -0.00016 -0.00155
Tl2 -0.00075 -0.00034 -0.00036
Tl3 0.00060 -0.00255 -0.00269
Tl4 -0.00044 -0.00085 0.00654
Rb1 0.00075 0.00307 -0.00388
Rb2 0.00012 0.00161 0.00396
Rb3 -0.00017 0.00087 0.00005
Rb4 0.00346 0.00007 0.00357
P1 0.00031 -0.00001 -0.00829
P2 0.00036 -0.00129 0.00822
P3 0.00136 0.00300 0.00085
P4 0.00143 0.00001 -0.00281
P5 -0.00118 0.00059 -0.00251
P6 -0.00032 0.00119 0.00474
P7 -0.01265 0.00261 0.00156
P8 0.00092 0.00007 -0.00182
P9 -0.00097 0.00123 -0.00548
P10 0.05562 0.01916 0.09568
P11 0.00027 -0.00652 -0.00155
P12 0.00114 -0.00141 -0.00939
O1 0.00060 -0.00146 0.00377
O2 0.00010 -0.00036 -0.00125
O3 0.00093 -0.00121 -0.00018
O4 0.00038 0.00201 0.00311
O5 -0.00004 -0.00021 0.00181
O6 0.00003 -0.00061 -0.00134
O7 0.00036 0.00274 -0.00001
O8 -0.00032 -0.00038 0.00097
O9 -0.00159 0.00190 0.00509
O10 0.00191 -0.00177 -0.00340
O11 -0.00093 -0.00059 -0.00054
O12 -0.00163 -0.00137 0.00118
O13 -0.00060 -0.00063 0.00189
O14 0.00270 -0.00259 -0.00446
O15 0.04963 -0.01123 0.00757
O16 -0.00031 -0.00038 0.00108
O17 -0.00015 -0.00139 0.00162
O18 -0.00151 0.00036 -0.00157
O19 -0.00085 -0.00307 -0.00240
O20 0.00113 0.00105 0.00056
O21 0.00065 -0.00003 0.00075
O22 0.00221 -0.00014 -0.00331
O23 0.00086 -0.00276 0.00105
O24 -0.00144 0.00064 0.00150
O25 0.00068 -0.00014 0.00142
O26 0.01590 0.00752 -0.01409
O27 -0.00260 0.00442 -0.00306
O28 0.00026 0.00308 0.00346
O29 -0.00057 0.00032 0.00331
O30 -0.07791 -0.01597 -0.09727
O31 0.00239 0.00040 -0.00221
O32 -0.00013 0.00026 0.00258
O33 0.00252 -0.00281 0.00401
O34 -0.04406 0.00022 -0.00149
O35 0.00026 0.00203 0.00177
O36 -0.00008 0.00137 0.00587

O30 moved by -0.00145 -0.00109 -0.01489; energy -94700.671016
K1 0.00037 0.00030 -0.00103
K2 0.00011 0.00080 -0.00002
K3 0.00005 -0.00109 0.00092
K4 0.00042 0.00098 0.00199
Tl1 0.00032 0.00116 0.00173
Tl2 -0.00047 -0.00043 0.00094
Tl3 -0.00124 0.00202 0.00358
Tl4 0.00001 0.00106 -0.00641
Rb1 -0.00045 -0.00330 0.00489
Rb2 0.00049 -0.00155 -0.00349
Rb3 0.00008 -0.00115 -0.00023
Rb4 -0.00335 0.00033 -0.00454
P1 0.00191 0.00057 0.00780
P2 -0.00209 -0.00033 -0.00697
P3 -0.00066 -0.00157 -0.00367
P4 0.00152 0.00074 0.00536
P5 -0.00088 0.00064 0.00298
P6 -0.00196 -0.00257 -0.00569
P7 0.01432 -0.00181 -0.00422
P8 0.00252 -0.00060 0.00366
P9 -0.00117 -0.00138 0.00837
P10 -0.06367 -0.01820 -0.09756
P11 -0.00055 0.01023 0.00115
P12 0.00199 0.00263 0.00930
O1 -0.00306 0.00050 -0.00448
O2 0.00006 0.00105 0.00345
O3 0.00281 -0.00092 0.00316
O4 0.00088 -0.00055 -0.00318
O5 -0.00018 -0.00049 -0.00116
O6 0.00094 0.00065 0.00231
O7 -0.00008 -0.00117 0.00062
O8 -0.00088 0.00028 -0.00248
O9 0.00010 -0.00104 -0.00400
O10 0.00099 0.00214 0.00223
O11 -0.00059 0.00005 0.00015
O12 -0.00008 0.00021 -0.00257
O13 -0.00187 -0.00008 -0.00174
O14 -0.00396 0.00508 0.00741
O15 -0.04589 0.01126 -0.00620
O16 -0.00026 -0.00105 -0.00183
O17 0.00013 -0.00058 -0.00187
O18 0.00021 0.00046 0.00239
O19 0.00004 0.00184 0.00176
O20 0.00015 -0.00038 -0.00166
O21 0.00065 0.00097 -0.00177
O22 0.00004 -0.00030 0.00097
O23 -0.00228 0.00061 -0.00134
O24 -0.00058 -0.00061 -0.00139
O25 -0.00214 0.00182 -0.00366
O26 -0.01737 -0.01281 0.01186
O27 0.00136 -0.00430 0.00228
O28 0.00088 -0.00176 -0.00373
O29 0.00037 -0.00007 -0.00396
O30 0.08314 0.01700 0.09776
O31 -0.00235 -0.00294 0.00252
O32 -0.00087 -0.00109 -0.00307
O33 -0.00069 0.00332 -0.00564
O34 0.04524 0.00105 0.00276
O35 -0.00112 -0.00364 0.00064
O36 -0.00140 -0.00197 -0.00541

O31 moved by 0.01500 -0.00001 0.00000; energy -94700.669989
K1 0.00067 0.00030 -0.00021
K2 0.00162 -0.00034 0.00027
K3 0.00143 -0.00009 0.00026
K4 -0.00086 0.00084 0.00237
Tl1 -0.00026 0.00028 0.00037
Tl2 -0.00059 -0.00054 -0.00009
Tl3 0.00010 -0.00046 -0.00069
Tl4 -0.00263 0.00153 0.00158
Rb1 -0.00018 0.00014 -0.00014
Rb2 -0.00064 -0.00041 -0.00036
Rb3 -0.00123 -0.00105 0.00074
Rb4 0.00238 0.00079 -0.00237
P1 0.00225 0.00133 -0.00388
P2 -0.00335 -0.00138 0.00083
P3 0.00278 0.00098 -0.00088
P4 0.00149 -0.00053 0.00108
P5 -0.00064 0.00035 0.00031
P6 -0.00127 -0.00320 -0.00277
P7 0.21420 0.24490 -0.00484
P8 0.00129 0.00009 0.00001
P9 -0.00108 0.00197 -0.00161
P10 -0.01918 0.01811 -0.02711
P11 -0.00608 0.00886 0.00501
P12 0.00034 0.00052 -0.00168
O1 -0.00068 -0.00087 0.00097
O2 0.00020 0.00024 0.00091
O3 0.00034 0.00002 0.00129
O4 0.00033 0.00115 0.00107
O5 -0.00028 -0.00035 0.00034
O6 0.00136 0.00123 -0.00002
O7 0.00021 -0.00023 -0.00079
O8 -0.00041 0.00027 -0.00077
O9 -0.00077 0.00089 0.00298
O10 0.00239 -0.00019 -0.00062
O11 -0.00106 -0.00007 -0.00041
O12 -0.00134 -0.00025 -0.00064
O13 -0.00144 -0.00009 0.00001
O14 -0.01071 -0.00234 -0.00114
O15 0.05323 0.02873 0.02319
O16 -0.00027 -0.00078 -0.00022
O17 -0.00053 -0.00198 0.00055
O18 -0.00226 0.00087 0.00095
O19 -0.00132 -0.00255 -0.00141
O20 0.00097 0.00047 -0.00034
O21 0.00050 0.00086 -0.00063
O22 0.00077 0.00018 -0.00021
O23 -0.01267 0.01373 -0.00190
O24 -0.00098 0.00002 0.00057
O25 0.00064 -0.00012 0.00031
O26 0.00586 -0.01000 -0.00007
O27 0.00244 -0.00081 -0.00030
O28 0.00051 0.00073 0.00088
O29 -0.00108 -0.00059 0.00061
O30 0.00993 -0.00253 0.00165
O31 -0.24309 -0.29287 -0.00302
O32 0.00025 -0.00022 0.00008
O33 0.00321 -0.00356 0.00371
O34 0.00077 -0.00058 0.00710
O35 0.00484 -0.00078 -0.00160
O36 -0.00048 -0.00063 0.00067

O31 moved by -0.01500 0.00001 0.00000; energy -94700.669977
K1 0.00009 0.00004 0.00053
K2 -0.00151 0.00015 -0.00032
K3 -0.00063 0.00012 -0.00115
K4 0.00116 0.00037 -0.00252
Tl1 0.00082 0.00071 -0.00021
Tl2 -0.00062 -0.00024 0.00067
Tl3 -0.00077 -0.00005 0.00160
Tl4 0.00267 -0.00128 -0.00196
Rb1 0.00050 -0.00036 0.00116
Rb2 0.00128 0.00066 0.00088
Rb3 0.00112 0.00076 -0.00094
Rb4 -0.00216 -0.00040 0.00135
P1 -0.00001 -0.00072 0.00340
P2 0.00165 -0.00030 0.00046
P3 -0.00200 0.00042 -0.00193
P4 0.00145 0.00129 0.00149
P5 -0.00142 0.00088 0.00016
P6 -0.00111 0.00152 0.00172
P7 -0.21397 -0.25649 0.00201
P8 0.00215 -0.00062 0.00184
P9 -0.00106 -0.00212 0.00448
P10 0.01636 -0.01682 0.02611
P11 0.00594 -0.00532 -0.00571
P12 0.00281 0.00069 0.00154
O1 -0.00178 -0.00010 -0.00167
O2 -0.00005 0.00049 0.00130
O3 0.00335 -0.00208 0.00167
O4 0.00093 0.00030 -0.00115
O5 0.00007 -0.00035 0.00032
O6 -0.00040 -0.00118 0.00098
O7 0.00007 0.00188 0.00145
O8 -0.00079 -0.00038 -0.00074
O9 -0.00072 -0.00005 -0.00188
O10 0.00048 0.00058 -0.00057
O11 -0.00048 -0.00047 0.00002
O12 -0.00036 -0.00090 -0.00077
O13 -0.00104 -0.00062 0.00013
O14 0.00957 0.00550 0.00440
O15 -0.05160 -0.02950 -0.02247
O16 -0.00030 -0.00065 -0.00053
O17 0.00051 0.00000 -0.00080
O18 0.00104 -0.00002 -0.00011
O19 0.00047 0.00130 0.00077
O20 0.00031 0.00019 -0.00075
O21 0.00080 0.00009 -0.00039
O22 0.00146 -0.00056 -0.00207
O23 0.01169 -0.01570 0.00162
O24 -0.00104 0.00002 -0.00046
O25 -0.00208 0.00180 -0.00255
O26 -0.00733 0.00489 -0.00185
O27 -0.00374 0.00094 -0.00049
O28 0.00063 0.00060 -0.00113
O29 0.00088 0.00082 -0.00129
O30 -0.00949 0.00238 -0.00159
O31 0.24536 0.30329 0.00374
O32 -0.00126 -0.00060 -0.00058
O33 -0.00136 0.00402 -0.00528
O34 0.00014 0.00195 -0.00589
O35 -0.00574 -0.00081 0.00407
O36 -0.00099 0.00004 -0.00016

O31 moved by 0.00076 0.01498 0.00000; energy -94700.666666
K1 0.00059 -0.00211 0.00090
K2 0.00003 0.00158 0.00048
K3 0.00215 -0.00170 0.00194
K4 0.00061 0.00459 -0.00090
Tl1 0.00017 -0.00107 -0.00079
Tl2 -0.00025 -0.00196 0.00003
Tl3 -0.00058 0.00073 -0.00124
Tl4 -0.00787 0.00863 -0.00235
Rb1 0.00006 0.00020 0.00069
Rb2 0.00032 0.00016 -0.00073
Rb3 -0.00196 -0.00375 0.00037
Rb4 0.00047 0.00402 0.00036
P1 0.00142 0.00515 -0.00451
P2 -0.00510 -0.00784 0.00288
P3 0.00727 -0.00720 0.00013
P4 0.00102 0.00004 0.00172
P5 -0.00078 -0.00189 -0.00119
P6 -0.00393 -0.02910 -0.00840
P7 0.25821 0.57413 -0.01377
P8 0.00148 -0.00234 0.00090
P9 -0.00176 -0.00036 0.00302
P10 -0.00442 0.02318 -0.01067
P11 0.00447 -0.00122 -0.00009
P12 0.00099 0.00220 -0.00087
O1 -0.00016 -0.00189 0.00112
O2 -0.00034 0.00519 0.00274
O3 -0.00287 0.00602 -0.00114
O4 0.00043 0.00007 0.00079
O5 -0.00010 0.00062 0.00112
O6 0.00309 0.00401 -0.00189
O7 -0.00133 0.00330 0.00009
O8 -0.00031 0.00049 -0.00066
O9 0.00118 -0.00136 0.00444
O10 0.00250 0.00135 -0.00207
O11 -0.00101 0.00347 -0.00155
O12 -0.00101 -0.00016 -0.00132
O13 -0.00137 0.00012 0.00004
O14 0.00923 0.05630 0.02977
O15 0.02263 -0.00585 0.01184
O16 -0.00043 0.00086 0.00057
O17 -0.00009 -0.00023 -0.00037
O18 0.00354 0.00603 0.00252
O19 -0.00201 0.00033 -0.00136
O20 0.00090 0.00096 -0.00071
O21 0.00027 0.00271 0.00008
O22 -0.00121 0.00526 0.00484
O23 0.01892 0.02851 -0.01238
O24 -0.00092 0.00068 0.00025
O25 -0.00044 0.00125 -0.00159
O26 -0.00822 -0.00779 -0.00461
O27 -0.00060 0.00196 -0.00190
O28 0.00074 -0.00011 -0.00070
O29 -0.00113 -0.00238 0.00033
O30 0.00388 -0.00435 0.00183
O31 -0.29452 -0.66222 -0.00227
O32 -0.00002 -0.00092 0.00005
O33 0.00262 -0.00053 -0.00114
O34 0.00056 -0.00314 0.00274
O35 -0.00452 -0.00109 0.00228
O36 -0.00054 -0.00150 0.00028

O31 moved by -0.00076 -0.01498 0.00000; energy -94700.666432
K1 0.00019 0.00248 -0.00057
K2 0.00018 -0.00113 -0.00029
K3 -0.00139 0.00174 -0.00287
K4 -0.00027 -0.00339 0.00080
Tl1 0.00037 0.00209 0.00096
Tl2 -0.00097 0.00119 0.00058
Tl3 -0.00008 -0.00127 0.00217
Tl4 0.00769 -0.00826 0.00195
Rb1 0.00026 -0.00041 0.00032
Rb2 0.00031 0.00006 0.00124
Rb3 0.00189 0.00345 -0.00058
Rb4 -0.00026 -0.00364 -0.00133
P1 0.00077 -0.00454 0.00410
P2 0.00333 0.00621 -0.00159
P3 -0.00666 0.00860 -0.00296
P4 0.00192 0.00075 0.00084
P5 -0.00127 0.00314 0.00162
P6 0.00167 0.02796 0.00746
P7 -0.28889 -0.62500 0.01108
P8 0.00197 0.00180 0.00096
P9 -0.00037 0.00015 -0.00008
P10 0.00155 -0.02155 0.00931
P11 -0.00459 0.00494 -0.00064
P12 0.00217 -0.00100 0.00077
O1 -0.00230 0.00092 -0.00184
O2 0.00052 -0.00448 -0.00053
O3 0.00666 -0.00820 0.00416
O4 0.00083 0.00137 -0.00089
O5 -0.00012 -0.00133 -0.00046
O6 -0.00210 -0.00397 0.00283
O7 0.00158 -0.00171 0.00058
O8 -0.00089 -0.00061 -0.00085
O9 -0.00264 0.00217 -0.00337
O10 0.00039 -0.00098 0.00087
O11 -0.00048 -0.00400 0.00117
O12 -0.00069 -0.00100 -0.00008
O13 -0.00110 -0.00084 0.00012
O14 -0.01077 -0.05527 -0.02777
O15 -0.01931 0.00652 -0.01041
O16 -0.00014 -0.00229 -0.00131
O17 0.00009 -0.00172 0.00010
O18 -0.00491 -0.00527 -0.00171
O19 0.00123 -0.00152 0.00074
O20 0.00038 -0.00029 -0.00039
O21 0.00101 -0.00178 -0.00107
O22 0.00350 -0.00578 -0.00728
O23 -0.02098 -0.03145 0.01275
O24 -0.00110 -0.00064 -0.00016
O25 -0.00104 0.00045 -0.00068
O26 0.00678 0.00251 0.00270
O27 -0.00065 -0.00188 0.00115
O28 0.00040 0.00145 0.00042
O29 0.00095 0.00263 -0.00103
O30 -0.00341 0.00414 -0.00169
O31 0.32755 0.71252 0.00271
O32 -0.00100 0.00010 -0.00055
O33 -0.00084 0.00112 -0.00054
O34 0.00029 0.00450 -0.00143
O35 0.00359 -0.00066 0.00022
O36 -0.00092 0.00092 0.00021

O31 moved by 0.00145 0.00109 0.01489; energy -94700.671008
K1 0.00011 0.00044 0.00001
K2 0.00009 0.00092 0.00314
K3 -0.00049 0.00137 -0.00180
K4 0.00285 0.00003 -0.00460
Tl1 0.00023 -0.00020 -0.00043
Tl2 -0.00039 -0.00052 -0.00111
Tl3 -0.00061 -0.00059 -0.00244
Tl4 -0.00084 0.00067 0.00522
Rb1 0.00022 0.00014 -0.00082
Rb2 0.00052 -0.00063 -0.00020
Rb3 0.00048 0.00074 0.00148
Rb4 -0.00080 0.00085 0.00556
P1 -0.00001 0.00057 -0.00673
P2 0.00090 -0.00015 0.00269
P3 0.00335 0.00086 0.00293
P4 0.00115 -0.00058 -0.00324
P5 -0.00173 -0.00031 -0.00221
P6 -0.00427 -0.01831 -0.00291
P7 0.03994 0.05706 0.09472
P8 0.00105 -0.00005 -0.00193
P9 -0.00064 0.00129 -0.00235
P10 -0.01100 0.00509 -0.00426
P11 -0.00063 0.00318 0.01033
P12 0.00206 0.00022 -0.00502
O1 0.00014 -0.00122 0.00232
O2 -0.00048 -0.00041 -0.00024
O3 -0.00088 0.00354 -0.00304
O4 0.00037 0.00228 0.00275
O5 -0.00007 0.00051 0.00147
O6 -0.00050 -0.00107 -0.00058
O7 -0.00019 0.00050 -0.00193
O8 -0.00041 0.00014 0.00075
O9 0.00131 0.00053 0.00430
O10 0.00140 -0.00042 -0.00094
O11 -0.00090 0.00037 -0.00206
O12 -0.00095 -0.00098 0.00175
O13 -0.00045 -0.00052 0.00181
O14 0.00657 0.05408 0.01199
O15 0.02233 0.01318 -0.00996
O16 -0.00025 -0.00009 0.00093
O17 -0.00027 -0.00168 0.00120
O18 0.00240 0.00406 0.00063
O19 -0.00155 -0.00171 -0.00245
O20 0.00111 0.00063 0.00055
O21 0.00063 0.00032 0.00038
O22 0.00023 0.00320 0.00226
O23 -0.01549 -0.03953 -0.00495
O24 -0.00128 0.00013 0.00143
O25 0.00004 0.00003 0.00073
O26 0.00394 -0.00736 -0.00389
O27 -0.00109 0.00018 -0.00279
O28 0.00027 0.00149 0.00195
O29 0.00042 -0.00006 0.00234
O30 0.00204 -0.00019 -0.00210
O31 -0.05003 -0.08337 -0.09737
O32 -0.00059 -0.00038 0.00165
O33 0.00057 -0.00167 0.00197
O34 0.00320 0.00066 0.00239
O35 -0.00145 0.00209 -0.00253
O36 -0.00179 0.00066 0.00325

O31 moved by -0.00145 -0.00109 -0.01489; energy -94700.671011
K1 0.00067 -0.00009 0.00031
K2 0.00003 -0.00103 -0.00319
K3 0.00128 -0.00134 0.00092
K4 -0.00248 0.00119 0.00444
Tl1 0.00031 0.00120 0.00060
Tl2 -0.00083 -0.00026 0.00170
Tl3 -0.00005 0.00007 0.00336
Tl4 0.00059 -0.00032 -0.00566
Rb1 0.00010 -0.00036 0.00183
Rb2 0.00011 0.00087 0.00070
Rb3 -0.00058 -0.00106 -0.00167
Rb4 0.00120 -0.00039 -0.00713
P1 0.00220 0.00006 0.00626
P2 -0.00265 -0.00152 -0.00143
P3 -0.00266 0.00050 -0.00577
P4 0.00178 0.00134 0.00584
P5 -0.00032 0.00152 0.00269
P6 0.00197 0.01678 0.00193
P7 -0.03619 -0.05177 -0.09642
P8 0.00241 -0.00050 0.00379
P9 -0.00150 -0.00148 0.00530
P10 0.00821 -0.00337 0.00279
P11 0.00050 0.00044 -0.01104
P12 0.00109 0.00101 0.00493
O1 -0.00260 0.00024 -0.00303
O2 0.00064 0.00114 0.00247
O3 0.00463 -0.00569 0.00605
O4 0.00090 -0.00083 -0.00284
O5 -0.00015 -0.00120 -0.00082
O6 0.00149 0.00113 0.00155
O7 0.00045 0.00112 0.00259
O8 -0.00079 -0.00024 -0.00228
O9 -0.00275 0.00031 -0.00319
O10 0.00149 0.00081 -0.00024
O11 -0.00062 -0.00089 0.00167
O12 -0.00076 -0.00016 -0.00316
O13 -0.00203 -0.00019 -0.00168
O14 -0.00776 -0.05226 -0.00909
O15 -0.01907 -0.01286 0.01170
O16 -0.00032 -0.00133 -0.00168
O17 0.00026 -0.00027 -0.00147
O18 -0.00370 -0.00324 0.00020
O19 0.00074 0.00050 0.00182
O20 0.00016 0.00003 -0.00166
O21 0.00066 0.00063 -0.00139
O22 0.00201 -0.00363 -0.00460
O23 0.01407 0.03711 0.00467
O24 -0.00074 -0.00009 -0.00133
O25 -0.00152 0.00167 -0.00299
O26 -0.00539 0.00213 0.00204
O27 -0.00019 -0.00007 0.00202
O28 0.00087 -0.00017 -0.00224
O29 -0.00060 0.00029 -0.00303
O30 -0.00151 -0.00003 0.00226
O31 0.04759 0.07717 0.09718
O32 -0.00043 -0.00045 -0.00214
O33 0.00124 0.00221 -0.00363
O34 -0.00239 0.00067 -0.00107
O35 0.00054 -0.00376 0.00500
O36 0.00034 -0.00126 -0.00277

O32 moved by 0.01500 -0.00001 0.00000; energy -94700.665877
K1 0.00019 0.00031 -0.00003
K2 -0.00038 0.00008 -0.00024
K3 -0.00085 0.00006 -0.00061
K4 0.00284 0.00093 -0.00068
Tl1 0.00134 0.00086 -0.00037
Tl2 -0.00114 -0.00135 0.00189
Tl3 -0.01104 0.00103 -0.00139
Tl4 -0.00011 -0.00004 -0.00170
Rb1 0.00266 -0.00023 0.00030
Rb2 0.00248 -0.00051 0.00078
Rb3 0.00032 -0.00021 -0.00047
Rb4 -0.00126 0.00126 0.00118
P1 -0.03219 0.00262 -0.00451
P2 -0.00022 -0.00066 0.00028
P3 -0.00066 0.00082 -0.00250
P4 -0.00134 0.00443 0.00204
P5 -0.00377 -0.00096 0.00060
P6 -0.00042 -0.00099 -0.00366
P7 -0.00014 -0.00029 -0.00135
P8 0.00314 0.00160 0.00154
P9 0.01822 -0.01308 -0.01546
P10 0.00167 0.00005 -0.00420
P11 0.00034 0.00130 -0.00096
P12 0.67687 0.07862 -0.03561
O1 0.05544 -0.01288 0.02345
O2 0.00007 0.00045 0.00148
O3 0.00238 -0.00150 0.00284
O4 0.00651 -0.00288 -0.00269
O5 0.00076 0.00215 -0.00080
O6 0.00016 -0.00031 0.00048
O7 0.00015 0.00102 0.00056
O8 -0.00026 -0.00158 -0.00105
O9 0.00447 -0.00209 0.00468
O10 0.00068 0.00069 -0.00007
O11 -0.00046 -0.00046 0.00037
O12 0.00066 -0.00109 -0.00138
O13 0.00030 -0.00109 0.00062
O14 -0.00041 0.00185 0.00190
O15 0.00145 0.00009 0.00163
O16 -0.00023 -0.00073 -0.00066
O17 -0.00143 0.00413 0.00263
O18 -0.00088 0.00019 0.00115
O19 -0.00008 -0.00028 0.00004
O20 -0.00019 -0.00097 -0.00135
O21 0.00115 0.00127 -0.00105
O22 0.00281 -0.00183 0.00245
O23 -0.00035 -0.00136 -0.00043
O24 -0.00207 -0.00049 0.00003
O25 -0.00775 -0.00115 -0.00313
O26 -0.00110 -0.00179 0.00005
O27 -0.00100 0.00013 -0.00026
O28 0.01724 0.02968 0.01291
O29 0.01042 0.00389 -0.00136
O30 -0.00156 -0.00030 0.00062
O31 0.00080 -0.00083 -0.00002
O32 -0.77884 -0.09326 0.02836
O33 -0.00250 0.00047 0.00328
O34 -0.00002 0.00162 0.00386
O35 -0.00124 -0.00039 0.00127
O36 0.03834 0.00399 -0.01530

O32 moved by -0.01500 0.00001 0.00000; energy -94700.665512
K1 0.00059 0.00005 0.00036
K2 0.00049 -0.00027 0.00019
K3 0.00162 -0.00001 -0.00030
K4 -0.00245 0.00029 0.00041
Tl1 -0.00080 0.00014 0.00053
Tl2 -0.00010 0.00060 -0.00130
Tl3 0.01049 -0.00152 0.00230
Tl4 -0.00016 0.00037 0.00127
Rb1 -0.00233 0.00000 0.00071
Rb2 -0.00186 0.00072 -0.00022
Rb3 -0.00040 -0.00009 0.00026
Rb4 0.00145 -0.00092 -0.00214
P1 0.03454 -0.00206 0.00407
P2 -0.00152 -0.00099 0.00101
P3 0.00133 0.00060 -0.00034
P4 0.00426 -0.00376 0.00051
P5 0.00175 0.00221 -0.00014
P6 -0.00186 -0.00038 0.00264
P7 0.00161 0.00115 -0.00139
P8 0.00041 -0.00216 0.00035
P9 -0.02052 0.01280 0.01843
P10 -0.00442 0.00147 0.00300
P11 -0.00045 0.00230 0.00025
P12 -0.74787 -0.08887 0.03956
O1 -0.05908 0.01227 -0.02487
O2 0.00009 0.00025 0.00072
O3 0.00138 -0.00064 0.00017
O4 -0.00526 0.00440 0.00262
O5 -0.00101 -0.00287 0.00147
O6 0.00082 0.00035 0.00049
O7 0.00012 0.00060 0.00011
O8 -0.00090 0.00148 -0.00046
O9 -0.00600 0.00299 -0.00370
O10 0.00221 -0.00032 -0.00113
O11 -0.00105 -0.00008 -0.00076
O12 -0.00238 -0.00005 -0.00001
O13 -0.00278 0.00039 -0.00048
O14 -0.00087 0.00066 0.00110
O15 0.00178 0.00025 -0.00027
O16 -0.00036 -0.00070 -0.00008
O17 0.00143 -0.00611 -0.00292
O18 -0.00042 0.00061 -0.00031
O19 -0.00071 -0.00094 -0.00067
O20 0.00142 0.00161 0.00024
O21 0.00014 -0.00034 0.00005
O22 -0.00055 0.00135 -0.00473
O23 -0.00103 -0.00080 0.00018
O24 0.00003 0.00054 0.00006
O25 0.00627 0.00288 0.00086
O26 -0.00030 -0.00341 -0.00190
O27 -0.00029 -0.00002 -0.00051
O28 -0.01625 -0.02886 -0.01329
O29 -0.01061 -0.00366 0.00063
O30 0.00203 0.00011 -0.00050
O31 -0.00071 -0.00173 0.00036
O32 0.85398 0.10415 -0.03257
O33 0.00434 0.00010 -0.00491
O34 0.00085 -0.00024 -0.00259
O35 0.00034 -0.00127 0.00120
O36 -0.04054 -0.00463 0.01634

O32 moved by 0.00076 0.01498 0.00000; energy -94700.670899
K1 0.00020 -0.00085 0.00019
K2 -0.00002 -0.00036 0.00031
K3 -0.00013 -0.00022 -0.00155
K4 0.00078 0.00383 -0.00070
Tl1 0.00081 -0.00202 0.00081
Tl2 -0.00108 -0.00389 0.00196
Tl3 -0.00219 0.00338 0.00023
Tl4 -0.00052 0.00139 -0.00070
Rb1 0.00072 0.00817 0.00361
Rb2 0.00015 0.00068 0.00254
Rb3 0.00018 -0.00070 -0.00074
Rb4 0.00034 0.00049 -0.00096
P1 0.00738 -0.00013 0.00091
P2 -0.00025 -0.00206 -0.00002
P3 0.00041 -0.00019 -0.00162
P4 0.00147 -0.00143 0.00190
P5 -0.00157 -0.00613 -0.00067
P6 -0.00131 -0.00006 0.00071
P7 0.00013 0.00162 -0.00150
P8 0.00676 -0.01086 0.00412
P9 0.00510 -0.01636 -0.02114
P10 -0.00077 0.00141 -0.00315
P11 0.00005 0.00104 -0.00047
P12 0.12431 0.10650 -0.00481
O1 -0.02657 -0.00651 -0.01131
O2 -0.00005 0.00138 0.00161
O3 0.00169 -0.00087 0.00115
O4 0.00061 0.00091 0.00024
O5 0.00135 0.00383 -0.00124
O6 0.00020 0.00039 0.00054
O7 0.00022 0.00131 0.00030
O8 -0.00142 0.00191 -0.00093
O9 -0.00155 0.00113 -0.00086
O10 0.00038 0.00188 0.00031
O11 -0.00083 0.00040 -0.00023
O12 0.00019 0.00048 -0.00052
O13 -0.00164 0.00106 -0.00046
O14 -0.00050 0.00049 0.00113
O15 0.00207 -0.00042 0.00161
O16 -0.00076 0.00501 0.00105
O17 0.00059 0.00573 0.00279
O18 -0.00077 0.00029 0.00011
O19 -0.00018 -0.00040 -0.00031
O20 -0.00080 0.00115 -0.00124
O21 0.00078 0.00307 -0.00096
O22 0.00130 -0.00026 -0.00192
O23 -0.00068 -0.00188 0.00012
O24 -0.00197 0.00325 -0.00128
O25 -0.00404 0.00989 -0.00036
O26 -0.00081 -0.00240 -0.00048
O27 -0.00092 0.00034 -0.00041
O28 0.04339 0.02804 0.01501
O29 -0.00239 -0.00358 -0.00018
O30 -0.00011 -0.00059 0.00083
O31 0.00027 -0.00178 0.00021
O32 -0.14155 -0.11481 0.00280
O33 0.00056 -0.00033 0.00556
O34 0.00102 -0.00034 0.00226
O35 -0.00076 -0.00065 0.00099
O36 -0.00733 -0.02034 0.00479

O32 moved by -0.00076 -0.01498 0.00000; energy -94700.670925
K1 0.00057 0.00119 0.00013
K2 0.00013 0.00018 -0.00037
K3 0.00091 0.00025 0.00064
K4 -0.00043 -0.00264 0.00055
Tl1 -0.00025 0.00304 -0.00063
Tl2 -0.00012 0.00312 -0.00137
Tl3 0.00146 -0.00388 0.00068
Tl4 0.00027 -0.00107 0.00026
Rb1 -0.00032 -0.00768 -0.00224
Rb2 0.00050 -0.00047 -0.00203
Rb3 -0.00026 0.00040 0.00055
Rb4 -0.00014 -0.00010 0.00002
P1 -0.00547 0.00076 -0.00141
P2 -0.00145 0.00040 0.00126
P3 0.00029 0.00159 -0.00121
P4 0.00147 0.00229 0.00071
P5 -0.00052 0.00737 0.00116
P6 -0.00101 -0.00133 -0.00165
P7 0.00132 -0.00076 -0.00121
P8 -0.00336 0.01033 -0.00229
P9 -0.00724 0.01616 0.02412
P10 -0.00198 0.00013 0.00191
P11 -0.00017 0.00257 -0.00026
P12 -0.11789 -0.10265 0.00448
O1 0.02448 0.00534 0.01064
O2 0.00021 -0.00065 0.00061
O3 0.00205 -0.00126 0.00183
O4 0.00071 0.00047 -0.00037
O5 -0.00154 -0.00451 0.00187
O6 0.00077 -0.00036 0.00044
O7 0.00005 0.00031 0.00037
O8 0.00021 -0.00204 -0.00059
O9 0.00011 -0.00034 0.00197
O10 0.00248 -0.00149 -0.00146
O11 -0.00069 -0.00094 -0.00016
O12 -0.00187 -0.00165 -0.00090
O13 -0.00082 -0.00179 0.00060
O14 -0.00076 0.00201 0.00185
O15 0.00117 0.00075 -0.00025
O16 0.00020 -0.00644 -0.00181
O17 -0.00061 -0.00772 -0.00306
O18 -0.00052 0.00052 0.00071
O19 -0.00062 -0.00082 -0.00032
O20 0.00209 -0.00047 0.00014
O21 0.00052 -0.00212 -0.00007
O22 0.00096 -0.00017 -0.00043
O23 -0.00069 -0.00028 -0.00038
O24 -0.00005 -0.00322 0.00140
O25 0.00256 -0.00837 -0.00198
O26 -0.00059 -0.00282 -0.00137
O27 -0.00037 -0.00024 -0.00034
O28 -0.04346 -0.02740 -0.01559
O29 0.00225 0.00385 -0.00050
O30 0.00056 0.00040 -0.00071
O31 -0.00018 -0.00078 0.00012
O32 0.13791 0.11161 -0.00311
O33 0.00124 0.00090 -0.00724
O34 -0.00017 0.00169 -0.00097
O35 -0.00015 -0.00102 0.00149
O36 0.00620 0.01981 -0.00429

O32 moved by 0.00145 0.00109 0.01489; energy -94700.671031
K1 0.00024 0.00022 -0.00009
K2 0.00009 0.00038 -0.00101
K3 0.00031 -0.00067 -0.00064
K4 -0.00048 -0.00003 0.00761
Tl1 0.00008 0.00168 -0.00005
Tl2 -0.00069 -0.00054 0.00200
Tl3 0.00175 0.00101 0.00518
Tl4 -0.00052 -0.00003 -0.00315
Rb1 0.00010 0.00366 0.00511
Rb2 0.00059 0.00304 -0.00340
Rb3 0.00006 -0.00046 -0.00124
Rb4 0.00081 -0.00144 -0.00230
P1 -0.01464 0.00362 0.00046
P2 -0.00095 -0.00067 -0.00115
P3 -0.00020 0.00104 -0.00395
P4 0.00229 0.00225 0.00560
P5 -0.00023 0.00252 0.00223
P6 -0.00092 -0.00090 -0.00442
P7 -0.00009 -0.00007 -0.00664
P8 0.00463 -0.00178 0.00804
P9 -0.00163 -0.01087 0.00020
P10 -0.00097 -0.00100 -0.00770
P11 -0.00004 0.00203 -0.00475
P12 0.03895 0.01626 0.09551
O1 0.04952 -0.01216 0.00612
O2 -0.00002 0.00053 0.00223
O3 0.00266 -0.00159 0.00331
O4 0.00362 -0.00296 -0.00531
O5 -0.00064 -0.00250 -0.00074
O6 0.00053 0.00023 0.00110
O7 0.00016 0.00074 0.00145
O8 -0.00125 -0.00025 -0.00257
O9 0.00163 -0.00145 0.00297
O10 0.00087 0.00087 0.00035
O11 -0.00061 -0.00079 0.00115
O12 0.00010 -0.00063 -0.00257
O13 -0.00207 -0.00058 -0.00135
O14 -0.00084 0.00221 0.00378
O15 0.00280 -0.00047 0.00358
O16 -0.00056 -0.00101 -0.00246
O17 0.00073 0.00140 -0.00085
O18 -0.00037 0.00011 0.00169
O19 -0.00029 -0.00035 0.00107
O20 -0.00076 -0.00104 -0.00253
O21 0.00037 0.00020 -0.00069
O22 0.00068 -0.00145 0.00108
O23 -0.00102 -0.00093 0.00256
O24 -0.00094 -0.00112 -0.00246
O25 -0.00309 0.00570 -0.00402
O26 -0.00089 -0.00070 0.00167
O27 -0.00004 -0.00040 0.00111
O28 0.01719 0.01223 -0.01350
O29 0.00319 0.00234 -0.00238
O30 0.00003 0.00036 0.00296
O31 0.00046 -0.00099 0.00199
O32 -0.05915 -0.01717 -0.09772
O33 0.00270 0.00412 0.00096
O34 0.00075 0.00180 0.00477
O35 -0.00008 -0.00206 0.00387
O36 -0.04396 -0.00149 -0.00208

O32 moved by -0.00145 -0.00109 -0.01489; energy -94700.671042
K1 0.00053 0.00013 0.00042
K2 0.00001 -0.00058 0.00096
K3 0.00045 0.00071 -0.00028
K4 0.00109 0.00137 -0.00856
Tl1 0.00048 -0.00069 0.00021
Tl2 -0.00052 -0.00025 -0.00139
Tl3 -0.00245 -0.00154 -0.00429
Tl4 0.00027 0.00035 0.00272
Rb1 0.00025 -0.00368 -0.00406
Rb2 0.00006 -0.00279 0.00391
Rb3 -0.00014 0.00017 0.00104
Rb4 -0.00061 0.00181 0.00136
P1 0.01663 -0.00297 -0.00092
P2 -0.00076 -0.00098 0.00244
P3 0.00089 0.00037 0.00112
P4 0.00062 -0.00148 -0.00303
P5 -0.00183 -0.00130 -0.00177
P6 -0.00140 -0.00047 0.00348
P7 0.00154 0.00094 0.00395
P8 -0.00117 0.00123 -0.00617
P9 -0.00032 0.01060 0.00243
P10 -0.00177 0.00251 0.00645
P11 -0.00007 0.00155 0.00405
P12 -0.02999 -0.01436 -0.09540
O1 -0.05245 0.01146 -0.00685
O2 0.00018 0.00018 -0.00001
O3 0.00109 -0.00055 -0.00033
O4 -0.00236 0.00443 0.00524
O5 0.00042 0.00182 0.00139
O6 0.00044 -0.00020 -0.00013
O7 0.00011 0.00089 -0.00078
O8 0.00007 0.00013 0.00106
O9 -0.00309 0.00228 -0.00190
O10 0.00201 -0.00048 -0.00154
O11 -0.00091 0.00025 -0.00153
O12 -0.00179 -0.00053 0.00116
O13 -0.00039 -0.00014 0.00149
O14 -0.00042 0.00027 -0.00081
O15 0.00043 0.00080 -0.00222
O16 0.00000 -0.00041 0.00171
O17 -0.00075 -0.00331 0.00064
O18 -0.00092 0.00069 -0.00087
O19 -0.00051 -0.00088 -0.00170
O20 0.00203 0.00171 0.00143
O21 0.00093 0.00075 -0.00032
O22 0.00159 0.00100 -0.00343
O23 -0.00035 -0.00124 -0.00283
O24 -0.00109 0.00116 0.00256
O25 0.00158 -0.00403 0.00178
O26 -0.00051 -0.00450 -0.00352
O27 -0.00126 0.00051 -0.00188
O28 -0.01596 -0.01080 0.01358
O29 -0.00333 -0.00210 0.00169
O30 0.00042 -0.00054 -0.00283
O31 -0.00037 -0.00157 -0.00167
O32 0.05289 0.01492 0.09762
O33 -0.00096 -0.00364 -0.00257
O34 0.00012 -0.00043 -0.00346
O35 -0.00084 0.00042 -0.00141
O36 0.04213 0.00099 0.00258

O33 moved by 0.01500 -0.00001 0.00000; energy -94700.671124
K1 0.00015 0.00051 -0.00010
K2 -0.00048 0.00016 0.00016
K3 -0.00676 -0.00083 -0.00044
K4 0.00291 0.00064 0.00013
Tl1 0.00081 -0.00119 -0.00051
Tl2 -0.00104 -0.00072 0.00251
Tl3 -0.00158 -0.00113 0.00018
Tl4 0.00329 -0.00222 0.00204
Rb1 0.00046 0.00004 0.00022
Rb2 0.00079 -0.00031 0.00018
Rb3 0.00221 -0.00034 -0.00039
Rb4 -0.00019 0.00023 -0.00057
P1 -0.00122 0.00321 0.00065
P2 -0.00086 -0.00064 0.00039
P3 -0.00116 -0.00022 -0.00266
P4 -0.00001 0.00159 0.00093
P5 -0.00304 0.00317 0.00135
P6 -0.00235 -0.00014 0.00002
P7 -0.00015 -0.00400 0.00393
P8 -0.00542 0.01282 -0.01260
P9 0.08818 0.03529 -0.04144
P10 0.00156 0.00035 0.00028
P11 0.00102 0.00276 -0.00052
P12 0.00973 0.00982 0.00122
O1 -0.00128 -0.00305 -0.00191
O2 0.00006 0.00060 0.00146
O3 0.00294 -0.00132 0.00168
O4 0.00112 -0.00020 -0.00078
O5 -0.00037 -0.00057 0.00025
O6 0.00058 -0.00002 0.00044
O7 -0.00026 -0.00014 0.00028
O8 -0.00003 -0.00009 -0.00085
O9 0.00006 -0.00001 0.00024
O10 0.00106 0.00018 -0.00050
O11 -0.00030 0.00007 0.00039
O12 -0.00032 -0.00097 -0.00065
O13 0.00027 -0.00117 0.00067
O14 -0.00019 0.00118 -0.00009
O15 0.00054 0.00131 -0.00055
O16 0.00013 -0.00633 -0.00077
O17 -0.01079 0.02349 -0.01992
O18 -0.00012 0.00054 0.00001
O19 -0.00012 0.00048 0.00080
O20 0.00611 -0.00086 0.00178
O21 0.00137 -0.00071 -0.00075
O22 0.00174 -0.00061 -0.00157
O23 0.00327 0.00079 -0.00480
O24 -0.00215 -0.00155 0.00617
O25 0.01930 -0.03416 0.04810
O26 -0.00109 -0.00284 -0.00112
O27 -0.00110 -0.00019 -0.00032
O28 -0.01036 -0.00351 -0.02163
O29 0.00286 -0.00138 -0.00105
O30 -0.00183 -0.00030 0.00188
O31 0.00232 0.00035 -0.00052
O32 -0.00395 -0.00059 0.00194
O33 -0.09323 -0.02491 0.03579
O34 -0.00032 0.00089 0.00073
O35 -0.00195 -0.00110 0.00103
O36 -0.00091 -0.00212 -0.00083

O33 moved by -0.01500 0.00001 0.00000; energy -94700.671107
K1 0.00062 -0.00016 0.00043
K2 0.00059 -0.00036 -0.00021
K3 0.00754 0.00092 -0.00049
K4 -0.00240 0.00079 -0.00030
Tl1 -0.00026 0.00216 0.00066
Tl2 -0.00018 -0.00008 -0.00187
Tl3 0.00091 0.00062 0.00075
Tl4 -0.00353 0.00259 -0.00253
Rb1 -0.00013 -0.00026 0.00080
Rb2 -0.00016 0.00055 0.00035
Rb3 -0.00231 0.00003 0.00015
Rb4 0.00040 0.00013 -0.00036
P1 0.00336 -0.00266 -0.00113
P2 -0.00086 -0.00101 0.00093
P3 0.00186 0.00167 -0.00016
P4 0.00293 -0.00084 0.00164
P5 0.00099 -0.00196 -0.00091
P6 0.00004 -0.00121 -0.00093
P7 0.00162 0.00486 -0.00659
P8 0.00891 -0.01346 0.01458
P9 -0.08918 -0.03206 0.03946
P10 -0.00433 0.00116 -0.00147
P11 -0.00113 0.00082 -0.00018
P12 -0.00652 -0.00835 -0.00129
O1 -0.00114 0.00206 0.00126
O2 0.00010 0.00010 0.00074
O3 0.00081 -0.00082 0.00129
O4 0.00015 0.00167 0.00070
O5 0.00015 -0.00012 0.00041
O6 0.00039 0.00006 0.00051
O7 0.00053 0.00177 0.00038
O8 -0.00116 -0.00001 -0.00066
O9 -0.00153 0.00085 0.00084
O10 0.00181 0.00020 -0.00072
O11 -0.00122 -0.00062 -0.00077
O12 -0.00138 -0.00017 -0.00075
O13 -0.00273 0.00046 -0.00052
O14 -0.00107 0.00129 0.00303
O15 0.00268 -0.00097 0.00188
O16 -0.00070 0.00490 0.00003
O17 0.01097 -0.02574 0.01964
O18 -0.00117 0.00026 0.00080
O19 -0.00069 -0.00173 -0.00145
O20 -0.00483 0.00153 -0.00288
O21 -0.00009 0.00165 -0.00025
O22 0.00052 0.00015 -0.00080
O23 -0.00460 -0.00294 0.00447
O24 0.00011 0.00159 -0.00604
O25 -0.02055 0.03551 -0.04978
O26 -0.00031 -0.00236 -0.00074
O27 -0.00020 0.00031 -0.00046
O28 0.01168 0.00484 0.02132
O29 -0.00305 0.00166 0.00040
O30 0.00232 0.00011 -0.00179
O31 -0.00226 -0.00289 0.00083
O32 0.00290 -0.00026 -0.00244
O33 0.09303 0.02234 -0.03313
O34 0.00118 0.00046 0.00052
O35 0.00105 -0.00054 0.00144
O36 -0.00055 0.00148 0.00130

O33 moved by 0.00076 0.01498 0.00000; energy -94700.669342
K1 0.00033 -0.00040 0.00104
K2 0.00010 -0.00196 -0.00022
K3 -0.00183 0.00307 -0.00247
K4 0.00174 0.00279 -0.00026
Tl1 -0.00003 -0.00637 -0.00221
Tl2 -0.00147 -0.00111 0.00634
Tl3 -0.00030 0.00218 0.00017
Tl4 -0.00002 0.00105 0.00193
Rb1 0.00017 -0.00165 0.00069
Rb2 0.00024 0.00158 0.00083
Rb3 -0.00080 0.00477 0.00086
Rb4 0.00033 -0.00053 0.00050
P1 0.00877 -0.00554 -0.00173
P2 -0.00073 -0.00273 0.00377
P3 0.00040 0.00311 -0.00363
P4 0.00027 -0.00548 0.00126
P5 0.00021 -0.00604 -0.00143
P6 -0.00090 0.00327 0.00140
P7 0.00136 0.00471 0.00234
P8 0.00746 -0.01043 0.01079
P9 0.03298 0.30305 -0.29185
P10 -0.00381 -0.00118 0.00149
P11 -0.00002 -0.00255 0.00096
P12 0.00345 0.00605 -0.01180
O1 -0.00615 0.00455 0.00731
O2 -0.00001 0.00029 0.00098
O3 0.00205 -0.00213 0.00192
O4 -0.00059 0.00483 0.00256
O5 0.00016 0.00331 0.00087
O6 0.00044 0.00085 -0.00052
O7 0.00061 0.00312 0.00010
O8 0.00019 0.00223 -0.00087
O9 -0.00069 0.00331 0.00105
O10 0.00117 0.00144 -0.00255
O11 -0.00045 -0.00058 0.00173
O12 -0.00065 0.00107 -0.00081
O13 -0.00191 0.00189 -0.00068
O14 -0.00043 -0.00212 -0.00117
O15 0.00133 -0.00004 -0.00077
O16 -0.00195 0.00310 0.00050
O17 0.01522 0.02908 -0.04287
O18 -0.00109 -0.00081 0.00042
O19 -0.00018 -0.00353 0.00032
O20 -0.00219 0.00062 -0.00249
O21 -0.00004 0.00278 -0.00010
O22 0.00182 -0.00213 -0.00261
O23 0.00040 -0.00347 -0.00157
O24 -0.00094 0.00061 -0.00411
O25 -0.01644 0.00657 -0.02698
O26 -0.00056 -0.00081 -0.00087
O27 -0.00146 0.00190 -0.00212
O28 -0.00476 -0.01734 0.01233
O29 -0.00133 0.00016 0.00120
O30 0.00250 0.00058 -0.00322
O31 -0.00364 -0.00183 -0.00141
O32 -0.00052 -0.00107 0.00382
O33 -0.02707 -0.32764 0.33998
O34 0.00160 0.00070 -0.00079
O35 -0.00061 0.00248 0.00080
O36 -0.00178 -0.00161 0.00179

O33 moved by -0.00076 -0.01498 0.00000; energy -94700.669296
K1 0.00044 0.00075 -0.00070
K2 0.00000 0.00176 0.00017
K3 0.00259 -0.00305 0.00155
K4 -0.00106 -0.00125 0.00010
Tl1 0.00058 0.00740 0.00239
Tl2 0.00026 0.00031 -0.00580
Tl3 -0.00037 -0.00269 0.00076
Tl4 -0.00023 -0.00075 -0.00237
Rb1 0.00015 0.00144 0.00032
Rb2 0.00040 -0.00135 -0.00030
Rb3 0.00081 -0.00521 -0.00126
Rb4 -0.00013 0.00089 -0.00144
P1 -0.00653 0.00617 0.00127
P2 -0.00100 0.00107 -0.00248
P3 0.00028 -0.00171 0.00080
P4 0.00267 0.00625 0.00131
P5 -0.00226 0.00723 0.00187
P6 -0.00142 -0.00463 -0.00234
P7 0.00009 -0.00382 -0.00505
P8 -0.00394 0.00981 -0.00881
P9 -0.03619 -0.31021 0.31472
P10 0.00105 0.00271 -0.00268
P11 -0.00010 0.00613 -0.00165
P12 -0.00021 -0.00434 0.01165
O1 0.00361 -0.00542 -0.00782
O2 0.00017 0.00043 0.00123
O3 0.00170 0.00000 0.00106
O4 0.00185 -0.00338 -0.00264
O5 -0.00037 -0.00399 -0.00020
O6 0.00053 -0.00081 0.00148
O7 -0.00034 -0.00149 0.00056
O8 -0.00139 -0.00234 -0.00063
O9 -0.00078 -0.00250 0.00003
O10 0.00172 -0.00106 0.00135
O11 -0.00107 0.00005 -0.00211
O12 -0.00105 -0.00222 -0.00059
O13 -0.00057 -0.00261 0.00082
O14 -0.00083 0.00460 0.00414
O15 0.00190 0.00038 0.00211
O16 0.00138 -0.00446 -0.00123
O17 -0.01600 -0.03208 0.04387
O18 -0.00020 0.00161 0.00040
O19 -0.00061 0.00230 -0.00094
O20 0.00344 0.00005 0.00137
O21 0.00134 -0.00182 -0.00091
O22 0.00043 0.00169 0.00025
O23 -0.00177 0.00128 0.00131
O24 -0.00109 -0.00055 0.00419
O25 0.01504 -0.00454 0.02480
O26 -0.00083 -0.00440 -0.00100
O27 0.00016 -0.00178 0.00134
O28 0.00596 0.01858 -0.01329
O29 0.00116 0.00005 -0.00188
O30 -0.00203 -0.00076 0.00332
O31 0.00370 -0.00073 0.00173
O32 -0.00054 0.00019 -0.00427
O33 0.03009 0.33537 -0.36230
O34 -0.00075 0.00065 0.00204
O35 -0.00030 -0.00414 0.00166
O36 0.00034 0.00093 -0.00132

O33 moved by 0.00145 0.00109 0.01489; energy -94700.667639
K1 0.00035 0.00045 -0.00202
K2 0.00001 0.00068 0.00088
K3 -0.00091 -0.00127 0.00440
K4 0.00084 0.00183 0.00481
Tl1 0.00047 0.00196 0.00345
Tl2 0.00017 0.00262 -0.00322
Tl3 -0.00002 -0.00159 -0.00204
Tl4 -0.00048 0.00252 -0.00096
Rb1 -0.00012 -0.00041 -0.00076
Rb2 -0.00003 -0.00038 -0.00384
Rb3 -0.00028 0.00032 0.00350
Rb4 0.00013 0.00012 -0.00324
P1 0.00685 -0.00239 0.00810
P2 -0.00119 -0.00142 -0.00485
P3 -0.00312 -0.00676 -0.00310
P4 0.00231 0.00057 0.00129
P5 -0.00301 0.00387 0.00776
P6 -0.00002 -0.00302 -0.00794
P7 0.00008 -0.00148 -0.00715
P8 -0.00621 0.01447 -0.01508
P9 -0.03038 -0.28928 0.51730
P10 0.00097 0.00277 -0.00708
P11 -0.00069 0.00304 -0.00171
P12 -0.00152 -0.03527 -0.00586
O1 -0.00691 0.00650 -0.00532
O2 0.00012 0.00296 0.00348
O3 0.00285 -0.00041 0.00370
O4 -0.00011 0.00104 -0.00157
O5 -0.00037 -0.00149 -0.00159
O6 0.00083 0.00004 0.00215
O7 0.00022 0.00148 0.00112
O8 -0.00093 -0.00034 -0.00147
O9 -0.00111 0.00053 -0.00485
O10 0.00108 -0.00016 0.00282
O11 -0.00007 0.00189 -0.00144
O12 -0.00086 -0.00115 0.00002
O13 -0.00119 -0.00080 -0.00113
O14 -0.00090 0.00413 0.00527
O15 0.00269 -0.00071 0.00399
O16 0.00131 -0.00832 -0.00270
O17 -0.00182 -0.00993 -0.00817
O18 -0.00093 0.00080 0.00349
O19 0.00243 0.00330 0.00290
O20 0.00563 -0.00099 0.00189
O21 0.00083 0.00094 -0.00454
O22 -0.00028 0.00040 0.00320
O23 -0.00338 -0.00171 0.00177
O24 -0.00068 -0.00218 0.00540
O25 0.02385 -0.03285 0.03191
O26 -0.00079 -0.00300 0.00027
O27 0.00009 -0.00108 0.00165
O28 -0.01190 0.00419 0.05213
O29 -0.00131 0.00062 -0.00349
O30 -0.00195 -0.00052 0.00506
O31 0.00443 -0.00169 0.00239
O32 0.00326 0.00571 0.00115
O33 0.02671 0.33632 -0.59263
O34 -0.00131 0.00118 0.00476
O35 -0.00132 -0.00323 0.00048
O36 -0.00246 0.00660 0.00522

O33 moved by -0.00145 -0.00109 -0.01489; energy -94700.667817
K1 0.00042 -0.00010 0.00235
K2 0.00010 -0.00088 -0.00095
K3 0.00164 0.00130 -0.00533
K4 -0.00049 -0.00060 -0.00500
Tl1 0.00008 -0.00100 -0.00330
Tl2 -0.00139 -0.00337 0.00387
Tl3 -0.00063 0.00107 0.00297
Tl4 0.00017 -0.00211 0.00046
Rb1 0.00044 0.00018 0.00177
Rb2 0.00065 0.00062 0.00435
Rb3 0.00033 -0.00087 -0.00394
Rb4 0.00008 0.00024 0.00229
P1 -0.00466 0.00303 -0.00853
P2 -0.00053 -0.00023 0.00616
P3 0.00384 0.00823 0.00024
P4 0.00062 0.00019 0.00131
P5 0.00096 -0.00263 -0.00728
P6 -0.00229 0.00165 0.00701
P7 0.00137 0.00237 0.00441
P8 0.00971 -0.01501 0.01690
P9 0.02419 0.26002 -0.48156
P10 -0.00373 -0.00126 0.00588
P11 0.00058 0.00055 0.00099
P12 0.00459 0.03608 0.00588
O1 0.00444 -0.00744 0.00452
O2 0.00004 -0.00226 -0.00127
O3 0.00090 -0.00172 -0.00071
O4 0.00138 0.00040 0.00146
O5 0.00015 0.00078 0.00223
O6 0.00014 -0.00001 -0.00119
O7 0.00005 0.00014 -0.00045
O8 -0.00026 0.00023 -0.00005
O9 -0.00037 0.00031 0.00593
O10 0.00180 0.00055 -0.00402
O11 -0.00145 -0.00244 0.00108
O12 -0.00083 0.00000 -0.00143
O13 -0.00128 0.00009 0.00126
O14 -0.00037 -0.00164 -0.00229
O15 0.00055 0.00105 -0.00264
O16 -0.00189 0.00684 0.00194
O17 0.00194 0.00831 0.00728
O18 -0.00036 0.00000 -0.00267
O19 -0.00326 -0.00456 -0.00357
O20 -0.00430 0.00165 -0.00297
O21 0.00046 0.00000 0.00353
O22 0.00254 -0.00085 -0.00556
O23 0.00202 -0.00047 -0.00201
O24 -0.00134 0.00221 -0.00531
O25 -0.02477 0.03383 -0.03376
O26 -0.00061 -0.00221 -0.00212
O27 -0.00138 0.00119 -0.00242
O28 0.01233 -0.00292 -0.05054
O29 0.00113 -0.00039 0.00278
O30 0.00243 0.00034 -0.00495
O31 -0.00438 -0.00086 -0.00206
O32 -0.00423 -0.00648 -0.00168
O33 -0.02089 -0.30577 0.55684
O34 0.00217 0.00018 -0.00350
O35 0.00041 0.00158 0.00201
O36 0.00099 -0.00709 -0.00469

O34 moved by 0.01500 -0.00001 0.00000; energy -94700.669680
K1 0.00105 -0.00011 -0.00053
K2 0.00002 0.00001 0.00004
K3 0.00009 -0.00010 0.00032
K4 0.00064 0.00045 0.00053
Tl1 0.00009 0.00084 0.00088
Tl2 -0.00142 -0.00010 0.00009
Tl3 -0.00037 0.00123 0.00313
Tl4 -0.00187 -0.00084 0.00598
Rb1 0.00349 -0.00185 0.00183
Rb2 -0.00023 -0.00391 -0.00128
Rb3 0.00036 -0.00023 -0.00001
Rb4 0.00091 0.00271 -0.00208
P1 -0.00078 -0.00067 0.00297
P2 -0.00418 0.00116 -0.00110
P3 -0.00245 -0.00015 -0.00185
P4 -0.00050 0.00004 0.00482
P5 0.00001 0.00123 0.00153
P6 -0.00160 0.00615 -0.00181
P7 0.00623 -0.00098 -0.01100
P8 0.00518 0.00042 0.00146
P9 -0.00070 -0.00087 0.00377
P10 0.26639 -0.06350 -0.27017
P11 -0.00219 0.00696 0.00355
P12 0.00075 0.00023 -0.00024
O1 -0.00089 -0.00042 -0.00086
O2 0.00093 0.00027 0.00120
O3 0.00336 -0.00252 0.00291
O4 0.00130 0.00044 -0.00163
O5 -0.00062 -0.00071 0.00020
O6 0.00203 0.00062 0.00127
O7 -0.00014 -0.00104 -0.00010
O8 0.00063 0.00003 -0.00154
O9 0.00005 0.00044 -0.00148
O10 0.00219 -0.00085 0.00021
O11 -0.00024 -0.00005 -0.00036
O12 0.00013 0.00100 -0.00314
O13 -0.00166 -0.00014 -0.00135
O14 0.00143 -0.00285 0.00844
O15 -0.01641 -0.00138 0.00613
O16 -0.00107 -0.00155 -0.00087
O17 0.00001 -0.00085 -0.00073
O18 -0.00178 -0.00103 0.00113
O19 0.00066 0.00077 -0.00035
O20 -0.00108 -0.00224 -0.00141
O21 0.00046 0.00046 -0.00106
O22 0.00207 -0.00118 -0.00053
O23 -0.00173 -0.00071 0.00074
O24 -0.00185 0.00004 0.00050
O25 -0.00187 0.00125 -0.00209
O26 -0.01078 -0.00547 -0.00549
O27 -0.00053 -0.00176 0.00021
O28 0.00094 0.00058 -0.00084
O29 0.00111 0.00125 -0.00314
O30 0.03842 -0.00744 -0.04743
O31 0.00032 -0.00117 0.00295
O32 -0.00094 0.00021 0.00007
O33 0.00015 0.00148 -0.00260
O34 -0.28408 0.07835 0.30964
O35 -0.00059 -0.00167 -0.00018
O36 0.00108 -0.00028 0.00072

O34 moved by -0.01500 0.00001 0.00000; energy -94700.669649
K1 -0.00026 0.00047 0.00084
K2 0.00009 -0.00020 -0.00008
K3 0.00069 0.00015 -0.00122
K4 -0.00029 0.00075 -0.00067
Tl1 0.00046 0.00017 -0.00069
Tl2 0.00020 -0.00067 0.00050
Tl3 -0.00031 -0.00169 -0.00215
Tl4 0.00160 0.00117 -0.00649
Rb1 -0.00319 0.00170 -0.00091
Rb2 0.00081 0.00414 0.00179
Rb3 -0.00045 -0.00006 -0.00018
Rb4 -0.00011 -0.00215 0.00115
P1 0.00298 0.00125 -0.00339
P2 0.00241 -0.00281 0.00232
P3 0.00314 0.00157 -0.00098
P4 0.00342 0.00071 -0.00220
P5 -0.00205 0.00001 -0.00104
P6 -0.00065 -0.00749 0.00083
P7 -0.00431 0.00179 0.00828
P8 -0.00170 -0.00095 0.00040
P9 -0.00144 0.00069 -0.00084
P10 -0.27264 0.06884 0.28455
P11 0.00192 -0.00323 -0.00404
P12 0.00239 0.00098 0.00016
O1 -0.00157 -0.00054 0.00013
O2 -0.00076 0.00044 0.00102
O3 0.00038 0.00038 0.00009
O4 -0.00002 0.00101 0.00153
O5 0.00039 0.00000 0.00045
O6 -0.00104 -0.00056 -0.00029
O7 0.00040 0.00260 0.00072
O8 -0.00182 -0.00014 0.00001
O9 -0.00153 0.00041 0.00253
O10 0.00071 0.00123 -0.00138
O11 -0.00127 -0.00050 -0.00002
O12 -0.00183 -0.00213 0.00171
O13 -0.00082 -0.00057 0.00148
O14 -0.00268 0.00527 -0.00531
O15 0.01962 0.00178 -0.00538
O16 0.00050 0.00011 0.00011
O17 -0.00003 -0.00112 0.00046
O18 0.00045 0.00185 -0.00029
O19 -0.00146 -0.00200 -0.00028
O20 0.00235 0.00288 0.00030
O21 0.00083 0.00049 0.00004
O22 0.00017 0.00073 -0.00179
O23 0.00028 -0.00142 -0.00103
O24 -0.00018 -0.00001 -0.00039
O25 0.00040 0.00044 -0.00018
O26 0.00971 -0.00016 0.00313
O27 -0.00068 0.00183 -0.00096
O28 0.00021 0.00074 0.00055
O29 -0.00129 -0.00100 0.00243
O30 -0.03942 0.00738 0.04906
O31 -0.00032 -0.00141 -0.00259
O32 -0.00007 -0.00103 -0.00057
O33 0.00166 -0.00095 0.00094
O34 0.28876 -0.08089 -0.32455
O35 -0.00029 0.00001 0.00258
O36 -0.00253 -0.00031 -0.00024

O34 moved by 0.00076 0.01498 0.00000; energy -94700.670976
K1 -0.00021 -0.00352 0.00087
K2 -0.00058 -0.00017 -0.00088
K3 0.00053 -0.00058 -0.00072
K4 -0.00020 0.00165 -0.00049
Tl1 0.00079 -0.00017 -0.00053
Tl2 -0.00019 -0.00244 0.00049
Tl3 -0.00053 0.00189 -0.00012
Tl4 0.00010 0.00148 -0.00021
Rb1 -0.00095 0.00388 -0.00065
Rb2 -0.00282 -0.00225 0.00017
Rb3 -0.00029 -0.00155 0.00034
Rb4 0.00109 0.00375 -0.00036
P1 0.00190 0.00473 -0.00016
P2 0.00127 -0.00622 0.00176
P3 0.00269 -0.00303 -0.00120
P4 0.00030 0.00282 0.00549
P5 -0.00072 -0.00107 0.00001
P6 0.00437 -0.00623 0.00240
P7 0.00943 0.00566 0.00397
P8 -0.00058 -0.00332 0.00009
P9 -0.00140 -0.00139 0.00038
P10 -0.05103 0.10636 0.08798
P11 0.01108 -0.01003 -0.01928
P12 0.00089 0.00143 -0.00204
O1 -0.00076 -0.00149 0.00042
O2 -0.00044 0.00387 0.00214
O3 -0.00057 0.00107 -0.00064
O4 0.00070 -0.00196 -0.00125
O5 0.00025 0.00009 -0.00003
O6 0.00004 0.00123 0.00036
O7 0.00049 0.00693 0.00384
O8 -0.00062 -0.00004 -0.00151
O9 -0.00102 -0.00120 0.00119
O10 -0.00001 0.00229 -0.00119
O11 -0.00122 0.00116 -0.00057
O12 0.00120 0.00034 -0.00383
O13 -0.00167 -0.00007 -0.00106
O14 -0.00389 0.00249 -0.00296
O15 -0.00089 -0.00956 -0.02326
O16 0.00017 0.00150 0.00037
O17 0.00024 -0.00004 0.00002
O18 -0.00258 0.00480 -0.00138
O19 -0.00053 0.00039 -0.00101
O20 0.00198 0.00327 0.00010
O21 0.00066 0.00126 -0.00038
O22 0.00036 0.00111 -0.00136
O23 -0.00196 -0.00091 -0.00165
O24 -0.00059 0.00144 0.00033
O25 -0.00037 0.00138 -0.00085
O26 -0.02158 0.03331 0.05573
O27 -0.00632 0.00328 -0.00056
O28 0.00034 0.00122 0.00049
O29 -0.00137 -0.00243 0.00216
O30 0.00415 -0.02074 -0.00165
O31 -0.00123 -0.00503 0.00070
O32 0.00039 -0.00145 0.00087
O33 0.00107 0.00035 -0.00045
O34 0.06447 -0.11551 -0.11010
O35 -0.00253 -0.00230 0.00903
O36 -0.00137 -0.00174 0.00059

O34 moved by -0.00076 -0.01498 0.00000; energy -94700.670945
K1 0.00098 0.00386 -0.00055
K2 0.00069 -0.00001 0.00083
K3 0.00024 0.00061 -0.00017
K4 0.00055 -0.00044 0.00035
Tl1 -0.00024 0.00118 0.00070
Tl2 -0.00103 0.00167 0.00011
Tl3 -0.00010 -0.00243 0.00099
Tl4 -0.00037 -0.00116 -0.00015
Rb1 0.00118 -0.00402 0.00150
Rb2 0.00345 0.00242 0.00032
Rb3 0.00021 0.00124 -0.00054
Rb4 -0.00085 -0.00338 -0.00063
P1 0.00030 -0.00414 -0.00023
P2 -0.00298 0.00459 -0.00050
P3 -0.00202 0.00441 -0.00164
P4 0.00263 -0.00205 -0.00289
P5 -0.00134 0.00231 0.00048
P6 -0.00676 0.00480 -0.00343
P7 -0.00767 -0.00489 -0.00664
P8 0.00405 0.00278 0.00178
P9 -0.00073 0.00120 0.00258
P10 0.04990 -0.10757 -0.09205
P11 -0.01115 0.01366 0.01861
P12 0.00229 -0.00023 0.00195
O1 -0.00172 0.00053 -0.00115
O2 0.00060 -0.00315 0.00009
O3 0.00434 -0.00319 0.00365
O4 0.00058 0.00341 0.00113
O5 -0.00047 -0.00079 0.00067
O6 0.00094 -0.00121 0.00062
O7 -0.00022 -0.00527 -0.00316
O8 -0.00058 -0.00008 -0.00001
O9 -0.00045 0.00202 -0.00016
O10 0.00288 -0.00191 0.00002
O11 -0.00029 -0.00169 0.00018
O12 -0.00287 -0.00148 0.00240
O13 -0.00081 -0.00064 0.00119
O14 0.00264 0.00007 0.00606
O15 0.00412 0.01004 0.02445
O16 -0.00074 -0.00293 -0.00113
O17 -0.00025 -0.00191 -0.00030
O18 0.00134 -0.00405 0.00226
O19 -0.00027 -0.00159 0.00040
O20 -0.00072 -0.00263 -0.00121
O21 0.00063 -0.00032 -0.00064
O22 0.00189 -0.00154 -0.00096
O23 0.00053 -0.00121 0.00135
O24 -0.00143 -0.00140 -0.00024
O25 -0.00112 0.00032 -0.00142
O26 0.01993 -0.03775 -0.05638
O27 0.00499 -0.00317 -0.00020
O28 0.00080 0.00011 -0.00079
O29 0.00119 0.00269 -0.00289
O30 -0.00351 0.02047 0.00147
O31 0.00127 0.00246 -0.00038
O32 -0.00143 0.00062 -0.00138
O33 0.00072 0.00020 -0.00123
O34 -0.06530 0.11879 0.11344
O35 0.00159 0.00061 -0.00649
O36 -0.00008 0.00117 -0.00010

O34 moved by 0.00145 0.00109 0.01489; energy -94700.667502
K1 0.00015 -0.00031 0.00307
K2 -0.00064 -0.00113 -0.00165
K3 0.00025 0.00034 -0.00293
K4 -0.00017 0.00029 -0.00425
Tl1 0.00053 0.00008 -0.00305
Tl2 -0.00006 -0.00068 0.00133
Tl3 0.00177 -0.00307 -0.00137
Tl4 0.00174 0.00066 -0.00449
Rb1 0.00109 -0.00080 0.00443
Rb2 -0.00081 -0.00059 0.00430
Rb3 0.00016 0.00118 -0.00129
Rb4 0.00193 0.00059 0.00486
P1 0.00197 0.00272 -0.00706
P2 0.00079 -0.00447 0.00815
P3 0.00081 0.00224 -0.00142
P4 0.00327 0.00185 -0.00238
P5 -0.00115 0.00115 -0.00478
P6 -0.00160 0.00628 0.00923
P7 -0.03394 0.00985 -0.00820
P8 -0.00287 -0.00070 -0.00041
P9 -0.00158 -0.00065 -0.00537
P10 -0.27020 0.11155 0.53016
P11 0.00942 -0.01094 -0.01847
P12 -0.00388 -0.00157 -0.00480
O1 0.00053 -0.00144 0.00244
O2 -0.00004 0.00076 -0.00012
O3 0.00182 -0.00201 -0.00006
O4 -0.00018 0.00059 0.00248
O5 0.00004 -0.00056 0.00287
O6 -0.00004 0.00049 -0.00158
O7 0.00080 0.00656 0.00324
O8 -0.00064 -0.00092 0.00089
O9 -0.00125 -0.00080 0.00479
O10 0.00176 0.00050 -0.00508
O11 -0.00085 -0.00063 0.00082
O12 -0.00325 -0.00267 0.00048
O13 -0.00031 -0.00108 0.00244
O14 0.00405 -0.00717 -0.00395
O15 0.00247 -0.01012 0.05384
O16 0.00017 -0.00005 0.00166
O17 0.00030 -0.00050 0.00148
O18 -0.00093 -0.00079 -0.00305
O19 -0.00064 -0.00199 -0.00075
O20 0.00303 0.00432 0.00106
O21 0.00069 -0.00039 0.00218
O22 0.00203 -0.00053 -0.00689
O23 0.00485 -0.00544 0.00491
O24 -0.00015 0.00061 -0.00036
O25 0.00098 0.00037 0.00106
O26 -0.01965 0.03262 0.03222
O27 -0.00662 0.00450 -0.00222
O28 0.00066 0.00329 0.00285
O29 -0.00099 -0.00156 0.00473
O30 -0.01066 0.00229 -0.00587
O31 0.00647 0.00022 0.00142
O32 0.00270 0.00101 0.00354
O33 0.00094 -0.00102 0.00326
O34 0.30800 -0.13302 -0.60605
O35 -0.00234 0.00106 0.00720
O36 -0.00080 -0.00037 0.00049

O34 moved by -0.00145 -0.00109 -0.01489; energy -94700.667655
K1 0.00063 0.00067 -0.00275
K2 0.00075 0.00094 0.00160
K3 0.00052 -0.00030 0.00203
K4 0.00052 0.00091 0.00408
Tl1 0.00003 0.00093 0.00323
Tl2 -0.00116 -0.00008 -0.00075
Tl3 -0.00240 0.00252 0.00227
Tl4 -0.00197 -0.00035 0.00413
Rb1 -0.00094 0.00083 -0.00368
Rb2 0.00141 0.00077 -0.00381
Rb3 -0.00024 -0.00146 0.00110
Rb4 -0.00173 -0.00022 -0.00585
P1 0.00022 -0.00214 0.00665
P2 -0.00249 0.00284 -0.00686
P3 -0.00013 -0.00084 -0.00139
P4 -0.00033 -0.00110 0.00494
P5 -0.00091 0.00008 0.00526
P6 -0.00066 -0.00770 -0.01018
P7 0.03494 -0.00892 0.00558
P8 0.00635 0.00018 0.00225
P9 -0.00055 0.00048 0.00831
P10 0.23919 -0.09985 -0.49562
P11 -0.00951 0.01459 0.01773
P12 0.00709 0.00278 0.00468
O1 -0.00301 0.00048 -0.00316
O2 0.00020 -0.00004 0.00233
O3 0.00192 -0.00011 0.00304
O4 0.00145 0.00087 -0.00258
O5 -0.00026 -0.00015 -0.00222
O6 0.00100 -0.00046 0.00255
O7 -0.00052 -0.00490 -0.00256
O8 -0.00056 0.00081 -0.00240
O9 -0.00022 0.00163 -0.00375
O10 0.00112 -0.00013 0.00390
O11 -0.00066 0.00010 -0.00122
O12 0.00155 0.00153 -0.00187
O13 -0.00216 0.00036 -0.00229
O14 -0.00528 0.00965 0.00685
O15 0.00049 0.00991 -0.05057
O16 -0.00074 -0.00138 -0.00242
O17 -0.00032 -0.00147 -0.00175
O18 -0.00037 0.00163 0.00386
O19 -0.00017 0.00078 0.00011
O20 -0.00177 -0.00369 -0.00216
O21 0.00061 0.00133 -0.00320
O22 0.00022 0.00009 0.00457
O23 -0.00614 0.00324 -0.00514
O24 -0.00188 -0.00057 0.00047
O25 -0.00246 0.00132 -0.00332
O26 0.01786 -0.03706 -0.03370
O27 0.00528 -0.00439 0.00145
O28 0.00047 -0.00197 -0.00313
O29 0.00082 0.00182 -0.00544
O30 0.01144 -0.00250 0.00535
O31 -0.00631 -0.00274 -0.00112
O32 -0.00376 -0.00184 -0.00408
O33 0.00084 0.00156 -0.00492
O34 -0.27810 0.12369 0.57024
O35 0.00142 -0.00272 -0.00474
O36 -0.00066 -0.00020 0.00003

O35 moved by 0.01500 -0.00001 0.00000; energy -94700.671139
K1 -0.00008 -0.00023 0.00179
K2 -0.00733 -0.00179 0.00012
K3 -0.00037 -0.00015 -0.00022
K4 0.00326 -0.00111 0.00226
Tl1 0.00285 0.00007 0.00029
Tl2 -0.00086 0.00001 0.00024
Tl3 -0.00059 0.00000 0.00082
Tl4 0.00223 -0.00056 -0.00134
Rb1 0.00064 -0.00046 0.00065
Rb2 0.00070 0.00032 0.00009
Rb3 0.00063 -0.00165 -0.00083
Rb4 -0.00082 -0.00019 -0.00032
P1 0.00049 -0.00092 0.00211
P2 -0.00546 0.00968 -0.01240
P3 -0.00263 0.00069 -0.00037
P4 -0.00033 0.00059 0.00130
P5 -0.00259 -0.00152 -0.00188
P6 -0.00297 0.00073 -0.00055
P7 -0.00250 0.00697 -0.00078
P8 0.00179 -0.00080 0.00096
P9 0.00024 0.00075 0.00207
P10 0.00636 0.01062 0.00241
P11 0.08676 0.01574 -0.00748
P12 0.00294 0.00101 0.00054
O1 -0.00168 -0.00020 -0.00084
O2 0.00018 -0.00372 0.00145
O3 0.00373 -0.00161 0.00208
O4 0.00100 0.00067 -0.00071
O5 0.00004 0.00173 0.00259
O6 0.00544 -0.00113 0.00256
O7 -0.01177 0.02577 -0.01958
O8 0.00045 0.00033 -0.00172
O9 0.00121 0.00082 -0.00118
O10 -0.00024 -0.00073 0.00454
O11 0.00008 -0.00021 -0.00056
O12 -0.00019 -0.00064 -0.00104
O13 0.00014 -0.00045 0.00048
O14 0.00011 -0.00058 0.00044
O15 0.00170 -0.00299 -0.00104
O16 -0.00047 0.00021 0.00037
O17 -0.00055 -0.00265 -0.00050
O18 0.00000 0.00048 0.00013
O19 -0.00005 0.00211 0.00055
O20 0.00077 0.00031 -0.00061
O21 0.00102 0.00123 0.00049
O22 0.00174 -0.00072 -0.00143
O23 0.00072 -0.00255 0.00051
O24 -0.00126 0.00008 0.00002
O25 -0.00143 0.00103 -0.00149
O26 -0.01212 -0.00832 -0.02252
O27 0.01777 -0.03247 0.04539
O28 0.00033 -0.00009 -0.00066
O29 0.00092 0.00042 -0.00102
O30 -0.00356 -0.00110 0.00120
O31 0.00535 -0.00563 -0.00107
O32 -0.00130 -0.00067 0.00024
O33 -0.00060 0.00017 -0.00154
O34 0.00027 -0.00134 -0.00108
O35 -0.08927 -0.00501 0.00597
O36 -0.00092 -0.00034 0.00005

O35 moved by -0.01500 0.00001 0.00000; energy -94700.671147
K1 0.00087 0.00060 -0.00150
K2 0.00743 0.00155 -0.00015
K3 0.00115 0.00021 -0.00070
K4 -0.00287 0.00220 -0.00227
Tl1 -0.00228 0.00091 -0.00012
Tl2 -0.00036 -0.00078 0.00035
Tl3 -0.00006 -0.00053 0.00008
Tl4 -0.00260 0.00078 0.00093
Rb1 -0.00032 0.00024 0.00034
Rb2 -0.00008 -0.00009 0.00042
Rb3 -0.00072 0.00139 0.00065
Rb4 0.00103 0.00055 -0.00064
P1 0.00170 0.00153 -0.00260
P2 0.00371 -0.01123 0.01356
P3 0.00333 0.00076 -0.00243
P4 0.00326 0.00016 0.00124
P5 0.00052 0.00272 0.00233
P6 0.00069 -0.00208 -0.00039
P7 0.00404 -0.00605 -0.00186
P8 0.00165 0.00026 0.00087
P9 -0.00237 -0.00091 0.00082
P10 -0.00919 -0.00940 -0.00368
P11 -0.08729 -0.01562 0.01169
P12 0.00022 0.00021 -0.00067
O1 -0.00077 -0.00077 0.00015
O2 -0.00001 0.00443 0.00075
O3 0.00000 -0.00053 0.00090
O4 0.00027 0.00080 0.00064
O5 -0.00025 -0.00241 -0.00191
O6 -0.00448 0.00116 -0.00158
O7 0.01186 -0.02389 0.02028
O8 -0.00164 -0.00044 0.00021
O9 -0.00271 -0.00001 0.00229
O10 0.00314 0.00110 -0.00575
O11 -0.00159 -0.00034 0.00017
O12 -0.00152 -0.00051 -0.00035
O13 -0.00260 -0.00026 -0.00033
O14 -0.00139 0.00305 0.00251
O15 0.00147 0.00337 0.00233
O16 -0.00010 -0.00162 -0.00111
O17 0.00053 0.00069 0.00024
O18 -0.00131 0.00031 0.00070
O19 -0.00075 -0.00337 -0.00120
O20 0.00051 0.00035 -0.00049
O21 0.00027 -0.00028 -0.00151
O22 0.00050 0.00027 -0.00091
O23 -0.00212 0.00038 -0.00080
O24 -0.00076 -0.00005 0.00009
O25 -0.00003 0.00066 -0.00075
O26 0.01056 0.00313 0.02080
O27 -0.01936 0.03299 -0.04680
O28 0.00080 0.00142 0.00039
O29 -0.00110 -0.00018 0.00035
O30 0.00408 0.00096 -0.00109
O31 -0.00523 0.00303 0.00134
O32 0.00028 -0.00015 -0.00072
O33 0.00240 0.00034 -0.00010
O34 0.00058 0.00276 0.00238
O35 0.08954 0.00649 -0.00791
O36 -0.00054 -0.00024 0.00046

O35 moved by 0.00076 0.01498 0.00000; energy -94700.669320
K1 -0.00031 -0.00016 0.00361
K2 -0.00240 0.00321 -0.00192
K3 0.00026 -0.00222 0.00030
K4 -0.00221 0.00468 -0.00228
Tl1 -0.00030 0.00601 0.00071
Tl2 -0.00035 -0.00149 0.00107
Tl3 -0.00020 -0.00105 0.00100
Tl4 -0.00195 -0.00134 -0.00194
Rb1 -0.00006 0.00113 0.00061
Rb2 0.00039 -0.00137 -0.00006
Rb3 -0.00002 -0.00551 -0.00161
Rb4 0.00021 0.00192 -0.00116
P1 0.00072 0.00378 0.00344
P2 0.00382 -0.01110 0.01113
P3 0.00053 -0.00923 -0.00326
P4 0.00351 0.00388 0.00190
P5 -0.00084 0.00157 -0.00165
P6 -0.00269 -0.00785 -0.00128
P7 0.00597 -0.00698 -0.00582
P8 0.00158 -0.00250 0.00250
P9 -0.00163 -0.00536 0.00496
P10 -0.00080 0.00812 -0.01209
P11 0.02521 0.30977 -0.30411
P12 0.00107 -0.00041 0.00181
O1 -0.00116 -0.00072 -0.00165
O2 -0.00163 0.00581 0.00266
O3 0.00166 0.00192 0.00085
O4 0.00071 -0.00214 -0.00215
O5 0.00041 -0.00200 0.00081
O6 -0.00187 0.00103 -0.00168
O7 0.01226 0.02921 -0.04228
O8 -0.00219 -0.00137 0.00108
O9 -0.00038 -0.00245 -0.00124
O10 0.00160 0.00077 -0.00498
O11 -0.00109 0.00274 -0.00030
O12 -0.00119 -0.00158 -0.00108
O13 -0.00177 -0.00117 0.00073
O14 -0.00149 0.00629 0.00495
O15 -0.00098 0.00439 0.00982
O16 -0.00036 0.00002 0.00011
O17 0.00090 0.00249 -0.00079
O18 0.00045 0.00338 0.00026
O19 0.00032 0.00697 0.00130
O20 0.00062 0.00120 -0.00100
O21 0.00100 0.00072 0.00111
O22 0.00108 0.00145 -0.00095
O23 -0.00026 0.00163 0.00060
O24 -0.00088 0.00092 -0.00087
O25 -0.00166 0.00257 -0.00279
O26 -0.00529 -0.02194 0.01036
O27 -0.01687 0.00512 -0.02543
O28 0.00078 0.00207 -0.00068
O29 -0.00076 -0.00083 -0.00216
O30 -0.00016 -0.00192 0.00311
O31 0.00031 -0.00168 0.00304
O32 -0.00011 -0.00026 -0.00152
O33 0.00055 0.00359 -0.00349
O34 -0.00042 -0.00079 0.00264
O35 -0.01136 -0.33265 0.35606
O36 -0.00032 -0.00029 -0.00037

O35 moved by -0.00076 -0.01498 0.00000; energy -94700.669383
K1 0.00108 0.00054 -0.00328
K2 0.00252 -0.00338 0.00186
K3 0.00051 0.00228 -0.00122
K4 0.00270 -0.00359 0.00235
Tl1 0.00076 -0.00488 -0.00039
Tl2 -0.00087 0.00072 -0.00048
Tl3 -0.00046 0.00052 -0.00009
Tl4 0.00160 0.00156 0.00154
Rb1 0.00038 -0.00135 0.00038
Rb2 0.00024 0.00160 0.00057
Rb3 -0.00006 0.00522 0.00140
Rb4 0.00000 -0.00157 0.00021
P1 0.00150 -0.00322 -0.00389
P2 -0.00559 0.00954 -0.00998
P3 0.00016 0.01070 0.00045
P4 -0.00057 -0.00312 0.00066
P5 -0.00120 -0.00031 0.00212
P6 0.00037 0.00649 0.00035
P7 -0.00453 0.00779 0.00316
P8 0.00187 0.00198 -0.00065
P9 -0.00051 0.00520 -0.00208
P10 -0.00206 -0.00710 0.01089
P11 -0.02506 -0.29904 0.28378
P12 0.00209 0.00162 -0.00194
O1 -0.00131 -0.00025 0.00095
O2 0.00179 -0.00518 -0.00046
O3 0.00209 -0.00406 0.00213
O4 0.00055 0.00361 0.00206
O5 -0.00064 0.00128 -0.00017
O6 0.00286 -0.00101 0.00266
O7 -0.01130 -0.02658 0.04167
O8 0.00099 0.00126 -0.00259
O9 -0.00111 0.00330 0.00230
O10 0.00130 -0.00041 0.00382
O11 -0.00042 -0.00331 -0.00008
O12 -0.00051 0.00042 -0.00032
O13 -0.00070 0.00045 -0.00058
O14 0.00023 -0.00379 -0.00199
O15 0.00428 -0.00416 -0.00871
O16 -0.00021 -0.00146 -0.00086
O17 -0.00091 -0.00447 0.00053
O18 -0.00174 -0.00257 0.00056
O19 -0.00112 -0.00824 -0.00195
O20 0.00066 -0.00054 -0.00010
O21 0.00029 0.00021 -0.00212
O22 0.00118 -0.00189 -0.00140
O23 -0.00113 -0.00378 -0.00088
O24 -0.00114 -0.00089 0.00097
O25 0.00020 -0.00089 0.00055
O26 0.00384 0.01681 -0.01154
O27 0.01550 -0.00533 0.02462
O28 0.00035 -0.00074 0.00041
O29 0.00058 0.00108 0.00148
O30 0.00068 0.00179 -0.00302
O31 -0.00026 -0.00081 -0.00275
O32 -0.00091 -0.00056 0.00104
O33 0.00125 -0.00306 0.00186
O34 0.00127 0.00224 -0.00136
O35 0.00969 0.32359 -0.33337
O36 -0.00114 -0.00029 0.00087

O35 moved by 0.00145 0.00109 0.01489; energy -94700.667893
K1 0.00126 0.00241 -0.00279
K2 -0.00102 -0.00120 0.00508
K3 0.00071 -0.00036 0.00023
K4 0.00358 -0.00173 0.00580
Tl1 0.00359 -0.00401 -0.00131
Tl2 -0.00095 -0.00040 -0.00329
Tl3 -0.00010 -0.00056 -0.00246
Tl4 0.00296 0.00334 0.00661
Rb1 -0.00031 -0.00019 -0.00360
Rb2 -0.00002 -0.00025 -0.00084
Rb3 -0.00015 0.00060 0.00244
Rb4 0.00059 -0.00094 -0.00238
P1 0.00205 0.00254 -0.00399
P2 -0.00755 0.01356 -0.01675
P3 -0.00162 0.00416 0.00684
P4 0.00379 0.00058 -0.00542
P5 -0.00394 -0.00688 -0.00112
P6 0.00029 -0.00062 -0.00120
P7 0.00712 -0.00114 0.00629
P8 0.00087 -0.00225 -0.00350
P9 -0.00289 -0.00171 0.00049
P10 -0.00741 -0.03707 -0.00813
P11 -0.01035 -0.25171 0.46661
P12 0.00180 0.00175 -0.00548
O1 -0.00112 -0.00177 0.00228
O2 0.00176 -0.00773 -0.00137
O3 0.00147 -0.00145 0.00021
O4 0.00024 0.00124 0.00207
O5 0.00274 0.00365 0.00402
O6 0.00481 -0.00193 0.00337
O7 -0.00156 -0.00983 -0.00587
O8 -0.00212 -0.00054 0.00391
O9 -0.00235 -0.00180 0.00166
O10 0.00230 -0.00240 0.00551
O11 -0.00100 0.00055 -0.00559
O12 -0.00259 -0.00027 0.00332
O13 -0.00117 -0.00022 0.00285
O14 -0.00167 0.00169 0.00060
O15 -0.00368 0.00753 -0.00392
O16 -0.00009 0.00263 0.00223
O17 0.00072 0.00310 0.00186
O18 -0.00139 0.00012 0.00061
O19 -0.00045 -0.00257 -0.00243
O20 0.00141 0.00116 0.00075
O21 0.00139 0.00244 -0.00180
O22 0.00088 -0.00038 0.00012
O23 -0.00124 -0.00062 -0.00391
O24 -0.00143 0.00017 0.00257
O25 0.00035 0.00090 0.00019
O26 -0.00974 0.00292 0.05302
O27 0.02316 -0.03051 0.03091
O28 0.00059 0.00158 0.00145
O29 0.00026 -0.00143 0.00120
O30 0.00543 0.00632 -0.00007
O31 -0.00227 -0.00053 -0.00330
O32 -0.00052 -0.00068 0.00236
O33 0.00053 0.00009 -0.00182
O34 -0.00101 0.00811 0.00614
O35 -0.00357 0.30263 -0.54452
O36 -0.00145 -0.00006 0.00322

O35 moved by -0.00145 -0.00109 -0.01489; energy -94700.667707
K1 -0.00049 -0.00208 0.00308
K2 0.00119 0.00102 -0.00511
K3 0.00006 0.00040 -0.00113
K4 -0.00295 0.00258 -0.00560
Tl1 -0.00306 0.00506 0.00156
Tl2 -0.00027 -0.00038 0.00387
Tl3 -0.00057 0.00005 0.00338
Tl4 -0.00322 -0.00307 -0.00700
Rb1 0.00063 -0.00003 0.00462
Rb2 0.00065 0.00049 0.00134
Rb3 0.00006 -0.00087 -0.00261
Rb4 -0.00040 0.00130 0.00141
P1 0.00017 -0.00194 0.00358
P2 0.00579 -0.01520 0.01805
P3 0.00230 -0.00278 -0.00967
P4 -0.00086 0.00020 0.00799
P5 0.00187 0.00807 0.00162
P6 -0.00259 -0.00075 0.00022
P7 -0.00568 0.00193 -0.00904
P8 0.00258 0.00170 0.00534
P9 0.00075 0.00151 0.00245
P10 0.00473 0.03905 0.00680
P11 0.01239 0.28386 -0.49939
P12 0.00136 -0.00054 0.00537
O1 -0.00136 0.00081 -0.00299
O2 -0.00158 0.00850 0.00358
O3 0.00228 -0.00068 0.00278
O4 0.00102 0.00020 -0.00218
O5 -0.00293 -0.00432 -0.00332
O6 -0.00388 0.00198 -0.00241
O7 0.00175 0.01119 0.00712
O8 0.00093 0.00042 -0.00542
O9 0.00084 0.00262 -0.00061
O10 0.00057 0.00279 -0.00668
O11 -0.00052 -0.00107 0.00518
O12 0.00089 -0.00088 -0.00472
O13 -0.00131 -0.00049 -0.00270
O14 0.00040 0.00082 0.00240
O15 0.00694 -0.00723 0.00537
O16 -0.00048 -0.00404 -0.00298
O17 -0.00072 -0.00503 -0.00212
O18 0.00010 0.00068 0.00024
O19 -0.00035 0.00138 0.00182
O20 -0.00013 -0.00049 -0.00185
O21 -0.00009 -0.00149 0.00076
O22 0.00136 -0.00006 -0.00244
O23 -0.00012 -0.00154 0.00364
O24 -0.00059 -0.00013 -0.00246
O25 -0.00181 0.00080 -0.00245
O26 0.00896 -0.00809 -0.05687
O27 -0.02494 0.03125 -0.03200
O28 0.00054 -0.00025 -0.00173
O29 -0.00044 0.00167 -0.00190
O30 -0.00501 -0.00656 0.00021
O31 0.00234 -0.00199 0.00366
O32 -0.00050 -0.00015 -0.00286
O33 0.00126 0.00045 0.00014
O34 0.00187 -0.00685 -0.00491
O35 0.00021 -0.33328 0.58022
O36 -0.00001 -0.00052 -0.00272

O36 moved by 0.01500 -0.00001 0.00000; energy -94700.669729
K1 -0.00002 0.00003 0.00022
K2 -0.00005 -0.00011 0.00031
K3 0.00050 0.00010 -0.00058
K4 -0.00078 0.00005 0.00302
Tl1 0.00079 0.00049 0.00016
Tl2 0.00026 -0.00045 -0.00041
Tl3 -0.00836 -0.00014 -0.00341
Tl4 0.00039 -0.00009 0.00031
Rb1 -0.00104 -0.00446 -0.00096
Rb2 0.00262 -0.00107 0.00128
Rb3 -0.00020 0.00003 0.00032
Rb4 0.00236 -0.00234 -0.00326
P1 0.00578 -0.00122 -0.00884
P2 0.00066 -0.00056 0.00075
P3 0.00151 0.00088 -0.00064
P4 0.00184 0.00702 0.00048
P5 -0.00331 -0.00047 -0.00060
P6 -0.00177 -0.00095 0.00277
P7 -0.00034 0.00055 0.00081
P8 -0.00337 0.00029 -0.00203
P9 -0.00429 0.00656 0.00558
P10 -0.00308 0.00060 -0.00082
P11 -0.00003 0.00141 0.00059
P12 0.26674 -0.06449 -0.27568
O1 -0.01871 -0.00185 0.00673
O2 -0.00037 0.00012 0.00101
O3 0.00122 -0.00068 0.00028
O4 0.00306 -0.00365 0.00653
O5 0.00086 0.00104 0.00007
O6 -0.00029 -0.00069 0.00020
O7 0.00020 0.00091 0.00004
O8 -0.00206 -0.00130 -0.00018
O9 -0.00186 0.00057 0.00138
O10 0.00093 0.00041 -0.00020
O11 -0.00098 -0.00022 -0.00057
O12 -0.00004 -0.00159 -0.00046
O13 -0.00015 -0.00152 0.00131
O14 -0.00018 0.00085 0.00018
O15 0.00202 0.00005 0.00049
O16 0.00077 -0.00012 0.00016
O17 -0.00020 -0.00331 -0.00039
O18 0.00009 0.00059 -0.00065
O19 -0.00087 -0.00085 -0.00033
O20 0.00224 0.00312 0.00099
O21 0.00111 0.00073 -0.00047
O22 0.00177 0.00104 -0.00293
O23 -0.00028 -0.00102 -0.00121
O24 0.00028 0.00002 0.00085
O25 0.00035 -0.00130 -0.00002
O26 -0.00039 -0.00274 -0.00139
O27 -0.00106 0.00022 -0.00072
O28 -0.00918 -0.00368 -0.00582
O29 -0.00012 0.00002 0.00167
O30 0.00055 0.00032 0.00067
O31 0.00030 -0.00109 -0.00094
O32 0.03962 -0.00922 -0.04755
O33 0.00070 -0.00078 -0.00244
O34 0.00222 -0.00004 0.00046
O35 -0.00064 -0.00041 0.00050
O36 -0.27778 0.08441 0.32334

O36 moved by -0.01500 0.00001 0.00000; energy -94700.669770
K1 0.00079 0.00033 0.00010
K2 0.00016 -0.00008 -0.00037
K3 0.00026 -0.00006 -0.00033
K4 0.00115 0.00115 -0.00317
Tl1 -0.00023 0.00053 0.00000
Tl2 -0.00149 -0.00033 0.00103
Tl3 0.00753 -0.00040 0.00432
Tl4 -0.00065 0.00041 -0.00076
Rb1 0.00141 0.00423 0.00196
Rb2 -0.00194 0.00122 -0.00070
Rb3 0.00012 -0.00033 -0.00053
Rb4 -0.00216 0.00276 0.00241
P1 -0.00407 0.00186 0.00841
P2 -0.00239 -0.00108 0.00052
P3 -0.00084 0.00053 -0.00222
P4 0.00102 -0.00628 0.00210
P5 0.00125 0.00171 0.00108
P6 -0.00054 -0.00042 -0.00378
P7 0.00179 0.00030 -0.00355
P8 0.00689 -0.00079 0.00396
P9 0.00234 -0.00688 -0.00285
P10 0.00036 0.00092 -0.00044
P11 -0.00008 0.00218 -0.00132
P12 -0.26046 0.06194 0.26047
O1 0.01630 0.00082 -0.00684
O2 0.00053 0.00059 0.00121
O3 0.00255 -0.00146 0.00273
O4 -0.00182 0.00521 -0.00679
O5 -0.00108 -0.00174 0.00058
O6 0.00127 0.00073 0.00077
O7 0.00007 0.00072 0.00063
O8 0.00089 0.00116 -0.00134
O9 0.00046 0.00024 -0.00029
O10 0.00195 -0.00003 -0.00099
O11 -0.00053 -0.00033 0.00019
O12 -0.00165 0.00044 -0.00096
O13 -0.00231 0.00081 -0.00117
O14 -0.00108 0.00165 0.00282
O15 0.00121 0.00029 0.00088
O16 -0.00135 -0.00133 -0.00093
O17 0.00019 0.00141 0.00016
O18 -0.00138 0.00021 0.00150
O19 0.00008 -0.00037 -0.00029
O20 -0.00098 -0.00251 -0.00213
O21 0.00018 0.00022 -0.00054
O22 0.00048 -0.00152 0.00062
O23 -0.00110 -0.00114 0.00096
O24 -0.00233 0.00000 -0.00076
O25 -0.00192 0.00302 -0.00226
O26 -0.00102 -0.00245 -0.00045
O27 -0.00023 -0.00012 -0.00005
O28 0.00999 0.00540 0.00602
O29 0.00003 0.00027 -0.00241
O30 -0.00010 -0.00051 -0.00054
O31 -0.00021 -0.00146 0.00128
O32 -0.03927 0.00830 0.04561
O33 0.00106 0.00132 0.00085
O34 -0.00138 0.00142 0.00084
O35 -0.00027 -0.00125 0.00198
O36 0.27247 -0.08147 -0.30728

O36 moved by 0.00076 0.01498 0.00000; energy -94700.670929
K1 0.00052 -0.00109 0.00016
K2 0.00011 -0.00049 -0.00002
K3 -0.00015 -0.00009 -0.00116
K4 0.00028 0.00149 0.00006
Tl1 -0.00004 -0.00136 0.00090
Tl2 -0.00126 -0.00506 0.00106
Tl3 -0.00100 0.00399 0.00005
Tl4 -0.00061 0.00148 -0.00079
Rb1 -0.00335 -0.00264 0.00051
Rb2 -0.00083 0.00366 -0.00046
Rb3 0.00015 -0.00060 -0.00038
Rb4 -0.00201 0.00532 0.00370
P1 0.00956 0.00478 0.00612
P2 -0.00171 -0.00332 -0.00016
P3 0.00069 -0.00065 -0.00123
P4 0.00622 -0.00637 0.00416
P5 0.00115 -0.00281 0.00050
P6 -0.00162 0.00143 0.00301
P7 0.00072 0.00294 -0.00170
P8 0.00392 -0.00572 0.00187
P9 0.01012 -0.01203 -0.01569
P10 -0.00293 0.00163 -0.00226
P11 -0.00010 0.00094 -0.00112
P12 -0.05189 0.10841 0.09602
O1 -0.00419 -0.01024 -0.02334
O2 0.00024 0.00195 0.00155
O3 0.00139 -0.00074 0.00041
O4 -0.00301 0.00268 -0.00509
O5 -0.00039 0.00068 -0.00030
O6 0.00100 0.00150 0.00082
O7 0.00023 0.00137 0.00041
O8 -0.00184 0.00588 -0.00287
O9 -0.00155 0.00087 -0.00141
O10 0.00135 0.00169 -0.00039
O11 -0.00086 0.00051 -0.00037
O12 -0.00152 0.00125 -0.00077
O13 -0.00358 0.00174 -0.00206
O14 -0.00065 -0.00075 0.00068
O15 0.00243 -0.00069 0.00150
O16 -0.00083 0.00255 0.00061
O17 0.00055 0.00566 0.00284
O18 -0.00093 0.00025 -0.00055
O19 -0.00012 -0.00044 -0.00077
O20 -0.00017 0.00132 -0.00075
O21 0.00027 0.00180 -0.00086
O22 0.00291 0.00047 -0.00332
O23 -0.00086 -0.00202 0.00039
O24 -0.00170 0.00192 -0.00016
O25 -0.00605 0.00406 -0.00141
O26 -0.00070 -0.00233 -0.00047
O27 -0.00059 0.00048 -0.00030
O28 -0.01999 0.03677 0.05397
O29 -0.00172 -0.00333 -0.00007
O30 0.00142 -0.00093 0.00173
O31 -0.00028 -0.00246 0.00121
O32 0.00572 -0.02112 -0.00265
O33 -0.00089 -0.00094 0.00621
O34 0.00053 -0.00082 0.00064
O35 -0.00051 -0.00082 0.00144
O36 0.06890 -0.12159 -0.11969

O36 moved by -0.00076 -0.01498 0.00000; energy -94700.670949
K1 0.00026 0.00144 0.00016
K2 0.00000 0.00030 -0.00004
K3 0.00093 0.00013 0.00025
K4 0.00008 -0.00029 -0.00026
Tl1 0.00060 0.00239 -0.00072
Tl2 0.00005 0.00429 -0.00047
Tl3 0.00036 -0.00453 0.00092
Tl4 0.00035 -0.00116 0.00033
Rb1 0.00366 0.00247 0.00052
Rb2 0.00155 -0.00349 0.00111
Rb3 -0.00024 0.00031 0.00018
Rb4 0.00209 -0.00483 -0.00441
P1 -0.00767 -0.00408 -0.00659
P2 -0.00002 0.00167 0.00141
P3 0.00000 0.00206 -0.00162
P4 -0.00320 0.00717 -0.00151
P5 -0.00319 0.00407 -0.00002
P6 -0.00069 -0.00281 -0.00397
P7 0.00074 -0.00207 -0.00104
P8 -0.00048 0.00517 -0.00001
P9 -0.01230 0.01182 0.01857
P10 0.00015 -0.00010 0.00103
P11 -0.00002 0.00266 0.00038
P12 0.05341 -0.10438 -0.09329
O1 0.00174 0.00912 0.02280
O2 -0.00008 -0.00123 0.00067
O3 0.00237 -0.00139 0.00259
O4 0.00424 -0.00128 0.00486
O5 0.00017 -0.00140 0.00095
O6 -0.00002 -0.00145 0.00016
O7 0.00004 0.00025 0.00026
O8 0.00061 -0.00592 0.00129
O9 0.00013 -0.00008 0.00251
O10 0.00153 -0.00131 -0.00078
O11 -0.00066 -0.00105 -0.00001
O12 -0.00018 -0.00241 -0.00065
O13 0.00108 -0.00246 0.00218
O14 -0.00062 0.00325 0.00231
O15 0.00081 0.00102 -0.00013
O16 0.00026 -0.00398 -0.00137
O17 -0.00056 -0.00766 -0.00313
O18 -0.00036 0.00056 0.00138
O19 -0.00069 -0.00078 0.00015
O20 0.00146 -0.00064 -0.00035
O21 0.00102 -0.00086 -0.00015
O22 -0.00069 -0.00092 0.00100
O23 -0.00052 -0.00014 -0.00064
O24 -0.00032 -0.00188 0.00025
O25 0.00463 -0.00237 -0.00085
O26 -0.00070 -0.00288 -0.00138
O27 -0.00070 -0.00037 -0.00045
O28 0.02139 -0.03626 -0.05546
O29 0.00158 0.00359 -0.00061
O30 -0.00094 0.00074 -0.00159
O31 0.00036 -0.00010 -0.00086
O32 -0.00687 0.02037 0.00243
O33 0.00272 0.00152 -0.00792
O34 0.00032 0.00217 0.00062
O35 -0.00040 -0.00085 0.00105
O36 -0.06864 0.11892 0.11793

O36 moved by 0.00145 0.00109 0.01489; energy -94700.667558
K1 0.00047 0.00020 0.00068
K2 -0.00016 0.00015 -0.00183
K3 -0.00019 -0.00070 -0.00168
K4 0.00163 0.00087 -0.00272
Tl1 0.00052 0.00189 -0.00106
Tl2 -0.00084 -0.00084 0.00377
Tl3 0.00517 0.00115 0.00851
Tl4 -0.00049 -0.00030 -0.00553
Rb1 -0.00131 -0.00109 0.00420
Rb2 0.00054 0.00037 0.00315
Rb3 0.00011 -0.00019 -0.00198
Rb4 -0.00172 0.00416 0.00553
P1 -0.03396 0.00996 -0.00629
P2 -0.00261 -0.00096 -0.00038
P3 -0.00009 0.00210 -0.00568
P4 0.00249 0.00565 0.00894
P5 -0.00080 0.00196 0.00081
P6 -0.00014 0.00058 -0.00425
P7 0.00065 0.00042 -0.00743
P8 0.00442 -0.00308 0.00779
P9 0.00819 -0.01265 -0.01473
P10 -0.00680 -0.00162 -0.00482
P11 -0.00014 0.00112 -0.00569
P12 -0.23872 0.10180 0.50140
O1 0.00139 -0.01052 0.05122
O2 0.00006 0.00029 0.00255
O3 0.00313 -0.00205 0.00384
O4 0.00491 -0.00651 -0.00506
O5 -0.00018 -0.00152 -0.00006
O6 0.00129 0.00139 0.00115
O7 0.00027 0.00106 0.00171
O8 -0.00115 -0.00111 -0.00366
O9 0.00438 -0.00345 0.00541
O10 0.00163 0.00101 -0.00097
O11 -0.00053 -0.00136 0.00231
O12 -0.00027 -0.00069 -0.00445
O13 -0.00153 -0.00120 -0.00121
O14 -0.00137 0.00141 0.00406
O15 0.00348 -0.00045 0.00330
O16 -0.00054 -0.00065 -0.00173
O17 0.00091 0.00476 0.00173
O18 -0.00017 -0.00016 0.00154
O19 -0.00046 -0.00069 0.00204
O20 -0.00038 -0.00036 -0.00249
O21 0.00043 0.00032 -0.00001
O22 -0.00158 -0.00287 -0.00025
O23 -0.00085 -0.00181 0.00305
O24 -0.00084 -0.00020 -0.00344
O25 -0.00647 0.00501 -0.00293
O26 -0.00022 -0.00014 0.00156
O27 0.00018 -0.00019 0.00110
O28 -0.01763 0.03420 0.03050
O29 0.00649 0.00220 -0.00045
O30 0.00341 0.00126 0.00549
O31 0.00045 -0.00134 0.00310
O32 -0.01217 0.00257 -0.00567
O33 -0.00030 0.00167 0.00448
O34 0.00109 0.00081 0.00076
O35 -0.00068 -0.00139 0.00422
O36 0.27754 -0.13025 -0.58350

O36 moved by -0.00145 -0.00109 -0.01489; energy -94700.667378
K1 0.00031 0.00015 -0.00034
K2 0.00027 -0.00035 0.00177
K3 0.00097 0.00075 0.00076
K4 -0.00130 0.00034 0.00253
Tl1 0.00003 -0.00090 0.00122
Tl2 -0.00038 0.00006 -0.00318
Tl3 -0.00585 -0.00169 -0.00752
Tl4 0.00024 0.00063 0.00511
Rb1 0.00167 0.00093 -0.00316
Rb2 0.00023 -0.00034 -0.00243
Rb3 -0.00020 -0.00010 0.00178
Rb4 0.00169 -0.00344 -0.00613
P1 0.03665 -0.00945 0.00574
P2 0.00087 -0.00069 0.00168
P3 0.00078 -0.00069 0.00285
P4 0.00040 -0.00485 -0.00637
P5 -0.00125 -0.00072 -0.00037
P6 -0.00216 -0.00194 0.00332
P7 0.00082 0.00046 0.00470
P8 -0.00098 0.00254 -0.00596
P9 -0.01036 0.01243 0.01768
P10 0.00399 0.00315 0.00362
P11 0.00002 0.00247 0.00498
P12 0.26999 -0.11090 -0.53780
O1 -0.00367 0.01010 -0.05393
O2 0.00010 0.00042 -0.00034
O3 0.00062 -0.00008 -0.00086
O4 -0.00367 0.00798 0.00506
O5 -0.00004 0.00081 0.00073
O6 -0.00031 -0.00135 -0.00018
O7 0.00000 0.00057 -0.00105
O8 -0.00003 0.00096 0.00217
O9 -0.00594 0.00433 -0.00438
O10 0.00126 -0.00063 -0.00023
O11 -0.00099 0.00082 -0.00270
O12 -0.00143 -0.00046 0.00304
O13 -0.00093 0.00048 0.00137
O14 0.00010 0.00107 -0.00108
O15 -0.00024 0.00078 -0.00195
O16 -0.00002 -0.00078 0.00099
O17 -0.00094 -0.00676 -0.00201
O18 -0.00112 0.00096 -0.00072
O19 -0.00034 -0.00054 -0.00267
O20 0.00166 0.00104 0.00140
O21 0.00087 0.00061 -0.00099
O22 0.00382 0.00240 -0.00211
O23 -0.00053 -0.00036 -0.00331
O24 -0.00118 0.00025 0.00354
O25 0.00506 -0.00333 0.00069
O26 -0.00118 -0.00506 -0.00342
O27 -0.00147 0.00030 -0.00188
O28 0.01916 -0.03361 -0.03114
O29 -0.00676 -0.00198 -0.00022
O30 -0.00291 -0.00143 -0.00534
O31 -0.00037 -0.00123 -0.00277
O32 0.01095 -0.00338 0.00576
O33 0.00211 -0.00115 -0.00612
O34 -0.00023 0.00053 0.00048
O35 -0.00023 -0.00026 -0.00175
O36 -0.30770 0.14013 0.62139
```

The force constants are Φ(iα, jβ) = −ΔF(jβ)/Δu(iα), with the forces at rest taken off. In the first cell the force on K1 changes by -0.02455 eV/Å along its shift, so its spring that way is 0.02455/0.015 = 1.636 eV/Å² from this one sense. The two senses are averaged, and symmetry supplies the other atoms.

An exact Φ is symmetric, and each row sums to zero over the atoms, since moving the whole crystal costs nothing. The raw one is asymmetric by 0.0021 eV/Å² in root mean square and 0.037 at most, and its sums miss zero by up to 0.002. Both faults were taken out. That repair, weighted by the masses and applied to a mode's eigenvector, measures the mode's noise, which is taken as no less than the root-mean-square asymmetry divided by the mode's mean mass, weighted by the squared displacements. For the lowest mode its size is 0.000123 eV/Å²/amu, which is worth 521.47 × √0.000123 = 5.8 cm⁻¹. A mode whose frequency is under its own noise can't be told from zero.

Each site's own block of Φ gives the springs that hold it when all other atoms stand still, and the frequencies at which it would rattle alone:

| Site | Atoms | Principal springs (eV/Å²) | Lone frequencies (cm⁻¹) |
| --- | --- | --- | --- |
| K1 | 1 | 1.58 1.99 2.31 | 105 118 127 |
| K2 | 1 | 1.94 2.13 2.67 | 116 122 136 |
| K3 | 1 | 1.77 2.06 2.51 | 111 120 132 |
| K4 | 1 | 2.09 2.12 2.86 | 121 122 141 |
| Tl1 | 1 | 1.81 2.12 2.46 | 49 53 57 |
| Tl2 | 1 | 1.60 2.22 2.58 | 46 54 59 |
| Tl3 | 1 | 1.44 2.24 2.54 | 44 55 58 |
| Tl4 | 1 | 1.96 2.39 2.67 | 51 56 60 |
| Rb1 | 1 | 2.52 2.64 3.00 | 90 92 98 |
| Rb2 | 1 | 2.47 2.83 3.01 | 89 95 98 |
| Rb3 | 1 | 2.64 2.73 3.11 | 92 93 99 |
| Rb4 | 1 | 2.43 2.72 3.06 | 88 93 99 |
| P1 | 1 | 39.59 57.36 90.15 | 590 710 890 |
| P2 | 1 | 40.04 58.09 91.69 | 593 714 897 |
| P3 | 1 | 40.54 58.51 91.90 | 597 717 898 |
| P4 | 1 | 40.89 58.73 89.40 | 599 718 886 |
| P5 | 1 | 39.35 58.36 92.77 | 588 716 902 |
| P6 | 1 | 40.22 58.87 91.07 | 594 719 894 |
| P7 | 1 | 39.60 58.62 91.51 | 590 717 896 |
| P8 | 1 | 40.80 58.16 89.40 | 598 715 886 |
| P9 | 1 | 40.53 57.71 91.34 | 596 712 895 |
| P10 | 1 | 40.80 58.74 90.84 | 598 718 893 |
| P11 | 1 | 40.08 57.77 91.52 | 593 712 896 |
| P12 | 1 | 40.29 58.33 91.59 | 595 716 897 |
| O1 | 1 | 8.52 17.38 43.70 | 380 544 862 |
| O2 | 1 | 8.39 17.83 43.90 | 378 551 864 |
| O3 | 1 | 8.42 18.04 44.22 | 378 554 867 |
| O4 | 1 | 8.70 17.81 43.23 | 385 550 857 |
| O5 | 1 | 5.99 6.27 55.66 | 319 326 973 |
| O6 | 1 | 6.28 6.68 55.68 | 327 337 973 |
| O7 | 1 | 6.24 6.53 56.53 | 326 333 980 |
| O8 | 1 | 6.12 6.31 53.83 | 323 328 956 |
| O9 | 1 | 5.90 6.13 55.37 | 317 323 970 |
| O10 | 1 | 5.94 6.17 55.99 | 318 324 976 |
| O11 | 1 | 5.93 6.16 55.85 | 317 324 974 |
| O12 | 1 | 6.01 6.49 56.38 | 320 332 979 |
| O13 | 1 | 8.86 17.52 44.92 | 388 546 874 |
| O14 | 1 | 8.65 17.19 44.16 | 383 541 866 |
| O15 | 1 | 8.66 17.70 43.21 | 384 548 857 |
| O16 | 1 | 8.52 18.23 43.67 | 380 557 862 |
| O17 | 1 | 6.03 6.17 54.12 | 320 324 959 |
| O18 | 1 | 6.18 6.63 56.74 | 324 336 982 |
| O19 | 1 | 6.26 6.39 55.64 | 326 330 972 |
| O20 | 1 | 6.13 6.47 53.74 | 323 332 956 |
| O21 | 1 | 5.98 6.37 57.73 | 319 329 991 |
| O22 | 1 | 5.67 6.38 55.20 | 311 329 969 |
| O23 | 1 | 5.92 6.54 56.95 | 317 333 984 |
| O24 | 1 | 5.78 6.02 55.98 | 313 320 975 |
| O25 | 1 | 8.18 16.80 45.22 | 373 534 877 |
| O26 | 1 | 8.58 17.92 44.24 | 382 552 867 |
| O27 | 1 | 8.46 17.85 42.85 | 379 551 853 |
| O28 | 1 | 8.18 18.25 43.76 | 373 557 862 |
| O29 | 1 | 6.04 6.38 54.62 | 321 329 964 |
| O30 | 1 | 6.24 6.61 55.10 | 326 335 968 |
| O31 | 1 | 6.03 6.53 55.10 | 320 333 968 |
| O32 | 1 | 6.25 6.76 55.42 | 326 339 971 |
| O33 | 1 | 6.05 6.20 56.55 | 321 325 980 |
| O34 | 1 | 5.95 6.24 55.93 | 318 326 975 |
| O35 | 1 | 5.93 6.09 55.33 | 317 322 970 |
| O36 | 1 | 5.80 6.20 56.50 | 314 325 980 |

#### The modes

Dividing Φ by the square roots of the two masses gives the dynamical matrix, whose eigenvalues are the squared frequencies. Three are the crystal's rigid translations, which leaves 177 optical modes. The matrix was first split by the point group's representations, so that each mode has a label however close two frequencies lie. By symmetry the optical modes are 177A, allowed in both Raman and infrared spectra.

For the highest mode the eigenvalue is 6.0581 eV/Å²/amu, and 521.47 × √6.0581 = 1283.5 cm⁻¹. These are transverse frequencies, without the field of a long polar wave. The number of atoms that take part is the inverse of the sum of the squares of their shares of the kinetic energy.

| Mode | cm⁻¹ | THz | Symmetry | Allowed in | Atoms taking part | Kinetic energy and motion |
| --- | --- | --- | --- | --- | --- | --- |
| 1 | 32.8 | 0.98 | A | Raman and infrared | 9.1 | Tl 64%, O 20% |
| 2 | 35.2 | 1.05 | A | Raman and infrared | 7.3 | Tl 52%, O 22% |
| 3 | 37.9 | 1.14 | A | Raman and infrared | 2.8 | Tl 91% |
| 4 | 39.3 | 1.18 | A | Raman and infrared | 3.5 | Tl 86% |
| 5 | 40.4 | 1.21 | A | Raman and infrared | 10.4 | Tl 42%, O 25%, Rb 21% |
| 6 | 41.7 | 1.25 | A | Raman and infrared | 5.6 | Tl 68%, O 15% |
| 7 | 42.3 | 1.27 | A | Raman and infrared | 8.0 | Tl 58%, O 18% |
| 8 | 45.0 | 1.35 | A | Raman and infrared | 4.5 | Tl 66% |
| 9 | 46.6 | 1.40 | A | Raman and infrared | 3.9 | Tl 83% |
| 10 | 49.1 | 1.47 | A | Raman and infrared | 4.0 | Tl 77% |
| 11 | 52.4 | 1.57 | A | Raman and infrared | 16.8 | Tl 30%, O 30%, Rb 15% |
| 12 | 53.7 | 1.61 | A | Raman and infrared | 6.8 | Tl 62% |
| 13 | 54.9 | 1.65 | A | Raman and infrared | 9.7 | Tl 44%, Rb 21%, O 20% |
| 14 | 55.7 | 1.67 | A | Raman and infrared | 6.5 | Tl 59%, Rb 19% |
| 15 | 61.1 | 1.83 | A | Raman and infrared | 26.1 | O 38%, Rb 25%, P 17% |
| 16 | 62.2 | 1.86 | A | Raman and infrared | 14.4 | Tl 32%, O 27%, Rb 21% |
| 17 | 64.9 | 1.94 | A | Raman and infrared | 14.9 | Rb 41%, O 24%, Tl 21% |
| 18 | 65.9 | 1.98 | A | Raman and infrared | 20.1 | O 35%, Tl 23%, Rb 16% |
| 19 | 70.0 | 2.10 | A | Raman and infrared | 26.6 | O 44%, P 18%, Tl 18% |
| 20 | 71.2 | 2.13 | A | Raman and infrared | 26.9 | O 40%, Rb 24%, P 19% |
| 21 | 71.6 | 2.15 | A | Raman and infrared | 15.2 | Rb 39%, O 32% |
| 22 | 73.3 | 2.20 | A | Raman and infrared | 16.1 | Rb 40%, O 35% |
| 23 | 76.4 | 2.29 | A | Raman and infrared | 15.0 | Rb 41%, O 31% |
| 24 | 78.3 | 2.35 | A | Raman and infrared | 31.2 | O 50%, P 22%, Rb 19% |
| 25 | 80.5 | 2.41 | A | Raman and infrared | 18.7 | O 39%, Rb 37% |
| 26 | 81.5 | 2.44 | A | Raman and infrared | 18.9 | O 38%, Rb 29%, K 16% |
| 27 | 81.6 | 2.45 | A | Raman and infrared | 14.4 | Rb 40%, O 30% |
| 28 | 83.3 | 2.50 | A | Raman and infrared | 18.9 | Rb 36%, O 34% |
| 29 | 85.9 | 2.58 | A | Raman and infrared | 9.4 | Rb 53%, O 28% |
| 30 | 86.8 | 2.60 | A | Raman and infrared | 14.2 | O 40%, Rb 32% |
| 31 | 91.1 | 2.73 | A | Raman and infrared | 14.2 | Rb 43%, O 32% |
| 32 | 93.6 | 2.81 | A | Raman and infrared | 14.8 | O 34%, Rb 32%, K 15% |
| 33 | 95.6 | 2.87 | A | Raman and infrared | 28.5 | O 40%, Rb 24%, K 16% |
| 34 | 98.4 | 2.95 | A | Raman and infrared | 10.6 | Rb 39%, O 28%, K 22% |
| 35 | 100.1 | 3.00 | A | Raman and infrared | 31.5 | O 48%, Rb 20%, P 19% |
| 36 | 102.7 | 3.08 | A | Raman and infrared | 19.1 | O 34%, Rb 29%, K 22% |
| 37 | 104.0 | 3.12 | A | Raman and infrared | 23.2 | O 39%, K 29%, P 20% |
| 38 | 107.0 | 3.21 | A | Raman and infrared | 16.4 | K 36%, O 31%, Rb 19% |
| 39 | 108.1 | 3.24 | A | Raman and infrared | 20.1 | O 37%, Rb 26%, K 19% |
| 40 | 109.2 | 3.27 | A | Raman and infrared | 12.4 | K 36%, O 33%, Rb 17% |
| 41 | 112.1 | 3.36 | A | Raman and infrared | 17.0 | O 36%, K 30%, Rb 16% |
| 42 | 114.0 | 3.42 | A | Raman and infrared | 16.5 | K 32%, O 29%, Rb 26% |
| 43 | 115.8 | 3.47 | A | Raman and infrared | 15.2 | K 36%, O 27%, Rb 24% |
| 44 | 117.1 | 3.51 | A | Raman and infrared | 11.6 | K 41%, O 33% |
| 45 | 119.6 | 3.59 | A | Raman and infrared | 13.8 | O 38%, K 35% |
| 46 | 121.3 | 3.64 | A | Raman and infrared | 12.6 | K 35%, O 33%, Rb 17% |
| 47 | 122.2 | 3.66 | A | Raman and infrared | 9.7 | K 52%, O 32% |
| 48 | 125.5 | 3.76 | A | Raman and infrared | 9.9 | K 54%, O 26% |
| 49 | 126.7 | 3.80 | A | Raman and infrared | 20.1 | O 38%, K 27%, Rb 20% |
| 50 | 129.0 | 3.87 | A | Raman and infrared | 8.8 | K 53%, O 26% |
| 51 | 132.2 | 3.96 | A | Raman and infrared | 10.0 | K 49%, O 33% |
| 52 | 133.1 | 3.99 | A | Raman and infrared | 14.3 | K 48%, O 33% |
| 53 | 136.4 | 4.09 | A | Raman and infrared | 15.4 | O 42%, K 32% |
| 54 | 138.4 | 4.15 | A | Raman and infrared | 11.7 | K 48%, O 32% |
| 55 | 139.9 | 4.19 | A | Raman and infrared | 28.2 | O 48%, Rb 20%, K 18% |
| 56 | 147.1 | 4.41 | A | Raman and infrared | 8.0 | K 51%, O 35% |
| 57 | 148.6 | 4.45 | A | Raman and infrared | 7.9 | K 44%, O 41% |
| 58 | 157.1 | 4.71 | A | Raman and infrared | 21.3 | O 62%, K 28% |
| 59 | 159.1 | 4.77 | A | Raman and infrared | 27.5 | O 78% |
| 60 | 162.6 | 4.87 | A | Raman and infrared | 24.0 | O 87% |
| 61 | 163.6 | 4.91 | A | Raman and infrared | 22.6 | O 84% |
| 62 | 166.1 | 4.98 | A | Raman and infrared | 18.5 | O 76% |
| 63 | 168.7 | 5.06 | A | Raman and infrared | 22.3 | O 83% |
| 64 | 175.8 | 5.27 | A | Raman and infrared | 15.8 | O 91% |
| 65 | 179.9 | 5.39 | A | Raman and infrared | 15.3 | O 89% |
| 66 | 184.3 | 5.53 | A | Raman and infrared | 17.6 | O 90% |
| 67 | 187.6 | 5.62 | A | Raman and infrared | 17.5 | O 90% |
| 68 | 192.1 | 5.76 | A | Raman and infrared | 16.3 | O 96% |
| 69 | 197.8 | 5.93 | A | Raman and infrared | 12.5 | O 96% |
| 70 | 229.8 | 6.89 | A | Raman and infrared | 18.4 | O 91% |
| 71 | 230.9 | 6.92 | A | Raman and infrared | 18.3 | O 92% |
| 72 | 262.0 | 7.86 | A | Raman and infrared | 24.5 | O 86% |
| 73 | 262.4 | 7.87 | A | Raman and infrared | 22.2 | O 86% |
| 74 | 263.1 | 7.89 | A | Raman and infrared | 26.9 | O 87% |
| 75 | 264.5 | 7.93 | A | Raman and infrared | 27.0 | O 86% |
| 76 | 265.2 | 7.95 | A | Raman and infrared | 25.8 | O 98% |
| 77 | 268.0 | 8.04 | A | Raman and infrared | 26.8 | O 98% |
| 78 | 276.1 | 8.28 | A | Raman and infrared | 23.5 | O 92% |
| 79 | 277.5 | 8.32 | A | Raman and infrared | 23.0 | O 92% |
| 80 | 283.0 | 8.48 | A | Raman and infrared | 22.5 | O 92% |
| 81 | 283.8 | 8.51 | A | Raman and infrared | 22.7 | O 93% |
| 82 | 309.3 | 9.27 | A | Raman and infrared | 23.7 | O 87% |
| 83 | 312.3 | 9.36 | A | Raman and infrared | 22.2 | O 87% |
| 84 | 313.9 | 9.41 | A | Raman and infrared | 23.6 | O 87% |
| 85 | 317.1 | 9.51 | A | Raman and infrared | 20.8 | O 88% |
| 86 | 322.2 | 9.66 | A | Raman and infrared | 12.6 | O 87% |
| 87 | 324.7 | 9.73 | A | Raman and infrared | 14.8 | O 86% |
| 88 | 330.6 | 9.91 | A | Raman and infrared | 25.5 | O 89% |
| 89 | 334.3 | 10.02 | A | Raman and infrared | 25.8 | O 89% |
| 90 | 348.2 | 10.44 | A | Raman and infrared | 22.9 | O 85% |
| 91 | 350.0 | 10.49 | A | Raman and infrared | 24.2 | O 85% |
| 92 | 353.3 | 10.59 | A | Raman and infrared | 27.7 | O 85%, P 15% |
| 93 | 354.8 | 10.64 | A | Raman and infrared | 25.2 | O 84%, P 16% |
| 94 | 382.5 | 11.47 | A | Raman and infrared | 36.8 | O 77%, P 22% |
| 95 | 383.4 | 11.49 | A | Raman and infrared | 19.3 | O 77%, P 23% |
| 96 | 384.1 | 11.51 | A | Raman and infrared | 33.6 | O 77%, P 22% |
| 97 | 385.8 | 11.57 | A | Raman and infrared | 24.1 | O 77%, P 22% |
| 98 | 399.5 | 11.98 | A | Raman and infrared | 17.7 | O 89% |
| 99 | 400.1 | 11.99 | A | Raman and infrared | 17.3 | O 89% |
| 100 | 401.0 | 12.02 | A | Raman and infrared | 10.3 | O 89% |
| 101 | 401.7 | 12.04 | A | Raman and infrared | 10.4 | O 90% |
| 102 | 415.3 | 12.45 | A | Raman and infrared | 22.0 | O 64%, P 36% |
| 103 | 416.0 | 12.47 | A | Raman and infrared | 22.1 | O 65%, P 35% |
| 104 | 430.2 | 12.90 | A | Raman and infrared | 38.3 | O 93% |
| 105 | 440.2 | 13.20 | A | Raman and infrared | 35.4 | O 97% |
| 106 | 464.6 | 13.93 | A | Raman and infrared | 24.8 | O 50%, P 50% |
| 107 | 466.7 | 13.99 | A | Raman and infrared | 25.1 | P 50%, O 50% |
| 108 | 474.5 | 14.22 | A | Raman and infrared | 35.1 | O 67%, P 33% |
| 109 | 475.0 | 14.24 | A | Raman and infrared | 35.2 | O 66%, P 33% |
| 110 | 478.3 | 14.34 | A | Raman and infrared | 33.7 | O 67%, P 33% |
| 111 | 480.1 | 14.39 | A | Raman and infrared | 34.9 | O 67%, P 33% |
| 112 | 491.6 | 14.74 | A | Raman and infrared | 33.6 | O 60%, P 40% |
| 113 | 493.7 | 14.80 | A | Raman and infrared | 34.6 | O 61%, P 39% |
| 114 | 499.9 | 14.99 | A | Raman and infrared | 39.0 | O 62%, P 38% |
| 115 | 501.6 | 15.04 | A | Raman and infrared | 34.5 | O 62%, P 38% |
| 116 | 533.5 | 15.99 | A | Raman and infrared | 29.5 | O 78%, P 22% |
| 117 | 535.2 | 16.04 | A | Raman and infrared | 16.7 | O 85% |
| 118 | 537.2 | 16.10 | A | Raman and infrared | 17.0 | O 87% |
| 119 | 548.3 | 16.44 | A | Raman and infrared | 37.6 | O 76%, P 24% |
| 120 | 556.9 | 16.70 | A | Raman and infrared | 38.4 | O 63%, P 37% |
| 121 | 558.8 | 16.75 | A | Raman and infrared | 39.4 | O 65%, P 34% |
| 122 | 565.2 | 16.94 | A | Raman and infrared | 14.0 | O 85%, P 15% |
| 123 | 566.9 | 16.99 | A | Raman and infrared | 13.9 | O 86% |
| 124 | 568.7 | 17.05 | A | Raman and infrared | 14.7 | O 85%, P 15% |
| 125 | 569.3 | 17.07 | A | Raman and infrared | 16.1 | O 85%, P 15% |
| 126 | 588.8 | 17.65 | A | Raman and infrared | 35.3 | O 77%, P 23% |
| 127 | 590.1 | 17.69 | A | Raman and infrared | 22.4 | O 77%, P 23% |
| 128 | 591.2 | 17.73 | A | Raman and infrared | 35.4 | O 77%, P 23% |
| 129 | 592.6 | 17.77 | A | Raman and infrared | 23.1 | O 77%, P 23% |
| 130 | 640.3 | 19.19 | A | Raman and infrared | 19.7 | O 62%, P 38% |
| 131 | 641.9 | 19.24 | A | Raman and infrared | 19.8 | O 62%, P 38% |
| 132 | 677.2 | 20.30 | A | Raman and infrared | 17.9 | O 53%, P 47% |
| 133 | 679.9 | 20.38 | A | Raman and infrared | 22.1 | O 53%, P 47% |
| 134 | 681.6 | 20.44 | A | Raman and infrared | 27.5 | O 54%, P 46% |
| 135 | 682.9 | 20.47 | A | Raman and infrared | 30.6 | O 54%, P 46% |
| 136 | 753.8 | 22.60 | A | Raman and infrared | 11.4 | P 55%, O 45%; stretches P–O |
| 137 | 755.5 | 22.65 | A | Raman and infrared | 11.1 | P 55%, O 45%; stretches P–O |
| 138 | 757.5 | 22.71 | A | Raman and infrared | 10.8 | P 55%, O 45%; stretches P–O |
| 139 | 761.2 | 22.82 | A | Raman and infrared | 10.7 | P 55%, O 45%; stretches P–O |
| 140 | 790.8 | 23.71 | A | Raman and infrared | 21.8 | P 61%, O 39%; stretches P–O |
| 141 | 795.8 | 23.86 | A | Raman and infrared | 22.3 | P 60%, O 40%; stretches P–O |
| 142 | 852.9 | 25.57 | A | Raman and infrared | 7.9 | O 89%; stretches P–O |
| 143 | 856.6 | 25.68 | A | Raman and infrared | 7.9 | O 89%; stretches P–O |
| 144 | 906.3 | 27.17 | A | Raman and infrared | 8.1 | O 83%, P 17%; stretches P–O |
| 145 | 912.1 | 27.34 | A | Raman and infrared | 11.3 | O 83%, P 17%; stretches P–O |
| 146 | 916.0 | 27.46 | A | Raman and infrared | 10.5 | O 82%, P 18%; stretches P–O |
| 147 | 923.8 | 27.70 | A | Raman and infrared | 12.0 | O 82%, P 18%; stretches P–O |
| 148 | 961.9 | 28.84 | A | Raman and infrared | 7.7 | O 84%, P 16%; stretches P–O |
| 149 | 964.1 | 28.90 | A | Raman and infrared | 10.4 | O 84%, P 16%; stretches P–O |
| 150 | 967.3 | 29.00 | A | Raman and infrared | 9.0 | O 85%, P 15%; stretches P–O |
| 151 | 971.2 | 29.12 | A | Raman and infrared | 6.4 | O 85%, P 15%; stretches P–O |
| 152 | 979.7 | 29.37 | A | Raman and infrared | 13.5 | O 89%; stretches P–O |
| 153 | 995.2 | 29.84 | A | Raman and infrared | 17.1 | O 95%; stretches P–O |
| 154 | 1067.5 | 32.00 | A | Raman and infrared | 33.2 | O 77%, P 23%; stretches P–O |
| 155 | 1084.3 | 32.51 | A | Raman and infrared | 12.2 | O 76%, P 24%; stretches P–O |
| 156 | 1090.3 | 32.69 | A | Raman and infrared | 24.8 | O 76%, P 24%; stretches P–O |
| 157 | 1091.0 | 32.71 | A | Raman and infrared | 14.1 | O 76%, P 24%; stretches P–O |
| 158 | 1094.1 | 32.80 | A | Raman and infrared | 24.4 | O 75%, P 25%; stretches P–O |
| 159 | 1100.9 | 33.00 | A | Raman and infrared | 32.5 | O 69%, P 31%; stretches P–O |
| 160 | 1117.1 | 33.49 | A | Raman and infrared | 12.4 | O 73%, P 27%; stretches P–O |
| 161 | 1121.7 | 33.63 | A | Raman and infrared | 13.8 | O 73%, P 27%; stretches P–O |
| 162 | 1122.9 | 33.66 | A | Raman and infrared | 23.4 | O 73%, P 27%; stretches P–O |
| 163 | 1124.0 | 33.70 | A | Raman and infrared | 21.2 | O 73%, P 27%; stretches P–O |
| 164 | 1138.2 | 34.12 | A | Raman and infrared | 17.0 | O 70%, P 30%; stretches P–O |
| 165 | 1141.3 | 34.22 | A | Raman and infrared | 17.2 | O 70%, P 30%; stretches P–O |
| 166 | 1245.3 | 37.33 | A | Raman and infrared | 15.7 | O 55%, P 45%; stretches P–O |
| 167 | 1246.3 | 37.36 | A | Raman and infrared | 8.5 | O 54%, P 46%; stretches P–O |
| 168 | 1251.3 | 37.51 | A | Raman and infrared | 11.7 | O 54%, P 46%; stretches P–O |
| 169 | 1254.2 | 37.60 | A | Raman and infrared | 11.6 | O 54%, P 46%; stretches P–O |
| 170 | 1257.1 | 37.69 | A | Raman and infrared | 11.6 | O 54%, P 46%; stretches P–O |
| 171 | 1264.5 | 37.91 | A | Raman and infrared | 18.0 | O 54%, P 46%; stretches P–O |
| 172 | 1265.1 | 37.93 | A | Raman and infrared | 10.6 | O 54%, P 46%; stretches P–O |
| 173 | 1267.0 | 37.99 | A | Raman and infrared | 18.6 | O 54%, P 46%; stretches P–O |
| 174 | 1270.6 | 38.09 | A | Raman and infrared | 14.3 | O 53%, P 47%; stretches P–O |
| 175 | 1272.1 | 38.14 | A | Raman and infrared | 15.5 | O 53%, P 47%; stretches P–O |
| 176 | 1276.5 | 38.27 | A | Raman and infrared | 13.5 | O 53%, P 47%; stretches P–O |
| 177 | 1283.5 | 38.48 | A | Raman and infrared | 6.0 | O 53%, P 47%; stretches P–O |

The eigenvectors of the lowest and highest modes follow, weighted by mass and of unit length, with one partner of any degenerate set:

| Atom | 33 cm⁻¹ (A) | 35 cm⁻¹ (A) | 38 cm⁻¹ (A) | 1277 cm⁻¹ (A) | 1284 cm⁻¹ (A) |
| --- | --- | --- | --- | --- | --- |
| K1 | 0.059 0.047 -0.043 | 0.005 0.001 -0.006 | 0.024 -0.021 0.025 | 0.002 -0.002 0.000 | 0.000 0.001 0.004 |
| K2 | -0.007 -0.012 -0.013 | -0.031 -0.027 -0.027 | 0.063 -0.036 -0.002 | 0.001 0.001 -0.002 | -0.001 0.007 -0.001 |
| K3 | 0.019 0.004 -0.012 | 0.051 -0.001 -0.027 | 0.035 -0.043 0.005 | 0.002 -0.005 0.002 | -0.003 -0.004 -0.001 |
| K4 | 0.025 0.021 0.017 | 0.103 0.077 -0.036 | 0.047 -0.020 -0.034 | 0.001 0.006 0.000 | 0.001 -0.003 -0.001 |
| Tl1 | -0.248 -0.287 0.024 | 0.079 -0.088 -0.040 | 0.248 -0.082 0.072 | -0.001 0.001 0.000 | -0.002 0.004 -0.002 |
| Tl2 | 0.165 0.059 -0.373 | 0.374 0.244 -0.346 | -0.347 0.255 0.013 | 0.000 0.000 -0.002 | -0.001 0.000 -0.001 |
| Tl3 | -0.302 -0.089 0.310 | 0.037 0.112 -0.038 | -0.634 0.350 -0.193 | 0.002 0.000 0.002 | 0.000 -0.001 0.000 |
| Tl4 | 0.271 0.244 -0.025 | -0.281 -0.188 0.227 | 0.173 -0.230 0.058 | -0.002 0.004 -0.001 | 0.000 -0.002 0.000 |
| Rb1 | -0.088 0.002 0.043 | 0.030 0.053 0.072 | 0.035 0.068 0.024 | 0.000 0.001 0.000 | -0.001 0.000 0.002 |
| Rb2 | -0.077 -0.040 0.134 | -0.136 -0.082 0.078 | -0.021 -0.052 0.019 | -0.001 0.000 -0.002 | 0.001 -0.001 0.000 |
| Rb3 | 0.031 0.037 0.031 | -0.114 -0.109 0.052 | 0.067 -0.055 -0.012 | 0.000 -0.004 0.001 | 0.002 -0.001 0.000 |
| Rb4 | 0.137 0.068 -0.065 | -0.162 -0.116 0.052 | 0.083 -0.050 0.013 | -0.001 0.001 0.001 | 0.000 0.001 0.000 |
| P1 | -0.093 -0.067 0.064 | 0.061 0.050 0.022 | 0.030 -0.005 -0.003 | 0.035 0.118 -0.051 | -0.016 -0.052 0.023 |
| P2 | 0.031 0.052 -0.006 | -0.035 -0.004 -0.031 | 0.034 -0.022 -0.003 | -0.147 -0.003 0.071 | -0.050 0.011 0.036 |
| P3 | -0.020 -0.011 0.066 | -0.073 -0.049 0.024 | 0.015 -0.023 -0.010 | -0.100 -0.276 0.149 | -0.052 -0.128 0.076 |
| P4 | -0.078 -0.033 0.030 | 0.031 0.042 0.031 | 0.053 -0.005 0.002 | 0.025 0.004 -0.012 | 0.022 0.009 -0.006 |
| P5 | -0.059 -0.007 0.018 | 0.030 0.031 0.024 | 0.045 -0.018 0.010 | -0.012 -0.045 0.029 | 0.155 0.451 -0.277 |
| P6 | 0.004 -0.031 0.020 | -0.084 -0.044 0.025 | 0.014 -0.008 -0.024 | 0.116 -0.003 -0.069 | -0.101 -0.014 0.054 |
| P7 | 0.087 0.014 -0.039 | -0.080 -0.056 0.032 | 0.049 -0.027 0.000 | 0.095 0.300 -0.194 | -0.036 -0.129 0.077 |
| P8 | 0.039 0.027 -0.023 | 0.094 0.071 -0.024 | 0.021 -0.023 0.017 | -0.009 -0.011 0.009 | 0.060 0.004 -0.050 |
| P9 | 0.072 0.023 -0.073 | 0.120 0.094 -0.058 | 0.031 -0.016 0.014 | -0.104 -0.262 0.175 | -0.010 -0.052 0.025 |
| P10 | 0.092 0.038 -0.033 | -0.111 -0.086 0.052 | 0.032 -0.023 0.014 | 0.109 0.006 -0.066 | 0.039 -0.002 -0.024 |
| P11 | 0.054 0.049 -0.038 | -0.070 -0.047 -0.010 | 0.025 -0.023 0.011 | 0.014 0.043 -0.024 | 0.091 0.230 -0.119 |
| P12 | -0.054 -0.048 0.011 | 0.095 0.057 -0.016 | 0.029 0.001 -0.002 | -0.137 0.010 0.095 | -0.060 -0.007 0.033 |
| O1 | -0.059 -0.020 0.026 | 0.048 0.053 0.005 | 0.021 -0.012 -0.008 | 0.002 -0.004 -0.006 | 0.002 0.004 -0.004 |
| O2 | 0.008 0.028 0.035 | -0.043 -0.006 0.004 | 0.021 -0.014 -0.003 | 0.008 0.018 -0.001 | 0.003 -0.005 -0.011 |
| O3 | -0.010 -0.006 0.032 | -0.051 -0.034 0.015 | 0.017 -0.014 -0.024 | 0.002 0.009 0.003 | 0.005 0.010 -0.011 |
| O4 | -0.061 -0.028 0.036 | 0.043 0.023 0.022 | 0.031 -0.003 0.002 | -0.001 -0.015 -0.007 | -0.004 -0.002 -0.003 |
| O5 | -0.072 0.010 0.034 | 0.013 0.026 0.041 | 0.039 -0.017 0.010 | 0.016 0.027 0.000 | -0.173 -0.342 0.002 |
| O6 | 0.026 0.018 -0.005 | -0.022 -0.018 -0.042 | 0.024 -0.017 -0.003 | 0.125 0.019 -0.002 | 0.043 0.003 -0.003 |
| O7 | 0.027 0.041 -0.035 | -0.028 -0.046 -0.012 | 0.023 -0.019 0.012 | -0.019 -0.026 0.001 | -0.114 -0.190 0.006 |
| O8 | -0.054 -0.036 0.032 | 0.020 0.049 0.028 | 0.037 -0.004 -0.008 | -0.021 -0.003 0.002 | -0.015 -0.003 0.001 |
| O9 | -0.098 -0.071 0.027 | 0.021 0.044 0.020 | 0.024 -0.005 -0.002 | 0.000 -0.065 0.076 | -0.001 0.021 -0.029 |
| O10 | 0.025 0.072 -0.011 | -0.001 0.028 -0.012 | 0.028 -0.016 0.002 | 0.069 -0.020 -0.091 | 0.029 -0.011 -0.043 |
| O11 | -0.028 -0.042 0.023 | -0.047 -0.059 0.001 | 0.003 -0.016 -0.007 | 0.015 0.144 -0.200 | 0.013 0.061 -0.090 |
| O12 | -0.059 -0.005 0.014 | 0.008 0.012 0.017 | 0.042 -0.003 0.004 | -0.012 0.004 0.015 | -0.008 -0.001 0.007 |
| O13 | -0.043 -0.037 0.009 | 0.021 0.022 0.018 | 0.033 -0.002 0.003 | -0.002 0.001 0.000 | -0.001 -0.016 0.013 |
| O14 | 0.040 -0.017 -0.024 | -0.057 -0.030 0.015 | 0.027 -0.011 -0.008 | -0.008 -0.002 0.018 | 0.006 0.015 0.000 |
| O15 | 0.061 0.032 -0.021 | -0.063 -0.052 0.038 | 0.034 -0.015 0.005 | -0.001 -0.016 0.017 | -0.003 0.006 -0.002 |
| O16 | -0.018 0.022 0.010 | 0.036 0.051 0.008 | 0.028 -0.017 0.008 | 0.002 0.009 0.002 | -0.011 -0.012 0.016 |
| O17 | 0.071 0.005 -0.119 | 0.083 0.069 -0.085 | 0.012 -0.005 0.015 | 0.117 0.195 -0.005 | 0.017 0.029 0.002 |
| O18 | -0.005 0.017 0.026 | -0.060 -0.032 0.035 | 0.008 0.002 0.000 | -0.100 -0.014 0.001 | 0.083 0.017 -0.002 |
| O19 | -0.025 -0.002 0.092 | -0.061 -0.030 0.051 | 0.016 -0.018 0.000 | 0.119 0.218 -0.004 | 0.057 0.110 -0.004 |
| O20 | 0.034 -0.025 -0.026 | 0.071 0.028 -0.028 | 0.014 -0.004 0.012 | 0.004 0.003 -0.002 | -0.045 -0.006 0.008 |
| O21 | -0.024 -0.021 0.004 | 0.020 0.000 0.002 | 0.020 -0.013 0.006 | 0.001 0.032 -0.040 | -0.032 -0.266 0.364 |
| O22 | -0.013 -0.080 0.013 | -0.069 -0.032 0.011 | -0.006 0.001 -0.028 | -0.061 0.016 0.083 | 0.050 -0.009 -0.066 |
| O23 | 0.050 0.028 -0.017 | -0.030 -0.045 0.019 | 0.035 -0.027 -0.005 | -0.010 -0.172 0.243 | 0.004 0.077 -0.101 |
| O24 | 0.042 0.066 -0.015 | 0.080 0.082 -0.015 | 0.012 -0.013 0.008 | 0.005 0.001 -0.005 | -0.032 0.007 0.050 |
| O25 | 0.046 0.020 -0.026 | 0.079 0.048 -0.025 | 0.020 -0.017 0.009 | 0.001 0.013 -0.012 | -0.003 0.001 0.008 |
| O26 | 0.048 0.032 -0.020 | -0.059 -0.058 0.007 | 0.021 -0.017 0.009 | -0.007 -0.011 -0.002 | -0.004 -0.013 0.001 |
| O27 | 0.036 0.013 -0.023 | -0.040 -0.014 -0.024 | 0.022 -0.013 0.003 | 0.006 -0.002 -0.002 | -0.003 -0.009 0.002 |
| O28 | 0.009 -0.034 -0.040 | 0.074 0.044 -0.031 | 0.031 -0.002 0.007 | 0.010 0.003 -0.016 | 0.002 0.014 0.006 |
| O29 | -0.052 -0.056 0.079 | 0.059 0.027 0.005 | 0.011 0.001 0.004 | -0.050 -0.089 -0.004 | 0.023 0.046 0.000 |
| O30 | 0.066 0.017 -0.041 | -0.080 -0.050 0.067 | 0.025 -0.027 0.018 | -0.089 -0.013 0.007 | -0.033 -0.003 0.002 |
| O31 | 0.082 0.000 -0.053 | -0.076 -0.029 0.026 | 0.036 -0.021 0.009 | -0.112 -0.233 0.010 | 0.047 0.092 -0.002 |
| O32 | -0.045 0.013 0.019 | 0.066 0.051 -0.030 | 0.023 0.008 -0.016 | 0.114 0.014 -0.012 | 0.052 0.010 -0.005 |
| O33 | 0.071 0.061 -0.021 | 0.107 0.092 -0.022 | 0.031 -0.018 0.005 | 0.023 0.153 -0.219 | 0.001 0.033 -0.039 |
| O34 | 0.080 0.039 -0.018 | -0.101 -0.080 0.028 | 0.017 -0.007 0.003 | -0.052 0.015 0.078 | -0.018 0.008 0.027 |
| O35 | 0.054 0.042 -0.020 | -0.073 -0.017 0.005 | 0.016 -0.019 0.007 | -0.003 -0.030 0.033 | -0.005 -0.115 0.156 |
| O36 | -0.057 -0.091 0.011 | 0.079 0.021 0.000 | 0.033 0.010 0.000 | 0.068 -0.027 -0.109 | 0.026 -0.008 -0.040 |

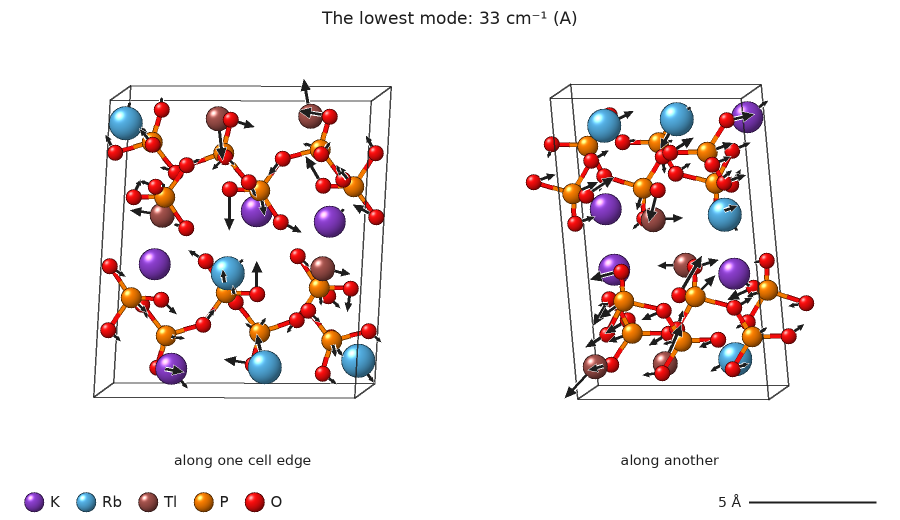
The lowest mode of ordering F1-1250 (P1), at 33 cm⁻¹ (A). Its kinetic energy and motion: Tl 64%, O 20%. The arrows give the atoms' displacements, much enlarged and seen along two edges of the cell. Those under 15% of the largest are left out.

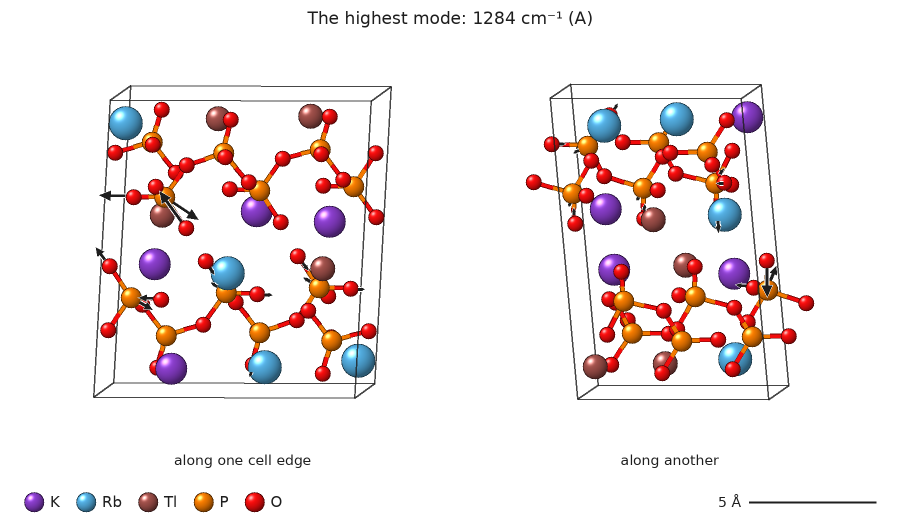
The highest mode of ordering F1-1250 (P1), at 1284 cm⁻¹ (A). Its kinetic energy and motion: O 53%, P 47%; stretches P–O. The arrows give the atoms' displacements, much enlarged and seen along two edges of the cell. Those under 15% of the largest are left out.

#### Convergence and error bars

To test the settings, a mode was frozen in, by 0.03 Å for the atom that moves most, in both senses. The table has its normal coordinate Q in Å √amu, and the returned forces projected on it, in eV/(Å √amu). The frequency is 521.47 times the root of (F₋ − F₊)/2Q.

| Mode | k-mesh | Cutoff (eV) | Q | F₊ | F₋ | cm⁻¹ |
| --- | --- | --- | --- | --- | --- | --- |
| 467 cm⁻¹ (A) | 3×3×2 | 500 | 0.60869 | -0.488599 | 0.488095 | 467.08 |
| 467 cm⁻¹ (A) | 5×4×3 | 500 | 0.60869 | -0.488600 | 0.488095 | 467.08 |
| 467 cm⁻¹ (A) | 3×3×2 | 650 | 0.60869 | -0.488760 | 0.488232 | 467.16 |
| 1284 cm⁻¹ (A) | 3×3×2 | 500 | 0.26565 | -1.661423 | 1.588453 | 1289.70 |
| 1284 cm⁻¹ (A) | 5×4×3 | 500 | 0.26565 | -1.661423 | 1.588455 | 1289.70 |
| 1284 cm⁻¹ (A) | 3×3×2 | 650 | 0.26565 | -1.661601 | 1.588679 | 1289.78 |

So the mode at 467 cm⁻¹ (A) moves by 0.00 for the finer mesh, 0.07 for the higher cutoff, 0.37 for freezing the mode in place of single atoms and 0.26 for the noise in the force constants, which add in quadrature to ±0.5 cm⁻¹.

So the mode at 1284 cm⁻¹ (A) moves by 0.00 for the finer mesh, 0.08 for the higher cutoff, 6.20 for freezing the mode in place of single atoms and 0.15 for the noise in the force constants, which add in quadrature to ±6.3 cm⁻¹.

A frozen mode moves its atoms further than the force constants' step does, so in a stiff bond the change from freezing it is largely that longer step's anharmonicity, and overstates the error.

The error bars are numerical, and rounded up. They leave out the functional's own error, which is usually the larger, and all effects of temperature.

#### Against the learned potential

The search kept no frequencies for this cell, so they can't be compared.

### Ordering F1-287 (P1)

#### The relaxed cell

Frequencies are curvatures of the energy at its minimum, and a low one moves a lot with a small error in the structure. So the cell and the atoms were relaxed again with the settings that give the forces: r²SCAN+rVV10 in our DFT code, with projector-augmented waves up to 500 eV and a mesh of 3×3×2 k-points through Γ. All the runs here are without spin polarisation or spin–orbit coupling. Our DFT code's steps follow, between which the energy can also shift slightly as the basis follows the cell. The aim was forces under 0.004 eV/Å and stresses under 0.01 GPa.

| Step | Energy above the lowest (meV/atom) | Largest force component (eV/Å) | Pressure (GPa) |
| --- | --- | --- | --- |
| 1 | 0.030 | 0.0782 | 0.204 |
| 2 | 0.008 | 0.0403 | 0.134 |
| 3 | 0.004 | 0.0146 | 0.001 |
| 4 | 0.003 | 0.0106 | -0.005 |
| 5 | 0.003 | 0.0049 | -0.002 |
| 6 | 0.002 | 0.0041 | -0.001 |
| 7 | 0.002 | 0.0012 | 0.000 |
| 8 | 0.000 | 0.0012 | 0.000 |

The volume went from 15.487 to 15.494 Å³ per atom. The total energy at rest is -1578.3449 eV per atom, which compares only with runs of the same build and settings. The space group is P1 and the point group 1. The gap on this mesh is 5.20 eV. The primitive cell that it returned, averaged over that symmetry, has these vectors, as rows in Å. They fix the Cartesian axes x, y and z of every tensor below:

```
 7.5436  -0.0040   0.0004
 0.5322  10.4188   0.0014
 1.1950   0.8375  11.8278
```

| Atom | Fractional coordinates in the primitive cell |
| --- | --- |
| Tl1 | 0.93016 0.29090 0.09580 |
| Tl2 | 0.59791 0.62535 0.08936 |
| Tl3 | 0.19916 0.52123 0.58952 |
| Tl4 | 0.80040 0.47735 0.41333 |
| K1 | 0.53659 0.19341 0.58986 |
| K2 | 0.13537 0.13940 0.41055 |
| K3 | 0.26470 0.95373 0.09144 |
| K4 | 0.85868 0.85610 0.59312 |
| Rb1 | 0.73901 0.04374 0.90804 |
| Rb2 | 0.39201 0.37210 0.91530 |
| Rb3 | 0.06255 0.70880 0.90621 |
| Rb4 | 0.46464 0.80560 0.40877 |
| P1 | 0.28278 0.89919 0.67236 |
| P2 | 0.45406 0.21343 0.18431 |
| P3 | 0.38718 0.43225 0.32221 |
| P4 | 0.22233 0.10797 0.81859 |
| P5 | 0.95723 0.22433 0.67379 |
| P6 | 0.12323 0.55753 0.18374 |
| P7 | 0.04234 0.77545 0.32359 |
| P8 | 0.87677 0.43659 0.81880 |
| P9 | 0.61154 0.56023 0.67935 |
| P10 | 0.78905 0.89094 0.17551 |
| P11 | 0.72347 0.10133 0.32509 |
| P12 | 0.54181 0.77672 0.81839 |
| O1 | 0.48056 0.86646 0.71110 |
| O2 | 0.48385 0.35809 0.21693 |
| O3 | 0.18683 0.46175 0.28671 |
| O4 | 0.18280 0.96779 0.78021 |
| O5 | 0.86944 0.10059 0.66993 |
| O6 | 0.26050 0.19108 0.18678 |
| O7 | 0.81373 0.22553 0.32281 |
| O8 | 0.41735 0.12595 0.81250 |
| O9 | 0.30590 0.99261 0.57200 |
| O10 | 0.57518 0.19477 0.07998 |
| O11 | 0.37171 0.34360 0.42597 |
| O12 | 0.10769 0.12497 0.92585 |
| O13 | 0.15342 0.20246 0.71626 |
| O14 | 0.15293 0.69875 0.22341 |
| O15 | 0.84541 0.79554 0.28071 |
| O16 | 0.84739 0.29601 0.77704 |
| O17 | 0.52307 0.43599 0.67784 |
| O18 | 0.92894 0.53740 0.18308 |
| O19 | 0.47876 0.55610 0.31942 |
| O20 | 0.07056 0.45793 0.81818 |
| O21 | 0.97889 0.31361 0.57031 |
| O22 | 0.24601 0.54290 0.07936 |
| O23 | 0.02061 0.69066 0.42965 |
| O24 | 0.75447 0.44975 0.92360 |
| O25 | 0.81051 0.53314 0.71724 |
| O26 | 0.82014 0.03049 0.21782 |
| O27 | 0.52162 0.12575 0.29109 |
| O28 | 0.50787 0.63274 0.78444 |
| O29 | 0.18737 0.77880 0.66689 |
| O30 | 0.59512 0.87401 0.16992 |
| O31 | 0.13035 0.90003 0.32101 |
| O32 | 0.73640 0.79408 0.81729 |
| O33 | 0.63024 0.65101 0.57701 |
| O34 | 0.91843 0.87480 0.07460 |
| O35 | 0.71215 0.01344 0.42924 |
| O36 | 0.41938 0.79917 0.92160 |

#### Displaced cells and force constants

Each atom that symmetry doesn't relate to an earlier one was moved by 0.015 Å, in as many directions as its site's symmetry needs, and in both senses unless symmetry turns one into the other. That takes 360 cells, where there would be 360 without symmetry. Our DFT code returned these energies in eV (at zero smearing) and forces along x, y and z in eV/Å, with the shifts in Å:

```
at rest; energy -94700.694059
Tl1 0.00013 0.00001 0.00026
Tl2 0.00000 -0.00005 0.00026
Tl3 0.00029 0.00021 -0.00040
Tl4 -0.00021 -0.00002 -0.00002
K1 0.00014 0.00009 -0.00025
K2 -0.00015 -0.00004 -0.00008
K3 -0.00001 -0.00010 0.00004
K4 0.00012 0.00006 -0.00021
Rb1 -0.00001 -0.00008 0.00017
Rb2 0.00005 0.00004 0.00014
Rb3 0.00007 0.00004 0.00013
Rb4 -0.00009 -0.00012 -0.00004
P1 -0.00012 0.00075 0.00072
P2 0.00083 0.00039 -0.00028
P3 0.00017 0.00089 -0.00040
P4 -0.00065 0.00038 -0.00059
P5 -0.00038 0.00015 0.00121
P6 0.00002 0.00056 -0.00017
P7 -0.00011 -0.00006 -0.00123
P8 -0.00074 -0.00002 0.00009
P9 -0.00091 -0.00065 0.00083
P10 -0.00005 -0.00036 0.00094
P11 -0.00007 0.00002 -0.00063
P12 -0.00039 -0.00076 -0.00059
O1 -0.00006 -0.00001 -0.00008
O2 0.00036 -0.00061 0.00071
O3 -0.00029 -0.00084 0.00015
O4 0.00031 -0.00044 -0.00015
O5 -0.00020 0.00009 -0.00004
O6 -0.00036 -0.00035 0.00011
O7 0.00028 -0.00002 -0.00016
O8 0.00029 0.00005 0.00030
O9 0.00018 -0.00007 -0.00020
O10 -0.00033 0.00009 -0.00050
O11 -0.00019 -0.00013 0.00011
O12 -0.00006 -0.00025 0.00000
O13 0.00044 -0.00020 -0.00055
O14 0.00016 -0.00003 0.00065
O15 0.00034 0.00048 0.00006
O16 0.00039 -0.00027 -0.00013
O17 0.00006 0.00017 -0.00007
O18 -0.00019 -0.00009 -0.00001
O19 0.00010 0.00005 -0.00021
O20 0.00022 0.00005 -0.00001
O21 0.00004 0.00000 -0.00030
O22 0.00013 -0.00006 -0.00016
O23 -0.00009 -0.00021 0.00034
O24 -0.00012 -0.00018 -0.00017
O25 0.00069 0.00044 -0.00016
O26 -0.00019 0.00006 0.00022
O27 -0.00020 0.00022 0.00039
O28 0.00007 0.00043 -0.00005
O29 -0.00021 -0.00012 0.00026
O30 -0.00013 -0.00005 -0.00033
O31 0.00003 0.00004 -0.00006
O32 0.00020 0.00040 0.00019
O33 0.00033 -0.00004 -0.00005
O34 0.00028 0.00017 -0.00034
O35 -0.00020 -0.00012 0.00021
O36 0.00000 -0.00001 0.00007

Tl1 moved by 0.01500 -0.00001 0.00000; energy -94700.693873
Tl1 -0.02495 -0.00401 0.00348
Tl2 0.00176 -0.00248 -0.00046
Tl3 0.00026 0.00020 -0.00020
Tl4 -0.00098 -0.00059 0.00004
K1 0.00042 0.00012 -0.00049
K2 -0.00025 -0.00051 0.00187
K3 0.00156 -0.00249 -0.00009
K4 -0.00005 0.00005 -0.00018
Rb1 -0.00025 0.00217 0.00223
Rb2 0.00559 0.00053 -0.00175
Rb3 -0.00053 0.00009 -0.00030
Rb4 0.00018 -0.00012 -0.00006
P1 0.00068 -0.00024 -0.00019
P2 0.03745 0.00294 -0.01445
P3 0.00682 -0.00147 -0.00201
P4 0.00304 -0.00124 -0.00814
P5 -0.00320 0.00158 0.00200
P6 0.00037 0.00992 0.00502
P7 -0.00178 0.00036 -0.00028
P8 -0.00871 0.00083 0.00942
P9 0.00084 -0.00095 0.00171
P10 -0.00150 0.00314 0.00124
P11 0.00166 0.00519 -0.00702
P12 0.00054 -0.00154 -0.00031
O1 -0.00067 0.00046 -0.00031
O2 -0.00599 0.00013 0.00418
O3 -0.00327 -0.00117 -0.00148
O4 -0.00023 0.00131 0.00181
O5 0.00030 -0.00018 -0.00030
O6 -0.01147 -0.00217 0.00349
O7 0.00327 -0.00043 -0.00177
O8 -0.00161 0.00024 0.00138
O9 -0.00008 0.00010 0.00004
O10 -0.00797 0.00010 0.00616
O11 -0.00132 -0.00001 0.00061
O12 -0.00006 -0.00042 0.00253
O13 0.00158 -0.00105 0.00155
O14 0.00064 -0.00163 -0.00063
O15 0.00136 -0.00052 0.00051
O16 0.00183 -0.00205 -0.00250
O17 -0.00046 -0.00004 -0.00013
O18 0.00206 -0.00075 -0.00058
O19 -0.00112 0.00026 0.00036
O20 0.00378 -0.00034 -0.00034
O21 0.00060 -0.00026 -0.00066
O22 -0.00110 -0.00312 -0.00118
O23 0.00034 0.00000 -0.00017
O24 0.00452 -0.00115 -0.00203
O25 0.00059 0.00101 -0.00260
O26 0.00084 -0.00079 -0.00061
O27 -0.00534 0.00013 0.00168
O28 -0.00036 0.00082 -0.00006
O29 -0.00021 0.00031 0.00045
O30 0.00007 -0.00031 -0.00005
O31 0.00048 0.00037 -0.00053
O32 -0.00012 0.00048 0.00001
O33 0.00007 0.00012 -0.00032
O34 0.00140 -0.00033 -0.00071
O35 -0.00070 -0.00096 0.00111
O36 -0.00063 0.00034 0.00001

Tl1 moved by -0.01500 0.00001 0.00000; energy -94700.693867
Tl1 0.02551 0.00422 -0.00310
Tl2 -0.00172 0.00239 0.00098
Tl3 0.00030 0.00022 -0.00058
Tl4 0.00057 0.00054 -0.00012
K1 -0.00013 0.00006 -0.00001
K2 -0.00007 0.00043 -0.00201
K3 -0.00159 0.00224 0.00015
K4 0.00030 0.00007 -0.00024
Rb1 0.00026 -0.00235 -0.00191
Rb2 -0.00547 -0.00041 0.00194
Rb3 0.00067 -0.00003 0.00056
Rb4 -0.00036 -0.00012 -0.00001
P1 -0.00093 0.00173 0.00164
P2 -0.03575 -0.00218 0.01426
P3 -0.00654 0.00341 0.00137
P4 -0.00439 0.00199 0.00696
P5 0.00244 -0.00126 0.00043
P6 -0.00070 -0.00874 -0.00537
P7 0.00155 -0.00053 -0.00220
P8 0.00723 -0.00087 -0.00911
P9 -0.00262 -0.00036 -0.00006
P10 0.00146 -0.00386 0.00067
P11 -0.00152 -0.00507 0.00585
P12 -0.00131 0.00001 -0.00087
O1 0.00055 -0.00047 0.00016
O2 0.00668 -0.00150 -0.00290
O3 0.00278 -0.00058 0.00181
O4 0.00085 -0.00220 -0.00211
O5 -0.00070 0.00036 0.00023
O6 0.01099 0.00135 -0.00318
O7 -0.00280 0.00031 0.00154
O8 0.00222 -0.00013 -0.00077
O9 0.00044 -0.00024 -0.00045
O10 0.00685 -0.00005 -0.00722
O11 0.00094 -0.00027 -0.00043
O12 -0.00003 -0.00012 -0.00255
O13 -0.00069 0.00064 -0.00264
O14 -0.00027 0.00162 0.00194
O15 -0.00068 0.00149 -0.00039
O16 -0.00105 0.00150 0.00223
O17 0.00056 0.00037 -0.00001
O18 -0.00231 0.00070 0.00061
O19 0.00131 -0.00020 -0.00081
O20 -0.00334 0.00045 0.00029
O21 -0.00052 0.00025 0.00007
O22 0.00146 0.00296 0.00084
O23 -0.00050 -0.00040 0.00086
O24 -0.00489 0.00090 0.00150
O25 0.00079 -0.00012 0.00225
O26 -0.00125 0.00087 0.00105
O27 0.00480 0.00036 -0.00106
O28 0.00049 0.00005 -0.00003
O29 -0.00022 -0.00055 0.00007
O30 -0.00036 0.00022 -0.00062
O31 -0.00040 -0.00027 0.00040
O32 0.00052 0.00034 0.00036
O33 0.00059 -0.00019 0.00023
O34 -0.00085 0.00066 0.00002
O35 0.00025 0.00069 -0.00068
O36 0.00062 -0.00035 0.00015

Tl1 moved by 0.00077 0.01498 0.00000; energy -94700.693796
Tl1 -0.00528 -0.03495 0.00278
Tl2 -0.00317 0.00506 0.00041
Tl3 0.00044 0.00017 -0.00065
Tl4 -0.00089 -0.00091 0.00389
K1 0.00016 -0.00082 -0.00027
K2 -0.00075 -0.00068 -0.00170
K3 -0.00202 0.00411 -0.00016
K4 0.00006 0.00097 -0.00050
Rb1 0.00230 0.00264 0.00366
Rb2 0.00046 -0.00301 -0.00038
Rb3 0.00033 0.00285 -0.00121
Rb4 0.00012 0.00127 -0.00016
P1 -0.00118 0.00401 0.00195
P2 0.00034 -0.01025 -0.00662
P3 0.00547 -0.00457 0.00055
P4 -0.00472 0.00264 0.01128
P5 0.00233 -0.00374 0.00187
P6 0.02270 0.01438 0.00947
P7 -0.00304 0.00822 0.00156
P8 0.00101 -0.00542 -0.01273
P9 -0.00292 -0.00004 0.00012
P10 0.00343 0.01546 0.00112
P11 0.00544 -0.00006 -0.01480
P12 -0.00019 0.00217 -0.00207
O1 0.00092 -0.00138 0.00084
O2 0.00094 0.00702 0.00337
O3 -0.00678 0.00158 -0.00429
O4 0.00096 -0.00378 -0.00321
O5 -0.00021 0.00131 -0.00046
O6 -0.00002 0.00342 0.00113
O7 0.00014 0.00423 0.00138
O8 0.00219 0.00017 -0.00220
O9 0.00029 -0.00088 -0.00023
O10 0.00008 0.00475 0.00091
O11 -0.00097 0.00217 -0.00076
O12 0.00115 0.00203 -0.00327
O13 -0.00143 0.00166 -0.00434
O14 -0.00189 -0.00779 -0.00355
O15 0.00255 -0.00437 0.00212
O16 -0.00023 0.00459 0.00219
O17 0.00054 0.00059 -0.00001
O18 -0.00572 0.00443 0.00014
O19 -0.00046 0.00094 -0.00115
O20 -0.00090 0.00119 0.00317
O21 -0.00059 0.00192 -0.00100
O22 -0.00498 -0.00178 -0.00006
O23 0.00022 -0.00216 -0.00001
O24 -0.00226 0.00334 0.00221
O25 0.00163 -0.00011 0.00259
O26 -0.00232 -0.00312 0.00080
O27 -0.00102 0.00132 0.00211
O28 0.00026 -0.00091 -0.00007
O29 -0.00047 -0.00171 0.00026
O30 -0.00263 -0.00466 -0.00088
O31 0.00012 -0.00348 0.00035
O32 0.00011 -0.00114 0.00052
O33 0.00080 -0.00092 0.00001
O34 -0.00013 -0.00502 -0.00059
O35 -0.00048 -0.00104 0.00345
O36 0.00017 -0.00192 0.00109

Tl1 moved by -0.00077 -0.01498 0.00000; energy -94700.693798
Tl1 0.00555 0.03449 -0.00260
Tl2 0.00311 -0.00513 0.00010
Tl3 0.00013 0.00024 -0.00013
Tl4 0.00045 0.00083 -0.00388
K1 0.00013 0.00100 -0.00023
K2 0.00045 0.00062 0.00151
K3 0.00204 -0.00429 0.00023
K4 0.00019 -0.00084 0.00007
Rb1 -0.00235 -0.00278 -0.00334
Rb2 -0.00036 0.00304 0.00068
Rb3 -0.00018 -0.00276 0.00143
Rb4 -0.00031 -0.00150 0.00008
P1 0.00093 -0.00248 -0.00051
P2 0.00128 0.01095 0.00592
P3 -0.00505 0.00623 -0.00138
P4 0.00342 -0.00187 -0.01244
P5 -0.00309 0.00404 0.00057
P6 -0.02221 -0.01304 -0.00960
P7 0.00283 -0.00830 -0.00395
P8 -0.00250 0.00531 0.01293
P9 0.00112 -0.00128 0.00155
P10 -0.00358 -0.01624 0.00079
P11 -0.00562 0.00042 0.01375
P12 -0.00058 -0.00369 0.00085
O1 -0.00104 0.00136 -0.00098
O2 -0.00024 -0.00814 -0.00190
O3 0.00608 -0.00318 0.00452
O4 -0.00035 0.00286 0.00289
O5 -0.00018 -0.00113 0.00039
O6 -0.00061 -0.00411 -0.00086
O7 0.00036 -0.00438 -0.00162
O8 -0.00160 -0.00008 0.00279
O9 0.00008 0.00073 -0.00016
O10 -0.00091 -0.00462 -0.00187
O11 0.00057 -0.00240 0.00099
O12 -0.00115 -0.00270 0.00307
O13 0.00230 -0.00206 0.00324
O14 0.00218 0.00768 0.00480
O15 -0.00188 0.00531 -0.00203
O16 0.00102 -0.00511 -0.00246
O17 -0.00043 -0.00025 -0.00014
O18 0.00532 -0.00401 0.00006
O19 0.00065 -0.00080 0.00071
O20 0.00133 -0.00106 -0.00321
O21 0.00066 -0.00191 0.00039
O22 0.00516 0.00168 -0.00023
O23 -0.00039 0.00175 0.00067
O24 0.00194 -0.00359 -0.00264
O25 -0.00025 0.00101 -0.00292
O26 0.00192 0.00299 -0.00032
O27 0.00067 -0.00093 -0.00129
O28 -0.00012 0.00178 -0.00002
O29 0.00004 0.00145 0.00027
O30 0.00240 0.00455 0.00021
O31 -0.00007 0.00354 -0.00049
O32 0.00029 0.00194 -0.00013
O33 -0.00013 0.00085 -0.00010
O34 0.00071 0.00537 -0.00010
O35 0.00008 0.00071 -0.00303
O36 -0.00018 0.00189 -0.00091

Tl1 moved by 0.00150 0.00105 0.01489; energy -94700.693803
Tl1 0.00072 -0.00028 -0.03478
Tl2 0.00009 -0.00123 -0.00389
Tl3 0.00007 0.00005 0.00314
Tl4 -0.00047 0.00408 0.00539
K1 -0.00031 0.00030 0.00280
K2 0.00202 -0.00133 0.00393
K3 -0.00029 0.00018 -0.00288
K4 0.00040 -0.00025 0.00165
Rb1 0.00233 0.00382 0.00090
Rb2 -0.00114 -0.00109 -0.00030
Rb3 -0.00040 -0.00104 -0.00100
Rb4 -0.00037 -0.00062 0.00087
P1 -0.00123 0.00200 0.00607
P2 0.00637 -0.00041 -0.01387
P3 0.00269 0.00302 0.00302
P4 -0.00608 0.00519 0.01269
P5 -0.00007 0.00262 0.01242
P6 0.00993 0.00834 -0.00558
P7 -0.00018 -0.00059 0.00010
P8 -0.00089 -0.00451 0.02258
P9 0.00307 -0.00306 0.00676
P10 -0.00169 -0.00701 -0.00600
P11 -0.01505 -0.02373 0.00364
P12 0.00062 -0.00177 -0.00085
O1 -0.00013 -0.00001 -0.00106
O2 0.00026 -0.00086 0.00198
O3 -0.00293 -0.00254 0.00007
O4 0.00112 -0.00463 -0.00484
O5 -0.00093 -0.00131 -0.00293
O6 -0.00275 -0.00076 0.00567
O7 0.00376 0.00537 0.00470
O8 0.00272 -0.00064 -0.00248
O9 0.00054 0.00046 -0.00315
O10 -0.00504 0.00004 0.00883
O11 -0.00007 -0.00104 -0.00209
O12 0.00235 -0.00082 -0.00235
O13 -0.00056 0.00004 -0.00524
O14 -0.00112 -0.00144 0.00069
O15 0.00032 0.00141 0.00064
O16 0.00100 -0.00334 -0.00699
O17 -0.00092 0.00040 -0.00223
O18 -0.00194 0.00194 0.00433
O19 -0.00080 -0.00144 -0.00003
O20 0.00218 0.00248 -0.00568
O21 -0.00029 0.00094 -0.00571
O22 -0.00223 0.00009 0.00453
O23 -0.00073 -0.00018 -0.00111
O24 0.00201 0.00077 -0.00263
O25 -0.00268 0.00318 -0.00657
O26 0.00065 0.00701 0.00632
O27 0.00416 0.00132 0.00418
O28 -0.00047 0.00139 -0.00116
O29 -0.00036 -0.00068 -0.00113
O30 0.00146 0.00192 0.00155
O31 -0.00026 0.00096 -0.00023
O32 -0.00022 0.00049 -0.00001
O33 0.00038 0.00065 -0.00372
O34 -0.00058 0.00059 0.00348
O35 0.00199 0.00588 -0.00353
O36 0.00000 -0.00036 0.00105

Tl1 moved by -0.00150 -0.00105 -0.01489; energy -94700.693797
Tl1 -0.00019 0.00038 0.03493
Tl2 -0.00008 0.00110 0.00443
Tl3 0.00050 0.00038 -0.00394
Tl4 0.00004 -0.00406 -0.00542
K1 0.00059 -0.00012 -0.00329
K2 -0.00228 0.00123 -0.00409
K3 0.00026 -0.00036 0.00296
K4 -0.00015 0.00036 -0.00207
Rb1 -0.00237 -0.00402 -0.00053
Rb2 0.00123 0.00117 0.00063
Rb3 0.00055 0.00112 0.00128
Rb4 0.00018 0.00038 -0.00096
P1 0.00099 -0.00051 -0.00462
P2 -0.00471 0.00118 0.01312
P3 -0.00234 -0.00126 -0.00391
P4 0.00482 -0.00449 -0.01392
P5 -0.00066 -0.00237 -0.01006
P6 -0.00998 -0.00723 0.00508
P7 -0.00003 0.00045 -0.00262
P8 -0.00066 0.00465 -0.02263
P9 -0.00490 0.00177 -0.00509
P10 0.00159 0.00631 0.00786
P11 0.01466 0.02341 -0.00492
P12 -0.00141 0.00027 -0.00028
O1 0.00000 0.00000 0.00089
O2 0.00044 -0.00031 -0.00049
O3 0.00236 0.00084 0.00029
O4 -0.00051 0.00375 0.00454
O5 0.00053 0.00151 0.00287
O6 0.00216 0.00002 -0.00536
O7 -0.00333 -0.00548 -0.00432
O8 -0.00214 0.00074 0.00308
O9 -0.00018 -0.00059 0.00275
O10 0.00431 0.00013 -0.00981
O11 -0.00032 0.00077 0.00235
O12 -0.00239 0.00016 0.00219
O13 0.00142 -0.00042 0.00414
O14 0.00146 0.00143 0.00065
O15 0.00037 -0.00046 -0.00051
O16 -0.00022 0.00281 0.00677
O17 0.00104 -0.00007 0.00208
O18 0.00162 -0.00190 -0.00424
O19 0.00101 0.00155 -0.00038
O20 -0.00177 -0.00241 0.00566
O21 0.00035 -0.00094 0.00513
O22 0.00252 -0.00017 -0.00482
O23 0.00055 -0.00025 0.00183
O24 -0.00240 -0.00099 0.00208
O25 0.00410 -0.00232 0.00627
O26 -0.00105 -0.00686 -0.00576
O27 -0.00443 -0.00089 -0.00331
O28 0.00061 -0.00055 0.00104
O29 -0.00007 0.00043 0.00165
O30 -0.00172 -0.00202 -0.00220
O31 0.00033 -0.00087 0.00013
O32 0.00063 0.00031 0.00037
O33 0.00029 -0.00073 0.00362
O34 0.00114 -0.00026 -0.00417
O35 -0.00237 -0.00608 0.00397
O36 0.00000 0.00035 -0.00094

Tl2 moved by 0.01500 -0.00001 0.00000; energy -94700.693849
Tl1 0.00185 -0.00327 0.00039
Tl2 -0.02785 -0.00428 0.00276
Tl3 0.00067 0.00028 -0.00077
Tl4 -0.00057 -0.00038 0.00231
K1 -0.00007 0.00006 -0.00019
K2 0.00011 0.00001 -0.00004
K3 0.00133 -0.00261 -0.00043
K4 0.00011 0.00004 -0.00007
Rb1 -0.00071 -0.00001 -0.00037
Rb2 0.00002 0.00277 0.00230
Rb3 0.00558 0.00033 -0.00150
Rb4 -0.00078 -0.00055 -0.00018
P1 0.00168 0.00024 0.00164
P2 0.00032 0.00423 -0.00004
P3 0.00129 0.00610 -0.00660
P4 0.00056 -0.00061 -0.00082
P5 0.00038 -0.00069 0.00048
P6 0.03703 0.00240 -0.01684
P7 0.00701 -0.00300 -0.00267
P8 0.00280 -0.00123 -0.00662
P9 -0.00362 0.00107 0.00224
P10 0.00009 0.00948 0.00680
P11 -0.00159 0.00069 0.00055
P12 -0.00916 0.00018 0.00914
O1 -0.00011 0.00053 -0.00265
O2 0.00113 -0.00237 0.00021
O3 -0.00505 -0.00116 0.00229
O4 -0.00018 0.00016 -0.00005
O5 -0.00023 0.00045 0.00012
O6 -0.00088 -0.00091 0.00007
O7 0.00063 0.00002 -0.00062
O8 -0.00010 0.00015 0.00021
O9 -0.00007 0.00017 -0.00048
O10 0.00052 -0.00065 -0.00078
O11 -0.00056 -0.00100 0.00119
O12 -0.00084 0.00015 0.00058
O13 -0.00016 0.00020 -0.00066
O14 -0.00645 0.00159 0.00491
O15 -0.00289 0.00025 -0.00187
O16 -0.00020 0.00116 0.00157
O17 0.00051 -0.00022 -0.00052
O18 -0.00999 -0.00113 0.00356
O19 0.00289 -0.00066 -0.00091
O20 -0.00159 0.00011 0.00103
O21 -0.00034 0.00015 -0.00015
O22 -0.00521 0.00059 0.00731
O23 -0.00126 0.00012 0.00086
O24 -0.00022 -0.00021 0.00143
O25 0.00170 -0.00045 0.00156
O26 0.00040 -0.00151 -0.00132
O27 0.00071 -0.00082 0.00074
O28 0.00167 -0.00140 -0.00265
O29 -0.00067 -0.00025 0.00019
O30 0.00278 -0.00083 -0.00077
O31 -0.00127 0.00060 0.00032
O32 0.00408 -0.00012 0.00005
O33 0.00093 -0.00042 -0.00075
O34 -0.00072 -0.00288 -0.00156
O35 0.00010 -0.00010 -0.00033
O36 0.00449 -0.00059 -0.00364

Tl2 moved by -0.01500 0.00001 0.00000; energy -94700.693847
Tl1 -0.00162 0.00320 0.00011
Tl2 0.02838 0.00441 -0.00243
Tl3 -0.00009 0.00014 -0.00002
Tl4 0.00011 0.00034 -0.00231
K1 0.00035 0.00011 -0.00030
K2 -0.00040 -0.00010 -0.00012
K3 -0.00131 0.00242 0.00050
K4 0.00014 0.00008 -0.00035
Rb1 0.00068 -0.00017 0.00073
Rb2 0.00012 -0.00273 -0.00205
Rb3 -0.00542 -0.00021 0.00166
Rb4 0.00060 0.00030 0.00007
P1 -0.00189 0.00126 -0.00018
P2 0.00138 -0.00347 -0.00049
P3 -0.00068 -0.00426 0.00588
P4 -0.00186 0.00135 -0.00036
P5 -0.00113 0.00098 0.00195
P6 -0.03704 -0.00128 0.01689
P7 -0.00730 0.00302 0.00034
P8 -0.00435 0.00120 0.00683
P9 0.00181 -0.00235 -0.00054
P10 -0.00061 -0.01016 -0.00494
P11 0.00144 -0.00069 -0.00183
P12 0.00842 -0.00169 -0.01017
O1 -0.00004 -0.00053 0.00246
O2 -0.00046 0.00113 0.00121
O3 0.00433 -0.00046 -0.00214
O4 0.00078 -0.00103 -0.00024
O5 -0.00016 -0.00027 -0.00020
O6 0.00015 0.00023 0.00013
O7 -0.00006 -0.00003 0.00029
O8 0.00068 -0.00004 0.00039
O9 0.00042 -0.00032 0.00008
O10 -0.00119 0.00084 -0.00022
O11 0.00013 0.00072 -0.00096
O12 0.00072 -0.00064 -0.00057
O13 0.00104 -0.00060 -0.00044
O14 0.00677 -0.00179 -0.00376
O15 0.00367 0.00065 0.00203
O16 0.00100 -0.00170 -0.00184
O17 -0.00041 0.00054 0.00037
O18 0.00990 0.00087 -0.00347
O19 -0.00278 0.00068 0.00057
O20 0.00206 0.00000 -0.00105
O21 0.00041 -0.00014 -0.00045
O22 0.00485 -0.00089 -0.00769
O23 0.00110 -0.00054 -0.00022
O24 0.00000 -0.00018 -0.00180
O25 -0.00030 0.00133 -0.00189
O26 -0.00071 0.00167 0.00178
O27 -0.00110 0.00127 0.00004
O28 -0.00153 0.00223 0.00251
O29 0.00023 -0.00001 0.00033
O30 -0.00289 0.00087 0.00016
O31 0.00133 -0.00056 -0.00046
O32 -0.00367 0.00093 0.00028
O33 -0.00026 0.00033 0.00064
O34 0.00140 0.00319 0.00085
O35 -0.00050 -0.00014 0.00076
O36 -0.00462 0.00066 0.00362

Tl2 moved by 0.00077 0.01498 0.00000; energy -94700.693791
Tl1 -0.00219 0.00507 -0.00103
Tl2 -0.00579 -0.03554 -0.00009
Tl3 0.00036 -0.00094 -0.00023
Tl4 -0.00104 -0.00087 -0.00177
K1 0.00010 0.00096 -0.00043
K2 0.00003 0.00120 -0.00023
K3 -0.00284 0.00396 0.00001
K4 0.00030 -0.00003 -0.00029
Rb1 0.00040 0.00311 -0.00139
Rb2 0.00260 0.00297 0.00346
Rb3 0.00050 -0.00296 -0.00067
Rb4 -0.00064 -0.00075 0.00287
P1 -0.00257 0.00146 -0.00042
P2 0.00167 0.01448 -0.00076
P3 0.00528 0.00094 -0.01285
P4 -0.00094 0.00372 -0.00120
P5 -0.00142 0.00344 0.00250
P6 0.00138 -0.00986 -0.00677
P7 0.00585 -0.00479 0.00167
P8 -0.00576 0.00192 0.01206
P9 0.00192 -0.00448 0.00076
P10 0.02606 0.01499 0.01217
P11 -0.00252 0.00817 0.00305
P12 0.00094 -0.00716 -0.01511
O1 0.00119 -0.00057 0.00330
O2 -0.00132 -0.00424 0.00201
O3 -0.00141 0.00038 0.00153
O4 0.00058 -0.00200 -0.00023
O5 -0.00049 -0.00154 0.00000
O6 -0.00120 -0.00377 0.00028
O7 -0.00004 -0.00325 0.00034
O8 0.00046 -0.00155 0.00044
O9 0.00063 -0.00083 0.00004
O10 -0.00026 -0.00461 -0.00062
O11 -0.00053 -0.00085 0.00309
O12 0.00015 -0.00226 -0.00008
O13 0.00142 -0.00151 0.00009
O14 0.00053 0.00718 0.00288
O15 -0.00691 0.00276 -0.00522
O16 0.00127 -0.00375 -0.00332
O17 -0.00016 0.00129 -0.00049
O18 -0.00146 0.00269 0.00081
O19 0.00029 0.00379 0.00131
O20 0.00246 0.00039 -0.00256
O21 0.00029 -0.00083 -0.00034
O22 0.00111 0.00510 0.00159
O23 -0.00090 0.00232 -0.00144
O24 0.00193 0.00220 -0.00217
O25 -0.00098 0.00237 -0.00367
O26 -0.00307 -0.00857 -0.00454
O27 0.00233 -0.00430 0.00225
O28 -0.00047 0.00594 0.00254
O29 0.00030 0.00051 0.00057
O30 -0.00855 0.00426 -0.00002
O31 -0.00055 0.00055 -0.00128
O32 -0.00071 0.00183 0.00360
O33 -0.00018 0.00164 -0.00013
O34 -0.00565 -0.00177 -0.00017
O35 0.00003 -0.00204 -0.00040
O36 -0.00182 0.00399 0.00466

Tl2 moved by -0.00077 -0.01498 0.00000; energy -94700.693796
Tl1 0.00249 -0.00503 0.00155
Tl2 0.00579 0.03483 0.00035
Tl3 0.00021 0.00135 -0.00057
Tl4 0.00059 0.00085 0.00169
K1 0.00018 -0.00077 -0.00006
K2 -0.00033 -0.00127 0.00007
K3 0.00277 -0.00414 0.00006
K4 -0.00005 0.00014 -0.00013
Rb1 -0.00041 -0.00325 0.00170
Rb2 -0.00254 -0.00289 -0.00321
Rb3 -0.00036 0.00300 0.00095
Rb4 0.00044 0.00048 -0.00292
P1 0.00232 0.00002 0.00187
P2 -0.00005 -0.01373 0.00023
P3 -0.00495 0.00114 0.01221
P4 -0.00037 -0.00295 -0.00001
P5 0.00066 -0.00312 -0.00009
P6 -0.00134 0.01091 0.00626
P7 -0.00598 0.00456 -0.00414
P8 0.00429 -0.00195 -0.01190
P9 -0.00374 0.00319 0.00091
P10 -0.02565 -0.01548 -0.01006
P11 0.00239 -0.00807 -0.00422
P12 -0.00171 0.00555 0.01391
O1 -0.00132 0.00057 -0.00345
O2 0.00202 0.00283 -0.00058
O3 0.00086 -0.00212 -0.00119
O4 0.00003 0.00113 -0.00006
O5 0.00008 0.00170 -0.00007
O6 0.00050 0.00306 -0.00007
O7 0.00058 0.00319 -0.00069
O8 0.00014 0.00164 0.00017
O9 -0.00027 0.00069 -0.00044
O10 -0.00040 0.00480 -0.00039
O11 0.00014 0.00052 -0.00287
O12 -0.00027 0.00175 0.00011
O13 -0.00053 0.00110 -0.00116
O14 -0.00024 -0.00713 -0.00153
O15 0.00747 -0.00173 0.00525
O16 -0.00048 0.00319 0.00304
O17 0.00027 -0.00096 0.00034
O18 0.00115 -0.00285 -0.00076
O19 -0.00015 -0.00380 -0.00163
O20 -0.00203 -0.00030 0.00254
O21 -0.00022 0.00082 -0.00024
O22 -0.00103 -0.00525 -0.00187
O23 0.00071 -0.00269 0.00212
O24 -0.00207 -0.00276 0.00160
O25 0.00237 -0.00149 0.00336
O26 0.00266 0.00861 0.00492
O27 -0.00273 0.00471 -0.00149
O28 0.00061 -0.00506 -0.00265
O29 -0.00072 -0.00075 -0.00005
O30 0.00822 -0.00372 -0.00042
O31 0.00061 -0.00044 0.00114
O32 0.00111 -0.00099 -0.00323
O33 0.00085 -0.00170 0.00004
O34 0.00611 0.00213 -0.00050
O35 -0.00044 0.00179 0.00080
O36 0.00175 -0.00390 -0.00458

Tl2 moved by 0.00150 0.00105 0.01489; energy -94700.693823
Tl1 -0.00059 0.00025 -0.00392
Tl2 -0.00045 -0.00325 -0.03169
Tl3 0.00018 0.00067 0.00351
Tl4 0.00294 -0.00157 0.00513
K1 0.00029 -0.00034 0.00147
K2 -0.00032 -0.00036 0.00081
K3 -0.00003 -0.00066 -0.00296
K4 -0.00013 -0.00002 0.00214
Rb1 -0.00059 -0.00118 -0.00121
Rb2 0.00251 0.00371 0.00063
Rb3 -0.00085 -0.00078 -0.00028
Rb4 -0.00046 0.00248 0.00418
P1 0.00393 -0.00135 0.00590
P2 -0.00007 -0.00511 -0.00550
P3 -0.01327 -0.01993 0.00377
P4 0.00068 -0.00137 -0.00088
P5 -0.00157 0.00053 0.00661
P6 0.00443 -0.00098 -0.01274
P7 0.00239 0.00105 0.00227
P8 -0.00744 0.00451 0.01213
P9 -0.00093 0.00303 0.01219
P10 0.01078 0.00815 -0.00389
P11 0.00032 0.00073 0.00124
P12 0.00103 -0.00521 0.02079
O1 -0.00351 0.00246 -0.00612
O2 0.00099 0.00574 0.00540
O3 0.00322 0.00006 0.00350
O4 -0.00035 0.00077 -0.00099
O5 -0.00015 0.00009 -0.00144
O6 0.00099 0.00079 0.00151
O7 -0.00033 0.00007 0.00031
O8 -0.00023 0.00046 0.00005
O9 -0.00019 0.00095 -0.00301
O10 -0.00099 0.00045 0.00280
O11 0.00210 0.00480 -0.00368
O12 -0.00052 0.00002 0.00107
O13 0.00005 0.00018 -0.00174
O14 0.00033 0.00038 0.00195
O15 -0.00265 -0.00109 -0.00017
O16 0.00152 -0.00403 -0.00445
O17 -0.00102 -0.00147 -0.00292
O18 -0.00074 0.00011 0.00457
O19 0.00226 0.00653 0.00281
O20 0.00324 -0.00039 -0.00309
O21 0.00002 0.00131 -0.00364
O22 -0.00396 0.00007 0.00863
O23 -0.00052 -0.00023 -0.00184
O24 0.00281 -0.00040 -0.00098
O25 0.00040 0.00032 -0.00435
O26 -0.00153 -0.00203 -0.00018
O27 -0.00036 0.00081 0.00073
O28 0.00058 -0.00296 -0.00712
O29 -0.00108 -0.00040 -0.00165
O30 -0.00303 0.00142 0.00441
O31 -0.00057 -0.00102 -0.00059
O32 0.00127 0.00248 -0.00427
O33 0.00055 0.00009 -0.00550
O34 -0.00240 0.00023 0.00433
O35 -0.00038 -0.00039 -0.00115
O36 0.00143 0.00081 -0.00291

Tl2 moved by -0.00150 -0.00105 -0.01489; energy -94700.693817
Tl1 0.00084 -0.00021 0.00444
Tl2 0.00064 0.00323 0.03198
Tl3 0.00039 -0.00025 -0.00430
Tl4 -0.00332 0.00150 -0.00516
K1 -0.00001 0.00051 -0.00197
K2 0.00002 0.00028 -0.00099
K3 0.00003 0.00043 0.00305
K4 0.00039 0.00015 -0.00257
Rb1 0.00058 0.00102 0.00159
Rb2 -0.00244 -0.00367 -0.00032
Rb3 0.00099 0.00086 0.00059
Rb4 0.00026 -0.00267 -0.00425
P1 -0.00419 0.00287 -0.00445
P2 0.00174 0.00589 0.00494
P3 0.01339 0.02140 -0.00459
P4 -0.00200 0.00213 -0.00026
P5 0.00083 -0.00025 -0.00418
P6 -0.00434 0.00212 0.01217
P7 -0.00259 -0.00119 -0.00480
P8 0.00602 -0.00461 -0.01200
P9 -0.00086 -0.00438 -0.01060
P10 -0.01099 -0.00888 0.00560
P11 -0.00046 -0.00071 -0.00255
P12 -0.00189 0.00390 -0.02215
O1 0.00341 -0.00249 0.00597
O2 -0.00030 -0.00692 -0.00389
O3 -0.00370 -0.00175 -0.00311
O4 0.00096 -0.00166 0.00068
O5 -0.00024 0.00009 0.00137
O6 -0.00170 -0.00148 -0.00129
O7 0.00089 -0.00009 -0.00062
O8 0.00082 -0.00037 0.00054
O9 0.00055 -0.00110 0.00261
O10 0.00031 -0.00026 -0.00380
O11 -0.00246 -0.00502 0.00392
O12 0.00042 -0.00052 -0.00109
O13 0.00081 -0.00056 0.00064
O14 -0.00003 -0.00040 -0.00059
O15 0.00335 0.00203 0.00035
O16 -0.00074 0.00351 0.00419
O17 0.00114 0.00182 0.00278
O18 0.00046 -0.00033 -0.00451
O19 -0.00218 -0.00646 -0.00264
O20 -0.00283 0.00049 0.00306
O21 0.00005 -0.00130 0.00304
O22 0.00415 -0.00022 -0.00891
O23 0.00034 -0.00019 0.00256
O24 -0.00299 -0.00013 0.00048
O25 0.00098 0.00058 0.00404
O26 0.00118 0.00219 0.00066
O27 -0.00003 -0.00038 0.00007
O28 -0.00045 0.00381 0.00705
O29 0.00066 0.00014 0.00217
O30 0.00285 -0.00131 -0.00498
O31 0.00063 0.00111 0.00049
O32 -0.00088 -0.00169 0.00462
O33 0.00012 -0.00016 0.00542
O34 0.00299 0.00014 -0.00500
O35 -0.00003 0.00013 0.00160
O36 -0.00153 -0.00073 0.00286

Tl3 moved by 0.01500 -0.00001 0.00000; energy -94700.693787
Tl1 0.00011 0.00016 0.00003
Tl2 0.00038 0.00001 0.00012
Tl3 -0.03657 -0.00103 0.00064
Tl4 0.00692 -0.00012 0.00261
K1 0.00177 -0.00312 -0.00048
K2 -0.00104 0.00020 0.00046
K3 -0.00020 -0.00015 0.00032
K4 0.00153 -0.00138 -0.00064
Rb1 0.00031 0.00009 0.00003
Rb2 -0.00029 -0.00053 0.00234
Rb3 -0.00056 -0.00039 -0.00004
Rb4 0.00003 0.00187 -0.00187
P1 -0.00084 0.00348 0.00114
P2 0.00053 -0.00121 -0.00082
P3 -0.00255 0.00245 -0.01006
P4 -0.00305 0.00180 -0.00152
P5 -0.00012 0.01063 -0.01016
P6 -0.00074 0.00271 0.00046
P7 -0.00047 -0.00404 0.00635
P8 0.00698 0.00149 -0.01000
P9 0.03506 0.01321 0.01183
P10 0.00104 -0.00121 0.00210
P11 0.00143 0.00003 -0.00089
P12 0.00183 0.00435 0.00142
O1 0.00047 -0.00119 0.00001
O2 0.00020 0.00036 0.00279
O3 0.00197 -0.00225 0.00131
O4 0.00079 -0.00162 -0.00063
O5 -0.00134 -0.00279 0.00200
O6 0.00007 0.00003 0.00013
O7 -0.00030 -0.00052 -0.00036
O8 0.00134 0.00039 0.00003
O9 0.00069 -0.00055 0.00003
O10 -0.00059 0.00046 -0.00038
O11 0.00197 -0.00170 0.00270
O12 0.00048 -0.00062 0.00019
O13 0.00409 -0.00194 0.00211
O14 0.00084 -0.00121 -0.00170
O15 -0.00135 0.00172 -0.00201
O16 -0.00126 -0.00060 0.00247
O17 -0.00203 -0.00817 0.00084
O18 0.00006 -0.00043 -0.00035
O19 -0.00115 -0.00024 0.00203
O20 0.00207 0.00021 0.00029
O21 0.00319 0.00056 0.00254
O22 0.00065 -0.00055 -0.00055
O23 0.00206 -0.00130 -0.00030
O24 -0.00182 0.00005 0.00171
O25 -0.00985 0.00027 -0.00308
O26 -0.00053 0.00035 0.00024
O27 -0.00080 0.00065 0.00036
O28 -0.00312 -0.00454 -0.00325
O29 0.00122 -0.00137 0.00016
O30 -0.00076 -0.00005 -0.00044
O31 0.00093 0.00169 -0.00139
O32 -0.00159 -0.00044 0.00014
O33 -0.00747 -0.00317 0.00033
O34 0.00015 0.00027 -0.00076
O35 -0.00086 -0.00008 0.00036
O36 0.00013 -0.00099 -0.00095

Tl3 moved by -0.01500 0.00001 0.00000; energy -94700.693780
Tl1 0.00015 -0.00015 0.00048
Tl2 -0.00038 -0.00010 0.00041
Tl3 0.03682 0.00183 -0.00188
Tl4 -0.00736 0.00006 -0.00276
K1 -0.00149 0.00325 -0.00002
K2 0.00076 -0.00028 -0.00062
K3 0.00018 -0.00005 -0.00024
K4 -0.00124 0.00152 0.00021
Rb1 -0.00032 -0.00025 0.00032
Rb2 0.00037 0.00060 -0.00203
Rb3 0.00072 0.00046 0.00027
Rb4 -0.00025 -0.00209 0.00178
P1 0.00044 -0.00211 0.00027
P2 0.00114 0.00199 0.00028
P3 0.00281 -0.00068 0.00932
P4 0.00170 -0.00107 0.00033
P5 -0.00058 -0.01043 0.01259
P6 0.00082 -0.00157 -0.00077
P7 0.00025 0.00389 -0.00873
P8 -0.00819 -0.00163 0.01049
P9 -0.03648 -0.01422 -0.00988
P10 -0.00112 0.00047 -0.00021
P11 -0.00158 0.00000 -0.00036
P12 -0.00261 -0.00571 -0.00257
O1 -0.00052 0.00116 -0.00013
O2 0.00051 -0.00158 -0.00139
O3 -0.00256 0.00057 -0.00104
O4 -0.00016 0.00080 0.00038
O5 0.00093 0.00297 -0.00207
O6 -0.00078 -0.00072 0.00008
O7 0.00086 0.00050 0.00004
O8 -0.00073 -0.00028 0.00057
O9 -0.00029 0.00045 -0.00045
O10 -0.00008 -0.00027 -0.00062
O11 -0.00231 0.00140 -0.00252
O12 -0.00059 0.00013 -0.00018
O13 -0.00324 0.00156 -0.00321
O14 -0.00052 0.00114 0.00297
O15 0.00200 -0.00074 0.00209
O16 0.00200 0.00010 -0.00275
O17 0.00262 0.00827 -0.00078
O18 -0.00046 0.00025 0.00034
O19 0.00139 0.00035 -0.00247
O20 -0.00179 -0.00014 -0.00024
O21 -0.00335 -0.00086 -0.00313
O22 -0.00039 0.00042 0.00023
O23 -0.00235 0.00106 0.00078
O24 0.00152 -0.00039 -0.00209
O25 0.01100 0.00065 0.00274
O26 0.00016 -0.00022 0.00021
O27 0.00041 -0.00022 0.00041
O28 0.00328 0.00525 0.00305
O29 -0.00158 0.00124 0.00039
O30 0.00050 -0.00004 -0.00023
O31 -0.00086 -0.00160 0.00125
O32 0.00198 0.00121 0.00022
O33 0.00814 0.00302 -0.00040
O34 0.00041 0.00007 0.00007
O35 0.00045 -0.00016 0.00007
O36 -0.00012 0.00094 0.00108

Tl3 moved by 0.00077 0.01498 0.00000; energy -94700.693833
Tl1 0.00012 -0.00001 0.00008
Tl2 0.00009 -0.00121 0.00079
Tl3 -0.00287 -0.03021 0.00201
Tl4 0.00047 -0.00516 0.00172
K1 -0.00149 0.00398 -0.00044
K2 0.00004 0.00360 0.00132
K3 0.00007 0.00070 -0.00023
K4 -0.00276 0.00413 -0.00015
Rb1 0.00004 0.00120 -0.00024
Rb2 -0.00034 -0.00074 -0.00099
Rb3 -0.00046 -0.00023 0.00306
Rb4 0.00236 0.00185 -0.00333
P1 0.01063 0.02392 0.00503
P2 0.00081 0.00318 0.00068
P3 -0.00128 -0.00943 0.01453
P4 -0.00259 0.01222 -0.00584
P5 0.00682 0.01576 -0.01484
P6 0.00038 -0.00551 0.00093
P7 -0.00047 0.00485 -0.01345
P8 0.00366 -0.00797 -0.00284
P9 0.00118 -0.01588 0.00394
P10 -0.00072 0.00239 -0.00076
P11 -0.00093 0.00395 -0.00060
P12 0.00124 -0.00161 0.00376
O1 -0.00428 -0.00167 -0.00268
O2 0.00093 -0.00107 -0.00295
O3 -0.00291 0.00264 -0.00336
O4 -0.00006 -0.01096 -0.00484
O5 -0.00204 -0.00600 0.00248
O6 -0.00053 -0.00110 -0.00027
O7 -0.00004 -0.00126 -0.00052
O8 0.00061 -0.00258 0.00143
O9 -0.00182 -0.00756 0.00162
O10 -0.00008 -0.00058 -0.00069
O11 0.00046 0.00628 -0.00486
O12 0.00008 -0.00233 0.00141
O13 0.00277 -0.00661 0.00592
O14 -0.00061 0.00304 0.00437
O15 0.00264 -0.00137 0.00346
O16 -0.00113 0.00241 0.00488
O17 0.00053 0.00829 -0.00082
O18 -0.00005 0.00124 -0.00061
O19 0.00070 0.00506 -0.00192
O20 0.00010 0.00484 -0.00107
O21 -0.00060 0.00111 0.00395
O22 0.00005 0.00136 -0.00072
O23 -0.00086 0.00139 0.00356
O24 -0.00121 0.00121 0.00055
O25 0.00024 0.00537 -0.00233
O26 0.00018 -0.00198 -0.00033
O27 0.00061 -0.00116 0.00064
O28 -0.00155 0.00361 0.00012
O29 -0.00528 -0.00485 0.00049
O30 0.00018 -0.00046 0.00043
O31 -0.00020 -0.00227 0.00221
O32 0.00008 0.00025 -0.00105
O33 -0.00102 0.00485 -0.00183
O34 0.00038 -0.00054 0.00011
O35 -0.00022 -0.00232 0.00065
O36 -0.00004 -0.00006 -0.00156

Tl3 moved by -0.00077 -0.01498 0.00000; energy -94700.693825
Tl1 0.00014 0.00005 0.00042
Tl2 -0.00009 0.00109 -0.00027
Tl3 0.00376 0.03084 -0.00279
Tl4 -0.00090 0.00514 -0.00174
K1 0.00180 -0.00378 -0.00005
K2 -0.00035 -0.00368 -0.00152
K3 -0.00009 -0.00090 0.00031
K4 0.00294 -0.00399 -0.00027
Rb1 -0.00006 -0.00135 0.00060
Rb2 0.00044 0.00085 0.00124
Rb3 0.00060 0.00026 -0.00278
Rb4 -0.00250 -0.00209 0.00319
P1 -0.01064 -0.02208 -0.00349
P2 0.00086 -0.00238 -0.00124
P3 0.00162 0.01128 -0.01529
P4 0.00133 -0.01141 0.00477
P5 -0.00779 -0.01555 0.01742
P6 -0.00033 0.00659 -0.00127
P7 0.00024 -0.00497 0.01090
P8 -0.00494 0.00811 0.00297
P9 -0.00312 0.01423 -0.00231
P10 0.00062 -0.00311 0.00263
P11 0.00078 -0.00387 -0.00068
P12 -0.00198 -0.00005 -0.00487
O1 0.00405 0.00168 0.00246
O2 -0.00022 -0.00017 0.00435
O3 0.00232 -0.00433 0.00365
O4 0.00065 0.00998 0.00448
O5 0.00167 0.00616 -0.00256
O6 -0.00018 0.00040 0.00049
O7 0.00059 0.00121 0.00020
O8 -0.00005 0.00266 -0.00085
O9 0.00214 0.00735 -0.00200
O10 -0.00059 0.00076 -0.00030
O11 -0.00076 -0.00677 0.00489
O12 -0.00018 0.00180 -0.00145
O13 -0.00189 0.00620 -0.00707
O14 0.00092 -0.00307 -0.00304
O15 -0.00195 0.00232 -0.00332
O16 0.00193 -0.00305 -0.00522
O17 -0.00021 -0.00793 0.00073
O18 -0.00032 -0.00140 0.00059
O19 -0.00050 -0.00497 0.00147
O20 0.00022 -0.00479 0.00118
O21 0.00036 -0.00156 -0.00458
O22 0.00021 -0.00147 0.00041
O23 0.00060 -0.00173 -0.00293
O24 0.00090 -0.00157 -0.00083
O25 0.00115 -0.00445 0.00202
O26 -0.00055 0.00209 0.00078
O27 -0.00099 0.00158 0.00016
O28 0.00167 -0.00261 -0.00017
O29 0.00478 0.00494 0.00017
O30 -0.00043 0.00037 -0.00109
O31 0.00027 0.00236 -0.00231
O32 0.00033 0.00060 0.00140
O33 0.00172 -0.00481 0.00170
O34 0.00019 0.00087 -0.00080
O35 -0.00019 0.00206 -0.00020
O36 0.00003 0.00006 0.00169

Tl3 moved by 0.00150 0.00105 0.01489; energy -94700.693794
Tl1 0.00031 -0.00025 0.00377
Tl2 -0.00033 0.00007 0.00421
Tl3 -0.00217 0.00034 -0.03506
Tl4 0.00320 0.00094 -0.00012
K1 -0.00018 0.00022 -0.00326
K2 0.00033 0.00156 -0.00059
K3 -0.00003 -0.00022 0.00165
K4 0.00015 -0.00001 -0.00289
Rb1 0.00000 -0.00023 0.00114
Rb2 0.00186 -0.00139 0.00437
Rb3 -0.00033 0.00290 0.00411
Rb4 -0.00157 -0.00247 -0.00099
P1 0.00298 0.00777 -0.00159
P2 0.00075 0.00475 0.00469
P3 -0.00445 0.00368 0.02015
P4 -0.00052 -0.00073 0.00098
P5 -0.00255 -0.00192 -0.01303
P6 0.00276 -0.00033 0.01035
P7 0.00119 -0.00775 0.01046
P8 -0.02560 -0.00806 0.00575
P9 0.00559 0.00861 -0.00717
P10 0.00069 -0.00199 0.00546
P11 -0.00067 0.00120 -0.00070
P12 0.00030 0.00486 0.00230
O1 -0.00053 -0.00164 0.00028
O2 0.00132 -0.00451 -0.00496
O3 -0.00284 0.00066 -0.00610
O4 0.00011 -0.00164 -0.00045
O5 0.00011 -0.00033 0.00279
O6 -0.00097 -0.00121 -0.00149
O7 0.00070 -0.00084 -0.00127
O8 0.00018 0.00062 0.00012
O9 -0.00060 -0.00256 0.00281
O10 0.00036 -0.00041 -0.00325
O11 0.00071 0.00168 -0.00199
O12 0.00023 0.00016 -0.00138
O13 0.00215 0.00086 0.00151
O14 0.00007 -0.00043 -0.00334
O15 -0.00252 0.00285 -0.00411
O16 0.00248 0.00590 0.00472
O17 0.00166 -0.00281 0.00558
O18 -0.00181 -0.00062 -0.00257
O19 0.00225 0.00111 -0.00513
O20 0.00745 0.00139 0.00392
O21 -0.00046 -0.00147 0.00717
O22 0.00073 -0.00033 -0.00510
O23 0.00133 0.00042 -0.00025
O24 0.00528 0.00021 -0.00505
O25 0.00394 -0.00134 0.00359
O26 -0.00018 0.00002 -0.00076
O27 0.00016 -0.00067 -0.00055
O28 -0.00155 -0.00376 -0.00059
O29 -0.00133 -0.00073 0.00347
O30 -0.00065 -0.00008 -0.00167
O31 0.00085 0.00285 -0.00202
O32 -0.00015 -0.00120 -0.00043
O33 -0.00068 -0.00291 0.00676
O34 0.00080 0.00015 -0.00293
O35 -0.00022 -0.00011 0.00099
O36 -0.00007 -0.00085 -0.00231

Tl3 moved by -0.00150 -0.00105 -0.01489; energy -94700.693806
Tl1 -0.00006 0.00025 -0.00325
Tl2 0.00033 -0.00016 -0.00369
Tl3 0.00287 0.00026 0.03403
Tl4 -0.00366 -0.00099 0.00013
K1 0.00045 -0.00001 0.00278
K2 -0.00063 -0.00165 0.00045
K3 0.00001 0.00002 -0.00159
K4 0.00012 0.00011 0.00247
Rb1 -0.00001 0.00007 -0.00080
Rb2 -0.00172 0.00143 -0.00407
Rb3 0.00047 -0.00278 -0.00383
Rb4 0.00138 0.00223 0.00095
P1 -0.00327 -0.00633 0.00302
P2 0.00092 -0.00400 -0.00523
P3 0.00495 -0.00204 -0.02114
P4 -0.00081 0.00147 -0.00222
P5 0.00184 0.00229 0.01526
P6 -0.00276 0.00149 -0.01075
P7 -0.00144 0.00771 -0.01295
P8 0.02371 0.00796 -0.00562
P9 -0.00741 -0.00999 0.00867
P10 -0.00079 0.00127 -0.00358
P11 0.00053 -0.00116 -0.00052
P12 -0.00108 -0.00635 -0.00352
O1 0.00044 0.00162 -0.00040
O2 -0.00062 0.00332 0.00638
O3 0.00225 -0.00235 0.00642
O4 0.00051 0.00079 0.00019
O5 -0.00052 0.00049 -0.00283
O6 0.00026 0.00052 0.00170
O7 -0.00014 0.00080 0.00093
O8 0.00041 -0.00051 0.00051
O9 0.00097 0.00243 -0.00322
O10 -0.00103 0.00060 0.00225
O11 -0.00102 -0.00210 0.00202
O12 -0.00035 -0.00065 0.00141
O13 -0.00126 -0.00127 -0.00255
O14 0.00026 0.00035 0.00463
O15 0.00321 -0.00190 0.00423
O16 -0.00166 -0.00636 -0.00490
O17 -0.00135 0.00311 -0.00563
O18 0.00145 0.00045 0.00255
O19 -0.00208 -0.00101 0.00468
O20 -0.00709 -0.00139 -0.00332
O21 0.00049 0.00142 -0.00774
O22 -0.00047 0.00020 0.00480
O23 -0.00165 -0.00067 0.00077
O24 -0.00548 -0.00055 0.00473
O25 -0.00249 0.00218 -0.00377
O26 -0.00019 0.00009 0.00118
O27 -0.00056 0.00111 0.00131
O28 0.00167 0.00464 0.00054
O29 0.00093 0.00062 -0.00292
O30 0.00040 -0.00002 0.00100
O31 -0.00079 -0.00279 0.00190
O32 0.00055 0.00200 0.00082
O33 0.00140 0.00284 -0.00683
O34 -0.00023 0.00018 0.00224
O35 -0.00018 -0.00013 -0.00059
O36 0.00005 0.00082 0.00247

Tl4 moved by 0.01500 -0.00001 0.00000; energy -94700.693781
Tl1 -0.00065 -0.00062 0.00014
Tl2 -0.00032 -0.00084 0.00348
Tl3 0.00743 0.00054 0.00237
Tl4 -0.03677 0.00044 0.00145
K1 0.00020 0.00191 -0.00189
K2 0.00121 -0.00164 -0.00054
K3 0.00030 0.00001 -0.00014
K4 -0.00079 0.00016 0.00033
Rb1 -0.00021 -0.00023 0.00046
Rb2 0.00036 0.00016 0.00014
Rb3 0.00000 0.00012 0.00000
Rb4 0.00165 -0.00349 -0.00017
P1 0.00153 0.00059 0.00046
P2 0.00271 0.00480 0.00152
P3 0.03439 0.01332 0.00953
P4 0.00055 -0.00074 0.00066
P5 -0.00080 -0.00472 0.00970
P6 0.00650 0.00227 -0.01101
P7 -0.00004 0.00942 -0.01202
P8 -0.00179 0.00249 0.00097
P9 -0.00374 0.00078 -0.00934
P10 -0.00211 0.00078 -0.00007
P11 -0.00086 0.00244 -0.00025
P12 -0.00065 -0.00241 -0.00079
O1 -0.00077 0.00057 -0.00026
O2 -0.00263 -0.00508 -0.00227
O3 -0.00958 -0.00108 -0.00246
O4 -0.00008 0.00001 -0.00010
O5 0.00076 0.00206 -0.00147
O6 -0.00184 -0.00113 0.00011
O7 0.00167 -0.00092 -0.00027
O8 -0.00035 0.00011 0.00024
O9 -0.00050 0.00008 0.00002
O10 -0.00007 -0.00074 -0.00139
O11 -0.00781 -0.00283 0.00017
O12 -0.00022 -0.00010 -0.00045
O13 -0.00150 0.00127 -0.00286
O14 -0.00128 -0.00033 0.00313
O15 0.00364 -0.00100 0.00253
O16 0.00118 -0.00158 -0.00291
O17 -0.00115 0.00000 0.00225
O18 0.00194 0.00027 0.00008
O19 -0.00128 -0.00716 0.00012
O20 0.00062 -0.00035 -0.00046
O21 0.00276 -0.00163 -0.00044
O22 -0.00147 0.00011 0.00179
O23 0.00282 0.00005 0.00312
O24 0.00056 -0.00093 -0.00074
O25 0.00323 -0.00110 0.00108
O26 0.00026 -0.00090 -0.00019
O27 0.00034 -0.00074 0.00040
O28 -0.00014 0.00140 0.00198
O29 -0.00085 -0.00066 0.00002
O30 0.00086 0.00022 -0.00039
O31 -0.00107 -0.00247 0.00189
O32 0.00060 0.00085 0.00009
O33 0.00248 -0.00174 0.00228
O34 0.00078 -0.00008 -0.00010
O35 0.00038 -0.00052 0.00046
O36 -0.00034 0.00052 -0.00003

Tl4 moved by -0.01500 0.00001 0.00000; energy -94700.693786
Tl1 0.00090 0.00065 0.00041
Tl2 0.00035 0.00076 -0.00301
Tl3 -0.00685 -0.00011 -0.00306
Tl4 0.03663 -0.00079 -0.00105
K1 0.00012 -0.00174 0.00141
K2 -0.00154 0.00155 0.00038
K3 -0.00032 -0.00021 0.00021
K4 0.00103 -0.00005 -0.00075
Rb1 0.00020 0.00007 -0.00011
Rb2 -0.00026 -0.00009 0.00013
Rb3 0.00015 -0.00004 0.00026
Rb4 -0.00183 0.00330 0.00010
P1 -0.00177 0.00093 0.00100
P2 -0.00103 -0.00417 -0.00209
P3 -0.03440 -0.01182 -0.01061
P4 -0.00186 0.00152 -0.00185
P5 0.00005 0.00506 -0.00736
P6 -0.00671 -0.00104 0.01036
P7 -0.00023 -0.00946 0.00957
P8 0.00027 -0.00254 -0.00083
P9 0.00201 -0.00206 0.01092
P10 0.00205 -0.00148 0.00197
P11 0.00086 -0.00227 -0.00099
P12 -0.00013 0.00088 -0.00040
O1 0.00064 -0.00058 0.00012
O2 0.00333 0.00401 0.00378
O3 0.00924 -0.00065 0.00277
O4 0.00069 -0.00091 -0.00020
O5 -0.00116 -0.00190 0.00141
O6 0.00114 0.00046 0.00011
O7 -0.00117 0.00078 -0.00009
O8 0.00094 -0.00001 0.00037
O9 0.00086 -0.00023 -0.00043
O10 -0.00061 0.00095 0.00041
O11 0.00743 0.00266 0.00004
O12 0.00012 -0.00041 0.00046
O13 0.00242 -0.00169 0.00180
O14 0.00163 0.00024 -0.00182
O15 -0.00294 0.00195 -0.00241
O16 -0.00040 0.00106 0.00267
O17 0.00121 0.00033 -0.00239
O18 -0.00219 -0.00043 -0.00017
O19 0.00099 0.00748 -0.00076
O20 -0.00016 0.00047 0.00042
O21 -0.00255 0.00144 0.00008
O22 0.00178 -0.00025 -0.00206
O23 -0.00279 -0.00021 -0.00244
O24 -0.00081 0.00059 0.00042
O25 -0.00184 0.00197 -0.00137
O26 -0.00065 0.00096 0.00059
O27 -0.00080 0.00120 0.00036
O28 0.00027 -0.00053 -0.00206
O29 0.00042 0.00040 0.00049
O30 -0.00113 -0.00033 -0.00028
O31 0.00115 0.00255 -0.00202
O32 -0.00020 -0.00004 0.00029
O33 -0.00185 0.00171 -0.00231
O34 -0.00021 0.00041 -0.00059
O35 -0.00081 0.00023 -0.00002
O36 0.00034 -0.00054 0.00019

Tl4 moved by 0.00077 0.01498 0.00000; energy -94700.693835
Tl1 -0.00047 -0.00084 0.00444
Tl2 -0.00038 -0.00095 -0.00100
Tl3 0.00056 -0.00493 0.00108
Tl4 -0.00163 -0.02984 0.00246
K1 0.00243 0.00194 -0.00314
K2 -0.00283 0.00404 0.00001
K3 0.00007 0.00109 -0.00042
K4 0.00040 0.00367 0.00125
Rb1 0.00007 0.00077 -0.00007
Rb2 -0.00004 -0.00078 0.00050
Rb3 0.00006 0.00002 0.00006
Rb4 -0.00202 0.00393 -0.00040
P1 -0.00107 0.00485 0.00104
P2 0.00231 -0.00015 0.00323
P3 0.00203 -0.01262 0.00321
P4 -0.00142 0.00321 -0.00193
P5 -0.00085 0.00588 -0.01111
P6 0.00327 -0.00782 -0.00263
P7 0.00660 0.01398 -0.01742
P8 -0.00023 -0.00608 0.00152
P9 -0.00240 -0.01165 0.01619
P10 -0.00184 0.01043 -0.00416
P11 0.00870 0.02142 0.00203
P12 -0.00035 0.00199 0.00061
O1 0.00076 -0.00141 0.00006
O2 -0.00093 0.00214 0.00066
O3 -0.00050 0.00375 -0.00208
O4 0.00067 -0.00264 -0.00088
O5 -0.00046 -0.00246 0.00221
O6 -0.00049 -0.00067 -0.00084
O7 -0.00361 -0.00400 -0.00052
O8 0.00060 -0.00053 0.00084
O9 0.00026 -0.00226 0.00011
O10 -0.00029 -0.00005 -0.00172
O11 -0.00151 0.00421 -0.00166
O12 0.00014 -0.00113 0.00023
O13 0.00291 -0.00214 0.00270
O14 -0.00121 0.00311 0.00557
O15 0.00251 -0.00530 0.00638
O16 -0.00040 0.00258 0.00362
O17 0.00061 0.00539 -0.00152
O18 0.00022 0.00439 -0.00128
O19 0.00049 0.00715 -0.00089
O20 0.00034 0.00142 -0.00074
O21 -0.00143 0.00199 0.00207
O22 -0.00047 0.00147 0.00026
O23 -0.00081 0.00077 0.00485
O24 -0.00055 0.00152 -0.00105
O25 -0.00216 0.00407 -0.00392
O26 -0.00026 -0.00976 -0.00410
O27 -0.00390 -0.00163 -0.00152
O28 0.00069 0.00006 -0.00370
O29 -0.00056 -0.00138 -0.00026
O30 0.00022 -0.00216 0.00083
O31 -0.00157 -0.00544 0.00263
O32 -0.00002 -0.00033 -0.00029
O33 0.00080 0.00704 -0.00438
O34 0.00038 -0.00175 0.00111
O35 -0.00171 -0.00688 0.00199
O36 0.00026 -0.00071 -0.00017

Tl4 moved by -0.00077 -0.01498 0.00000; energy -94700.693837
Tl1 0.00074 0.00091 -0.00397
Tl2 0.00038 0.00081 0.00156
Tl3 0.00002 0.00532 -0.00189
Tl4 0.00092 0.02962 -0.00255
K1 -0.00218 -0.00175 0.00269
K2 0.00259 -0.00414 -0.00018
K3 -0.00009 -0.00130 0.00048
K4 -0.00015 -0.00355 -0.00164
Rb1 -0.00009 -0.00093 0.00041
Rb2 0.00014 0.00086 -0.00022
Rb3 0.00009 0.00004 0.00021
Rb4 0.00180 -0.00418 0.00031
P1 0.00083 -0.00338 0.00043
P2 -0.00067 0.00105 -0.00383
P3 -0.00157 0.01472 -0.00398
P4 0.00012 -0.00245 0.00076
P5 0.00012 -0.00557 0.01361
P6 -0.00340 0.00878 0.00233
P7 -0.00661 -0.01401 0.01479
P8 -0.00126 0.00608 -0.00134
P9 0.00058 0.01027 -0.01457
P10 0.00169 -0.01119 0.00593
P11 -0.00904 -0.02168 -0.00335
P12 -0.00043 -0.00353 -0.00176
O1 -0.00090 0.00142 -0.00023
O2 0.00166 -0.00348 0.00071
O3 -0.00010 -0.00546 0.00238
O4 -0.00006 0.00176 0.00058
O5 0.00005 0.00263 -0.00231
O6 -0.00023 -0.00006 0.00107
O7 0.00421 0.00364 0.00004
O8 -0.00001 0.00063 -0.00024
O9 0.00010 0.00213 -0.00054
O10 -0.00037 0.00021 0.00073
O11 0.00109 -0.00456 0.00192
O12 -0.00026 0.00063 -0.00023
O13 -0.00205 0.00174 -0.00381
O14 0.00150 -0.00306 -0.00419
O15 -0.00182 0.00626 -0.00620
O16 0.00119 -0.00314 -0.00391
O17 -0.00050 -0.00504 0.00140
O18 -0.00051 -0.00454 0.00114
O19 -0.00047 -0.00707 0.00040
O20 0.00009 -0.00133 0.00073
O21 0.00160 -0.00206 -0.00257
O22 0.00079 -0.00158 -0.00061
O23 0.00089 -0.00079 -0.00412
O24 0.00031 -0.00189 0.00072
O25 0.00355 -0.00319 0.00361
O26 -0.00010 0.00995 0.00461
O27 0.00360 0.00205 0.00236
O28 -0.00055 0.00082 0.00361
O29 0.00013 0.00115 0.00077
O30 -0.00045 0.00209 -0.00147
O31 0.00162 0.00554 -0.00274
O32 0.00043 0.00115 0.00065
O33 -0.00022 -0.00688 0.00451
O34 0.00018 0.00210 -0.00176
O35 0.00134 0.00669 -0.00157
O36 -0.00027 0.00071 0.00031

Tl4 moved by 0.00150 0.00105 0.01489; energy -94700.693787
Tl1 0.00009 0.00371 0.00566
Tl2 0.00221 -0.00201 0.00552
Tl3 0.00368 0.00147 -0.00056
Tl4 -0.00267 0.00031 -0.03622
K1 -0.00133 -0.00229 -0.00141
K2 -0.00014 -0.00016 -0.00296
K3 -0.00004 -0.00022 0.00092
K4 0.00060 0.00184 -0.00076
Rb1 0.00006 -0.00016 0.00210
Rb2 -0.00025 0.00021 0.00312
Rb3 0.00008 -0.00009 0.00277
Rb4 -0.00044 0.00004 -0.00332
P1 -0.00023 0.00262 0.00072
P2 0.00148 0.00520 0.00173
P3 0.00649 0.01047 -0.00852
P4 -0.00016 -0.00135 0.00499
P5 0.00107 -0.00906 0.01418
P6 -0.02194 -0.00687 0.00458
P7 -0.00233 -0.00267 -0.01487
P8 0.00151 -0.00116 0.01249
P9 -0.00558 0.00351 0.02374
P10 0.00018 -0.00098 0.00237
P11 0.00307 0.00754 -0.00385
P12 -0.00059 0.00423 0.00579
O1 0.00021 -0.00101 -0.00140
O2 -0.00086 -0.00447 0.00023
O3 0.00237 -0.00265 0.00395
O4 0.00030 -0.00071 -0.00138
O5 0.00073 0.00343 -0.00212
O6 -0.00075 -0.00176 -0.00013
O7 -0.00061 -0.00073 0.00262
O8 0.00007 0.00040 -0.00130
O9 0.00001 -0.00028 0.00074
O10 -0.00051 -0.00085 -0.00229
O11 -0.00130 -0.00282 0.00699
O12 0.00086 -0.00069 -0.00348
O13 -0.00283 0.00255 -0.00519
O14 0.00177 0.00599 0.00536
O15 0.00199 0.00144 0.00205
O16 0.00039 -0.00061 -0.00479
O17 0.00201 0.00049 -0.00456
O18 0.00473 0.00001 0.00312
O19 0.00201 -0.00260 0.00453
O20 -0.00102 -0.00011 -0.00310
O21 0.00225 0.00025 -0.00023
O22 0.00489 0.00027 -0.00362
O23 -0.00067 -0.00176 0.00791
O24 0.00070 -0.00043 -0.00640
O25 -0.00225 0.00209 -0.00726
O26 -0.00046 -0.00160 -0.00003
O27 -0.00084 -0.00146 0.00093
O28 0.00111 -0.00415 -0.00645
O29 -0.00020 -0.00149 -0.00020
O30 -0.00029 0.00037 -0.00038
O31 0.00043 -0.00024 0.00277
O32 -0.00027 -0.00063 -0.00188
O33 0.00104 0.00193 -0.00160
O34 0.00045 0.00070 -0.00152
O35 -0.00081 -0.00270 0.00360
O36 0.00057 -0.00030 -0.00373

Tl4 moved by -0.00150 -0.00105 -0.01489; energy -94700.693788
Tl1 0.00017 -0.00376 -0.00516
Tl2 -0.00225 0.00194 -0.00501
Tl3 -0.00307 -0.00104 -0.00028
Tl4 0.00210 -0.00050 0.03631
K1 0.00162 0.00248 0.00088
K2 -0.00017 0.00010 0.00278
K3 0.00003 0.00002 -0.00084
K4 -0.00034 -0.00171 0.00032
Rb1 -0.00008 0.00001 -0.00175
Rb2 0.00035 -0.00014 -0.00283
Rb3 0.00008 0.00018 -0.00252
Rb4 0.00027 -0.00031 0.00324
P1 -0.00002 -0.00111 0.00069
P2 0.00019 -0.00445 -0.00223
P3 -0.00614 -0.00863 0.00785
P4 -0.00115 0.00210 -0.00618
P5 -0.00179 0.00928 -0.01172
P6 0.02237 0.00806 -0.00487
P7 0.00208 0.00249 0.01262
P8 -0.00294 0.00109 -0.01225
P9 0.00360 -0.00466 -0.02188
P10 -0.00026 0.00026 -0.00044
P11 -0.00318 -0.00745 0.00262
P12 -0.00019 -0.00572 -0.00698
O1 -0.00032 0.00099 0.00127
O2 0.00159 0.00323 0.00114
O3 -0.00301 0.00100 -0.00378
O4 0.00031 -0.00017 0.00109
O5 -0.00112 -0.00323 0.00205
O6 0.00004 0.00107 0.00033
O7 0.00116 0.00055 -0.00300
O8 0.00052 -0.00030 0.00191
O9 0.00035 0.00013 -0.00112
O10 -0.00015 0.00104 0.00127
O11 0.00087 0.00257 -0.00678
O12 -0.00098 0.00020 0.00349
O13 0.00370 -0.00295 0.00410
O14 -0.00149 -0.00611 -0.00414
O15 -0.00133 -0.00047 -0.00199
O16 0.00039 0.00011 0.00453
O17 -0.00188 -0.00015 0.00444
O18 -0.00502 -0.00009 -0.00373
O19 -0.00203 0.00274 -0.00506
O20 0.00143 0.00021 0.00308
O21 -0.00200 -0.00044 -0.00016
O22 -0.00467 -0.00039 0.00329
O23 0.00055 0.00142 -0.00725
O24 -0.00095 0.00008 0.00605
O25 0.00364 -0.00120 0.00692
O26 0.00008 0.00168 0.00043
O27 0.00042 0.00189 -0.00017
O28 -0.00096 0.00498 0.00635
O29 -0.00022 0.00124 0.00074
O30 0.00002 -0.00048 -0.00030
O31 -0.00036 0.00035 -0.00293
O32 0.00068 0.00143 0.00225
O33 -0.00045 -0.00182 0.00174
O34 0.00012 -0.00037 0.00081
O35 0.00040 0.00245 -0.00318
O36 -0.00058 0.00027 0.00389

K1 moved by 0.01500 -0.00001 0.00000; energy -94700.693840
Tl1 0.00041 0.00001 -0.00022
Tl2 -0.00021 -0.00008 0.00043
Tl3 0.00193 -0.00151 -0.00076
Tl4 -0.00018 0.00229 -0.00168
K1 -0.02934 -0.00145 -0.00082
K2 0.00431 0.00037 0.00165
K3 0.00000 -0.00001 -0.00017
K4 0.00116 -0.00216 -0.00011
Rb1 -0.00001 -0.00054 0.00166
Rb2 -0.00040 -0.00028 -0.00014
Rb3 0.00028 0.00017 -0.00005
Rb4 -0.00069 0.00022 0.00035
P1 0.00074 0.00791 -0.00508
P2 0.00034 0.00160 0.00034
P3 0.00044 -0.00243 0.00491
P4 0.00313 0.00224 -0.00969
P5 0.02618 0.00410 0.00920
P6 0.00116 0.00002 0.00046
P7 0.00072 -0.00002 -0.00161
P8 0.00105 0.00377 0.00163
P9 -0.00159 0.00112 0.00154
P10 -0.00039 -0.00138 0.00035
P11 -0.00349 -0.00112 -0.00760
P12 -0.00196 0.00032 -0.00146
O1 0.00233 -0.00146 0.00178
O2 0.00080 -0.00122 -0.00108
O3 -0.00163 0.00012 -0.00114
O4 -0.00043 -0.00090 0.00150
O5 -0.00089 -0.00231 -0.00027
O6 -0.00031 -0.00053 -0.00016
O7 0.00023 0.00005 0.00275
O8 0.00289 0.00048 -0.00018
O9 0.00315 0.00050 0.00093
O10 0.00004 -0.00019 -0.00077
O11 0.00276 -0.00087 0.00179
O12 -0.00097 -0.00006 0.00169
O13 -0.00733 -0.00005 -0.00111
O14 -0.00009 0.00019 0.00071
O15 0.00003 0.00071 0.00010
O16 -0.00268 -0.00312 -0.00232
O17 0.00162 -0.00006 -0.00021
O18 -0.00086 -0.00013 0.00038
O19 0.00115 0.00163 -0.00131
O20 -0.00119 -0.00060 0.00012
O21 -0.00731 -0.00232 -0.00042
O22 -0.00009 0.00004 -0.00029
O23 -0.00080 -0.00038 0.00029
O24 -0.00007 -0.00087 -0.00077
O25 0.00099 -0.00030 -0.00008
O26 -0.00013 0.00095 0.00172
O27 0.00206 -0.00057 0.00077
O28 0.00041 -0.00036 -0.00041
O29 -0.00114 -0.00195 0.00137
O30 0.00020 0.00018 -0.00028
O31 -0.00043 -0.00019 -0.00009
O32 0.00092 0.00058 0.00007
O33 0.00074 -0.00030 -0.00021
O34 0.00011 0.00042 -0.00014
O35 0.00205 0.00003 0.00178
O36 0.00032 -0.00032 0.00034

K1 moved by -0.01500 0.00001 0.00000; energy -94700.693838
Tl1 -0.00015 0.00000 0.00074
Tl2 0.00021 -0.00002 0.00009
Tl3 -0.00133 0.00195 -0.00003
Tl4 -0.00027 -0.00232 0.00162
K1 0.02934 0.00208 0.00012
K2 -0.00461 -0.00046 -0.00188
K3 -0.00002 -0.00019 0.00024
K4 -0.00092 0.00226 -0.00031
Rb1 -0.00002 0.00039 -0.00130
Rb2 0.00051 0.00035 0.00041
Rb3 -0.00013 -0.00009 0.00031
Rb4 0.00051 -0.00046 -0.00043
P1 -0.00096 -0.00646 0.00652
P2 0.00134 -0.00083 -0.00088
P3 -0.00009 0.00420 -0.00570
P4 -0.00432 -0.00153 0.00867
P5 -0.02667 -0.00381 -0.00656
P6 -0.00112 0.00110 -0.00080
P7 -0.00094 -0.00011 -0.00085
P8 -0.00254 -0.00372 -0.00143
P9 -0.00028 -0.00249 0.00011
P10 0.00029 0.00067 0.00153
P11 0.00329 0.00116 0.00639
P12 0.00116 -0.00183 0.00028
O1 -0.00247 0.00144 -0.00194
O2 -0.00009 0.00000 0.00249
O3 0.00103 -0.00179 0.00142
O4 0.00103 0.00003 -0.00180
O5 0.00098 0.00239 0.00035
O6 -0.00041 -0.00016 0.00038
O7 0.00036 -0.00008 -0.00307
O8 -0.00235 -0.00039 0.00080
O9 -0.00301 -0.00092 -0.00133
O10 -0.00071 0.00037 -0.00023
O11 -0.00323 0.00075 -0.00174
O12 0.00084 -0.00044 -0.00171
O13 0.00806 -0.00032 0.00003
O14 0.00041 -0.00025 0.00059
O15 0.00066 0.00024 0.00002
O16 0.00347 0.00252 0.00200
O17 -0.00150 0.00040 0.00006
O18 0.00048 -0.00004 -0.00039
O19 -0.00094 -0.00151 0.00088
O20 0.00162 0.00068 -0.00014
O21 0.00735 0.00225 -0.00018
O22 0.00035 -0.00017 -0.00002
O23 0.00062 -0.00003 0.00040
O24 -0.00017 0.00050 0.00043
O25 0.00044 0.00117 -0.00022
O26 -0.00024 -0.00083 -0.00130
O27 -0.00246 0.00100 0.00000
O28 -0.00026 0.00125 0.00032
O29 0.00070 0.00169 -0.00085
O30 -0.00046 -0.00028 -0.00039
O31 0.00050 0.00028 -0.00003
O32 -0.00051 0.00023 0.00030
O33 -0.00006 0.00025 0.00010
O34 0.00046 -0.00008 -0.00055
O35 -0.00241 -0.00031 -0.00139
O36 -0.00033 0.00030 -0.00018

K1 moved by 0.00077 0.01498 0.00000; energy -94700.693845
Tl1 0.00017 -0.00091 0.00051
Tl2 -0.00004 0.00081 -0.00022
Tl3 -0.00284 0.00417 -0.00027
Tl4 0.00163 0.00185 -0.00284
K1 -0.00295 -0.02857 0.00245
K2 0.00055 -0.00210 0.00108
K3 0.00000 -0.00001 -0.00015
K4 -0.00150 0.00351 -0.00024
Rb1 -0.00046 -0.00064 -0.00097
Rb2 -0.00030 -0.00024 0.00193
Rb3 0.00012 0.00097 -0.00014
Rb4 0.00013 0.00262 0.00096
P1 0.00660 0.01116 -0.00743
P2 0.00160 -0.00384 0.00095
P3 -0.00033 0.00348 -0.00777
P4 0.00289 -0.00475 -0.00363
P5 0.00218 -0.01112 0.00333
P6 0.00027 0.00239 -0.00146
P7 -0.00043 0.00340 -0.00205
P8 0.00031 -0.00068 0.00297
P9 0.00384 0.01365 0.00402
P10 0.00007 0.00164 0.00137
P11 -0.00199 -0.00621 0.00984
P12 -0.00167 0.00731 -0.00508
O1 0.00081 -0.00522 0.00476
O2 -0.00020 0.00155 0.00320
O3 0.00073 -0.00192 0.00213
O4 -0.00055 0.00097 0.00277
O5 0.00037 0.00564 -0.00020
O6 -0.00055 0.00056 -0.00018
O7 0.00100 0.00383 -0.00128
O8 0.00052 0.00353 -0.00050
O9 0.00059 0.00151 0.00153
O10 -0.00045 0.00107 -0.00092
O11 -0.00157 0.00248 -0.00073
O12 -0.00098 0.00074 0.00078
O13 -0.00055 0.00347 -0.00175
O14 0.00031 -0.00152 0.00039
O15 0.00094 -0.00065 0.00048
O16 -0.00121 0.00215 -0.00014
O17 -0.00039 0.00213 0.00134
O18 -0.00042 -0.00041 0.00127
O19 0.00002 -0.00139 0.00134
O20 0.00018 0.00013 -0.00091
O21 -0.00128 0.00342 -0.00175
O22 -0.00012 -0.00046 0.00033
O23 -0.00034 -0.00272 0.00122
O24 -0.00010 -0.00013 -0.00134
O25 -0.00165 -0.00063 -0.00182
O26 0.00024 -0.00033 -0.00227
O27 -0.00179 0.00259 -0.00254
O28 0.00015 -0.00639 -0.00283
O29 -0.00189 -0.00469 0.00137
O30 -0.00027 -0.00069 -0.00058
O31 -0.00031 -0.00149 -0.00025
O32 0.00048 -0.00149 0.00118
O33 -0.00071 -0.00459 0.00093
O34 0.00040 -0.00037 -0.00033
O35 0.00071 0.00287 -0.00335
O36 0.00007 -0.00149 0.00146

K1 moved by -0.00077 -0.01498 0.00000; energy -94700.693844
Tl1 0.00009 0.00091 0.00001
Tl2 0.00004 -0.00091 0.00074
Tl3 0.00336 -0.00374 -0.00053
Tl4 -0.00203 -0.00189 0.00275
K1 0.00361 0.02843 -0.00289
K2 -0.00084 0.00204 -0.00123
K3 -0.00002 -0.00018 0.00022
K4 0.00178 -0.00339 -0.00018
Rb1 0.00044 0.00050 0.00131
Rb2 0.00040 0.00030 -0.00164
Rb3 0.00003 -0.00089 0.00040
Rb4 -0.00033 -0.00287 -0.00106
P1 -0.00701 -0.00970 0.00890
P2 0.00007 0.00460 -0.00149
P3 0.00066 -0.00173 0.00695
P4 -0.00411 0.00561 0.00241
P5 -0.00298 0.01130 -0.00093
P6 -0.00022 -0.00127 0.00112
P7 0.00022 -0.00351 -0.00043
P8 -0.00178 0.00058 -0.00276
P9 -0.00560 -0.01483 -0.00230
P10 -0.00016 -0.00235 0.00050
P11 0.00185 0.00630 -0.01105
P12 0.00092 -0.00883 0.00397
O1 -0.00092 0.00524 -0.00496
O2 0.00091 -0.00276 -0.00178
O3 -0.00133 0.00025 -0.00184
O4 0.00117 -0.00191 -0.00311
O5 -0.00071 -0.00546 0.00014
O6 -0.00016 -0.00125 0.00039
O7 -0.00044 -0.00388 0.00093
O8 0.00003 -0.00344 0.00114
O9 -0.00054 -0.00204 -0.00192
O10 -0.00022 -0.00088 -0.00008
O11 0.00108 -0.00264 0.00080
O12 0.00085 -0.00124 -0.00075
O13 0.00141 -0.00386 0.00067
O14 0.00001 0.00147 0.00091
O15 -0.00025 0.00160 -0.00035
O16 0.00199 -0.00262 -0.00009
O17 0.00055 -0.00116 -0.00123
O18 0.00003 0.00024 -0.00128
O19 0.00018 0.00151 -0.00176
O20 0.00026 -0.00001 0.00088
O21 0.00137 -0.00336 0.00115
O22 0.00038 0.00034 -0.00064
O23 0.00016 0.00229 -0.00052
O24 -0.00015 -0.00021 0.00100
O25 0.00300 0.00152 0.00147
O26 -0.00061 0.00043 0.00270
O27 0.00139 -0.00216 0.00331
O28 -0.00001 0.00725 0.00271
O29 0.00147 0.00442 -0.00084
O30 0.00001 0.00059 -0.00008
O31 0.00038 0.00156 0.00014
O32 -0.00009 0.00229 -0.00082
O33 0.00137 0.00451 -0.00103
O34 0.00017 0.00070 -0.00035
O35 -0.00105 -0.00327 0.00363
O36 -0.00007 0.00146 -0.00133

K1 moved by 0.00150 0.00105 0.01489; energy -94700.693787
Tl1 -0.00008 -0.00006 0.00330
Tl2 0.00003 -0.00018 0.00197
Tl3 0.00000 0.00013 -0.00340
Tl4 -0.00171 -0.00248 -0.00114
K1 -0.00321 0.00061 -0.03610
K2 0.00205 0.00065 -0.00009
K3 -0.00001 -0.00018 0.00171
K4 -0.00002 -0.00002 -0.00226
Rb1 0.00152 -0.00129 0.00360
Rb2 -0.00039 0.00205 0.00338
Rb3 0.00004 -0.00012 0.00080
Rb4 0.00021 0.00108 -0.00051
P1 -0.00190 -0.00135 -0.00738
P2 0.00285 -0.00065 0.00796
P3 0.00182 -0.00560 0.00751
P4 -0.01523 -0.00473 0.00557
P5 0.00413 0.00398 -0.00580
P6 0.00041 -0.00053 0.00288
P7 -0.00018 0.00107 -0.00118
P8 0.00019 0.00496 0.00304
P9 0.00104 0.00474 -0.00099
P10 0.00007 0.00246 0.00451
P11 -0.00533 0.00605 0.01359
P12 -0.00024 -0.00181 0.00085
O1 0.00106 0.00110 0.00089
O2 0.00035 -0.00050 -0.00214
O3 -0.00231 0.00096 -0.00254
O4 0.00189 0.00346 0.00299
O5 0.00061 -0.00012 0.00408
O6 -0.00142 -0.00044 -0.00189
O7 0.00286 0.00059 -0.00458
O8 0.00137 -0.00041 0.00719
O9 0.00060 0.00003 0.00489
O10 0.00011 -0.00011 -0.00435
O11 0.00177 -0.00022 0.00393
O12 0.00327 -0.00033 -0.00329
O13 0.00426 -0.00117 0.00198
O14 0.00013 -0.00012 0.00005
O15 0.00045 -0.00008 -0.00060
O16 -0.00150 -0.00363 -0.00092
O17 0.00041 0.00076 0.00331
O18 -0.00061 -0.00008 -0.00099
O19 0.00109 0.00257 -0.00195
O20 -0.00047 -0.00141 -0.00013
O21 -0.00062 -0.00209 0.00462
O22 0.00050 -0.00005 -0.00191
O23 0.00034 -0.00017 0.00106
O24 -0.00020 -0.00099 -0.00228
O25 0.00016 -0.00087 0.00002
O26 0.00045 -0.00288 -0.00347
O27 -0.00154 0.00079 -0.00515
O28 -0.00008 -0.00051 -0.00031
O29 0.00012 0.00011 0.00190
O30 -0.00049 -0.00084 -0.00147
O31 0.00008 -0.00070 -0.00033
O32 0.00004 0.00093 -0.00009
O33 -0.00049 -0.00179 0.00260
O34 0.00075 -0.00010 -0.00235
O35 0.00098 -0.00110 0.00049
O36 0.00003 0.00062 -0.00107

K1 moved by -0.00150 -0.00105 -0.01489; energy -94700.693795
Tl1 0.00034 0.00008 -0.00279
Tl2 -0.00003 0.00008 -0.00145
Tl3 0.00058 0.00027 0.00261
Tl4 0.00129 0.00244 0.00113
K1 0.00385 -0.00042 0.03528
K2 -0.00237 -0.00073 -0.00006
K3 -0.00001 -0.00003 -0.00164
K4 0.00026 0.00015 0.00184
Rb1 -0.00151 0.00111 -0.00323
Rb2 0.00048 -0.00195 -0.00308
Rb3 0.00011 0.00020 -0.00055
Rb4 -0.00040 -0.00132 0.00044
P1 0.00168 0.00289 0.00873
P2 -0.00121 0.00146 -0.00857
P3 -0.00152 0.00745 -0.00832
P4 0.01378 0.00545 -0.00671
P5 -0.00488 -0.00376 0.00811
P6 -0.00037 0.00166 -0.00321
P7 -0.00003 -0.00120 -0.00125
P8 -0.00167 -0.00497 -0.00288
P9 -0.00287 -0.00606 0.00263
P10 -0.00016 -0.00320 -0.00262
P11 0.00536 -0.00620 -0.01496
P12 -0.00055 0.00029 -0.00205
O1 -0.00117 -0.00112 -0.00101
O2 0.00037 -0.00074 0.00354
O3 0.00172 -0.00264 0.00283
O4 -0.00126 -0.00431 -0.00325
O5 -0.00089 0.00029 -0.00410
O6 0.00072 -0.00026 0.00211
O7 -0.00234 -0.00063 0.00426
O8 -0.00105 0.00032 -0.00580
O9 -0.00025 -0.00020 -0.00526
O10 -0.00078 0.00029 0.00336
O11 -0.00239 0.00024 -0.00403
O12 -0.00338 -0.00016 0.00331
O13 -0.00335 0.00076 -0.00300
O14 0.00019 0.00007 0.00123
O15 0.00022 0.00104 0.00071
O16 0.00225 0.00310 0.00069
O17 -0.00029 -0.00029 -0.00342
O18 0.00023 -0.00009 0.00096
O19 -0.00090 -0.00248 0.00152
O20 0.00090 0.00151 0.00012
O21 0.00071 0.00210 -0.00520
O22 -0.00023 -0.00008 0.00159
O23 -0.00052 -0.00024 -0.00039
O24 -0.00006 0.00064 0.00196
O25 0.00125 0.00175 -0.00032
O26 -0.00083 0.00301 0.00389
O27 0.00114 -0.00035 0.00598
O28 0.00022 0.00138 0.00023
O29 -0.00055 -0.00037 -0.00136
O30 0.00023 0.00075 0.00080
O31 -0.00002 0.00079 0.00020
O32 0.00037 -0.00011 0.00047
O33 0.00117 0.00172 -0.00270
O34 -0.00019 0.00044 0.00166
O35 -0.00132 0.00076 -0.00025
O36 -0.00004 -0.00064 0.00123

K2 moved by 0.01500 -0.00001 0.00000; energy -94700.693814
Tl1 0.00004 -0.00058 0.00247
Tl2 0.00026 0.00012 0.00005
Tl3 -0.00062 0.00045 0.00016
Tl4 0.00117 -0.00279 0.00005
K1 0.00461 0.00056 0.00153
K2 -0.03239 0.00046 -0.00085
K3 -0.00052 -0.00040 -0.00013
K4 0.00034 0.00177 -0.00162
Rb1 0.00023 -0.00003 -0.00001
Rb2 0.00000 0.00014 -0.00003
Rb3 -0.00005 -0.00002 0.00030
Rb4 0.00111 -0.00201 -0.00023
P1 -0.00008 -0.00290 0.00660
P2 0.00489 0.00216 -0.01004
P3 0.00085 0.00823 -0.00578
P4 -0.00124 0.00183 0.00024
P5 -0.00417 -0.00215 -0.00538
P6 -0.00149 0.00168 -0.00094
P7 -0.00052 0.00220 -0.00038
P8 -0.00113 -0.00111 -0.00016
P9 -0.00016 -0.00061 0.00025
P10 0.00176 0.00262 0.00259
P11 0.02658 0.00285 0.00875
P12 0.00047 -0.00150 0.00015
O1 -0.00146 0.00103 -0.00156
O2 -0.00031 -0.00130 0.00217
O3 0.00188 -0.00229 0.00183
O4 0.00086 -0.00116 -0.00223
O5 0.00009 0.00081 0.00306
O6 0.00226 -0.00002 -0.00065
O7 0.00202 -0.00154 -0.00008
O8 0.00038 -0.00020 -0.00004
O9 0.00373 -0.00129 0.00145
O10 -0.00139 0.00021 0.00119
O11 0.00213 -0.00052 0.00090
O12 0.00040 -0.00067 -0.00040
O13 0.00273 -0.00091 -0.00012
O14 0.00048 -0.00098 0.00020
O15 0.00049 -0.00011 -0.00008
O16 0.00041 0.00081 0.00116
O17 -0.00027 -0.00007 -0.00004
O18 0.00049 0.00000 -0.00013
O19 -0.00110 -0.00192 0.00082
O20 0.00061 0.00037 -0.00017
O21 0.00260 0.00008 -0.00033
O22 0.00047 -0.00033 0.00001
O23 0.00035 -0.00052 0.00040
O24 -0.00035 0.00019 -0.00018
O25 0.00047 0.00074 -0.00023
O26 -0.00285 -0.00234 -0.00197
O27 -0.00788 0.00060 -0.00017
O28 -0.00017 0.00078 0.00012
O29 0.00068 0.00152 -0.00083
O30 -0.00145 -0.00048 -0.00037
O31 0.00186 0.00015 -0.00006
O32 -0.00028 0.00041 0.00024
O33 -0.00018 0.00013 0.00039
O34 0.00028 -0.00040 -0.00095
O35 -0.00780 -0.00186 -0.00083
O36 -0.00012 0.00011 -0.00017

K2 moved by -0.01500 0.00001 0.00000; energy -94700.693817
Tl1 0.00023 0.00060 -0.00197
Tl2 -0.00026 -0.00022 0.00046
Tl3 0.00118 -0.00003 -0.00096
Tl4 -0.00159 0.00278 -0.00009
K1 -0.00432 -0.00036 -0.00196
K2 0.03250 -0.00092 0.00100
K3 0.00050 0.00021 0.00021
K4 -0.00008 -0.00166 0.00120
Rb1 -0.00025 -0.00012 0.00035
Rb2 0.00010 -0.00006 0.00031
Rb3 0.00020 0.00010 -0.00005
Rb4 -0.00132 0.00175 0.00015
P1 -0.00017 0.00441 -0.00517
P2 -0.00334 -0.00135 0.00932
P3 -0.00054 -0.00640 0.00500
P4 -0.00009 -0.00106 -0.00143
P5 0.00348 0.00246 0.00775
P6 0.00155 -0.00055 0.00061
P7 0.00038 -0.00226 -0.00208
P8 -0.00035 0.00107 0.00033
P9 -0.00165 -0.00069 0.00142
P10 -0.00185 -0.00342 -0.00073
P11 -0.02700 -0.00279 -0.01025
P12 -0.00125 -0.00001 -0.00133
O1 0.00135 -0.00105 0.00142
O2 0.00104 0.00007 -0.00074
O3 -0.00245 0.00062 -0.00153
O4 -0.00025 0.00028 0.00195
O5 -0.00053 -0.00063 -0.00313
O6 -0.00292 -0.00067 0.00083
O7 -0.00206 0.00160 -0.00047
O8 0.00022 0.00030 0.00064
O9 -0.00327 0.00100 -0.00165
O10 0.00075 -0.00003 -0.00217
O11 -0.00233 0.00048 -0.00069
O12 -0.00051 0.00017 0.00041
O13 -0.00185 0.00051 -0.00096
O14 -0.00017 0.00090 0.00108
O15 0.00015 0.00108 0.00019
O16 0.00036 -0.00133 -0.00141
O17 0.00039 0.00040 -0.00011
O18 -0.00087 -0.00018 0.00011
O19 0.00131 0.00203 -0.00125
O20 -0.00017 -0.00027 0.00015
O21 -0.00255 -0.00005 -0.00022
O22 -0.00021 0.00020 -0.00033
O23 -0.00055 0.00008 0.00029
O24 0.00010 -0.00054 -0.00015
O25 0.00092 0.00014 -0.00009
O26 0.00248 0.00252 0.00247
O27 0.00763 -0.00020 0.00094
O28 0.00031 0.00007 -0.00023
O29 -0.00111 -0.00178 0.00135
O30 0.00120 0.00040 -0.00028
O31 -0.00181 -0.00009 -0.00006
O32 0.00069 0.00040 0.00014
O33 0.00085 -0.00020 -0.00049
O34 0.00028 0.00074 0.00027
O35 0.00741 0.00167 0.00127
O36 0.00012 -0.00013 0.00032

K2 moved by 0.00077 0.01498 0.00000; energy -94700.693839
Tl1 -0.00034 -0.00067 -0.00082
Tl2 0.00007 0.00119 -0.00017
Tl3 0.00049 0.00385 0.00098
Tl4 -0.00175 0.00401 -0.00028
K1 0.00078 -0.00198 0.00064
K2 -0.00126 -0.02917 0.00046
K3 -0.00037 -0.00020 0.00199
K4 0.00182 0.00176 -0.00255
Rb1 0.00001 -0.00061 0.00033
Rb2 0.00007 0.00001 0.00009
Rb3 0.00011 0.00063 0.00000
Rb4 -0.00243 0.00348 -0.00008
P1 -0.00106 0.00460 -0.00765
P2 0.00338 -0.00538 -0.00220
P3 0.00645 0.00947 -0.00820
P4 -0.00013 -0.00359 0.00002
P5 -0.00241 -0.00639 0.01074
P6 -0.00141 0.00852 -0.00394
P7 0.00538 0.01577 0.00112
P8 -0.00087 0.00134 0.00075
P9 -0.00125 0.00173 0.00127
P10 0.00141 -0.00048 0.00377
P11 0.00285 -0.01041 0.00274
P12 -0.00067 0.00125 -0.00189
O1 0.00142 -0.00139 0.00204
O2 -0.00042 0.00145 0.00357
O3 0.00089 -0.00575 0.00449
O4 -0.00016 0.00132 0.00242
O5 0.00035 0.00409 -0.00047
O6 0.00020 0.00302 -0.00096
O7 -0.00004 0.00484 -0.00093
O8 0.00020 0.00093 0.00019
O9 -0.00130 0.00267 -0.00025
O10 -0.00079 0.00107 -0.00031
O11 -0.00006 0.00089 0.00113
O12 -0.00026 0.00074 -0.00026
O13 -0.00105 0.00212 -0.00309
O14 0.00041 -0.00706 -0.00215
O15 -0.00238 -0.00104 -0.00141
O16 0.00086 -0.00021 -0.00214
O17 -0.00018 -0.00075 -0.00043
O18 0.00003 -0.00160 0.00095
O19 -0.00090 -0.00337 0.00146
O20 0.00023 -0.00024 -0.00039
O21 -0.00009 0.00387 -0.00069
O22 0.00008 -0.00143 0.00091
O23 -0.00159 -0.00567 0.00194
O24 0.00011 -0.00058 -0.00035
O25 0.00117 -0.00030 -0.00014
O26 -0.00147 0.00187 -0.00018
O27 -0.00102 0.00379 -0.00125
O28 0.00026 -0.00109 -0.00056
O29 -0.00031 -0.00244 0.00186
O30 -0.00039 -0.00047 -0.00125
O31 -0.00142 0.00116 0.00089
O32 0.00029 -0.00006 0.00071
O33 0.00043 -0.00172 -0.00016
O34 0.00021 0.00000 -0.00139
O35 -0.00224 0.00313 -0.00146
O36 0.00007 -0.00053 0.00052

K2 moved by -0.00077 -0.01498 0.00000; energy -94700.693839
Tl1 0.00061 0.00066 0.00135
Tl2 -0.00007 -0.00129 0.00068
Tl3 0.00009 -0.00343 -0.00175
Tl4 0.00129 -0.00405 0.00024
K1 -0.00050 0.00215 -0.00114
K2 0.00071 0.02946 -0.00076
K3 0.00036 0.00001 -0.00193
K4 -0.00159 -0.00163 0.00215
Rb1 -0.00002 0.00046 0.00002
Rb2 0.00003 0.00006 0.00019
Rb3 0.00004 -0.00055 0.00025
Rb4 0.00228 -0.00373 0.00000
P1 0.00084 -0.00305 0.00911
P2 -0.00180 0.00605 0.00170
P3 -0.00596 -0.00765 0.00737
P4 -0.00118 0.00436 -0.00121
P5 0.00166 0.00663 -0.00836
P6 0.00142 -0.00738 0.00353
P7 -0.00566 -0.01604 -0.00365
P8 -0.00062 -0.00139 -0.00057
P9 -0.00056 -0.00304 0.00041
P10 -0.00152 -0.00018 -0.00192
P11 -0.00296 0.01057 -0.00397
P12 -0.00011 -0.00275 0.00072
O1 -0.00153 0.00136 -0.00218
O2 0.00112 -0.00261 -0.00212
O3 -0.00149 0.00404 -0.00415
O4 0.00077 -0.00222 -0.00272
O5 -0.00075 -0.00390 0.00042
O6 -0.00089 -0.00372 0.00116
O7 0.00055 -0.00488 0.00059
O8 0.00039 -0.00083 0.00041
O9 0.00177 -0.00292 0.00002
O10 0.00015 -0.00088 -0.00071
O11 -0.00008 -0.00083 -0.00091
O12 0.00015 -0.00125 0.00027
O13 0.00193 -0.00251 0.00200
O14 -0.00009 0.00700 0.00346
O15 0.00309 0.00198 0.00156
O16 -0.00008 -0.00030 0.00190
O17 0.00029 0.00109 0.00028
O18 -0.00039 0.00143 -0.00095
O19 0.00109 0.00349 -0.00189
O20 0.00021 0.00035 0.00036
O21 0.00006 -0.00367 0.00033
O22 0.00018 0.00131 -0.00120
O23 0.00143 0.00529 -0.00125
O24 -0.00035 0.00024 0.00001
O25 0.00021 0.00119 -0.00018
O26 0.00111 -0.00181 0.00060
O27 0.00064 -0.00337 0.00202
O28 -0.00012 0.00195 0.00045
O29 -0.00014 0.00217 -0.00135
O30 0.00014 0.00036 0.00060
O31 0.00140 -0.00174 -0.00127
O32 0.00011 0.00086 -0.00034
O33 0.00024 0.00165 0.00006
O34 0.00036 0.00032 0.00071
O35 0.00183 -0.00343 0.00189
O36 -0.00007 0.00051 -0.00037

K2 moved by 0.00150 0.00105 0.01489; energy -94700.693752
Tl1 0.00200 -0.00178 0.00432
Tl2 0.00007 -0.00010 0.00113
Tl3 0.00075 0.00187 -0.00093
Tl4 -0.00064 0.00010 -0.00287
K1 0.00238 0.00105 -0.00029
K2 -0.00442 -0.00140 -0.04063
K3 -0.00027 0.00175 0.00313
K4 -0.00116 -0.00193 -0.00096
Rb1 -0.00018 0.00006 0.00239
Rb2 0.00010 0.00001 0.00193
Rb3 0.00003 -0.00016 0.00141
Rb4 -0.00011 -0.00005 -0.00225
P1 0.00212 -0.00623 0.00968
P2 -0.01340 -0.00467 0.00528
P3 -0.00199 -0.00196 -0.00841
P4 0.00127 -0.00025 0.00815
P5 -0.00517 0.00903 0.01677
P6 0.00056 0.00002 0.00116
P7 0.00212 0.00607 -0.00338
P8 -0.00119 0.00337 0.00446
P9 -0.00078 0.00015 0.00050
P10 0.00070 0.00376 0.00318
P11 0.00488 0.00397 -0.00684
P12 -0.00001 -0.00225 0.00304
O1 -0.00241 0.00201 -0.00321
O2 0.00185 0.00363 0.00384
O3 0.00070 0.00035 0.00111
O4 0.00020 -0.00062 -0.00346
O5 0.00219 -0.00085 -0.00439
O6 -0.00016 -0.00014 0.00692
O7 0.00254 0.00006 0.00359
O8 -0.00059 -0.00018 -0.00188
O9 0.00274 -0.00103 0.00385
O10 0.00262 0.00026 -0.00318
O11 -0.00002 -0.00030 0.00510
O12 0.00058 -0.00073 -0.00425
O13 -0.00114 0.00022 -0.00592
O14 0.00000 -0.00130 0.00023
O15 -0.00031 -0.00096 0.00034
O16 0.00117 -0.00402 -0.00417
O17 0.00003 -0.00049 -0.00024
O18 -0.00070 0.00018 0.00035
O19 0.00082 0.00030 0.00140
O20 -0.00001 -0.00069 -0.00125
O21 0.00019 -0.00089 0.00267
O22 0.00021 0.00030 -0.00102
O23 -0.00066 -0.00246 0.00305
O24 0.00029 -0.00035 -0.00302
O25 0.00085 -0.00009 -0.00091
O26 -0.00158 -0.00273 -0.00037
O27 0.00326 -0.00073 0.00294
O28 0.00001 0.00068 -0.00055
O29 0.00043 0.00249 -0.00136
O30 -0.00050 -0.00142 -0.00085
O31 -0.00014 0.00056 0.00353
O32 -0.00005 0.00076 -0.00094
O33 0.00007 0.00008 0.00081
O34 0.00037 -0.00061 -0.00196
O35 -0.00078 -0.00189 0.00521
O36 0.00026 0.00015 -0.00202

K2 moved by -0.00150 -0.00105 -0.01489; energy -94700.693753
Tl1 -0.00177 0.00182 -0.00382
Tl2 -0.00007 0.00000 -0.00060
Tl3 -0.00018 -0.00145 0.00012
Tl4 0.00022 -0.00017 0.00282
K1 -0.00208 -0.00086 -0.00022
K2 0.00381 0.00126 0.04072
K3 0.00026 -0.00198 -0.00307
K4 0.00140 0.00205 0.00051
Rb1 0.00016 -0.00022 -0.00204
Rb2 0.00001 0.00007 -0.00165
Rb3 0.00012 0.00023 -0.00115
Rb4 -0.00009 -0.00017 0.00217
P1 -0.00231 0.00767 -0.00824
P2 0.01521 0.00547 -0.00587
P3 0.00231 0.00371 0.00770
P4 -0.00255 0.00097 -0.00928
P5 0.00425 -0.00850 -0.01418
P6 -0.00050 0.00111 -0.00147
P7 -0.00232 -0.00617 0.00094
P8 -0.00029 -0.00339 -0.00429
P9 -0.00104 -0.00145 0.00114
P10 -0.00080 -0.00451 -0.00127
P11 -0.00504 -0.00387 0.00570
P12 -0.00076 0.00073 -0.00422
O1 0.00229 -0.00202 0.00307
O2 -0.00116 -0.00488 -0.00245
O3 -0.00130 -0.00203 -0.00084
O4 0.00040 -0.00024 0.00317
O5 -0.00254 0.00103 0.00431
O6 -0.00026 -0.00042 -0.00753
O7 -0.00214 -0.00006 -0.00397
O8 0.00117 0.00028 0.00248
O9 -0.00212 0.00059 -0.00389
O10 -0.00329 -0.00009 0.00217
O11 -0.00036 0.00007 -0.00488
O12 -0.00069 0.00023 0.00425
O13 0.00202 -0.00063 0.00477
O14 0.00031 0.00123 0.00104
O15 0.00097 0.00191 -0.00024
O16 -0.00039 0.00346 0.00392
O17 0.00009 0.00082 0.00011
O18 0.00031 -0.00036 -0.00037
O19 -0.00062 -0.00018 -0.00185
O20 0.00044 0.00078 0.00123
O21 -0.00022 0.00106 -0.00300
O22 0.00006 -0.00043 0.00070
O23 0.00048 0.00204 -0.00236
O24 -0.00053 -0.00001 0.00269
O25 0.00054 0.00096 0.00061
O26 0.00124 0.00285 0.00079
O27 -0.00370 0.00117 -0.00223
O28 0.00013 0.00019 0.00045
O29 -0.00086 -0.00273 0.00189
O30 0.00024 0.00133 0.00018
O31 0.00019 -0.00063 -0.00370
O32 0.00045 0.00005 0.00131
O33 0.00060 -0.00016 -0.00089
O34 0.00020 0.00095 0.00126
O35 0.00035 0.00164 -0.00481
O36 -0.00027 -0.00016 0.00217

K3 moved by 0.01500 -0.00001 0.00000; energy -94700.693833
Tl1 0.00171 -0.00210 -0.00003
Tl2 0.00131 -0.00295 0.00030
Tl3 0.00009 0.00030 -0.00040
Tl4 0.00010 0.00004 -0.00009
K1 0.00015 0.00010 -0.00025
K2 -0.00066 -0.00038 -0.00029
K3 -0.03004 -0.00304 -0.00056
K4 0.00035 0.00006 -0.00046
Rb1 0.00425 0.00011 -0.00111
Rb2 -0.00051 0.00031 -0.00023
Rb3 0.00034 0.00206 0.00187
Rb4 -0.00008 -0.00054 0.00138
P1 -0.00213 0.00179 0.00141
P2 0.00002 0.00918 0.00562
P3 -0.00113 0.00145 0.00036
P4 -0.00621 0.00014 0.00480
P5 0.00069 -0.00001 0.00154
P6 -0.00053 0.00392 0.00008
P7 0.00145 0.00381 -0.00684
P8 0.00011 -0.00031 0.00006
P9 -0.00046 -0.00121 0.00015
P10 0.02616 0.00140 -0.00512
P11 0.00505 -0.00204 -0.00197
P12 0.00172 -0.00234 -0.00535
O1 0.00070 -0.00059 0.00131
O2 0.00100 -0.00187 -0.00058
O3 0.00051 -0.00179 0.00053
O4 0.00139 -0.00131 -0.00194
O5 -0.00051 0.00001 0.00008
O6 0.00243 -0.00052 -0.00037
O7 -0.00066 0.00024 0.00022
O8 0.00297 -0.00051 0.00071
O9 0.00061 -0.00021 -0.00052
O10 -0.00190 -0.00368 -0.00179
O11 0.00006 -0.00018 -0.00027
O12 0.00297 -0.00040 -0.00055
O13 0.00043 0.00013 -0.00199
O14 0.00078 -0.00196 0.00075
O15 -0.00310 0.00053 0.00082
O16 0.00006 -0.00007 0.00000
O17 0.00010 0.00039 0.00012
O18 -0.00054 -0.00034 0.00007
O19 0.00035 0.00012 -0.00062
O20 -0.00009 -0.00004 -0.00012
O21 -0.00010 0.00010 -0.00038
O22 0.00094 -0.00073 -0.00045
O23 -0.00053 -0.00105 0.00125
O24 -0.00077 0.00017 0.00003
O25 0.00034 0.00067 -0.00021
O26 -0.00542 0.00087 0.00300
O27 -0.00270 -0.00001 -0.00116
O28 -0.00027 0.00157 0.00111
O29 0.00015 -0.00030 0.00002
O30 -0.00250 -0.00073 0.00181
O31 0.00224 -0.00018 -0.00006
O32 -0.00093 0.00067 0.00089
O33 0.00015 0.00008 0.00018
O34 -0.00023 0.00114 0.00214
O35 -0.00109 0.00009 0.00065
O36 0.00144 -0.00009 0.00038

K3 moved by -0.01500 0.00001 0.00000; energy -94700.693832
Tl1 -0.00143 0.00213 0.00055
Tl2 -0.00133 0.00281 0.00021
Tl3 0.00048 0.00012 -0.00039
Tl4 -0.00052 -0.00008 0.00005
K1 0.00013 0.00008 -0.00024
K2 0.00037 0.00030 0.00010
K3 0.03029 0.00333 0.00048
K4 -0.00010 0.00006 0.00004
Rb1 -0.00427 -0.00024 0.00141
Rb2 0.00061 -0.00024 0.00051
Rb3 -0.00017 -0.00200 -0.00163
Rb4 -0.00012 0.00030 -0.00146
P1 0.00188 -0.00028 0.00005
P2 0.00147 -0.00834 -0.00615
P3 0.00146 0.00032 -0.00116
P4 0.00491 0.00060 -0.00588
P5 -0.00142 0.00031 0.00088
P6 0.00060 -0.00277 -0.00041
P7 -0.00153 -0.00392 0.00442
P8 -0.00158 0.00028 0.00011
P9 -0.00136 -0.00009 0.00151
P10 -0.02631 -0.00224 0.00712
P11 -0.00522 0.00215 0.00081
P12 -0.00254 0.00083 0.00419
O1 -0.00082 0.00058 -0.00147
O2 -0.00026 0.00066 0.00199
O3 -0.00109 0.00010 -0.00023
O4 -0.00078 0.00042 0.00163
O5 0.00011 0.00017 -0.00015
O6 -0.00309 -0.00016 0.00058
O7 0.00121 -0.00029 -0.00055
O8 -0.00237 0.00062 -0.00013
O9 -0.00025 0.00006 0.00011
O10 0.00128 0.00383 0.00079
O11 -0.00044 -0.00008 0.00050
O12 -0.00314 -0.00002 0.00044
O13 0.00044 -0.00052 0.00087
O14 -0.00050 0.00188 0.00054
O15 0.00374 0.00045 -0.00076
O16 0.00072 -0.00046 -0.00025
O17 0.00002 -0.00006 -0.00027
O18 0.00015 0.00017 -0.00009
O19 -0.00015 -0.00001 0.00019
O20 0.00053 0.00014 0.00010
O21 0.00017 -0.00010 -0.00022
O22 -0.00068 0.00059 0.00013
O23 0.00033 0.00062 -0.00056
O24 0.00052 -0.00052 -0.00036
O25 0.00105 0.00021 -0.00010
O26 0.00508 -0.00082 -0.00265
O27 0.00234 0.00041 0.00194
O28 0.00041 -0.00073 -0.00123
O29 -0.00058 0.00005 0.00050
O30 0.00282 0.00049 -0.00226
O31 -0.00222 0.00023 -0.00001
O32 0.00136 0.00014 -0.00052
O33 0.00052 -0.00015 -0.00028
O34 0.00004 -0.00101 -0.00283
O35 0.00069 -0.00035 -0.00025
O36 -0.00142 0.00002 -0.00028

K3 moved by 0.00077 0.01498 0.00000; energy -94700.693822
Tl1 -0.00217 0.00423 0.00045
Tl2 -0.00242 0.00398 -0.00032
Tl3 0.00023 0.00102 -0.00057
Tl4 -0.00009 0.00117 -0.00023
K1 0.00023 0.00017 -0.00033
K2 -0.00048 -0.00015 0.00183
K3 -0.00477 -0.03141 -0.00188
K4 0.00014 -0.00046 -0.00010
Rb1 0.00063 -0.00219 -0.00057
Rb2 0.00029 0.00262 -0.00091
Rb3 0.00202 0.00209 0.00282
Rb4 -0.00055 -0.00072 -0.00107
P1 0.00174 -0.00205 0.00093
P2 0.01373 0.01362 0.00899
P3 -0.00161 0.00641 0.00160
P4 -0.00141 -0.00329 -0.01053
P5 -0.00183 0.00074 0.00018
P6 0.00252 0.01091 -0.00127
P7 0.00400 -0.00221 -0.01113
P8 -0.00056 0.00208 -0.00077
P9 -0.00163 0.00145 0.00188
P10 0.00065 -0.00748 -0.00279
P11 0.00371 -0.00298 0.00085
P12 -0.00320 0.00117 0.00717
O1 -0.00125 0.00134 -0.00285
O2 -0.00066 -0.00638 -0.00220
O3 0.00143 -0.00407 0.00170
O4 0.00009 0.00324 0.00154
O5 0.00003 0.00030 0.00022
O6 -0.00111 0.00463 0.00158
O7 -0.00009 0.00015 -0.00104
O8 -0.00013 0.00077 0.00330
O9 -0.00008 0.00104 -0.00048
O10 -0.00493 -0.00262 -0.00109
O11 -0.00005 -0.00157 -0.00034
O12 -0.00065 0.00294 0.00085
O13 0.00150 -0.00071 0.00172
O14 -0.00182 -0.00262 0.00267
O15 -0.00039 0.00159 0.00098
O16 0.00054 -0.00129 -0.00016
O17 -0.00007 -0.00088 0.00001
O18 -0.00169 -0.00324 0.00001
O19 0.00003 -0.00216 0.00027
O20 0.00015 -0.00111 0.00024
O21 0.00028 -0.00071 0.00009
O22 -0.00026 -0.00372 0.00006
O23 -0.00049 -0.00048 0.00255
O24 0.00013 -0.00179 0.00030
O25 0.00134 -0.00047 0.00037
O26 0.00044 0.00478 0.00185
O27 -0.00463 0.00129 -0.00289
O28 0.00060 -0.00198 -0.00214
O29 -0.00025 0.00064 -0.00010
O30 -0.00119 0.00271 0.00003
O31 0.00036 0.00371 0.00091
O32 0.00166 0.00056 -0.00157
O33 0.00044 -0.00055 -0.00028
O34 0.00201 0.00400 0.00015
O35 -0.00083 0.00136 -0.00072
O36 0.00039 0.00256 0.00026

K3 moved by -0.00077 -0.01498 0.00000; energy -94700.693829
Tl1 0.00239 -0.00420 0.00007
Tl2 0.00246 -0.00408 0.00085
Tl3 0.00034 -0.00060 -0.00022
Tl4 -0.00034 -0.00121 0.00020
K1 0.00005 0.00001 -0.00016
K2 0.00018 0.00006 -0.00199
K3 0.00470 0.03049 0.00181
K4 0.00011 0.00058 -0.00033
Rb1 -0.00065 0.00201 0.00093
Rb2 -0.00019 -0.00253 0.00117
Rb3 -0.00189 -0.00201 -0.00259
Rb4 0.00036 0.00049 0.00098
P1 -0.00198 0.00356 0.00052
P2 -0.01192 -0.01265 -0.00937
P3 0.00196 -0.00462 -0.00237
P4 0.00008 0.00401 0.00937
P5 0.00108 -0.00046 0.00224
P6 -0.00251 -0.00980 0.00099
P7 -0.00424 0.00223 0.00874
P8 -0.00092 -0.00213 0.00093
P9 -0.00019 -0.00275 -0.00023
P10 -0.00075 0.00674 0.00460
P11 -0.00382 0.00296 -0.00212
P12 0.00243 -0.00267 -0.00835
O1 0.00113 -0.00135 0.00270
O2 0.00138 0.00516 0.00359
O3 -0.00202 0.00238 -0.00141
O4 0.00052 -0.00413 -0.00184
O5 -0.00043 -0.00011 -0.00030
O6 0.00053 -0.00466 -0.00105
O7 0.00065 -0.00017 0.00071
O8 0.00072 -0.00065 -0.00269
O9 0.00044 -0.00118 0.00008
O10 0.00421 0.00281 0.00010
O11 -0.00034 0.00132 0.00056
O12 0.00046 -0.00332 -0.00100
O13 -0.00063 0.00032 -0.00283
O14 0.00210 0.00240 -0.00134
O15 0.00110 -0.00067 -0.00084
O16 0.00025 0.00078 -0.00009
O17 0.00018 0.00120 -0.00015
O18 0.00132 0.00306 -0.00004
O19 0.00016 0.00227 -0.00070
O20 0.00028 0.00121 -0.00025
O21 -0.00021 0.00072 -0.00069
O22 0.00053 0.00361 -0.00038
O23 0.00032 0.00004 -0.00186
O24 -0.00038 0.00144 -0.00062
O25 0.00006 0.00135 -0.00068
O26 -0.00082 -0.00461 -0.00138
O27 0.00419 -0.00083 0.00364
O28 -0.00046 0.00282 0.00203
O29 -0.00018 -0.00089 0.00062
O30 0.00095 -0.00280 -0.00067
O31 -0.00031 -0.00366 -0.00102
O32 -0.00126 0.00025 0.00194
O33 0.00023 0.00048 0.00019
O34 -0.00153 -0.00368 -0.00082
O35 0.00042 -0.00159 0.00115
O36 -0.00029 -0.00274 -0.00034

K3 moved by 0.00150 0.00105 0.01489; energy -94700.693808
Tl1 0.00001 -0.00009 -0.00265
Tl2 -0.00051 -0.00003 -0.00273
Tl3 0.00054 -0.00001 0.00120
Tl4 -0.00035 -0.00037 0.00088
K1 -0.00006 -0.00007 0.00145
K2 -0.00039 0.00189 0.00302
K3 -0.00370 -0.00438 -0.03308
K4 -0.00002 0.00022 0.00182
Rb1 -0.00086 -0.00094 -0.00037
Rb2 -0.00031 -0.00088 -0.00083
Rb3 0.00196 0.00302 0.00064
Rb4 0.00144 -0.00143 0.00326
P1 0.00002 0.00301 0.00889
P2 0.00788 0.00870 -0.00352
P3 0.00034 0.00153 0.00113
P4 0.00289 -0.00581 0.01355
P5 0.00208 -0.00160 0.00462
P6 -0.00093 -0.00442 -0.00462
P7 -0.00872 -0.01268 0.00428
P8 -0.00001 -0.00095 -0.00079
P9 -0.00171 0.00035 0.00437
P10 0.00258 -0.00183 -0.00657
P11 0.00201 0.00157 0.00203
P12 -0.00437 0.00394 0.00773
O1 -0.00041 -0.00008 -0.00319
O2 -0.00057 -0.00236 0.00036
O3 -0.00041 -0.00020 0.00031
O4 0.00048 -0.00210 -0.00542
O5 -0.00068 0.00036 -0.00139
O6 -0.00065 0.00096 0.00435
O7 -0.00046 -0.00132 -0.00011
O8 0.00084 0.00225 -0.00352
O9 0.00020 0.00030 -0.00401
O10 -0.00220 -0.00026 0.00318
O11 -0.00017 -0.00046 -0.00103
O12 0.00017 0.00062 0.00208
O13 -0.00222 0.00168 -0.00423
O14 0.00104 0.00544 0.00365
O15 0.00254 0.00130 0.00227
O16 0.00001 0.00067 -0.00042
O17 -0.00016 -0.00006 -0.00105
O18 0.00113 0.00121 0.00098
O19 -0.00041 0.00019 -0.00005
O20 0.00005 0.00016 -0.00029
O21 -0.00027 0.00091 -0.00229
O22 -0.00035 0.00022 0.00235
O23 0.00122 0.00350 -0.00262
O24 -0.00024 -0.00020 0.00097
O25 0.00069 0.00037 -0.00063
O26 0.00022 0.00012 0.00087
O27 -0.00256 -0.00134 0.00011
O28 0.00071 -0.00274 -0.00309
O29 -0.00080 -0.00137 -0.00177
O30 0.00046 0.00045 0.00382
O31 0.00107 0.00256 0.00307
O32 0.00206 -0.00031 -0.00153
O33 0.00059 0.00025 -0.00216
O34 -0.00106 0.00071 0.00546
O35 -0.00030 -0.00045 -0.00134
O36 0.00064 0.00025 0.00261

K3 moved by -0.00150 -0.00105 -0.01489; energy -94700.693808
Tl1 0.00026 0.00009 0.00317
Tl2 0.00050 -0.00004 0.00326
Tl3 0.00003 0.00042 -0.00200
Tl4 -0.00008 0.00033 -0.00093
K1 0.00034 0.00026 -0.00195
K2 0.00009 -0.00194 -0.00317
K3 0.00382 0.00419 0.03305
K4 0.00027 -0.00010 -0.00224
Rb1 0.00085 0.00079 0.00074
Rb2 0.00042 0.00095 0.00113
Rb3 -0.00183 -0.00297 -0.00037
Rb4 -0.00160 0.00117 -0.00332
P1 -0.00024 -0.00155 -0.00749
P2 -0.00626 -0.00790 0.00286
P3 0.00000 0.00024 -0.00196
P4 -0.00432 0.00678 -0.01485
P5 -0.00284 0.00192 -0.00220
P6 0.00097 0.00557 0.00426
P7 0.00841 0.01245 -0.00670
P8 -0.00148 0.00092 0.00099
P9 -0.00010 -0.00166 -0.00270
P10 -0.00267 0.00109 0.00834
P11 -0.00212 -0.00154 -0.00332
P12 0.00363 -0.00552 -0.00891
O1 0.00027 0.00008 0.00303
O2 0.00129 0.00116 0.00108
O3 -0.00017 -0.00148 0.00000
O4 0.00014 0.00121 0.00518
O5 0.00028 -0.00018 0.00132
O6 -0.00002 -0.00147 -0.00406
O7 0.00101 0.00128 -0.00020
O8 -0.00026 -0.00219 0.00415
O9 0.00016 -0.00044 0.00362
O10 0.00155 0.00047 -0.00416
O11 -0.00022 0.00020 0.00128
O12 -0.00038 -0.00096 -0.00234
O13 0.00311 -0.00209 0.00312
O14 -0.00074 -0.00548 -0.00229
O15 -0.00181 -0.00035 -0.00210
O16 0.00077 -0.00121 0.00016
O17 0.00027 0.00039 0.00090
O18 -0.00151 -0.00138 -0.00099
O19 0.00061 -0.00008 -0.00036
O20 0.00039 -0.00006 0.00026
O21 0.00035 -0.00091 0.00169
O22 0.00060 -0.00035 -0.00266
O23 -0.00139 -0.00390 0.00332
O24 0.00000 -0.00015 -0.00132
O25 0.00070 0.00051 0.00031
O26 -0.00059 0.00002 -0.00039
O27 0.00215 0.00174 0.00069
O28 -0.00057 0.00360 0.00298
O29 0.00038 0.00114 0.00229
O30 -0.00061 -0.00058 -0.00444
O31 -0.00119 -0.00259 -0.00262
O32 -0.00167 0.00113 0.00190
O33 0.00008 -0.00031 0.00207
O34 0.00161 -0.00038 -0.00613
O35 -0.00010 0.00020 0.00178
O36 -0.00049 -0.00053 -0.00277

K4 moved by 0.01500 -0.00001 0.00000; energy -94700.693798
Tl1 -0.00005 -0.00005 0.00056
Tl2 -0.00002 0.00013 -0.00001
Tl3 0.00166 -0.00273 -0.00032
Tl4 -0.00112 0.00030 0.00052
K1 0.00119 -0.00160 -0.00038
K2 0.00005 0.00166 -0.00152
K3 0.00022 -0.00010 -0.00013
K4 -0.03505 0.00013 -0.00120
Rb1 -0.00060 -0.00038 0.00002
Rb2 0.00024 0.00016 0.00009
Rb3 0.00013 -0.00045 0.00176
Rb4 0.00448 0.00030 0.00187
P1 0.02656 0.00437 0.00885
P2 0.00167 -0.00022 0.00037
P3 0.00087 0.00108 -0.00108
P4 0.00136 0.00347 0.00102
P5 -0.00068 0.00248 0.00207
P6 -0.00036 -0.00052 -0.00067
P7 -0.00318 -0.00173 -0.00760
P8 -0.00228 0.00110 -0.00047
P9 -0.00023 0.00652 -0.00426
P10 -0.00065 0.00092 0.00145
P11 0.00020 -0.00304 0.00456
P12 0.00371 0.00142 -0.01025
O1 -0.00718 0.00044 -0.00097
O2 0.00012 -0.00035 0.00089
O3 -0.00044 -0.00061 0.00019
O4 -0.00274 -0.00308 -0.00215
O5 0.00166 0.00025 -0.00001
O6 -0.00080 -0.00038 0.00018
O7 0.00098 0.00149 -0.00131
O8 -0.00113 -0.00031 0.00035
O9 -0.00721 -0.00191 -0.00083
O10 -0.00046 0.00020 -0.00070
O11 -0.00068 -0.00003 0.00063
O12 -0.00009 -0.00088 -0.00068
O13 0.00059 -0.00079 -0.00069
O14 0.00008 0.00102 0.00198
O15 0.00238 -0.00024 0.00063
O16 0.00071 -0.00125 -0.00066
O17 -0.00116 -0.00180 0.00075
O18 0.00020 0.00020 -0.00005
O19 -0.00021 -0.00027 -0.00009
O20 0.00092 0.00015 -0.00023
O21 0.00047 -0.00031 -0.00020
O22 -0.00003 0.00018 0.00000
O23 0.00248 -0.00045 0.00022
O24 0.00022 -0.00046 -0.00009
O25 0.00285 -0.00097 0.00146
O26 0.00025 -0.00063 -0.00164
O27 -0.00145 0.00104 -0.00086
O28 -0.00058 -0.00035 0.00129
O29 0.00374 -0.00281 0.00174
O30 0.00003 -0.00024 -0.00053
O31 0.00006 0.00062 0.00270
O32 0.00281 0.00068 -0.00008
O33 0.00295 0.00015 0.00052
O34 0.00069 -0.00012 -0.00060
O35 0.00284 -0.00150 0.00176
O36 -0.00100 0.00008 0.00181

K4 moved by -0.01500 0.00001 0.00000; energy -94700.693797
Tl1 0.00030 0.00006 -0.00004
Tl2 0.00002 -0.00023 0.00053
Tl3 -0.00110 0.00312 -0.00048
Tl4 0.00070 -0.00034 -0.00056
K1 -0.00089 0.00180 -0.00012
K2 -0.00037 -0.00173 0.00134
K3 -0.00024 -0.00010 0.00021
K4 0.03478 0.00047 0.00041
Rb1 0.00059 0.00021 0.00032
Rb2 -0.00014 -0.00008 0.00020
Rb3 0.00001 0.00053 -0.00149
Rb4 -0.00468 -0.00055 -0.00201
P1 -0.02656 -0.00289 -0.00717
P2 0.00000 0.00098 -0.00092
P3 -0.00053 0.00071 0.00027
P4 -0.00268 -0.00263 -0.00217
P5 -0.00015 -0.00225 0.00034
P6 0.00040 0.00165 0.00032
P7 0.00291 0.00160 0.00519
P8 0.00078 -0.00115 0.00063
P9 -0.00155 -0.00787 0.00591
P10 0.00057 -0.00164 0.00045
P11 -0.00033 0.00307 -0.00578
P12 -0.00439 -0.00298 0.00925
O1 0.00686 -0.00041 0.00086
O2 0.00059 -0.00086 0.00053
O3 -0.00014 -0.00108 0.00011
O4 0.00335 0.00213 0.00178
O5 -0.00204 -0.00004 -0.00006
O6 0.00008 -0.00031 0.00003
O7 -0.00042 -0.00152 0.00097
O8 0.00171 0.00039 0.00025
O9 0.00754 0.00171 0.00041
O10 -0.00021 -0.00002 -0.00030
O11 0.00029 -0.00023 -0.00039
O12 -0.00001 0.00036 0.00067
O13 0.00032 0.00038 -0.00039
O14 0.00025 -0.00108 -0.00070
O15 -0.00171 0.00120 -0.00053
O16 0.00008 0.00074 0.00042
O17 0.00127 0.00212 -0.00088
O18 -0.00058 -0.00037 0.00003
O19 0.00041 0.00038 -0.00033
O20 -0.00048 -0.00005 0.00021
O21 -0.00038 0.00034 -0.00041
O22 0.00030 -0.00031 -0.00031
O23 -0.00264 0.00000 0.00042
O24 -0.00047 0.00011 -0.00024
O25 -0.00148 0.00184 -0.00177
O26 -0.00062 0.00074 0.00206
O27 0.00104 -0.00060 0.00163
O28 0.00070 0.00123 -0.00140
O29 -0.00339 0.00242 -0.00096
O30 -0.00030 0.00015 -0.00013
O31 0.00004 -0.00053 -0.00282
O32 -0.00245 0.00012 0.00047
O33 -0.00247 -0.00047 -0.00060
O34 -0.00012 0.00046 -0.00009
O35 -0.00330 0.00138 -0.00150
O36 0.00097 -0.00009 -0.00169

K4 moved by 0.00077 0.01498 0.00000; energy -94700.693824
Tl1 0.00011 0.00091 -0.00009
Tl2 -0.00002 -0.00012 0.00016
Tl3 -0.00107 0.00419 -0.00059
Tl4 -0.00016 0.00360 0.00152
K1 -0.00203 0.00358 -0.00037
K2 0.00158 0.00165 -0.00246
K3 0.00001 -0.00063 0.00023
K4 -0.00169 -0.03148 0.00153
Rb1 -0.00033 -0.00010 0.00241
Rb2 0.00010 0.00092 -0.00012
Rb3 -0.00039 -0.00062 -0.00089
Rb4 0.00062 -0.00231 0.00092
P1 0.00259 -0.00953 0.00325
P2 0.00047 0.00240 -0.00139
P3 -0.00016 0.00324 0.00015
P4 0.00030 0.00018 0.00217
P5 0.00540 0.01670 0.00378
P6 0.00008 0.00200 0.00051
P7 -0.00165 -0.00627 0.00774
P8 -0.00201 0.00816 -0.00368
P9 0.00501 0.00795 -0.00681
P10 0.00018 -0.00432 0.00166
P11 -0.00095 0.00439 -0.00952
P12 0.00285 -0.00647 -0.00283
O1 -0.00106 0.00372 -0.00163
O2 0.00057 -0.00218 0.00014
O3 0.00015 -0.00157 0.00013
O4 -0.00106 0.00147 -0.00030
O5 -0.00160 0.00224 0.00096
O6 -0.00019 -0.00075 0.00058
O7 -0.00003 -0.00259 0.00157
O8 0.00037 -0.00019 -0.00055
O9 -0.00122 0.00312 -0.00173
O10 -0.00034 -0.00042 -0.00025
O11 -0.00015 -0.00173 -0.00010
O12 0.00006 -0.00040 -0.00107
O13 -0.00236 -0.00185 -0.00200
O14 0.00056 -0.00017 -0.00141
O15 -0.00109 0.00269 -0.00245
O16 0.00057 -0.00740 -0.00313
O17 -0.00080 -0.00323 0.00135
O18 -0.00028 -0.00053 -0.00048
O19 -0.00015 -0.00080 -0.00055
O20 0.00031 -0.00173 0.00095
O21 -0.00152 -0.00580 0.00144
O22 0.00029 -0.00048 -0.00031
O23 -0.00032 0.00367 0.00000
O24 -0.00007 -0.00165 0.00109
O25 0.00199 -0.00451 0.00422
O26 -0.00067 0.00178 0.00304
O27 0.00144 -0.00118 0.00255
O28 -0.00073 0.00242 0.00274
O29 -0.00085 0.00476 -0.00050
O30 -0.00011 0.00086 -0.00055
O31 0.00044 0.00372 -0.00057
O32 0.00055 0.00392 -0.00072
O33 0.00085 0.00148 0.00076
O34 0.00016 0.00116 -0.00072
O35 -0.00178 0.00308 -0.00023
O36 -0.00076 0.00104 0.00043

K4 moved by -0.00077 -0.01498 0.00000; energy -94700.693824
Tl1 0.00015 -0.00090 0.00061
Tl2 0.00002 0.00003 0.00035
Tl3 0.00168 -0.00378 -0.00020
Tl4 -0.00028 -0.00364 -0.00158
K1 0.00227 -0.00338 -0.00013
K2 -0.00186 -0.00173 0.00227
K3 -0.00002 0.00042 -0.00015
K4 0.00225 0.03116 -0.00176
Rb1 0.00031 -0.00007 -0.00205
Rb2 0.00000 -0.00084 0.00041
Rb3 0.00053 0.00071 0.00114
Rb4 -0.00080 0.00209 -0.00099
P1 -0.00287 0.01089 -0.00182
P2 0.00119 -0.00163 0.00084
P3 0.00050 -0.00144 -0.00097
P4 -0.00159 0.00051 -0.00332
P5 -0.00607 -0.01624 -0.00130
P6 -0.00003 -0.00085 -0.00086
P7 0.00144 0.00619 -0.01015
P8 0.00055 -0.00821 0.00392
P9 -0.00698 -0.00929 0.00849
P10 -0.00027 0.00358 0.00022
P11 0.00079 -0.00438 0.00824
P12 -0.00354 0.00506 0.00161
O1 0.00092 -0.00372 0.00149
O2 0.00014 0.00097 0.00128
O3 -0.00073 -0.00012 0.00018
O4 0.00166 -0.00229 0.00002
O5 0.00129 -0.00134 -0.00079
O6 -0.00052 0.00006 -0.00037
O7 0.00060 0.00257 -0.00189
O8 0.00023 0.00031 0.00115
O9 0.00158 -0.00321 0.00132
O10 -0.00033 0.00061 -0.00075
O11 -0.00024 0.00147 0.00034
O12 -0.00017 -0.00009 0.00106
O13 0.00319 0.00146 0.00087
O14 -0.00024 0.00009 0.00268
O15 0.00177 -0.00174 0.00257
O16 0.00021 0.00687 0.00286
O17 0.00092 0.00354 -0.00149
O18 -0.00011 0.00035 0.00047
O19 0.00035 0.00090 0.00014
O20 0.00011 0.00183 -0.00098
O21 0.00157 0.00577 -0.00204
O22 -0.00003 0.00034 0.00000
O23 0.00024 -0.00426 0.00045
O24 -0.00017 0.00129 -0.00145
O25 -0.00059 0.00542 -0.00458
O26 0.00030 -0.00165 -0.00259
O27 -0.00184 0.00163 -0.00178
O28 0.00088 -0.00162 -0.00288
O29 0.00047 -0.00498 0.00102
O30 -0.00015 -0.00095 -0.00011
O31 -0.00037 -0.00364 0.00043
O32 -0.00017 -0.00311 0.00112
O33 -0.00047 -0.00192 -0.00084
O34 0.00041 -0.00083 0.00003
O35 0.00126 -0.00320 0.00046
O36 0.00073 -0.00106 -0.00026

K4 moved by 0.00150 0.00105 0.01489; energy -94700.693752
Tl1 0.00014 -0.00022 0.00214
Tl2 0.00013 -0.00013 0.00257
Tl3 -0.00010 0.00030 -0.00304
Tl4 0.00024 0.00167 -0.00055
K1 0.00020 0.00012 -0.00233
K2 -0.00141 -0.00202 -0.00081
K3 -0.00023 -0.00001 0.00207
K4 -0.00403 -0.00044 -0.04062
Rb1 -0.00029 0.00214 0.00362
Rb2 0.00002 0.00003 0.00085
Rb3 0.00165 -0.00134 0.00354
Rb4 0.00235 0.00082 0.00015
P1 0.00383 0.00470 -0.00591
P2 0.00116 -0.00106 0.00305
P3 -0.00001 0.00136 -0.00089
P4 -0.00033 0.00467 0.00158
P5 0.00151 0.00587 -0.00068
P6 0.00005 0.00382 0.00316
P7 -0.00410 0.00711 0.01315
P8 -0.00030 -0.00069 0.00202
P9 -0.00282 -0.00327 -0.00695
P10 0.00194 -0.00092 0.00901
P11 0.00194 -0.00677 0.00854
P12 -0.01496 -0.00594 0.00536
O1 0.00332 -0.00096 0.00264
O2 0.00037 -0.00030 0.00028
O3 -0.00007 -0.00141 -0.00029
O4 -0.00128 -0.00336 -0.00056
O5 -0.00023 0.00089 0.00334
O6 -0.00063 0.00003 -0.00092
O7 0.00110 0.00273 -0.00236
O8 0.00020 -0.00128 -0.00008
O9 -0.00044 -0.00197 0.00452
O10 0.00000 0.00008 -0.00243
O11 -0.00041 0.00010 0.00089
O12 0.00020 -0.00123 -0.00176
O13 0.00012 -0.00163 -0.00020
O14 0.00086 -0.00352 -0.00306
O15 -0.00123 0.00104 -0.00504
O16 0.00024 -0.00145 -0.00059
O17 0.00067 0.00030 0.00158
O18 -0.00074 -0.00090 -0.00097
O19 0.00029 -0.00035 -0.00074
O20 -0.00022 0.00036 0.00008
O21 -0.00044 -0.00220 0.00221
O22 0.00062 -0.00040 -0.00206
O23 -0.00009 -0.00060 0.00327
O24 -0.00008 0.00016 -0.00153
O25 0.00167 0.00172 0.00063
O26 -0.00031 -0.00018 -0.00311
O27 -0.00254 0.00207 -0.00261
O28 0.00155 0.00457 0.00304
O29 0.00270 -0.00031 0.00487
O30 -0.00121 -0.00048 -0.00242
O31 0.00191 -0.00064 -0.00412
O32 0.00119 0.00026 0.00666
O33 0.00066 0.00006 0.00479
O34 0.00078 -0.00007 -0.00418
O35 0.00198 -0.00133 0.00415
O36 0.00292 0.00036 -0.00297

K4 moved by -0.00150 -0.00105 -0.01489; energy -94700.693758
Tl1 0.00012 0.00024 -0.00162
Tl2 -0.00014 0.00003 -0.00205
Tl3 0.00067 0.00014 0.00225
Tl4 -0.00067 -0.00172 0.00052
K1 0.00010 0.00004 0.00183
K2 0.00111 0.00195 0.00067
K3 0.00022 -0.00019 -0.00201
K4 0.00457 0.00063 0.04006
Rb1 0.00027 -0.00227 -0.00325
Rb2 0.00008 0.00004 -0.00057
Rb3 -0.00148 0.00139 -0.00326
Rb4 -0.00257 -0.00106 -0.00021
P1 -0.00407 -0.00327 0.00725
P2 0.00050 0.00184 -0.00359
P3 0.00036 0.00042 0.00011
P4 -0.00098 -0.00388 -0.00278
P5 -0.00228 -0.00560 0.00308
P6 0.00000 -0.00271 -0.00350
P7 0.00403 -0.00744 -0.01575
P8 -0.00119 0.00065 -0.00187
P9 0.00103 0.00200 0.00853
P10 -0.00207 0.00024 -0.00718
P11 -0.00213 0.00688 -0.00980
P12 0.01404 0.00440 -0.00651
O1 -0.00341 0.00093 -0.00271
O2 0.00034 -0.00092 0.00112
O3 -0.00052 -0.00026 0.00058
O4 0.00186 0.00248 0.00029
O5 -0.00015 -0.00058 -0.00339
O6 -0.00009 -0.00073 0.00113
O7 -0.00054 -0.00278 0.00203
O8 0.00039 0.00137 0.00070
O9 0.00082 0.00183 -0.00491
O10 -0.00067 0.00010 0.00142
O11 0.00002 -0.00036 -0.00067
O12 -0.00032 0.00072 0.00178
O13 0.00077 0.00123 -0.00088
O14 -0.00054 0.00348 0.00434
O15 0.00191 -0.00008 0.00521
O16 0.00054 0.00093 0.00035
O17 -0.00056 0.00002 -0.00171
O18 0.00036 0.00074 0.00095
O19 -0.00010 0.00046 0.00030
O20 0.00066 -0.00025 -0.00010
O21 0.00051 0.00221 -0.00281
O22 -0.00036 0.00028 0.00175
O23 0.00004 0.00000 -0.00288
O24 -0.00017 -0.00050 0.00121
O25 -0.00027 -0.00085 -0.00091
O26 -0.00005 0.00027 0.00354
O27 0.00214 -0.00164 0.00338
O28 -0.00139 -0.00369 -0.00311
O29 -0.00299 0.00004 -0.00432
O30 0.00096 0.00038 0.00176
O31 -0.00189 0.00072 0.00402
O32 -0.00105 0.00039 -0.00553
O33 0.00000 -0.00015 -0.00487
O34 -0.00022 0.00040 0.00350
O35 -0.00262 0.00141 -0.00410
O36 -0.00293 -0.00037 0.00313

Rb1 moved by 0.01500 -0.00001 0.00000; energy -94700.693781
Tl1 -0.00014 0.00236 0.00250
Tl2 -0.00069 0.00039 -0.00029
Tl3 0.00060 0.00024 -0.00043
Tl4 -0.00042 0.00007 0.00006
K1 0.00015 -0.00036 0.00131
K2 0.00009 -0.00003 -0.00028
K3 0.00425 0.00031 -0.00126
K4 -0.00047 -0.00023 -0.00041
Rb1 -0.03706 0.00088 -0.00067
Rb2 0.00145 -0.00226 0.00007
Rb3 0.00123 -0.00221 -0.00012
Rb4 -0.00009 -0.00009 -0.00001
P1 0.00532 -0.00118 -0.00066
P2 0.00316 -0.00144 -0.00576
P3 0.00071 0.00028 -0.00101
P4 0.02616 0.00246 -0.00584
P5 0.00061 0.00390 -0.00482
P6 0.00118 0.00011 -0.00010
P7 0.00084 -0.00021 -0.00063
P8 -0.00133 0.00293 0.00023
P9 -0.00220 -0.00028 0.00153
P10 -0.00657 -0.00112 0.00737
P11 -0.00227 0.00094 0.00004
P12 -0.00111 0.00834 0.00466
O1 -0.00263 -0.00037 -0.00164
O2 0.00005 0.00057 0.00187
O3 -0.00075 -0.00055 0.00004
O4 -0.00517 -0.00016 0.00265
O5 0.00192 0.00024 -0.00113
O6 -0.00168 -0.00004 0.00094
O7 0.00076 -0.00003 -0.00060
O8 0.00239 -0.00285 0.00462
O9 -0.00082 0.00002 0.00019
O10 0.00186 -0.00198 -0.00215
O11 -0.00037 -0.00001 0.00031
O12 0.00004 0.00049 0.00201
O13 -0.00281 -0.00019 0.00017
O14 -0.00020 0.00013 0.00061
O15 0.00058 0.00079 -0.00135
O16 0.00130 -0.00096 -0.00071
O17 0.00027 0.00038 -0.00048
O18 -0.00054 -0.00053 -0.00025
O19 0.00008 0.00027 -0.00001
O20 -0.00001 -0.00033 0.00007
O21 -0.00028 -0.00066 0.00047
O22 -0.00037 0.00015 0.00006
O23 -0.00021 -0.00010 0.00019
O24 0.00069 -0.00064 -0.00036
O25 0.00147 -0.00039 0.00022
O26 0.00105 -0.00105 -0.00168
O27 0.00069 -0.00034 0.00191
O28 0.00070 -0.00079 -0.00116
O29 -0.00127 0.00014 0.00066
O30 0.00310 -0.00064 0.00005
O31 -0.00030 -0.00005 -0.00008
O32 0.00291 0.00087 0.00009
O33 0.00061 -0.00006 -0.00044
O34 0.00439 -0.00140 0.00038
O35 0.00026 -0.00021 -0.00016
O36 -0.00111 -0.00357 -0.00082

Rb1 moved by -0.01500 0.00001 0.00000; energy -94700.693781
Tl1 0.00037 -0.00232 -0.00196
Tl2 0.00070 -0.00048 0.00081
Tl3 -0.00003 0.00018 -0.00037
Tl4 -0.00001 -0.00011 -0.00010
K1 0.00014 0.00054 -0.00182
K2 -0.00039 -0.00004 0.00011
K3 -0.00427 -0.00054 0.00139
K4 0.00071 0.00036 0.00000
Rb1 0.03706 -0.00153 0.00126
Rb2 -0.00134 0.00237 0.00021
Rb3 -0.00111 0.00227 0.00038
Rb4 -0.00010 -0.00015 -0.00008
P1 -0.00554 0.00261 0.00201
P2 -0.00144 0.00221 0.00518
P3 -0.00036 0.00150 0.00020
P4 -0.02741 -0.00159 0.00451
P5 -0.00151 -0.00362 0.00719
P6 -0.00114 0.00102 -0.00024
P7 -0.00108 0.00009 -0.00183
P8 -0.00019 -0.00299 -0.00006
P9 0.00040 -0.00102 0.00014
P10 0.00644 0.00041 -0.00558
P11 0.00213 -0.00091 -0.00131
P12 0.00050 -0.00993 -0.00584
O1 0.00246 0.00040 0.00149
O2 0.00065 -0.00178 -0.00044
O3 0.00016 -0.00113 0.00026
O4 0.00578 -0.00066 -0.00286
O5 -0.00229 -0.00003 0.00102
O6 0.00095 -0.00067 -0.00073
O7 -0.00020 0.00000 0.00027
O8 -0.00254 0.00318 -0.00436
O9 0.00118 -0.00016 -0.00057
O10 -0.00252 0.00223 0.00123
O11 -0.00002 -0.00025 -0.00008
O12 0.00049 -0.00084 -0.00201
O13 0.00371 -0.00023 -0.00120
O14 0.00052 -0.00019 0.00068
O15 0.00010 0.00015 0.00149
O16 -0.00050 0.00046 0.00045
O17 -0.00016 -0.00005 0.00033
O18 0.00017 0.00036 0.00024
O19 0.00011 -0.00016 -0.00042
O20 0.00046 0.00043 -0.00009
O21 0.00037 0.00068 -0.00106
O22 0.00063 -0.00028 -0.00037
O23 0.00003 -0.00032 0.00050
O24 -0.00093 0.00029 0.00002
O25 -0.00009 0.00127 -0.00054
O26 -0.00141 0.00117 0.00213
O27 -0.00109 0.00077 -0.00112
O28 -0.00058 0.00165 0.00106
O29 0.00085 -0.00036 -0.00013
O30 -0.00336 0.00053 -0.00069
O31 0.00037 0.00014 -0.00005
O32 -0.00255 -0.00007 0.00029
O33 0.00005 -0.00002 0.00035
O34 -0.00374 0.00162 -0.00090
O35 -0.00066 -0.00003 0.00059
O36 0.00105 0.00357 0.00097

Rb1 moved by 0.00077 0.01498 0.00000; energy -94700.693745
Tl1 0.00239 0.00272 0.00393
Tl2 0.00005 0.00314 -0.00110
Tl3 0.00048 0.00148 -0.00066
Tl4 -0.00037 0.00084 -0.00015
K1 -0.00032 -0.00048 -0.00128
K2 -0.00009 -0.00057 0.00008
K3 0.00039 -0.00217 -0.00077
K4 -0.00020 0.00005 0.00202
Rb1 -0.00069 -0.04170 0.00012
Rb2 -0.00200 0.00335 0.00001
Rb3 -0.00214 0.00370 0.00014
Rb4 -0.00001 -0.00008 -0.00008
P1 0.00349 -0.00235 0.00274
P2 -0.00197 0.00265 0.00784
P3 -0.00009 0.00322 0.00062
P4 -0.00107 -0.00715 -0.00336
P5 0.00404 -0.00200 -0.00975
P6 0.00083 0.00290 -0.00091
P7 -0.00149 0.00051 -0.00219
P8 0.00153 0.01055 -0.00152
P9 -0.00285 0.00483 0.00270
P10 -0.00132 -0.00360 -0.01031
P11 0.00162 -0.00307 -0.00060
P12 0.01238 0.01290 0.00804
O1 -0.00453 0.00104 -0.00344
O2 0.00071 -0.00311 -0.00116
O3 0.00014 -0.00174 0.00052
O4 0.00133 0.00432 0.00098
O5 0.00020 0.00382 0.00040
O6 0.00067 -0.00010 -0.00165
O7 0.00049 0.00103 -0.00095
O8 -0.00144 0.00325 -0.00005
O9 -0.00036 0.00150 -0.00127
O10 -0.00283 0.00535 0.00334
O11 -0.00016 -0.00070 -0.00008
O12 0.00235 0.00314 0.00000
O13 -0.00056 0.00111 0.00020
O14 0.00015 -0.00119 0.00061
O15 0.00139 -0.00001 0.00220
O16 -0.00009 0.00079 -0.00038
O17 0.00018 -0.00209 0.00031
O18 -0.00046 -0.00185 0.00002
O19 -0.00024 -0.00112 0.00024
O20 -0.00126 -0.00249 0.00031
O21 -0.00040 -0.00034 0.00197
O22 -0.00032 -0.00147 0.00019
O23 0.00014 -0.00089 0.00066
O24 -0.00061 -0.00416 -0.00025
O25 0.00246 -0.00278 0.00148
O26 -0.00046 0.00392 0.00208
O27 -0.00140 0.00145 -0.00229
O28 -0.00073 -0.00498 -0.00296
O29 -0.00055 -0.00014 -0.00067
O30 -0.00069 0.00035 0.00277
O31 0.00027 0.00029 0.00023
O32 -0.00055 0.00742 0.00240
O33 0.00050 -0.00155 -0.00050
O34 -0.00157 0.00396 -0.00075
O35 -0.00044 0.00108 -0.00013
O36 -0.00389 -0.00272 0.00005

Rb1 moved by -0.00077 -0.01498 0.00000; energy -94700.693744
Tl1 -0.00210 -0.00270 -0.00336
Tl2 -0.00005 -0.00325 0.00164
Tl3 0.00009 -0.00106 -0.00014
Tl4 -0.00005 -0.00088 0.00011
K1 0.00061 0.00065 0.00080
K2 -0.00021 0.00049 -0.00024
K3 -0.00040 0.00199 0.00083
K4 0.00045 0.00008 -0.00246
Rb1 0.00073 0.04221 0.00038
Rb2 0.00207 -0.00327 0.00027
Rb3 0.00233 -0.00365 0.00012
Rb4 -0.00018 -0.00015 0.00000
P1 -0.00377 0.00392 -0.00128
P2 0.00363 -0.00189 -0.00838
P3 0.00043 -0.00145 -0.00142
P4 -0.00021 0.00792 0.00226
P5 -0.00476 0.00217 0.01210
P6 -0.00079 -0.00177 0.00059
P7 0.00127 -0.00061 -0.00027
P8 -0.00297 -0.01058 0.00162
P9 0.00103 -0.00614 -0.00106
P10 0.00125 0.00294 0.01219
P11 -0.00176 0.00310 -0.00066
P12 -0.01334 -0.01463 -0.00939
O1 0.00446 -0.00109 0.00333
O2 0.00000 0.00192 0.00258
O3 -0.00073 0.00006 -0.00023
O4 -0.00071 -0.00526 -0.00131
O5 -0.00058 -0.00361 -0.00047
O6 -0.00139 -0.00059 0.00187
O7 0.00007 -0.00105 0.00062
O8 0.00200 -0.00318 0.00063
O9 0.00073 -0.00166 0.00086
O10 0.00200 -0.00498 -0.00401
O11 -0.00023 0.00045 0.00031
O12 -0.00239 -0.00364 0.00000
O13 0.00141 -0.00148 -0.00131
O14 0.00017 0.00113 0.00068
O15 -0.00071 0.00096 -0.00206
O16 0.00098 -0.00099 -0.00003
O17 -0.00006 0.00243 -0.00044
O18 0.00008 0.00168 -0.00004
O19 0.00044 0.00124 -0.00068
O20 0.00168 0.00260 -0.00032
O21 0.00048 0.00037 -0.00257
O22 0.00059 0.00135 -0.00051
O23 -0.00032 0.00047 0.00003
O24 0.00034 0.00378 -0.00007
O25 -0.00107 0.00366 -0.00178
O26 0.00009 -0.00380 -0.00163
O27 0.00100 -0.00101 0.00307
O28 0.00086 0.00584 0.00287
O29 0.00013 -0.00012 0.00120
O30 0.00044 -0.00048 -0.00343
O31 -0.00021 -0.00022 -0.00035
O32 0.00081 -0.00737 -0.00236
O33 0.00017 0.00147 0.00041
O34 0.00223 -0.00372 0.00023
O35 0.00004 -0.00133 0.00056
O36 0.00394 0.00269 0.00008

Rb1 moved by 0.00150 0.00105 0.01489; energy -94700.693709
Tl1 0.00233 0.00382 0.00099
Tl2 -0.00061 -0.00129 -0.00114
Tl3 0.00019 -0.00011 0.00060
Tl4 0.00004 -0.00020 0.00189
K1 0.00156 -0.00119 0.00317
K2 -0.00030 0.00009 0.00213
K3 -0.00082 -0.00089 -0.00054
K4 -0.00010 0.00223 0.00321
Rb1 -0.00462 -0.00308 -0.04648
Rb2 -0.00013 -0.00001 -0.00223
Rb3 0.00001 -0.00002 -0.00222
Rb4 -0.00027 -0.00027 0.00180
P1 0.00160 0.00214 0.00393
P2 -0.00333 0.00532 0.00871
P3 -0.00028 0.00205 0.00353
P4 0.00362 -0.00130 -0.00877
P5 -0.00884 -0.01295 0.00810
P6 0.00101 -0.00007 -0.00007
P7 0.00215 -0.00166 0.00262
P8 -0.00123 -0.00548 -0.00548
P9 -0.00104 -0.00054 0.00210
P10 0.00467 -0.00853 0.01744
P11 0.00025 0.00228 0.00789
P12 0.00598 0.00771 -0.00459
O1 -0.00230 -0.00181 -0.00017
O2 0.00091 -0.00368 -0.00235
O3 -0.00050 -0.00084 -0.00067
O4 0.00055 -0.00061 0.00039
O5 0.00008 0.00179 0.00510
O6 0.00129 -0.00090 -0.00177
O7 -0.00028 -0.00116 -0.00216
O8 0.00311 -0.00078 0.00542
O9 0.00010 -0.00027 -0.00205
O10 -0.00325 0.00475 0.00595
O11 0.00004 0.00009 -0.00212
O12 -0.00182 0.00025 0.00595
O13 0.00233 0.00085 0.00119
O14 -0.00026 0.00052 0.00000
O15 -0.00221 0.00232 -0.00355
O16 0.00065 0.00405 0.00396
O17 -0.00024 0.00072 -0.00034
O18 -0.00037 -0.00056 -0.00078
O19 -0.00028 -0.00031 -0.00118
O20 0.00117 0.00125 0.00126
O21 0.00120 0.00371 -0.00339
O22 0.00011 -0.00023 0.00037
O23 -0.00034 0.00066 -0.00189
O24 -0.00079 0.00025 0.00333
O25 0.00062 0.00109 0.00027
O26 -0.00017 -0.00197 -0.00542
O27 -0.00067 0.00017 -0.00296
O28 -0.00060 -0.00104 -0.00016
O29 -0.00067 -0.00130 -0.00033
O30 0.00082 0.00322 -0.00413
O31 -0.00047 0.00031 -0.00154
O32 -0.00001 0.00303 0.00450
O33 0.00042 -0.00028 -0.00130
O34 0.00209 -0.00115 0.00372
O35 -0.00031 0.00036 -0.00389
O36 -0.00180 -0.00057 0.00410

Rb1 moved by -0.00150 -0.00105 -0.01489; energy -94700.693705
Tl1 -0.00205 -0.00376 -0.00049
Tl2 0.00061 0.00119 0.00164
Tl3 0.00039 0.00052 -0.00138
Tl4 -0.00047 0.00017 -0.00193
K1 -0.00131 0.00139 -0.00369
K2 0.00001 -0.00016 -0.00230
K3 0.00080 0.00069 0.00059
K4 0.00035 -0.00215 -0.00365
Rb1 0.00453 0.00273 0.04678
Rb2 0.00025 0.00006 0.00251
Rb3 0.00013 0.00012 0.00248
Rb4 0.00008 0.00002 -0.00187
P1 -0.00187 -0.00063 -0.00244
P2 0.00495 -0.00448 -0.00924
P3 0.00062 -0.00026 -0.00434
P4 -0.00495 0.00206 0.00770
P5 0.00820 0.01339 -0.00573
P6 -0.00097 0.00119 -0.00029
P7 -0.00236 0.00153 -0.00508
P8 -0.00026 0.00542 0.00567
P9 -0.00077 -0.00076 -0.00041
P10 -0.00464 0.00754 -0.01536
P11 -0.00041 -0.00218 -0.00910
P12 -0.00670 -0.00924 0.00353
O1 0.00219 0.00183 -0.00001
O2 -0.00020 0.00247 0.00377
O3 -0.00009 -0.00084 0.00098
O4 0.00007 -0.00030 -0.00074
O5 -0.00027 -0.00147 -0.00583
O6 -0.00200 0.00020 0.00199
O7 0.00084 0.00111 0.00183
O8 -0.00270 0.00094 -0.00488
O9 0.00026 0.00013 0.00163
O10 0.00233 -0.00417 -0.00654
O11 -0.00042 -0.00035 0.00235
O12 0.00172 -0.00075 -0.00596
O13 -0.00151 -0.00125 -0.00232
O14 0.00058 -0.00057 0.00130
O15 0.00287 -0.00135 0.00368
O16 0.00016 -0.00457 -0.00429
O17 0.00035 -0.00040 0.00019
O18 -0.00001 0.00039 0.00076
O19 0.00047 0.00042 0.00075
O20 -0.00073 -0.00115 -0.00128
O21 -0.00113 -0.00371 0.00279
O22 0.00015 0.00010 -0.00067
O23 0.00016 -0.00107 0.00258
O24 0.00055 -0.00059 -0.00366
O25 0.00077 -0.00021 -0.00059
O26 -0.00021 0.00209 0.00580
O27 0.00028 0.00025 0.00375
O28 0.00072 0.00187 0.00004
O29 0.00025 0.00106 0.00084
O30 -0.00105 -0.00328 0.00348
O31 0.00054 -0.00023 0.00142
O32 0.00037 -0.00241 -0.00418
O33 0.00025 0.00021 0.00119
O34 -0.00138 0.00129 -0.00412
O35 -0.00009 -0.00061 0.00430
O36 0.00178 0.00052 -0.00397

Rb2 moved by 0.01500 -0.00001 0.00000; energy -94700.693770
Tl1 0.00565 0.00012 -0.00146
Tl2 -0.00006 0.00254 0.00258
Tl3 -0.00003 -0.00016 0.00146
Tl4 0.00009 -0.00013 -0.00034
K1 -0.00032 -0.00024 -0.00061
K2 -0.00019 -0.00001 -0.00004
K3 -0.00057 0.00017 -0.00029
K4 0.00031 0.00010 -0.00027
Rb1 0.00138 -0.00220 -0.00001
Rb2 -0.03856 -0.00068 -0.00050
Rb3 0.00127 -0.00213 0.00018
Rb4 -0.00024 -0.00010 0.00005
P1 -0.00146 0.00118 0.00125
P2 -0.00388 -0.00056 0.00550
P3 -0.00178 0.00184 0.00058
P4 -0.00265 0.01011 0.00535
P5 0.00500 -0.00162 0.00026
P6 0.00180 -0.00089 -0.00450
P7 0.00038 -0.00057 -0.00151
P8 0.02434 0.00200 -0.00544
P9 0.00002 0.00280 -0.00485
P10 0.00145 -0.00042 0.00116
P11 0.00134 0.00048 -0.00015
P12 -0.00079 0.00207 -0.00054
O1 0.00073 -0.00085 0.00039
O2 0.00133 -0.00161 -0.00121
O3 0.00039 -0.00138 0.00132
O4 0.00103 -0.00159 -0.00128
O5 -0.00124 0.00028 0.00030
O6 0.00183 -0.00057 0.00020
O7 -0.00025 -0.00051 0.00051
O8 0.00331 -0.00008 -0.00023
O9 0.00047 -0.00012 -0.00047
O10 0.00193 -0.00129 -0.00037
O11 0.00025 -0.00029 -0.00044
O12 -0.00052 -0.00321 -0.00081
O13 -0.00194 -0.00083 -0.00230
O14 -0.00006 0.00090 0.00153
O15 -0.00014 0.00067 -0.00012
O16 -0.00482 0.00030 0.00262
O17 0.00228 0.00034 -0.00086
O18 -0.00116 0.00022 0.00066
O19 0.00053 0.00004 -0.00076
O20 0.00229 -0.00268 0.00352
O21 -0.00085 0.00017 0.00007
O22 0.00182 -0.00200 -0.00136
O23 -0.00035 -0.00004 0.00035
O24 0.00398 0.00177 0.00081
O25 -0.00225 0.00047 0.00068
O26 -0.00069 -0.00016 0.00018
O27 -0.00041 0.00052 -0.00104
O28 0.00081 -0.00081 -0.00020
O29 0.00005 -0.00003 -0.00001
O30 -0.00079 -0.00058 -0.00065
O31 0.00002 0.00022 0.00001
O32 -0.00006 0.00002 0.00027
O33 0.00007 -0.00059 0.00084
O34 -0.00035 0.00027 -0.00016
O35 -0.00042 -0.00023 0.00017
O36 0.00071 -0.00048 -0.00005

Rb2 moved by -0.01500 0.00001 0.00000; energy -94700.693770
Tl1 -0.00542 -0.00014 0.00207
Tl2 0.00004 -0.00261 -0.00204
Tl3 0.00062 0.00058 -0.00227
Tl4 -0.00052 0.00009 0.00030
K1 0.00059 0.00042 0.00013
K2 -0.00010 -0.00006 -0.00013
K3 0.00055 -0.00036 0.00036
K4 -0.00007 0.00002 -0.00016
Rb1 -0.00141 0.00203 0.00036
Rb2 0.03843 0.00023 0.00106
Rb3 -0.00111 0.00223 0.00008
Rb4 0.00005 -0.00013 -0.00013
P1 0.00123 0.00033 0.00021
P2 0.00552 0.00135 -0.00614
P3 0.00212 -0.00007 -0.00141
P4 0.00151 -0.00939 -0.00652
P5 -0.00572 0.00185 0.00208
P6 -0.00170 0.00201 0.00412
P7 -0.00059 0.00045 -0.00095
P8 -0.02575 -0.00193 0.00548
P9 -0.00197 -0.00412 0.00647
P10 -0.00155 -0.00031 0.00072
P11 -0.00151 -0.00045 -0.00110
P12 -0.00002 -0.00360 -0.00064
O1 -0.00085 0.00084 -0.00055
O2 -0.00061 0.00040 0.00264
O3 -0.00099 -0.00030 -0.00101
O4 -0.00044 0.00069 0.00098
O5 0.00085 -0.00008 -0.00037
O6 -0.00256 -0.00013 0.00004
O7 0.00082 0.00048 -0.00085
O8 -0.00276 0.00018 0.00084
O9 -0.00012 -0.00003 0.00007
O10 -0.00252 0.00138 -0.00049
O11 -0.00064 0.00003 0.00068
O12 0.00034 0.00269 0.00081
O13 0.00277 0.00047 0.00120
O14 0.00037 -0.00094 -0.00022
O15 0.00082 0.00028 0.00024
O16 0.00558 -0.00077 -0.00279
O17 -0.00214 0.00002 0.00067
O18 0.00076 -0.00040 -0.00067
O19 -0.00033 0.00008 0.00034
O20 -0.00253 0.00299 -0.00387
O21 0.00091 -0.00016 -0.00063
O22 -0.00155 0.00191 0.00110
O23 0.00017 -0.00037 0.00034
O24 -0.00338 -0.00189 -0.00119
O25 0.00367 0.00039 -0.00094
O26 0.00033 0.00028 0.00026
O27 0.00003 -0.00009 0.00184
O28 -0.00064 0.00169 0.00010
O29 -0.00048 -0.00022 0.00053
O30 0.00053 0.00048 -0.00002
O31 0.00004 -0.00014 -0.00013
O32 0.00048 0.00078 0.00011
O33 0.00062 0.00053 -0.00094
O34 0.00091 0.00007 -0.00053
O35 0.00003 -0.00001 0.00025
O36 -0.00071 0.00046 0.00020

Rb2 moved by 0.00077 0.01498 0.00000; energy -94700.693750
Tl1 0.00088 -0.00302 -0.00081
Tl2 0.00276 0.00288 0.00364
Tl3 -0.00029 -0.00058 -0.00160
Tl4 -0.00007 -0.00085 0.00019
K1 -0.00020 -0.00017 0.00179
K2 -0.00005 -0.00006 -0.00012
K3 0.00023 0.00247 -0.00110
K4 0.00026 0.00094 -0.00030
Rb1 -0.00223 0.00323 0.00012
Rb2 -0.00235 -0.04112 -0.00332
Rb3 -0.00194 0.00341 -0.00029
Rb4 -0.00014 0.00052 -0.00005
P1 -0.00201 0.00621 0.00269
P2 -0.00076 -0.00293 -0.01080
P3 0.00195 -0.00233 -0.00052
P4 0.01254 0.01623 0.01004
P5 0.00378 -0.00297 0.00381
P6 -0.00395 0.00248 0.00811
P7 -0.00067 0.00217 -0.00025
P8 -0.00097 -0.00716 -0.00237
P9 0.00306 -0.00250 -0.00910
P10 0.00068 0.00210 0.00045
P11 -0.00158 0.00071 -0.00106
P12 0.00129 0.00920 -0.00190
O1 0.00170 -0.00318 0.00159
O2 0.00002 0.00346 0.00251
O3 -0.00136 0.00061 -0.00253
O4 -0.00060 -0.00576 -0.00320
O5 -0.00065 0.00032 -0.00097
O6 -0.00074 0.00033 0.00325
O7 0.00052 0.00022 0.00019
O8 -0.00085 0.00558 0.00188
O9 0.00035 -0.00152 -0.00062
O10 -0.00122 0.00355 -0.00007
O11 -0.00048 0.00115 -0.00002
O12 -0.00441 -0.00259 -0.00011
O13 -0.00437 0.00090 -0.00436
O14 0.00085 -0.00222 -0.00136
O15 0.00076 -0.00038 0.00043
O16 0.00108 0.00440 0.00102
O17 0.00073 0.00369 0.00012
O18 0.00142 0.00088 -0.00164
O19 0.00014 0.00118 -0.00093
O20 -0.00173 0.00310 -0.00028
O21 -0.00048 0.00186 -0.00173
O22 -0.00186 0.00590 0.00354
O23 0.00007 -0.00073 0.00022
O24 0.00331 0.00335 -0.00076
O25 -0.00024 0.00174 0.00036
O26 -0.00011 -0.00114 -0.00005
O27 0.00090 -0.00020 0.00243
O28 -0.00099 -0.00033 0.00083
O29 -0.00028 -0.00223 0.00051
O30 -0.00047 -0.00199 -0.00039
O31 -0.00019 -0.00110 -0.00004
O32 -0.00095 -0.00205 0.00039
O33 0.00004 -0.00014 0.00206
O34 0.00015 -0.00131 -0.00005
O35 0.00006 -0.00068 0.00031
O36 -0.00035 -0.00351 0.00022

Rb2 moved by -0.00077 -0.01498 0.00000; energy -94700.693745
Tl1 -0.00062 0.00306 0.00131
Tl2 -0.00272 -0.00297 -0.00308
Tl3 0.00087 0.00099 0.00083
Tl4 -0.00035 0.00081 -0.00023
K1 0.00048 0.00037 -0.00230
K2 -0.00025 -0.00001 -0.00005
K3 -0.00026 -0.00268 0.00119
K4 -0.00001 -0.00082 -0.00013
Rb1 0.00225 -0.00341 0.00023
Rb2 0.00254 0.04183 0.00370
Rb3 0.00206 -0.00333 0.00054
Rb4 -0.00005 -0.00076 -0.00003
P1 0.00176 -0.00472 -0.00127
P2 0.00245 0.00376 0.01025
P3 -0.00161 0.00410 -0.00029
P4 -0.01407 -0.01576 -0.01144
P5 -0.00457 0.00333 -0.00138
P6 0.00398 -0.00135 -0.00842
P7 0.00046 -0.00230 -0.00220
P8 -0.00050 0.00713 0.00262
P9 -0.00485 0.00107 0.01068
P10 -0.00077 -0.00281 0.00145
P11 0.00143 -0.00065 -0.00019
P12 -0.00204 -0.01070 0.00067
O1 -0.00182 0.00317 -0.00173
O2 0.00069 -0.00468 -0.00108
O3 0.00077 -0.00229 0.00282
O4 0.00121 0.00488 0.00293
O5 0.00025 -0.00016 0.00090
O6 0.00003 -0.00104 -0.00304
O7 0.00004 -0.00026 -0.00051
O8 0.00135 -0.00613 -0.00159
O9 0.00001 0.00138 0.00023
O10 0.00064 -0.00346 -0.00079
O11 0.00009 -0.00141 0.00025
O12 0.00434 0.00205 0.00010
O13 0.00530 -0.00133 0.00331
O14 -0.00054 0.00219 0.00266
O15 -0.00009 0.00134 -0.00032
O16 -0.00029 -0.00499 -0.00130
O17 -0.00061 -0.00333 -0.00028
O18 -0.00180 -0.00105 0.00162
O19 0.00006 -0.00106 0.00050
O20 0.00214 -0.00302 0.00023
O21 0.00056 -0.00187 0.00114
O22 0.00196 -0.00576 -0.00349
O23 -0.00025 0.00033 0.00047
O24 -0.00348 -0.00371 0.00042
O25 0.00160 -0.00083 -0.00069
O26 -0.00026 0.00124 0.00048
O27 -0.00130 0.00063 -0.00164
O28 0.00120 0.00143 -0.00102
O29 -0.00014 0.00199 0.00003
O30 0.00021 0.00189 -0.00028
O31 0.00026 0.00119 -0.00008
O32 0.00134 0.00286 0.00000
O33 0.00063 0.00009 -0.00215
O34 0.00042 0.00164 -0.00065
O35 -0.00046 0.00043 0.00012
O36 0.00033 0.00348 -0.00006

Rb2 moved by 0.00150 0.00105 0.01489; energy -94700.693749
Tl1 -0.00112 -0.00063 -0.00025
Tl2 0.00237 0.00363 0.00074
Tl3 0.00236 -0.00109 0.00377
Tl4 -0.00017 0.00027 0.00291
K1 -0.00019 0.00181 0.00298
K2 -0.00031 -0.00008 0.00173
K3 -0.00042 -0.00091 -0.00096
K4 0.00010 -0.00014 0.00052
Rb1 -0.00011 -0.00016 -0.00220
Rb2 -0.00463 -0.00646 -0.04092
Rb3 0.00001 -0.00005 -0.00206
Rb4 -0.00004 -0.00040 0.00129
P1 -0.00024 0.00097 0.00206
P2 0.00558 -0.00696 0.01444
P3 0.00008 0.00396 0.00851
P4 0.00633 0.01035 -0.00421
P5 0.00206 0.00106 0.00468
P6 -0.00453 0.00505 0.00798
P7 -0.00079 0.00021 0.00267
P8 0.00306 -0.00160 -0.00737
P9 -0.00847 -0.01195 0.00660
P10 0.00138 -0.00128 0.00086
P11 0.00227 -0.00139 0.00278
P12 -0.00103 -0.00523 -0.00506
O1 -0.00008 0.00051 0.00027
O2 0.00026 -0.00270 -0.00519
O3 -0.00042 -0.00102 -0.00300
O4 -0.00044 -0.00187 -0.00025
O5 -0.00084 -0.00090 -0.00063
O6 0.00038 0.00191 -0.00357
O7 -0.00024 -0.00006 -0.00158
O8 -0.00026 0.00232 0.00457
O9 0.00018 -0.00021 -0.00135
O10 0.00076 -0.00058 0.00233
O11 0.00003 -0.00005 -0.00410
O12 -0.00208 -0.00064 0.00430
O13 -0.00233 -0.00194 -0.00116
O14 0.00081 -0.00259 -0.00210
O15 -0.00006 0.00074 -0.00087
O16 0.00054 -0.00024 0.00035
O17 -0.00084 0.00160 0.00461
O18 0.00175 -0.00024 -0.00216
O19 -0.00070 -0.00113 -0.00227
O20 0.00338 -0.00077 0.00417
O21 -0.00040 0.00014 -0.00226
O22 -0.00183 0.00454 0.00530
O23 -0.00015 0.00072 -0.00211
O24 -0.00124 0.00014 0.00539
O25 0.00235 0.00111 0.00167
O26 -0.00064 0.00070 -0.00045
O27 -0.00273 0.00186 -0.00292
O28 0.00061 0.00472 0.00303
O29 -0.00037 0.00023 0.00006
O30 -0.00073 -0.00037 -0.00067
O31 0.00006 0.00010 -0.00111
O32 0.00107 0.00136 0.00142
O33 0.00161 0.00269 -0.00285
O34 -0.00006 0.00007 0.00039
O35 -0.00047 0.00061 -0.00177
O36 -0.00040 0.00022 0.00297

Rb2 moved by -0.00150 -0.00105 -0.01489; energy -94700.693744
Tl1 0.00137 0.00064 0.00073
Tl2 -0.00234 -0.00369 -0.00024
Tl3 -0.00183 0.00153 -0.00459
Tl4 -0.00026 -0.00031 -0.00295
K1 0.00048 -0.00166 -0.00350
K2 0.00001 0.00000 -0.00189
K3 0.00040 0.00071 0.00102
K4 0.00015 0.00026 -0.00093
Rb1 0.00008 0.00003 0.00255
Rb2 0.00468 0.00635 0.04132
Rb3 0.00015 0.00011 0.00231
Rb4 -0.00015 0.00016 -0.00137
P1 0.00000 0.00054 -0.00058
P2 -0.00379 0.00749 -0.01484
P3 0.00024 -0.00213 -0.00926
P4 -0.00760 -0.00963 0.00315
P5 -0.00283 -0.00076 -0.00223
P6 0.00453 -0.00386 -0.00833
P7 0.00058 -0.00033 -0.00514
P8 -0.00456 0.00157 0.00766
P9 0.00676 0.01077 -0.00498
P10 -0.00147 0.00056 0.00100
P11 -0.00240 0.00143 -0.00404
P12 0.00025 0.00371 0.00389
O1 -0.00005 -0.00052 -0.00042
O2 0.00044 0.00149 0.00656
O3 -0.00015 -0.00068 0.00330
O4 0.00104 0.00096 -0.00007
O5 0.00044 0.00108 0.00055
O6 -0.00107 -0.00257 0.00378
O7 0.00079 0.00002 0.00126
O8 0.00082 -0.00242 -0.00404
O9 0.00018 0.00007 0.00094
O10 -0.00132 0.00061 -0.00309
O11 -0.00041 -0.00021 0.00432
O12 0.00196 0.00012 -0.00431
O13 0.00322 0.00157 0.00004
O14 -0.00049 0.00254 0.00340
O15 0.00074 0.00021 0.00100
O16 0.00024 -0.00031 -0.00065
O17 0.00117 -0.00112 -0.00538
O18 -0.00212 0.00006 0.00215
O19 0.00089 0.00122 0.00184
O20 -0.00312 0.00093 -0.00425
O21 0.00048 -0.00013 0.00165
O22 0.00191 -0.00429 -0.00527
O23 -0.00003 -0.00114 0.00281
O24 0.00098 -0.00050 -0.00574
O25 -0.00101 -0.00023 -0.00203
O26 0.00027 -0.00058 0.00090
O27 0.00232 -0.00141 0.00371
O28 -0.00046 -0.00386 -0.00320
O29 -0.00006 -0.00049 0.00045
O30 0.00047 0.00027 0.00001
O31 0.00001 -0.00002 0.00099
O32 -0.00067 -0.00055 -0.00106
O33 -0.00095 -0.00276 0.00275
O34 0.00062 0.00026 -0.00107
O35 0.00006 -0.00085 0.00220
O36 0.00040 -0.00024 -0.00282

Rb3 moved by 0.01500 -0.00001 0.00000; energy -94700.693775
Tl1 -0.00047 0.00029 -0.00018
Tl2 0.00549 0.00008 -0.00119
Tl3 -0.00036 -0.00028 -0.00069
Tl4 -0.00029 -0.00003 -0.00002
K1 0.00034 0.00012 -0.00031
K2 -0.00027 0.00000 -0.00012
K3 0.00023 0.00185 0.00179
K4 0.00019 -0.00040 0.00139
Rb1 0.00117 -0.00236 0.00016
Rb2 0.00123 -0.00203 0.00010
Rb3 -0.03793 -0.00097 -0.00106
Rb4 0.00011 -0.00017 -0.00028
P1 0.00074 0.00398 -0.00505
P2 0.00150 0.00015 -0.00016
P3 0.00151 0.00115 -0.00010
P4 -0.00094 0.00352 -0.00052
P5 -0.00179 0.00042 0.00174
P6 -0.00454 -0.00029 0.00523
P7 -0.00200 0.00095 -0.00060
P8 -0.00190 0.00872 0.00451
P9 0.00478 -0.00280 -0.00081
P10 0.00175 -0.00182 -0.00349
P11 0.00029 -0.00041 -0.00116
P12 0.02669 0.00154 -0.00604
O1 -0.00317 0.00000 0.00076
O2 0.00002 -0.00058 0.00078
O3 -0.00045 -0.00043 -0.00125
O4 0.00097 -0.00148 -0.00032
O5 0.00016 0.00034 -0.00036
O6 -0.00052 -0.00045 0.00001
O7 0.00026 0.00017 -0.00001
O8 -0.00007 -0.00041 0.00036
O9 -0.00009 -0.00059 0.00061
O10 -0.00072 0.00028 -0.00039
O11 -0.00043 -0.00019 0.00015
O12 0.00064 -0.00090 -0.00024
O13 0.00125 -0.00104 -0.00009
O14 0.00116 -0.00094 -0.00114
O15 0.00102 -0.00003 0.00130
O16 0.00107 -0.00124 -0.00106
O17 -0.00095 0.00043 0.00038
O18 0.00182 -0.00026 0.00008
O19 -0.00040 -0.00037 0.00038
O20 0.00272 0.00041 -0.00018
O21 0.00040 0.00013 -0.00058
O22 0.00219 -0.00120 0.00005
O23 0.00033 -0.00036 0.00004
O24 -0.00097 -0.00305 -0.00060
O25 -0.00188 -0.00020 -0.00163
O26 -0.00041 0.00093 0.00115
O27 -0.00050 0.00039 0.00037
O28 -0.00562 0.00107 0.00292
O29 0.00193 0.00023 -0.00036
O30 -0.00101 0.00020 0.00024
O31 0.00038 -0.00016 -0.00025
O32 0.00218 -0.00266 0.00431
O33 -0.00064 0.00010 0.00049
O34 0.00190 -0.00171 -0.00149
O35 -0.00035 -0.00005 0.00036
O36 0.00224 0.00243 0.00204

Rb3 moved by -0.01500 0.00001 0.00000; energy -94700.693774
Tl1 0.00074 -0.00028 0.00070
Tl2 -0.00551 -0.00021 0.00179
Tl3 0.00092 0.00071 -0.00008
Tl4 -0.00014 -0.00001 -0.00003
K1 -0.00006 0.00006 -0.00019
K2 -0.00002 -0.00008 -0.00005
K3 -0.00027 -0.00204 -0.00170
K4 0.00007 0.00052 -0.00182
Rb1 -0.00117 0.00223 0.00019
Rb2 -0.00115 0.00209 0.00019
Rb3 0.03796 0.00044 0.00157
Rb4 -0.00030 -0.00006 0.00020
P1 -0.00112 -0.00249 0.00645
P2 0.00016 0.00062 -0.00039
P3 -0.00119 0.00062 -0.00070
P4 -0.00040 -0.00277 -0.00066
P5 0.00105 -0.00011 0.00068
P6 0.00456 0.00144 -0.00565
P7 0.00178 -0.00108 -0.00187
P8 0.00059 -0.00881 -0.00432
P9 -0.00656 0.00142 0.00238
P10 -0.00178 0.00109 0.00533
P11 -0.00042 0.00045 -0.00010
P12 -0.02739 -0.00292 0.00472
O1 0.00308 -0.00004 -0.00084
O2 0.00070 -0.00064 0.00063
O3 -0.00013 -0.00126 0.00157
O4 -0.00033 0.00061 0.00002
O5 -0.00057 -0.00016 0.00029
O6 -0.00019 -0.00024 0.00020
O7 0.00030 -0.00020 -0.00032
O8 0.00067 0.00050 0.00025
O9 0.00047 0.00046 -0.00101
O10 0.00005 -0.00009 -0.00062
O11 0.00004 -0.00007 0.00007
O12 -0.00075 0.00041 0.00025
O13 -0.00038 0.00064 -0.00101
O14 -0.00083 0.00089 0.00244
O15 -0.00035 0.00099 -0.00117
O16 -0.00031 0.00070 0.00080
O17 0.00106 -0.00008 -0.00052
O18 -0.00221 0.00008 -0.00008
O19 0.00060 0.00049 -0.00082
O20 -0.00232 -0.00030 0.00016
O21 -0.00033 -0.00013 -0.00002
O22 -0.00184 0.00099 -0.00022
O23 -0.00051 -0.00005 0.00065
O24 0.00067 0.00271 0.00027
O25 0.00322 0.00113 0.00131
O26 0.00003 -0.00080 -0.00070
O27 0.00010 0.00005 0.00041
O28 0.00575 -0.00014 -0.00295
O29 -0.00233 -0.00045 0.00084
O30 0.00072 -0.00031 -0.00090
O31 -0.00031 0.00024 0.00013
O32 -0.00252 0.00371 -0.00427
O33 0.00131 -0.00016 -0.00055
O34 -0.00133 0.00208 0.00085
O35 -0.00006 -0.00020 0.00007
O36 -0.00149 -0.00221 -0.00190

Rb3 moved by 0.00077 0.01498 0.00000; energy -94700.693748
Tl1 0.00016 0.00282 -0.00104
Tl2 0.00055 -0.00302 -0.00046
Tl3 -0.00016 -0.00003 0.00249
Tl4 -0.00014 -0.00003 -0.00017
K1 0.00028 0.00101 -0.00049
K2 -0.00021 0.00056 -0.00032
K3 0.00204 0.00194 0.00281
K4 -0.00036 -0.00061 -0.00140
Rb1 -0.00220 0.00360 0.00006
Rb2 -0.00205 0.00340 0.00004
Rb3 -0.00256 -0.04127 -0.00309
Rb4 -0.00008 -0.00078 -0.00002
P1 0.00385 -0.00093 -0.00972
P2 0.00085 0.00237 -0.00078
P3 -0.00101 0.00149 -0.00053
P4 0.00141 0.01068 -0.00182
P5 -0.00236 0.00572 0.00242
P6 -0.00056 -0.00272 -0.00875
P7 0.00174 -0.00274 -0.00029
P8 0.01104 0.01428 0.00817
P9 0.00286 -0.00365 0.00241
P10 -0.00442 0.00209 0.01006
P11 -0.00044 0.00248 0.00022
P12 -0.00045 -0.00837 -0.00361
O1 -0.00104 0.00128 0.00070
O2 0.00053 -0.00159 0.00046
O3 0.00041 -0.00118 0.00171
O4 -0.00071 -0.00086 0.00054
O5 -0.00016 -0.00230 0.00047
O6 -0.00026 -0.00136 0.00019
O7 -0.00010 -0.00127 0.00021
O8 -0.00095 -0.00242 0.00047
O9 -0.00015 -0.00036 0.00205
O10 -0.00047 -0.00120 -0.00043
O11 0.00009 -0.00080 0.00002
O12 -0.00040 -0.00421 -0.00011
O13 0.00224 -0.00343 0.00118
O14 -0.00027 0.00342 0.00193
O15 -0.00063 0.00177 -0.00298
O16 -0.00028 -0.00540 -0.00281
O17 -0.00045 0.00031 -0.00076
O18 -0.00086 0.00024 0.00254
O19 0.00036 0.00018 -0.00015
O20 0.00004 0.00809 0.00169
O21 0.00021 -0.00158 -0.00025
O22 -0.00082 0.00302 -0.00002
O23 -0.00048 0.00113 -0.00025
O24 -0.00390 -0.00285 0.00031
O25 -0.00376 0.00126 -0.00323
O26 0.00030 -0.00252 -0.00182
O27 0.00036 -0.00062 0.00075
O28 0.00098 0.00554 0.00133
O29 0.00029 0.00356 0.00076
O30 0.00189 0.00060 -0.00199
O31 -0.00003 0.00083 -0.00057
O32 -0.00191 0.00372 -0.00012
O33 -0.00019 0.00148 -0.00092
O34 -0.00056 0.00581 0.00263
O35 -0.00016 -0.00072 0.00024
O36 0.00307 0.00409 0.00005

Rb3 moved by -0.00077 -0.01498 0.00000; energy -94700.693744
Tl1 0.00010 -0.00281 0.00159
Tl2 -0.00054 0.00295 0.00097
Tl3 0.00074 0.00047 -0.00331
Tl4 -0.00029 0.00000 0.00012
K1 0.00000 -0.00084 0.00000
K2 -0.00008 -0.00064 0.00015
K3 -0.00204 -0.00215 -0.00272
K4 0.00061 0.00072 0.00099
Rb1 0.00215 -0.00375 0.00028
Rb2 0.00219 -0.00335 0.00025
Rb3 0.00277 0.04205 0.00350
Rb4 -0.00011 0.00054 -0.00006
P1 -0.00407 0.00231 0.01108
P2 0.00082 -0.00159 0.00026
P3 0.00135 0.00032 -0.00028
P4 -0.00269 -0.00991 0.00057
P5 0.00160 -0.00543 -0.00002
P6 0.00063 0.00389 0.00839
P7 -0.00195 0.00260 -0.00218
P8 -0.01270 -0.01456 -0.00817
P9 -0.00471 0.00242 -0.00073
P10 0.00431 -0.00282 -0.00816
P11 0.00030 -0.00245 -0.00146
P12 -0.00030 0.00686 0.00250
O1 0.00089 -0.00127 -0.00087
O2 0.00018 0.00036 0.00095
O3 -0.00099 -0.00051 -0.00139
O4 0.00141 0.00024 -0.00094
O5 -0.00023 0.00248 -0.00053
O6 -0.00045 0.00066 0.00002
O7 0.00066 0.00124 -0.00054
O8 0.00153 0.00252 0.00015
O9 0.00051 0.00025 -0.00245
O10 -0.00019 0.00139 -0.00059
O11 -0.00048 0.00054 0.00021
O12 0.00027 0.00368 0.00013
O13 -0.00136 0.00304 -0.00226
O14 0.00058 -0.00348 -0.00063
O15 0.00130 -0.00082 0.00310
O16 0.00105 0.00487 0.00257
O17 0.00056 0.00000 0.00062
O18 0.00048 -0.00044 -0.00255
O19 -0.00017 -0.00008 -0.00027
O20 0.00026 -0.00880 -0.00204
O21 -0.00013 0.00158 -0.00033
O22 0.00114 -0.00321 -0.00016
O23 0.00030 -0.00154 0.00094
O24 0.00371 0.00250 -0.00066
O25 0.00521 -0.00042 0.00296
O26 -0.00067 0.00266 0.00228
O27 -0.00076 0.00106 0.00002
O28 -0.00082 -0.00474 -0.00147
O29 -0.00070 -0.00378 -0.00025
O30 -0.00215 -0.00070 0.00133
O31 0.00009 -0.00075 0.00045
O32 0.00229 -0.00294 0.00047
O33 0.00086 -0.00157 0.00082
O34 0.00097 -0.00523 -0.00296
O35 -0.00025 0.00048 0.00019
O36 -0.00297 -0.00410 0.00010

Rb3 moved by 0.00150 0.00105 0.01489; energy -94700.693760
Tl1 -0.00035 -0.00106 -0.00089
Tl2 -0.00100 -0.00097 -0.00018
Tl3 0.00004 0.00303 0.00355
Tl4 -0.00035 -0.00010 0.00263
K1 -0.00001 -0.00010 0.00044
K2 0.00001 -0.00012 0.00117
K3 0.00191 0.00284 0.00054
K4 0.00169 -0.00111 0.00316
Rb1 -0.00030 -0.00003 -0.00217
Rb2 0.00006 -0.00033 -0.00203
Rb3 -0.00511 -0.00629 -0.03930
Rb4 -0.00026 -0.00002 0.00204
P1 -0.00805 -0.01080 0.00565
P2 0.00142 -0.00008 -0.00018
P3 0.00230 -0.00077 0.00354
P4 -0.00130 -0.00405 -0.00546
P5 -0.00050 -0.00013 0.00205
P6 0.00324 -0.00637 0.01440
P7 -0.00018 0.00192 0.00725
P8 0.00476 0.00823 -0.00422
P9 0.00125 0.00050 0.00394
P10 -0.00488 0.00442 0.01006
P11 -0.00072 0.00102 0.00305
P12 0.00378 -0.00247 -0.00858
O1 0.00182 0.00065 0.00203
O2 0.00007 -0.00005 -0.00015
O3 -0.00265 0.00106 -0.00342
O4 0.00088 0.00358 0.00342
O5 -0.00040 0.00073 -0.00019
O6 -0.00054 -0.00043 -0.00010
O7 0.00015 -0.00046 -0.00102
O8 0.00104 0.00107 0.00150
O9 0.00139 0.00286 -0.00253
O10 -0.00027 -0.00002 0.00000
O11 -0.00009 0.00026 -0.00240
O12 -0.00076 0.00007 0.00296
O13 0.00038 0.00043 -0.00016
O14 0.00049 -0.00149 -0.00465
O15 -0.00003 0.00058 -0.00336
O16 -0.00016 -0.00129 0.00006
O17 -0.00052 -0.00076 -0.00052
O18 0.00126 0.00278 -0.00428
O19 -0.00047 0.00037 -0.00181
O20 0.00037 0.00343 0.00351
O21 -0.00043 -0.00005 -0.00133
O22 0.00173 -0.00049 0.00232
O23 -0.00017 0.00052 -0.00368
O24 -0.00189 -0.00054 0.00382
O25 -0.00158 -0.00148 -0.00037
O26 0.00039 -0.00283 -0.00286
O27 -0.00024 0.00018 -0.00033
O28 0.00024 0.00033 0.00057
O29 0.00021 0.00051 0.00443
O30 0.00188 -0.00046 -0.00200
O31 -0.00045 -0.00092 -0.00216
O32 0.00283 -0.00048 0.00504
O33 0.00030 -0.00039 -0.00199
O34 -0.00070 0.00470 0.00503
O35 -0.00004 0.00020 -0.00181
O36 -0.00148 0.00065 0.00595

Rb3 moved by -0.00150 -0.00105 -0.01489; energy -94700.693756
Tl1 0.00061 0.00107 0.00139
Tl2 0.00099 0.00087 0.00066
Tl3 0.00054 -0.00265 -0.00436
Tl4 -0.00008 0.00005 -0.00267
K1 0.00029 0.00028 -0.00093
K2 -0.00031 0.00005 -0.00134
K3 -0.00191 -0.00302 -0.00048
K4 -0.00147 0.00125 -0.00361
Rb1 0.00029 -0.00015 0.00251
Rb2 0.00003 0.00042 0.00231
Rb3 0.00520 0.00611 0.03954
Rb4 0.00008 -0.00021 -0.00212
P1 0.00790 0.01241 -0.00425
P2 0.00025 0.00085 -0.00039
P3 -0.00194 0.00255 -0.00436
P4 -0.00001 0.00478 0.00429
P5 -0.00024 0.00043 0.00041
P6 -0.00308 0.00729 -0.01459
P7 -0.00005 -0.00200 -0.00966
P8 -0.00619 -0.00829 0.00450
P9 -0.00308 -0.00178 -0.00223
P10 0.00474 -0.00507 -0.00817
P11 0.00057 -0.00097 -0.00430
P12 -0.00458 0.00095 0.00751
O1 -0.00199 -0.00066 -0.00223
O2 0.00064 -0.00116 0.00158
O3 0.00205 -0.00273 0.00373
O4 -0.00025 -0.00447 -0.00378
O5 0.00000 -0.00055 0.00010
O6 -0.00017 -0.00027 0.00032
O7 0.00041 0.00042 0.00070
O8 -0.00046 -0.00097 -0.00090
O9 -0.00104 -0.00300 0.00211
O10 -0.00040 0.00020 -0.00099
O11 -0.00030 -0.00051 0.00264
O12 0.00065 -0.00057 -0.00295
O13 0.00048 -0.00082 -0.00095
O14 -0.00018 0.00144 0.00589
O15 0.00073 0.00036 0.00348
O16 0.00093 0.00074 -0.00034
O17 0.00063 0.00109 0.00036
O18 -0.00162 -0.00291 0.00426
O19 0.00066 -0.00026 0.00139
O20 0.00003 -0.00350 -0.00357
O21 0.00050 0.00007 0.00073
O22 -0.00134 0.00021 -0.00237
O23 0.00000 -0.00093 0.00436
O24 0.00163 0.00017 -0.00417
O25 0.00298 0.00238 0.00003
O26 -0.00077 0.00294 0.00332
O27 -0.00016 0.00025 0.00112
O28 -0.00009 0.00050 -0.00072
O29 -0.00046 -0.00059 -0.00449
O30 -0.00213 0.00036 0.00134
O31 0.00052 0.00099 0.00204
O32 -0.00258 0.00134 -0.00471
O33 0.00038 0.00032 0.00188
O34 0.00107 -0.00398 -0.00535
O35 -0.00036 -0.00045 0.00224
O36 0.00148 -0.00067 -0.00582

Rb4 moved by 0.01500 -0.00001 0.00000; energy -94700.693767
Tl1 0.00040 0.00021 -0.00007
Tl2 -0.00069 -0.00055 0.00001
Tl3 0.00044 0.00263 -0.00206
Tl4 0.00152 -0.00204 -0.00041
K1 -0.00046 0.00035 0.00010
K2 0.00107 -0.00245 -0.00004
K3 0.00001 -0.00056 0.00159
K4 0.00471 0.00055 0.00180
Rb1 0.00000 0.00001 -0.00001
Rb2 -0.00010 0.00000 0.00021
Rb3 0.00028 0.00004 -0.00007
Rb4 -0.03881 0.00179 -0.00207
P1 -0.00383 -0.00140 -0.00690
P2 -0.00096 0.00118 -0.00106
P3 -0.00071 0.00245 0.00025
P4 -0.00099 -0.00062 -0.00117
P5 0.00050 0.00019 0.00087
P6 0.00196 0.00459 0.00152
P7 0.02783 0.00353 0.00652
P8 0.00046 -0.00054 0.00063
P9 -0.00070 -0.00414 0.00636
P10 0.00345 0.00147 -0.00838
P11 0.00076 0.00731 -0.00586
P12 -0.00097 0.00045 -0.00005
O1 0.00230 -0.00082 0.00039
O2 0.00073 -0.00125 0.00041
O3 -0.00007 -0.00161 0.00021
O4 0.00041 0.00056 0.00122
O5 -0.00070 -0.00017 -0.00009
O6 0.00037 0.00000 -0.00011
O7 -0.00046 -0.00158 0.00100
O8 0.00063 0.00027 0.00038
O9 0.00264 -0.00068 0.00007
O10 0.00002 -0.00018 -0.00030
O11 0.00024 -0.00032 -0.00003
O12 -0.00021 0.00002 0.00022
O13 0.00006 0.00004 -0.00055
O14 -0.00291 -0.00314 -0.00153
O15 -0.00382 0.00069 -0.00206
O16 0.00013 -0.00005 -0.00006
O17 0.00106 0.00167 -0.00103
O18 -0.00161 -0.00081 0.00008
O19 0.00118 0.00030 -0.00028
O20 -0.00051 -0.00003 0.00042
O21 -0.00074 -0.00012 -0.00042
O22 0.00028 -0.00075 -0.00082
O23 -0.00766 -0.00243 0.00049
O24 -0.00037 -0.00007 -0.00024
O25 -0.00056 0.00133 -0.00136
O26 -0.00087 -0.00053 0.00187
O27 0.00232 -0.00108 0.00210
O28 0.00056 -0.00016 -0.00176
O29 -0.00008 0.00015 0.00312
O30 0.00234 0.00034 -0.00049
O31 0.00304 -0.00327 0.00142
O32 0.00031 0.00021 -0.00010
O33 0.00398 -0.00237 0.00370
O34 -0.00072 0.00027 0.00123
O35 0.00316 0.00138 0.00128
O36 0.00038 -0.00029 -0.00015

Rb4 moved by -0.01500 0.00001 0.00000; energy -94700.693768
Tl1 -0.00014 -0.00020 0.00058
Tl2 0.00069 0.00046 0.00053
Tl3 0.00016 -0.00223 0.00128
Tl4 -0.00197 0.00197 0.00037
K1 0.00074 -0.00017 -0.00059
K2 -0.00136 0.00240 -0.00012
K3 -0.00002 0.00036 -0.00153
K4 -0.00445 -0.00041 -0.00216
Rb1 -0.00001 -0.00017 0.00036
Rb2 0.00020 0.00008 0.00007
Rb3 -0.00013 0.00003 0.00032
Rb4 0.03899 -0.00249 0.00238
P1 0.00366 0.00290 0.00830
P2 0.00264 -0.00040 0.00052
P3 0.00112 -0.00061 -0.00105
P4 -0.00031 0.00137 -0.00001
P5 -0.00124 0.00011 0.00156
P6 -0.00191 -0.00355 -0.00189
P7 -0.02839 -0.00366 -0.00926
P8 -0.00194 0.00051 -0.00045
P9 -0.00111 0.00286 -0.00471
P10 -0.00364 -0.00215 0.01009
P11 -0.00093 -0.00720 0.00462
P12 0.00017 -0.00196 -0.00114
O1 -0.00241 0.00080 -0.00052
O2 -0.00003 0.00001 0.00099
O3 -0.00056 -0.00005 0.00008
O4 0.00020 -0.00145 -0.00150
O5 0.00030 0.00034 0.00001
O6 -0.00110 -0.00071 0.00033
O7 0.00102 0.00156 -0.00133
O8 -0.00004 -0.00017 0.00022
O9 -0.00229 0.00056 -0.00043
O10 -0.00069 0.00037 -0.00070
O11 -0.00064 0.00005 0.00027
O12 0.00010 -0.00052 -0.00022
O13 0.00081 -0.00044 -0.00055
O14 0.00323 0.00315 0.00289
O15 0.00478 0.00023 0.00207
O16 0.00065 -0.00048 -0.00020
O17 -0.00096 -0.00135 0.00089
O18 0.00124 0.00066 -0.00009
O19 -0.00099 -0.00019 -0.00014
O20 0.00095 0.00013 -0.00044
O21 0.00081 0.00012 -0.00018
O22 -0.00003 0.00063 0.00052
O23 0.00748 0.00208 0.00019
O24 0.00013 -0.00029 -0.00010
O25 0.00196 -0.00046 0.00106
O26 0.00051 0.00063 -0.00142
O27 -0.00270 0.00152 -0.00132
O28 -0.00043 0.00102 0.00167
O29 -0.00038 -0.00040 -0.00259
O30 -0.00255 -0.00043 -0.00020
O31 -0.00359 0.00349 -0.00178
O32 0.00010 0.00060 0.00047
O33 -0.00324 0.00215 -0.00358
O34 0.00131 0.00006 -0.00189
O35 -0.00335 -0.00137 -0.00086
O36 -0.00038 0.00028 0.00031

Rb4 moved by 0.00077 0.01498 0.00000; energy -94700.693784
Tl1 0.00015 0.00140 -0.00036
Tl2 -0.00046 -0.00065 0.00291
Tl3 0.00225 0.00220 -0.00315
Tl4 -0.00348 0.00410 0.00018
K1 0.00045 0.00284 0.00076
K2 -0.00198 0.00354 -0.00010
K3 -0.00042 -0.00071 -0.00110
K4 0.00078 -0.00214 0.00095
Rb1 0.00002 -0.00004 0.00001
Rb2 0.00006 0.00067 -0.00018
Rb3 0.00003 -0.00061 0.00027
Rb4 -0.00013 -0.03646 -0.00005
P1 -0.00258 -0.00536 0.01239
P2 -0.00077 0.00855 -0.00523
P3 0.00433 0.01483 0.00260
P4 -0.00078 0.00244 -0.00006
P5 -0.00076 0.00394 0.00044
P6 0.00128 0.00034 0.00247
P7 0.00226 -0.01135 0.00099
P8 -0.00034 0.00191 -0.00116
P9 -0.00167 0.00191 -0.00663
P10 0.00252 -0.00581 -0.00203
P11 0.00785 0.01038 -0.00830
P12 0.00032 -0.00515 0.00100
O1 -0.00183 0.00269 -0.00331
O2 0.00050 -0.00720 -0.00185
O3 -0.00229 -0.00200 -0.00129
O4 0.00078 -0.00081 -0.00249
O5 -0.00059 -0.00159 -0.00032
O6 0.00011 -0.00226 0.00125
O7 -0.00152 -0.00448 0.00108
O8 0.00026 -0.00051 0.00002
O9 0.00011 0.00505 -0.00120
O10 -0.00046 -0.00126 0.00099
O11 -0.00111 -0.00446 0.00093
O12 0.00014 -0.00075 -0.00005
O13 0.00114 -0.00145 -0.00010
O14 -0.00153 0.00227 0.00056
O15 -0.00053 0.00382 -0.00099
O16 0.00052 -0.00189 -0.00046
O17 0.00007 -0.00118 0.00132
O18 -0.00039 -0.00036 -0.00094
O19 0.00021 0.00573 0.00194
O20 -0.00017 -0.00050 0.00122
O21 -0.00015 -0.00268 0.00067
O22 0.00016 -0.00019 -0.00104
O23 -0.00108 0.00326 -0.00101
O24 -0.00021 -0.00085 0.00041
O25 0.00169 -0.00057 0.00174
O26 -0.00118 0.00161 0.00328
O27 0.00043 -0.00479 0.00511
O28 -0.00042 0.00260 0.00228
O29 0.00066 0.00396 -0.00100
O30 0.00026 0.00303 -0.00083
O31 -0.00053 0.00544 -0.00081
O32 0.00005 0.00143 -0.00021
O33 -0.00236 0.00358 -0.00309
O34 -0.00035 0.00124 0.00021
O35 0.00093 0.00219 0.00198
O36 -0.00025 0.00112 -0.00065

Rb4 moved by -0.00077 -0.01498 0.00000; energy -94700.693786
Tl1 0.00011 -0.00139 0.00087
Tl2 0.00046 0.00058 -0.00241
Tl3 -0.00172 -0.00179 0.00241
Tl4 0.00311 -0.00416 -0.00021
K1 -0.00017 -0.00265 -0.00123
K2 0.00165 -0.00361 -0.00007
K3 0.00041 0.00049 0.00118
K4 -0.00054 0.00225 -0.00138
Rb1 -0.00004 -0.00012 0.00034
Rb2 0.00004 -0.00060 0.00046
Rb3 0.00012 0.00070 -0.00001
Rb4 -0.00039 0.03666 -0.00016
P1 0.00233 0.00680 -0.01097
P2 0.00242 -0.00776 0.00462
P3 -0.00404 -0.01318 -0.00347
P4 -0.00053 -0.00170 -0.00111
P5 0.00001 -0.00365 0.00200
P6 -0.00125 0.00086 -0.00284
P7 -0.00242 0.01134 -0.00342
P8 -0.00115 -0.00194 0.00134
P9 -0.00012 -0.00318 0.00830
P10 -0.00269 0.00498 0.00395
P11 -0.00782 -0.01028 0.00701
P12 -0.00110 0.00365 -0.00218
O1 0.00170 -0.00270 0.00317
O2 0.00021 0.00598 0.00328
O3 0.00173 0.00031 0.00162
O4 -0.00017 -0.00006 0.00221
O5 0.00019 0.00178 0.00024
O6 -0.00081 0.00156 -0.00102
O7 0.00207 0.00446 -0.00141
O8 0.00033 0.00061 0.00058
O9 0.00015 -0.00497 0.00105
O10 -0.00021 0.00145 -0.00197
O11 0.00074 0.00422 -0.00071
O12 -0.00025 0.00026 0.00006
O13 -0.00027 0.00106 -0.00101
O14 0.00186 -0.00239 0.00071
O15 0.00121 -0.00287 0.00111
O16 0.00026 0.00135 0.00020
O17 0.00003 0.00149 -0.00147
O18 0.00001 0.00017 0.00094
O19 -0.00009 -0.00641 -0.00268
O20 0.00062 0.00060 -0.00125
O21 0.00022 0.00269 -0.00128
O22 0.00010 0.00005 0.00074
O23 0.00088 -0.00373 0.00171
O24 -0.00004 0.00050 -0.00075
O25 -0.00029 0.00143 -0.00204
O26 0.00080 -0.00144 -0.00280
O27 -0.00082 0.00522 -0.00429
O28 0.00056 -0.00176 -0.00239
O29 -0.00109 -0.00420 0.00154
O30 -0.00049 -0.00312 0.00012
O31 0.00054 -0.00537 0.00067
O32 0.00035 -0.00062 0.00058
O33 0.00316 -0.00375 0.00320
O34 0.00093 -0.00090 -0.00092
O35 -0.00106 -0.00211 -0.00156
O36 0.00024 -0.00115 0.00080

Rb4 moved by 0.00150 0.00105 0.01489; energy -94700.693742
Tl1 0.00013 0.00000 0.00111
Tl2 -0.00021 0.00272 0.00443
Tl3 -0.00138 -0.00257 -0.00133
Tl4 -0.00042 -0.00026 -0.00329
K1 0.00049 0.00130 -0.00073
K2 -0.00034 -0.00006 -0.00228
K3 0.00136 -0.00127 0.00332
K4 0.00256 0.00081 -0.00003
Rb1 0.00003 -0.00011 0.00198
Rb2 0.00012 0.00007 0.00145
Rb3 -0.00015 0.00002 0.00222
Rb4 -0.00617 -0.00231 -0.04175
P1 -0.00578 0.00938 0.01714
P2 0.00086 -0.00078 0.00088
P3 0.00183 0.00605 -0.00289
P4 -0.00077 0.00345 0.00321
P5 -0.00061 0.00142 0.00145
P6 0.00128 0.00556 0.00175
P7 0.00562 0.00344 -0.00834
P8 -0.00088 -0.00106 0.00404
P9 0.00120 -0.00717 0.00895
P10 -0.01232 -0.00525 0.00658
P11 -0.00234 -0.00202 -0.00870
P12 0.00163 -0.00221 0.00874
O1 -0.00171 0.00075 -0.00632
O2 0.00022 -0.00137 0.00079
O3 -0.00069 -0.00224 0.00074
O4 0.00091 -0.00368 -0.00382
O5 -0.00015 -0.00074 -0.00037
O6 -0.00056 0.00027 -0.00009
O7 0.00079 0.00030 0.00136
O8 0.00006 -0.00075 -0.00093
O9 -0.00002 0.00092 0.00273
O10 -0.00018 0.00054 -0.00140
O11 -0.00089 -0.00169 0.00284
O12 0.00052 -0.00075 -0.00223
O13 0.00068 -0.00085 -0.00118
O14 -0.00187 -0.00328 0.00017
O15 0.00237 -0.00025 0.00293
O16 0.00049 -0.00060 -0.00105
O17 0.00075 0.00245 -0.00142
O18 -0.00112 -0.00164 0.00020
O19 0.00073 0.00267 0.00286
O20 0.00019 0.00025 -0.00126
O21 0.00057 0.00006 0.00041
O22 -0.00013 -0.00091 -0.00148
O23 -0.00101 -0.00221 0.00555
O24 0.00060 -0.00050 -0.00279
O25 -0.00125 0.00218 -0.00294
O26 0.00100 0.00371 0.00318
O27 0.00108 0.00130 0.00157
O28 0.00000 0.00061 -0.00303
O29 0.00222 0.00006 -0.00344
O30 0.00079 -0.00096 0.00376
O31 0.00278 -0.00075 0.00436
O32 -0.00083 0.00044 -0.00218
O33 0.00443 -0.00298 0.00685
O34 0.00287 0.00043 -0.00285
O35 0.00027 -0.00003 0.00488
O36 0.00042 0.00003 -0.00434

Rb4 moved by -0.00150 -0.00105 -0.01489; energy -94700.693744
Tl1 0.00013 0.00001 -0.00059
Tl2 0.00022 -0.00286 -0.00394
Tl3 0.00194 0.00298 0.00051
Tl4 -0.00002 0.00024 0.00324
K1 -0.00021 -0.00111 0.00022
K2 0.00005 -0.00004 0.00210
K3 -0.00140 0.00109 -0.00327
K4 -0.00228 -0.00068 -0.00042
Rb1 -0.00004 -0.00004 -0.00163
Rb2 -0.00002 0.00001 -0.00117
Rb3 0.00029 0.00005 -0.00196
Rb4 0.00573 0.00207 0.04156
P1 0.00534 -0.00765 -0.01550
P2 0.00082 0.00155 -0.00139
P3 -0.00147 -0.00426 0.00210
P4 -0.00055 -0.00267 -0.00439
P5 -0.00014 -0.00111 0.00095
P6 -0.00124 -0.00445 -0.00207
P7 -0.00585 -0.00349 0.00600
P8 -0.00059 0.00102 -0.00387
P9 -0.00296 0.00579 -0.00727
P10 0.01237 0.00456 -0.00473
P11 0.00217 0.00201 0.00754
P12 -0.00237 0.00066 -0.00986
O1 0.00159 -0.00077 0.00611
O2 0.00049 0.00015 0.00061
O3 0.00009 0.00056 -0.00045
O4 -0.00029 0.00278 0.00353
O5 -0.00024 0.00092 0.00030
O6 -0.00016 -0.00097 0.00029
O7 -0.00022 -0.00032 -0.00170
O8 0.00053 0.00084 0.00154
O9 0.00029 -0.00090 -0.00288
O10 -0.00048 -0.00036 0.00039
O11 0.00050 0.00143 -0.00261
O12 -0.00063 0.00024 0.00224
O13 0.00020 0.00045 0.00009
O14 0.00221 0.00322 0.00109
O15 -0.00170 0.00122 -0.00288
O16 0.00029 0.00007 0.00080
O17 -0.00063 -0.00211 0.00128
O18 0.00074 0.00148 -0.00022
O19 -0.00054 -0.00272 -0.00331
O20 0.00024 -0.00015 0.00124
O21 -0.00050 -0.00007 -0.00099
O22 0.00040 0.00079 0.00116
O23 0.00082 0.00179 -0.00487
O24 -0.00085 0.00016 0.00246
O25 0.00264 -0.00131 0.00264
O26 -0.00139 -0.00363 -0.00278
O27 -0.00148 -0.00085 -0.00083
O28 0.00013 0.00027 0.00293
O29 -0.00261 -0.00030 0.00398
O30 -0.00084 0.00100 -0.00499
O31 -0.00286 0.00085 -0.00452
O32 0.00122 0.00038 0.00254
O33 -0.00348 0.00256 -0.00656
O34 -0.00230 -0.00011 0.00215
O35 -0.00066 -0.00020 -0.00447
O36 -0.00043 -0.00005 0.00447

P1 moved by 0.01500 -0.00001 0.00000; energy -94700.688412
Tl1 0.00094 -0.00110 -0.00087
Tl2 0.00179 -0.00259 0.00436
Tl3 -0.00032 0.01094 0.00208
Tl4 0.00144 -0.00106 -0.00022
K1 0.00097 0.00690 -0.00263
K2 -0.00010 -0.00099 0.00221
K3 -0.00202 0.00187 0.00023
K4 0.02657 0.00140 0.00092
Rb1 0.00543 0.00329 0.00115
Rb2 -0.00130 -0.00179 0.00029
Rb3 0.00103 0.00395 -0.00827
Rb4 -0.00388 -0.00239 -0.00510
P1 -0.75702 -0.23442 0.00044
P2 0.00016 0.00042 -0.00016
P3 -0.00089 -0.00089 0.00256
P4 -0.03085 -0.05069 -0.01002
P5 0.00729 -0.00882 0.00170
P6 -0.00021 0.00120 0.00171
P7 0.00117 -0.00079 0.00444
P8 0.00659 -0.00701 0.00050
P9 0.00808 -0.02257 -0.01156
P10 0.00300 -0.00029 0.00177
P11 -0.00001 0.00163 -0.00173
P12 0.06212 -0.08621 0.11204
O1 0.25451 -0.01782 0.03356
O2 0.00077 -0.00028 -0.00029
O3 -0.00065 -0.00053 -0.00089
O4 0.09875 -0.01263 -0.05338
O5 -0.00678 0.00423 -0.00018
O6 0.00007 -0.00035 0.00014
O7 -0.00012 -0.00076 0.00032
O8 0.02070 0.00387 -0.00270
O9 0.09149 0.03436 -0.03847
O10 -0.00027 -0.00013 -0.00068
O11 0.00109 -0.00040 -0.00225
O12 -0.00160 0.01170 0.00980
O13 -0.00236 0.01087 -0.00466
O14 0.00063 -0.00082 -0.00118
O15 -0.00151 0.00119 -0.00132
O16 -0.00178 0.00447 0.00256
O17 0.00279 0.00705 0.00232
O18 -0.00095 0.00023 -0.00035
O19 0.00095 0.00117 -0.00197
O20 -0.00267 0.00029 0.00122
O21 -0.00258 0.00064 -0.00198
O22 0.00151 0.00028 -0.00093
O23 -0.00207 -0.00065 -0.00342
O24 -0.00268 0.00218 0.00025
O25 -0.00652 0.00562 -0.00173
O26 -0.00076 -0.00019 0.00063
O27 0.00019 -0.00013 0.00053
O28 -0.00291 0.03797 0.00128
O29 0.26381 0.27442 0.01393
O30 -0.00179 -0.00071 -0.00118
O31 0.00013 0.00010 -0.00185
O32 -0.03122 0.00875 -0.01382
O33 -0.00200 0.00907 0.00571
O34 -0.00112 0.00012 0.00006
O35 -0.00118 -0.00117 0.00173
O36 0.00618 0.00795 -0.03665

P1 moved by -0.01500 0.00001 0.00000; energy -94700.688532
Tl1 -0.00067 0.00110 0.00137
Tl2 -0.00178 0.00248 -0.00382
Tl3 0.00094 -0.01039 -0.00283
Tl4 -0.00186 0.00101 0.00018
K1 -0.00072 -0.00662 0.00211
K2 -0.00018 0.00092 -0.00239
K3 0.00199 -0.00206 -0.00016
K4 -0.02654 -0.00137 -0.00148
Rb1 -0.00543 -0.00343 -0.00077
Rb2 0.00139 0.00186 0.00000
Rb3 -0.00083 -0.00389 0.00854
Rb4 0.00361 0.00214 0.00503
P1 0.73340 0.26342 -0.01590
P2 0.00149 0.00036 -0.00039
P3 0.00123 0.00266 -0.00332
P4 0.02920 0.05095 0.00871
P5 -0.00779 0.00932 0.00073
P6 0.00026 -0.00008 -0.00205
P7 -0.00136 0.00067 -0.00691
P8 -0.00800 0.00696 -0.00029
P9 -0.00987 0.02112 0.01318
P10 -0.00309 -0.00045 0.00010
P11 -0.00015 -0.00154 0.00041
P12 -0.06168 0.08418 -0.11249
O1 -0.22680 0.01109 -0.02356
O2 -0.00005 -0.00094 0.00169
O3 0.00006 -0.00115 0.00118
O4 -0.09784 0.01289 0.05534
O5 0.00633 -0.00427 0.00011
O6 -0.00078 -0.00035 0.00008
O7 0.00067 0.00071 -0.00063
O8 -0.01990 -0.00381 0.00325
O9 -0.09244 -0.03805 0.04272
O10 -0.00039 0.00031 -0.00032
O11 -0.00146 0.00013 0.00245
O12 0.00146 -0.01196 -0.00959
O13 0.00314 -0.01114 0.00352
O14 -0.00031 0.00077 0.00247
O15 0.00218 -0.00023 0.00144
O16 0.00253 -0.00504 -0.00283
O17 -0.00265 -0.00668 -0.00246
O18 0.00056 -0.00040 0.00033
O19 -0.00075 -0.00106 0.00153
O20 0.00307 -0.00019 -0.00123
O21 0.00258 -0.00072 0.00140
O22 -0.00125 -0.00040 0.00061
O23 0.00187 0.00025 0.00413
O24 0.00242 -0.00253 -0.00060
O25 0.00788 -0.00470 0.00139
O26 0.00038 0.00031 -0.00017
O27 -0.00056 0.00055 0.00027
O28 0.00299 -0.03693 -0.00137
O29 -0.26890 -0.29254 -0.01417
O30 0.00153 0.00061 0.00051
O31 -0.00009 -0.00003 0.00172
O32 0.03201 -0.00802 0.01437
O33 0.00269 -0.00903 -0.00579
O34 0.00168 0.00021 -0.00075
O35 0.00079 0.00089 -0.00123
O36 -0.00620 -0.00791 0.03659

P1 moved by 0.00077 0.01498 0.00000; energy -94700.685247
Tl1 -0.00081 0.00325 0.00133
Tl2 -0.00042 0.00057 -0.00166
Tl3 0.00304 0.02364 0.00491
Tl4 -0.00030 0.00406 0.00156
K1 0.00743 0.01055 -0.00397
K2 -0.00381 0.00391 -0.00691
K3 0.00092 -0.00286 0.00244
K4 0.00511 -0.01026 0.00424
Rb1 -0.00161 -0.00296 0.00203
Rb2 0.00041 0.00540 -0.00005
Rb3 0.00333 -0.00153 -0.01215
Rb4 -0.00243 -0.00619 0.00889
P1 -0.26901 -1.15794 0.23400
P2 0.00143 0.00482 -0.00014
P3 -0.00056 0.00592 0.00141
P4 -0.00322 0.08933 0.05674
P5 -0.02158 0.02331 -0.00562
P6 0.00091 0.00220 -0.00163
P7 -0.00075 -0.00904 0.00805
P8 0.00144 0.01731 -0.00323
P9 -0.00788 0.01731 0.00118
P10 -0.00050 -0.00498 0.00199
P11 0.00170 0.00015 -0.00519
P12 -0.02741 0.00940 -0.03222
O1 -0.01411 0.07616 -0.01312
O2 0.00057 -0.00419 -0.00099
O3 0.00057 -0.00235 0.00071
O4 -0.02671 0.11596 0.07004
O5 0.00660 -0.00479 0.00180
O6 -0.00096 -0.00151 0.00042
O7 0.00058 -0.00154 0.00049
O8 -0.01081 -0.01296 -0.00900
O9 0.04263 0.34286 -0.32217
O10 -0.00072 -0.00107 -0.00120
O11 0.00074 -0.00518 -0.00110
O12 0.00544 -0.01089 -0.01211
O13 0.01346 -0.01677 0.00375
O14 0.00041 0.00072 -0.00087
O15 -0.00116 0.00320 -0.00279
O16 0.00308 -0.01211 -0.00445
O17 0.00022 -0.00765 0.00069
O18 -0.00051 -0.00149 -0.00001
O19 -0.00026 -0.00186 -0.00045
O20 -0.00178 -0.00670 0.00244
O21 0.00008 -0.01109 0.00489
O22 0.00027 -0.00161 0.00116
O23 -0.00188 0.00076 -0.00747
O24 -0.00069 -0.00393 0.00155
O25 0.00413 -0.00654 0.00408
O26 -0.00047 0.00258 0.00219
O27 -0.00078 -0.00065 0.00169
O28 0.00713 -0.00202 0.00066
O29 0.28490 0.53976 0.00972
O30 0.00014 0.00165 -0.00067
O31 0.00182 0.00517 -0.00064
O32 0.00256 -0.00024 0.00456
O33 0.00461 -0.00692 -0.00193
O34 0.00052 0.00311 -0.00066
O35 -0.00307 0.00171 0.00272
O36 -0.00197 0.00504 0.01005

P1 moved by -0.00077 -0.01498 0.00000; energy -94700.685053
Tl1 0.00108 -0.00324 -0.00081
Tl2 0.00042 -0.00065 0.00217
Tl3 -0.00250 -0.02315 -0.00572
Tl4 -0.00013 -0.00408 -0.00162
K1 -0.00702 -0.01026 0.00341
K2 0.00348 -0.00401 0.00667
K3 -0.00094 0.00265 -0.00237
K4 -0.00484 0.01040 -0.00464
Rb1 0.00162 0.00276 -0.00167
Rb2 -0.00031 -0.00531 0.00036
Rb3 -0.00322 0.00165 0.01245
Rb4 0.00226 0.00599 -0.00902
P1 0.30658 1.19193 -0.21358
P2 0.00023 -0.00406 -0.00039
P3 0.00090 -0.00410 -0.00227
P4 0.00144 -0.08846 -0.05663
P5 0.02058 -0.02294 0.00803
P6 -0.00086 -0.00103 0.00128
P7 0.00055 0.00897 -0.01049
P8 -0.00294 -0.01728 0.00344
P9 0.00616 -0.01865 0.00048
P10 0.00040 0.00424 -0.00011
P11 -0.00184 -0.00015 0.00394
P12 0.02682 -0.01029 0.03109
O1 0.01233 -0.07581 0.01239
O2 0.00014 0.00298 0.00242
O3 -0.00115 0.00066 -0.00039
O4 0.02457 -0.11435 -0.06485
O5 -0.00694 0.00501 -0.00188
O6 0.00025 0.00082 -0.00020
O7 -0.00002 0.00153 -0.00082
O8 0.01153 0.01309 0.00938
O9 -0.04062 -0.33328 0.29918
O10 0.00005 0.00126 0.00019
O11 -0.00113 0.00489 0.00138
O12 -0.00552 0.01068 0.01223
O13 -0.01248 0.01642 -0.00496
O14 -0.00009 -0.00081 0.00215
O15 0.00183 -0.00225 0.00290
O16 -0.00226 0.01154 0.00416
O17 -0.00012 0.00795 -0.00083
O18 0.00013 0.00131 0.00000
O19 0.00046 0.00194 0.00004
O20 0.00224 0.00678 -0.00248
O21 0.00003 0.01108 -0.00548
O22 -0.00001 0.00147 -0.00147
O23 0.00169 -0.00122 0.00816
O24 0.00044 0.00356 -0.00191
O25 -0.00276 0.00741 -0.00441
O26 0.00009 -0.00245 -0.00175
O27 0.00038 0.00110 -0.00092
O28 -0.00707 0.00275 -0.00082
O29 -0.32037 -0.58605 -0.01168
O30 -0.00039 -0.00174 0.00000
O31 -0.00177 -0.00510 0.00049
O32 -0.00198 0.00093 -0.00405
O33 -0.00400 0.00685 0.00184
O34 0.00005 -0.00278 -0.00003
O35 0.00266 -0.00193 -0.00230
O36 0.00191 -0.00515 -0.00973

P1 moved by 0.00150 0.00105 0.01489; energy -94700.687108
Tl1 -0.00077 0.00140 0.00556
Tl2 0.00105 -0.00144 0.00568
Tl3 0.00086 0.00710 -0.00241
Tl4 -0.00033 0.00047 0.00010
K1 -0.00504 -0.00636 -0.00764
K2 0.00544 -0.00844 0.00864
K3 0.00054 0.00007 0.00834
K4 0.01095 0.00160 -0.00727
Rb1 -0.00092 0.00211 0.00356
Rb2 0.00047 0.00218 0.00126
Rb3 -0.00538 -0.00980 0.00473
Rb4 -0.00808 0.01116 0.01623
P1 -0.08444 0.09449 -0.93144
P2 0.00160 -0.00137 0.01100
P3 0.00101 -0.00020 0.00545
P4 0.01054 0.12014 0.02629
P5 -0.01317 0.00107 -0.01744
P6 0.00129 0.00325 0.00759
P7 0.00517 0.00887 0.00753
P8 -0.00037 0.00299 -0.00202
P9 0.00149 -0.00550 -0.01540
P10 -0.00079 0.00133 0.01398
P11 -0.00195 -0.00477 0.01214
P12 0.04650 -0.03982 0.03112
O1 0.08105 -0.01510 0.09348
O2 0.00058 -0.00137 -0.00282
O3 -0.00205 -0.00012 -0.00313
O4 -0.06666 0.06895 0.20676
O5 0.00220 0.00086 0.00997
O6 -0.00095 -0.00020 -0.00457
O7 0.00071 0.00312 -0.00445
O8 -0.01561 -0.02269 0.00063
O9 -0.02456 -0.26384 0.45575
O10 0.00073 -0.00066 -0.00626
O11 0.00021 0.00268 -0.00254
O12 0.00426 -0.01797 -0.01678
O13 0.01251 -0.02379 0.02391
O14 0.00032 -0.00492 -0.00457
O15 -0.00236 0.00068 -0.00566
O16 0.00155 -0.00159 0.00248
O17 0.00103 0.00181 0.00427
O18 -0.00169 -0.00133 -0.00259
O19 0.00064 -0.00097 -0.00355
O20 -0.00013 -0.00138 0.00250
O21 0.00043 -0.00242 0.00744
O22 0.00117 -0.00024 -0.00436
O23 -0.00203 -0.00322 -0.00191
O24 -0.00103 -0.00008 -0.00010
O25 0.00052 0.00005 0.00337
O26 0.00032 -0.00258 -0.00606
O27 -0.00153 0.00306 -0.00619
O28 -0.00108 0.01665 0.00711
O29 0.05885 0.07706 0.10108
O30 0.00000 -0.00062 -0.00591
O31 -0.00409 -0.00449 -0.00677
O32 -0.00753 0.00320 -0.00031
O33 0.00128 -0.00182 0.00813
O34 0.00281 0.00013 -0.00748
O35 0.00375 0.00364 -0.00637
O36 -0.00928 0.00894 -0.01012

P1 moved by -0.00150 -0.00105 -0.01489; energy -94700.687042
Tl1 0.00103 -0.00139 -0.00506
Tl2 -0.00104 0.00133 -0.00517
Tl3 -0.00028 -0.00668 0.00166
Tl4 -0.00010 -0.00053 -0.00012
K1 0.00530 0.00650 0.00717
K2 -0.00573 0.00843 -0.00881
K3 -0.00056 -0.00026 -0.00825
K4 -0.01078 -0.00145 0.00694
Rb1 0.00091 -0.00226 -0.00324
Rb2 -0.00036 -0.00210 -0.00099
Rb3 0.00541 0.00976 -0.00439
Rb4 0.00805 -0.01153 -0.01653
P1 0.08266 -0.13643 0.94484
P2 0.00007 0.00215 -0.01155
P3 -0.00068 0.00193 -0.00621
P4 -0.01228 -0.11846 -0.02712
P5 0.01240 -0.00086 0.01980
P6 -0.00125 -0.00217 -0.00793
P7 -0.00544 -0.00908 -0.01001
P8 -0.00113 -0.00302 0.00216
P9 -0.00336 0.00426 0.01713
P10 0.00072 -0.00202 -0.01212
P11 0.00181 0.00485 -0.01336
P12 -0.04669 0.03799 -0.03300
O1 -0.07814 0.01461 -0.09379
O2 0.00013 0.00016 0.00423
O3 0.00145 -0.00154 0.00341
O4 0.05926 -0.05869 -0.19210
O5 -0.00260 -0.00067 -0.01002
O6 0.00024 -0.00050 0.00479
O7 -0.00016 -0.00317 0.00411
O8 0.01620 0.02268 0.00002
O9 0.02908 0.29249 -0.48491
O10 -0.00140 0.00083 0.00526
O11 -0.00060 -0.00291 0.00273
O12 -0.00435 0.01764 0.01705
O13 -0.01158 0.02333 -0.02495
O14 0.00000 0.00491 0.00588
O15 0.00304 0.00028 0.00579
O16 -0.00076 0.00107 -0.00271
O17 -0.00092 -0.00148 -0.00442
O18 0.00132 0.00117 0.00257
O19 -0.00044 0.00112 0.00311
O20 0.00058 0.00148 -0.00251
O21 -0.00036 0.00244 -0.00804
O22 -0.00091 0.00013 0.00405
O23 0.00188 0.00285 0.00260
O24 0.00078 -0.00027 -0.00021
O25 0.00088 0.00081 -0.00368
O26 -0.00069 0.00266 0.00648
O27 0.00113 -0.00264 0.00697
O28 0.00125 -0.01595 -0.00712
O29 -0.05706 -0.07372 -0.09902
O30 -0.00028 0.00052 0.00527
O31 0.00422 0.00461 0.00669
O32 0.00812 -0.00244 0.00093
O33 -0.00060 0.00175 -0.00829
O34 -0.00223 0.00020 0.00679
O35 -0.00416 -0.00393 0.00677
O36 0.00904 -0.00884 0.01041

P2 moved by 0.01500 -0.00001 0.00000; energy -94700.684933
Tl1 0.03690 -0.00232 0.00230
Tl2 -0.00054 0.00082 -0.00065
Tl3 -0.00001 0.00020 -0.00046
Tl4 0.00165 0.00139 0.00034
K1 -0.00037 0.00088 0.00179
K2 0.00396 0.00233 -0.01502
K3 -0.00072 0.01274 0.00631
K4 0.00096 -0.00034 0.00006
Rb1 0.00229 -0.00301 -0.00405
Rb2 -0.00464 -0.00132 0.00543
Rb3 0.00075 0.00002 0.00065
Rb4 -0.00189 -0.00162 0.00026
P1 -0.00078 0.00138 0.00152
P2 -1.20611 -0.01562 0.22871
P3 -0.02096 -0.00252 0.00952
P4 -0.00536 0.00155 0.00621
P5 0.00193 0.00063 0.00008
P6 0.00439 -0.00566 -0.00105
P7 0.00765 0.00320 -0.00206
P8 0.00013 0.00010 0.00017
P9 -0.00099 -0.00085 0.00153
P10 0.00594 -0.01638 -0.00226
P11 0.07197 -0.02864 0.04354
P12 -0.00195 -0.00076 0.00045
O1 0.00055 -0.00015 -0.00034
O2 0.08702 0.04702 0.00048
O3 0.01138 0.00104 0.00052
O4 0.00093 -0.00158 -0.00172
O5 -0.00136 -0.00045 0.00052
O6 0.67050 0.09255 -0.02384
O7 -0.01779 -0.00392 -0.00392
O8 0.00319 0.00027 -0.00013
O9 0.00166 -0.00052 -0.00019
O10 0.27814 -0.06664 -0.29199
O11 0.00697 0.00031 -0.00383
O12 -0.00134 -0.00100 -0.00597
O13 0.00027 0.00017 -0.00217
O14 -0.00124 0.00054 0.00141
O15 -0.00400 0.00330 -0.00193
O16 -0.00033 -0.00035 0.00050
O17 0.00019 0.00009 -0.00038
O18 -0.00174 0.00047 0.00065
O19 -0.00072 -0.00299 -0.00311
O20 -0.00028 0.00016 -0.00012
O21 -0.00095 0.00055 0.00061
O22 0.00052 0.00319 -0.00056
O23 -0.00190 -0.00212 0.00170
O24 -0.00193 0.00002 -0.00109
O25 0.00060 0.00055 -0.00036
O26 -0.00921 0.01031 0.00394
O27 0.09715 -0.03411 0.05146
O28 0.00037 0.00013 -0.00059
O29 -0.00023 -0.00033 0.00003
O30 0.00076 0.00551 0.00071
O31 -0.00364 -0.00517 0.00247
O32 0.00095 0.00094 0.00011
O33 0.00036 0.00015 -0.00056
O34 -0.00359 0.00223 0.00165
O35 -0.00682 0.00437 -0.00613
O36 0.00139 -0.00072 -0.00117

P2 moved by -0.01500 0.00001 0.00000; energy -94700.684551
Tl1 -0.03629 0.00235 -0.00180
Tl2 0.00052 -0.00094 0.00119
Tl3 0.00060 0.00022 -0.00034
Tl4 -0.00209 -0.00140 -0.00037
K1 0.00064 -0.00071 -0.00229
K2 -0.00427 -0.00244 0.01496
K3 0.00072 -0.01300 -0.00625
K4 -0.00071 0.00046 -0.00049
Rb1 -0.00231 0.00283 0.00434
Rb2 0.00476 0.00141 -0.00516
Rb3 -0.00060 0.00006 -0.00040
Rb4 0.00171 0.00140 -0.00035
P1 0.00054 0.00012 -0.00007
P2 1.27938 0.03733 -0.21763
P3 0.02163 0.00410 -0.01042
P4 0.00410 -0.00079 -0.00741
P5 -0.00268 -0.00034 0.00235
P6 -0.00431 0.00683 0.00067
P7 -0.00786 -0.00332 -0.00038
P8 -0.00161 -0.00013 -0.00002
P9 -0.00084 -0.00046 0.00013
P10 -0.00611 0.01550 0.00411
P11 -0.07232 0.02801 -0.04392
P12 0.00117 -0.00075 -0.00162
O1 -0.00067 0.00014 0.00019
O2 -0.08756 -0.04920 0.00052
O3 -0.01205 -0.00275 -0.00023
O4 -0.00032 0.00070 0.00143
O5 0.00096 0.00063 -0.00060
O6 -0.74607 -0.10691 0.02612
O7 0.01841 0.00406 0.00343
O8 -0.00262 -0.00018 0.00072
O9 -0.00131 0.00037 -0.00021
O10 -0.27506 0.06294 0.27447
O11 -0.00743 -0.00055 0.00419
O12 0.00120 0.00052 0.00601
O13 0.00060 -0.00056 0.00107
O14 0.00155 -0.00061 -0.00013
O15 0.00468 -0.00232 0.00204
O16 0.00111 -0.00018 -0.00075
O17 -0.00008 0.00024 0.00023
O18 0.00135 -0.00068 -0.00067
O19 0.00095 0.00329 0.00279
O20 0.00071 -0.00006 0.00012
O21 0.00102 -0.00055 -0.00121
O22 -0.00029 -0.00331 0.00025
O23 0.00172 0.00170 -0.00102
O24 0.00169 -0.00037 0.00077
O25 0.00079 0.00032 0.00006
O26 0.00895 -0.01014 -0.00357
O27 -0.09752 0.03281 -0.04829
O28 -0.00023 0.00073 0.00048
O29 -0.00020 0.00009 0.00049
O30 -0.00096 -0.00560 -0.00138
O31 0.00370 0.00527 -0.00259
O32 -0.00054 -0.00014 0.00026
O33 0.00032 -0.00023 0.00047
O34 0.00416 -0.00187 -0.00233
O35 0.00666 -0.00467 0.00668
O36 -0.00140 0.00070 0.00132

P2 moved by 0.00077 0.01498 0.00000; energy -94700.689180
Tl1 0.00452 -0.01087 0.00008
Tl2 0.00383 0.01389 -0.00669
Tl3 -0.00133 0.00307 0.00397
Tl4 0.00435 -0.00079 0.00446
K1 0.00133 -0.00416 -0.00103
K2 0.00182 -0.00571 -0.00573
K3 0.00861 0.01315 0.00685
K4 -0.00043 0.00209 -0.00174
Rb1 -0.00171 0.00215 0.00490
Rb2 -0.00115 -0.00336 -0.00654
Rb3 -0.00013 0.00203 -0.00044
Rb4 0.00061 0.00792 -0.00184
P1 -0.00012 0.00524 -0.00133
P2 -0.09429 -0.65317 -0.08460
P3 -0.05069 0.10003 0.11525
P4 -0.00004 0.00006 0.00481
P5 -0.00048 -0.00497 0.00404
P6 -0.01674 0.02263 -0.01149
P7 -0.00579 0.01758 -0.00019
P8 -0.00196 -0.00313 0.00127
P9 -0.00009 0.00113 0.00275
P10 -0.00719 0.02161 0.00400
P11 -0.08245 0.00635 -0.02441
P12 -0.00009 0.00288 -0.00257
O1 0.00087 -0.00179 0.00163
O2 0.06234 0.25097 0.03196
O3 0.03043 -0.01997 0.00121
O4 0.00024 -0.00196 -0.00072
O5 0.00054 0.00240 -0.00027
O6 0.13295 0.11132 0.00078
O7 0.01749 0.01928 0.00028
O8 -0.00033 0.00057 -0.00169
O9 -0.00027 -0.00174 0.00243
O10 -0.04806 0.10431 0.08295
O11 0.00870 0.00399 -0.03835
O12 -0.00054 0.00042 -0.00299
O13 -0.00081 0.00166 -0.00313
O14 0.00320 -0.01315 -0.00325
O15 0.00545 -0.00690 0.00390
O16 0.00056 0.00215 -0.00027
O17 -0.00089 -0.00031 -0.00119
O18 0.00536 -0.00013 0.00263
O19 -0.00419 -0.03000 -0.01367
O20 0.00115 0.00125 -0.00129
O21 0.00055 0.00379 -0.00266
O22 0.00612 -0.00682 0.00504
O23 0.00068 -0.00676 0.00177
O24 -0.00070 0.00281 -0.00122
O25 0.00048 0.00082 -0.00130
O26 0.01143 -0.01278 -0.00628
O27 -0.00876 0.10768 -0.06741
O28 0.00000 -0.00159 -0.00091
O29 -0.00072 -0.00322 0.00060
O30 0.00285 -0.01396 -0.00297
O31 -0.00167 -0.00792 0.00147
O32 -0.00001 -0.00128 0.00086
O33 0.00023 -0.00184 -0.00099
O34 0.00229 -0.00505 -0.00370
O35 0.01179 -0.00867 0.01158
O36 0.00087 -0.00325 0.00135

P2 moved by -0.00077 -0.01498 0.00000; energy -94700.689346
Tl1 -0.00431 0.01083 0.00047
Tl2 -0.00382 -0.01402 0.00722
Tl3 0.00190 -0.00265 -0.00474
Tl4 -0.00480 0.00073 -0.00450
K1 -0.00104 0.00432 0.00052
K2 -0.00209 0.00567 0.00554
K3 -0.00882 -0.01354 -0.00693
K4 0.00068 -0.00196 0.00131
Rb1 0.00170 -0.00227 -0.00457
Rb2 0.00123 0.00337 0.00680
Rb3 0.00028 -0.00196 0.00068
Rb4 -0.00079 -0.00816 0.00179
P1 -0.00013 -0.00371 0.00276
P2 0.08565 0.61861 0.06499
P3 0.05133 -0.09661 -0.11518
P4 -0.00126 0.00073 -0.00597
P5 -0.00028 0.00526 -0.00160
P6 0.01663 -0.02142 0.01108
P7 0.00556 -0.01771 -0.00221
P8 0.00047 0.00307 -0.00105
P9 -0.00171 -0.00245 -0.00109
P10 0.00740 -0.02223 -0.00204
P11 0.08200 -0.00615 0.02345
P12 -0.00067 -0.00440 0.00133
O1 -0.00099 0.00176 -0.00176
O2 -0.05507 -0.22224 -0.02134
O3 -0.03091 0.01816 -0.00093
O4 0.00037 0.00105 0.00042
O5 -0.00093 -0.00221 0.00021
O6 -0.13144 -0.10898 -0.00047
O7 -0.01689 -0.01919 -0.00062
O8 0.00092 -0.00049 0.00229
O9 0.00063 0.00158 -0.00282
O10 0.04571 -0.10143 -0.08086
O11 -0.00906 -0.00433 0.03837
O12 0.00043 -0.00095 0.00299
O13 0.00168 -0.00205 0.00203
O14 -0.00286 0.01308 0.00452
O15 -0.00481 0.00785 -0.00381
O16 0.00023 -0.00268 0.00000
O17 0.00099 0.00065 0.00104
O18 -0.00568 0.00000 -0.00264
O19 0.00436 0.03046 0.01348
O20 -0.00072 -0.00114 0.00125
O21 -0.00047 -0.00377 0.00205
O22 -0.00578 0.00666 -0.00532
O23 -0.00085 0.00635 -0.00111
O24 0.00045 -0.00311 0.00086
O25 0.00090 0.00007 0.00097
O26 -0.01175 0.01271 0.00660
O27 0.01135 -0.10923 0.07381
O28 0.00014 0.00247 0.00082
O29 0.00029 0.00296 -0.00007
O30 -0.00330 0.01395 0.00229
O31 0.00176 0.00801 -0.00163
O32 0.00041 0.00208 -0.00047
O33 0.00044 0.00177 0.00089
O34 -0.00176 0.00536 0.00302
O35 -0.01197 0.00822 -0.01098
O36 -0.00088 0.00323 -0.00116

P2 moved by 0.00150 0.00105 0.01489; energy -94700.687035
Tl1 -0.01038 -0.00651 -0.01121
Tl2 0.00044 0.00048 -0.00550
Tl3 -0.00040 0.00140 0.00485
Tl4 0.00209 0.00349 0.00187
K1 0.00079 0.00104 0.00803
K2 -0.00930 -0.00169 0.00477
K3 0.00637 0.01086 -0.00325
K4 0.00081 -0.00098 0.00304
Rb1 -0.00530 0.00811 0.00903
Rb2 0.00525 -0.01100 0.01491
Rb3 0.00023 -0.00035 0.00028
Rb4 -0.00101 -0.00456 0.00141
P1 -0.00007 0.00123 0.01192
P2 0.07430 -0.12333 -0.93952
P3 -0.01320 0.06004 0.02563
P4 0.00562 0.00541 0.01256
P5 0.00075 0.00063 0.01327
P6 -0.00504 0.00177 -0.01561
P7 0.00070 -0.00304 -0.00471
P8 -0.00255 -0.00141 0.01008
P9 0.00033 -0.00282 0.00860
P10 -0.00573 -0.01019 -0.01586
P11 0.11667 -0.03048 0.02039
P12 0.00082 -0.00079 0.00334
O1 -0.00159 0.00075 -0.00366
O2 0.01763 0.07299 0.08873
O3 0.01219 -0.00781 0.00689
O4 -0.00002 -0.00561 -0.00650
O5 -0.00090 -0.00057 -0.00504
O6 0.05894 0.01670 0.09594
O7 -0.02913 -0.01033 0.00292
O8 -0.00344 -0.00240 -0.00684
O9 0.00126 0.00195 -0.00670
O10 -0.23501 0.09645 0.48622
O11 0.00318 -0.01361 -0.00824
O12 -0.00120 -0.00232 -0.00522
O13 -0.00308 0.00116 -0.00666
O14 0.00047 0.00151 0.00465
O15 0.00125 0.00195 0.00337
O16 0.00154 -0.00166 -0.00554
O17 -0.00032 0.00070 -0.00464
O18 0.00163 0.00326 0.00504
O19 -0.00266 -0.00741 0.00024
O20 0.00028 0.00149 -0.00456
O21 0.00021 0.00133 -0.00631
O22 0.00034 0.00289 0.00700
O23 -0.00073 -0.00059 0.00082
O24 0.00362 0.00362 -0.00461
O25 -0.00158 0.00237 -0.00516
O26 -0.01718 0.01775 0.02558
O27 0.04519 -0.08248 0.20383
O28 0.00026 0.00046 -0.00306
O29 -0.00055 -0.00068 -0.00259
O30 0.00277 0.00014 0.00796
O31 0.00025 0.00168 0.00239
O32 -0.00033 -0.00085 -0.00138
O33 0.00040 0.00150 -0.00453
O34 -0.00114 0.00093 0.00641
O35 -0.01535 0.00926 -0.01407
O36 0.00061 -0.00185 -0.00104

P2 moved by -0.00150 -0.00105 -0.01489; energy -94700.686955
Tl1 0.01041 0.00648 0.01176
Tl2 -0.00044 -0.00065 0.00606
Tl3 0.00097 -0.00096 -0.00564
Tl4 -0.00251 -0.00351 -0.00195
K1 -0.00049 -0.00087 -0.00850
K2 0.00884 0.00156 -0.00483
K3 -0.00642 -0.01116 0.00337
K4 -0.00056 0.00110 -0.00347
Rb1 0.00534 -0.00829 -0.00869
Rb2 -0.00521 0.01125 -0.01481
Rb3 -0.00009 0.00042 -0.00001
Rb4 0.00082 0.00431 -0.00150
P1 -0.00016 0.00024 -0.01046
P2 -0.11630 0.14195 0.95927
P3 0.01347 -0.05762 -0.02721
P4 -0.00702 -0.00468 -0.01375
P5 -0.00153 -0.00032 -0.01084
P6 0.00508 -0.00076 0.01529
P7 -0.00091 0.00289 0.00222
P8 0.00105 0.00138 -0.00985
P9 -0.00211 0.00156 -0.00695
P10 0.00559 0.00946 0.01770
P11 -0.11614 0.02980 -0.02126
P12 -0.00158 -0.00072 -0.00448
O1 0.00145 -0.00075 0.00349
O2 -0.01626 -0.07227 -0.08789
O3 -0.01288 0.00621 -0.00648
O4 0.00064 0.00474 0.00621
O5 0.00051 0.00076 0.00496
O6 -0.05387 -0.01659 -0.09526
O7 0.02959 0.01034 -0.00321
O8 0.00408 0.00253 0.00748
O9 -0.00090 -0.00207 0.00627
O10 0.26334 -0.10567 -0.52212
O11 -0.00356 0.01305 0.00862
O12 0.00114 0.00181 0.00521
O13 0.00399 -0.00156 0.00557
O14 -0.00016 -0.00152 -0.00333
O15 -0.00057 -0.00099 -0.00324
O16 -0.00075 0.00112 0.00526
O17 0.00041 -0.00040 0.00451
O18 -0.00202 -0.00339 -0.00504
O19 0.00288 0.00770 -0.00044
O20 0.00018 -0.00139 0.00452
O21 -0.00012 -0.00133 0.00571
O22 -0.00006 -0.00299 -0.00736
O23 0.00055 0.00018 -0.00011
O24 -0.00390 -0.00397 0.00423
O25 0.00297 -0.00149 0.00483
O26 0.01675 -0.01756 -0.02509
O27 -0.03747 0.07189 -0.18876
O28 -0.00013 0.00038 0.00295
O29 0.00012 0.00044 0.00310
O30 -0.00304 -0.00024 -0.00861
O31 -0.00018 -0.00158 -0.00250
O32 0.00073 0.00165 0.00174
O33 0.00026 -0.00158 0.00445
O34 0.00172 -0.00060 -0.00710
O35 0.01513 -0.00956 0.01473
O36 -0.00062 0.00185 0.00117

P3 moved by 0.01500 -0.00001 0.00000; energy -94700.688793
Tl1 0.00680 0.00493 0.00174
Tl2 0.00095 0.00502 -0.01357
Tl3 -0.00235 -0.00112 -0.00481
Tl4 0.03428 0.00005 0.00289
K1 0.00040 -0.00043 0.00145
K2 0.00056 0.00609 -0.00275
K3 -0.00130 -0.00182 0.00046
K4 0.00082 -0.00031 -0.00044
Rb1 0.00052 -0.00037 -0.00031
Rb2 -0.00189 0.00192 0.00013
Rb3 0.00142 -0.00121 0.00221
Rb4 -0.00101 0.00412 0.00141
P1 -0.00118 0.00007 0.00173
P2 -0.02035 -0.04938 -0.00800
P3 -0.69790 -0.21712 0.01851
P4 -0.00111 0.00031 -0.00009
P5 -0.00039 0.00077 0.00130
P6 0.06840 -0.09002 0.10852
P7 0.01018 -0.01843 -0.01600
P8 0.00172 0.00012 0.00033
P9 -0.00112 -0.00215 0.00364
P10 0.00670 -0.00587 0.00206
P11 0.00881 -0.00681 0.00064
P12 -0.00115 -0.00062 -0.00085
O1 0.00020 0.00001 -0.00020
O2 0.09192 -0.01863 -0.05320
O3 0.22310 -0.00718 0.02169
O4 0.00057 -0.00031 -0.00054
O5 -0.00033 -0.00004 -0.00004
O6 0.01735 0.00566 -0.00213
O7 -0.00533 0.00204 -0.00009
O8 0.00064 -0.00005 0.00027
O9 0.00091 -0.00009 -0.00086
O10 -0.00425 0.01025 0.00757
O11 0.08403 0.01856 -0.02082
O12 0.00030 -0.00046 -0.00050
O13 0.00031 -0.00018 -0.00091
O14 -0.00401 0.03704 0.00306
O15 -0.00611 0.00449 -0.00113
O16 -0.00002 -0.00038 0.00011
O17 0.00098 0.00059 -0.00054
O18 -0.03378 0.00647 -0.01266
O19 0.23303 0.27525 -0.00589
O20 -0.00127 -0.00053 -0.00042
O21 -0.00055 0.00110 -0.00097
O22 0.00641 0.00987 -0.03540
O23 -0.00403 0.00285 0.00625
O24 -0.00166 0.00083 0.00048
O25 -0.00005 0.00097 -0.00091
O26 -0.00234 0.00332 0.00222
O27 -0.00423 0.01048 -0.00385
O28 0.00052 0.00047 -0.00072
O29 0.00039 0.00056 -0.00014
O30 -0.00279 -0.00016 -0.00007
O31 0.00121 0.00555 0.00271
O32 0.00013 0.00025 0.00054
O33 -0.00051 0.00060 -0.00193
O34 -0.00228 0.00208 -0.00043
O35 -0.00204 0.00116 -0.00124
O36 0.00179 -0.00022 0.00045

P3 moved by -0.01500 0.00001 0.00000; energy -94700.688651
Tl1 -0.00657 -0.00492 -0.00126
Tl2 -0.00102 -0.00513 0.01418
Tl3 0.00301 0.00150 0.00393
Tl4 -0.03449 -0.00005 -0.00288
K1 -0.00013 0.00060 -0.00194
K2 -0.00083 -0.00625 0.00260
K3 0.00130 0.00162 -0.00039
K4 -0.00058 0.00043 0.00003
Rb1 -0.00054 0.00021 0.00067
Rb2 0.00200 -0.00185 0.00017
Rb3 -0.00128 0.00129 -0.00196
Rb4 0.00081 -0.00434 -0.00150
P1 0.00094 0.00143 -0.00029
P2 0.02229 0.05069 0.00754
P3 0.72574 0.19417 -0.00134
P4 -0.00018 0.00044 -0.00107
P5 -0.00036 -0.00051 0.00119
P6 -0.06971 0.09170 -0.10963
P7 -0.01045 0.01845 0.01356
P8 -0.00319 -0.00014 -0.00011
P9 -0.00071 0.00083 -0.00190
P10 -0.00688 0.00517 -0.00023
P11 -0.00918 0.00673 -0.00194
P12 0.00038 -0.00089 -0.00030
O1 -0.00032 -0.00003 0.00005
O2 -0.09174 0.01627 0.05266
O3 -0.25261 0.01181 -0.03092
O4 0.00004 -0.00057 0.00025
O5 -0.00006 0.00023 -0.00005
O6 -0.01826 -0.00635 0.00239
O7 0.00593 -0.00195 -0.00022
O8 -0.00006 0.00014 0.00032
O9 -0.00055 -0.00005 0.00046
O10 0.00366 -0.01031 -0.00876
O11 -0.08398 -0.01522 0.01592
O12 -0.00042 -0.00004 0.00050
O13 0.00054 -0.00020 -0.00020
O14 0.00440 -0.03727 -0.00176
O15 0.00683 -0.00357 0.00128
O16 0.00081 -0.00017 -0.00040
O17 -0.00085 -0.00026 0.00038
O18 0.03304 -0.00652 0.01243
O19 -0.22998 -0.25970 0.00482
O20 0.00170 0.00062 0.00041
O21 0.00058 -0.00106 0.00030
O22 -0.00614 -0.01008 0.03531
O23 0.00382 -0.00335 -0.00556
O24 0.00142 -0.00119 -0.00083
O25 0.00143 -0.00009 0.00058
O26 0.00201 -0.00319 -0.00176
O27 0.00394 -0.01019 0.00470
O28 -0.00038 0.00038 0.00059
O29 -0.00081 -0.00080 0.00066
O30 0.00258 0.00007 -0.00059
O31 -0.00116 -0.00552 -0.00283
O32 0.00027 0.00056 -0.00018
O33 0.00122 -0.00069 0.00178
O34 0.00287 -0.00175 -0.00025
O35 0.00169 -0.00138 0.00167
O36 -0.00181 0.00020 -0.00031

P3 moved by 0.00077 0.01498 0.00000; energy -94700.685381
Tl1 -0.00199 -0.00498 0.00310
Tl2 0.00525 -0.00020 -0.02172
Tl3 0.00173 -0.01034 0.00278
Tl4 0.01398 -0.01434 0.00944
K1 -0.00313 0.00285 -0.00654
K2 0.00712 0.00841 -0.00436
K3 0.00049 0.00529 0.00025
K4 0.00035 0.00236 0.00008
Rb1 -0.00059 0.00227 0.00120
Rb2 0.00091 -0.00312 0.00335
Rb3 0.00041 0.00054 -0.00150
Rb4 0.00142 0.01404 0.00410
P1 -0.00195 0.00579 -0.00044
P2 -0.00328 0.09617 0.05122
P3 -0.26183 -1.15267 0.24112
P4 0.00011 0.00307 0.00097
P5 0.00052 -0.00239 0.00055
P6 -0.03063 0.00867 -0.02636
P7 -0.00697 0.01681 0.00088
P8 -0.00028 -0.00387 0.00055
P9 -0.00216 -0.00760 0.00743
P10 0.00130 0.01605 -0.00011
P11 -0.02271 0.01770 -0.00391
P12 -0.00084 0.00126 -0.00542
O1 0.00184 -0.00202 0.00223
O2 -0.02627 0.11911 0.07142
O3 -0.01263 0.07267 -0.01177
O4 0.00046 -0.00280 -0.00072
O5 0.00063 0.00071 0.00033
O6 -0.01217 -0.01559 -0.00821
O7 0.00774 -0.00106 0.00125
O8 -0.00044 -0.00088 0.00024
O9 0.00054 -0.00398 0.00103
O10 0.00655 -0.01162 -0.01307
O11 0.02145 0.30341 -0.28817
O12 -0.00036 -0.00134 -0.00137
O13 -0.00101 0.00035 -0.00115
O14 0.00799 -0.00238 0.00053
O15 0.00287 -0.00561 0.00303
O16 0.00014 0.00250 0.00126
O17 0.00129 0.00435 -0.00059
O18 0.00222 0.00080 0.00194
O19 0.28633 0.58217 -0.02135
O20 0.00012 0.00115 -0.00073
O21 -0.00359 0.00555 -0.00168
O22 0.00018 0.00481 0.00788
O23 0.00271 -0.00513 -0.00160
O24 -0.00116 0.00446 0.00035
O25 -0.00093 0.00250 -0.00235
O26 0.00282 -0.01054 -0.00469
O27 0.01355 -0.01665 0.00535
O28 0.00053 0.00143 -0.00037
O29 -0.00009 -0.00081 0.00050
O30 -0.00150 -0.00632 0.00069
O31 -0.00028 -0.00789 0.00018
O32 0.00021 -0.00097 0.00177
O33 -0.00028 0.00112 -0.00564
O34 -0.00004 -0.00385 -0.00005
O35 0.00237 -0.00680 0.00368
O36 0.00102 -0.00261 0.00316

P3 moved by -0.00077 -0.01498 0.00000; energy -94700.685544
Tl1 0.00221 0.00507 -0.00260
Tl2 -0.00520 0.00000 0.02228
Tl3 -0.00111 0.01066 -0.00370
Tl4 -0.01461 0.01427 -0.00957
K1 0.00345 -0.00265 0.00614
K2 -0.00757 -0.00859 0.00427
K3 -0.00051 -0.00551 -0.00021
K4 -0.00010 -0.00226 -0.00048
Rb1 0.00058 -0.00243 -0.00086
Rb2 -0.00080 0.00321 -0.00306
Rb3 -0.00026 -0.00048 0.00176
Rb4 -0.00156 -0.01424 -0.00414
P1 0.00170 -0.00435 0.00196
P2 0.00542 -0.09572 -0.05311
P3 0.22384 1.11834 -0.25285
P4 -0.00142 -0.00230 -0.00216
P5 -0.00128 0.00274 0.00188
P6 0.03047 -0.00817 0.02588
P7 0.00662 -0.01693 -0.00329
P8 -0.00120 0.00386 -0.00039
P9 0.00034 0.00625 -0.00579
P10 -0.00139 -0.01685 0.00194
P11 0.02285 -0.01773 0.00267
P12 0.00007 -0.00282 0.00428
O1 -0.00198 0.00204 -0.00241
O2 0.03017 -0.12373 -0.07650
O3 0.01410 -0.07469 0.01274
O4 0.00016 0.00192 0.00041
O5 -0.00104 -0.00055 -0.00042
O6 0.01135 0.01489 0.00864
O7 -0.00724 0.00097 -0.00156
O8 0.00103 0.00098 0.00036
O9 -0.00017 0.00388 -0.00149
O10 -0.00724 0.01152 0.01198
O11 -0.02211 -0.31041 0.30831
O12 0.00025 0.00084 0.00139
O13 0.00190 -0.00076 0.00007
O14 -0.00757 0.00245 0.00082
O15 -0.00216 0.00659 -0.00291
O16 0.00065 -0.00305 -0.00152
O17 -0.00117 -0.00401 0.00047
O18 -0.00275 -0.00087 -0.00208
O19 -0.25272 -0.53435 0.01911
O20 0.00032 -0.00107 0.00072
O21 0.00368 -0.00560 0.00109
O22 0.00012 -0.00484 -0.00833
O23 -0.00282 0.00477 0.00224
O24 0.00091 -0.00482 -0.00067
O25 0.00232 -0.00163 0.00205
O26 -0.00322 0.01071 0.00517
O27 -0.01408 0.01707 -0.00446
O28 -0.00039 -0.00054 0.00027
O29 -0.00033 0.00062 0.00001
O30 0.00123 0.00626 -0.00133
O31 0.00038 0.00802 -0.00031
O32 0.00019 0.00180 -0.00142
O33 0.00095 -0.00115 0.00555
O34 0.00061 0.00420 -0.00061
O35 -0.00281 0.00656 -0.00327
O36 -0.00104 0.00261 -0.00302

P3 moved by 0.00150 0.00105 0.01489; energy -94700.687009
Tl1 -0.00106 0.00118 0.00418
Tl2 -0.00569 -0.01165 0.00304
Tl3 -0.00953 0.01467 0.01998
Tl4 0.01412 0.00200 -0.00856
K1 0.00519 -0.00738 0.00739
K2 -0.00491 -0.00629 -0.00764
K3 0.00066 0.00204 0.00143
K4 -0.00046 0.00078 -0.00069
Rb1 -0.00060 0.00110 0.00412
Rb2 0.00091 -0.00018 0.00915
Rb3 0.00052 -0.00018 0.00415
Rb4 0.00057 0.00428 -0.00239
P1 0.00257 0.00275 0.00613
P2 0.00864 0.11586 0.01981
P3 -0.07527 0.16978 -0.95397
P4 0.00029 -0.00037 0.01120
P5 -0.00122 -0.00433 0.01272
P6 0.04898 -0.03686 0.02986
P7 0.00261 -0.00246 -0.01870
P8 -0.00546 0.00007 0.01290
P9 0.00296 0.00739 0.00719
P10 -0.00220 0.00330 -0.00174
P11 -0.01292 0.00118 -0.01622
P12 0.00000 0.00224 0.00756
O1 -0.00214 0.00033 -0.00353
O2 -0.05497 0.06586 0.19082
O3 0.07074 -0.01210 0.08862
O4 0.00015 -0.00278 -0.00435
O5 -0.00009 0.00256 -0.00290
O6 -0.01632 -0.02298 0.00007
O7 0.00340 0.00077 0.00791
O8 -0.00020 -0.00011 -0.00438
O9 -0.00006 0.00158 -0.00156
O10 0.00483 -0.01716 -0.01647
O11 -0.00793 -0.29865 0.51498
O12 0.00125 -0.00148 -0.00662
O13 -0.00135 0.00247 -0.00668
O14 -0.00173 0.01509 0.00739
O15 0.00114 -0.00075 0.00432
O16 0.00141 -0.00173 -0.00556
O17 -0.00389 -0.00335 -0.00548
O18 -0.00940 0.00091 0.00162
O19 0.03029 0.03807 0.09308
O20 0.00292 0.00149 -0.00859
O21 0.00458 0.00368 -0.00590
O22 -0.00727 0.00840 -0.00872
O23 -0.00063 -0.00439 0.00907
O24 0.00281 0.00067 -0.00767
O25 -0.00012 0.00086 -0.00550
O26 0.00137 -0.00125 0.00279
O27 0.01181 -0.02159 0.02391
O28 0.00020 -0.00399 -0.00478
O29 -0.00121 -0.00485 -0.00221
O30 0.00093 -0.00050 0.00160
O31 0.00011 0.00057 0.00473
O32 -0.00043 -0.00056 -0.00230
O33 -0.00142 -0.00164 -0.00092
O34 0.00014 0.00001 -0.00044
O35 0.00135 -0.00195 0.00756
O36 0.00104 -0.00049 -0.00486

P3 moved by -0.00150 -0.00105 -0.01489; energy -94700.687097
Tl1 0.00130 -0.00116 -0.00363
Tl2 0.00579 0.01165 -0.00251
Tl3 0.01000 -0.01421 -0.02070
Tl4 -0.01453 -0.00212 0.00837
K1 -0.00491 0.00750 -0.00788
K2 0.00463 0.00625 0.00745
K3 -0.00067 -0.00225 -0.00135
K4 0.00071 -0.00065 0.00026
Rb1 0.00058 -0.00125 -0.00377
Rb2 -0.00081 0.00023 -0.00889
Rb3 -0.00038 0.00027 -0.00388
Rb4 -0.00076 -0.00449 0.00229
P1 -0.00280 -0.00119 -0.00472
P2 -0.00653 -0.11593 -0.02073
P3 0.07566 -0.12103 0.93407
P4 -0.00160 0.00112 -0.01238
P5 0.00047 0.00458 -0.01033
P6 -0.04948 0.03826 -0.02947
P7 -0.00277 0.00227 0.01617
P8 0.00391 -0.00015 -0.01272
P9 -0.00475 -0.00863 -0.00553
P10 0.00213 -0.00403 0.00365
P11 0.01282 -0.00107 0.01502
P12 -0.00076 -0.00373 -0.00873
O1 0.00202 -0.00036 0.00339
O2 0.06320 -0.07880 -0.20347
O3 -0.07380 0.01069 -0.08799
O4 0.00046 0.00188 0.00406
O5 -0.00030 -0.00237 0.00284
O6 0.01561 0.02239 0.00011
O7 -0.00284 -0.00082 -0.00827
O8 0.00079 0.00021 0.00499
O9 0.00041 -0.00176 0.00119
O10 -0.00551 0.01714 0.01523
O11 0.00527 0.26809 -0.48090
O12 -0.00136 0.00098 0.00663
O13 0.00223 -0.00286 0.00559
O14 0.00201 -0.01500 -0.00618
O15 -0.00048 0.00172 -0.00420
O16 -0.00062 0.00123 0.00533
O17 0.00395 0.00366 0.00532
O18 0.00882 -0.00102 -0.00187
O19 -0.03278 -0.04273 -0.09405
O20 -0.00242 -0.00137 0.00852
O21 -0.00449 -0.00364 0.00533
O22 0.00773 -0.00864 0.00826
O23 0.00045 0.00399 -0.00832
O24 -0.00305 -0.00102 0.00732
O25 0.00151 0.00002 0.00518
O26 -0.00174 0.00135 -0.00237
O27 -0.01228 0.02210 -0.02317
O28 -0.00006 0.00482 0.00467
O29 0.00076 0.00455 0.00273
O30 -0.00120 0.00039 -0.00228
O31 -0.00004 -0.00048 -0.00484
O32 0.00083 0.00136 0.00267
O33 0.00207 0.00156 0.00084
O34 0.00043 0.00032 -0.00026
O35 -0.00176 0.00168 -0.00714
O36 -0.00105 0.00046 0.00501

P4 moved by 0.01500 -0.00001 0.00000; energy -94700.684575
Tl1 0.00386 -0.00426 -0.00530
Tl2 0.00121 -0.00041 0.00152
Tl3 -0.00209 -0.00165 0.00013
Tl4 0.00100 -0.00086 0.00042
K1 0.00387 0.00342 -0.01551
K2 -0.00072 0.00052 0.00186
K3 -0.00557 -0.00057 0.00428
K4 0.00215 0.00089 -0.00016
Rb1 0.02668 -0.00188 0.00195
Rb2 -0.00205 0.01347 0.00641
Rb3 -0.00019 0.00209 -0.00064
Rb4 -0.00044 -0.00023 -0.00011
P1 -0.03029 0.00002 0.01530
P2 -0.00392 0.00124 0.00652
P3 -0.00029 0.00168 0.00055
P4 -1.27686 -0.03397 0.22697
P5 0.06839 -0.03021 0.04442
P6 -0.00235 0.00097 0.00163
P7 -0.00026 0.00023 -0.00060
P8 0.00545 -0.01378 -0.00299
P9 0.00604 0.00136 -0.00080
P10 0.00327 -0.00062 -0.00007
P11 0.00266 0.00084 -0.00155
P12 0.00449 -0.01091 -0.00418
O1 0.01468 0.00251 0.00157
O2 0.00094 -0.00178 -0.00093
O3 0.00025 -0.00100 -0.00023
O4 0.09811 0.05801 0.00271
O5 -0.01746 -0.00182 -0.00588
O6 0.00253 0.00015 -0.00028
O7 -0.00107 -0.00097 0.00107
O8 0.76381 0.08351 -0.04488
O9 0.00932 0.00114 -0.00498
O10 -0.00194 -0.00154 -0.00676
O11 0.00107 -0.00073 0.00012
O12 0.25917 -0.05369 -0.26540
O13 0.09860 -0.03650 0.04687
O14 0.00066 -0.00068 -0.00009
O15 -0.00006 0.00050 0.00031
O16 -0.00864 0.00977 0.00327
O17 -0.00193 -0.00435 0.00242
O18 0.00084 0.00104 -0.00016
O19 -0.00010 -0.00018 -0.00084
O20 0.00048 0.00488 0.00116
O21 -0.00622 0.00637 -0.00768
O22 0.00171 -0.00116 -0.00221
O23 -0.00028 -0.00019 -0.00010
O24 -0.00379 0.00153 0.00158
O25 -0.00334 0.00334 -0.00180
O26 -0.00115 0.00009 0.00092
O27 -0.00052 0.00062 -0.00128
O28 -0.00139 0.00206 0.00172
O29 -0.00011 -0.00458 -0.00406
O30 -0.00164 0.00014 -0.00086
O31 0.00005 -0.00023 -0.00023
O32 -0.00266 0.00186 0.00113
O33 -0.00102 -0.00116 0.00159
O34 -0.00200 -0.00060 0.00097
O35 -0.00136 0.00000 0.00113
O36 0.00048 0.00622 0.00004

P4 moved by -0.01500 0.00001 0.00000; energy -94700.684967
Tl1 -0.00356 0.00427 0.00583
Tl2 -0.00121 0.00030 -0.00099
Tl3 0.00266 0.00205 -0.00091
Tl4 -0.00142 0.00081 -0.00045
K1 -0.00358 -0.00321 0.01493
K2 0.00043 -0.00059 -0.00202
K3 0.00555 0.00035 -0.00419
K4 -0.00189 -0.00080 -0.00029
Rb1 -0.02688 0.00170 -0.00153
Rb2 0.00211 -0.01337 -0.00614
Rb3 0.00035 -0.00203 0.00089
Rb4 0.00024 -0.00001 0.00003
P1 0.02972 0.00171 -0.01375
P2 0.00554 -0.00046 -0.00705
P3 0.00063 0.00010 -0.00134
P4 1.20095 0.01814 -0.23478
P5 -0.06885 0.03117 -0.04280
P6 0.00240 0.00016 -0.00197
P7 0.00007 -0.00035 -0.00184
P8 -0.00687 0.01388 0.00319
P9 -0.00786 -0.00268 0.00244
P10 -0.00338 -0.00010 0.00200
P11 -0.00281 -0.00077 0.00031
P12 -0.00530 0.00932 0.00302
O1 -0.01471 -0.00249 -0.00169
O2 -0.00022 0.00056 0.00233
O3 -0.00084 -0.00068 0.00053
O4 -0.09631 -0.05882 -0.00281
O5 0.01696 0.00181 0.00599
O6 -0.00322 -0.00084 0.00051
O7 0.00163 0.00092 -0.00140
O8 -0.68713 -0.07244 0.04087
O9 -0.00889 -0.00130 0.00447
O10 0.00130 0.00170 0.00572
O11 -0.00146 0.00047 0.00010
O12 -0.26129 0.05622 0.27955
O13 -0.09788 0.03799 -0.05031
O14 -0.00035 0.00063 0.00138
O15 0.00073 0.00047 -0.00021
O16 0.00931 -0.01036 -0.00344
O17 0.00205 0.00468 -0.00257
O18 -0.00121 -0.00121 0.00014
O19 0.00030 0.00029 0.00040
O20 -0.00009 -0.00478 -0.00118
O21 0.00604 -0.00630 0.00692
O22 -0.00144 0.00104 0.00189
O23 0.00010 -0.00021 0.00078
O24 0.00354 -0.00190 -0.00193
O25 0.00473 -0.00247 0.00149
O26 0.00078 0.00001 -0.00050
O27 0.00013 -0.00020 0.00205
O28 0.00154 -0.00117 -0.00181
O29 -0.00035 0.00415 0.00447
O30 0.00140 -0.00023 0.00018
O31 0.00001 0.00031 0.00011
O32 0.00308 -0.00102 -0.00076
O33 0.00169 0.00110 -0.00168
O34 0.00256 0.00095 -0.00170
O35 0.00096 -0.00026 -0.00069
O36 -0.00045 -0.00621 0.00012

P4 moved by 0.00077 0.01498 0.00000; energy -94700.689297
Tl1 -0.00129 0.00210 0.00484
Tl2 -0.00091 0.00332 -0.00156
Tl3 0.00160 0.01186 -0.00247
Tl4 -0.00127 0.00281 -0.00181
K1 0.00219 -0.00504 -0.00595
K2 0.00126 -0.00405 -0.00045
K3 -0.00052 -0.00373 -0.00580
K4 0.00328 -0.00021 0.00380
Rb1 0.00339 -0.00779 -0.00109
Rb2 0.00980 0.01634 0.00853
Rb3 0.00320 0.01026 -0.00538
Rb4 -0.00110 0.00199 0.00298
P1 -0.05255 0.09152 0.11971
P2 0.00175 0.00002 0.00505
P3 0.00008 0.00361 -0.00128
P4 -0.08310 -0.62655 -0.07302
P5 -0.08556 0.00649 -0.03129
P6 0.00079 0.00411 -0.00108
P7 0.00057 0.00211 -0.00003
P8 -0.00889 0.02188 0.00273
P9 -0.00665 0.01657 0.00390
P10 0.00010 -0.00335 -0.00041
P11 -0.00023 -0.00458 0.00143
P12 -0.01562 0.02273 -0.01128
O1 0.03030 -0.01742 0.00128
O2 0.00024 -0.00191 0.00007
O3 0.00041 -0.00213 0.00117
O4 0.06778 0.22407 0.02859
O5 0.01684 0.02027 0.00260
O6 -0.00102 0.00017 -0.00193
O7 0.00101 0.00206 -0.00107
O8 0.11457 0.10258 -0.00072
O9 0.00980 0.00750 -0.03615
O10 -0.00066 0.00087 -0.00341
O11 -0.00024 -0.00138 0.00125
O12 -0.04235 0.10122 0.07893
O13 -0.01311 0.12016 -0.07637
O14 0.00012 -0.00221 -0.00023
O15 0.00018 0.00036 0.00019
O16 0.01351 -0.01373 -0.00516
O17 -0.00110 -0.00727 0.00137
O18 -0.00054 -0.00182 0.00064
O19 0.00013 -0.00187 0.00077
O20 0.00340 -0.01104 -0.00030
O21 0.01133 -0.01140 0.01431
O22 0.00021 -0.00287 0.00007
O23 -0.00039 -0.00259 -0.00017
O24 0.00154 -0.00495 -0.00360
O25 0.00651 -0.00723 0.00357
O26 -0.00014 0.00256 0.00049
O27 -0.00124 0.00186 -0.00203
O28 0.00232 -0.01391 -0.00470
O29 -0.00252 -0.03087 -0.01684
O30 -0.00002 0.00050 -0.00020
O31 -0.00090 -0.00064 -0.00112
O32 0.00424 -0.00227 0.00233
O33 0.00148 -0.00647 -0.00028
O34 -0.00048 0.00254 0.00141
O35 0.00070 0.00274 -0.00149
O36 0.00781 -0.00790 0.00662

P4 moved by -0.00077 -0.01498 0.00000; energy -94700.689125
Tl1 0.00156 -0.00214 -0.00433
Tl2 0.00092 -0.00341 0.00211
Tl3 -0.00104 -0.01144 0.00165
Tl4 0.00086 -0.00288 0.00179
K1 -0.00194 0.00518 0.00548
K2 -0.00156 0.00399 0.00030
K3 0.00052 0.00359 0.00588
K4 -0.00302 0.00034 -0.00424
Rb1 -0.00339 0.00767 0.00143
Rb2 -0.00948 -0.01602 -0.00805
Rb3 -0.00307 -0.01021 0.00565
Rb4 0.00092 -0.00223 -0.00308
P1 0.05195 -0.09135 -0.11919
P2 -0.00010 0.00072 -0.00562
P3 0.00026 -0.00185 0.00049
P4 0.09571 0.65905 0.09351
P5 0.08509 -0.00623 0.03342
P6 -0.00077 -0.00298 0.00078
P7 -0.00079 -0.00221 -0.00243
P8 0.00720 -0.02202 -0.00260
P9 0.00486 -0.01788 -0.00229
P10 -0.00019 0.00264 0.00227
P11 0.00009 0.00463 -0.00269
P12 0.01500 -0.02434 0.01011
O1 -0.03049 0.01749 -0.00140
O2 0.00048 0.00071 0.00134
O3 -0.00101 0.00046 -0.00089
O4 -0.07527 -0.25324 -0.03930
O5 -0.01727 -0.02022 -0.00266
O6 0.00032 -0.00085 0.00216
O7 -0.00045 -0.00210 0.00073
O8 -0.11739 -0.10522 0.00129
O9 -0.00946 -0.00759 0.03589
O10 0.00000 -0.00066 0.00242
O11 -0.00015 0.00114 -0.00103
O12 0.04388 -0.10428 -0.08226
O13 0.01024 -0.11739 0.06858
O14 0.00020 0.00214 0.00151
O15 0.00050 0.00059 -0.00007
O16 -0.01277 0.01335 0.00500
O17 0.00120 0.00760 -0.00148
O18 0.00017 0.00165 -0.00067
O19 0.00007 0.00199 -0.00121
O20 -0.00284 0.01108 0.00031
O21 -0.01149 0.01161 -0.01513
O22 0.00006 0.00274 -0.00041
O23 0.00022 0.00218 0.00087
O24 -0.00178 0.00463 0.00326
O25 -0.00509 0.00813 -0.00386
O26 -0.00023 -0.00245 -0.00005
O27 0.00085 -0.00143 0.00281
O28 -0.00220 0.01480 0.00463
O29 0.00212 0.03024 0.01712
O30 -0.00024 -0.00061 -0.00046
O31 0.00097 0.00071 0.00101
O32 -0.00388 0.00306 -0.00196
O33 -0.00081 0.00641 0.00022
O34 0.00105 -0.00224 -0.00209
O35 -0.00111 -0.00300 0.00192
O36 -0.00793 0.00794 -0.00650

P4 moved by 0.00150 0.00105 0.01489; energy -94700.686725
Tl1 -0.00710 0.01189 0.01318
Tl2 -0.00017 -0.00043 0.00000
Tl3 -0.00078 -0.00438 0.00158
Tl4 0.00108 -0.00131 0.00545
K1 -0.00839 -0.00245 0.00506
K2 0.00072 0.00031 0.00865
K3 0.00473 -0.01064 0.01451
K4 0.00212 0.00276 0.00192
Rb1 -0.00227 -0.00333 -0.00730
Rb2 0.00643 0.01289 -0.00370
Rb3 0.00034 -0.00022 -0.00515
Rb4 -0.00077 0.00056 0.00398
P1 -0.01594 0.06350 0.03450
P2 0.00724 0.00548 0.01288
P3 0.00060 0.00270 0.01126
P4 0.12466 -0.14983 -0.99078
P5 0.10477 -0.03389 0.03163
P6 0.00290 0.00066 0.00387
P7 0.00126 -0.00203 0.00801
P8 -0.00265 -0.01145 -0.01763
P9 -0.00041 -0.00200 -0.00171
P10 -0.00221 -0.00197 0.01169
P11 0.00019 -0.00199 0.01183
P12 -0.00357 0.00269 -0.01960
O1 0.01440 -0.00811 0.00789
O2 0.00028 -0.00623 -0.00567
O3 -0.00216 -0.00029 -0.00359
O4 0.02392 0.08004 0.09488
O5 -0.02620 -0.00528 -0.00252
O6 -0.00413 -0.00297 -0.00725
O7 0.00057 0.00102 -0.00721
O8 0.03169 0.01366 0.09833
O9 0.00419 -0.01182 -0.01028
O10 -0.00066 -0.00168 -0.00549
O11 0.00072 0.00153 -0.00636
O12 -0.25936 0.09842 0.54829
O13 0.03819 -0.07560 0.17517
O14 -0.00012 -0.00075 -0.00271
O15 -0.00217 0.00254 -0.00565
O16 -0.01794 0.01909 0.02172
O17 0.00040 0.00148 0.00205
O18 -0.00137 -0.00336 -0.00329
O19 -0.00099 -0.00049 -0.00353
O20 0.00154 0.00199 0.00803
O21 -0.01217 0.01243 -0.01731
O22 0.00038 -0.00154 -0.00143
O23 -0.00051 0.00177 -0.00469
O24 -0.00257 0.00056 0.00859
O25 0.00108 0.00188 0.00284
O26 0.00093 -0.00119 -0.00555
O27 -0.00338 0.00178 -0.00585
O28 0.00001 0.00049 0.00391
O29 -0.00246 -0.00851 -0.00126
O30 -0.00004 0.00138 -0.00343
O31 -0.00017 0.00044 -0.00496
O32 0.00104 0.00100 0.00524
O33 0.00081 -0.00096 -0.00020
O34 0.00458 0.00444 -0.00545
O35 0.00005 0.00195 -0.00689
O36 -0.00112 0.00336 0.00946

P4 moved by -0.00150 -0.00105 -0.01489; energy -94700.686861
Tl1 0.00736 -0.01192 -0.01280
Tl2 0.00018 0.00032 0.00050
Tl3 0.00134 0.00479 -0.00236
Tl4 -0.00149 0.00126 -0.00549
K1 0.00883 0.00270 -0.00567
K2 -0.00104 -0.00037 -0.00885
K3 -0.00472 0.01029 -0.01425
K4 -0.00188 -0.00265 -0.00232
Rb1 0.00234 0.00316 0.00762
Rb2 -0.00632 -0.01273 0.00393
Rb3 -0.00019 0.00032 0.00538
Rb4 0.00059 -0.00082 -0.00407
P1 0.01575 -0.06281 -0.03236
P2 -0.00551 -0.00466 -0.01342
P3 -0.00027 -0.00089 -0.01208
P4 -0.08207 0.13400 0.96270
P5 -0.10611 0.03495 -0.02952
P6 -0.00289 0.00044 -0.00424
P7 -0.00150 0.00186 -0.01047
P8 0.00123 0.01141 0.01786
P9 -0.00140 0.00071 0.00339
P10 0.00212 0.00125 -0.00983
P11 -0.00030 0.00207 -0.01311
P12 0.00279 -0.00413 0.01838
O1 -0.01443 0.00804 -0.00815
O2 0.00042 0.00499 0.00708
O3 0.00158 -0.00140 0.00391
O4 -0.02437 -0.08400 -0.09485
O5 0.02589 0.00541 0.00243
O6 0.00339 0.00223 0.00743
O7 -0.00003 -0.00108 0.00691
O8 -0.03733 -0.01426 -0.09767
O9 -0.00382 0.01198 0.00976
O10 -0.00005 0.00184 0.00448
O11 -0.00111 -0.00182 0.00660
O12 0.23022 -0.08932 -0.50904
O13 -0.04464 0.08601 -0.18848
O14 0.00044 0.00073 0.00401
O15 0.00285 -0.00158 0.00578
O16 0.01874 -0.01970 -0.02201
O17 -0.00029 -0.00116 -0.00220
O18 0.00101 0.00322 0.00329
O19 0.00118 0.00059 0.00311
O20 -0.00110 -0.00187 -0.00807
O21 0.01209 -0.01239 0.01646
O22 -0.00011 0.00142 0.00113
O23 0.00034 -0.00216 0.00537
O24 0.00231 -0.00091 -0.00892
O25 0.00030 -0.00100 -0.00316
O26 -0.00130 0.00130 0.00600
O27 0.00296 -0.00135 0.00663
O28 0.00012 0.00035 -0.00402
O29 0.00201 0.00812 0.00153
O30 -0.00024 -0.00147 0.00277
O31 0.00025 -0.00033 0.00483
O32 -0.00065 -0.00020 -0.00487
O33 -0.00014 0.00089 0.00009
O34 -0.00399 -0.00410 0.00478
O35 -0.00047 -0.00221 0.00734
O36 0.00110 -0.00338 -0.00925

P5 moved by 0.01500 -0.00001 0.00000; energy -94700.688422
Tl1 -0.00270 0.00288 0.00063
Tl2 0.00076 -0.00114 -0.00096
Tl3 0.00047 0.00752 -0.00316
Tl4 -0.00062 -0.00050 0.00151
K1 0.02644 0.00130 0.00145
K2 -0.00401 -0.00188 -0.00431
K3 0.00105 -0.00162 0.00253
K4 -0.00013 0.00581 0.00132
Rb1 0.00109 0.00427 -0.00881
Rb2 0.00543 0.00395 0.00180
Rb3 -0.00135 -0.00188 0.00028
Rb4 0.00078 -0.00055 -0.00034
P1 0.00741 -0.02083 -0.01142
P2 0.00314 0.00017 0.00065
P3 0.00016 0.00181 -0.00134
P4 0.06857 -0.08878 0.10542
P5 -0.75590 -0.22990 -0.00952
P6 -0.00013 0.00048 -0.00026
P7 -0.00079 -0.00023 -0.00019
P8 -0.02662 -0.06097 -0.01494
P9 0.00915 -0.00873 0.00310
P10 -0.00094 0.00065 0.00223
P11 0.00140 -0.00145 0.00494
P12 0.00718 -0.00781 0.00040
O1 -0.00745 0.00513 -0.00200
O2 -0.00006 -0.00062 0.00113
O3 0.00011 -0.00103 0.00031
O4 -0.00128 0.03695 0.00290
O5 0.24352 0.27110 0.01004
O6 -0.00134 -0.00089 -0.00065
O7 0.00036 0.00058 -0.00205
O8 -0.03186 0.00835 -0.01174
O9 -0.00183 0.00893 0.00490
O10 -0.00152 0.00026 -0.00025
O11 -0.00069 -0.00106 0.00110
O12 0.00394 0.00896 -0.03604
O13 0.26661 -0.00390 0.04824
O14 0.00028 -0.00001 0.00030
O15 0.00053 0.00033 -0.00034
O16 0.10345 -0.01427 -0.05344
O17 -0.00640 0.00297 -0.00039
O18 -0.00013 -0.00042 -0.00004
O19 0.00000 -0.00056 0.00042
O20 0.02158 0.00666 -0.00082
O21 0.08768 0.02799 -0.03398
O22 0.00006 -0.00024 -0.00026
O23 0.00072 -0.00054 -0.00001
O24 -0.00317 0.01247 0.01172
O25 -0.00422 0.01373 -0.00493
O26 0.00019 -0.00070 -0.00153
O27 -0.00198 0.00102 -0.00083
O28 -0.00225 0.00482 0.00188
O29 0.00235 0.00632 0.00226
O30 -0.00009 0.00016 -0.00039
O31 0.00064 0.00027 -0.00060
O32 -0.00295 0.00034 0.00116
O33 -0.00153 0.00152 -0.00221
O34 0.00185 0.00044 -0.00098
O35 -0.00225 -0.00034 -0.00396
O36 -0.00271 0.00269 0.00005

P5 moved by -0.01500 0.00001 0.00000; energy -94700.688567
Tl1 0.00294 -0.00285 -0.00013
Tl2 -0.00075 0.00102 0.00146
Tl3 0.00002 -0.00707 0.00235
Tl4 0.00023 0.00044 -0.00153
K1 -0.02640 -0.00118 -0.00210
K2 0.00364 0.00179 0.00416
K3 -0.00106 0.00141 -0.00244
K4 0.00040 -0.00569 -0.00174
Rb1 -0.00104 -0.00444 0.00917
Rb2 -0.00531 -0.00386 -0.00149
Rb3 0.00149 0.00195 -0.00002
Rb4 -0.00096 0.00031 0.00025
P1 -0.00766 0.02218 0.01282
P2 -0.00147 0.00060 -0.00121
P3 0.00019 0.00001 0.00049
P4 -0.06861 0.08914 -0.10585
P5 0.72846 0.25164 -0.00795
P6 0.00016 0.00065 -0.00009
P7 0.00057 0.00011 -0.00226
P8 0.02485 0.06049 0.01506
P9 -0.01077 0.00754 -0.00141
P10 0.00083 -0.00138 -0.00034
P11 -0.00151 0.00151 -0.00622
P12 -0.00790 0.00626 -0.00154
O1 0.00729 -0.00510 0.00182
O2 0.00076 -0.00059 0.00030
O3 -0.00068 -0.00066 0.00000
O4 0.00184 -0.03764 -0.00318
O5 -0.24629 -0.28606 -0.01051
O6 0.00063 0.00020 0.00085
O7 0.00017 -0.00063 0.00172
O8 0.03285 -0.00838 0.01248
O9 0.00223 -0.00896 -0.00529
O10 0.00085 -0.00007 -0.00074
O11 0.00032 0.00077 -0.00082
O12 -0.00410 -0.00939 0.03587
O13 -0.23648 -0.00107 -0.03769
O14 0.00004 -0.00005 0.00100
O15 0.00015 0.00063 0.00046
O16 -0.10294 0.01576 0.05635
O17 0.00650 -0.00280 0.00025
O18 -0.00024 0.00025 0.00002
O19 0.00017 0.00065 -0.00083
O20 -0.02096 -0.00658 0.00076
O21 -0.08871 -0.03124 0.03815
O22 0.00021 0.00011 -0.00005
O23 -0.00089 0.00012 0.00070
O24 0.00285 -0.01256 -0.01183
O25 0.00553 -0.01272 0.00455
O26 -0.00056 0.00081 0.00198
O27 0.00158 -0.00059 0.00162
O28 0.00236 -0.00397 -0.00200
O29 -0.00275 -0.00652 -0.00174
O30 -0.00016 -0.00025 -0.00027
O31 -0.00057 -0.00019 0.00047
O32 0.00332 0.00046 -0.00078
O33 0.00217 -0.00162 0.00213
O34 -0.00128 -0.00010 0.00028
O35 0.00182 0.00010 0.00441
O36 0.00268 -0.00270 0.00008

P5 moved by 0.00077 0.01498 0.00000; energy -94700.685259
Tl1 0.00140 -0.00382 0.00292
Tl2 -0.00079 0.00321 0.00043
Tl3 0.01090 0.01576 -0.00483
Tl4 -0.00512 0.00590 -0.00912
K1 0.00544 -0.01125 0.00416
K2 -0.00264 -0.00651 0.00918
K3 -0.00012 0.00044 -0.00164
K4 0.00245 0.01669 0.00423
Rb1 0.00378 -0.00211 -0.01374
Rb2 -0.00139 -0.00284 0.00153
Rb3 0.00026 0.00551 -0.00055
Rb4 0.00000 0.00366 0.00093
P1 -0.00871 0.02322 0.00032
P2 0.00143 -0.00477 0.00056
P3 0.00081 -0.00168 -0.00482
P4 -0.02773 0.00412 -0.02727
P5 -0.26024 -1.15502 0.22471
P6 0.00106 0.00429 -0.00096
P7 -0.00045 0.00712 -0.00236
P8 -0.00667 0.08675 0.05451
P9 -0.01853 0.01716 -0.00067
P10 0.00086 0.00220 -0.00182
P11 -0.00083 -0.01021 0.01078
P12 0.00231 0.01697 -0.00498
O1 0.00340 -0.00775 0.00473
O2 -0.00002 0.00290 0.00302
O3 -0.00042 -0.00120 0.00159
O4 0.00884 -0.00181 0.00112
O5 0.27402 0.57449 0.00600
O6 -0.00087 0.00126 -0.00018
O7 0.00243 0.00584 -0.00188
O8 0.00069 0.00087 0.00325
O9 0.00564 -0.00754 -0.00134
O10 -0.00039 0.00299 -0.00007
O11 -0.00279 0.00232 0.00206
O12 -0.00124 0.00450 0.00863
O13 0.00156 0.07464 -0.01018
O14 0.00039 -0.00322 -0.00020
O15 0.00139 -0.00174 0.00179
O16 -0.03197 0.12050 0.06913
O17 0.00520 -0.00245 0.00064
O18 -0.00127 -0.00085 0.00187
O19 0.00178 0.00003 0.00156
O20 -0.01097 -0.01298 -0.00754
O21 0.03443 0.30717 -0.30630
O22 -0.00051 -0.00100 -0.00001
O23 0.00029 -0.00560 0.00179
O24 0.00514 -0.01007 -0.01279
O25 0.01205 -0.01438 0.00279
O26 0.00033 0.00073 -0.00207
O27 -0.00225 0.00331 -0.00277
O28 0.00213 -0.01140 -0.00477
O29 -0.00044 -0.01153 -0.00006
O30 -0.00065 -0.00175 0.00028
O31 -0.00048 -0.00304 -0.00064
O32 -0.00196 -0.00703 0.00271
O33 0.00150 -0.00685 0.00204
O34 0.00031 -0.00161 0.00176
O35 -0.00233 0.00154 -0.00982
O36 -0.00042 -0.00406 0.00233

P5 moved by -0.00077 -0.01498 0.00000; energy -94700.685046
Tl1 -0.00114 0.00381 -0.00242
Tl2 0.00079 -0.00332 0.00008
Tl3 -0.01017 -0.01522 0.00396
Tl4 0.00469 -0.00600 0.00904
K1 -0.00514 0.01144 -0.00462
K2 0.00236 0.00646 -0.00940
K3 0.00010 -0.00062 0.00171
K4 -0.00226 -0.01659 -0.00468
Rb1 -0.00383 0.00201 0.01411
Rb2 0.00152 0.00288 -0.00125
Rb3 -0.00012 -0.00542 0.00084
Rb4 -0.00018 -0.00389 -0.00103
P1 0.00861 -0.02176 0.00113
P2 0.00023 0.00552 -0.00112
P3 -0.00047 0.00342 0.00400
P4 0.02654 -0.00265 0.02614
P5 0.29876 1.19518 -0.20634
P6 -0.00102 -0.00317 0.00062
P7 0.00023 -0.00721 -0.00014
P8 0.00466 -0.08666 -0.05315
P9 0.01656 -0.01841 0.00232
P10 -0.00096 -0.00289 0.00369
P11 0.00070 0.01029 -0.01202
P12 -0.00310 -0.01844 0.00384
O1 -0.00356 0.00773 -0.00490
O2 0.00073 -0.00410 -0.00159
O3 -0.00017 -0.00046 -0.00129
O4 -0.00833 0.00076 -0.00148
O5 -0.30903 -0.62521 -0.00793
O6 0.00016 -0.00195 0.00039
O7 -0.00189 -0.00587 0.00152
O8 0.00006 -0.00090 -0.00253
O9 -0.00537 0.00739 0.00095
O10 -0.00027 -0.00280 -0.00092
O11 0.00240 -0.00254 -0.00183
O12 0.00109 -0.00510 -0.00846
O13 -0.00301 -0.07488 0.00821
O14 -0.00007 0.00317 0.00150
O15 -0.00070 0.00268 -0.00165
O16 0.02952 -0.11812 -0.06381
O17 -0.00508 0.00283 -0.00081
O18 0.00089 0.00069 -0.00188
O19 -0.00157 0.00010 -0.00197
O20 0.01154 0.01312 0.00735
O21 -0.03330 -0.30010 0.28575
O22 0.00077 0.00088 -0.00030
O23 -0.00045 0.00517 -0.00106
O24 -0.00538 0.01000 0.01261
O25 -0.01058 0.01530 -0.00320
O26 -0.00070 -0.00063 0.00249
O27 0.00185 -0.00288 0.00355
O28 -0.00197 0.01223 0.00464
O29 -0.00003 0.01124 0.00058
O30 0.00039 0.00165 -0.00094
O31 0.00054 0.00311 0.00053
O32 0.00239 0.00783 -0.00235
O33 -0.00082 0.00678 -0.00211
O34 0.00026 0.00193 -0.00246
O35 0.00193 -0.00183 0.01025
O36 0.00042 0.00403 -0.00221

P5 moved by 0.00150 0.00105 0.01489; energy -94700.687196
Tl1 0.00072 0.00064 0.01161
Tl2 -0.00071 0.00139 0.00553
Tl3 -0.01031 -0.01354 -0.01287
Tl4 0.00788 -0.01235 0.01253
K1 0.01084 0.00114 -0.00759
K2 -0.00712 0.00908 0.01547
K3 0.00041 -0.00126 0.00361
K4 0.00112 0.00424 -0.00188
Rb1 -0.00567 -0.01042 0.00665
Rb2 -0.00043 0.00284 0.00375
Rb3 0.00048 0.00142 0.00077
Rb4 -0.00035 -0.00067 0.00035
P1 0.00044 -0.00655 -0.01863
P2 -0.00001 0.00289 0.01183
P3 0.00027 0.00017 0.01079
P4 0.04764 -0.04251 0.03608
P5 -0.09318 0.08709 -0.91759
P6 -0.00025 -0.00056 0.00959
P7 0.00100 -0.00048 0.00500
P8 0.00659 0.11598 0.03327
P9 -0.01661 0.00260 -0.01569
P10 0.00120 0.00065 0.00942
P11 0.00406 0.00539 0.00839
P12 -0.00071 0.00060 -0.00372
O1 0.00035 0.00000 0.00410
O2 0.00094 -0.00403 -0.00521
O3 -0.00211 0.00102 -0.00534
O4 -0.00012 0.01899 0.00858
O5 0.05298 0.07779 0.09776
O6 -0.00072 -0.00064 -0.00529
O7 -0.00224 -0.00226 -0.00844
O8 -0.00861 0.00361 -0.00142
O9 0.00201 -0.00153 0.00829
O10 0.00168 -0.00034 -0.00716
O11 0.00302 0.00324 -0.00505
O12 -0.00757 0.00663 -0.01117
O13 0.09280 -0.00842 0.09536
O14 0.00023 -0.00125 -0.00264
O15 -0.00149 0.00166 -0.00385
O16 -0.06703 0.06421 0.18458
O17 0.00620 -0.00148 0.00898
O18 0.00028 -0.00102 -0.00618
O19 -0.00243 0.00173 -0.00515
O20 -0.01667 -0.02377 -0.00015
O21 -0.01856 -0.24105 0.46167
O22 0.00177 -0.00086 -0.00543
O23 0.00070 0.00209 -0.00162
O24 0.00396 -0.01591 -0.01805
O25 0.01340 -0.02355 0.02023
O26 0.00000 -0.00338 -0.00504
O27 -0.00280 0.00055 -0.00470
O28 0.00166 -0.00068 0.00266
O29 0.00093 0.00534 0.00558
O30 -0.00112 -0.00095 -0.00297
O31 -0.00010 -0.00118 -0.00258
O32 0.00048 -0.00045 0.00204
O33 0.00268 -0.00207 0.00840
O34 0.00131 0.00053 -0.00489
O35 -0.00215 -0.00144 -0.00297
O36 -0.00091 0.00104 0.00037

P5 moved by -0.00150 -0.00105 -0.01489; energy -94700.687086
Tl1 -0.00047 -0.00059 -0.01108
Tl2 0.00072 -0.00151 -0.00501
Tl3 0.01075 0.01377 0.01210
Tl4 -0.00827 0.01234 -0.01247
K1 -0.01065 -0.00093 0.00718
K2 0.00699 -0.00929 -0.01590
K3 -0.00042 0.00104 -0.00354
K4 -0.00087 -0.00418 0.00148
Rb1 0.00552 0.01014 -0.00618
Rb2 0.00054 -0.00276 -0.00349
Rb3 -0.00033 -0.00135 -0.00053
Rb4 0.00015 0.00040 -0.00041
P1 -0.00075 0.00804 0.02014
P2 0.00170 -0.00206 -0.01239
P3 0.00008 0.00168 -0.01154
P4 -0.04831 0.04296 -0.03785
P5 0.08997 -0.13005 0.93833
P6 0.00030 0.00169 -0.00992
P7 -0.00122 0.00028 -0.00741
P8 -0.00856 -0.11513 -0.03277
P9 0.01472 -0.00396 0.01729
P10 -0.00131 -0.00143 -0.00754
P11 -0.00425 -0.00542 -0.00970
P12 -0.00009 -0.00213 0.00251
O1 -0.00045 -0.00001 -0.00425
O2 -0.00023 0.00276 0.00659
O3 0.00152 -0.00271 0.00563
O4 0.00075 -0.01999 -0.00879
O5 -0.05101 -0.07331 -0.09653
O6 -0.00001 -0.00007 0.00552
O7 0.00286 0.00223 0.00816
O8 0.00940 -0.00358 0.00225
O9 -0.00164 0.00142 -0.00877
O10 -0.00234 0.00052 0.00616
O11 -0.00342 -0.00355 0.00525
O12 0.00725 -0.00704 0.01129
O13 -0.08796 0.00768 -0.09644
O14 0.00009 0.00120 0.00392
O15 0.00216 -0.00068 0.00395
O16 0.05996 -0.05464 -0.17260
O17 -0.00605 0.00179 -0.00909
O18 -0.00066 0.00084 0.00614
O19 0.00260 -0.00164 0.00470
O20 0.01711 0.02375 0.00017
O21 0.02255 0.27016 -0.49467
O22 -0.00151 0.00073 0.00512
O23 -0.00089 -0.00247 0.00227
O24 -0.00419 0.01572 0.01797
O25 -0.01195 0.02439 -0.02049
O26 -0.00037 0.00353 0.00550
O27 0.00243 -0.00012 0.00549
O28 -0.00151 0.00156 -0.00274
O29 -0.00136 -0.00554 -0.00506
O30 0.00087 0.00087 0.00230
O31 0.00018 0.00131 0.00245
O32 -0.00006 0.00127 -0.00166
O33 -0.00198 0.00201 -0.00850
O34 -0.00074 -0.00018 0.00419
O35 0.00178 0.00123 0.00342
O36 0.00091 -0.00105 -0.00021

P6 moved by 0.01500 -0.00001 0.00000; energy -94700.685221
Tl1 0.00071 0.02250 0.00866
Tl2 0.03718 -0.00056 0.00095
Tl3 -0.00050 0.00060 0.00243
Tl4 0.00642 0.00297 -0.02321
K1 0.00128 0.00027 0.00002
K2 -0.00167 -0.00138 0.00069
K3 -0.00059 0.00244 -0.00104
K4 -0.00025 0.00013 -0.00016
Rb1 0.00115 0.00068 0.00100
Rb2 0.00180 -0.00404 -0.00434
Rb3 -0.00446 -0.00032 0.00378
Rb4 0.00184 0.00106 0.00096
P1 -0.00036 0.00165 0.00196
P2 0.00514 -0.01662 -0.00463
P3 0.06910 -0.03362 0.04505
P4 -0.00303 0.00128 0.00251
P5 -0.00052 0.00120 0.00088
P6 -1.16720 -0.01059 0.22477
P7 -0.02565 -0.00046 0.01182
P8 -0.00503 -0.00065 0.00436
P9 0.00129 -0.00116 -0.00346
P10 0.00553 -0.00437 -0.00059
P11 0.00722 0.00191 -0.00238
P12 0.00093 -0.00102 -0.00251
O1 -0.00001 -0.00015 0.00038
O2 -0.00766 0.01179 0.00371
O3 0.08988 -0.03540 0.04321
O4 0.00076 -0.00215 -0.00175
O5 -0.00036 -0.00045 -0.00015
O6 0.00107 0.00459 0.00226
O7 -0.00220 -0.00339 0.00141
O8 0.00163 0.00056 -0.00020
O9 0.00013 -0.00024 -0.00092
O10 -0.00540 0.00270 0.00250
O11 -0.00661 0.00490 -0.00799
O12 0.00301 -0.00254 -0.00394
O13 0.00123 -0.00044 -0.00086
O14 0.08770 0.04418 0.00028
O15 0.01301 0.00226 0.00178
O16 0.00094 -0.00029 -0.00082
O17 -0.00159 0.00022 0.00169
O18 0.63911 0.06888 -0.00413
O19 -0.01863 -0.00198 -0.00641
O20 0.00323 0.00108 -0.00067
O21 0.00270 -0.00172 0.00098
O22 0.27614 -0.05693 -0.29195
O23 0.00699 0.00044 -0.00574
O24 -0.00141 0.00039 -0.00366
O25 0.00104 0.00085 -0.00054
O26 -0.00238 -0.00073 0.00217
O27 -0.00406 0.00324 -0.00100
O28 -0.00093 0.00116 0.00191
O29 -0.00036 -0.00080 -0.00005
O30 -0.00243 -0.00046 0.00009
O31 0.00011 -0.00513 -0.00418
O32 -0.00030 0.00031 0.00061
O33 -0.00139 0.00200 0.00267
O34 0.00018 0.00295 -0.00039
O35 -0.00146 -0.00130 0.00130
O36 -0.00201 -0.00036 0.00086

P6 moved by -0.01500 0.00001 0.00000; energy -94700.684871
Tl1 -0.00037 -0.02240 -0.00811
Tl2 -0.03687 0.00049 -0.00048
Tl3 0.00107 -0.00019 -0.00324
Tl4 -0.00680 -0.00305 0.02318
K1 -0.00100 -0.00009 -0.00051
K2 0.00137 0.00131 -0.00087
K3 0.00055 -0.00264 0.00112
K4 0.00050 -0.00001 -0.00027
Rb1 -0.00116 -0.00082 -0.00065
Rb2 -0.00170 0.00408 0.00458
Rb3 0.00463 0.00041 -0.00356
Rb4 -0.00204 -0.00127 -0.00101
P1 0.00010 -0.00014 -0.00052
P2 -0.00354 0.01727 0.00405
P3 -0.06906 0.03465 -0.04508
P4 0.00172 -0.00051 -0.00367
P5 -0.00023 -0.00090 0.00155
P6 1.23709 0.03037 -0.20965
P7 0.02584 0.00021 -0.01428
P8 0.00359 0.00060 -0.00421
P9 -0.00310 -0.00018 0.00511
P10 -0.00559 0.00377 0.00245
P11 -0.00734 -0.00183 0.00115
P12 -0.00171 -0.00049 0.00129
O1 -0.00010 0.00013 -0.00052
O2 0.00847 -0.01293 -0.00235
O3 -0.09072 0.03222 -0.04118
O4 -0.00015 0.00125 0.00145
O5 -0.00004 0.00063 0.00008
O6 -0.00173 -0.00528 -0.00205
O7 0.00273 0.00332 -0.00172
O8 -0.00104 -0.00047 0.00080
O9 0.00023 0.00009 0.00052
O10 0.00472 -0.00250 -0.00349
O11 0.00647 -0.00520 0.00833
O12 -0.00312 0.00203 0.00393
O13 -0.00035 0.00005 -0.00024
O14 -0.08874 -0.04533 0.00048
O15 -0.01243 -0.00137 -0.00169
O16 -0.00017 -0.00023 0.00057
O17 0.00171 0.00012 -0.00183
O18 -0.71267 -0.08118 0.00398
O19 0.01886 0.00231 0.00578
O20 -0.00282 -0.00098 0.00063
O21 -0.00263 0.00173 -0.00159
O22 -0.27162 0.05336 0.27444
O23 -0.00724 -0.00083 0.00655
O24 0.00113 -0.00071 0.00335
O25 0.00034 0.00004 0.00023
O26 0.00200 0.00078 -0.00174
O27 0.00366 -0.00280 0.00177
O28 0.00107 -0.00029 -0.00200
O29 -0.00006 0.00055 0.00057
O30 0.00215 0.00030 -0.00076
O31 -0.00004 0.00539 0.00415
O32 0.00071 0.00049 -0.00022
O33 0.00206 -0.00206 -0.00277
O34 0.00036 -0.00265 -0.00029
O35 0.00105 0.00103 -0.00088
O36 0.00202 0.00033 -0.00069

P6 moved by 0.00077 0.01498 0.00000; energy -94700.689157
Tl1 0.00943 0.01434 0.00659
Tl2 0.00369 -0.01058 -0.00069
Tl3 0.00238 -0.00594 -0.00096
Tl4 0.00180 -0.00822 -0.00833
K1 -0.00034 0.00196 -0.00142
K2 0.00090 0.00779 -0.00125
K3 0.00332 0.01023 -0.00612
K4 -0.00098 0.00155 0.00310
Rb1 -0.00040 0.00231 -0.00055
Rb2 -0.00131 0.00184 0.00439
Rb3 -0.00103 -0.00327 -0.00624
Rb4 0.00407 -0.00053 0.00468
P1 0.00051 0.00236 0.00334
P2 -0.00508 0.02190 -0.00014
P3 -0.08711 0.01226 -0.02745
P4 -0.00036 0.00395 -0.00065
P5 -0.00047 0.00395 -0.00021
P6 -0.08749 -0.65619 -0.07801
P7 -0.06223 0.09720 0.11104
P8 -0.00085 -0.00034 0.00435
P9 -0.00040 -0.00430 0.00153
P10 -0.01686 0.02319 -0.01019
P11 -0.00652 0.01768 0.00108
P12 -0.00062 -0.00390 -0.00084
O1 -0.00051 0.00028 -0.00061
O2 0.01260 -0.01442 -0.00496
O3 -0.01261 0.11856 -0.07355
O4 0.00027 -0.00263 -0.00141
O5 -0.00055 -0.00212 0.00012
O6 0.00122 -0.01031 -0.00041
O7 -0.00100 -0.00674 0.00169
O8 0.00022 -0.00124 0.00027
O9 -0.00016 -0.00162 -0.00172
O10 -0.00010 -0.00512 -0.00253
O11 0.01193 -0.00897 0.01334
O12 0.00065 -0.00330 -0.00048
O13 0.00120 -0.00156 0.00043
O14 0.06654 0.25292 0.04581
O15 0.03222 -0.01657 0.00297
O16 0.00040 -0.00141 -0.00059
O17 -0.00017 0.00187 -0.00020
O18 0.12212 0.10142 0.00447
O19 0.01909 0.01979 0.00038
O20 0.00004 0.00058 -0.00165
O21 0.00031 -0.00140 0.00170
O22 -0.04042 0.09816 0.06834
O23 0.01272 0.00585 -0.03900
O24 -0.00050 0.00109 -0.00260
O25 -0.00040 0.00185 -0.00189
O26 0.00234 -0.01402 -0.00367
O27 0.00541 -0.00730 0.00449
O28 0.00002 0.00294 0.00050
O29 -0.00111 0.00004 -0.00099
O30 0.00486 -0.00093 0.00298
O31 -0.00002 -0.02868 -0.01498
O32 0.00047 0.00129 0.00011
O33 0.00056 0.00363 -0.00050
O34 0.00803 -0.00704 0.00559
O35 0.00145 -0.00661 0.00075
O36 -0.00115 0.00250 0.00076

P6 moved by -0.00077 -0.01498 0.00000; energy -94700.689305
Tl1 -0.00928 -0.01441 -0.00617
Tl2 -0.00375 0.01043 0.00125
Tl3 -0.00180 0.00634 0.00014
Tl4 -0.00217 0.00824 0.00820
K1 0.00062 -0.00177 0.00092
K2 -0.00118 -0.00786 0.00111
K3 -0.00331 -0.01040 0.00617
K4 0.00123 -0.00142 -0.00350
Rb1 0.00038 -0.00248 0.00088
Rb2 0.00141 -0.00173 -0.00413
Rb3 0.00116 0.00329 0.00649
Rb4 -0.00426 0.00028 -0.00474
P1 -0.00075 -0.00089 -0.00189
P2 0.00692 -0.02105 -0.00033
P3 0.08727 -0.01037 0.02705
P4 -0.00093 -0.00320 -0.00060
P5 -0.00029 -0.00362 0.00260
P6 0.07636 0.62490 0.05436
P7 0.06231 -0.09583 -0.11261
P8 -0.00060 0.00033 -0.00420
P9 -0.00142 0.00299 0.00013
P10 0.01660 -0.02383 0.01203
P11 0.00637 -0.01762 -0.00226
P12 -0.00016 0.00237 -0.00030
O1 0.00037 -0.00028 0.00045
O2 -0.01185 0.01306 0.00627
O3 0.01571 -0.12378 0.08100
O4 0.00034 0.00177 0.00113
O5 0.00015 0.00229 -0.00018
O6 -0.00202 0.00966 0.00061
O7 0.00157 0.00670 -0.00206
O8 0.00037 0.00133 0.00035
O9 0.00052 0.00148 0.00131
O10 -0.00056 0.00530 0.00152
O11 -0.01210 0.00851 -0.01293
O12 -0.00078 0.00282 0.00054
O13 -0.00032 0.00115 -0.00150
O14 -0.05961 -0.22387 -0.03358
O15 -0.03145 0.01742 -0.00286
O16 0.00038 0.00086 0.00034
O17 0.00028 -0.00154 0.00006
O18 -0.11993 -0.09871 -0.00425
O19 -0.01889 -0.01958 -0.00082
O20 0.00039 -0.00049 0.00164
O21 -0.00023 0.00138 -0.00228
O22 0.03854 -0.09591 -0.06486
O23 -0.01287 -0.00636 0.03954
O24 0.00025 -0.00148 0.00230
O25 0.00179 -0.00097 0.00159
O26 -0.00269 0.01411 0.00407
O27 -0.00582 0.00772 -0.00374
O28 0.00013 -0.00207 -0.00060
O29 0.00068 -0.00028 0.00151
O30 -0.00506 0.00087 -0.00363
O31 0.00003 0.02914 0.01504
O32 -0.00007 -0.00047 0.00025
O33 0.00011 -0.00368 0.00040
O34 -0.00735 0.00732 -0.00624
O35 -0.00185 0.00636 -0.00035
O36 0.00114 -0.00248 -0.00062

P6 moved by 0.00150 0.00105 0.01489; energy -94700.687128
Tl1 0.00603 0.01241 -0.00494
Tl2 -0.01301 -0.00648 -0.01009
Tl3 0.00098 0.00086 0.01026
Tl4 -0.01010 -0.00225 0.00309
K1 0.00084 -0.00108 0.00277
K2 -0.00099 -0.00330 0.00156
K3 0.00042 -0.00028 -0.00487
K4 -0.00048 0.00088 0.00336
Rb1 0.00014 -0.00059 0.00037
Rb2 -0.00413 0.00818 0.00800
Rb3 0.00492 -0.00895 0.01452
Rb4 0.00208 0.00253 0.00193
P1 0.00178 -0.00057 0.00871
P2 -0.00005 -0.01092 -0.01527
P3 0.10923 -0.03348 0.02316
P4 0.00093 -0.00029 0.00367
P5 -0.00048 -0.00028 0.01090
P6 0.07286 -0.11547 -0.92735
P7 -0.02134 0.05852 0.03210
P8 0.00258 0.00364 0.01070
P9 0.00018 0.00106 0.01251
P10 -0.00527 0.00231 -0.01701
P11 0.00185 -0.00096 -0.00416
P12 -0.00113 -0.00074 0.01009
O1 -0.00276 0.00164 -0.00526
O2 -0.01665 0.01763 0.02226
O3 0.04124 -0.08893 0.19139
O4 0.00040 -0.00058 -0.00339
O5 -0.00033 0.00025 -0.00263
O6 0.00052 0.00208 0.00690
O7 -0.00033 0.00089 0.00390
O8 -0.00021 -0.00079 -0.00155
O9 -0.00012 0.00134 -0.00428
O10 -0.00388 0.00115 0.00666
O11 -0.01295 0.00851 -0.01476
O12 0.00044 -0.00127 -0.00162
O13 -0.00117 0.00084 -0.00405
O14 0.02220 0.08556 0.09437
O15 0.01547 -0.00675 0.00792
O16 0.00039 -0.00417 -0.00530
O17 -0.00179 -0.00050 -0.00478
O18 0.07084 0.01470 0.09512
O19 -0.02819 -0.00826 0.00242
O20 -0.00161 -0.00185 -0.00802
O21 0.00110 0.00179 -0.00550
O22 -0.23717 0.08056 0.48149
O23 0.00435 -0.00850 -0.00958
O24 0.00064 -0.00223 -0.00431
O25 -0.00189 0.00142 -0.00543
O26 -0.00015 0.00035 0.00504
O27 -0.00044 0.00180 0.00297
O28 0.00124 -0.00203 -0.00609
O29 -0.00061 -0.00092 -0.00431
O30 0.00138 0.00314 0.00509
O31 -0.00110 -0.00878 -0.00270
O32 -0.00061 0.00117 -0.00341
O33 0.00054 0.00087 -0.00621
O34 0.00008 0.00336 0.00777
O35 -0.00028 -0.00117 0.00077
O36 0.00360 0.00287 -0.00490

P6 moved by -0.00150 -0.00105 -0.01489; energy -94700.687044
Tl1 -0.00572 -0.01238 0.00554
Tl2 0.01278 0.00634 0.01065
Tl3 -0.00039 -0.00047 -0.01103
Tl4 0.00956 0.00217 -0.00312
K1 -0.00056 0.00125 -0.00327
K2 0.00070 0.00321 -0.00174
K3 -0.00043 0.00005 0.00498
K4 0.00073 -0.00075 -0.00378
Rb1 -0.00016 0.00043 -0.00001
Rb2 0.00428 -0.00814 -0.00772
Rb3 -0.00484 0.00918 -0.01444
Rb4 -0.00227 -0.00275 -0.00204
P1 -0.00199 0.00211 -0.00727
P2 0.00167 0.01167 0.01470
P3 -0.10831 0.03451 -0.02363
P4 -0.00223 0.00106 -0.00482
P5 -0.00026 0.00055 -0.00848
P6 -0.11500 0.13157 0.94798
P7 0.02108 -0.05798 -0.03521
P8 -0.00416 -0.00371 -0.01050
P9 -0.00200 -0.00236 -0.01084
P10 0.00516 -0.00315 0.01892
P11 -0.00200 0.00096 0.00288
P12 0.00036 -0.00076 -0.01122
O1 0.00263 -0.00165 0.00510
O2 0.01732 -0.01877 -0.02082
O3 -0.03491 0.07611 -0.17871
O4 0.00021 -0.00032 0.00309
O5 -0.00006 -0.00006 0.00255
O6 -0.00123 -0.00278 -0.00668
O7 0.00090 -0.00090 -0.00423
O8 0.00079 0.00089 0.00215
O9 0.00048 -0.00150 0.00389
O10 0.00323 -0.00095 -0.00767
O11 0.01274 -0.00882 0.01523
O12 -0.00055 0.00077 0.00160
O13 0.00203 -0.00123 0.00294
O14 -0.02098 -0.08233 -0.09325
O15 -0.01490 0.00777 -0.00772
O16 0.00041 0.00365 0.00504
O17 0.00189 0.00083 0.00463
O18 -0.06610 -0.01420 -0.09429
O19 0.02830 0.00841 -0.00280
O20 0.00211 0.00199 0.00802
O21 -0.00102 -0.00178 0.00490
O22 0.26645 -0.08849 -0.51613
O23 -0.00450 0.00787 0.01040
O24 -0.00085 0.00187 0.00394
O25 0.00330 -0.00054 0.00512
O26 -0.00021 -0.00019 -0.00458
O27 0.00005 -0.00136 -0.00218
O28 -0.00110 0.00287 0.00598
O29 0.00017 0.00064 0.00485
O30 -0.00164 -0.00319 -0.00575
O31 0.00118 0.00905 0.00280
O32 0.00103 -0.00037 0.00377
O33 0.00013 -0.00093 0.00611
O34 0.00051 -0.00301 -0.00851
O35 -0.00013 0.00093 -0.00033
O36 -0.00363 -0.00289 0.00501

P7 moved by 0.01500 -0.00001 0.00000; energy -94700.688628
Tl1 -0.00153 -0.00285 0.00055
Tl2 0.00715 0.00551 0.00164
Tl3 -0.00009 -0.00013 0.00099
Tl4 -0.00008 0.00657 -0.00271
K1 0.00097 -0.00028 -0.00038
K2 -0.00061 0.00550 0.00180
K3 0.00146 0.00395 -0.00903
K4 -0.00289 -0.00132 -0.00391
Rb1 0.00095 -0.00150 0.00244
Rb2 0.00053 -0.00055 -0.00055
Rb3 -0.00180 0.00198 0.00012
Rb4 0.02816 0.00082 0.00291
P1 0.00113 0.00003 0.00600
P2 0.00855 -0.00569 0.00017
P3 0.01040 -0.00649 0.00177
P4 -0.00082 0.00107 0.00077
P5 -0.00106 -0.00016 0.00241
P6 -0.02560 -0.06030 -0.01463
P7 -0.71990 -0.25053 0.02239
P8 -0.00134 -0.00025 0.00038
P9 -0.00088 -0.00024 0.00047
P10 0.05904 -0.09119 0.11151
P11 0.00716 -0.02025 -0.01243
P12 0.00176 -0.00075 0.00046
O1 -0.00163 0.00069 -0.00132
O2 -0.00214 0.00320 0.00268
O3 -0.00518 0.01258 -0.00481
O4 0.00066 -0.00118 -0.00187
O5 0.00044 0.00035 -0.00064
O6 -0.00341 -0.00103 0.00136
O7 0.00246 0.00621 0.00128
O8 -0.00005 0.00005 -0.00004
O9 -0.00150 -0.00017 -0.00372
O10 -0.00273 0.00263 -0.00011
O11 -0.00210 0.00124 -0.00195
O12 0.00103 0.00014 -0.00039
O13 0.00050 -0.00026 -0.00100
O14 0.10255 -0.01722 -0.05389
O15 0.23084 0.00647 0.03193
O16 0.00066 -0.00012 -0.00059
O17 0.00004 -0.00012 0.00013
O18 0.02043 0.00771 -0.00013
O19 -0.00593 0.00253 -0.00006
O20 0.00064 0.00012 -0.00004
O21 0.00086 -0.00029 -0.00072
O22 -0.00448 0.01264 0.01096
O23 0.08840 0.02853 -0.03813
O24 0.00013 -0.00036 -0.00066
O25 0.00095 0.00040 -0.00025
O26 -0.00052 0.03730 0.00302
O27 -0.00717 0.00444 -0.00100
O28 -0.00038 0.00030 0.00010
O29 -0.00019 0.00010 -0.00143
O30 -0.03133 0.00706 -0.01530
O31 0.24266 0.28641 -0.00694
O32 -0.00100 -0.00011 -0.00048
O33 -0.00010 -0.00040 0.00022
O34 0.00858 0.00955 -0.03433
O35 -0.00147 0.00769 0.00483
O36 -0.00118 -0.00006 0.00010

P7 moved by -0.01500 0.00001 0.00000; energy -94700.688502
Tl1 0.00180 0.00287 -0.00004
Tl2 -0.00717 -0.00561 -0.00114
Tl3 0.00062 0.00056 -0.00180
Tl4 -0.00027 -0.00663 0.00268
K1 -0.00069 0.00046 -0.00011
K2 0.00029 -0.00558 -0.00197
K3 -0.00152 -0.00415 0.00909
K4 0.00320 0.00145 0.00347
Rb1 -0.00097 0.00135 -0.00211
Rb2 -0.00044 0.00063 0.00084
Rb3 0.00197 -0.00191 0.00015
Rb4 -0.02806 -0.00100 -0.00284
P1 -0.00140 0.00145 -0.00453
P2 -0.00695 0.00649 -0.00076
P3 -0.01024 0.00818 -0.00261
P4 -0.00049 -0.00031 -0.00195
P5 0.00030 0.00046 0.00000
P6 0.02595 0.06185 0.01432
P7 0.74567 0.23008 -0.00419
P8 -0.00013 0.00021 -0.00019
P9 -0.00093 -0.00111 0.00124
P10 -0.06032 0.09088 -0.11046
P11 -0.00729 0.02044 0.01122
P12 -0.00254 -0.00076 -0.00162
O1 0.00151 -0.00069 0.00116
O2 0.00288 -0.00441 -0.00125
O3 0.00467 -0.01439 0.00517
O4 -0.00005 0.00029 0.00156
O5 -0.00084 -0.00016 0.00057
O6 0.00273 0.00034 -0.00115
O7 -0.00193 -0.00629 -0.00160
O8 0.00064 0.00004 0.00065
O9 0.00189 0.00002 0.00330
O10 0.00207 -0.00246 -0.00088
O11 0.00174 -0.00148 0.00218
O12 -0.00115 -0.00065 0.00040
O13 0.00037 -0.00014 -0.00010
O14 -0.10191 0.01500 0.05209
O15 -0.25864 -0.00155 -0.04306
O16 0.00012 -0.00041 0.00034
O17 0.00009 0.00047 -0.00028
O18 -0.02098 -0.00786 0.00015
O19 0.00614 -0.00229 -0.00036
O20 -0.00021 -0.00002 0.00001
O21 -0.00079 0.00030 0.00012
O22 0.00482 -0.01302 -0.01149
O23 -0.08753 -0.02582 0.03383
O24 -0.00038 0.00001 0.00032
O25 0.00042 0.00049 -0.00008
O26 0.00019 -0.03737 -0.00258
O27 0.00681 -0.00405 0.00181
O28 0.00052 0.00056 -0.00022
O29 -0.00022 -0.00034 0.00195
O30 0.03071 -0.00702 0.01445
O31 -0.24043 -0.27144 0.00632
O32 0.00140 0.00091 0.00085
O33 0.00075 0.00037 -0.00036
O34 -0.00801 -0.00929 0.03383
O35 0.00102 -0.00804 -0.00442
O36 0.00118 0.00003 0.00003

P7 moved by 0.00077 0.01498 0.00000; energy -94700.685153
Tl1 0.00050 0.00810 -0.00089
Tl2 -0.00266 -0.00426 0.00208
Tl3 -0.00369 0.00533 -0.00805
Tl4 0.00915 0.01377 -0.00463
K1 0.00023 0.00352 0.00065
K2 0.00209 0.01605 0.00483
K3 0.00395 -0.00233 -0.01331
K4 -0.00171 -0.00617 0.00755
Rb1 -0.00011 0.00041 -0.00134
Rb2 -0.00043 0.00227 0.00027
Rb3 0.00099 -0.00258 0.00220
Rb4 0.00490 -0.01161 0.00402
P1 -0.00080 -0.00827 0.01072
P2 0.00449 0.01753 -0.00482
P3 -0.01763 0.01830 -0.00208
P4 -0.00037 0.00254 -0.00265
P5 -0.00058 0.00729 0.00042
P6 -0.00129 0.09388 0.05031
P7 -0.29864 -1.18120 0.23610
P8 0.00075 0.00348 -0.00056
P9 -0.00073 -0.00285 -0.00266
P10 -0.03125 0.00078 -0.02629
P11 -0.00845 0.02288 -0.00243
P12 -0.00015 -0.00552 0.00114
O1 -0.00192 0.00301 -0.00327
O2 0.00246 -0.01228 -0.00394
O3 0.01085 -0.01672 0.00432
O4 0.00073 0.00011 -0.00189
O5 -0.00076 -0.00298 -0.00086
O6 -0.00274 -0.00806 0.00302
O7 -0.00054 -0.01114 0.00071
O8 0.00023 -0.00088 0.00069
O9 -0.00135 0.00175 -0.00863
O10 -0.00179 -0.00356 0.00166
O11 0.00103 -0.00659 0.00225
O12 0.00037 -0.00200 0.00148
O13 0.00151 -0.00233 0.00094
O14 -0.03111 0.11937 0.06423
O15 0.00803 0.07500 -0.00760
O16 0.00045 -0.00340 -0.00103
O17 0.00158 0.00017 0.00136
O18 -0.01378 -0.01609 -0.00761
O19 0.00538 -0.00248 0.00030
O20 -0.00120 -0.00116 0.00141
O21 0.00056 -0.00519 0.00118
O22 0.00602 -0.01199 -0.01188
O23 0.03097 0.28200 -0.28352
O24 -0.00045 -0.00146 0.00041
O25 0.00058 0.00009 0.00105
O26 0.00863 -0.00130 0.00240
O27 0.00303 -0.00698 0.00485
O28 -0.00005 0.00343 0.00161
O29 0.00174 0.00512 -0.00075
O30 0.00118 0.00222 0.00237
O31 0.30749 0.62781 -0.02367
O32 0.00012 0.00198 -0.00020
O33 -0.00220 0.00241 0.00124
O34 0.00051 0.00606 0.00792
O35 0.00603 -0.00809 -0.00068
O36 -0.00012 0.00279 -0.00050

P7 moved by -0.00077 -0.01498 0.00000; energy -94700.685374
Tl1 -0.00024 -0.00809 0.00138
Tl2 0.00262 0.00422 -0.00156
Tl3 0.00426 -0.00486 0.00729
Tl4 -0.00973 -0.01393 0.00466
K1 0.00005 -0.00335 -0.00112
K2 -0.00233 -0.01610 -0.00498
K3 -0.00392 0.00209 0.01334
K4 0.00194 0.00626 -0.00793
Rb1 0.00009 -0.00058 0.00169
Rb2 0.00053 -0.00219 0.00001
Rb3 -0.00084 0.00267 -0.00193
Rb4 -0.00514 0.01136 -0.00415
P1 0.00054 0.00973 -0.00929
P2 -0.00283 -0.01680 0.00424
P3 0.01813 -0.01657 0.00127
P4 -0.00093 -0.00182 0.00149
P5 -0.00017 -0.00703 0.00205
P6 0.00191 -0.09296 -0.05185
P7 0.25843 1.13928 -0.24803
P8 -0.00224 -0.00351 0.00074
P9 -0.00108 0.00160 0.00434
P10 0.03106 -0.00225 0.02815
P11 0.00817 -0.02277 0.00115
P12 -0.00062 0.00404 -0.00231
O1 0.00180 -0.00302 0.00312
O2 -0.00177 0.01110 0.00538
O3 -0.01151 0.01500 -0.00392
O4 -0.00012 -0.00097 0.00161
O5 0.00036 0.00318 0.00078
O6 0.00201 0.00738 -0.00279
O7 0.00112 0.01114 -0.00103
O8 0.00036 0.00099 -0.00009
O9 0.00171 -0.00187 0.00822
O10 0.00113 0.00376 -0.00264
O11 -0.00143 0.00634 -0.00203
O12 -0.00049 0.00152 -0.00147
O13 -0.00065 0.00195 -0.00206
O14 0.03511 -0.12316 -0.06910
O15 -0.00508 -0.07410 0.00856
O16 0.00034 0.00286 0.00077
O17 -0.00148 0.00014 -0.00152
O18 0.01327 0.01590 0.00776
O19 -0.00520 0.00254 -0.00070
O20 0.00164 0.00126 -0.00144
O21 -0.00051 0.00521 -0.00181
O22 -0.00577 0.01157 0.01141
O23 -0.03195 -0.28728 0.30204
O24 0.00021 0.00110 -0.00075
O25 0.00082 0.00078 -0.00136
O26 -0.00891 0.00158 -0.00189
O27 -0.00338 0.00742 -0.00405
O28 0.00019 -0.00260 -0.00173
O29 -0.00215 -0.00536 0.00130
O30 -0.00160 -0.00220 -0.00317
O31 -0.27278 -0.57629 0.02172
O32 0.00028 -0.00118 0.00057
O33 0.00286 -0.00253 -0.00134
O34 0.00011 -0.00561 -0.00877
O35 -0.00633 0.00783 0.00110
O36 0.00012 -0.00282 0.00064

P7 moved by 0.00150 0.00105 0.01489; energy -94700.686980
Tl1 0.00094 0.00299 0.00129
Tl2 -0.00100 0.00315 0.00402
Tl3 0.00743 -0.01196 0.01098
Tl4 -0.01019 -0.01376 -0.01218
K1 -0.00014 -0.00047 -0.00008
K2 0.00081 0.00399 -0.00197
K3 -0.00512 -0.00940 0.00490
K4 -0.00672 0.00874 0.01453
Rb1 0.00067 -0.00115 0.00415
Rb2 -0.00022 0.00112 0.00394
Rb3 0.00059 0.00093 0.00858
Rb4 0.01086 0.00093 -0.00761
P1 0.00562 0.00901 0.00953
P2 0.00102 0.00207 -0.00399
P3 -0.01473 0.00425 -0.01643
P4 -0.00003 0.00179 0.00848
P5 0.00057 -0.00049 0.00743
P6 0.01066 0.11128 0.02642
P7 -0.07492 0.15764 -0.95710
P8 -0.00255 -0.00148 0.01109
P9 -0.00010 -0.00061 0.01241
P10 0.05042 -0.04478 0.03864
P11 0.00090 -0.00684 -0.02113
P12 -0.00138 0.00174 0.01300
O1 -0.00302 0.00028 -0.00578
O2 0.00175 -0.00188 0.00361
O3 0.01147 -0.02423 0.02052
O4 0.00040 -0.00454 -0.00558
O5 -0.00024 -0.00116 -0.00254
O6 -0.00043 -0.00152 0.00218
O7 0.00096 0.00495 0.00583
O8 -0.00026 -0.00035 -0.00246
O9 -0.00175 -0.00207 -0.00244
O10 -0.00158 0.00070 0.00019
O11 0.00217 -0.00204 0.00851
O12 0.00142 -0.00031 -0.00522
O13 -0.00133 0.00093 -0.00438
O14 -0.05781 0.05642 0.16656
O15 0.08455 -0.00556 0.09578
O16 0.00074 -0.00139 -0.00379
O17 -0.00290 0.00121 -0.00399
O18 -0.01792 -0.02399 0.00003
O19 0.00625 -0.00172 0.00853
O20 0.00171 0.00027 -0.00640
O21 0.00073 0.00239 -0.00218
O22 0.00397 -0.01583 -0.01497
O23 -0.02259 -0.26909 0.52836
O24 0.00214 -0.00129 -0.00681
O25 -0.00127 0.00239 -0.00594
O26 -0.00094 0.02003 0.00974
O27 0.00032 0.00007 0.00482
O28 0.00057 -0.00318 -0.00640
O29 -0.00465 -0.00416 -0.00655
O30 -0.00931 0.00227 -0.00231
O31 0.03371 0.04487 0.09472
O32 0.00033 0.00001 -0.00562
O33 0.00345 0.00330 -0.00513
O34 -0.00816 0.00869 -0.01137
O35 0.00185 -0.00284 0.00915
O36 0.00231 -0.00033 -0.00760

P7 moved by -0.00150 -0.00105 -0.01489; energy -94700.687122
Tl1 -0.00069 -0.00297 -0.00075
Tl2 0.00098 -0.00326 -0.00346
Tl3 -0.00690 0.01236 -0.01187
Tl4 0.00991 0.01392 0.01212
K1 0.00043 0.00068 -0.00043
K2 -0.00111 -0.00401 0.00180
K3 0.00523 0.00931 -0.00494
K4 0.00682 -0.00853 -0.01472
Rb1 -0.00070 0.00102 -0.00380
Rb2 0.00032 -0.00104 -0.00366
Rb3 -0.00044 -0.00089 -0.00835
Rb4 -0.01094 -0.00121 0.00744
P1 -0.00580 -0.00743 -0.00804
P2 0.00067 -0.00127 0.00347
P3 0.01513 -0.00242 0.01569
P4 -0.00127 -0.00097 -0.00967
P5 -0.00132 0.00087 -0.00506
P6 -0.01014 -0.11098 -0.02702
P7 0.07836 -0.11303 0.92979
P8 0.00108 0.00145 -0.01092
P9 -0.00172 -0.00077 -0.01080
P10 -0.05128 0.04441 -0.03614
P11 -0.00099 0.00690 0.01982
P12 0.00058 -0.00332 -0.01417
O1 0.00288 -0.00028 0.00562
O2 -0.00105 0.00063 -0.00222
O3 -0.01211 0.02258 -0.02026
O4 0.00020 0.00361 0.00527
O5 -0.00016 0.00129 0.00247
O6 -0.00030 0.00081 -0.00198
O7 -0.00040 -0.00504 -0.00617
O8 0.00085 0.00042 0.00307
O9 0.00208 0.00190 0.00203
O10 0.00091 -0.00052 -0.00120
O11 -0.00260 0.00177 -0.00828
O12 -0.00153 -0.00021 0.00523
O13 0.00222 -0.00136 0.00332
O14 0.06547 -0.06635 -0.17606
O15 -0.08788 0.00681 -0.09569
O16 0.00004 0.00084 0.00354
O17 0.00304 -0.00086 0.00388
O18 0.01753 0.02392 -0.00009
O19 -0.00608 0.00185 -0.00899
O20 -0.00129 -0.00016 0.00640
O21 -0.00064 -0.00243 0.00163
O22 -0.00373 0.01555 0.01442
O23 0.01835 0.23884 -0.49109
O24 -0.00239 0.00094 0.00648
O25 0.00267 -0.00150 0.00564
O26 0.00056 -0.01983 -0.00940
O27 -0.00073 0.00036 -0.00404
O28 -0.00044 0.00409 0.00633
O29 0.00416 0.00390 0.00701
O30 0.00890 -0.00230 0.00140
O31 -0.03650 -0.05003 -0.09528
O32 0.00010 0.00082 0.00597
O33 -0.00277 -0.00332 0.00507
O34 0.00900 -0.00848 0.01058
O35 -0.00224 0.00256 -0.00865
O36 -0.00233 0.00032 0.00776

P8 moved by 0.01500 -0.00001 0.00000; energy -94700.684681
Tl1 -0.00785 0.00221 0.00074
Tl2 0.00359 -0.00526 -0.00651
Tl3 0.00785 0.00415 -0.02625
Tl4 -0.00124 0.00055 0.00229
K1 0.00194 0.00103 0.00043
K2 -0.00054 -0.00014 -0.00049
K3 0.00084 0.00003 0.00068
K4 -0.00141 -0.00116 0.00048
Rb1 -0.00057 0.00219 -0.00042
Rb2 0.02502 -0.00148 0.00160
Rb3 -0.00119 0.01200 0.00492
Rb4 0.00111 0.00022 -0.00033
P1 0.00717 0.00254 0.00022
P2 0.00169 -0.00087 -0.00205
P3 0.00263 0.00125 -0.00538
P4 0.00549 -0.00805 -0.00256
P5 -0.02628 -0.00417 0.01169
P6 -0.00431 0.00066 0.00368
P7 -0.00071 0.00146 -0.00310
P8 -1.26189 -0.04239 0.21504
P9 0.06643 -0.03328 0.04469
P10 -0.00332 0.00052 0.00183
P11 -0.00028 0.00001 -0.00083
P12 0.00453 -0.01476 -0.00273
O1 -0.00406 0.00306 -0.00214
O2 -0.00033 0.00041 0.00278
O3 0.00019 -0.00053 0.00004
O4 -0.00128 0.00060 0.00093
O5 0.00020 -0.00374 -0.00413
O6 0.00053 -0.00045 0.00057
O7 0.00002 0.00000 -0.00022
O8 -0.00287 0.00069 0.00100
O9 -0.00127 -0.00093 0.00064
O10 -0.00108 -0.00021 0.00107
O11 -0.00209 0.00169 0.00344
O12 -0.00042 0.00419 -0.00102
O13 0.01306 0.00347 0.00083
O14 0.00060 -0.00067 0.00022
O15 0.00178 -0.00016 0.00087
O16 0.09109 0.04852 0.00262
O17 -0.01806 -0.00137 -0.00769
O18 0.00244 0.00055 -0.00053
O19 -0.00182 -0.00076 0.00283
O20 0.73758 0.09640 -0.00530
O21 0.00748 0.00129 -0.00521
O22 -0.00184 -0.00112 -0.00465
O23 0.00259 -0.00245 0.00246
O24 0.27834 -0.04773 -0.27159
O25 0.09651 -0.03624 0.04621
O26 0.00024 -0.00068 -0.00004
O27 0.00005 0.00023 0.00127
O28 -0.00826 0.01088 0.00237
O29 -0.00250 -0.00375 0.00141
O30 0.00158 0.00143 0.00004
O31 -0.00012 -0.00063 0.00027
O32 0.00083 0.00499 0.00139
O33 -0.00623 0.00498 -0.00795
O34 0.00213 -0.00096 -0.00208
O35 -0.00024 -0.00022 0.00007
O36 -0.00343 0.00197 0.00154

P8 moved by -0.01500 0.00001 0.00000; energy -94700.685056
Tl1 0.00808 -0.00212 -0.00033
Tl2 -0.00355 0.00516 0.00705
Tl3 -0.00733 -0.00370 0.02551
Tl4 0.00083 -0.00059 -0.00232
K1 -0.00165 -0.00088 -0.00095
K2 0.00024 0.00007 0.00032
K3 -0.00086 -0.00024 -0.00060
K4 0.00166 0.00126 -0.00090
Rb1 0.00058 -0.00236 0.00076
Rb2 -0.02507 0.00153 -0.00123
Rb3 0.00130 -0.01188 -0.00467
Rb4 -0.00130 -0.00046 0.00025
P1 -0.00743 -0.00108 0.00119
P2 -0.00004 0.00164 0.00157
P3 -0.00229 0.00058 0.00460
P4 -0.00684 0.00871 0.00139
P5 0.02514 0.00464 -0.00927
P6 0.00431 0.00047 -0.00397
P7 0.00049 -0.00159 0.00065
P8 1.18976 0.02288 -0.22917
P9 -0.06798 0.03272 -0.04384
P10 0.00323 -0.00124 0.00006
P11 0.00016 0.00004 -0.00042
P12 -0.00524 0.01338 0.00157
O1 0.00395 -0.00309 0.00201
O2 0.00105 -0.00164 -0.00138
O3 -0.00078 -0.00115 0.00024
O4 0.00190 -0.00144 -0.00120
O5 -0.00061 0.00373 0.00397
O6 -0.00122 -0.00025 -0.00037
O7 0.00052 -0.00004 -0.00010
O8 0.00348 -0.00054 -0.00040
O9 0.00163 0.00080 -0.00103
O10 0.00041 0.00041 -0.00212
O11 0.00171 -0.00197 -0.00321
O12 0.00035 -0.00467 0.00101
O13 -0.01208 -0.00382 -0.00188
O14 -0.00028 0.00060 0.00106
O15 -0.00111 0.00112 -0.00076
O16 -0.08903 -0.04805 -0.00233
O17 0.01813 0.00147 0.00778
O18 -0.00280 -0.00071 0.00052
O19 0.00202 0.00086 -0.00327
O20 -0.66301 -0.08331 0.00456
O21 -0.00734 -0.00132 0.00451
O22 0.00212 0.00097 0.00428
O23 -0.00277 0.00204 -0.00177
O24 -0.28293 0.05052 0.28838
O25 -0.09502 0.03883 -0.04847
O26 -0.00062 0.00078 0.00048
O27 -0.00045 0.00021 -0.00051
O28 0.00829 -0.01009 -0.00240
O29 0.00209 0.00352 -0.00088
O30 -0.00184 -0.00153 -0.00071
O31 0.00019 0.00072 -0.00040
O32 -0.00047 -0.00419 -0.00102
O33 0.00666 -0.00500 0.00774
O34 -0.00156 0.00129 0.00139
O35 -0.00017 -0.00002 0.00036
O36 0.00342 -0.00201 -0.00141

P8 moved by 0.00077 0.01498 0.00000; energy -94700.689312
Tl1 0.00056 -0.00525 -0.00407
Tl2 -0.00103 0.00166 0.00449
Tl3 0.00220 -0.00774 -0.00931
Tl4 0.00224 -0.00619 -0.00083
K1 0.00398 -0.00068 0.00446
K2 -0.00126 0.00137 0.00330
K3 -0.00026 0.00203 -0.00098
K4 0.00117 0.00813 -0.00155
Rb1 0.00292 0.01043 -0.00636
Rb2 0.00329 -0.00728 -0.00106
Rb3 0.00887 0.01473 0.00688
Rb4 -0.00056 0.00184 -0.00118
P1 -0.00671 0.01849 0.00315
P2 0.00098 -0.00278 -0.00157
P3 0.00042 -0.00296 -0.00028
P4 -0.01408 0.02256 -0.01238
P5 -0.06244 0.08901 0.11735
P6 -0.00083 0.00025 0.00381
P7 -0.00037 0.00351 -0.00301
P8 -0.09058 -0.62404 -0.05112
P9 -0.08839 0.00993 -0.02817
P10 0.00046 0.00288 -0.00014
P11 0.00030 0.00106 0.00223
P12 -0.00826 0.02173 0.00111
O1 0.00599 -0.00800 0.00420
O2 0.00020 0.00209 0.00153
O3 -0.00117 0.00047 -0.00127
O4 0.00234 -0.01367 -0.00412
O5 0.00009 -0.02784 -0.01641
O6 -0.00053 0.00047 0.00022
O7 -0.00033 0.00026 -0.00123
O8 0.00326 -0.00274 0.00268
O9 0.00174 -0.00650 0.00000
O10 -0.00073 0.00225 0.00119
O11 0.00018 0.00342 -0.00004
O12 0.00547 -0.00548 0.00660
O13 0.03234 -0.01612 0.00118
O14 0.00044 -0.00101 0.00030
O15 0.00109 -0.00082 0.00130
O16 0.06013 0.21944 0.03363
O17 0.01870 0.02015 0.00177
O18 0.00012 0.00130 -0.00117
O19 0.00002 0.00187 -0.00067
O20 0.12791 0.10523 0.00517
O21 0.01242 0.00890 -0.03931
O22 0.00028 0.00065 -0.00269
O23 0.00025 -0.00167 0.00242
O24 -0.03465 0.09434 0.05778
O25 -0.01563 0.12530 -0.08156
O26 -0.00001 -0.00154 -0.00106
O27 -0.00063 0.00050 0.00015
O28 0.01260 -0.01375 -0.00553
O29 -0.00145 -0.00685 0.00150
O30 -0.00049 -0.00166 0.00002
O31 -0.00021 -0.00206 0.00019
O32 0.00356 -0.01105 -0.00095
O33 0.01235 -0.00918 0.01392
O34 0.00072 -0.00267 0.00006
O35 -0.00071 -0.00154 -0.00160
O36 0.00176 -0.00521 -0.00295

P8 moved by -0.00077 -0.01498 0.00000; energy -94700.689156
Tl1 -0.00033 0.00535 0.00449
Tl2 0.00103 -0.00181 -0.00396
Tl3 -0.00169 0.00810 0.00861
Tl4 -0.00267 0.00617 0.00082
K1 -0.00369 0.00087 -0.00497
K2 0.00096 -0.00146 -0.00349
K3 0.00024 -0.00222 0.00107
K4 -0.00093 -0.00800 0.00110
Rb1 -0.00295 -0.01063 0.00673
Rb2 -0.00318 0.00738 0.00135
Rb3 -0.00852 -0.01443 -0.00648
Rb4 0.00037 -0.00209 0.00110
P1 0.00647 -0.01700 -0.00176
P2 0.00068 0.00356 0.00101
P3 -0.00008 0.00475 -0.00052
P4 0.01289 -0.02189 0.01125
P5 0.06140 -0.09013 -0.11583
P6 0.00086 0.00085 -0.00415
P7 0.00016 -0.00365 0.00058
P8 0.09990 0.65498 0.07506
P9 0.08676 -0.01129 0.02944
P10 -0.00056 -0.00359 0.00208
P11 -0.00044 -0.00098 -0.00348
P12 0.00726 -0.02332 -0.00233
O1 -0.00608 0.00800 -0.00432
O2 0.00051 -0.00331 -0.00011
O3 0.00058 -0.00215 0.00156
O4 -0.00174 0.01282 0.00386
O5 -0.00044 0.02766 0.01613
O6 -0.00017 -0.00117 -0.00001
O7 0.00088 -0.00031 0.00093
O8 -0.00269 0.00283 -0.00208
O9 -0.00138 0.00636 -0.00037
O10 0.00006 -0.00209 -0.00219
O11 -0.00057 -0.00369 0.00028
O12 -0.00566 0.00501 -0.00664
O13 -0.03156 0.01582 -0.00225
O14 -0.00012 0.00097 0.00099
O15 -0.00042 0.00178 -0.00120
O16 -0.06578 -0.24817 -0.04503
O17 -0.01859 -0.01993 -0.00190
O18 -0.00050 -0.00146 0.00115
O19 0.00018 -0.00176 0.00022
O20 -0.12992 -0.10802 -0.00540
O21 -0.01237 -0.00881 0.03887
O22 -0.00001 -0.00075 0.00237
O23 -0.00043 0.00128 -0.00175
O24 0.03673 -0.09684 -0.06204
O25 0.01314 -0.12075 0.07402
O26 -0.00036 0.00162 0.00149
O27 0.00024 -0.00007 0.00064
O28 -0.01249 0.01474 0.00552
O29 0.00101 0.00661 -0.00094
O30 0.00024 0.00156 -0.00070
O31 0.00028 0.00215 -0.00032
O32 -0.00302 0.01179 0.00134
O33 -0.01190 0.00931 -0.01419
O34 -0.00014 0.00299 -0.00080
O35 0.00031 0.00129 0.00204
O36 -0.00174 0.00521 0.00309

P8 moved by 0.00150 0.00105 0.01489; energy -94700.687010
Tl1 0.00858 -0.01344 0.02268
Tl2 -0.00639 0.01179 0.01172
Tl3 -0.00895 -0.00231 0.00334
Tl4 0.00075 0.00099 0.01231
K1 0.00210 0.00289 0.00278
K2 -0.00050 0.00071 0.00447
K3 0.00003 -0.00079 -0.00081
K4 -0.00050 -0.00323 0.00203
Rb1 0.00029 -0.00067 -0.00584
Rb2 -0.00268 -0.00284 -0.00663
Rb3 0.00495 0.01015 -0.00432
Rb4 0.00052 -0.00122 0.00384
P1 0.00051 -0.00115 -0.00103
P2 0.00104 0.00119 0.00932
P3 0.00065 0.00112 0.01188
P4 -0.00409 0.00398 -0.01927
P5 -0.02206 0.05991 0.04143
P6 0.00384 0.00460 0.01037
P7 0.00010 -0.00032 0.00949
P8 0.11621 -0.12883 -0.95277
P9 0.10479 -0.03542 0.02699
P10 0.00357 -0.00252 0.00365
P11 -0.00010 -0.00410 0.00826
P12 -0.00158 -0.01248 -0.01580
O1 -0.00006 0.00163 0.00252
O2 0.00127 -0.00325 -0.00522
O3 -0.00280 0.00009 -0.00529
O4 0.00036 -0.00020 0.00369
O5 -0.00172 -0.00930 -0.00369
O6 -0.00332 0.00077 -0.00338
O7 0.00200 0.00091 -0.00842
O8 0.00093 0.00046 0.00545
O9 0.00041 -0.00047 -0.00088
O10 0.00288 0.00326 -0.00448
O11 0.00023 0.00124 -0.00697
O12 -0.00117 0.00247 0.00939
O13 0.01589 -0.00767 0.00632
O14 0.00026 -0.00419 -0.00463
O15 -0.00178 0.00182 -0.00370
O16 0.02244 0.08007 0.09347
O17 -0.02667 -0.00611 -0.00158
O18 -0.00201 -0.00244 -0.00768
O19 -0.00115 0.00079 -0.00684
O20 0.05867 0.01739 0.09694
O21 0.00465 -0.00747 -0.01276
O22 0.00120 -0.00170 -0.00402
O23 0.00087 0.00170 -0.00555
O24 -0.27521 0.08326 0.51100
O25 0.03754 -0.07783 0.17552
O26 0.00012 0.00126 -0.00346
O27 -0.00272 0.00189 -0.00461
O28 -0.01694 0.01877 0.02055
O29 0.00001 0.00156 0.00182
O30 -0.00190 -0.00287 -0.00204
O31 -0.00034 0.00028 -0.00299
O32 0.00131 0.00304 0.00763
O33 -0.01181 0.00967 -0.01691
O34 0.00006 -0.00056 -0.00051
O35 -0.00036 0.00244 -0.00509
O36 -0.00219 0.00123 0.00830

P8 moved by -0.00150 -0.00105 -0.01489; energy -94700.687101
Tl1 -0.00831 0.01334 -0.02205
Tl2 0.00639 -0.01193 -0.01131
Tl3 0.00964 0.00279 -0.00414
Tl4 -0.00119 -0.00100 -0.01237
K1 -0.00182 -0.00273 -0.00324
K2 0.00021 -0.00080 -0.00463
K3 -0.00005 0.00058 0.00087
K4 0.00075 0.00336 -0.00244
Rb1 -0.00030 0.00054 0.00616
Rb2 0.00285 0.00289 0.00688
Rb3 -0.00480 -0.01000 0.00453
Rb4 -0.00071 0.00098 -0.00392
P1 -0.00075 0.00267 0.00250
P2 0.00065 -0.00041 -0.00989
P3 -0.00029 0.00069 -0.01269
P4 0.00276 -0.00315 0.01804
P5 0.02135 -0.06034 -0.03837
P6 -0.00372 -0.00344 -0.01070
P7 -0.00032 0.00021 -0.01195
P8 -0.07489 0.11475 0.93131
P9 -0.10713 0.03487 -0.02564
P10 -0.00370 0.00175 -0.00181
P11 -0.00009 0.00406 -0.00951
P12 0.00086 0.01099 0.01465
O1 -0.00007 -0.00164 -0.00267
O2 -0.00056 0.00203 0.00664
O3 0.00220 -0.00178 0.00559
O4 0.00025 -0.00072 -0.00400
O5 0.00131 0.00930 0.00338
O6 0.00257 -0.00146 0.00359
O7 -0.00140 -0.00089 0.00804
O8 -0.00034 -0.00037 -0.00484
O9 -0.00004 0.00033 0.00046
O10 -0.00354 -0.00308 0.00351
O11 -0.00062 -0.00151 0.00722
O12 0.00106 -0.00298 -0.00933
O13 -0.01490 0.00721 -0.00750
O14 0.00005 0.00411 0.00592
O15 0.00247 -0.00087 0.00383
O16 -0.02264 -0.08426 -0.09376
O17 0.02686 0.00638 0.00141
O18 0.00160 0.00223 0.00766
O19 0.00135 -0.00070 0.00644
O20 -0.06363 -0.01799 -0.09774
O21 -0.00460 0.00770 0.01204
O22 -0.00098 0.00156 0.00371
O23 -0.00105 -0.00213 0.00625
O24 0.24584 -0.07616 -0.47650
O25 -0.04316 0.08973 -0.18774
O26 -0.00047 -0.00110 0.00391
O27 0.00233 -0.00145 0.00540
O28 0.01710 -0.01799 -0.02067
O29 -0.00044 -0.00182 -0.00131
O30 0.00166 0.00281 0.00139
O31 0.00040 -0.00020 0.00287
O32 -0.00091 -0.00223 -0.00727
O33 0.01231 -0.00968 0.01657
O34 0.00051 0.00090 -0.00016
O35 -0.00004 -0.00266 0.00550
O36 0.00217 -0.00125 -0.00814

P9 moved by 0.01500 -0.00001 0.00000; energy -94700.688586
Tl1 0.00187 -0.00211 0.00426
Tl2 -0.00272 0.00293 0.00027
Tl3 0.03595 0.00052 0.00249
Tl4 -0.00315 -0.00134 -0.00420
K1 -0.00050 0.00484 0.00146
K2 0.00059 -0.00042 -0.00001
K3 0.00044 -0.00085 -0.00077
K4 0.00077 0.00606 -0.00265
Rb1 -0.00132 -0.00196 0.00031
Rb2 0.00107 0.00395 -0.00790
Rb3 0.00576 0.00354 0.00150
Rb4 0.00012 -0.00090 0.00209
P1 0.00896 -0.00670 0.00282
P2 0.00076 0.00120 0.00091
P3 -0.00003 -0.00033 0.00355
P4 0.00633 -0.00577 -0.00034
P5 0.00960 -0.01800 -0.01432
P6 0.00221 0.00096 0.00067
P7 -0.00008 0.00013 -0.00046
P8 0.06710 -0.09142 0.10692
P9 -0.73367 -0.21071 -0.00496
P10 -0.00017 -0.00125 0.00111
P11 -0.00111 -0.00129 0.00076
P12 -0.02712 -0.05643 -0.00949
O1 -0.00380 0.01174 -0.00513
O2 0.00069 -0.00131 -0.00059
O3 -0.00104 -0.00041 -0.00084
O4 -0.00180 0.00334 0.00169
O5 0.00100 0.00535 0.00282
O6 -0.00119 -0.00025 -0.00026
O7 0.00119 0.00087 -0.00146
O8 -0.00238 -0.00010 0.00140
O9 -0.00156 0.00151 -0.00203
O10 0.00081 0.00036 -0.00094
O11 -0.00122 0.00037 -0.00255
O12 -0.00252 0.00190 0.00059
O13 -0.00635 0.00395 -0.00151
O14 -0.00016 -0.00033 0.00053
O15 0.00006 0.00071 -0.00046
O16 -0.00357 0.03691 0.00319
O17 0.22954 0.26491 0.00019
O18 -0.00117 -0.00087 -0.00061
O19 0.00091 0.00048 -0.00102
O20 -0.03241 0.00792 -0.01104
O21 -0.00402 0.00288 0.00590
O22 -0.00078 -0.00004 0.00023
O23 -0.00058 0.00107 -0.00075
O24 0.00510 0.01042 -0.03715
O25 0.25765 -0.00946 0.03813
O26 0.00010 0.00076 -0.00021
O27 -0.00022 0.00037 -0.00025
O28 0.09713 -0.01167 -0.05100
O29 -0.00542 0.00213 -0.00046
O30 0.00000 -0.00027 -0.00032
O31 -0.00005 0.00013 -0.00026
O32 0.02089 0.00565 -0.00219
O33 0.08484 0.02413 -0.02621
O34 0.00027 0.00025 -0.00046
O35 0.00046 0.00023 -0.00064
O36 -0.00206 0.01173 0.00961

P9 moved by -0.01500 0.00001 0.00000; energy -94700.688751
Tl1 -0.00160 0.00212 -0.00372
Tl2 0.00270 -0.00301 0.00022
Tl3 -0.03558 -0.00015 -0.00332
Tl4 0.00261 0.00133 0.00427
K1 0.00080 -0.00466 -0.00194
K2 -0.00089 0.00034 -0.00017
K3 -0.00046 0.00064 0.00084
K4 -0.00055 -0.00587 0.00221
Rb1 0.00129 0.00179 0.00004
Rb2 -0.00092 -0.00387 0.00819
Rb3 -0.00559 -0.00345 -0.00121
Rb4 -0.00029 0.00067 -0.00217
P1 -0.00899 0.00830 -0.00132
P2 0.00091 -0.00044 -0.00146
P3 0.00038 0.00214 -0.00442
P4 -0.00757 0.00649 -0.00080
P5 -0.01031 0.01816 0.01671
P6 -0.00218 0.00016 -0.00103
P7 -0.00014 -0.00022 -0.00207
P8 -0.06725 0.09087 -0.10600
P9 0.70427 0.23267 -0.01197
P10 0.00006 0.00052 0.00076
P11 0.00098 0.00134 -0.00200
P12 0.02603 0.05439 0.00822
O1 0.00358 -0.01161 0.00492
O2 0.00002 0.00010 0.00202
O3 0.00047 -0.00128 0.00115
O4 0.00237 -0.00423 -0.00200
O5 -0.00138 -0.00512 -0.00290
O6 0.00047 -0.00044 0.00048
O7 -0.00063 -0.00092 0.00113
O8 0.00294 0.00019 -0.00079
O9 0.00188 -0.00167 0.00162
O10 -0.00147 -0.00017 -0.00006
O11 0.00079 -0.00061 0.00283
O12 0.00239 -0.00239 -0.00059
O13 0.00718 -0.00430 0.00039
O14 0.00047 0.00028 0.00079
O15 0.00063 0.00023 0.00059
O16 0.00428 -0.03726 -0.00344
O17 -0.23165 -0.27954 -0.00035
O18 0.00081 0.00070 0.00057
O19 -0.00073 -0.00038 0.00061
O20 0.03323 -0.00794 0.01122
O21 0.00415 -0.00279 -0.00649
O22 0.00104 -0.00008 -0.00054
O23 0.00044 -0.00151 0.00150
O24 -0.00538 -0.01068 0.03659
O25 -0.22713 0.00452 -0.02818
O26 -0.00047 -0.00065 0.00064
O27 -0.00019 0.00007 0.00102
O28 -0.09688 0.01409 0.05346
O29 0.00495 -0.00249 0.00098
O30 -0.00025 0.00018 -0.00034
O31 0.00011 -0.00006 0.00015
O32 -0.02028 -0.00487 0.00252
O33 -0.08493 -0.02777 0.03107
O34 0.00030 0.00009 -0.00022
O35 -0.00086 -0.00048 0.00106
O36 0.00200 -0.01150 -0.00927

P9 moved by 0.00077 0.01498 0.00000; energy -94700.685344
Tl1 -0.00008 0.00055 -0.00198
Tl2 0.00156 -0.00383 0.00409
Tl3 0.01592 -0.01552 0.00889
Tl4 0.00102 -0.01107 0.00459
K1 0.00189 0.01446 0.00406
K2 -0.00007 0.00233 0.00054
K3 -0.00054 0.00199 0.00092
K4 0.00742 0.00867 -0.00434
Rb1 0.00030 0.00530 -0.00012
Rb2 0.00353 -0.00170 -0.01188
Rb3 -0.00173 -0.00273 0.00177
Rb4 -0.00360 0.00256 -0.00634
P1 -0.02161 0.01950 -0.00325
P2 0.00063 0.00226 -0.00252
P3 -0.00133 -0.00600 0.00853
P4 0.00170 0.01722 -0.00334
P5 -0.00792 0.01743 0.00320
P6 -0.00036 -0.00305 0.00192
P7 0.00033 -0.00233 -0.00099
P8 -0.03014 0.00795 -0.02734
P9 -0.24103 -1.14410 0.24485
P10 0.00091 0.00213 0.00231
P11 -0.00106 0.00457 -0.00103
P12 -0.00539 0.09141 0.05264
O1 0.01312 -0.01651 0.00459
O2 0.00101 -0.00005 -0.00100
O3 -0.00213 0.00134 -0.00279
O4 0.00271 -0.01128 -0.00442
O5 -0.00039 -0.00807 0.00008
O6 -0.00021 -0.00126 0.00067
O7 0.00012 -0.00071 0.00043
O8 -0.00168 -0.00734 0.00230
O9 0.00252 -0.00706 0.00318
O10 -0.00005 -0.00141 0.00097
O11 -0.00114 0.00110 -0.00696
O12 -0.00067 -0.00377 0.00113
O13 0.00321 -0.00669 0.00272
O14 0.00015 0.00208 0.00118
O15 -0.00102 0.00099 -0.00069
O16 0.00812 -0.00225 0.00035
O17 0.25685 0.55781 -0.00891
O18 -0.00020 0.00106 -0.00122
O19 0.00139 0.00416 -0.00224
O20 0.00229 -0.00006 0.00240
O21 0.00318 -0.00510 -0.00264
O22 0.00076 0.00251 -0.00092
O23 -0.00334 0.00533 -0.00126
O24 -0.00034 0.00393 0.00948
O25 -0.00916 0.07387 -0.01113
O26 -0.00017 -0.00210 -0.00040
O27 0.00107 -0.00138 0.00167
O28 -0.02822 0.11757 0.06853
O29 0.00651 -0.00129 0.00264
O30 -0.00098 -0.00075 -0.00035
O31 0.00106 0.00051 0.00001
O32 -0.01115 -0.01357 -0.00884
O33 0.03113 0.32506 -0.31144
O34 0.00012 -0.00080 -0.00140
O35 -0.00005 -0.00362 0.00111
O36 0.00523 -0.01025 -0.01204

P9 moved by -0.00077 -0.01498 0.00000; energy -94700.685168
Tl1 0.00033 -0.00051 0.00250
Tl2 -0.00157 0.00371 -0.00357
Tl3 -0.01510 0.01595 -0.00959
Tl4 -0.00151 0.01113 -0.00447
K1 -0.00167 -0.01432 -0.00461
K2 -0.00023 -0.00239 -0.00073
K3 0.00052 -0.00219 -0.00084
K4 -0.00702 -0.00844 0.00384
Rb1 -0.00031 -0.00544 0.00050
Rb2 -0.00348 0.00182 0.01222
Rb3 0.00190 0.00276 -0.00150
Rb4 0.00337 -0.00281 0.00617
P1 0.02109 -0.01792 0.00466
P2 0.00103 -0.00144 0.00198
P3 0.00168 0.00783 -0.00928
P4 -0.00306 -0.01639 0.00220
P5 0.00730 -0.01712 -0.00087
P6 0.00040 0.00415 -0.00222
P7 -0.00054 0.00215 -0.00146
P8 0.02889 -0.00733 0.02760
P9 0.27750 1.18038 -0.22787
P10 -0.00101 -0.00287 -0.00041
P11 0.00093 -0.00447 -0.00028
P12 0.00409 -0.09265 -0.05250
O1 -0.01311 0.01651 -0.00485
O2 -0.00030 -0.00120 0.00238
O3 0.00155 -0.00302 0.00306
O4 -0.00206 0.01035 0.00410
O5 -0.00004 0.00821 -0.00014
O6 -0.00050 0.00055 -0.00046
O7 0.00043 0.00062 -0.00075
O8 0.00231 0.00743 -0.00171
O9 -0.00212 0.00690 -0.00355
O10 -0.00062 0.00158 -0.00198
O11 0.00076 -0.00140 0.00717
O12 0.00057 0.00325 -0.00115
O13 -0.00236 0.00626 -0.00380
O14 0.00016 -0.00211 0.00011
O15 0.00168 -0.00001 0.00078
O16 -0.00745 0.00159 -0.00065
O17 -0.29057 -0.60728 0.00817
O18 -0.00018 -0.00122 0.00117
O19 -0.00121 -0.00405 0.00177
O20 -0.00172 0.00004 -0.00228
O21 -0.00317 0.00503 0.00211
O22 -0.00048 -0.00263 0.00060
O23 0.00314 -0.00568 0.00192
O24 0.00002 -0.00439 -0.00967
O25 0.00833 -0.07272 0.01006
O26 -0.00021 0.00221 0.00084
O27 -0.00146 0.00180 -0.00087
O28 0.02529 -0.11373 -0.06293
O29 -0.00688 0.00109 -0.00212
O30 0.00072 0.00066 -0.00032
O31 -0.00098 -0.00040 -0.00013
O32 0.01168 0.01438 0.00899
O33 -0.02964 -0.31718 0.29031
O34 0.00044 0.00114 0.00069
O35 -0.00036 0.00333 -0.00063
O36 -0.00521 0.01051 0.01226

P9 moved by 0.00150 0.00105 0.01489; energy -94700.687240
Tl1 0.00116 -0.00092 0.00637
Tl2 0.00122 -0.00016 0.01180
Tl3 0.01560 0.00173 -0.00857
Tl4 -0.01039 0.01484 0.02255
K1 0.00092 0.00465 -0.00187
K2 -0.00065 0.00054 -0.00032
K3 -0.00068 0.00105 0.00354
K4 -0.00436 -0.00612 -0.00743
Rb1 0.00058 0.00196 0.00122
Rb2 -0.00528 -0.00930 0.00559
Rb3 -0.00108 0.00182 0.00349
Rb4 0.00517 -0.00768 0.00783
P1 -0.01306 0.00229 -0.01447
P2 0.00151 0.00245 0.00726
P3 0.00279 0.00668 0.00624
P4 -0.00143 0.00413 -0.00339
P5 0.00226 -0.00195 -0.01671
P6 -0.00402 0.00129 0.01210
P7 -0.00046 -0.00365 0.01077
P8 0.04786 -0.03929 0.03214
P9 -0.08512 0.10873 -0.91371
P10 0.00209 -0.00112 0.01154
P11 0.00191 0.00145 0.00450
P12 0.00878 0.11615 0.02152
O1 0.01094 -0.02200 0.02364
O2 0.00072 -0.00426 -0.00392
O3 -0.00079 -0.00034 -0.00516
O4 0.00153 -0.00212 0.00217
O5 -0.00007 0.00067 0.00460
O6 -0.00129 -0.00083 -0.00223
O7 -0.00009 -0.00416 -0.00408
O8 0.00066 -0.00176 0.00219
O9 0.00156 -0.00201 0.00673
O10 0.00050 -0.00015 -0.00467
O11 -0.00182 -0.00096 -0.00162
O12 -0.00022 -0.00061 0.00011
O13 0.00102 -0.00142 0.00362
O14 0.00112 -0.00215 -0.00492
O15 -0.00170 0.00294 -0.00604
O16 -0.00122 0.01539 0.00707
O17 0.04363 0.06504 0.09470
O18 0.00150 0.00072 -0.00847
O19 -0.00266 -0.00170 -0.00724
O20 -0.00894 0.00203 0.00148
O21 -0.00031 -0.00428 0.00838
O22 0.00349 -0.00008 -0.00725
O23 0.00411 0.00348 -0.00563
O24 -0.00904 0.00779 -0.01109
O25 0.08145 -0.00999 0.09018
O26 -0.00051 -0.00215 -0.00386
O27 -0.00220 0.00066 -0.00286
O28 -0.06335 0.06582 0.19152
O29 0.00284 0.00102 0.00828
O30 -0.00144 -0.00133 -0.00482
O31 -0.00029 0.00220 -0.00316
O32 -0.01563 -0.02205 -0.00032
O33 -0.01360 -0.26752 0.46400
O34 0.00122 -0.00063 -0.00576
O35 -0.00026 0.00163 -0.00129
O36 0.00384 -0.01645 -0.01629

P9 moved by -0.00150 -0.00105 -0.01489; energy -94700.687151
Tl1 -0.00090 0.00092 -0.00586
Tl2 -0.00123 0.00009 -0.01127
Tl3 -0.01504 -0.00123 0.00794
Tl4 0.01008 -0.01493 -0.02267
K1 -0.00063 -0.00450 0.00140
K2 0.00036 -0.00063 0.00016
K3 0.00066 -0.00126 -0.00348
K4 0.00459 0.00621 0.00703
Rb1 -0.00059 -0.00211 -0.00088
Rb2 0.00528 0.00927 -0.00522
Rb3 0.00124 -0.00175 -0.00326
Rb4 -0.00536 0.00749 -0.00790
P1 0.01277 -0.00086 0.01588
P2 0.00016 -0.00171 -0.00780
P3 -0.00247 -0.00496 -0.00704
P4 0.00011 -0.00337 0.00217
P5 -0.00307 0.00231 0.01921
P6 0.00413 -0.00011 -0.01244
P7 0.00024 0.00356 -0.01319
P8 -0.04879 0.03900 -0.03270
P9 0.08221 -0.15477 0.93248
P10 -0.00218 0.00040 -0.00966
P11 -0.00206 -0.00147 -0.00571
P12 -0.01001 -0.11686 -0.02239
O1 -0.01100 0.02193 -0.02376
O2 -0.00001 0.00307 0.00534
O3 0.00019 -0.00134 0.00547
O4 -0.00092 0.00125 -0.00245
O5 -0.00033 -0.00050 -0.00469
O6 0.00057 0.00014 0.00245
O7 0.00066 0.00418 0.00375
O8 -0.00006 0.00186 -0.00158
O9 -0.00119 0.00188 -0.00714
O10 -0.00117 0.00035 0.00367
O11 0.00146 0.00072 0.00184
O12 0.00010 0.00011 -0.00008
O13 -0.00013 0.00101 -0.00471
O14 -0.00081 0.00206 0.00618
O15 0.00237 -0.00199 0.00615
O16 0.00204 -0.01608 -0.00725
O17 -0.04111 -0.06035 -0.09371
O18 -0.00193 -0.00091 0.00850
O19 0.00290 0.00183 0.00682
O20 0.00958 -0.00198 -0.00126
O21 0.00039 0.00428 -0.00904
O22 -0.00323 -0.00005 0.00694
O23 -0.00429 -0.00392 0.00628
O24 0.00856 -0.00804 0.01090
O25 -0.07703 0.01053 -0.09072
O26 0.00014 0.00228 0.00429
O27 0.00180 -0.00021 0.00362
O28 0.05593 -0.05436 -0.17857
O29 -0.00327 -0.00125 -0.00774
O30 0.00118 0.00122 0.00415
O31 0.00035 -0.00213 0.00302
O32 0.01604 0.02276 0.00073
O33 0.01738 0.29716 -0.49566
O34 -0.00065 0.00096 0.00507
O35 -0.00014 -0.00184 0.00168
O36 -0.00383 0.01663 0.01669

P10 moved by 0.01500 -0.00001 0.00000; energy -94700.684843
Tl1 -0.00137 0.00359 -0.00149
Tl2 0.00041 0.02589 0.00938
Tl3 0.00136 -0.00052 0.00029
Tl4 -0.00230 -0.00168 0.00052
K1 -0.00019 0.00023 -0.00011
K2 0.00165 0.00136 0.00041
K3 0.02631 -0.00072 0.00002
K4 -0.00049 0.00032 0.00185
Rb1 -0.00651 -0.00103 0.00559
Rb2 0.00155 0.00069 0.00138
Rb3 0.00183 -0.00444 -0.00460
Rb4 0.00346 0.00229 -0.01296
P1 0.00293 0.00013 -0.00029
P2 0.00687 -0.00716 -0.00605
P3 0.00698 0.00190 -0.00334
P4 0.00268 0.00036 -0.00313
P5 -0.00127 0.00111 0.00250
P6 0.00554 -0.01657 -0.00481
P7 0.05941 -0.03469 0.04681
P8 -0.00402 0.00066 0.00404
P9 -0.00102 0.00032 0.00293
P10 -1.21785 -0.00123 0.22026
P11 -0.02436 0.00260 0.01189
P12 -0.00459 -0.00052 0.00760
O1 -0.00072 0.00086 -0.00217
O2 -0.00186 -0.00038 0.00380
O3 -0.00393 0.00237 -0.00098
O4 -0.00086 -0.00010 0.00103
O5 -0.00014 -0.00044 -0.00061
O6 -0.00370 0.00004 0.00142
O7 -0.00028 -0.00497 -0.00316
O8 -0.00115 0.00011 0.00020
O9 -0.00089 0.00051 0.00044
O10 -0.00003 0.00610 0.00031
O11 -0.00134 -0.00113 0.00184
O12 -0.00222 -0.00189 0.00226
O13 0.00053 -0.00051 0.00014
O14 -0.00714 0.01202 0.00302
O15 0.09272 -0.03054 0.04021
O16 0.00119 -0.00213 -0.00207
O17 -0.00034 -0.00029 -0.00084
O18 0.00109 0.00523 0.00178
O19 -0.00183 -0.00288 0.00241
O20 0.00184 0.00072 -0.00074
O21 -0.00004 -0.00015 -0.00102
O22 -0.00586 0.00262 0.00292
O23 -0.00421 0.00597 -0.00634
O24 0.00369 -0.00335 -0.00483
O25 0.00102 0.00047 -0.00129
O26 0.08589 0.04679 0.00232
O27 0.01438 0.00119 0.00261
O28 0.00069 -0.00061 -0.00227
O29 -0.00149 -0.00029 0.00088
O30 0.66339 0.05667 0.01133
O31 -0.01536 -0.00008 -0.00799
O32 0.00321 0.00107 -0.00083
O33 0.00155 -0.00050 -0.00053
O34 0.32073 -0.06329 -0.31031
O35 0.00649 -0.00100 -0.00540
O36 -0.00197 -0.00115 -0.00628

P10 moved by -0.01500 0.00001 0.00000; energy -94700.684503
Tl1 0.00160 -0.00357 0.00202
Tl2 -0.00031 -0.02583 -0.00881
Tl3 -0.00079 0.00094 -0.00109
Tl4 0.00186 0.00165 -0.00058
K1 0.00048 -0.00004 -0.00038
K2 -0.00196 -0.00140 -0.00055
K3 -0.02616 0.00054 -0.00006
K4 0.00073 -0.00020 -0.00227
Rb1 0.00651 0.00088 -0.00525
Rb2 -0.00144 -0.00060 -0.00110
Rb3 -0.00170 0.00447 0.00481
Rb4 -0.00364 -0.00257 0.01297
P1 -0.00316 0.00134 0.00176
P2 -0.00518 0.00808 0.00548
P3 -0.00661 -0.00008 0.00254
P4 -0.00397 0.00040 0.00190
P5 0.00050 -0.00080 -0.00008
P6 -0.00557 0.01753 0.00441
P7 -0.06001 0.03383 -0.04850
P8 0.00253 -0.00069 -0.00385
P9 -0.00079 -0.00162 -0.00125
P10 1.28610 0.01769 -0.19610
P11 0.02458 -0.00270 -0.01318
P12 0.00386 -0.00101 -0.00877
O1 0.00058 -0.00086 0.00200
O2 0.00255 -0.00091 -0.00239
O3 0.00334 -0.00403 0.00128
O4 0.00147 -0.00078 -0.00132
O5 -0.00025 0.00062 0.00053
O6 0.00296 -0.00079 -0.00120
O7 0.00087 0.00512 0.00294
O8 0.00173 -0.00002 0.00042
O9 0.00125 -0.00065 -0.00086
O10 -0.00066 -0.00598 -0.00131
O11 0.00095 0.00086 -0.00162
O12 0.00211 0.00136 -0.00221
O13 0.00036 0.00010 -0.00121
O14 0.00757 -0.01196 -0.00177
O15 -0.09250 0.03046 -0.03895
O16 -0.00040 0.00158 0.00180
O17 0.00045 0.00062 0.00069
O18 -0.00141 -0.00540 -0.00178
O19 0.00200 0.00297 -0.00281
O20 -0.00140 -0.00062 0.00071
O21 0.00012 0.00014 0.00042
O22 0.00610 -0.00272 -0.00321
O23 0.00428 -0.00640 0.00716
O24 -0.00392 0.00298 0.00448
O25 0.00037 0.00042 0.00096
O26 -0.08756 -0.04757 -0.00242
O27 -0.01487 -0.00083 -0.00186
O28 -0.00055 0.00147 0.00216
O29 0.00106 0.00005 -0.00036
O30 -0.73771 -0.06731 -0.01554
O31 0.01553 0.00039 0.00762
O32 -0.00284 -0.00027 0.00117
O33 -0.00088 0.00044 0.00043
O34 -0.31310 0.05934 0.28956
O35 -0.00696 0.00077 0.00594
O36 0.00192 0.00116 0.00643

P10 moved by 0.00077 0.01498 0.00000; energy -94700.689179
Tl1 0.00356 0.01586 -0.00799
Tl2 0.00978 0.01596 0.00721
Tl3 -0.00050 0.00298 -0.00212
Tl4 0.00082 0.01065 -0.00148
K1 -0.00090 0.00215 0.00257
K2 0.00296 -0.00028 0.00383
K3 0.00314 -0.00735 -0.00110
K4 0.00137 -0.00395 -0.00054
Rb1 -0.00111 -0.00339 -0.00733
Rb2 0.00007 0.00253 -0.00090
Rb3 -0.00128 0.00236 0.00462
Rb4 0.00191 -0.00547 -0.00545
P1 0.00011 -0.00390 0.00268
P2 -0.01484 0.02277 -0.01047
P3 -0.00499 0.01768 0.00254
P4 -0.00075 -0.00261 -0.00209
P5 0.00060 0.00268 0.00205
P6 -0.00365 0.02346 0.00111
P7 -0.08811 0.00440 -0.03478
P8 -0.00002 0.00320 -0.00221
P9 -0.00180 0.00196 0.00007
P10 -0.07941 -0.65263 -0.08674
P11 -0.04780 0.09362 0.11446
P12 -0.00016 -0.00111 0.00514
O1 -0.00119 0.00175 -0.00267
O2 0.00248 -0.01498 -0.00347
O3 0.00470 -0.00836 0.00379
O4 0.00036 0.00208 0.00016
O5 -0.00132 -0.00087 -0.00119
O6 0.00366 -0.00225 0.00192
O7 -0.00299 -0.03127 -0.01342
O8 0.00054 0.00082 0.00058
O9 0.00102 0.00286 -0.00183
O10 0.00653 -0.00673 0.00500
O11 0.00087 -0.00623 -0.00015
O12 -0.00056 0.00236 0.00149
O13 0.00015 -0.00036 -0.00040
O14 0.01239 -0.01421 -0.00415
O15 -0.00421 0.12198 -0.07453
O16 0.00039 -0.00225 -0.00083
O17 0.00041 -0.00150 0.00048
O18 -0.00018 -0.01291 -0.00134
O19 -0.00097 -0.00699 0.00146
O20 -0.00024 -0.00152 0.00118
O21 -0.00023 -0.00246 -0.00045
O22 -0.00073 -0.00572 -0.00224
O23 0.01198 -0.01115 0.01544
O24 0.00143 -0.00401 0.00134
O25 0.00173 -0.00102 0.00141
O26 0.06535 0.25119 0.05057
O27 0.03069 -0.01709 0.00070
O28 0.00022 -0.00084 -0.00102
O29 0.00026 0.00176 0.00005
O30 0.11146 0.09932 0.00727
O31 0.01659 0.02103 0.00169
O32 -0.00017 0.00105 -0.00194
O33 0.00049 -0.00135 0.00090
O34 -0.04741 0.10052 0.07065
O35 0.00752 0.00496 -0.03614
O36 -0.00001 0.00083 -0.00343

P10 moved by -0.00077 -0.01498 0.00000; energy -94700.689352
Tl1 -0.00329 -0.01585 0.00852
Tl2 -0.00989 -0.01614 -0.00678
Tl3 0.00106 -0.00253 0.00131
Tl4 -0.00123 -0.01069 0.00146
K1 0.00118 -0.00196 -0.00305
K2 -0.00326 0.00019 -0.00398
K3 -0.00317 0.00712 0.00118
K4 -0.00112 0.00405 0.00010
Rb1 0.00108 0.00317 0.00766
Rb2 0.00002 -0.00246 0.00116
Rb3 0.00143 -0.00225 -0.00438
Rb4 -0.00206 0.00527 0.00533
P1 -0.00036 0.00539 -0.00123
P2 0.01636 -0.02192 0.00990
P3 0.00533 -0.01588 -0.00328
P4 -0.00056 0.00335 0.00093
P5 -0.00134 -0.00240 0.00037
P6 0.00389 -0.02223 -0.00136
P7 0.08759 -0.00443 0.03261
P8 -0.00144 -0.00325 0.00231
P9 -0.00002 -0.00324 0.00157
P10 0.06758 0.62003 0.06455
P11 0.04803 -0.09218 -0.11487
P12 -0.00059 -0.00037 -0.00633
O1 0.00107 -0.00176 0.00252
O2 -0.00175 0.01374 0.00485
O3 -0.00532 0.00667 -0.00352
O4 0.00025 -0.00296 -0.00046
O5 0.00092 0.00106 0.00110
O6 -0.00434 0.00157 -0.00171
O7 0.00352 0.03163 0.01332
O8 0.00004 -0.00071 0.00002
O9 -0.00065 -0.00299 0.00143
O10 -0.00710 0.00687 -0.00597
O11 -0.00125 0.00597 0.00035
O12 0.00045 -0.00282 -0.00149
O13 0.00071 -0.00003 -0.00070
O14 -0.01202 0.01400 0.00534
O15 0.00829 -0.12442 0.08193
O16 0.00039 0.00175 0.00059
O17 -0.00030 0.00183 -0.00062
O18 -0.00030 0.01278 0.00128
O19 0.00117 0.00710 -0.00193
O20 0.00066 0.00162 -0.00118
O21 0.00029 0.00246 -0.00014
O22 0.00101 0.00558 0.00190
O23 -0.01192 0.01053 -0.01451
O24 -0.00170 0.00367 -0.00162
O25 -0.00033 0.00189 -0.00170
O26 -0.05886 -0.22256 -0.03849
O27 -0.03100 0.01742 0.00005
O28 -0.00008 0.00169 0.00092
O29 -0.00068 -0.00201 0.00048
O30 -0.10848 -0.09666 -0.00756
O31 -0.01650 -0.02082 -0.00182
O32 0.00056 -0.00026 0.00230
O33 0.00018 0.00127 -0.00098
O34 0.04576 -0.09768 -0.06776
O35 -0.00791 -0.00529 0.03642
O36 0.00000 -0.00089 0.00359

P10 moved by 0.00150 0.00105 0.01489; energy -94700.687023
Tl1 0.00051 0.00158 -0.00744
Tl2 0.00660 0.01435 -0.00442
Tl3 0.00148 -0.00141 0.00407
Tl4 -0.00135 -0.00439 0.00177
K1 -0.00056 0.00072 0.00355
K2 0.00190 0.00283 0.00209
K3 -0.00336 -0.00402 -0.00662
K4 0.00066 0.00048 0.00797
Rb1 0.00568 -0.01182 0.01663
Rb2 0.00041 -0.00023 0.00014
Rb3 -0.00420 0.00903 0.00889
Rb4 -0.00885 -0.00280 0.00513
P1 0.00101 0.00136 0.01366
P2 -0.00283 0.00434 -0.01821
P3 0.00159 0.00108 -0.00323
P4 -0.00138 -0.00111 0.01003
P5 0.00090 -0.00236 0.00994
P6 -0.00125 -0.01043 -0.01758
P7 0.10993 -0.03614 0.02974
P8 -0.00013 -0.00086 0.00306
P9 -0.00080 0.00095 0.01146
P10 0.06020 -0.12411 -0.94168
P11 -0.01674 0.06267 0.03555
P12 0.00582 0.00434 0.01175
O1 -0.00339 0.00132 -0.00629
O2 0.00003 -0.00153 0.00474
O3 -0.00019 0.00042 0.00288
O4 0.00145 -0.00202 -0.00622
O5 -0.00025 0.00053 -0.00517
O6 0.00058 0.00006 0.00495
O7 -0.00245 -0.01043 -0.00065
O8 -0.00057 0.00114 -0.00316
O9 0.00049 0.00112 -0.00681
O10 -0.00069 0.00315 0.00813
O11 0.00007 -0.00154 0.00055
O12 0.00309 0.00451 -0.00462
O13 -0.00253 0.00193 -0.00598
O14 -0.01800 0.01906 0.02256
O15 0.03642 -0.09159 0.19925
O16 0.00077 0.00015 -0.00322
O17 -0.00092 -0.00020 -0.00305
O18 0.00079 0.00249 0.00756
O19 -0.00037 0.00036 0.00378
O20 0.00043 -0.00093 -0.00230
O21 -0.00039 0.00214 -0.00505
O22 -0.00418 0.00023 0.00763
O23 -0.01221 0.01154 -0.01585
O24 0.00133 -0.00195 -0.00119
O25 -0.00073 0.00097 -0.00332
O26 0.02253 0.09073 0.09903
O27 0.01501 -0.00761 0.00774
O28 -0.00019 -0.00495 -0.00611
O29 -0.00105 -0.00095 -0.00477
O30 0.09117 0.01696 0.10077
O31 -0.02635 -0.00533 -0.00062
O32 -0.00378 -0.00247 -0.00668
O33 0.00123 0.00155 -0.00595
O34 -0.25615 0.08120 0.46555
O35 0.00319 -0.01164 -0.00978
O36 0.00059 -0.00250 -0.00459

P10 moved by -0.00150 -0.00105 -0.01489; energy -94700.686939
Tl1 -0.00026 -0.00164 0.00800
Tl2 -0.00652 -0.01441 0.00503
Tl3 -0.00091 0.00183 -0.00488
Tl4 0.00093 0.00435 -0.00184
K1 0.00083 -0.00052 -0.00405
K2 -0.00219 -0.00289 -0.00228
K3 0.00327 0.00384 0.00673
K4 -0.00039 -0.00038 -0.00837
Rb1 -0.00574 0.01185 -0.01650
Rb2 -0.00032 0.00031 0.00016
Rb3 0.00439 -0.00898 -0.00863
Rb4 0.00852 0.00250 -0.00512
P1 -0.00127 0.00013 -0.01221
P2 0.00451 -0.00366 0.01771
P3 -0.00126 0.00067 0.00239
P4 0.00005 0.00188 -0.01118
P5 -0.00162 0.00271 -0.00753
P6 0.00123 0.01157 0.01720
P7 -0.10950 0.03522 -0.03189
P8 -0.00135 0.00085 -0.00283
P9 -0.00100 -0.00229 -0.00980
P10 -0.10129 0.13806 0.95811
P11 0.01653 -0.06186 -0.03741
P12 -0.00668 -0.00589 -0.01292
O1 0.00329 -0.00133 0.00614
O2 0.00069 0.00034 -0.00332
O3 -0.00039 -0.00210 -0.00256
O4 -0.00084 0.00112 0.00592
O5 -0.00017 -0.00038 0.00512
O6 -0.00129 -0.00074 -0.00474
O7 0.00303 0.01058 0.00056
O8 0.00119 -0.00105 0.00376
O9 -0.00012 -0.00127 0.00640
O10 0.00003 -0.00296 -0.00919
O11 -0.00046 0.00129 -0.00031
O12 -0.00322 -0.00502 0.00459
O13 0.00340 -0.00234 0.00488
O14 0.01830 -0.01905 -0.02123
O15 -0.02920 0.08093 -0.18563
O16 0.00001 -0.00072 0.00296
O17 0.00103 0.00054 0.00290
O18 -0.00117 -0.00267 -0.00756
O19 0.00058 -0.00024 -0.00421
O20 0.00000 0.00103 0.00227
O21 0.00046 -0.00216 0.00447
O22 0.00446 -0.00036 -0.00795
O23 0.01219 -0.01198 0.01679
O24 -0.00158 0.00160 0.00082
O25 0.00211 -0.00008 0.00300
O26 -0.02181 -0.08665 -0.09848
O27 -0.01552 0.00811 -0.00686
O28 0.00034 0.00584 0.00602
O29 0.00062 0.00071 0.00529
O30 -0.08725 -0.01654 -0.09994
O31 0.02632 0.00547 0.00054
O32 0.00423 0.00332 0.00708
O33 -0.00056 -0.00160 0.00585
O34 0.28546 -0.08857 -0.49638
O35 -0.00358 0.01115 0.01033
O36 -0.00055 0.00250 0.00473

P11 moved by 0.01500 -0.00001 0.00000; energy -94700.688706
Tl1 0.00169 0.00546 -0.01521
Tl2 -0.00151 -0.00243 0.00097
Tl3 0.00179 -0.00072 -0.00108
Tl4 -0.00108 0.00884 0.00255
K1 -0.00322 -0.00165 -0.00517
K2 0.02678 0.00155 0.00218
K3 0.00512 0.00340 0.00133
K4 0.00038 -0.00083 0.00188
Rb1 -0.00220 0.00172 0.00060
Rb2 0.00147 -0.00154 0.00246
Rb3 0.00043 -0.00035 -0.00053
Rb4 0.00076 0.00763 -0.00294
P1 -0.00005 0.00250 -0.00126
P2 0.07228 -0.08541 0.11545
P3 0.00915 -0.02230 -0.01261
P4 0.00207 0.00009 -0.00058
P5 0.00107 -0.00069 0.00532
P6 0.00725 -0.00627 0.00149
P7 0.00699 -0.00886 -0.00041
P8 -0.00096 0.00037 0.00008
P9 -0.00195 -0.00160 0.00299
P10 -0.02439 -0.04690 -0.01002
P11 -0.70916 -0.22120 0.00286
P12 -0.00099 -0.00018 -0.00024
O1 0.00053 -0.00050 0.00026
O2 -0.00304 0.03787 0.00179
O3 -0.00777 0.00462 -0.00181
O4 -0.00029 -0.00033 0.00088
O5 -0.00021 0.00021 -0.00158
O6 -0.03394 0.00757 -0.01427
O7 0.23933 0.27036 -0.00053
O8 -0.00118 -0.00036 -0.00022
O9 -0.00074 -0.00136 0.00197
O10 0.00582 0.00828 -0.03702
O11 -0.00277 0.00942 0.00568
O12 -0.00193 0.00057 0.00081
O13 -0.00126 0.00052 -0.00148
O14 -0.00193 0.00452 0.00278
O15 -0.00220 0.01094 -0.00337
O16 0.00069 -0.00053 -0.00121
O17 0.00062 0.00084 -0.00078
O18 -0.00300 -0.00013 0.00049
O19 0.00290 0.00712 0.00151
O20 -0.00015 -0.00019 0.00046
O21 -0.00171 -0.00036 -0.00313
O22 -0.00224 0.00212 -0.00031
O23 -0.00229 0.00055 -0.00117
O24 0.00176 -0.00046 0.00038
O25 0.00067 0.00043 -0.00043
O26 0.09110 -0.01706 -0.05233
O27 0.23206 -0.00294 0.01774
O28 0.00042 0.00026 -0.00086
O29 -0.00069 -0.00080 0.00070
O30 0.01963 0.00516 -0.00133
O31 -0.00659 0.00411 -0.00017
O32 0.00059 0.00023 0.00008
O33 0.00166 -0.00060 -0.00177
O34 -0.00172 0.00987 0.00754
O35 0.08619 0.00967 -0.00919
O36 -0.00001 -0.00025 -0.00027

P11 moved by -0.01500 0.00001 0.00000; energy -94700.688563
Tl1 -0.00150 -0.00545 0.01579
Tl2 0.00153 0.00234 -0.00046
Tl3 -0.00122 0.00115 0.00030
Tl4 0.00062 -0.00898 -0.00264
K1 0.00356 0.00184 0.00468
K2 -0.02679 -0.00154 -0.00218
K3 -0.00515 -0.00361 -0.00130
K4 -0.00015 0.00094 -0.00230
Rb1 0.00220 -0.00189 -0.00024
Rb2 -0.00138 0.00162 -0.00219
Rb3 -0.00028 0.00043 0.00079
Rb4 -0.00092 -0.00797 0.00288
P1 -0.00019 -0.00104 0.00279
P2 -0.07196 0.08668 -0.11679
P3 -0.00883 0.02425 0.01185
P4 -0.00339 0.00069 -0.00057
P5 -0.00184 0.00099 -0.00287
P6 -0.00730 0.00741 -0.00188
P7 -0.00746 0.00854 -0.00208
P8 -0.00052 -0.00040 0.00010
P9 0.00014 0.00030 -0.00136
P10 0.02460 0.04664 0.01200
P11 0.73792 0.19768 0.01363
P12 0.00022 -0.00135 -0.00092
O1 -0.00068 0.00051 -0.00043
O2 0.00381 -0.03927 -0.00038
O3 0.00723 -0.00634 0.00214
O4 0.00091 -0.00056 -0.00120
O5 -0.00017 -0.00003 0.00151
O6 0.03282 -0.00819 0.01431
O7 -0.23597 -0.25525 -0.00027
O8 0.00177 0.00046 0.00083
O9 0.00108 0.00125 -0.00245
O10 -0.00646 -0.00817 0.03622
O11 0.00236 -0.00980 -0.00547
O12 0.00184 -0.00108 -0.00082
O13 0.00214 -0.00092 0.00038
O14 0.00228 -0.00454 -0.00146
O15 0.00298 -0.01012 0.00355
O16 0.00010 -0.00001 0.00094
O17 -0.00051 -0.00051 0.00064
O18 0.00266 -0.00002 -0.00051
O19 -0.00273 -0.00706 -0.00194
O20 0.00059 0.00030 -0.00049
O21 0.00181 0.00035 0.00251
O22 0.00252 -0.00224 0.00001
O23 0.00218 -0.00089 0.00185
O24 -0.00202 0.00012 -0.00071
O25 0.00073 0.00044 0.00012
O26 -0.09200 0.01615 0.05085
O27 -0.26247 0.00869 -0.02640
O28 -0.00029 0.00061 0.00076
O29 0.00027 0.00057 -0.00020
O30 -0.02008 -0.00523 0.00070
O31 0.00671 -0.00382 0.00005
O32 -0.00019 0.00058 0.00029
O33 -0.00101 0.00055 0.00170
O34 0.00235 -0.00977 -0.00841
O35 -0.08647 -0.00624 0.00431
O36 0.00001 0.00024 0.00042

P11 moved by 0.00077 0.01498 0.00000; energy -94700.685305
Tl1 0.00535 -0.00027 -0.02469
Tl2 0.00062 0.00790 0.00037
Tl3 0.00038 0.00406 0.00049
Tl4 0.00212 0.02183 0.00590
K1 -0.00119 -0.00621 0.00625
K2 0.00402 -0.01060 0.00442
K3 -0.00185 -0.00276 0.00208
K4 -0.00290 0.00456 -0.00694
Rb1 0.00080 -0.00311 0.00258
Rb2 0.00059 0.00060 -0.00125
Rb3 -0.00034 0.00251 0.00096
Rb4 0.00713 0.01018 -0.00362
P1 0.00146 0.00094 -0.00437
P2 -0.02382 0.00339 -0.02240
P3 -0.00617 0.01779 -0.00051
P4 0.00029 -0.00427 -0.00237
P5 -0.00179 -0.01009 0.00774
P6 0.00227 0.01773 -0.00251
P7 -0.01993 0.02330 -0.00775
P8 -0.00076 0.00100 -0.00406
P9 -0.00227 0.00387 0.00225
P10 0.00160 0.08997 0.05556
P11 -0.26679 -1.16211 0.24668
P12 0.00024 0.00371 -0.00079
O1 -0.00042 -0.00098 0.00142
O2 0.00706 -0.00117 0.00145
O3 0.00258 -0.00747 0.00393
O4 -0.00001 0.00269 0.00258
O5 0.00232 0.00580 0.00065
O6 -0.00025 0.00018 0.00197
O7 0.29483 0.58805 -0.01639
O8 -0.00037 0.00149 0.00080
O9 -0.00285 0.00129 0.00249
O10 -0.00172 0.00585 0.00595
O11 0.00411 -0.00610 -0.00132
O12 -0.00138 0.00433 0.00223
O13 -0.00068 0.00243 -0.00215
O14 0.00280 -0.01215 -0.00372
O15 0.01190 -0.01624 0.00432
O16 0.00077 0.00162 -0.00039
O17 0.00003 -0.00151 -0.00051
O18 -0.00205 -0.00613 0.00208
O19 0.00009 -0.00731 0.00107
O20 0.00021 -0.00098 0.00134
O21 -0.00134 0.00158 -0.00683
O22 -0.00129 -0.00415 0.00068
O23 -0.00009 -0.01086 0.00552
O24 0.00157 -0.00315 0.00249
O25 0.00195 -0.00115 0.00125
O26 -0.02531 0.11475 0.06606
O27 -0.00596 0.07510 -0.01220
O28 0.00036 -0.00302 -0.00168
O29 0.00011 -0.00161 0.00137
O30 -0.01348 -0.01515 -0.00981
O31 0.00704 -0.00555 0.00172
O32 -0.00047 -0.00091 0.00056
O33 0.00156 -0.00492 -0.00125
O34 0.00554 -0.01150 -0.01249
O35 0.01387 0.30423 -0.29697
O36 -0.00007 -0.00132 -0.00025

P11 moved by -0.00077 -0.01498 0.00000; energy -94700.685506
Tl1 -0.00506 0.00017 0.02528
Tl2 -0.00061 -0.00802 0.00013
Tl3 0.00019 -0.00366 -0.00126
Tl4 -0.00252 -0.02193 -0.00594
K1 0.00144 0.00637 -0.00668
K2 -0.00433 0.01050 -0.00463
K3 0.00181 0.00260 -0.00201
K4 0.00318 -0.00443 0.00660
Rb1 -0.00081 0.00297 -0.00222
Rb2 -0.00049 -0.00054 0.00154
Rb3 0.00048 -0.00243 -0.00070
Rb4 -0.00745 -0.01054 0.00361
P1 -0.00171 0.00061 0.00584
P2 0.02538 -0.00323 0.02178
P3 0.00641 -0.01596 -0.00032
P4 -0.00159 0.00506 0.00122
P5 0.00103 0.01034 -0.00530
P6 -0.00224 -0.01668 0.00212
P7 0.01996 -0.02353 0.00528
P8 -0.00071 -0.00108 0.00429
P9 0.00046 -0.00521 -0.00053
P10 -0.00129 -0.09080 -0.05497
P11 0.22765 1.12381 -0.25950
P12 -0.00101 -0.00521 -0.00038
O1 0.00030 0.00096 -0.00157
O2 -0.00627 0.00010 0.00003
O3 -0.00313 0.00580 -0.00361
O4 0.00063 -0.00360 -0.00289
O5 -0.00270 -0.00561 -0.00070
O6 -0.00064 -0.00078 -0.00187
O7 -0.26064 -0.53923 0.01434
O8 0.00096 -0.00140 -0.00020
O9 0.00321 -0.00147 -0.00290
O10 0.00106 -0.00559 -0.00710
O11 -0.00443 0.00584 0.00155
O12 0.00128 -0.00485 -0.00224
O13 0.00155 -0.00283 0.00105
O14 -0.00251 0.01216 0.00506
O15 -0.01132 0.01717 -0.00407
O16 0.00001 -0.00213 0.00013
O17 0.00008 0.00187 0.00034
O18 0.00167 0.00600 -0.00207
O19 0.00012 0.00745 -0.00149
O20 0.00023 0.00110 -0.00139
O21 0.00142 -0.00154 0.00622
O22 0.00156 0.00404 -0.00096
O23 -0.00013 0.01046 -0.00483
O24 -0.00184 0.00283 -0.00284
O25 -0.00058 0.00205 -0.00159
O26 0.02780 -0.11752 -0.07159
O27 0.00780 -0.07493 0.01369
O28 -0.00022 0.00387 0.00156
O29 -0.00054 0.00135 -0.00086
O30 0.01310 0.01501 0.00932
O31 -0.00703 0.00560 -0.00183
O32 0.00087 0.00171 -0.00019
O33 -0.00089 0.00488 0.00111
O34 -0.00497 0.01154 0.01169
O35 -0.01402 -0.31079 0.31708
O36 0.00007 0.00129 0.00040

P11 moved by 0.00150 0.00105 0.01489; energy -94700.686809
Tl1 -0.00569 -0.01329 0.00290
Tl2 0.00108 0.00383 0.00187
Tl3 0.00018 0.00046 -0.00048
Tl4 0.00023 0.00505 -0.00283
K1 -0.00728 0.01027 0.01404
K2 0.01222 0.00221 -0.00703
K3 -0.00102 0.00160 0.00302
K4 0.00506 -0.00883 0.00881
Rb1 0.00051 -0.00013 0.00880
Rb2 0.00070 -0.00053 0.00367
Rb3 -0.00045 0.00104 0.00379
Rb4 -0.00469 -0.00595 -0.00767
P1 -0.00107 -0.00357 0.01333
P2 0.04917 -0.03356 0.02803
P3 0.00190 -0.00354 -0.01714
P4 -0.00126 0.00210 0.01171
P5 0.00524 0.01044 0.00978
P6 -0.00085 0.00287 -0.00363
P7 -0.01254 -0.00039 -0.02077
P8 -0.00096 0.00296 0.00850
P9 0.00027 -0.00085 0.00612
P10 0.01043 0.11433 0.03073
P11 -0.09291 0.17510 -0.97921
P12 0.00030 -0.00246 0.01102
O1 -0.00178 0.00292 -0.00680
O2 -0.00091 0.01432 0.00788
O3 0.00008 -0.00137 0.00415
O4 0.00079 -0.00272 -0.00614
O5 -0.00479 -0.00521 -0.00777
O6 -0.00733 0.00145 0.00019
O7 0.03219 0.03620 0.09659
O8 0.00045 -0.00027 -0.00511
O9 0.00441 0.00362 -0.00654
O10 -0.00803 0.00770 -0.00888
O11 0.00086 -0.00235 0.00835
O12 0.00172 0.00007 -0.00631
O13 -0.00266 -0.00037 -0.00561
O14 0.00170 -0.00048 0.00383
O15 0.01178 -0.02282 0.02387
O16 0.00082 -0.00542 -0.00567
O17 0.00007 -0.00119 -0.00217
O18 -0.00001 -0.00006 0.00324
O19 0.00095 0.00186 0.00431
O20 -0.00021 -0.00078 -0.00258
O21 -0.00175 -0.00352 -0.00201
O22 -0.00100 0.00019 0.00054
O23 0.00045 -0.00181 0.00838
O24 0.00152 -0.00098 -0.00565
O25 -0.00080 0.00102 -0.00342
O26 -0.05539 0.06496 0.19048
O27 0.07450 -0.01135 0.09177
O28 0.00014 -0.00048 -0.00343
O29 -0.00046 0.00243 -0.00282
O30 -0.01742 -0.02412 -0.00425
O31 0.00265 0.00079 0.01052
O32 -0.00029 0.00050 -0.00458
O33 0.00058 0.00245 -0.00198
O34 0.00516 -0.01699 -0.01668
O35 0.00243 -0.29680 0.53284
O36 0.00102 -0.00057 -0.00593

P11 moved by -0.00150 -0.00105 -0.01489; energy -94700.686910
Tl1 0.00606 0.01340 -0.00239
Tl2 -0.00108 -0.00393 -0.00134
Tl3 0.00040 -0.00002 -0.00033
Tl4 -0.00067 -0.00507 0.00276
K1 0.00743 -0.00998 -0.01435
K2 -0.01241 -0.00232 0.00677
K3 0.00099 -0.00180 -0.00293
K4 -0.00481 0.00888 -0.00923
Rb1 -0.00052 -0.00004 -0.00847
Rb2 -0.00060 0.00061 -0.00338
Rb3 0.00060 -0.00096 -0.00353
Rb4 0.00453 0.00576 0.00756
P1 0.00083 0.00503 -0.01191
P2 -0.04808 0.03462 -0.02787
P3 -0.00151 0.00525 0.01626
P4 -0.00008 -0.00137 -0.01287
P5 -0.00593 -0.01005 -0.00733
P6 0.00093 -0.00173 0.00331
P7 0.01235 0.00035 0.01839
P8 -0.00051 -0.00295 -0.00832
P9 -0.00208 -0.00041 -0.00449
P10 -0.01004 -0.11596 -0.02931
P11 0.09129 -0.12764 0.95833
P12 -0.00108 0.00094 -0.01220
O1 0.00166 -0.00292 0.00666
O2 0.00159 -0.01538 -0.00656
O3 -0.00068 -0.00030 -0.00385
O4 -0.00018 0.00186 0.00587
O5 0.00433 0.00535 0.00764
O6 0.00643 -0.00210 -0.00021
O7 -0.03430 -0.04105 -0.09736
O8 0.00017 0.00037 0.00570
O9 -0.00403 -0.00373 0.00616
O10 0.00757 -0.00761 0.00774
O11 -0.00125 0.00210 -0.00806
O12 -0.00183 -0.00057 0.00631
O13 0.00352 -0.00003 0.00451
O14 -0.00139 0.00041 -0.00256
O15 -0.01118 0.02386 -0.02381
O16 -0.00004 0.00485 0.00539
O17 0.00004 0.00149 0.00203
O18 -0.00038 -0.00013 -0.00327
O19 -0.00074 -0.00174 -0.00474
O20 0.00063 0.00087 0.00256
O21 0.00180 0.00348 0.00142
O22 0.00126 -0.00032 -0.00087
O23 -0.00063 0.00137 -0.00769
O24 -0.00178 0.00062 0.00532
O25 0.00220 -0.00016 0.00313
O26 0.06269 -0.07650 -0.20503
O27 -0.07716 0.01194 -0.09053
O28 0.00000 0.00133 0.00333
O29 0.00004 -0.00267 0.00335
O30 0.01717 0.02415 0.00357
O31 -0.00258 -0.00072 -0.01067
O32 0.00070 0.00031 0.00496
O33 0.00009 -0.00254 0.00192
O34 -0.00460 0.01714 0.01575
O35 -0.00406 0.26580 -0.49733
O36 -0.00103 0.00056 0.00608

P12 moved by 0.01500 -0.00001 0.00000; energy -94700.684464
Tl1 0.00105 0.00015 0.00118
Tl2 -0.00879 0.00177 0.00241
Tl3 0.00251 0.00169 -0.00004
Tl4 -0.00048 0.00004 -0.00020
K1 -0.00142 -0.00114 0.00016
K2 0.00071 -0.00036 0.00023
K3 0.00213 -0.00301 -0.00397
K4 0.00418 0.00308 -0.01550
Rb1 -0.00083 0.01285 0.00573
Rb2 -0.00033 0.00171 -0.00058
Rb3 0.02701 -0.00143 0.00175
Rb4 -0.00066 0.00063 0.00198
P1 0.06198 -0.02927 0.04319
P2 -0.00072 0.00076 0.00107
P3 -0.00058 0.00048 0.00008
P4 0.00427 -0.01513 -0.00317
P5 0.00717 0.00247 -0.00004
P6 0.00133 0.00027 -0.00101
P7 0.00204 0.00007 -0.00245
P8 0.00413 -0.00808 -0.00103
P9 -0.02763 -0.00399 0.01320
P10 -0.00431 0.00007 0.00764
P11 -0.00068 0.00068 0.00008
P12 -1.29152 -0.01183 0.21109
O1 0.09695 -0.03227 0.04709
O2 0.00063 -0.00125 0.00011
O3 -0.00002 -0.00098 0.00069
O4 -0.00750 0.00964 0.00238
O5 -0.00326 -0.00415 0.00209
O6 0.00024 0.00012 -0.00007
O7 0.00028 -0.00030 -0.00045
O8 0.00151 0.00502 0.00138
O9 -0.00531 0.00472 -0.00635
O10 0.00110 -0.00082 -0.00224
O11 -0.00005 0.00011 -0.00038
O12 -0.00350 0.00206 0.00195
O13 -0.00372 0.00278 -0.00244
O14 -0.00050 0.00031 0.00155
O15 0.00030 0.00099 -0.00139
O16 -0.00123 0.00064 0.00113
O17 -0.00012 -0.00391 -0.00423
O18 0.00027 -0.00031 0.00008
O19 0.00031 0.00039 -0.00094
O20 -0.00248 0.00106 0.00076
O21 -0.00172 -0.00164 0.00099
O22 -0.00015 -0.00059 0.00118
O23 -0.00111 0.00038 0.00132
O24 0.00019 0.00352 -0.00126
O25 0.01332 0.00368 0.00073
O26 0.00044 -0.00094 -0.00122
O27 0.00043 0.00007 0.00003
O28 0.09432 0.05030 -0.00091
O29 -0.01623 -0.00188 -0.00564
O30 0.00265 0.00021 -0.00074
O31 -0.00100 -0.00029 0.00037
O32 0.76288 0.08272 -0.01853
O33 0.00846 0.00106 -0.00447
O34 -0.00111 -0.00076 -0.00598
O35 0.00110 -0.00066 0.00040
O36 0.28309 -0.07150 -0.26881

P12 moved by -0.01500 0.00001 0.00000; energy -94700.684840
Tl1 -0.00080 -0.00014 -0.00066
Tl2 0.00878 -0.00178 -0.00206
Tl3 -0.00192 -0.00131 -0.00077
Tl4 0.00004 -0.00007 0.00016
K1 0.00170 0.00130 -0.00064
K2 -0.00101 0.00029 -0.00040
K3 -0.00213 0.00285 0.00411
K4 -0.00392 -0.00292 0.01496
Rb1 0.00078 -0.01297 -0.00537
Rb2 0.00045 -0.00164 0.00086
Rb3 -0.02706 0.00147 -0.00141
Rb4 0.00048 -0.00086 -0.00206
P1 -0.06188 0.03139 -0.04253
P2 0.00239 0.00003 -0.00162
P3 0.00095 0.00132 -0.00090
P4 -0.00550 0.01605 0.00202
P5 -0.00793 -0.00217 0.00244
P6 -0.00131 0.00085 0.00071
P7 -0.00226 -0.00018 -0.00003
P8 -0.00565 0.00798 0.00127
P9 0.02546 0.00288 -0.01146
P10 0.00414 -0.00080 -0.00574
P11 0.00053 -0.00063 -0.00133
P12 1.21785 -0.00747 -0.22567
O1 -0.09682 0.03358 -0.04901
O2 0.00007 0.00002 0.00132
O3 -0.00057 -0.00069 -0.00040
O4 0.00798 -0.01059 -0.00259
O5 0.00287 0.00432 -0.00216
O6 -0.00095 -0.00082 0.00028
O7 0.00028 0.00026 0.00012
O8 -0.00098 -0.00492 -0.00077
O9 0.00543 -0.00478 0.00583
O10 -0.00177 0.00101 0.00124
O11 -0.00035 -0.00037 0.00062
O12 0.00338 -0.00259 -0.00195
O13 0.00460 -0.00321 0.00135
O14 0.00082 -0.00036 -0.00026
O15 0.00039 -0.00004 0.00151
O16 0.00202 -0.00115 -0.00138
O17 0.00022 0.00406 0.00397
O18 -0.00062 0.00014 -0.00010
O19 -0.00013 -0.00029 0.00055
O20 0.00294 -0.00093 -0.00078
O21 0.00180 0.00165 -0.00157
O22 0.00040 0.00048 -0.00153
O23 0.00094 -0.00079 -0.00061
O24 -0.00040 -0.00387 0.00090
O25 -0.01185 -0.00275 -0.00103
O26 -0.00080 0.00106 0.00165
O27 -0.00083 0.00037 0.00075
O28 -0.09303 -0.04884 0.00116
O29 0.01569 0.00145 0.00635
O30 -0.00287 -0.00029 0.00010
O31 0.00106 0.00037 -0.00049
O32 -0.68623 -0.07114 0.01786
O33 -0.00772 -0.00114 0.00427
O34 0.00172 0.00108 0.00525
O35 -0.00150 0.00041 0.00003
O36 -0.28738 0.07587 0.28562

P12 moved by 0.00077 0.01498 0.00000; energy -94700.689377
Tl1 -0.00059 0.00299 -0.00084
Tl2 0.00047 -0.00630 -0.00390
Tl3 0.00544 -0.00073 0.00483
Tl4 -0.00187 0.00282 0.00493
K1 0.00114 0.00804 -0.00198
K2 -0.00085 0.00198 -0.00163
K3 -0.00149 0.00174 0.00462
K4 0.00251 -0.00568 -0.00598
Rb1 0.00918 0.01398 0.00720
Rb2 0.00286 0.00992 -0.00537
Rb3 0.00368 -0.00775 -0.00119
Rb4 0.00107 -0.00453 -0.00118
P1 -0.08189 0.01331 -0.02882
P2 0.00074 0.00405 -0.00047
P3 0.00027 0.00292 0.00247
P4 -0.01064 0.02359 0.00200
P5 -0.00700 0.01833 0.00192
P6 -0.00017 -0.00256 0.00004
P7 0.00000 -0.00483 0.00158
P8 -0.01447 0.02277 -0.01198
P9 -0.05770 0.09326 0.11712
P10 -0.00002 -0.00074 0.00643
P11 0.00048 0.00447 -0.00267
P12 -0.06046 -0.61569 -0.07652
O1 -0.01110 0.11073 -0.07567
O2 0.00066 -0.00284 -0.00090
O3 -0.00038 -0.00063 -0.00068
O4 0.01204 -0.01396 -0.00540
O5 -0.00160 -0.00788 0.00153
O6 -0.00019 -0.00180 0.00018
O7 -0.00048 -0.00327 0.00033
O8 0.00451 -0.01207 -0.00076
O9 0.01091 -0.00944 0.01172
O10 0.00001 -0.00267 -0.00091
O11 -0.00033 -0.00198 -0.00139
O12 0.00238 -0.00567 -0.00383
O13 0.00692 -0.00841 0.00393
O14 0.00007 0.00239 0.00065
O15 -0.00092 0.00222 -0.00254
O16 0.00284 -0.01388 -0.00393
O17 -0.00251 -0.02872 -0.01637
O18 -0.00012 0.00061 -0.00139
O19 -0.00063 -0.00042 -0.00156
O20 0.00388 -0.00253 0.00203
O21 0.00096 -0.00702 0.00133
O22 0.00010 0.00212 0.00062
O23 0.00040 0.00362 -0.00186
O24 0.00564 -0.00640 0.00705
O25 0.03114 -0.01727 0.00163
O26 -0.00027 -0.00149 -0.00026
O27 0.00038 -0.00124 0.00140
O28 0.05971 0.21346 0.01906
O29 0.01873 0.01834 0.00278
O30 -0.00040 0.00160 -0.00234
O31 0.00066 0.00220 -0.00048
O32 0.11238 0.10231 0.00330
O33 0.01048 0.00581 -0.03839
O34 0.00046 0.00093 -0.00354
O35 -0.00067 -0.00172 0.00283
O36 -0.05635 0.10959 0.09121

P12 moved by -0.00077 -0.01498 0.00000; energy -94700.689231
Tl1 0.00086 -0.00297 0.00138
Tl2 -0.00050 0.00632 0.00431
Tl3 -0.00484 0.00118 -0.00563
Tl4 0.00144 -0.00287 -0.00500
K1 -0.00086 -0.00786 0.00145
K2 0.00056 -0.00207 0.00147
K3 0.00146 -0.00197 -0.00453
K4 -0.00229 0.00576 0.00558
Rb1 -0.00900 -0.01394 -0.00670
Rb2 -0.00278 -0.00986 0.00567
Rb3 -0.00352 0.00785 0.00145
Rb4 -0.00127 0.00431 0.00111
P1 0.08191 -0.01197 0.02992
P2 0.00091 -0.00326 -0.00002
P3 0.00008 -0.00111 -0.00328
P4 0.00905 -0.02291 -0.00323
P5 0.00626 -0.01803 0.00044
P6 0.00023 0.00371 -0.00041
P7 -0.00021 0.00471 -0.00406
P8 0.01312 -0.02290 0.01222
P9 0.05560 -0.09609 -0.11638
P10 -0.00008 -0.00002 -0.00456
P11 -0.00062 -0.00445 0.00143
P12 0.07226 0.64740 0.09414
O1 0.00793 -0.10835 0.06938
O2 0.00005 0.00159 0.00231
O3 -0.00020 -0.00106 0.00099
O4 -0.01146 0.01324 0.00521
O5 0.00118 0.00806 -0.00157
O6 -0.00052 0.00111 0.00001
O7 0.00104 0.00325 -0.00067
O8 -0.00375 0.01208 0.00138
O9 -0.01076 0.00952 -0.01229
O10 -0.00068 0.00284 -0.00013
O11 -0.00006 0.00172 0.00162
O12 -0.00245 0.00519 0.00383
O13 -0.00600 0.00802 -0.00498
O14 0.00024 -0.00245 0.00065
O15 0.00160 -0.00126 0.00266
O16 -0.00208 0.01337 0.00370
O17 0.00267 0.02869 0.01600
O18 -0.00025 -0.00080 0.00139
O19 0.00082 0.00052 0.00117
O20 -0.00348 0.00261 -0.00205
O21 -0.00089 0.00701 -0.00190
O22 0.00015 -0.00228 -0.00092
O23 -0.00058 -0.00404 0.00256
O24 -0.00596 0.00608 -0.00744
O25 -0.02984 0.01826 -0.00193
O26 -0.00010 0.00162 0.00069
O27 -0.00078 0.00168 -0.00063
O28 -0.06648 -0.24113 -0.02825
O29 -0.01922 -0.01870 -0.00225
O30 0.00015 -0.00168 0.00168
O31 -0.00060 -0.00212 0.00036
O32 -0.11551 -0.10423 -0.00305
O33 -0.00985 -0.00580 0.03848
O34 0.00010 -0.00057 0.00285
O35 0.00027 0.00149 -0.00241
O36 0.05758 -0.11242 -0.09329

P12 moved by 0.00150 0.00105 0.01489; energy -94700.687028
Tl1 0.00045 -0.00124 0.00005
Tl2 0.00876 -0.01529 0.02177
Tl3 0.00285 0.00446 0.00244
Tl4 -0.00054 0.00136 0.00663
K1 -0.00081 -0.00392 0.00153
K2 0.00062 -0.00126 0.00349
K3 -0.00466 0.00771 0.00820
K4 -0.00891 -0.00173 0.00489
Rb1 0.00578 0.01058 -0.00401
Rb2 0.00026 -0.00037 -0.00472
Rb3 -0.00236 -0.00342 -0.00714
Rb4 0.00047 0.00120 0.00919
P1 0.11122 -0.03806 0.02603
P2 0.00169 -0.00132 0.00376
P3 -0.00019 -0.00385 0.00836
P4 -0.00442 -0.00994 -0.01852
P5 0.00085 -0.00277 -0.00174
P6 -0.00174 0.00014 0.01060
P7 0.00115 0.00128 0.01222
P8 -0.00339 0.00268 -0.01604
P9 -0.01621 0.05805 0.02976
P10 0.00772 0.00495 0.01311
P11 0.00024 0.00019 0.01089
P12 0.11189 -0.15071 -0.94713
O1 0.03425 -0.07261 0.18875
O2 0.00109 0.00091 -0.00277
O3 -0.00245 0.00134 -0.00527
O4 -0.01660 0.01846 0.02445
O5 -0.00006 0.00198 0.00219
O6 -0.00048 -0.00092 -0.00156
O7 -0.00008 -0.00035 -0.00329
O8 0.00188 0.00195 0.00896
O9 -0.01381 0.01184 -0.01599
O10 0.00004 -0.00112 -0.00178
O11 0.00023 0.00226 -0.00545
O12 -0.00182 0.00046 0.00798
O13 0.00075 0.00158 0.00238
O14 0.00143 -0.00248 -0.00549
O15 -0.00345 0.00160 -0.00636
O16 0.00015 0.00055 0.00396
O17 -0.00227 -0.00729 -0.00149
O18 -0.00204 0.00179 -0.00496
O19 0.00144 0.00221 -0.00823
O20 0.00096 0.00097 0.00461
O21 -0.00085 -0.00027 -0.00050
O22 0.00435 0.00353 -0.00511
O23 -0.00004 0.00091 -0.00657
O24 -0.00107 0.00205 0.00847
O25 0.01352 -0.00642 0.00675
O26 -0.00092 -0.00535 -0.00626
O27 -0.00192 0.00136 -0.00353
O28 0.01838 0.06971 0.08843
O29 -0.02841 -0.00734 -0.00173
O30 -0.00478 -0.00310 -0.00748
O31 -0.00091 -0.00090 -0.00507
O32 0.05775 0.01694 0.09636
O33 0.00426 -0.01304 -0.01017
O34 0.00015 -0.00199 -0.00465
O35 0.00070 0.00201 -0.00637
O36 -0.27005 0.12003 0.50311

P12 moved by -0.00150 -0.00105 -0.01489; energy -94700.687120
Tl1 -0.00019 0.00125 0.00044
Tl2 -0.00876 0.01508 -0.02119
Tl3 -0.00227 -0.00406 -0.00319
Tl4 0.00013 -0.00142 -0.00667
K1 0.00108 0.00411 -0.00201
K2 -0.00091 0.00119 -0.00365
K3 0.00460 -0.00789 -0.00814
K4 0.00932 0.00191 -0.00542
Rb1 -0.00578 -0.01067 0.00430
Rb2 -0.00016 0.00047 0.00497
Rb3 0.00259 0.00348 0.00736
Rb4 -0.00068 -0.00142 -0.00930
P1 -0.11201 0.04033 -0.02500
P2 -0.00004 0.00207 -0.00435
P3 0.00049 0.00556 -0.00916
P4 0.00318 0.01069 0.01739
P5 -0.00160 0.00308 0.00420
P6 0.00180 0.00099 -0.01098
P7 -0.00135 -0.00140 -0.01468
P8 0.00187 -0.00263 0.01617
P9 0.01443 -0.05998 -0.02728
P10 -0.00772 -0.00565 -0.01124
P11 -0.00039 -0.00012 -0.01215
P12 -0.07022 0.12977 0.92843
O1 -0.04198 0.08402 -0.20349
O2 -0.00037 -0.00209 0.00419
O3 0.00186 -0.00301 0.00558
O4 0.01725 -0.01944 -0.02478
O5 -0.00034 -0.00180 -0.00227
O6 -0.00022 0.00023 0.00179
O7 0.00063 0.00031 0.00297
O8 -0.00128 -0.00184 -0.00837
O9 0.01398 -0.01190 0.01534
O10 -0.00070 0.00130 0.00080
O11 -0.00061 -0.00250 0.00566
O12 0.00170 -0.00095 -0.00797
O13 0.00012 -0.00198 -0.00348
O14 -0.00111 0.00243 0.00679
O15 0.00411 -0.00065 0.00648
O16 0.00063 -0.00111 -0.00423
O17 0.00236 0.00744 0.00110
O18 0.00162 -0.00195 0.00495
O19 -0.00121 -0.00205 0.00776
O20 -0.00052 -0.00089 -0.00463
O21 0.00092 0.00028 -0.00012
O22 -0.00406 -0.00366 0.00483
O23 -0.00015 -0.00131 0.00727
O24 0.00082 -0.00241 -0.00874
O25 -0.01200 0.00721 -0.00716
O26 0.00054 0.00545 0.00669
O27 0.00153 -0.00093 0.00432
O28 -0.01898 -0.07105 -0.08819
O29 0.02807 0.00703 0.00224
O30 0.00447 0.00297 0.00679
O31 0.00098 0.00097 0.00495
O32 -0.06294 -0.01670 -0.09675
O33 -0.00360 0.01328 0.00992
O34 0.00037 0.00232 0.00398
O35 -0.00110 -0.00228 0.00681
O36 0.24181 -0.10948 -0.46989

O1 moved by 0.01500 -0.00001 0.00000; energy -94700.690655
Tl1 -0.00048 0.00101 0.00019
Tl2 -0.00001 0.00119 -0.00327
Tl3 0.00077 -0.00394 -0.00064
Tl4 -0.00091 0.00084 0.00026
K1 0.00253 0.00082 0.00058
K2 -0.00154 0.00150 -0.00240
K3 0.00073 -0.00130 -0.00028
K4 -0.00675 -0.00058 0.00388
Rb1 -0.00253 -0.00444 -0.00153
Rb2 0.00083 0.00174 -0.00007
Rb3 -0.00306 -0.00075 0.00239
Rb4 0.00224 -0.00199 -0.00179
P1 0.22755 -0.02183 0.05373
P2 0.00144 0.00127 -0.00192
P3 0.00043 0.00277 -0.00263
P4 0.01388 0.02978 0.01023
P5 -0.00769 0.00396 0.00207
P6 0.00007 0.00013 -0.00283
P7 -0.00167 -0.00183 -0.00388
P8 -0.00470 0.00618 0.00005
P9 -0.00449 0.01253 0.01111
P10 -0.00067 -0.00145 -0.00226
P11 0.00053 -0.00037 -0.00236
P12 0.09688 -0.01620 0.03018
O1 -0.44921 0.11851 -0.15997
O2 0.00012 -0.00116 0.00154
O3 0.00031 -0.00138 0.00133
O4 0.03272 -0.03900 -0.01985
O5 0.00349 0.00010 -0.00068
O6 -0.00071 -0.00063 0.00077
O7 0.00051 -0.00022 0.00029
O8 -0.00741 -0.00205 -0.00100
O9 0.01694 -0.01604 0.02036
O10 -0.00078 0.00020 0.00042
O11 -0.00077 -0.00114 0.00165
O12 -0.00008 -0.00563 -0.00573
O13 0.00332 -0.00593 0.00064
O14 -0.00002 0.00114 0.00210
O15 0.00135 0.00037 0.00144
O16 0.00194 -0.00345 -0.00208
O17 -0.00161 -0.00448 -0.00208
O18 0.00021 -0.00033 0.00064
O19 -0.00048 -0.00063 0.00133
O20 0.00180 -0.00101 -0.00088
O21 0.00190 -0.00063 -0.00029
O22 -0.00071 -0.00052 0.00122
O23 0.00110 0.00028 0.00153
O24 0.00116 -0.00241 0.00004
O25 0.00361 -0.00339 0.00001
O26 -0.00013 0.00113 0.00139
O27 -0.00047 -0.00006 0.00137
O28 -0.00813 -0.02098 -0.00050
O29 0.04966 0.01265 0.01462
O30 0.00020 0.00061 0.00101
O31 0.00099 0.00126 0.00139
O32 0.05435 -0.02875 0.05141
O33 0.00014 -0.00558 -0.00555
O34 0.00076 0.00097 0.00138
O35 -0.00090 0.00009 0.00060
O36 -0.01850 -0.00100 0.00129

O1 moved by -0.01500 0.00001 0.00000; energy -94700.690517
Tl1 0.00075 -0.00102 0.00033
Tl2 0.00006 -0.00133 0.00388
Tl3 -0.00022 0.00445 -0.00015
Tl4 0.00050 -0.00089 -0.00030
K1 -0.00228 -0.00067 -0.00108
K2 0.00127 -0.00160 0.00228
K3 -0.00078 0.00115 0.00038
K4 0.00729 0.00069 -0.00440
Rb1 0.00256 0.00430 0.00185
Rb2 -0.00075 -0.00171 0.00036
Rb3 0.00319 0.00086 -0.00220
Rb4 -0.00247 0.00179 0.00174
P1 -0.25371 0.02956 -0.06211
P2 0.00022 -0.00053 0.00140
P3 -0.00009 -0.00103 0.00188
P4 -0.01555 -0.02960 -0.01166
P5 0.00706 -0.00378 0.00033
P6 -0.00003 0.00101 0.00256
P7 0.00148 0.00174 0.00151
P8 0.00330 -0.00633 0.00012
P9 0.00290 -0.01413 -0.00989
P10 0.00063 0.00075 0.00418
P11 -0.00068 0.00041 0.00117
P12 -0.09689 0.01284 -0.02898
O1 0.47704 -0.12420 0.16809
O2 0.00059 -0.00004 -0.00014
O3 -0.00091 -0.00029 -0.00106
O4 -0.03345 0.03951 0.02047
O5 -0.00392 0.00012 0.00062
O6 0.00000 -0.00006 -0.00057
O7 0.00005 0.00019 -0.00063
O8 0.00817 0.00214 0.00162
O9 -0.01718 0.01674 -0.02184
O10 0.00011 -0.00001 -0.00143
O11 0.00039 0.00091 -0.00146
O12 -0.00003 0.00524 0.00588
O13 -0.00248 0.00566 -0.00175
O14 0.00034 -0.00123 -0.00085
O15 -0.00069 0.00058 -0.00135
O16 -0.00118 0.00300 0.00187
O17 0.00176 0.00493 0.00202
O18 -0.00060 0.00016 -0.00067
O19 0.00070 0.00075 -0.00180
O20 -0.00139 0.00113 0.00088
O21 -0.00186 0.00066 -0.00032
O22 0.00100 0.00040 -0.00156
O23 -0.00129 -0.00071 -0.00089
O24 -0.00145 0.00210 -0.00037
O25 -0.00233 0.00434 -0.00032
O26 -0.00024 -0.00104 -0.00098
O27 0.00007 0.00050 -0.00062
O28 0.00794 0.02270 0.00041
O29 -0.05220 -0.01392 -0.01471
O30 -0.00049 -0.00073 -0.00170
O31 -0.00094 -0.00121 -0.00155
O32 -0.05248 0.02889 -0.04975
O33 0.00047 0.00556 0.00557
O34 -0.00020 -0.00065 -0.00208
O35 0.00051 -0.00033 -0.00020
O36 0.01846 0.00127 -0.00203

O1 moved by 0.00077 0.01498 0.00000; energy -94700.692391
Tl1 0.00056 -0.00134 0.00030
Tl2 0.00053 -0.00059 0.00255
Tl3 -0.00086 -0.00165 -0.00181
Tl4 0.00032 -0.00142 -0.00096
K1 -0.00118 -0.00503 0.00143
K2 0.00081 -0.00138 0.00181
K3 -0.00055 0.00121 -0.00010
K4 0.00017 0.00373 -0.00125
Rb1 -0.00053 0.00078 -0.00178
Rb2 -0.00075 -0.00300 0.00094
Rb3 -0.00007 0.00126 0.00082
Rb4 -0.00077 0.00251 0.00051
P1 -0.00149 0.07615 -0.01515
P2 0.00072 -0.00134 0.00053
P3 0.00020 -0.00104 -0.00003
P4 0.00268 -0.01559 -0.00712
P5 0.00434 -0.00763 0.00132
P6 -0.00012 0.00083 0.00133
P7 0.00050 0.00282 -0.00137
P8 0.00210 -0.00783 0.00199
P9 0.01049 -0.01700 -0.02051
P10 0.00078 0.00130 0.00189
P11 -0.00054 -0.00094 0.00233
P12 -0.02675 0.10897 -0.07950
O1 0.09516 -0.22705 0.14130
O2 0.00037 0.00062 0.00080
O3 -0.00077 -0.00034 -0.00044
O4 -0.03087 0.01221 0.01193
O5 -0.00060 0.00267 -0.00019
O6 -0.00024 0.00008 -0.00029
O7 0.00032 0.00102 -0.00082
O8 -0.00265 0.00969 0.00568
O9 -0.03342 0.00734 -0.02845
O10 -0.00018 0.00060 -0.00067
O11 -0.00017 0.00147 -0.00018
O12 -0.00218 0.00263 0.00440
O13 -0.00323 0.00422 -0.00234
O14 0.00027 -0.00100 0.00005
O15 0.00022 -0.00015 0.00002
O16 -0.00070 0.00471 0.00189
O17 0.00126 0.00696 0.00357
O18 -0.00047 0.00019 -0.00018
O19 0.00053 0.00071 -0.00079
O20 -0.00048 0.00181 -0.00027
O21 -0.00049 0.00317 -0.00134
O22 0.00054 0.00024 -0.00107
O23 -0.00027 -0.00119 0.00110
O24 -0.00146 0.00202 -0.00130
O25 -0.00493 0.00484 -0.00110
O26 -0.00015 -0.00088 -0.00107
O27 -0.00039 0.00083 -0.00067
O28 -0.01559 0.05279 -0.01375
O29 0.02590 -0.01100 0.01122
O30 -0.00063 -0.00090 -0.00099
O31 -0.00067 -0.00156 -0.00072
O32 -0.01053 -0.00602 -0.00917
O33 -0.00288 0.00582 0.00738
O34 0.00012 -0.00080 -0.00070
O35 0.00052 0.00015 -0.00172
O36 -0.00180 -0.00972 -0.00936

O1 moved by -0.00077 -0.01498 0.00000; energy -94700.692375
Tl1 -0.00031 0.00135 0.00021
Tl2 -0.00053 0.00048 -0.00205
Tl3 0.00144 0.00202 0.00103
Tl4 -0.00075 0.00138 0.00094
K1 0.00147 0.00521 -0.00190
K2 -0.00111 0.00132 -0.00200
K3 0.00053 -0.00141 0.00017
K4 0.00003 -0.00360 0.00084
Rb1 0.00050 -0.00094 0.00213
Rb2 0.00086 0.00309 -0.00068
Rb3 0.00022 -0.00120 -0.00055
Rb4 0.00060 -0.00277 -0.00062
P1 0.00253 -0.07468 0.01680
P2 0.00095 0.00211 -0.00110
P3 0.00014 0.00282 -0.00078
P4 -0.00381 0.01655 0.00602
P5 -0.00512 0.00797 0.00112
P6 0.00016 0.00029 -0.00169
P7 -0.00072 -0.00296 -0.00110
P8 -0.00363 0.00784 -0.00184
P9 -0.01244 0.01584 0.02255
P10 -0.00087 -0.00202 -0.00002
P11 0.00040 0.00099 -0.00359
P12 0.02903 -0.11201 0.08391
O1 -0.09951 0.23040 -0.14806
O2 0.00034 -0.00184 0.00062
O3 0.00018 -0.00134 0.00074
O4 0.03110 -0.01335 -0.01209
O5 0.00022 -0.00251 0.00011
O6 -0.00047 -0.00078 0.00051
O7 0.00023 -0.00106 0.00050
O8 0.00312 -0.00939 -0.00496
O9 0.03338 -0.00745 0.02745
O10 -0.00049 -0.00042 -0.00032
O11 -0.00023 -0.00173 0.00041
O12 0.00204 -0.00317 -0.00441
O13 0.00410 -0.00465 0.00124
O14 0.00004 0.00095 0.00125
O15 0.00046 0.00110 0.00011
O16 0.00150 -0.00527 -0.00216
O17 -0.00118 -0.00672 -0.00379
O18 0.00009 -0.00036 0.00016
O19 -0.00033 -0.00059 0.00036
O20 0.00093 -0.00170 0.00024
O21 0.00058 -0.00318 0.00074
O22 -0.00027 -0.00035 0.00076
O23 0.00010 0.00079 -0.00040
O24 0.00123 -0.00238 0.00099
O25 0.00642 -0.00400 0.00078
O26 -0.00022 0.00099 0.00151
O27 -0.00001 -0.00041 0.00146
O28 0.01614 -0.05415 0.01441
O29 -0.02633 0.01085 -0.01075
O30 0.00038 0.00080 0.00034
O31 0.00074 0.00164 0.00060
O32 0.01136 0.00693 0.00976
O33 0.00362 -0.00601 -0.00764
O34 0.00045 0.00113 0.00001
O35 -0.00093 -0.00040 0.00215
O36 0.00168 0.00993 0.00956

O1 moved by 0.00150 0.00105 0.01489; energy -94700.691305
Tl1 -0.00013 0.00094 -0.00076
Tl2 -0.00253 0.00356 -0.00601
Tl3 0.00032 -0.00290 -0.00001
Tl4 -0.00043 0.00012 -0.00140
K1 0.00213 0.00455 0.00036
K2 -0.00170 0.00220 -0.00334
K3 0.00141 -0.00298 -0.00306
K4 -0.00146 -0.00125 0.00299
Rb1 -0.00186 -0.00375 0.00019
Rb2 0.00054 0.00163 0.00037
Rb3 0.00056 0.00078 0.00242
Rb4 0.00054 -0.00336 -0.00620
P1 0.04953 -0.01003 0.09681
P2 0.00063 0.00206 -0.00405
P3 0.00007 0.00327 -0.00422
P4 0.00265 0.00357 0.00784
P5 -0.00268 0.00489 0.00531
P6 0.00047 -0.00001 -0.00554
P7 -0.00145 -0.00314 -0.00689
P8 -0.00300 0.00441 0.00273
P9 -0.00545 0.00446 0.02423
P10 -0.00214 -0.00284 -0.00516
P11 0.00029 0.00138 -0.00748
P12 0.05841 -0.07463 0.19983
O1 -0.20284 0.15338 -0.36282
O2 0.00008 -0.00145 0.00235
O3 0.00086 -0.00182 0.00261
O4 -0.01062 0.00201 -0.01524
O5 0.00044 -0.00172 -0.00242
O6 -0.00031 -0.00049 0.00167
O7 0.00030 -0.00104 0.00183
O8 -0.00315 0.00220 -0.00250
O9 0.04561 -0.02945 0.02758
O10 -0.00075 0.00024 0.00118
O11 -0.00053 -0.00195 0.00236
O12 0.00033 -0.00091 -0.00258
O13 0.00047 -0.00132 -0.00380
O14 -0.00036 0.00207 0.00377
O15 0.00187 0.00040 0.00291
O16 0.00120 -0.00344 -0.00298
O17 -0.00031 -0.00268 -0.00465
O18 0.00076 -0.00052 0.00198
O19 -0.00055 -0.00064 0.00284
O20 0.00091 -0.00089 -0.00161
O21 0.00098 -0.00094 -0.00119
O22 -0.00147 -0.00116 0.00260
O23 0.00035 0.00056 0.00267
O24 0.00133 -0.00231 -0.00144
O25 0.00202 -0.00157 -0.00317
O26 -0.00012 0.00238 0.00374
O27 0.00067 -0.00095 0.00326
O28 0.00257 -0.02150 -0.01368
O29 0.03259 0.00989 -0.00995
O30 0.00126 0.00127 0.00269
O31 0.00123 0.00178 0.00273
O32 0.03148 -0.01696 0.01288
O33 -0.00206 0.00967 -0.00509
O34 0.00004 0.00126 0.00234
O35 -0.00130 -0.00171 0.00413
O36 0.00230 -0.02462 0.05594

O1 moved by -0.00150 -0.00105 -0.01489; energy -94700.691381
Tl1 0.00038 -0.00090 0.00129
Tl2 0.00247 -0.00358 0.00643
Tl3 0.00025 0.00328 -0.00079
Tl4 0.00000 -0.00015 0.00134
K1 -0.00184 -0.00434 -0.00088
K2 0.00140 -0.00226 0.00314
K3 -0.00141 0.00273 0.00312
K4 0.00170 0.00136 -0.00341
Rb1 0.00181 0.00354 0.00017
Rb2 -0.00043 -0.00153 -0.00007
Rb3 -0.00040 -0.00071 -0.00212
Rb4 -0.00072 0.00312 0.00612
P1 -0.05295 0.01254 -0.09568
P2 0.00104 -0.00127 0.00349
P3 0.00027 -0.00146 0.00338
P4 -0.00388 -0.00240 -0.00888
P5 0.00187 -0.00452 -0.00291
P6 -0.00041 0.00114 0.00514
P7 0.00123 0.00301 0.00436
P8 0.00149 -0.00437 -0.00252
P9 0.00363 -0.00569 -0.02248
P10 0.00201 0.00209 0.00700
P11 -0.00043 -0.00135 0.00619
P12 -0.05189 0.06192 -0.18755
O1 0.19817 -0.14236 0.34746
O2 0.00062 0.00022 -0.00093
O3 -0.00143 0.00013 -0.00229
O4 0.01161 -0.00328 0.01466
O5 -0.00082 0.00187 0.00235
O6 -0.00040 -0.00021 -0.00146
O7 0.00026 0.00101 -0.00215
O8 0.00370 -0.00217 0.00303
O9 -0.04620 0.03027 -0.02865
O10 0.00008 -0.00005 -0.00218
O11 0.00014 0.00168 -0.00211
O12 -0.00042 0.00034 0.00248
O13 0.00044 0.00085 0.00274
O14 0.00067 -0.00212 -0.00245
O15 -0.00117 0.00055 -0.00276
O16 -0.00040 0.00287 0.00269
O17 0.00040 0.00296 0.00449
O18 -0.00113 0.00034 -0.00198
O19 0.00074 0.00074 -0.00324
O20 -0.00047 0.00098 0.00157
O21 -0.00089 0.00092 0.00061
O22 0.00171 0.00101 -0.00288
O23 -0.00052 -0.00097 -0.00194
O24 -0.00157 0.00193 0.00109
O25 -0.00061 0.00242 0.00285
O26 -0.00024 -0.00224 -0.00328
O27 -0.00106 0.00138 -0.00247
O28 -0.00251 0.02215 0.01331
O29 -0.03297 -0.01019 0.01090
O30 -0.00150 -0.00135 -0.00333
O31 -0.00116 -0.00169 -0.00282
O32 -0.02986 0.01734 -0.01214
O33 0.00277 -0.00979 0.00496
O34 0.00053 -0.00091 -0.00302
O35 0.00089 0.00146 -0.00368
O36 -0.00256 0.02372 -0.05333

O2 moved by 0.01500 -0.00001 0.00000; energy -94700.692682
Tl1 -0.00620 0.00093 0.00076
Tl2 0.00079 -0.00178 0.00095
Tl3 0.00013 0.00080 0.00056
Tl4 -0.00318 -0.00117 -0.00089
K1 0.00059 -0.00049 -0.00026
K2 -0.00083 -0.00077 0.00155
K3 0.00062 -0.00116 -0.00089
K4 -0.00011 0.00029 -0.00019
Rb1 -0.00031 0.00029 0.00073
Rb2 0.00102 -0.00034 -0.00002
Rb3 -0.00027 0.00023 -0.00013
Rb4 0.00029 0.00001 -0.00022
P1 0.00029 0.00095 0.00090
P2 0.08900 0.05477 0.00410
P3 0.09268 -0.03137 -0.06610
P4 -0.00008 0.00023 -0.00069
P5 -0.00079 -0.00020 0.00187
P6 -0.00804 0.01319 -0.01729
P7 -0.00260 0.00217 0.00027
P8 -0.00143 -0.00014 0.00110
P9 -0.00057 -0.00001 0.00112
P10 -0.00225 0.00185 0.00067
P11 -0.00338 0.00692 -0.00200
P12 -0.00011 -0.00046 0.00011
O1 -0.00030 0.00002 -0.00033
O2 -0.18414 -0.00339 0.08104
O3 0.03213 -0.03429 -0.01138
O4 0.00020 -0.00053 -0.00023
O5 -0.00003 0.00029 -0.00023
O6 0.01365 0.04036 0.01238
O7 0.00537 -0.00527 0.00256
O8 -0.00007 0.00005 0.00008
O9 -0.00007 0.00002 -0.00023
O10 -0.00910 -0.02097 -0.01727
O11 -0.01177 -0.00468 -0.00919
O12 0.00030 -0.00047 0.00022
O13 0.00041 -0.00009 -0.00067
O14 0.00093 -0.00444 0.00051
O15 0.00193 -0.00052 0.00074
O16 0.00059 -0.00031 -0.00055
O17 -0.00027 -0.00012 -0.00039
O18 0.00509 -0.00059 0.00262
O19 -0.00956 0.01381 0.00860
O20 0.00066 0.00025 -0.00042
O21 0.00035 0.00015 -0.00059
O22 0.00150 -0.00339 0.00407
O23 0.00067 -0.00070 -0.00042
O24 0.00043 -0.00027 -0.00056
O25 0.00065 0.00047 -0.00052
O26 0.00071 -0.00185 -0.00088
O27 -0.00710 -0.01644 0.00524
O28 -0.00003 0.00011 -0.00029
O29 -0.00037 -0.00047 0.00018
O30 0.00044 0.00013 -0.00002
O31 0.00040 -0.00005 -0.00070
O32 0.00009 0.00029 -0.00008
O33 0.00028 -0.00022 -0.00002
O34 0.00126 -0.00025 -0.00041
O35 0.00008 -0.00157 0.00155
O36 -0.00056 0.00022 -0.00042

O2 moved by -0.01500 0.00001 0.00000; energy -94700.692679
Tl1 0.00647 -0.00089 -0.00022
Tl2 -0.00080 0.00164 -0.00042
Tl3 0.00044 -0.00037 -0.00135
Tl4 0.00277 0.00111 0.00081
K1 -0.00030 0.00067 -0.00023
K2 0.00052 0.00070 -0.00172
K3 -0.00064 0.00094 0.00096
K4 0.00036 -0.00017 -0.00023
Rb1 0.00030 -0.00045 -0.00039
Rb2 -0.00092 0.00043 0.00030
Rb3 0.00041 -0.00016 0.00040
Rb4 -0.00048 -0.00025 0.00014
P1 -0.00053 0.00055 0.00056
P2 -0.08559 -0.05335 -0.00469
P3 -0.09098 0.03458 0.06668
P4 -0.00124 0.00053 -0.00047
P5 0.00003 0.00050 0.00056
P6 0.00809 -0.01213 0.01713
P7 0.00241 -0.00233 -0.00275
P8 -0.00005 0.00011 -0.00090
P9 -0.00124 -0.00129 0.00054
P10 0.00217 -0.00262 0.00120
P11 0.00351 -0.00678 0.00080
P12 -0.00067 -0.00105 -0.00126
O1 0.00017 -0.00003 0.00017
O2 0.18335 -0.00011 -0.08133
O3 -0.03391 0.03365 0.01219
O4 0.00041 -0.00035 -0.00007
O5 -0.00037 -0.00011 0.00016
O6 -0.01491 -0.04202 -0.01240
O7 -0.00473 0.00507 -0.00280
O8 0.00067 0.00005 0.00053
O9 0.00043 -0.00016 -0.00017
O10 0.00835 0.02109 0.01604
O11 0.01155 0.00428 0.00944
O12 -0.00041 -0.00004 -0.00023
O13 0.00047 -0.00030 -0.00043
O14 -0.00061 0.00445 0.00078
O15 -0.00126 0.00149 -0.00063
O16 0.00020 -0.00023 0.00029
O17 0.00038 0.00045 0.00024
O18 -0.00550 0.00042 -0.00267
O19 0.00978 -0.01345 -0.00895
O20 -0.00022 -0.00014 0.00039
O21 -0.00027 -0.00015 0.00000
O22 -0.00126 0.00331 -0.00443
O23 -0.00084 0.00030 0.00112
O24 -0.00067 -0.00008 0.00021
O25 0.00074 0.00041 0.00020
O26 -0.00111 0.00197 0.00133
O27 0.00647 0.01705 -0.00443
O28 0.00016 0.00074 0.00019
O29 -0.00006 0.00022 0.00034
O30 -0.00070 -0.00020 -0.00063
O31 -0.00033 0.00014 0.00058
O32 0.00032 0.00052 0.00045
O33 0.00038 0.00015 -0.00007
O34 -0.00070 0.00060 -0.00028
O35 -0.00053 0.00131 -0.00113
O36 0.00056 -0.00023 0.00055

O2 moved by 0.00077 0.01498 0.00000; energy -94700.690155
Tl1 0.00063 0.00754 -0.00061
Tl2 -0.00169 -0.00351 0.00705
Tl3 0.00123 -0.00023 -0.00432
Tl4 -0.00490 0.00297 -0.00369
K1 -0.00043 0.00222 -0.00020
K2 -0.00087 0.00196 0.00417
K3 -0.00123 -0.00583 -0.00124
K4 0.00036 -0.00151 0.00019
Rb1 0.00114 -0.00262 -0.00281
Rb2 -0.00090 0.00411 -0.00215
Rb3 0.00008 -0.00093 0.00074
Rb4 -0.00070 -0.00664 -0.00029
P1 0.00024 -0.00282 0.00019
P2 0.05023 0.22321 0.04740
P3 -0.01425 0.12353 0.06561
P4 -0.00179 -0.00088 -0.00599
P5 -0.00042 0.00360 -0.00239
P6 0.01188 -0.01306 0.01690
P7 0.00353 -0.01176 -0.00196
P8 0.00023 0.00261 -0.00278
P9 -0.00158 0.00002 -0.00280
P10 0.00009 -0.01454 0.00097
P11 0.03792 -0.00228 0.01043
P12 -0.00100 -0.00291 0.00118
O1 -0.00063 0.00125 -0.00096
O2 -0.00592 -0.51593 -0.19959
O3 -0.03713 0.01356 0.00544
O4 0.00031 0.00178 0.00139
O5 -0.00073 -0.00135 0.00081
O6 0.02772 0.02819 0.00812
O7 -0.00662 -0.00534 -0.00311
O8 0.00127 0.00044 0.00247
O9 0.00018 0.00131 -0.00080
O10 -0.00692 0.03521 0.03057
O11 -0.00530 -0.01778 0.00484
O12 0.00003 0.00025 0.00297
O13 0.00179 -0.00152 0.00201
O14 -0.00264 0.00741 0.00171
O15 -0.00208 0.00519 -0.00248
O16 0.00012 -0.00180 0.00076
O17 0.00048 -0.00038 0.00162
O18 -0.00490 -0.00118 -0.00373
O19 0.00036 0.06120 0.04837
O20 -0.00034 -0.00113 0.00182
O21 -0.00003 -0.00330 0.00228
O22 -0.00403 0.00224 -0.00662
O23 -0.00082 0.00407 -0.00003
O24 -0.00028 -0.00315 0.00141
O25 0.00160 -0.00058 0.00192
O26 -0.00451 0.00786 0.00303
O27 -0.02462 0.05275 -0.02262
O28 0.00005 0.00123 0.00095
O29 0.00007 0.00194 0.00054
O30 0.00042 0.00755 0.00019
O31 0.00070 0.00569 -0.00113
O32 0.00055 0.00183 -0.00033
O33 0.00069 0.00037 0.00229
O34 0.00016 0.00386 0.00020
O35 -0.00606 0.00361 -0.00650
O36 -0.00074 0.00235 -0.00143

O2 moved by -0.00077 -0.01498 0.00000; energy -94700.690035
Tl1 -0.00036 -0.00763 0.00113
Tl2 0.00173 0.00356 -0.00660
Tl3 -0.00068 0.00071 0.00359
Tl4 0.00448 -0.00300 0.00366
K1 0.00074 -0.00210 -0.00026
K2 0.00057 -0.00209 -0.00441
K3 0.00124 0.00568 0.00133
K4 -0.00012 0.00164 -0.00062
Rb1 -0.00117 0.00249 0.00320
Rb2 0.00101 -0.00409 0.00245
Rb3 0.00006 0.00102 -0.00048
Rb4 0.00052 0.00646 0.00019
P1 -0.00047 0.00436 0.00126
P2 -0.05528 -0.25057 -0.05673
P3 0.01119 -0.11771 -0.05920
P4 0.00049 0.00164 0.00490
P5 -0.00034 -0.00336 0.00487
P6 -0.01197 0.01439 -0.01752
P7 -0.00380 0.01178 -0.00051
P8 -0.00174 -0.00267 0.00301
P9 -0.00021 -0.00128 0.00449
P10 -0.00021 0.01398 0.00090
P11 -0.03877 0.00222 -0.01189
P12 0.00024 0.00143 -0.00234
O1 0.00051 -0.00127 0.00081
O2 0.01684 0.54169 0.20278
O3 0.03654 -0.01570 -0.00490
O4 0.00030 -0.00269 -0.00170
O5 0.00034 0.00155 -0.00090
O6 -0.02964 -0.02958 -0.00815
O7 0.00725 0.00547 0.00281
O8 -0.00069 -0.00035 -0.00190
O9 0.00017 -0.00146 0.00041
O10 0.00666 -0.03632 -0.03308
O11 0.00519 0.01729 -0.00551
O12 -0.00015 -0.00075 -0.00301
O13 -0.00093 0.00115 -0.00314
O14 0.00297 -0.00757 -0.00042
O15 0.00280 -0.00430 0.00264
O16 0.00067 0.00128 -0.00104
O17 -0.00038 0.00069 -0.00179
O18 0.00458 0.00101 0.00378
O19 0.00002 -0.05929 -0.04733
O20 0.00079 0.00125 -0.00188
O21 0.00013 0.00334 -0.00291
O22 0.00427 -0.00239 0.00635
O23 0.00065 -0.00454 0.00074
O24 0.00003 0.00283 -0.00178
O25 -0.00021 0.00146 -0.00226
O26 0.00423 -0.00784 -0.00262
O27 0.02490 -0.05448 0.02446
O28 0.00009 -0.00040 -0.00107
O29 -0.00051 -0.00222 -0.00003
O30 -0.00068 -0.00771 -0.00086
O31 -0.00064 -0.00567 0.00102
O32 -0.00015 -0.00104 0.00069
O33 -0.00002 -0.00046 -0.00239
O34 0.00042 -0.00357 -0.00090
O35 0.00578 -0.00390 0.00706
O36 0.00073 -0.00239 0.00157

O2 moved by 0.00150 0.00105 0.01489; energy -94700.691366
Tl1 0.00305 0.00310 0.00093
Tl2 -0.00055 0.00084 0.00543
Tl3 0.00243 -0.00355 -0.00624
Tl4 -0.00386 0.00021 -0.00051
K1 -0.00164 0.00277 -0.00309
K2 0.00118 0.00281 0.00321
K3 -0.00131 -0.00344 -0.00019
K4 0.00030 -0.00061 -0.00057
Rb1 0.00119 -0.00214 -0.00304
Rb2 -0.00183 0.00218 -0.00585
Rb3 0.00011 -0.00026 -0.00071
Rb4 -0.00039 -0.00313 0.00022
P1 -0.00104 -0.00114 -0.00261
P2 0.01290 0.04738 0.09026
P3 -0.04814 0.08816 0.20110
P4 -0.00230 -0.00027 -0.00719
P5 0.00000 0.00265 -0.00511
P6 0.00312 -0.00493 0.02106
P7 0.00187 -0.00544 0.00193
P8 0.00134 0.00087 -0.00623
P9 -0.00223 -0.00217 -0.00379
P10 0.00282 -0.00550 0.00493
P11 0.00359 0.00114 0.00715
P12 -0.00101 -0.00246 -0.00371
O1 0.00071 0.00014 0.00139
O2 0.06647 -0.24679 -0.35426
O3 -0.01769 0.00958 -0.01347
O4 0.00045 0.00154 0.00236
O5 -0.00039 -0.00105 0.00184
O6 0.01670 0.02159 -0.01258
O7 0.00082 -0.00373 -0.00324
O8 0.00140 0.00049 0.00320
O9 0.00014 -0.00021 0.00085
O10 -0.00930 0.05465 0.02779
O11 -0.02275 0.01322 0.05682
O12 -0.00036 0.00041 0.00328
O13 0.00184 -0.00162 0.00289
O14 -0.00125 0.00221 -0.00203
O15 -0.00174 0.00290 -0.00291
O16 -0.00023 -0.00007 0.00263
O17 0.00124 0.00086 0.00261
O18 -0.00258 -0.00039 -0.00516
O19 -0.00213 0.03401 0.01005
O20 -0.00081 -0.00090 0.00353
O21 -0.00125 -0.00243 0.00317
O22 0.00550 -0.00504 -0.00527
O23 -0.00045 0.00289 -0.00161
O24 -0.00169 -0.00159 0.00308
O25 0.00155 -0.00033 0.00291
O26 -0.00083 0.00105 -0.00284
O27 -0.00271 -0.01167 -0.01342
O28 0.00001 0.00212 0.00234
O29 0.00031 0.00213 0.00154
O30 -0.00125 0.00166 -0.00260
O31 0.00025 0.00249 -0.00179
O32 0.00062 0.00133 0.00126
O33 0.00079 0.00032 0.00206
O34 0.00001 0.00144 -0.00131
O35 -0.00075 0.00081 -0.00224
O36 -0.00025 0.00094 0.00174

O2 moved by -0.00150 -0.00105 -0.01489; energy -94700.691419
Tl1 -0.00282 -0.00303 -0.00046
Tl2 0.00054 -0.00095 -0.00487
Tl3 -0.00182 0.00388 0.00536
Tl4 0.00338 -0.00023 0.00048
K1 0.00189 -0.00255 0.00259
K2 -0.00147 -0.00284 -0.00332
K3 0.00129 0.00319 0.00024
K4 -0.00005 0.00072 0.00016
Rb1 -0.00120 0.00198 0.00336
Rb2 0.00193 -0.00209 0.00613
Rb3 0.00003 0.00033 0.00096
Rb4 0.00020 0.00283 -0.00030
P1 0.00079 0.00261 0.00405
P2 -0.01138 -0.04898 -0.09081
P3 0.04111 -0.07496 -0.18896
P4 0.00099 0.00103 0.00594
P5 -0.00074 -0.00231 0.00748
P6 -0.00301 0.00601 -0.02133
P7 -0.00206 0.00523 -0.00436
P8 -0.00280 -0.00090 0.00636
P9 0.00040 0.00084 0.00543
P10 -0.00291 0.00466 -0.00307
P11 -0.00330 -0.00117 -0.00828
P12 0.00023 0.00092 0.00252
O1 -0.00083 -0.00014 -0.00154
O2 -0.05760 0.23581 0.34064
O3 0.01688 -0.01126 0.01352
O4 0.00017 -0.00241 -0.00264
O5 -0.00002 0.00121 -0.00190
O6 -0.01735 -0.02210 0.01319
O7 -0.00035 0.00366 0.00286
O8 -0.00080 -0.00040 -0.00257
O9 0.00022 0.00007 -0.00126
O10 0.00906 -0.05575 -0.02947
O11 0.02139 -0.01333 -0.05407
O12 0.00024 -0.00091 -0.00323
O13 -0.00095 0.00121 -0.00395
O14 0.00155 -0.00222 0.00333
O15 0.00239 -0.00191 0.00300
O16 0.00101 -0.00047 -0.00286
O17 -0.00111 -0.00051 -0.00273
O18 0.00217 0.00022 0.00512
O19 0.00243 -0.03268 -0.01015
O20 0.00124 0.00099 -0.00352
O21 0.00130 0.00241 -0.00374
O22 -0.00526 0.00496 0.00493
O23 0.00027 -0.00326 0.00228
O24 0.00144 0.00122 -0.00338
O25 -0.00015 0.00121 -0.00320
O26 0.00042 -0.00087 0.00332
O27 0.00210 0.01256 0.01391
O28 0.00013 -0.00124 -0.00242
O29 -0.00074 -0.00234 -0.00101
O30 0.00099 -0.00171 0.00194
O31 -0.00018 -0.00236 0.00165
O32 -0.00021 -0.00051 -0.00088
O33 -0.00012 -0.00037 -0.00215
O34 0.00055 -0.00108 0.00064
O35 0.00028 -0.00101 0.00257
O36 0.00024 -0.00094 -0.00158

O3 moved by 0.01500 -0.00001 0.00000; energy -94700.690480
Tl1 -0.00293 -0.00629 -0.00164
Tl2 -0.00464 -0.00096 0.00435
Tl3 0.00258 -0.00256 -0.00302
Tl4 -0.00976 0.00027 0.00363
K1 -0.00119 0.00120 -0.00224
K2 0.00204 0.00106 0.00064
K3 0.00080 0.00161 -0.00029
K4 -0.00003 0.00051 0.00000
Rb1 -0.00047 0.00039 -0.00002
Rb2 0.00076 -0.00109 0.00000
Rb3 -0.00010 0.00076 -0.00230
Rb4 0.00016 -0.00216 -0.00032
P1 -0.00048 0.00164 -0.00109
P2 0.01271 0.03079 0.00914
P3 0.25149 -0.02776 0.05502
P4 -0.00011 0.00108 -0.00259
P5 0.00002 0.00001 -0.00067
P6 0.08986 -0.01721 0.02916
P7 -0.00516 0.01152 0.01058
P8 -0.00027 -0.00093 -0.00243
P9 -0.00167 -0.00247 0.00051
P10 -0.00372 0.00490 0.00104
P11 -0.00763 0.00332 0.00030
P12 -0.00011 -0.00087 -0.00281
O1 0.00055 -0.00051 0.00107
O2 0.03402 -0.03986 -0.01775
O3 -0.48184 0.11792 -0.15807
O4 0.00019 -0.00051 0.00074
O5 -0.00003 -0.00016 0.00050
O6 -0.00686 -0.00345 -0.00132
O7 0.00315 0.00022 -0.00090
O8 -0.00012 -0.00017 0.00101
O9 -0.00008 -0.00093 0.00072
O10 0.00104 -0.00541 -0.00619
O11 0.02063 -0.01477 0.02313
O12 -0.00083 0.00002 0.00138
O13 0.00050 -0.00057 0.00056
O14 -0.00561 -0.02269 0.00058
O15 0.00303 -0.00262 -0.00011
O16 0.00026 0.00059 0.00098
O17 0.00091 0.00114 0.00043
O18 0.05617 -0.02658 0.04552
O19 0.05994 0.01904 0.01241
O20 -0.00010 0.00023 0.00161
O21 -0.00095 -0.00041 0.00093
O22 -0.01634 -0.00086 0.00069
O23 0.00084 -0.00180 -0.00437
O24 0.00005 0.00015 0.00123
O25 0.00077 0.00054 0.00064
O26 0.00141 -0.00264 -0.00183
O27 0.00306 -0.00542 0.00174
O28 0.00002 0.00120 0.00066
O29 -0.00033 0.00015 0.00097
O30 0.00111 -0.00103 -0.00086
O31 -0.00069 -0.00403 -0.00242
O32 0.00029 0.00034 0.00071
O33 0.00142 -0.00060 -0.00075
O34 0.00164 -0.00189 -0.00024
O35 0.00130 -0.00096 0.00007
O36 -0.00067 -0.00044 0.00156

O3 moved by -0.01500 0.00001 0.00000; energy -94700.690635
Tl1 0.00313 0.00627 0.00218
Tl2 0.00474 0.00083 -0.00370
Tl3 -0.00196 0.00292 0.00218
Tl4 0.00906 -0.00029 -0.00366
K1 0.00146 -0.00100 0.00171
K2 -0.00230 -0.00111 -0.00079
K3 -0.00080 -0.00176 0.00035
K4 0.00027 -0.00039 -0.00042
Rb1 0.00045 -0.00053 0.00036
Rb2 -0.00062 0.00111 0.00026
Rb3 0.00022 -0.00066 0.00251
Rb4 -0.00033 0.00189 0.00024
P1 0.00023 -0.00012 0.00250
P2 -0.01076 -0.02945 -0.00949
P3 -0.22418 0.02360 -0.04661
P4 -0.00120 -0.00030 0.00138
P5 -0.00077 0.00030 0.00304
P6 -0.09075 0.02045 -0.03191
P7 0.00469 -0.01138 -0.01258
P8 -0.00124 0.00088 0.00257
P9 -0.00015 0.00114 0.00108
P10 0.00355 -0.00552 0.00084
P11 0.00737 -0.00317 -0.00152
P12 -0.00066 -0.00066 0.00158
O1 -0.00067 0.00049 -0.00119
O2 -0.03201 0.03730 0.01832
O3 0.45215 -0.11475 0.15086
O4 0.00042 -0.00038 -0.00102
O5 -0.00037 0.00033 -0.00056
O6 0.00601 0.00273 0.00152
O7 -0.00255 -0.00028 0.00056
O8 0.00071 0.00026 -0.00039
O9 0.00043 0.00076 -0.00111
O10 -0.00169 0.00549 0.00506
O11 -0.02027 0.01377 -0.02178
O12 0.00072 -0.00053 -0.00136
O13 0.00038 0.00016 -0.00163
O14 0.00630 0.02180 0.00066
O15 -0.00224 0.00352 0.00022
O16 0.00053 -0.00110 -0.00122
O17 -0.00079 -0.00079 -0.00054
O18 -0.05807 0.02713 -0.04683
O19 -0.05750 -0.01779 -0.01236
O20 0.00055 -0.00012 -0.00159
O21 0.00101 0.00040 -0.00150
O22 0.01662 0.00039 -0.00013
O23 -0.00096 0.00140 0.00494
O24 -0.00030 -0.00049 -0.00156
O25 0.00063 0.00034 -0.00093
O26 -0.00175 0.00268 0.00222
O27 -0.00341 0.00573 -0.00093
O28 0.00011 -0.00032 -0.00072
O29 -0.00010 -0.00040 -0.00043
O30 -0.00134 0.00091 0.00018
O31 0.00074 0.00400 0.00221
O32 0.00012 0.00047 -0.00033
O33 -0.00074 0.00055 0.00070
O34 -0.00104 0.00219 -0.00045
O35 -0.00168 0.00068 0.00036
O36 0.00063 0.00042 -0.00138

O3 moved by 0.00077 0.01498 0.00000; energy -94700.692295
Tl1 -0.00031 0.00208 -0.00168
Tl2 -0.00058 0.00118 0.00131
Tl3 -0.00102 0.00364 0.00089
Tl4 -0.00086 0.00460 -0.00200
K1 0.00103 -0.00099 0.00146
K2 -0.00150 -0.00481 0.00163
K3 -0.00092 -0.00320 0.00099
K4 0.00035 -0.00066 -0.00076
Rb1 0.00026 -0.00097 0.00020
Rb2 -0.00045 0.00145 -0.00008
Rb3 0.00048 -0.00028 0.00190
Rb4 -0.00087 -0.00133 -0.00131
P1 0.00017 -0.00072 0.00142
P2 0.00323 -0.01734 -0.00572
P3 0.00224 0.07369 -0.01368
P4 -0.00079 -0.00087 -0.00001
P5 -0.00054 -0.00022 0.00304
P6 -0.03092 0.12380 -0.09010
P7 0.01320 -0.01611 -0.02458
P8 -0.00041 0.00123 0.00079
P9 -0.00051 0.00142 0.00112
P10 0.00299 -0.00780 0.00245
P11 0.00503 -0.00674 -0.00119
P12 -0.00052 -0.00053 0.00149
O1 -0.00058 0.00050 -0.00098
O2 -0.03167 0.01391 0.01247
O3 0.09436 -0.24020 0.15339
O4 0.00032 0.00034 -0.00026
O5 -0.00033 0.00050 -0.00049
O6 -0.00200 0.00750 0.00399
O7 -0.00040 0.00155 -0.00017
O8 0.00047 0.00036 -0.00003
O9 0.00024 0.00121 -0.00064
O10 -0.00239 0.00329 0.00348
O11 -0.03274 0.00508 -0.02704
O12 0.00010 0.00028 -0.00016
O13 0.00036 0.00012 -0.00119
O14 -0.01759 0.05531 -0.01132
O15 -0.00527 0.00437 -0.00057
O16 0.00045 -0.00107 -0.00105
O17 -0.00036 -0.00106 -0.00058
O18 -0.01217 -0.00649 -0.00872
O19 0.03052 -0.00858 0.00972
O20 0.00002 -0.00045 -0.00070
O21 0.00090 -0.00050 -0.00111
O22 -0.00208 -0.00871 -0.01259
O23 -0.00294 0.00168 0.00683
O24 0.00010 -0.00132 -0.00041
O25 0.00079 -0.00003 -0.00018
O26 -0.00133 0.00466 0.00234
O27 -0.00378 0.00448 -0.00138
O28 0.00019 -0.00050 -0.00087
O29 -0.00001 -0.00004 0.00001
O30 -0.00091 0.00157 -0.00065
O31 0.00062 0.00701 0.00419
O32 0.00008 0.00052 -0.00037
O33 0.00015 -0.00084 0.00010
O34 -0.00124 0.00240 -0.00121
O35 -0.00111 0.00226 -0.00025
O36 0.00046 0.00036 -0.00123

O3 moved by -0.00077 -0.01498 0.00000; energy -94700.692341
Tl1 0.00058 -0.00207 0.00220
Tl2 0.00060 -0.00126 -0.00082
Tl3 0.00157 -0.00320 -0.00166
Tl4 0.00053 -0.00465 0.00192
K1 -0.00074 0.00116 -0.00193
K2 0.00119 0.00472 -0.00182
K3 0.00089 0.00298 -0.00090
K4 -0.00010 0.00077 0.00032
Rb1 -0.00027 0.00081 0.00015
Rb2 0.00055 -0.00139 0.00037
Rb3 -0.00033 0.00036 -0.00163
Rb4 0.00067 0.00112 0.00122
P1 -0.00041 0.00223 0.00003
P2 -0.00173 0.01791 0.00510
P3 -0.00335 -0.07202 0.01267
P4 -0.00052 0.00163 -0.00114
P5 -0.00021 0.00051 -0.00061
P6 0.02730 -0.12009 0.08320
P7 -0.01322 0.01581 0.02171
P8 -0.00108 -0.00127 -0.00059
P9 -0.00130 -0.00272 0.00055
P10 -0.00302 0.00702 -0.00054
P11 -0.00514 0.00675 -0.00008
P12 -0.00026 -0.00097 -0.00266
O1 0.00045 -0.00051 0.00083
O2 0.03279 -0.01487 -0.01121
O3 -0.08992 0.23418 -0.14538
O4 0.00030 -0.00123 -0.00005
O5 -0.00007 -0.00031 0.00041
O6 0.00140 -0.00832 -0.00385
O7 0.00094 -0.00158 -0.00015
O8 0.00012 -0.00026 0.00063
O9 0.00013 -0.00135 0.00025
O10 0.00174 -0.00307 -0.00446
O11 0.03271 -0.00528 0.02779
O12 -0.00021 -0.00078 0.00014
O13 0.00051 -0.00052 0.00008
O14 0.01743 -0.05306 0.01196
O15 0.00584 -0.00338 0.00069
O16 0.00034 0.00054 0.00079
O17 0.00046 0.00139 0.00043
O18 0.01133 0.00623 0.00847
O19 -0.03029 0.00855 -0.01010
O20 0.00042 0.00055 0.00067
O21 -0.00083 0.00052 0.00051
O22 0.00245 0.00833 0.01216
O23 0.00272 -0.00205 -0.00602
O24 -0.00035 0.00097 0.00006
O25 0.00059 0.00091 -0.00014
O26 0.00095 -0.00452 -0.00189
O27 0.00338 -0.00400 0.00216
O28 -0.00005 0.00135 0.00076
O29 -0.00041 -0.00021 0.00051
O30 0.00064 -0.00167 -0.00002
O31 -0.00054 -0.00683 -0.00424
O32 0.00032 0.00028 0.00074
O33 0.00052 0.00077 -0.00020
O34 0.00179 -0.00205 0.00050
O35 0.00070 -0.00250 0.00069
O36 -0.00046 -0.00039 0.00137

O3 moved by 0.00150 0.00105 0.01489; energy -94700.691560
Tl1 -0.00182 -0.00472 0.00028
Tl2 0.00169 0.00119 0.00370
Tl3 0.00158 -0.00335 -0.00668
Tl4 -0.00375 -0.00175 0.00446
K1 -0.00119 0.00215 -0.00301
K2 0.00164 0.00393 0.00063
K3 0.00038 0.00136 0.00007
K4 0.00017 0.00002 -0.00067
Rb1 -0.00014 0.00028 -0.00069
Rb2 0.00123 -0.00267 -0.00296
Rb3 -0.00130 0.00168 -0.00351
Rb4 -0.00006 -0.00184 0.00054
P1 -0.00116 0.00132 -0.00260
P2 0.00248 0.00291 0.00676
P3 0.05056 -0.01039 0.09027
P4 -0.00099 0.00140 -0.00452
P5 -0.00020 0.00153 -0.00443
P6 0.04529 -0.06628 0.17738
P7 -0.00460 0.00424 0.01882
P8 -0.00076 -0.00141 -0.00542
P9 -0.00194 -0.00353 -0.00417
P10 -0.00130 0.00328 0.00361
P11 -0.00237 0.00368 0.00335
P12 0.00016 -0.00161 -0.00605
O1 0.00114 -0.00066 0.00234
O2 -0.01059 0.00259 -0.01279
O3 -0.18980 0.14465 -0.32473
O4 0.00028 -0.00032 0.00157
O5 -0.00011 -0.00072 0.00139
O6 -0.00282 0.00061 -0.00230
O7 0.00089 -0.00127 -0.00273
O8 0.00032 0.00006 0.00190
O9 0.00015 -0.00128 0.00121
O10 0.00081 -0.00046 -0.00257
O11 0.04576 -0.02586 0.02806
O12 -0.00066 0.00003 0.00208
O13 0.00135 -0.00125 0.00201
O14 0.00302 -0.01769 -0.01336
O15 0.00139 -0.00104 -0.00278
O16 0.00019 0.00127 0.00264
O17 0.00146 0.00154 0.00241
O18 0.03093 -0.01513 0.01001
O19 0.02962 0.01040 -0.01451
O20 0.00023 0.00047 0.00377
O21 -0.00094 -0.00127 0.00259
O22 0.00236 -0.02661 0.05011
O23 -0.00068 0.00591 -0.00514
O24 -0.00084 0.00048 0.00254
O25 0.00156 0.00031 0.00234
O26 0.00048 -0.00255 -0.00265
O27 0.00003 -0.00075 -0.00257
O28 -0.00044 0.00246 0.00305
O29 -0.00008 0.00088 0.00192
O30 0.00008 -0.00130 -0.00160
O31 0.00000 -0.00257 -0.00410
O32 0.00046 0.00043 0.00177
O33 0.00065 0.00062 0.00214
O34 0.00142 -0.00178 -0.00132
O35 0.00036 -0.00077 -0.00104
O36 -0.00156 -0.00089 0.00312

O3 moved by -0.00150 -0.00105 -0.01489; energy -94700.691494
Tl1 0.00210 0.00479 0.00021
Tl2 -0.00172 -0.00129 -0.00323
Tl3 -0.00101 0.00378 0.00590
Tl4 0.00335 0.00171 -0.00452
K1 0.00148 -0.00198 0.00254
K2 -0.00194 -0.00402 -0.00078
K3 -0.00040 -0.00159 -0.00001
K4 0.00008 0.00009 0.00025
Rb1 0.00013 -0.00045 0.00103
Rb2 -0.00115 0.00279 0.00325
Rb3 0.00147 -0.00163 0.00380
Rb4 -0.00013 0.00162 -0.00061
P1 0.00092 0.00016 0.00407
P2 -0.00088 -0.00252 -0.00741
P3 -0.04758 0.01132 -0.09096
P4 -0.00032 -0.00065 0.00335
P5 -0.00056 -0.00123 0.00688
P6 -0.05190 0.07829 -0.18916
P7 0.00439 -0.00441 -0.02132
P8 -0.00070 0.00139 0.00563
P9 0.00013 0.00223 0.00588
P10 0.00122 -0.00406 -0.00176
P11 0.00229 -0.00369 -0.00460
P12 -0.00095 0.00010 0.00492
O1 -0.00128 0.00066 -0.00251
O2 0.01095 -0.00346 0.01446
O3 0.19368 -0.15726 0.33819
O4 0.00033 -0.00056 -0.00187
O5 -0.00029 0.00090 -0.00147
O6 0.00215 -0.00123 0.00256
O7 -0.00035 0.00125 0.00240
O8 0.00027 0.00003 -0.00130
O9 0.00021 0.00114 -0.00163
O10 -0.00150 0.00071 0.00165
O11 -0.04516 0.02473 -0.02715
O12 0.00055 -0.00054 -0.00208
O13 -0.00048 0.00086 -0.00311
O14 -0.00262 0.01774 0.01492
O15 -0.00073 0.00201 0.00291
O16 0.00059 -0.00182 -0.00291
O17 -0.00134 -0.00122 -0.00257
O18 -0.03251 0.01535 -0.01033
O19 -0.02962 -0.01029 0.01368
O20 0.00019 -0.00038 -0.00381
O21 0.00102 0.00129 -0.00321
O22 -0.00179 0.02750 -0.05273
O23 0.00048 -0.00630 0.00586
O24 0.00059 -0.00084 -0.00288
O25 -0.00018 0.00057 -0.00267
O26 -0.00086 0.00270 0.00311
O27 -0.00047 0.00125 0.00331
O28 0.00058 -0.00161 -0.00318
O29 -0.00035 -0.00112 -0.00141
O30 -0.00034 0.00122 0.00095
O31 0.00007 0.00268 0.00399
O32 -0.00006 0.00038 -0.00141
O33 0.00002 -0.00069 -0.00227
O34 -0.00086 0.00213 0.00065
O35 -0.00077 0.00054 0.00145
O36 0.00157 0.00089 -0.00299

O4 moved by 0.01500 -0.00001 0.00000; energy -94700.692554
Tl1 -0.00041 0.00070 0.00109
Tl2 -0.00048 0.00026 -0.00038
Tl3 0.00077 -0.00017 -0.00062
Tl4 -0.00060 0.00037 -0.00001
K1 -0.00058 -0.00074 0.00147
K2 0.00040 -0.00053 -0.00021
K3 0.00108 -0.00038 0.00012
K4 -0.00292 -0.00114 -0.00139
Rb1 -0.00548 0.00121 0.00087
Rb2 0.00079 -0.00090 -0.00061
Rb3 0.00073 -0.00106 0.00071
Rb4 0.00001 0.00035 0.00052
P1 0.09755 -0.03072 -0.07122
P2 0.00146 0.00029 -0.00067
P3 0.00043 0.00103 -0.00060
P4 0.09565 0.06677 0.00927
P5 -0.00208 0.00878 0.00027
P6 0.00048 0.00051 -0.00013
P7 0.00024 0.00034 -0.00119
P8 -0.00234 0.00212 0.00016
P9 -0.00300 0.00187 0.00211
P10 -0.00122 -0.00025 0.00219
P11 -0.00067 -0.00027 -0.00006
P12 -0.00812 0.01144 -0.01783
O1 0.03364 -0.03326 -0.01257
O2 0.00025 -0.00060 0.00086
O3 -0.00040 -0.00083 0.00014
O4 -0.20082 -0.02002 0.07815
O5 0.00550 -0.00735 0.00391
O6 -0.00074 -0.00042 -0.00003
O7 0.00049 0.00022 -0.00048
O8 0.01675 0.04123 0.01379
O9 -0.01087 -0.00446 -0.01019
O10 -0.00002 0.00012 0.00002
O11 -0.00046 0.00003 0.00028
O12 -0.01121 -0.01911 -0.01626
O13 -0.00811 -0.01604 0.00325
O14 0.00002 -0.00008 0.00062
O15 0.00035 0.00052 -0.00037
O16 0.00116 -0.00262 -0.00158
O17 0.00002 -0.00007 -0.00066
O18 -0.00028 -0.00032 -0.00012
O19 0.00001 -0.00013 -0.00003
O20 0.00048 -0.00021 -0.00010
O21 -0.00007 -0.00189 0.00110
O22 -0.00034 0.00015 -0.00006
O23 -0.00003 -0.00031 0.00049
O24 0.00071 -0.00060 -0.00030
O25 0.00214 -0.00059 0.00038
O26 0.00006 -0.00017 -0.00027
O27 -0.00011 0.00027 0.00036
O28 0.00078 -0.00377 -0.00016
O29 -0.01110 0.01547 0.01140
O30 0.00047 0.00007 -0.00050
O31 -0.00026 -0.00018 -0.00028
O32 0.00612 -0.00001 0.00292
O33 0.00081 -0.00135 -0.00099
O34 0.00104 0.00018 -0.00140
O35 0.00023 0.00013 -0.00012
O36 0.00210 -0.00390 0.00488

O4 moved by -0.01500 0.00001 0.00000; energy -94700.692538
Tl1 0.00066 -0.00068 -0.00057
Tl2 0.00048 -0.00035 0.00089
Tl3 -0.00019 0.00059 -0.00017
Tl4 0.00017 -0.00040 -0.00003
K1 0.00088 0.00092 -0.00196
K2 -0.00071 0.00046 0.00003
K3 -0.00109 0.00017 -0.00005
K4 0.00317 0.00127 0.00100
Rb1 0.00546 -0.00139 -0.00054
Rb2 -0.00068 0.00098 0.00089
Rb3 -0.00058 0.00113 -0.00045
Rb4 -0.00020 -0.00059 -0.00060
P1 -0.09903 0.03073 0.07096
P2 0.00021 0.00048 0.00011
P3 -0.00009 0.00076 -0.00021
P4 -0.09878 -0.06596 -0.01025
P5 0.00106 -0.00858 0.00208
P6 -0.00043 0.00062 -0.00023
P7 -0.00046 -0.00047 -0.00127
P8 0.00084 -0.00213 0.00002
P9 0.00117 -0.00313 -0.00043
P10 0.00112 -0.00048 -0.00033
P11 0.00053 0.00031 -0.00120
P12 0.00736 -0.01290 0.01646
O1 -0.03253 0.03220 0.01189
O2 0.00046 -0.00062 0.00056
O3 -0.00018 -0.00086 0.00017
O4 0.20267 0.02079 -0.07655
O5 -0.00601 0.00772 -0.00409
O6 0.00003 -0.00028 0.00025
O7 0.00007 -0.00025 0.00015
O8 -0.01547 -0.04009 -0.01290
O9 0.01106 0.00445 0.00974
O10 -0.00065 0.00007 -0.00101
O11 0.00007 -0.00029 -0.00005
O12 0.01116 0.01864 0.01648
O13 0.00921 0.01544 -0.00437
O14 0.00029 0.00003 0.00067
O15 0.00033 0.00043 0.00050
O16 -0.00034 0.00208 0.00132
O17 0.00008 0.00039 0.00051
O18 -0.00010 0.00015 0.00010
O19 0.00018 0.00024 -0.00039
O20 -0.00004 0.00030 0.00007
O21 0.00019 0.00191 -0.00169
O22 0.00060 -0.00028 -0.00024
O23 -0.00015 -0.00010 0.00020
O24 -0.00095 0.00024 -0.00003
O25 -0.00074 0.00145 -0.00069
O26 -0.00043 0.00029 0.00071
O27 -0.00028 0.00016 0.00043
O28 -0.00064 0.00456 0.00006
O29 0.01067 -0.01596 -0.01094
O30 -0.00073 -0.00016 -0.00016
O31 0.00033 0.00026 0.00016
O32 -0.00570 0.00081 -0.00252
O33 -0.00014 0.00126 0.00088
O34 -0.00047 0.00016 0.00073
O35 -0.00064 -0.00038 0.00055
O36 -0.00208 0.00384 -0.00467

O4 moved by 0.00077 0.01498 0.00000; energy -94700.690147
Tl1 0.00187 -0.00339 -0.00389
Tl2 0.00057 -0.00164 0.00151
Tl3 -0.00091 -0.01023 -0.00075
Tl4 0.00023 -0.00224 -0.00018
K1 -0.00036 0.00154 0.00372
K2 -0.00086 0.00177 -0.00035
K3 -0.00082 0.00364 -0.00181
K4 -0.00264 0.00201 -0.00310
Rb1 -0.00004 0.00479 -0.00030
Rb2 -0.00106 -0.00530 -0.00084
Rb3 -0.00097 -0.00063 0.00442
Rb4 0.00092 -0.00054 -0.00335
P1 -0.00636 0.11350 0.05132
P2 -0.00029 -0.00107 -0.00533
P3 0.00031 -0.00147 -0.00261
P4 0.06698 0.25267 0.06505
P5 0.03715 -0.00253 0.01738
P6 -0.00167 -0.00157 0.00001
P7 -0.00083 0.00051 -0.00531
P8 0.00021 -0.01328 0.00119
P9 0.00278 -0.01160 -0.00041
P10 0.00023 0.00216 -0.00081
P11 0.00002 0.00317 -0.00317
P12 0.00936 -0.01435 0.01774
O1 -0.03756 0.01333 0.00475
O2 0.00026 0.00164 0.00256
O3 -0.00036 -0.00005 0.00022
O4 -0.03633 -0.52457 -0.20309
O5 -0.00665 -0.00458 -0.00416
O6 0.00059 0.00002 0.00221
O7 -0.00037 -0.00133 0.00158
O8 0.02804 0.02387 0.00853
O9 -0.00419 -0.01887 0.00187
O10 -0.00047 0.00045 0.00217
O11 -0.00064 0.00124 0.00119
O12 -0.00272 0.03180 0.03209
O13 -0.02276 0.05876 -0.02434
O14 0.00029 0.00119 0.00202
O15 0.00126 -0.00032 0.00167
O16 -0.00397 0.00708 0.00160
O17 0.00015 0.00502 -0.00118
O18 0.00062 0.00200 0.00026
O19 0.00021 0.00145 -0.00002
O20 0.00035 0.00589 -0.00083
O21 -0.00415 0.00565 -0.00840
O22 0.00012 0.00171 -0.00051
O23 0.00063 0.00052 0.00295
O24 -0.00022 0.00300 -0.00028
O25 -0.00230 0.00522 -0.00296
O26 -0.00033 -0.00137 0.00082
O27 0.00078 -0.00078 0.00256
O28 -0.00198 0.00814 0.00100
O29 -0.00281 0.05588 0.05277
O30 -0.00024 -0.00091 0.00039
O31 0.00038 -0.00041 0.00162
O32 -0.00318 0.00114 -0.00368
O33 -0.00087 0.00450 0.00049
O34 0.00000 -0.00205 0.00003
O35 -0.00060 -0.00250 0.00200
O36 -0.00482 0.00230 -0.00807

O4 moved by -0.00077 -0.01498 0.00000; energy -94700.690295
Tl1 -0.00158 0.00335 0.00433
Tl2 -0.00056 0.00152 -0.00098
Tl3 0.00147 0.01062 0.00000
Tl4 -0.00065 0.00217 0.00014
K1 0.00065 -0.00130 -0.00416
K2 0.00053 -0.00179 0.00015
K3 0.00079 -0.00379 0.00186
K4 0.00288 -0.00190 0.00266
Rb1 0.00002 -0.00489 0.00066
Rb2 0.00114 0.00531 0.00111
Rb3 0.00105 0.00047 -0.00402
Rb4 -0.00110 0.00026 0.00323
P1 0.00905 -0.11496 -0.05583
P2 0.00193 0.00184 0.00470
P3 0.00003 0.00324 0.00179
P4 -0.06017 -0.22543 -0.05626
P5 -0.03718 0.00296 -0.01468
P6 0.00169 0.00266 -0.00038
P7 0.00060 -0.00068 0.00282
P8 -0.00165 0.01309 -0.00101
P9 -0.00455 0.01016 0.00206
P10 -0.00033 -0.00287 0.00265
P11 -0.00015 -0.00307 0.00185
P12 -0.01003 0.01265 -0.01862
O1 0.03745 -0.01290 -0.00515
O2 0.00045 -0.00284 -0.00113
O3 -0.00022 -0.00163 0.00008
O4 0.02580 0.49732 0.19864
O5 0.00619 0.00458 0.00405
O6 -0.00129 -0.00071 -0.00196
O7 0.00091 0.00127 -0.00188
O8 -0.02636 -0.02326 -0.00770
O9 0.00425 0.01887 -0.00147
O10 -0.00020 -0.00027 -0.00313
O11 0.00025 -0.00150 -0.00096
O12 0.00234 -0.03114 -0.03057
O13 0.02301 -0.05671 0.02218
O14 0.00003 -0.00121 -0.00071
O15 -0.00057 0.00127 -0.00154
O16 0.00466 -0.00754 -0.00183
O17 -0.00003 -0.00464 0.00102
O18 -0.00099 -0.00215 -0.00027
O19 -0.00002 -0.00132 -0.00040
O20 0.00008 -0.00573 0.00080
O21 0.00411 -0.00560 0.00765
O22 0.00015 -0.00182 0.00020
O23 -0.00080 -0.00091 -0.00226
O24 -0.00004 -0.00332 -0.00004
O25 0.00364 -0.00428 0.00261
O26 -0.00004 0.00148 -0.00036
O27 -0.00116 0.00119 -0.00173
O28 0.00210 -0.00716 -0.00109
O29 0.00213 -0.05777 -0.05372
O30 -0.00002 0.00081 -0.00104
O31 -0.00030 0.00051 -0.00171
O32 0.00353 -0.00031 0.00399
O33 0.00153 -0.00451 -0.00058
O34 0.00056 0.00236 -0.00071
O35 0.00017 0.00221 -0.00153
O36 0.00483 -0.00229 0.00817

O4 moved by 0.00150 0.00105 0.01489; energy -94700.691336
Tl1 0.00214 -0.00330 -0.00461
Tl2 0.00008 -0.00021 -0.00055
Tl3 -0.00025 -0.00511 -0.00039
Tl4 -0.00017 -0.00086 -0.00123
K1 0.00167 0.00293 0.00292
K2 -0.00220 0.00268 -0.00340
K3 -0.00173 0.00190 -0.00534
K4 -0.00230 0.00002 -0.00076
Rb1 0.00220 0.00137 0.00044
Rb2 -0.00108 -0.00340 0.00024
Rb3 -0.00011 0.00062 0.00403
Rb4 0.00132 -0.00249 -0.00384
P1 -0.04130 0.07029 0.19063
P2 -0.00075 -0.00021 -0.00680
P3 -0.00019 0.00020 -0.00470
P4 0.01627 0.05874 0.09692
P5 0.00490 0.00197 0.01047
P6 -0.00164 -0.00076 -0.00314
P7 -0.00182 -0.00161 -0.00663
P8 0.00022 -0.00471 0.00420
P9 0.00097 -0.00547 0.00329
P10 0.00103 0.00007 -0.00525
P11 0.00090 0.00286 -0.00702
P12 0.00199 -0.00592 0.02374
O1 -0.01940 0.01072 -0.01461
O2 0.00026 0.00109 0.00324
O3 0.00056 -0.00093 0.00179
O4 0.05086 -0.23777 -0.35144
O5 0.00101 -0.00473 -0.00301
O6 0.00078 0.00005 0.00304
O7 -0.00025 -0.00160 0.00291
O8 0.01773 0.02026 -0.01281
O9 -0.02212 0.00892 0.04851
O10 -0.00086 0.00055 0.00248
O11 -0.00065 -0.00050 0.00234
O12 -0.00494 0.05699 0.03270
O13 -0.00345 -0.00979 -0.01625
O14 0.00026 0.00179 0.00313
O15 0.00174 -0.00022 0.00323
O16 0.00011 0.00068 -0.00310
O17 -0.00017 0.00209 -0.00168
O18 0.00078 0.00163 0.00151
O19 0.00021 0.00086 0.00131
O20 0.00008 0.00196 -0.00252
O21 -0.00004 0.00145 -0.00301
O22 0.00002 0.00068 0.00116
O23 0.00063 0.00033 0.00288
O24 0.00020 0.00098 -0.00179
O25 -0.00109 0.00265 -0.00283
O26 -0.00067 0.00066 0.00322
O27 0.00081 -0.00116 0.00388
O28 -0.00108 0.00258 -0.00302
O29 -0.00432 0.03575 0.01549
O30 -0.00048 -0.00036 0.00185
O31 0.00121 0.00096 0.00285
O32 -0.00188 0.00062 -0.00519
O33 -0.00058 0.00299 -0.00107
O34 -0.00144 -0.00096 0.00285
O35 -0.00166 -0.00238 0.00385
O36 0.00764 -0.00647 -0.00515

O4 moved by -0.00150 -0.00105 -0.01489; energy -94700.691266
Tl1 -0.00188 0.00330 0.00513
Tl2 -0.00008 0.00012 0.00108
Tl3 0.00083 0.00564 -0.00041
Tl4 -0.00026 0.00083 0.00117
K1 -0.00140 -0.00279 -0.00347
K2 0.00194 -0.00280 0.00325
K3 0.00171 -0.00211 0.00540
K4 0.00258 0.00009 0.00033
Rb1 -0.00221 -0.00155 -0.00006
Rb2 0.00118 0.00351 0.00006
Rb3 0.00025 -0.00058 -0.00380
Rb4 -0.00154 0.00229 0.00380
P1 0.04886 -0.07959 -0.20305
P2 0.00241 0.00097 0.00631
P3 0.00053 0.00159 0.00391
P4 -0.01698 -0.05451 -0.09794
P5 -0.00606 -0.00159 -0.00822
P6 0.00169 0.00191 0.00282
P7 0.00162 0.00152 0.00420
P8 -0.00171 0.00478 -0.00401
P9 -0.00280 0.00423 -0.00165
P10 -0.00113 -0.00080 0.00716
P11 -0.00106 -0.00285 0.00582
P12 -0.00281 0.00443 -0.02499
O1 0.01947 -0.01072 0.01476
O2 0.00045 -0.00231 -0.00184
O3 -0.00115 -0.00075 -0.00150
O4 -0.05937 0.24494 0.36659
O5 -0.00135 0.00494 0.00301
O6 -0.00150 -0.00075 -0.00285
O7 0.00082 0.00158 -0.00325
O8 -0.01719 -0.02031 0.01303
O9 0.02350 -0.00905 -0.05117
O10 0.00019 -0.00037 -0.00351
O11 0.00026 0.00024 -0.00211
O12 0.00444 -0.05609 -0.03178
O13 0.00452 0.00886 0.01544
O14 0.00006 -0.00187 -0.00186
O15 -0.00108 0.00118 -0.00313
O16 0.00072 -0.00128 0.00282
O17 0.00028 -0.00179 0.00155
O18 -0.00117 -0.00181 -0.00153
O19 -0.00001 -0.00076 -0.00174
O20 0.00036 -0.00190 0.00250
O21 0.00015 -0.00151 0.00252
O22 0.00025 -0.00082 -0.00149
O23 -0.00082 -0.00076 -0.00221
O24 -0.00045 -0.00135 0.00144
O25 0.00250 -0.00181 0.00254
O26 0.00030 -0.00055 -0.00280
O27 -0.00121 0.00161 -0.00314
O28 0.00124 -0.00176 0.00292
O29 0.00380 -0.03743 -0.01545
O30 0.00022 0.00027 -0.00254
O31 -0.00116 -0.00090 -0.00299
O32 0.00232 0.00019 0.00558
O33 0.00125 -0.00309 0.00099
O34 0.00201 0.00131 -0.00356
O35 0.00128 0.00215 -0.00345
O36 -0.00761 0.00639 0.00534

O5 moved by 0.01500 -0.00001 0.00000; energy -94700.692039
Tl1 0.00064 -0.00004 -0.00052
Tl2 -0.00004 -0.00033 0.00033
Tl3 -0.00083 -0.00158 0.00017
Tl4 0.00073 -0.00032 0.00082
K1 -0.00103 0.00075 0.00049
K2 0.00018 0.00049 0.00222
K3 -0.00032 0.00015 -0.00044
K4 0.00198 -0.00147 -0.00033
Rb1 0.00209 0.00020 0.00014
Rb2 -0.00100 -0.00037 -0.00038
Rb3 0.00044 0.00006 -0.00011
Rb4 -0.00059 -0.00048 0.00008
P1 -0.00666 0.00791 0.00331
P2 -0.00032 0.00118 -0.00092
P3 0.00004 0.00172 -0.00034
P4 -0.01785 0.01846 -0.02649
P5 0.24570 0.28594 0.00940
P6 -0.00014 0.00023 -0.00027
P7 0.00053 -0.00065 -0.00130
P8 -0.00029 0.00038 -0.00145
P9 0.00025 -0.00087 0.00086
P10 0.00000 -0.00148 0.00097
P11 -0.00010 0.00252 -0.00537
P12 -0.00346 -0.00196 -0.00006
O1 0.00365 -0.00063 0.00024
O2 0.00052 -0.00115 0.00054
O3 -0.00013 -0.00098 0.00024
O4 0.00610 -0.00722 0.00096
O5 -0.26978 -0.32814 -0.01339
O6 0.00027 -0.00038 0.00023
O7 -0.00039 -0.00124 0.00099
O8 0.01063 -0.00279 0.00215
O9 0.00412 -0.00220 -0.00149
O10 0.00007 -0.00048 -0.00059
O11 0.00066 -0.00092 0.00051
O12 0.00030 -0.00167 0.00607
O13 0.04638 0.02610 0.02330
O14 0.00007 0.00027 0.00083
O15 -0.00002 0.00091 -0.00012
O16 -0.01077 -0.00827 -0.00550
O17 0.00050 -0.00081 -0.00032
O18 0.00001 0.00009 -0.00017
O19 -0.00032 -0.00012 -0.00044
O20 -0.00203 0.00009 0.00038
O21 -0.01273 0.01546 -0.00165
O22 0.00023 0.00004 -0.00006
O23 -0.00046 0.00033 0.00035
O24 -0.00025 -0.00040 0.00011
O25 -0.00004 0.00100 -0.00003
O26 -0.00049 0.00037 0.00160
O27 0.00093 -0.00061 0.00153
O28 0.00036 0.00089 0.00006
O29 -0.00033 -0.00126 -0.00015
O30 0.00004 0.00033 -0.00041
O31 -0.00024 0.00011 -0.00006
O32 0.00137 0.00195 -0.00054
O33 0.00050 0.00039 0.00004
O34 -0.00028 0.00059 -0.00046
O35 0.00062 0.00014 0.00456
O36 0.00104 -0.00024 -0.00015

O5 moved by -0.01500 0.00001 0.00000; energy -94700.692060
Tl1 -0.00037 0.00004 0.00104
Tl2 0.00003 0.00024 0.00019
Tl3 0.00144 0.00201 -0.00095
Tl4 -0.00118 0.00029 -0.00088
K1 0.00084 -0.00042 -0.00114
K2 -0.00044 -0.00057 -0.00240
K3 0.00030 -0.00035 0.00050
K4 -0.00173 0.00161 -0.00009
Rb1 -0.00211 -0.00037 0.00024
Rb2 0.00109 0.00043 0.00065
Rb3 -0.00029 0.00002 0.00037
Rb4 0.00040 0.00025 -0.00016
P1 0.00645 -0.00633 -0.00185
P2 0.00199 -0.00042 0.00038
P3 0.00030 0.00004 -0.00046
P4 0.01655 -0.01743 0.02506
P5 -0.24412 -0.27122 -0.00641
P6 0.00018 0.00090 -0.00008
P7 -0.00075 0.00054 -0.00117
P8 -0.00111 -0.00014 0.00171
P9 -0.00213 -0.00042 0.00079
P10 -0.00010 0.00077 0.00090
P11 -0.00006 -0.00250 0.00416
P12 0.00267 0.00050 -0.00113
O1 -0.00376 0.00059 -0.00038
O2 0.00019 -0.00006 0.00087
O3 -0.00047 -0.00070 0.00006
O4 -0.00541 0.00623 -0.00121
O5 0.26638 0.31319 0.01254
O6 -0.00098 -0.00032 -0.00001
O7 0.00095 0.00121 -0.00132
O8 -0.01001 0.00285 -0.00148
O9 -0.00376 0.00201 0.00108
O10 -0.00073 0.00067 -0.00041
O11 -0.00106 0.00069 -0.00029
O12 -0.00046 0.00115 -0.00599
O13 -0.04394 -0.02546 -0.02368
O14 0.00025 -0.00033 0.00046
O15 0.00070 0.00004 0.00024
O16 0.01142 0.00711 0.00499
O17 -0.00037 0.00116 0.00017
O18 -0.00039 -0.00026 0.00015
O19 0.00053 0.00023 0.00002
O20 0.00241 -0.00002 -0.00042
O21 0.01239 -0.01556 0.00103
O22 0.00003 -0.00016 -0.00025
O23 0.00028 -0.00076 0.00034
O24 0.00002 0.00000 -0.00050
O25 0.00147 -0.00018 -0.00026
O26 0.00013 -0.00026 -0.00117
O27 -0.00133 0.00105 -0.00076
O28 -0.00021 -0.00005 -0.00017
O29 -0.00011 0.00097 0.00067
O30 -0.00029 -0.00043 -0.00025
O31 0.00031 -0.00004 -0.00006
O32 -0.00096 -0.00116 0.00092
O33 0.00018 -0.00047 -0.00013
O34 0.00085 -0.00026 -0.00022
O35 -0.00101 -0.00039 -0.00417
O36 -0.00104 0.00021 0.00030

O5 moved by 0.00077 0.01498 0.00000; energy -94700.688671
Tl1 -0.00012 0.00125 -0.00126
Tl2 0.00036 -0.00171 0.00034
Tl3 -0.00267 -0.00583 -0.00007
Tl4 0.00182 -0.00268 0.00337
K1 -0.00227 0.00578 -0.00059
K2 0.00060 0.00395 -0.00129
K3 -0.00010 0.00012 0.00028
K4 0.00031 0.00141 0.00026
Rb1 0.00023 0.00363 0.00155
Rb2 0.00018 0.00026 -0.00091
Rb3 0.00034 -0.00237 0.00090
Rb4 -0.00037 -0.00182 -0.00072
P1 0.00378 -0.00406 0.00155
P2 0.00024 0.00277 -0.00109
P3 0.00003 0.00158 0.00205
P4 -0.00328 0.02157 -0.00846
P5 0.30799 0.62497 0.00917
P6 -0.00052 -0.00163 0.00019
P7 0.00018 -0.00319 -0.00226
P8 -0.00450 -0.02767 -0.00701
P9 0.00441 -0.00906 0.00149
P10 -0.00057 -0.00136 0.00153
P11 0.00005 0.00584 -0.00661
P12 -0.00476 -0.00858 0.00231
O1 0.00010 0.00256 -0.00205
O2 0.00057 -0.00210 -0.00036
O3 -0.00053 -0.00043 -0.00067
O4 -0.00691 -0.00494 -0.00387
O5 -0.35220 -0.71043 -0.02550
O6 0.00008 -0.00102 0.00044
O7 -0.00068 -0.00297 0.00089
O8 0.00373 -0.00441 0.00152
O9 -0.00257 0.00041 0.00012
O10 -0.00013 -0.00127 -0.00054
O11 0.00074 -0.00065 -0.00117
O12 0.00019 -0.00384 0.00150
O13 0.01661 -0.00827 0.00915
O14 -0.00004 0.00174 0.00153
O15 0.00009 0.00133 -0.00024
O16 0.01177 0.05528 0.02886
O17 -0.00058 0.00227 -0.00036
O18 0.00037 0.00050 -0.00078
O19 -0.00075 0.00034 -0.00116
O20 0.00469 0.00544 0.00158
O21 0.02405 0.03271 -0.01394
O22 0.00036 0.00056 -0.00025
O23 -0.00062 0.00252 0.00073
O24 -0.00205 0.00531 0.00583
O25 -0.00339 0.00727 -0.00248
O26 -0.00045 -0.00034 0.00164
O27 0.00124 -0.00154 0.00225
O28 -0.00010 0.00598 0.00194
O29 -0.00147 0.00414 0.00031
O30 0.00023 0.00071 -0.00044
O31 0.00011 0.00130 0.00065
O32 0.00283 0.00459 -0.00238
O33 0.00073 0.00394 -0.00088
O34 0.00010 0.00072 -0.00103
O35 0.00149 -0.00191 0.00605
O36 0.00105 0.00131 -0.00159

O5 moved by -0.00077 -0.01498 0.00000; energy -94700.688932
Tl1 0.00037 -0.00122 0.00177
Tl2 -0.00036 0.00160 0.00017
Tl3 0.00320 0.00623 -0.00072
Tl4 -0.00223 0.00264 -0.00339
K1 0.00251 -0.00561 0.00007
K2 -0.00087 -0.00402 0.00107
K3 0.00009 -0.00033 -0.00020
K4 -0.00017 -0.00200 -0.00094
Rb1 -0.00026 -0.00381 -0.00117
Rb2 -0.00007 -0.00016 0.00120
Rb3 -0.00020 0.00243 -0.00065
Rb4 0.00019 0.00157 0.00065
P1 -0.00403 0.00544 -0.00012
P2 0.00143 -0.00198 0.00054
P3 0.00031 0.00022 -0.00285
P4 0.00208 -0.02095 0.00744
P5 -0.27500 -0.57469 -0.00474
P6 0.00057 0.00276 -0.00053
P7 -0.00039 0.00305 -0.00017
P8 0.00295 0.02743 0.00720
P9 -0.00616 0.00777 0.00017
P10 0.00048 0.00062 0.00037
P11 -0.00020 -0.00581 0.00534
P12 0.00402 0.00705 -0.00350
O1 -0.00026 -0.00255 0.00189
O2 0.00014 0.00087 0.00177
O3 -0.00006 -0.00125 0.00097
O4 0.00756 0.00414 0.00363
O5 0.31731 0.65960 0.02326
O6 -0.00079 0.00032 -0.00023
O7 0.00124 0.00293 -0.00120
O8 -0.00314 0.00454 -0.00094
O9 0.00294 -0.00049 -0.00053
O10 -0.00054 0.00145 -0.00046
O11 -0.00111 0.00037 0.00141
O12 -0.00030 0.00334 -0.00154
O13 -0.01594 0.00754 -0.01036
O14 0.00035 -0.00180 -0.00024
O15 0.00058 -0.00037 0.00035
O16 -0.01071 -0.05437 -0.02811
O17 0.00067 -0.00197 0.00021
O18 -0.00075 -0.00068 0.00076
O19 0.00094 -0.00024 0.00073
O20 -0.00418 -0.00530 -0.00160
O21 -0.02325 -0.03190 0.01272
O22 -0.00009 -0.00068 -0.00006
O23 0.00045 -0.00293 -0.00006
O24 0.00177 -0.00559 -0.00607
O25 0.00475 -0.00635 0.00215
O26 0.00008 0.00046 -0.00120
O27 -0.00163 0.00197 -0.00147
O28 0.00023 -0.00512 -0.00204
O29 0.00107 -0.00436 0.00021
O30 -0.00048 -0.00080 -0.00023
O31 -0.00004 -0.00121 -0.00078
O32 -0.00245 -0.00378 0.00277
O33 -0.00008 -0.00403 0.00079
O34 0.00047 -0.00037 0.00033
O35 -0.00190 0.00169 -0.00562
O36 -0.00107 -0.00131 0.00175

O5 moved by 0.00150 0.00105 0.01489; energy -94700.693214
Tl1 -0.00010 -0.00032 -0.00277
Tl2 0.00018 -0.00016 -0.00115
Tl3 0.00200 0.00203 0.00212
Tl4 -0.00141 0.00209 -0.00182
K1 -0.00047 0.00040 0.00393
K2 0.00299 -0.00032 -0.00456
K3 0.00007 0.00019 -0.00137
K4 0.00034 0.00085 0.00312
Rb1 -0.00094 0.00065 0.00609
Rb2 0.00029 -0.00093 -0.00053
Rb3 -0.00020 0.00039 0.00001
Rb4 -0.00021 -0.00054 -0.00039
P1 -0.00061 0.00293 0.01091
P2 0.00124 0.00035 -0.00544
P3 0.00015 0.00139 -0.00314
P4 -0.00839 0.00644 -0.00562
P5 0.05288 0.07360 0.09735
P6 -0.00014 0.00054 -0.00275
P7 -0.00063 -0.00111 -0.00370
P8 -0.00500 -0.01782 -0.00255
P9 0.00242 -0.00128 0.00524
P10 -0.00064 -0.00164 -0.00404
P11 -0.00159 0.00141 -0.00909
P12 0.00113 0.00002 0.00159
O1 -0.00034 -0.00001 -0.00250
O2 0.00019 0.00010 0.00245
O3 0.00023 -0.00130 0.00151
O4 0.00435 -0.00568 -0.00342
O5 -0.06128 -0.10102 -0.09984
O6 -0.00036 -0.00038 0.00203
O7 0.00062 -0.00070 0.00295
O8 0.00130 -0.00078 -0.00007
O9 -0.00108 0.00140 -0.00385
O10 -0.00132 0.00095 0.00259
O11 -0.00052 -0.00125 0.00137
O12 0.00181 -0.00042 0.00214
O13 0.02053 0.01250 -0.00936
O14 0.00012 0.00072 0.00192
O15 0.00105 0.00033 0.00186
O16 0.00753 0.05340 0.01082
O17 -0.00123 0.00030 -0.00209
O18 -0.00008 0.00021 0.00136
O19 0.00045 -0.00030 0.00104
O20 0.00381 0.00389 -0.00045
O21 -0.01787 -0.04001 -0.00445
O22 -0.00029 0.00011 0.00119
O23 -0.00028 -0.00014 0.00116
O24 -0.00068 0.00332 0.00338
O25 -0.00204 0.00530 -0.00433
O26 -0.00050 0.00178 0.00365
O27 0.00161 -0.00087 0.00346
O28 -0.00051 -0.00006 -0.00132
O29 -0.00082 -0.00132 -0.00194
O30 0.00027 0.00019 0.00121
O31 0.00007 0.00093 0.00111
O32 -0.00063 -0.00064 -0.00096
O33 0.00011 0.00088 -0.00224
O34 0.00020 -0.00020 0.00224
O35 0.00225 0.00035 0.00616
O36 0.00002 -0.00076 -0.00028

O5 moved by -0.00150 -0.00105 -0.01489; energy -94700.693208
Tl1 0.00036 0.00032 0.00329
Tl2 -0.00018 0.00007 0.00167
Tl3 -0.00141 -0.00158 -0.00290
Tl4 0.00097 -0.00212 0.00175
K1 0.00067 -0.00021 -0.00445
K2 -0.00331 0.00022 0.00439
K3 -0.00008 -0.00039 0.00145
K4 -0.00010 -0.00082 -0.00354
Rb1 0.00076 -0.00090 -0.00516
Rb2 -0.00019 0.00101 0.00083
Rb3 0.00034 -0.00030 0.00025
Rb4 0.00002 0.00032 0.00030
P1 0.00039 -0.00144 -0.00947
P2 0.00044 0.00039 0.00488
P3 0.00019 0.00038 0.00231
P4 0.00710 -0.00585 0.00465
P5 -0.05582 -0.07729 -0.09647
P6 0.00019 0.00060 0.00240
P7 0.00041 0.00101 0.00123
P8 0.00350 0.01793 0.00276
P9 -0.00423 0.00002 -0.00357
P10 0.00055 0.00093 0.00590
P11 0.00146 -0.00140 0.00789
P12 -0.00188 -0.00150 -0.00275
O1 0.00021 -0.00001 0.00235
O2 0.00051 -0.00130 -0.00102
O3 -0.00082 -0.00038 -0.00120
O4 -0.00369 0.00481 0.00312
O5 0.06332 0.10434 0.10089
O6 -0.00036 -0.00031 -0.00182
O7 -0.00006 0.00069 -0.00329
O8 -0.00076 0.00091 0.00063
O9 0.00145 -0.00154 0.00346
O10 0.00064 -0.00075 -0.00358
O11 0.00013 0.00100 -0.00112
O12 -0.00189 -0.00006 -0.00218
O13 -0.01957 -0.01283 0.00791
O14 0.00020 -0.00079 -0.00063
O15 -0.00037 0.00061 -0.00173
O16 -0.00684 -0.05320 -0.01098
O17 0.00134 0.00001 0.00194
O18 -0.00031 -0.00039 -0.00137
O19 -0.00024 0.00041 -0.00146
O20 -0.00336 -0.00380 0.00042
O21 0.01797 0.04021 0.00389
O22 0.00055 -0.00024 -0.00150
O23 0.00011 -0.00029 -0.00046
O24 0.00043 -0.00368 -0.00371
O25 0.00343 -0.00439 0.00399
O26 0.00013 -0.00167 -0.00322
O27 -0.00202 0.00132 -0.00269
O28 0.00064 0.00089 0.00120
O29 0.00040 0.00106 0.00246
O30 -0.00053 -0.00030 -0.00187
O31 0.00000 -0.00086 -0.00124
O32 0.00102 0.00143 0.00133
O33 0.00056 -0.00096 0.00215
O34 0.00037 0.00052 -0.00291
O35 -0.00270 -0.00062 -0.00580
O36 -0.00003 0.00074 0.00043

O6 moved by 0.01500 -0.00001 0.00000; energy -94700.687780
Tl1 -0.01116 0.00086 -0.00115
Tl2 -0.00050 -0.00088 0.00172
Tl3 0.00071 0.00001 -0.00104
Tl4 -0.00171 -0.00008 -0.00027
K1 0.00020 -0.00011 -0.00132
K2 0.00242 0.00037 -0.00026
K3 0.00274 -0.00108 -0.00050
K4 -0.00032 0.00025 -0.00045
Rb1 -0.00132 0.00103 0.00189
Rb2 0.00226 -0.00045 0.00066
Rb3 -0.00010 0.00014 -0.00005
Rb4 0.00065 0.00031 -0.00035
P1 0.00031 0.00012 0.00013
P2 0.74576 0.10352 -0.02265
P3 0.01803 -0.01174 -0.01739
P4 0.00221 -0.00043 -0.00462
P5 -0.00137 -0.00031 0.00100
P6 0.00138 0.00213 0.00045
P7 -0.00320 -0.00229 -0.00082
P8 0.00012 -0.00025 -0.00292
P9 -0.00172 -0.00046 -0.00004
P10 -0.00336 0.00386 0.00193
P11 -0.03352 0.00193 -0.00431
P12 0.00021 -0.00063 -0.00079
O1 -0.00042 0.00013 -0.00001
O2 0.01467 0.02759 0.01448
O3 -0.00672 -0.00223 -0.00160
O4 -0.00008 0.00052 0.00097
O5 0.00043 0.00049 -0.00013
O6 -0.84991 -0.12029 0.01243
O7 0.01061 0.00390 -0.00138
O8 -0.00132 -0.00008 0.00072
O9 -0.00062 0.00027 -0.00016
O10 0.04221 0.00592 -0.01645
O11 -0.00333 0.00040 0.00436
O12 -0.00027 0.00069 0.00365
O13 0.00047 -0.00039 0.00059
O14 0.00019 0.00022 0.00053
O15 0.00206 -0.00019 0.00058
O16 0.00060 0.00022 0.00024
O17 0.00029 0.00030 0.00020
O18 -0.00097 -0.00124 -0.00089
O19 -0.00088 0.00499 0.00263
O20 -0.00013 -0.00023 0.00080
O21 0.00036 -0.00052 -0.00039
O22 -0.00099 -0.00054 -0.00021
O23 0.00066 0.00092 -0.00034
O24 0.00147 -0.00174 0.00335
O25 0.00107 0.00000 0.00113
O26 0.00588 -0.00361 -0.00264
O27 0.05708 -0.01078 0.02598
O28 0.00007 0.00045 0.00022
O29 -0.00016 0.00018 0.00046
O30 0.00040 -0.00169 -0.00070
O31 0.00136 0.00305 -0.00138
O32 -0.00010 0.00009 0.00017
O33 0.00050 -0.00023 0.00042
O34 0.00204 -0.00026 -0.00109
O35 0.00544 -0.00252 0.00418
O36 -0.00065 0.00038 0.00040

O6 moved by -0.01500 0.00001 0.00000; energy -94700.688167
Tl1 0.01129 -0.00088 0.00166
Tl2 0.00052 0.00077 -0.00120
Tl3 -0.00014 0.00041 0.00026
Tl4 0.00128 0.00003 0.00022
K1 0.00009 0.00029 0.00082
K2 -0.00276 -0.00046 0.00021
K3 -0.00278 0.00085 0.00055
K4 0.00056 -0.00013 0.00003
Rb1 0.00131 -0.00117 -0.00153
Rb2 -0.00213 0.00055 -0.00043
Rb3 0.00024 -0.00007 0.00030
Rb4 -0.00082 -0.00055 0.00027
P1 -0.00055 0.00137 0.00133
P2 -0.67075 -0.08945 0.02024
P3 -0.01756 0.01361 0.01656
P4 -0.00353 0.00119 0.00343
P5 0.00060 0.00062 0.00145
P6 -0.00142 -0.00098 -0.00082
P7 0.00294 0.00214 -0.00163
P8 -0.00163 0.00021 0.00317
P9 -0.00007 -0.00084 0.00170
P10 0.00329 -0.00449 -0.00003
P11 0.03324 -0.00187 0.00307
P12 -0.00098 -0.00089 -0.00039
O1 0.00029 -0.00014 -0.00014
O2 -0.01387 -0.02835 -0.01296
O3 0.00614 0.00052 0.00191
O4 0.00069 -0.00140 -0.00127
O5 -0.00082 -0.00031 0.00005
O6 0.77392 0.10605 -0.01069
O7 -0.01004 -0.00392 0.00108
O8 0.00191 0.00018 -0.00011
O9 0.00098 -0.00041 -0.00024
O10 -0.04204 -0.00564 0.01488
O11 0.00291 -0.00069 -0.00414
O12 0.00019 -0.00121 -0.00366
O13 0.00041 -0.00001 -0.00168
O14 0.00014 -0.00027 0.00076
O15 -0.00137 0.00113 -0.00046
O16 0.00019 -0.00076 -0.00052
O17 -0.00019 0.00003 -0.00035
O18 0.00063 0.00109 0.00088
O19 0.00106 -0.00487 -0.00303
O20 0.00058 0.00033 -0.00084
O21 -0.00028 0.00052 -0.00021
O22 0.00127 0.00039 -0.00010
O23 -0.00082 -0.00133 0.00102
O24 -0.00173 0.00143 -0.00375
O25 0.00031 0.00089 -0.00147
O26 -0.00624 0.00366 0.00306
O27 -0.05634 0.01091 -0.02446
O28 0.00007 0.00041 -0.00032
O29 -0.00027 -0.00043 0.00006
O30 -0.00069 0.00159 0.00003
O31 -0.00126 -0.00296 0.00125
O32 0.00049 0.00072 0.00020
O33 0.00017 0.00016 -0.00051
O34 -0.00147 0.00058 0.00040
O35 -0.00579 0.00221 -0.00368
O36 0.00064 -0.00039 -0.00024

O6 moved by 0.00077 0.01498 0.00000; energy -94700.693144
Tl1 -0.00216 0.00389 -0.00029
Tl2 -0.00060 -0.00347 0.00178
Tl3 0.00068 -0.00057 -0.00129
Tl4 -0.00108 -0.00028 -0.00136
K1 -0.00004 0.00099 -0.00043
K2 0.00030 0.00334 -0.00023
K3 -0.00008 0.00418 0.00077
K4 0.00007 -0.00034 0.00019
Rb1 0.00025 0.00019 -0.00035
Rb2 -0.00006 0.00072 0.00240
Rb3 -0.00004 -0.00096 0.00013
Rb4 0.00029 -0.00203 0.00066
P1 -0.00010 -0.00045 0.00093
P2 0.13503 0.10895 -0.00203
P3 0.00708 -0.01530 -0.02365
P4 -0.00002 0.00082 -0.00348
P5 -0.00096 0.00176 0.00085
P6 0.00504 -0.00960 0.00254
P7 -0.00093 -0.00785 -0.00178
P8 -0.00079 0.00080 0.00100
P9 -0.00085 -0.00155 0.00035
P10 0.00020 -0.00213 0.00147
P11 0.00624 0.00018 0.00020
P12 0.00010 -0.00223 -0.00110
O1 -0.00037 0.00045 -0.00022
O2 0.04283 0.02798 0.01751
O3 -0.00370 0.00722 0.00076
O4 0.00022 -0.00002 0.00029
O5 -0.00020 -0.00056 -0.00003
O6 -0.15359 -0.11349 0.00208
O7 -0.00202 -0.00381 0.00010
O8 0.00004 -0.00041 0.00099
O9 0.00007 0.00027 -0.00078
O10 -0.00671 -0.02040 0.00378
O11 -0.00076 -0.00067 0.00643
O12 0.00067 -0.00116 0.00207
O13 0.00095 -0.00093 0.00059
O14 -0.00044 0.00574 0.00225
O15 0.00007 0.00210 -0.00054
O16 0.00052 -0.00115 -0.00047
O17 0.00027 0.00047 0.00003
O18 -0.00170 0.00063 -0.00050
O19 0.00081 0.00637 0.00274
O20 0.00003 -0.00015 -0.00007
O21 0.00014 -0.00111 0.00014
O22 -0.00091 0.00322 -0.00133
O23 0.00026 0.00282 -0.00057
O24 0.00000 -0.00023 -0.00077
O25 0.00056 0.00055 -0.00029
O26 -0.00019 0.00011 0.00056
O27 -0.02457 -0.00682 -0.01073
O28 -0.00002 0.00154 0.00050
O29 -0.00007 0.00071 0.00021
O30 -0.00125 0.00203 -0.00021
O31 0.00222 0.00509 -0.00201
O32 -0.00003 0.00085 0.00023
O33 0.00030 0.00061 0.00018
O34 0.00112 0.00120 -0.00001
O35 -0.00129 0.00037 -0.00099
O36 -0.00081 0.00151 0.00077

O6 moved by -0.00077 -0.01498 0.00000; energy -94700.693142
Tl1 0.00249 -0.00390 0.00083
Tl2 0.00059 0.00338 -0.00125
Tl3 -0.00011 0.00099 0.00049
Tl4 0.00066 0.00025 0.00131
K1 0.00032 -0.00081 -0.00005
K2 -0.00061 -0.00341 0.00005
K3 -0.00001 -0.00502 -0.00101
K4 0.00018 0.00045 -0.00061
Rb1 -0.00025 -0.00037 0.00068
Rb2 0.00015 -0.00062 -0.00212
Rb3 0.00019 0.00104 0.00014
Rb4 -0.00049 0.00178 -0.00076
P1 -0.00014 0.00194 0.00053
P2 -0.13584 -0.11103 0.00159
P3 -0.00672 0.01708 0.02275
P4 -0.00130 -0.00007 0.00233
P5 0.00022 -0.00145 0.00157
P6 -0.00495 0.01072 -0.00287
P7 0.00075 0.00774 -0.00070
P8 -0.00068 -0.00083 -0.00084
P9 -0.00096 0.00026 0.00131
P10 -0.00029 0.00131 0.00037
P11 -0.00609 -0.00017 -0.00140
P12 -0.00089 0.00072 -0.00004
O1 0.00024 -0.00046 0.00006
O2 -0.04093 -0.02846 -0.01575
O3 0.00312 -0.00877 -0.00040
O4 0.00040 -0.00086 -0.00059
O5 -0.00020 0.00073 -0.00004
O6 0.15475 0.11539 -0.00198
O7 0.00253 0.00375 -0.00043
O8 0.00056 0.00052 -0.00038
O9 0.00029 -0.00040 0.00037
O10 0.00570 0.02051 -0.00478
O11 0.00037 0.00038 -0.00617
O12 -0.00079 0.00068 -0.00209
O13 -0.00008 0.00053 -0.00169
O14 0.00074 -0.00580 -0.00096
O15 0.00059 -0.00114 0.00066
O16 0.00026 0.00061 0.00021
O17 -0.00016 -0.00014 -0.00017
O18 0.00131 -0.00082 0.00048
O19 -0.00061 -0.00623 -0.00315
O20 0.00040 0.00025 0.00005
O21 -0.00007 0.00110 -0.00073
O22 0.00116 -0.00333 0.00101
O23 -0.00045 -0.00324 0.00128
O24 -0.00025 -0.00013 0.00044
O25 0.00083 0.00032 -0.00002
O26 -0.00024 0.00008 -0.00009
O27 0.02376 0.00744 0.01145
O28 0.00017 -0.00069 -0.00062
O29 -0.00036 -0.00095 0.00031
O30 0.00101 -0.00211 -0.00045
O31 -0.00219 -0.00504 0.00192
O32 0.00044 -0.00004 0.00014
O33 0.00037 -0.00068 -0.00027
O34 -0.00057 -0.00085 -0.00067
O35 0.00084 -0.00059 0.00137
O36 0.00082 -0.00154 -0.00065

O6 moved by 0.00150 0.00105 0.01489; energy -94700.693266
Tl1 0.00221 0.00119 0.00523
Tl2 -0.00012 -0.00019 0.00189
Tl3 0.00038 -0.00024 -0.00209
Tl4 -0.00042 -0.00099 -0.00029
K1 -0.00013 -0.00014 -0.00231
K2 -0.00073 -0.00084 0.00763
K3 -0.00023 0.00137 0.00418
K4 0.00015 0.00052 -0.00127
Rb1 0.00072 -0.00175 -0.00154
Rb2 0.00033 0.00315 -0.00356
Rb3 -0.00004 0.00007 -0.00010
Rb4 -0.00021 0.00093 -0.00027
P1 -0.00005 0.00092 -0.00403
P2 0.05124 0.01892 0.09516
P3 0.00004 -0.00969 -0.00275
P4 -0.00074 -0.00167 -0.00832
P5 -0.00125 -0.00003 -0.00415
P6 0.00264 -0.00061 0.00669
P7 0.00078 0.00201 0.00053
P8 -0.00019 0.00010 -0.00369
P9 -0.00135 -0.00012 -0.00163
P10 0.00096 0.00165 0.00566
P11 -0.01695 0.00283 0.00053
P12 -0.00047 -0.00075 -0.00232
O1 0.00055 -0.00039 0.00145
O2 0.01695 0.01150 -0.01163
O3 -0.00254 0.00356 -0.00255
O4 0.00013 0.00175 0.00280
O5 -0.00002 0.00041 0.00185
O6 -0.07574 -0.01713 -0.09764
O7 0.00396 0.00270 -0.00248
O8 0.00054 0.00069 0.00275
O9 0.00044 -0.00133 0.00271
O10 -0.04254 -0.00206 -0.00411
O11 0.00106 0.00375 0.00176
O12 0.00073 0.00098 0.00465
O13 0.00184 -0.00096 0.00253
O14 -0.00015 -0.00066 -0.00129
O15 -0.00055 0.00022 -0.00137
O16 0.00012 0.00045 0.00202
O17 0.00023 0.00005 0.00132
O18 -0.00149 -0.00153 -0.00205
O19 0.00075 0.00252 -0.00067
O20 0.00019 -0.00040 0.00157
O21 -0.00025 0.00012 0.00242
O22 0.00020 -0.00128 -0.00269
O23 -0.00020 -0.00054 0.00029
O24 -0.00065 -0.00142 0.00208
O25 0.00137 -0.00013 0.00159
O26 0.00300 -0.00374 -0.00544
O27 0.05333 -0.01094 0.00868
O28 -0.00001 0.00054 0.00101
O29 -0.00014 -0.00002 0.00141
O30 -0.00090 -0.00022 -0.00218
O31 -0.00069 -0.00225 -0.00115
O32 0.00025 0.00066 0.00080
O33 0.00032 -0.00049 0.00131
O34 0.00118 0.00017 -0.00232
O35 0.00267 -0.00195 0.00250
O36 -0.00049 0.00071 0.00088

O6 moved by -0.00150 -0.00105 -0.01489; energy -94700.693261
Tl1 -0.00190 -0.00117 -0.00467
Tl2 0.00012 0.00010 -0.00139
Tl3 0.00019 0.00066 0.00130
Tl4 0.00000 0.00095 0.00026
K1 0.00041 0.00031 0.00182
K2 0.00019 0.00064 -0.00705
K3 0.00019 -0.00175 -0.00415
K4 0.00010 -0.00040 0.00085
Rb1 -0.00072 0.00158 0.00187
Rb2 -0.00024 -0.00309 0.00383
Rb3 0.00019 0.00001 0.00035
Rb4 0.00002 -0.00116 0.00019
P1 -0.00020 0.00060 0.00547
P2 -0.05500 -0.01891 -0.09639
P3 0.00013 0.01156 0.00222
P4 -0.00059 0.00244 0.00718
P5 0.00051 0.00032 0.00656
P6 -0.00261 0.00176 -0.00705
P7 -0.00099 -0.00211 -0.00298
P8 -0.00129 -0.00015 0.00386
P9 -0.00047 -0.00119 0.00330
P10 -0.00103 -0.00238 -0.00378
P11 0.01699 -0.00283 -0.00176
P12 -0.00031 -0.00076 0.00113
O1 -0.00067 0.00038 -0.00160
O2 -0.01630 -0.01279 0.01268
O3 0.00200 -0.00523 0.00284
O4 0.00049 -0.00265 -0.00310
O5 -0.00038 -0.00023 -0.00191
O6 0.07981 0.01791 0.09797
O7 -0.00344 -0.00272 0.00215
O8 0.00007 -0.00060 -0.00215
O9 -0.00007 0.00117 -0.00310
O10 0.04216 0.00217 0.00313
O11 -0.00140 -0.00397 -0.00157
O12 -0.00086 -0.00149 -0.00470
O13 -0.00097 0.00057 -0.00364
O14 0.00047 0.00059 0.00258
O15 0.00122 0.00073 0.00148
O16 0.00066 -0.00098 -0.00226
O17 -0.00011 0.00028 -0.00147
O18 0.00111 0.00135 0.00203
O19 -0.00055 -0.00246 0.00019
O20 0.00024 0.00051 -0.00159
O21 0.00032 -0.00010 -0.00301
O22 0.00007 0.00115 0.00239
O23 0.00002 0.00012 0.00040
O24 0.00039 0.00107 -0.00241
O25 0.00002 0.00102 -0.00190
O26 -0.00336 0.00383 0.00586
O27 -0.05314 0.01108 -0.00783
O28 0.00015 0.00033 -0.00111
O29 -0.00029 -0.00024 -0.00088
O30 0.00063 0.00013 0.00152
O31 0.00075 0.00232 0.00102
O32 0.00015 0.00015 -0.00042
O33 0.00035 0.00042 -0.00141
O34 -0.00062 0.00016 0.00163
O35 -0.00309 0.00171 -0.00208
O36 0.00048 -0.00074 -0.00073

O7 moved by 0.01500 -0.00001 0.00000; energy -94700.692086
Tl1 0.00318 -0.00026 0.00357
Tl2 0.00034 -0.00039 -0.00036
Tl3 -0.00029 -0.00008 0.00010
Tl4 0.00122 -0.00405 -0.00080
K1 0.00006 0.00082 0.00233
K2 0.00219 -0.00054 0.00222
K3 -0.00094 -0.00041 -0.00058
K4 0.00083 -0.00030 0.00058
Rb1 0.00047 0.00011 -0.00045
Rb2 -0.00048 0.00030 -0.00034
Rb3 0.00006 -0.00035 0.00002
Rb4 -0.00084 -0.00188 0.00066
P1 -0.00052 0.00108 0.00117
P2 -0.01725 0.01839 -0.02918
P3 -0.00547 0.00865 0.00275
P4 -0.00201 0.00118 -0.00021
P5 -0.00027 0.00232 -0.00154
P6 -0.00244 -0.00062 -0.00045
P7 0.00213 -0.00101 -0.00070
P8 -0.00100 -0.00061 0.00187
P9 0.00000 -0.00086 0.00038
P10 -0.00066 -0.00371 -0.00157
P11 0.23624 0.25802 -0.00983
P12 -0.00039 -0.00152 -0.00089
O1 0.00017 0.00003 -0.00007
O2 0.00538 -0.00776 0.00129
O3 0.00255 -0.00165 0.00054
O4 0.00052 -0.00109 -0.00066
O5 -0.00088 -0.00084 0.00044
O6 0.00994 -0.00313 0.00295
O7 -0.26296 -0.30146 0.00113
O8 0.00109 0.00000 0.00018
O9 0.00126 -0.00063 -0.00011
O10 -0.00059 -0.00155 0.00653
O11 0.00292 -0.00248 -0.00136
O12 0.00096 -0.00157 -0.00077
O13 0.00123 -0.00086 0.00003
O14 0.00022 0.00060 0.00082
O15 -0.00091 0.00200 -0.00021
O16 0.00018 -0.00048 0.00027
O17 -0.00026 0.00004 -0.00005
O18 0.00094 0.00112 -0.00008
O19 -0.00075 -0.00155 -0.00095
O20 0.00052 0.00050 -0.00073
O21 0.00052 0.00054 0.00217
O22 0.00106 -0.00001 -0.00003
O23 -0.00001 0.00061 0.00002
O24 -0.00133 0.00109 -0.00169
O25 0.00028 0.00088 -0.00079
O26 -0.01058 -0.00028 -0.00132
O27 0.04946 0.02664 0.02201
O28 -0.00011 0.00093 0.00035
O29 -0.00030 -0.00012 0.00011
O30 -0.00161 0.00082 0.00038
O31 -0.00007 -0.00068 -0.00046
O32 0.00027 0.00064 0.00022
O33 -0.00018 0.00090 0.00063
O34 -0.00017 0.00077 0.00079
O35 -0.01293 0.01357 -0.00075
O36 0.00002 0.00018 0.00036

O7 moved by -0.01500 0.00001 0.00000; energy -94700.692061
Tl1 -0.00289 0.00028 -0.00300
Tl2 -0.00034 0.00027 0.00088
Tl3 0.00087 0.00049 -0.00090
Tl4 -0.00162 0.00391 0.00071
K1 0.00019 -0.00062 -0.00282
K2 -0.00189 0.00028 -0.00215
K3 0.00093 0.00023 0.00066
K4 -0.00056 0.00041 -0.00098
Rb1 -0.00049 -0.00025 0.00080
Rb2 0.00058 -0.00023 0.00063
Rb3 0.00009 0.00042 0.00023
Rb4 0.00063 0.00164 -0.00075
P1 0.00027 0.00043 0.00027
P2 0.01892 -0.01787 0.02889
P3 0.00580 -0.00693 -0.00357
P4 0.00070 -0.00042 -0.00097
P5 -0.00047 -0.00199 0.00393
P6 0.00249 0.00170 0.00013
P7 -0.00226 0.00087 -0.00175
P8 -0.00049 0.00057 -0.00169
P9 -0.00181 -0.00046 0.00128
P10 0.00049 0.00271 0.00337
P11 -0.23907 -0.27236 0.00877
P12 -0.00039 0.00000 -0.00028
O1 -0.00029 -0.00004 -0.00007
O2 -0.00473 0.00664 0.00010
O3 -0.00315 0.00000 -0.00025
O4 0.00009 0.00021 0.00037
O5 0.00046 0.00101 -0.00051
O6 -0.01070 0.00248 -0.00281
O7 0.26680 0.31660 -0.00174
O8 -0.00050 0.00009 0.00042
O9 -0.00087 0.00047 -0.00027
O10 -0.00003 0.00174 -0.00761
O11 -0.00331 0.00226 0.00160
O12 -0.00108 0.00107 0.00078
O13 -0.00036 0.00045 -0.00111
O14 0.00009 -0.00063 0.00047
O15 0.00155 -0.00098 0.00030
O16 0.00060 -0.00005 -0.00052
O17 0.00037 0.00029 -0.00010
O18 -0.00131 -0.00127 0.00005
O19 0.00096 0.00168 0.00052
O20 -0.00009 -0.00040 0.00070
O21 -0.00045 -0.00054 -0.00273
O22 -0.00080 -0.00011 -0.00029
O23 -0.00018 -0.00101 0.00066
O24 0.00108 -0.00143 0.00135
O25 0.00110 0.00001 0.00047
O26 0.01039 0.00105 0.00206
O27 -0.05160 -0.02729 -0.02180
O28 0.00025 -0.00006 -0.00045
O29 -0.00013 -0.00012 0.00041
O30 0.00143 -0.00088 -0.00103
O31 0.00011 0.00074 0.00033
O32 0.00014 0.00017 0.00015
O33 0.00085 -0.00096 -0.00071
O34 0.00072 -0.00038 -0.00143
O35 0.01296 -0.01367 0.00116
O36 -0.00003 -0.00019 -0.00021

O7 moved by 0.00077 0.01498 0.00000; energy -94700.689197
Tl1 -0.00008 0.00436 0.00561
Tl2 0.00005 -0.00328 0.00054
Tl3 -0.00026 -0.00100 -0.00106
Tl4 -0.00099 -0.00389 -0.00030
K1 0.00020 0.00397 0.00024
K2 -0.00159 0.00489 -0.00009
K3 0.00020 0.00002 -0.00134
K4 0.00165 -0.00262 0.00263
Rb1 0.00000 0.00097 -0.00107
Rb2 -0.00047 0.00032 0.00010
Rb3 0.00026 -0.00124 -0.00025
Rb4 -0.00169 -0.00461 0.00078
P1 -0.00087 -0.00075 0.00409
P2 -0.00412 0.02082 -0.01322
P3 0.00186 0.00023 0.00045
P4 -0.00167 0.00254 0.00042
P5 0.00024 0.00609 -0.00165
P6 -0.00348 -0.00603 0.00153
P7 0.00620 -0.01158 0.00401
P8 -0.00073 0.00025 0.00104
P9 0.00003 -0.00136 -0.00346
P10 -0.00510 -0.03163 -0.00705
P11 0.25886 0.53976 -0.02695
P12 -0.00067 -0.00404 -0.00068
O1 -0.00026 0.00105 -0.00116
O2 -0.00457 -0.00616 -0.00212
O3 0.00012 0.00066 -0.00123
O4 0.00055 -0.00178 -0.00170
O5 -0.00146 -0.00284 -0.00039
O6 0.00407 -0.00449 0.00288
O7 -0.30580 -0.62520 0.00291
O8 0.00099 -0.00053 0.00008
O9 0.00155 0.00031 -0.00245
O10 -0.00056 -0.00366 0.00287
O11 -0.00183 -0.00083 0.00029
O12 0.00114 -0.00282 -0.00140
O13 0.00130 -0.00169 0.00033
O14 -0.00036 0.00505 0.00184
O15 -0.00424 0.00877 -0.00348
O16 0.00024 -0.00163 -0.00005
O17 -0.00019 0.00030 0.00091
O18 0.00188 0.00236 -0.00225
O19 -0.00144 0.00114 -0.00142
O20 0.00030 0.00043 -0.00041
O21 0.00116 -0.00236 0.00300
O22 0.00149 0.00124 -0.00092
O23 0.00229 0.00736 -0.00293
O24 -0.00122 0.00099 -0.00082
O25 0.00068 0.00066 0.00022
O26 0.01317 0.06045 0.03265
O27 0.02010 -0.00714 0.01193
O28 -0.00029 0.00260 0.00197
O29 -0.00025 0.00121 -0.00033
O30 0.00541 0.00691 0.00215
O31 -0.00121 0.00426 -0.00139
O32 0.00059 0.00134 0.00010
O33 -0.00156 0.00336 0.00384
O34 -0.00190 0.00640 0.00545
O35 0.02240 0.03116 -0.01366
O36 -0.00008 0.00091 0.00029

O7 moved by -0.00077 -0.01498 0.00000; energy -94700.688942
Tl1 0.00034 -0.00426 -0.00511
Tl2 -0.00004 0.00320 -0.00001
Tl3 0.00082 0.00144 0.00026
Tl4 0.00057 0.00408 0.00035
K1 0.00006 -0.00380 -0.00068
K2 0.00132 -0.00495 -0.00005
K3 -0.00023 -0.00024 0.00141
K4 -0.00142 0.00273 -0.00307
Rb1 -0.00001 -0.00114 0.00142
Rb2 0.00057 -0.00024 0.00017
Rb3 -0.00011 0.00132 0.00051
Rb4 0.00152 0.00436 -0.00086
P1 0.00064 0.00222 -0.00264
P2 0.00568 -0.01990 0.01249
P3 -0.00154 0.00167 -0.00124
P4 0.00036 -0.00180 -0.00161
P5 -0.00098 -0.00578 0.00410
P6 0.00348 0.00719 -0.00185
P7 -0.00649 0.01143 -0.00646
P8 -0.00074 -0.00027 -0.00091
P9 -0.00184 0.00008 0.00506
P10 0.00508 0.03108 0.00891
P11 -0.29181 -0.58774 0.02715
P12 -0.00010 0.00252 -0.00050
O1 0.00012 -0.00106 0.00101
O2 0.00525 0.00486 0.00349
O3 -0.00067 -0.00236 0.00153
O4 0.00006 0.00091 0.00141
O5 0.00106 0.00302 0.00030
O6 -0.00478 0.00376 -0.00264
O7 0.34007 0.67461 -0.00438
O8 -0.00040 0.00063 0.00053
O9 -0.00120 -0.00044 0.00203
O10 -0.00012 0.00385 -0.00382
O11 0.00144 0.00052 -0.00005
O12 -0.00125 0.00233 0.00141
O13 -0.00043 0.00129 -0.00142
O14 0.00069 -0.00511 -0.00056
O15 0.00495 -0.00786 0.00362
O16 0.00054 0.00110 -0.00021
O17 0.00030 0.00002 -0.00104
O18 -0.00223 -0.00252 0.00220
O19 0.00163 -0.00107 0.00099
O20 0.00013 -0.00033 0.00040
O21 -0.00108 0.00233 -0.00360
O22 -0.00122 -0.00138 0.00060
O23 -0.00242 -0.00774 0.00362
O24 0.00098 -0.00136 0.00052
O25 0.00073 0.00021 -0.00050
O26 -0.01390 -0.06183 -0.03326
O27 -0.02028 0.00793 -0.01103
O28 0.00043 -0.00174 -0.00206
O29 -0.00017 -0.00144 0.00085
O30 -0.00576 -0.00705 -0.00283
O31 0.00130 -0.00414 0.00127
O32 -0.00019 -0.00053 0.00027
O33 0.00221 -0.00342 -0.00389
O34 0.00249 -0.00614 -0.00623
O35 -0.02348 -0.03214 0.01475
O36 0.00007 -0.00093 -0.00015

O7 moved by 0.00150 0.00105 0.01489; energy -94700.693270
Tl1 -0.00115 0.00192 0.00524
Tl2 -0.00042 0.00022 0.00069
Tl3 -0.00001 -0.00026 -0.00144
Tl4 -0.00023 -0.00097 0.00271
K1 0.00304 -0.00080 -0.00458
K2 0.00020 -0.00050 0.00396
K3 0.00030 -0.00101 -0.00006
K4 -0.00083 0.00161 -0.00213
Rb1 -0.00039 -0.00074 -0.00187
Rb2 0.00063 0.00039 -0.00142
Rb3 0.00024 0.00027 -0.00081
Rb4 0.00087 0.00055 0.00142
P1 0.00025 0.00130 -0.00334
P2 -0.00494 0.00431 -0.00075
P3 -0.00020 0.00301 0.00796
P4 0.00036 -0.00033 -0.00758
P5 -0.00220 -0.00079 -0.00726
P6 0.00107 0.00175 0.00369
P7 0.00198 -0.00021 0.00499
P8 -0.00081 -0.00113 -0.00779
P9 -0.00203 -0.00009 -0.00334
P10 -0.00350 -0.01611 0.00075
P11 0.04334 0.05227 0.09499
P12 -0.00069 -0.00056 -0.00376
O1 0.00040 -0.00060 0.00183
O2 0.00314 -0.00480 -0.00253
O3 -0.00070 -0.00079 -0.00240
O4 0.00003 0.00112 0.00267
O5 0.00079 0.00076 0.00292
O6 -0.00024 -0.00061 -0.00160
O7 -0.04800 -0.07381 -0.09587
O8 -0.00025 0.00020 0.00258
O9 -0.00038 -0.00119 0.00183
O10 0.00178 -0.00008 -0.00022
O11 -0.00110 0.00142 -0.00290
O12 -0.00215 0.00216 0.00467
O13 0.00224 -0.00095 0.00283
O14 -0.00017 -0.00117 -0.00134
O15 -0.00200 0.00497 -0.00521
O16 0.00000 0.00208 0.00371
O17 0.00021 0.00049 0.00141
O18 -0.00042 -0.00148 -0.00316
O19 -0.00107 -0.00070 -0.00248
O20 0.00033 -0.00024 0.00277
O21 0.00167 0.00107 0.00424
O22 0.00016 -0.00124 -0.00150
O23 0.00116 0.00173 -0.00202
O24 0.00083 -0.00181 0.00476
O25 0.00204 -0.00034 0.00285
O26 0.00847 0.05170 0.01022
O27 0.01447 0.01140 -0.01255
O28 0.00005 0.00080 0.00172
O29 -0.00013 -0.00031 0.00140
O30 0.00283 0.00328 -0.00055
O31 -0.00035 -0.00009 -0.00256
O32 0.00044 0.00039 0.00145
O33 -0.00015 -0.00027 0.00252
O34 -0.00026 0.00347 0.00176
O35 -0.01817 -0.04085 -0.00312
O36 -0.00035 0.00017 0.00160

O7 moved by -0.00150 -0.00105 -0.01489; energy -94700.693279
Tl1 0.00157 -0.00179 -0.00527
Tl2 0.00042 -0.00033 -0.00018
Tl3 0.00057 0.00066 0.00066
Tl4 -0.00020 0.00091 -0.00278
K1 -0.00273 0.00100 0.00410
K2 -0.00037 0.00041 -0.00409
K3 -0.00032 0.00081 0.00011
K4 0.00109 -0.00151 0.00174
Rb1 0.00038 0.00060 0.00221
Rb2 -0.00054 -0.00032 0.00170
Rb3 -0.00009 -0.00021 0.00107
Rb4 -0.00107 -0.00083 -0.00149
P1 -0.00050 0.00019 0.00483
P2 0.00654 -0.00333 -0.00011
P3 0.00052 -0.00118 -0.00874
P4 -0.00168 0.00112 0.00643
P5 0.00144 0.00114 0.00966
P6 -0.00106 -0.00066 -0.00407
P7 -0.00219 0.00001 -0.00745
P8 -0.00065 0.00108 0.00803
P9 0.00023 -0.00124 0.00501
P10 0.00340 0.01518 0.00109
P11 -0.04102 -0.04774 -0.09554
P12 -0.00008 -0.00098 0.00259
O1 -0.00053 0.00060 -0.00200
O2 -0.00246 0.00353 0.00395
O3 0.00013 -0.00090 0.00271
O4 0.00059 -0.00203 -0.00299
O5 -0.00120 -0.00061 -0.00300
O6 -0.00041 -0.00014 0.00188
O7 0.04572 0.07023 0.09524
O8 0.00085 -0.00011 -0.00198
O9 0.00076 0.00104 -0.00226
O10 -0.00249 0.00023 -0.00072
O11 0.00072 -0.00169 0.00312
O12 0.00206 -0.00270 -0.00469
O13 -0.00135 0.00054 -0.00392
O14 0.00049 0.00115 0.00265
O15 0.00267 -0.00402 0.00535
O16 0.00078 -0.00262 -0.00397
O17 -0.00010 -0.00015 -0.00156
O18 0.00005 0.00133 0.00315
O19 0.00126 0.00080 0.00206
O20 0.00011 0.00036 -0.00282
O21 -0.00156 -0.00106 -0.00479
O22 0.00012 0.00113 0.00121
O23 -0.00133 -0.00211 0.00270
O24 -0.00111 0.00148 -0.00513
O25 -0.00066 0.00124 -0.00318
O26 -0.00879 -0.05226 -0.00984
O27 -0.01473 -0.01095 0.01371
O28 0.00009 0.00008 -0.00182
O29 -0.00030 0.00007 -0.00089
O30 -0.00309 -0.00334 -0.00010
O31 0.00042 0.00021 0.00244
O32 -0.00004 0.00042 -0.00109
O33 0.00081 0.00023 -0.00262
O34 0.00081 -0.00311 -0.00243
O35 0.01775 0.04030 0.00352
O36 0.00034 -0.00018 -0.00145

O8 moved by 0.01500 -0.00001 0.00000; energy -94700.687976
Tl1 -0.00179 0.00199 0.00275
Tl2 -0.00038 0.00013 -0.00024
Tl3 0.00131 0.00048 -0.00064
Tl4 -0.00085 0.00031 -0.00020
K1 0.00278 0.00021 0.00066
K2 -0.00007 -0.00013 -0.00097
K3 0.00265 -0.00067 0.00038
K4 -0.00130 0.00021 -0.00017
Rb1 0.00281 -0.00203 0.00314
Rb2 0.00309 -0.00123 -0.00062
Rb3 -0.00030 -0.00118 0.00101
Rb4 0.00024 -0.00017 -0.00031
P1 0.02007 -0.01149 -0.01644
P2 0.00375 -0.00039 -0.00429
P3 0.00052 0.00014 -0.00088
P4 0.68753 0.07441 -0.04249
P5 -0.03264 0.00211 -0.00472
P6 0.00135 0.00042 -0.00079
P7 -0.00046 -0.00011 -0.00175
P8 -0.00392 0.00307 0.00081
P9 -0.00355 -0.00251 0.00158
P10 -0.00148 -0.00004 0.00016
P11 -0.00154 -0.00057 -0.00030
P12 0.00090 0.00330 0.00059
O1 -0.00785 -0.00247 -0.00256
O2 -0.00002 0.00039 0.00178
O3 -0.00070 -0.00064 0.00020
O4 0.01629 0.02568 0.01386
O5 0.01011 0.00299 -0.00026
O6 -0.00197 -0.00053 0.00052
O7 0.00107 0.00063 -0.00084
O8 -0.79915 -0.08045 0.02789
O9 -0.00355 0.00002 0.00368
O10 -0.00007 0.00143 0.00342
O11 -0.00093 0.00037 0.00005
O12 0.03437 0.00219 -0.01445
O13 0.05629 -0.01328 0.02508
O14 -0.00006 0.00018 0.00096
O15 0.00073 0.00027 0.00041
O16 0.00712 -0.00355 -0.00296
O17 0.00060 0.00283 -0.00128
O18 -0.00082 -0.00085 -0.00003
O19 0.00028 0.00033 0.00010
O20 0.00082 -0.00121 -0.00039
O21 0.00496 -0.00265 0.00389
O22 -0.00065 0.00047 0.00069
O23 0.00010 -0.00022 0.00065
O24 0.00144 -0.00041 -0.00056
O25 0.00216 -0.00018 0.00024
O26 0.00030 0.00016 0.00009
O27 -0.00006 -0.00001 0.00150
O28 0.00021 0.00024 -0.00049
O29 -0.00201 0.00455 0.00352
O30 0.00042 -0.00036 0.00025
O31 0.00019 0.00019 0.00012
O32 0.00042 -0.00115 -0.00036
O33 0.00082 0.00077 -0.00091
O34 0.00178 0.00004 0.00005
O35 0.00025 -0.00031 -0.00030
O36 -0.00158 -0.00176 0.00012

O8 moved by -0.01500 0.00001 0.00000; energy -94700.687588
Tl1 0.00204 -0.00200 -0.00226
Tl2 0.00039 -0.00023 0.00076
Tl3 -0.00076 -0.00007 -0.00016
Tl4 0.00044 -0.00036 0.00017
K1 -0.00246 -0.00001 -0.00125
K2 -0.00023 0.00006 0.00081
K3 -0.00269 0.00045 -0.00026
K4 0.00155 -0.00008 -0.00025
Rb1 -0.00212 0.00167 -0.00248
Rb2 -0.00298 0.00129 0.00090
Rb3 0.00044 0.00127 -0.00075
Rb4 -0.00043 -0.00007 0.00023
P1 -0.02052 0.01293 0.01796
P2 -0.00207 0.00116 0.00376
P3 -0.00018 0.00164 0.00008
P4 -0.76335 -0.08424 0.04567
P5 0.03206 -0.00182 0.00717
P6 -0.00133 0.00071 0.00046
P7 0.00023 -0.00001 -0.00071
P8 0.00243 -0.00321 -0.00066
P9 0.00178 0.00120 0.00006
P10 0.00140 -0.00068 0.00168
P11 0.00141 0.00061 -0.00096
P12 -0.00158 -0.00485 -0.00176
O1 0.00773 0.00252 0.00241
O2 0.00073 -0.00161 -0.00037
O3 0.00012 -0.00104 0.00009
O4 -0.01591 -0.02711 -0.01432
O5 -0.01053 -0.00284 0.00016
O6 0.00126 -0.00017 -0.00031
O7 -0.00052 -0.00067 0.00052
O8 0.87582 0.09149 -0.03160
O9 0.00396 -0.00013 -0.00407
O10 -0.00062 -0.00124 -0.00443
O11 0.00054 -0.00063 0.00018
O12 -0.03522 -0.00274 0.01504
O13 -0.05667 0.01330 -0.02692
O14 0.00038 -0.00024 0.00033
O15 -0.00005 0.00068 -0.00028
O16 -0.00636 0.00309 0.00273
O17 -0.00050 -0.00251 0.00114
O18 0.00045 0.00069 0.00001
O19 -0.00009 -0.00022 -0.00053
O20 -0.00036 0.00133 0.00038
O21 -0.00494 0.00272 -0.00458
O22 0.00092 -0.00060 -0.00102
O23 -0.00027 -0.00019 0.00004
O24 -0.00171 0.00007 0.00024
O25 -0.00079 0.00108 -0.00056
O26 -0.00068 -0.00005 0.00035
O27 -0.00034 0.00045 -0.00073
O28 -0.00008 0.00063 0.00040
O29 0.00160 -0.00482 -0.00303
O30 -0.00069 0.00026 -0.00091
O31 -0.00012 -0.00011 -0.00024
O32 -0.00005 0.00194 0.00073
O33 -0.00016 -0.00084 0.00083
O34 -0.00122 0.00027 -0.00071
O35 -0.00066 0.00006 0.00073
O36 0.00155 0.00179 0.00003

O8 moved by 0.00077 0.01498 0.00000; energy -94700.693185
Tl1 0.00021 0.00024 -0.00032
Tl2 0.00007 -0.00164 0.00074
Tl3 0.00068 -0.00241 0.00032
Tl4 -0.00019 -0.00058 0.00035
K1 0.00072 0.00356 -0.00086
K2 -0.00040 0.00085 -0.00040
K3 -0.00043 0.00060 0.00229
K4 -0.00030 -0.00017 -0.00149
Rb1 -0.00290 0.00321 -0.00048
Rb2 0.00010 0.00614 0.00224
Rb3 -0.00040 -0.00248 0.00142
Rb4 0.00015 -0.00070 -0.00084
P1 0.00475 -0.01310 -0.02239
P2 0.00121 0.00088 -0.00303
P3 0.00009 -0.00007 -0.00052
P4 0.11581 0.10560 -0.00383
P5 0.00619 0.00072 0.00360
P6 0.00062 -0.00076 -0.00103
P7 -0.00012 -0.00100 -0.00158
P8 -0.00029 -0.00263 0.00069
P9 -0.00121 -0.00813 -0.00040
P10 -0.00007 0.00041 0.00195
P11 -0.00056 0.00145 -0.00099
P12 0.00461 -0.01287 0.00175
O1 -0.00256 0.00942 0.00148
O2 0.00034 -0.00016 0.00118
O3 -0.00053 -0.00051 0.00017
O4 0.04119 0.02210 0.01520
O5 -0.00248 -0.00409 -0.00030
O6 -0.00057 -0.00082 0.00082
O7 0.00028 -0.00056 0.00000
O8 -0.12956 -0.11047 0.00498
O9 -0.00018 -0.00128 0.00594
O10 0.00012 -0.00070 0.00135
O11 -0.00036 0.00022 -0.00012
O12 -0.00455 -0.02076 0.00376
O13 -0.02764 -0.00586 -0.01295
O14 0.00002 0.00109 0.00126
O15 0.00021 0.00063 -0.00018
O16 0.00033 0.00038 -0.00010
O17 0.00135 0.00468 -0.00163
O18 -0.00052 0.00022 0.00000
O19 0.00023 0.00067 -0.00042
O20 -0.00076 0.00157 -0.00053
O21 -0.00099 0.00093 -0.00203
O22 -0.00050 0.00158 0.00105
O23 -0.00005 0.00056 0.00046
O24 0.00068 0.00093 0.00023
O25 -0.00006 0.00227 -0.00084
O26 -0.00009 -0.00079 -0.00004
O27 0.00025 -0.00041 0.00143
O28 -0.00032 0.00690 0.00187
O29 0.00040 0.00599 0.00384
O30 -0.00027 -0.00004 -0.00062
O31 0.00031 0.00039 0.00010
O32 -0.00126 0.00212 -0.00023
O33 0.00039 0.00279 -0.00027
O34 0.00049 -0.00009 -0.00104
O35 -0.00021 -0.00103 0.00063
O36 -0.00143 0.00499 -0.00170

O8 moved by -0.00077 -0.01498 0.00000; energy -94700.693195
Tl1 0.00004 -0.00019 0.00086
Tl2 -0.00008 0.00154 -0.00024
Tl3 -0.00009 0.00284 -0.00110
Tl4 -0.00024 0.00055 -0.00040
K1 -0.00042 -0.00338 0.00035
K2 0.00010 -0.00093 0.00022
K3 0.00043 -0.00083 -0.00221
K4 0.00055 0.00028 0.00107
Rb1 0.00286 -0.00334 0.00083
Rb2 0.00004 -0.00545 -0.00165
Rb3 0.00055 0.00254 -0.00117
Rb4 -0.00033 0.00046 0.00076
P1 -0.00498 0.01458 0.02391
P2 0.00047 -0.00009 0.00246
P3 0.00025 0.00186 -0.00030
P4 -0.11345 -0.10234 0.00239
P5 -0.00721 -0.00040 -0.00127
P6 -0.00055 0.00188 0.00065
P7 -0.00009 0.00087 -0.00088
P8 -0.00119 0.00268 -0.00049
P9 -0.00064 0.00682 0.00208
P10 -0.00005 -0.00115 -0.00006
P11 0.00041 -0.00141 -0.00026
P12 -0.00543 0.01138 -0.00293
O1 0.00241 -0.00962 -0.00172
O2 0.00037 -0.00106 0.00024
O3 -0.00006 -0.00118 0.00014
O4 -0.04170 -0.02357 -0.01582
O5 0.00211 0.00428 0.00023
O6 -0.00015 0.00012 -0.00061
O7 0.00029 0.00053 -0.00033
O8 0.12714 0.10837 -0.00403
O9 0.00054 0.00116 -0.00636
O10 -0.00078 0.00087 -0.00233
O11 -0.00002 -0.00048 0.00036
O12 0.00475 0.02031 -0.00373
O13 0.02883 0.00526 0.01189
O14 0.00029 -0.00113 0.00004
O15 0.00046 0.00033 0.00029
O16 0.00050 -0.00098 -0.00018
O17 -0.00122 -0.00432 0.00146
O18 0.00013 -0.00040 -0.00001
O19 -0.00004 -0.00057 0.00000
O20 0.00118 -0.00150 0.00050
O21 0.00110 -0.00096 0.00148
O22 0.00075 -0.00169 -0.00133
O23 -0.00012 -0.00097 0.00023
O24 -0.00091 -0.00130 -0.00057
O25 0.00146 -0.00140 0.00053
O26 -0.00027 0.00091 0.00047
O27 -0.00064 0.00084 -0.00064
O28 0.00047 -0.00605 -0.00199
O29 -0.00084 -0.00626 -0.00333
O30 0.00002 -0.00005 -0.00005
O31 -0.00024 -0.00030 -0.00023
O32 0.00168 -0.00130 0.00060
O33 0.00029 -0.00286 0.00016
O34 0.00009 0.00044 0.00035
O35 -0.00019 0.00079 -0.00020
O36 0.00143 -0.00505 0.00186

O8 moved by 0.00150 0.00105 0.01489; energy -94700.693265
Tl1 0.00101 -0.00231 -0.00224
Tl2 -0.00012 0.00000 0.00000
Tl3 0.00015 0.00119 -0.00062
Tl4 -0.00034 0.00051 -0.00165
K1 0.00005 -0.00037 0.00605
K2 -0.00049 -0.00008 -0.00233
K3 0.00065 0.00286 -0.00386
K4 0.00000 -0.00079 -0.00064
Rb1 0.00454 -0.00062 0.00514
Rb2 -0.00018 0.00215 0.00446
Rb3 0.00006 -0.00011 0.00149
Rb4 0.00004 -0.00045 -0.00134
P1 -0.00068 -0.01041 -0.00146
P2 0.00073 -0.00162 -0.00786
P3 0.00018 0.00068 -0.00513
P4 0.03790 0.01684 0.09725
P5 -0.01515 0.00389 -0.00007
P6 -0.00030 0.00044 -0.00208
P7 -0.00048 0.00028 -0.00406
P8 -0.00033 0.00243 0.00511
P9 -0.00010 0.00057 0.00245
P10 -0.00031 0.00001 -0.00253
P11 -0.00078 0.00059 -0.00600
P12 0.00115 -0.00235 0.00833
O1 -0.00231 0.00576 -0.00321
O2 0.00009 0.00171 0.00360
O3 0.00034 -0.00116 0.00171
O4 0.01805 0.01112 -0.01231
O5 0.00246 0.00120 -0.00069
O6 -0.00012 0.00026 0.00256
O7 0.00024 -0.00021 0.00208
O8 -0.06281 -0.01359 -0.09982
O9 0.00181 0.00392 0.00181
O10 0.00029 0.00158 0.00407
O11 0.00004 -0.00132 0.00294
O12 -0.04483 -0.00101 -0.00177
O13 0.05088 -0.01260 0.00663
O14 0.00015 0.00040 0.00185
O15 0.00115 -0.00008 0.00180
O16 0.00406 -0.00465 -0.00534
O17 -0.00036 -0.00170 -0.00115
O18 -0.00005 0.00064 0.00115
O19 0.00035 0.00011 0.00108
O20 -0.00034 -0.00027 -0.00198
O21 0.00232 -0.00250 0.00259
O22 -0.00031 0.00066 0.00090
O23 -0.00005 -0.00077 0.00182
O24 0.00093 -0.00017 -0.00256
O25 -0.00003 0.00026 -0.00150
O26 -0.00030 0.00065 0.00235
O27 0.00111 -0.00060 0.00352
O28 0.00000 0.00041 -0.00214
O29 0.00043 0.00241 0.00009
O30 0.00022 -0.00053 0.00088
O31 0.00012 0.00002 0.00137
O32 -0.00039 0.00004 -0.00182
O33 -0.00001 0.00005 -0.00008
O34 -0.00027 -0.00087 0.00117
O35 -0.00050 -0.00040 0.00317
O36 0.00048 -0.00213 -0.00322

O8 moved by -0.00150 -0.00105 -0.01489; energy -94700.693257
Tl1 -0.00076 0.00233 0.00278
Tl2 0.00012 -0.00009 0.00052
Tl3 0.00043 -0.00078 -0.00018
Tl4 -0.00009 -0.00056 0.00160
K1 0.00044 0.00071 -0.00724
K2 0.00020 0.00000 0.00216
K3 -0.00064 -0.00304 0.00392
K4 0.00024 0.00091 0.00021
Rb1 -0.00444 0.00041 -0.00479
Rb2 0.00029 -0.00191 -0.00414
Rb3 0.00008 0.00017 -0.00122
Rb4 -0.00022 0.00021 0.00126
P1 0.00062 0.01186 0.00264
P2 0.00096 0.00237 0.00726
P3 0.00017 0.00108 0.00434
P4 -0.03332 -0.01541 -0.09822
P5 0.01420 -0.00354 0.00247
P6 0.00036 0.00068 0.00175
P7 0.00027 -0.00040 0.00160
P8 -0.00117 -0.00246 -0.00493
P9 -0.00172 -0.00189 -0.00080
P10 0.00020 -0.00073 0.00442
P11 0.00062 -0.00055 0.00477
P12 -0.00192 0.00082 -0.00950
O1 0.00214 -0.00581 0.00307
O2 0.00061 -0.00291 -0.00218
O3 -0.00093 -0.00052 -0.00142
O4 -0.01740 -0.01197 0.01235
O5 -0.00282 -0.00103 0.00062
O6 -0.00060 -0.00096 -0.00234
O7 0.00033 0.00018 -0.00242
O8 0.05805 0.01240 0.10065
O9 -0.00151 -0.00413 -0.00219
O10 -0.00094 -0.00137 -0.00503
O11 -0.00043 0.00107 -0.00272
O12 0.04430 0.00058 0.00181
O13 -0.05046 0.01250 -0.00771
O14 0.00017 -0.00046 -0.00056
O15 -0.00047 0.00103 -0.00169
O16 -0.00329 0.00413 0.00510
O17 0.00047 0.00204 0.00101
O18 -0.00033 -0.00082 -0.00117
O19 -0.00015 0.00001 -0.00151
O20 0.00079 0.00037 0.00196
O21 -0.00222 0.00249 -0.00318
O22 0.00057 -0.00078 -0.00122
O23 -0.00012 0.00036 -0.00113
O24 -0.00117 -0.00018 0.00222
O25 0.00143 0.00062 0.00119
O26 -0.00006 -0.00054 -0.00192
O27 -0.00150 0.00103 -0.00273
O28 0.00014 0.00046 0.00204
O29 -0.00088 -0.00261 0.00049
O30 -0.00047 0.00043 -0.00154
O31 -0.00005 0.00006 -0.00149
O32 0.00079 0.00077 0.00219
O33 0.00068 -0.00011 -0.00001
O34 0.00085 0.00120 -0.00187
O35 0.00010 0.00014 -0.00275
O36 -0.00049 0.00211 0.00336

O9 moved by 0.01500 -0.00001 0.00000; energy -94700.693336
Tl1 -0.00013 0.00012 0.00065
Tl2 -0.00024 0.00041 -0.00012
Tl3 0.00078 -0.00181 -0.00110
Tl4 -0.00090 0.00009 -0.00013
K1 0.00331 0.00062 -0.00016
K2 0.00332 -0.00171 0.00205
K3 0.00042 -0.00038 0.00004
K4 -0.00724 -0.00094 -0.00004
Rb1 -0.00101 -0.00057 0.00023
Rb2 0.00035 0.00019 0.00010
Rb3 -0.00021 -0.00028 0.00142
Rb4 0.00237 -0.00028 -0.00045
P1 0.09245 0.03930 -0.04024
P2 0.00232 -0.00015 0.00071
P3 0.00090 0.00120 -0.00073
P4 0.00848 0.00968 0.00191
P5 -0.00244 0.00573 0.00283
P6 -0.00003 0.00022 -0.00044
P7 -0.00180 -0.00149 -0.00288
P8 -0.00220 0.00161 0.00035
P9 -0.00262 0.00175 0.00221
P10 -0.00112 0.00054 0.00130
P11 -0.00098 -0.00298 0.00396
P12 -0.00574 0.01033 -0.01477
O1 0.01709 -0.03452 0.04717
O2 0.00010 -0.00059 0.00069
O3 -0.00055 -0.00077 0.00014
O4 -0.01057 -0.00409 -0.02176
O5 0.00373 -0.00284 -0.00147
O6 -0.00115 -0.00041 0.00044
O7 0.00134 0.00132 -0.00095
O8 -0.00348 -0.00013 0.00237
O9 -0.09700 -0.03124 0.03737
O10 -0.00052 0.00023 -0.00080
O11 -0.00114 0.00021 0.00024
O12 -0.00049 -0.00225 -0.00161
O13 -0.00006 -0.00301 -0.00273
O14 0.00011 0.00063 0.00124
O15 0.00153 0.00019 0.00042
O16 0.00091 -0.00197 -0.00130
O17 -0.00029 0.00000 -0.00019
O18 -0.00001 -0.00009 0.00001
O19 -0.00008 -0.00054 -0.00006
O20 0.00071 -0.00009 -0.00032
O21 0.00080 -0.00104 -0.00004
O22 -0.00012 -0.00003 -0.00005
O23 0.00051 0.00033 0.00114
O24 0.00042 -0.00066 -0.00051
O25 0.00213 -0.00045 0.00025
O26 0.00018 -0.00034 -0.00131
O27 -0.00094 0.00102 -0.00082
O28 0.00021 -0.00522 -0.00019
O29 -0.01140 0.02571 -0.01839
O30 0.00030 -0.00008 -0.00064
O31 0.00059 0.00134 0.00160
O32 0.00509 -0.00093 0.00245
O33 0.00082 -0.00117 -0.00039
O34 0.00079 -0.00002 -0.00067
O35 0.00381 0.00122 -0.00381
O36 -0.00141 -0.00091 0.00574

O9 moved by -0.01500 0.00001 0.00000; energy -94700.693340
Tl1 0.00039 -0.00011 -0.00012
Tl2 0.00024 -0.00051 0.00065
Tl3 -0.00020 0.00219 0.00029
Tl4 0.00047 -0.00014 0.00009
K1 -0.00285 -0.00020 -0.00033
K2 -0.00368 0.00174 -0.00237
K3 -0.00044 0.00018 0.00005
K4 0.00750 0.00112 -0.00041
Rb1 0.00099 0.00042 0.00012
Rb2 -0.00024 -0.00012 0.00019
Rb3 0.00035 0.00034 -0.00113
Rb4 -0.00256 0.00002 0.00033
P1 -0.09148 -0.03424 0.03708
P2 -0.00065 0.00090 -0.00124
P3 -0.00056 0.00057 -0.00006
P4 -0.00973 -0.00866 -0.00304
P5 0.00162 -0.00551 -0.00047
P6 0.00007 0.00091 0.00011
P7 0.00160 0.00141 0.00043
P8 0.00070 -0.00167 -0.00017
P9 0.00082 -0.00308 -0.00058
P10 0.00102 -0.00124 0.00061
P11 0.00085 0.00300 -0.00515
P12 0.00499 -0.01193 0.01373
O1 -0.01701 0.03414 -0.04679
O2 0.00061 -0.00062 0.00072
O3 -0.00004 -0.00090 0.00015
O4 0.01135 0.00321 0.02145
O5 -0.00415 0.00308 0.00145
O6 0.00044 -0.00028 -0.00025
O7 -0.00079 -0.00133 0.00060
O8 0.00403 0.00020 -0.00176
O9 0.09536 0.02781 -0.03366
O10 -0.00015 -0.00004 -0.00021
O11 0.00075 -0.00045 -0.00001
O12 0.00038 0.00170 0.00159
O13 0.00099 0.00259 0.00170
O14 0.00020 -0.00070 0.00004
O15 -0.00086 0.00076 -0.00031
O16 -0.00012 0.00146 0.00106
O17 0.00040 0.00034 0.00005
O18 -0.00037 -0.00008 -0.00004
O19 0.00028 0.00066 -0.00037
O20 -0.00027 0.00020 0.00030
O21 -0.00071 0.00107 -0.00054
O22 0.00038 -0.00009 -0.00027
O23 -0.00068 -0.00076 -0.00045
O24 -0.00066 0.00032 0.00017
O25 -0.00074 0.00134 -0.00056
O26 -0.00055 0.00044 0.00171
O27 0.00053 -0.00058 0.00158
O28 -0.00007 0.00608 0.00010
O29 0.01116 -0.02628 0.01890
O30 -0.00056 -0.00002 -0.00003
O31 -0.00053 -0.00129 -0.00175
O32 -0.00468 0.00174 -0.00209
O33 -0.00016 0.00111 0.00031
O34 -0.00022 0.00035 -0.00004
O35 -0.00417 -0.00145 0.00417
O36 0.00139 0.00090 -0.00558

O9 moved by 0.00077 0.01498 0.00000; energy -94700.691314
Tl1 0.00028 -0.00080 0.00085
Tl2 0.00023 -0.00080 0.00131
Tl3 -0.00019 -0.00731 -0.00235
Tl4 -0.00010 -0.00222 -0.00009
K1 0.00118 0.00202 -0.00031
K2 -0.00117 0.00277 -0.00096
K3 -0.00012 0.00100 0.00035
K4 -0.00206 0.00325 -0.00216
Rb1 0.00003 0.00147 -0.00014
Rb2 0.00002 -0.00140 0.00011
Rb3 -0.00047 -0.00027 0.00321
Rb4 -0.00054 0.00483 0.00047
P1 0.04017 0.33395 -0.29726
P2 0.00047 -0.00128 0.00197
P3 0.00018 -0.00303 0.00156
P4 0.00107 0.00857 -0.01309
P5 0.00848 -0.00746 -0.00055
P6 -0.00015 -0.00100 0.00137
P7 -0.00029 0.00167 -0.00342
P8 -0.00167 -0.00632 0.00024
P9 0.00059 -0.00760 -0.00073
P10 0.00048 0.00258 0.00190
P11 -0.00143 0.00132 0.00334
P12 0.00410 -0.00994 0.01089
O1 -0.01549 0.00661 -0.02658
O2 0.00043 0.00078 0.00045
O3 -0.00115 0.00049 -0.00108
O4 -0.00468 -0.01928 0.00924
O5 -0.00209 0.00047 0.00155
O6 -0.00005 -0.00004 -0.00119
O7 -0.00022 0.00045 -0.00130
O8 0.00016 -0.00121 0.00456
O9 -0.03356 -0.36304 0.34821
O10 0.00012 0.00025 -0.00133
O11 -0.00036 0.00362 -0.00106
O12 -0.00095 -0.00196 0.00182
O13 -0.00461 0.00467 0.00900
O14 0.00012 0.00021 0.00091
O15 0.00048 -0.00035 0.00055
O16 -0.00092 0.00420 0.00244
O17 0.00024 0.00393 0.00032
O18 -0.00020 0.00053 -0.00049
O19 0.00057 0.00227 -0.00083
O20 0.00096 0.00249 -0.00033
O21 -0.00046 0.00398 -0.00062
O22 0.00024 0.00070 -0.00109
O23 0.00054 -0.00003 0.00212
O24 -0.00012 0.00129 -0.00038
O25 -0.00026 0.00299 -0.00112
O26 0.00011 -0.00212 -0.00181
O27 0.00009 0.00052 -0.00131
O28 -0.00146 0.00447 0.00069
O29 0.01441 0.03043 -0.03919
O30 -0.00059 -0.00100 -0.00021
O31 0.00024 -0.00173 0.00049
O32 -0.00225 0.00125 -0.00209
O33 -0.00059 0.00259 0.00056
O34 0.00045 -0.00091 -0.00107
O35 0.00140 -0.00185 -0.00177
O36 0.00041 0.00029 -0.00457

O9 moved by -0.00077 -0.01498 0.00000; energy -94700.691265
Tl1 -0.00003 0.00082 -0.00033
Tl2 -0.00023 0.00070 -0.00078
Tl3 0.00077 0.00776 0.00158
Tl4 -0.00033 0.00217 0.00006
K1 -0.00056 -0.00150 -0.00016
K2 0.00076 -0.00277 0.00061
K3 0.00011 -0.00121 -0.00026
K4 0.00231 -0.00316 0.00174
Rb1 -0.00005 -0.00162 0.00050
Rb2 0.00008 0.00148 0.00017
Rb3 0.00061 0.00032 -0.00296
Rb4 0.00045 -0.00523 -0.00073
P1 -0.04194 -0.34225 0.32098
P2 0.00120 0.00205 -0.00249
P3 0.00016 0.00480 -0.00233
P4 -0.00230 -0.00733 0.01191
P5 -0.00918 0.00781 0.00293
P6 0.00019 0.00212 -0.00171
P7 0.00007 -0.00181 0.00097
P8 0.00020 0.00629 -0.00007
P9 -0.00240 0.00627 0.00236
P10 -0.00058 -0.00330 -0.00001
P11 0.00127 -0.00126 -0.00458
P12 -0.00483 0.00836 -0.01196
O1 0.01549 -0.00635 0.02657
O2 0.00028 -0.00199 0.00095
O3 0.00056 -0.00216 0.00137
O4 0.00536 0.01838 -0.01020
O5 0.00170 -0.00034 -0.00161
O6 -0.00066 -0.00066 0.00139
O7 0.00077 -0.00049 0.00097
O8 0.00039 0.00125 -0.00392
O9 0.03570 0.37292 -0.37157
O10 -0.00078 -0.00006 0.00032
O11 -0.00003 -0.00387 0.00128
O12 0.00085 0.00137 -0.00184
O13 0.00541 -0.00497 -0.00987
O14 0.00020 -0.00026 0.00038
O15 0.00020 0.00131 -0.00044
O16 0.00169 -0.00473 -0.00269
O17 -0.00013 -0.00359 -0.00046
O18 -0.00018 -0.00070 0.00046
O19 -0.00037 -0.00216 0.00039
O20 -0.00053 -0.00240 0.00031
O21 0.00053 -0.00399 0.00004
O22 0.00003 -0.00083 0.00077
O23 -0.00072 -0.00037 -0.00144
O24 -0.00013 -0.00164 0.00005
O25 0.00164 -0.00211 0.00082
O26 -0.00048 0.00222 0.00224
O27 -0.00047 -0.00009 0.00208
O28 0.00161 -0.00355 -0.00078
O29 -0.01564 -0.03182 0.04093
O30 0.00033 0.00090 -0.00046
O31 -0.00016 0.00182 -0.00060
O32 0.00264 -0.00043 0.00246
O33 0.00126 -0.00264 -0.00065
O34 0.00012 0.00124 0.00037
O35 -0.00179 0.00158 0.00220
O36 -0.00043 -0.00029 0.00471

O9 moved by 0.00150 0.00105 0.01489; energy -94700.690148
Tl1 0.00036 -0.00009 -0.00263
Tl2 -0.00029 0.00020 -0.00250
Tl3 0.00054 0.00125 0.00225
Tl4 -0.00005 0.00015 0.00084
K1 0.00163 0.00193 0.00459
K2 0.00153 -0.00008 0.00365
K3 -0.00029 -0.00031 -0.00371
K4 -0.00138 -0.00130 0.00455
Rb1 0.00028 -0.00110 -0.00164
Rb2 -0.00019 -0.00046 -0.00095
Rb3 0.00081 0.00219 -0.00207
Rb4 0.00041 -0.00102 0.00272
P1 -0.03092 -0.29275 0.48537
P2 0.00095 0.00282 -0.00669
P3 -0.00041 0.00193 -0.00171
P4 -0.00441 -0.03394 -0.00821
P5 0.00511 -0.00121 0.00938
P6 -0.00071 -0.00104 -0.00400
P7 -0.00376 -0.00825 -0.00286
P8 -0.00013 -0.00017 -0.00062
P9 -0.00277 0.00253 0.00774
P10 0.00053 -0.00172 -0.00551
P11 0.00193 0.00239 -0.00667
P12 -0.00661 0.01192 -0.01710
O1 0.02167 -0.03207 0.03082
O2 0.00031 -0.00110 0.00179
O3 0.00053 -0.00123 0.00143
O4 -0.01135 -0.00004 0.05006
O5 -0.00122 0.00021 -0.00363
O6 -0.00037 -0.00091 0.00298
O7 0.00042 -0.00209 0.00188
O8 0.00380 0.00589 0.00198
O9 0.02612 0.34157 -0.55654
O10 -0.00111 0.00014 0.00271
O11 -0.00039 -0.00230 -0.00006
O12 -0.00174 0.00653 0.00534
O13 -0.00532 0.00708 -0.00503
O14 0.00022 0.00323 0.00300
O15 0.00156 0.00111 0.00228
O16 -0.00038 0.00021 -0.00105
O17 -0.00019 -0.00084 -0.00179
O18 0.00060 0.00052 0.00105
O19 -0.00018 0.00076 0.00103
O20 -0.00001 0.00010 -0.00034
O21 -0.00032 0.00019 -0.00418
O22 -0.00027 0.00003 0.00206
O23 0.00069 0.00218 -0.00080
O24 -0.00008 -0.00044 0.00089
O25 0.00084 -0.00001 -0.00102
O26 -0.00050 0.00161 0.00336
O27 -0.00017 -0.00161 0.00412
O28 0.00122 -0.00697 -0.00190
O29 -0.00117 -0.00609 -0.01099
O30 -0.00038 0.00050 0.00245
O31 0.00346 0.00455 0.00372
O32 0.00441 -0.00135 0.00269
O33 0.00063 0.00021 -0.00406
O34 -0.00093 0.00057 0.00326
O35 -0.00338 -0.00176 0.00281
O36 0.00080 -0.00229 0.00548

O9 moved by -0.00150 -0.00105 -0.01489; energy -94700.690286
Tl1 -0.00010 0.00009 0.00315
Tl2 0.00029 -0.00029 0.00303
Tl3 0.00003 -0.00088 -0.00306
Tl4 -0.00038 -0.00019 -0.00090
K1 -0.00134 -0.00172 -0.00511
K2 -0.00208 0.00029 -0.00413
K3 0.00027 0.00011 0.00378
K4 0.00158 0.00142 -0.00499
Rb1 -0.00029 0.00094 0.00200
Rb2 0.00029 0.00053 0.00124
Rb3 -0.00067 -0.00209 0.00236
Rb4 -0.00049 0.00055 -0.00301
P1 0.02664 0.26632 -0.45586
P2 0.00070 -0.00207 0.00615
P3 0.00076 -0.00015 0.00089
P4 0.00301 0.03427 0.00712
P5 -0.00585 0.00157 -0.00694
P6 0.00075 0.00218 0.00366
P7 0.00357 0.00818 0.00037
P8 -0.00137 0.00012 0.00083
P9 0.00097 -0.00383 -0.00606
P10 -0.00063 0.00100 0.00739
P11 -0.00209 -0.00234 0.00540
P12 0.00587 -0.01343 0.01589
O1 -0.02129 0.03136 -0.03061
O2 0.00040 -0.00010 -0.00037
O3 -0.00112 -0.00045 -0.00113
O4 0.01127 -0.00100 -0.04850
O5 0.00084 -0.00006 0.00353
O6 -0.00034 0.00022 -0.00278
O7 0.00013 0.00205 -0.00220
O8 -0.00316 -0.00574 -0.00140
O9 -0.02151 -0.31304 0.52706
O10 0.00045 0.00005 -0.00371
O11 0.00000 0.00205 0.00031
O12 0.00162 -0.00694 -0.00530
O13 0.00618 -0.00743 0.00386
O14 0.00009 -0.00330 -0.00171
O15 -0.00088 -0.00017 -0.00215
O16 0.00116 -0.00075 0.00078
O17 0.00030 0.00116 0.00164
O18 -0.00098 -0.00070 -0.00106
O19 0.00037 -0.00065 -0.00146
O20 0.00045 0.00001 0.00030
O21 0.00039 -0.00019 0.00359
O22 0.00053 -0.00016 -0.00237
O23 -0.00086 -0.00260 0.00152
O24 -0.00017 0.00008 -0.00124
O25 0.00055 0.00089 0.00070
O26 0.00013 -0.00150 -0.00292
O27 -0.00022 0.00204 -0.00335
O28 -0.00110 0.00777 0.00179
O29 0.00088 0.00621 0.01091
O30 0.00012 -0.00060 -0.00312
O31 -0.00343 -0.00450 -0.00387
O32 -0.00396 0.00215 -0.00231
O33 0.00004 -0.00028 0.00397
O34 0.00149 -0.00024 -0.00395
O35 0.00299 0.00150 -0.00235
O36 -0.00080 0.00225 -0.00534

O10 moved by 0.01500 -0.00001 0.00000; energy -94700.691875
Tl1 -0.00716 0.00090 -0.00375
Tl2 0.00086 -0.00002 -0.00050
Tl3 0.00003 0.00048 0.00032
Tl4 0.00007 0.00001 -0.00024
K1 0.00052 -0.00004 0.00018
K2 -0.00123 -0.00045 0.00302
K3 -0.00162 -0.00459 -0.00137
K4 0.00000 0.00006 0.00014
Rb1 0.00219 -0.00264 -0.00273
Rb2 0.00225 -0.00097 0.00100
Rb3 -0.00031 -0.00008 0.00025
Rb4 0.00026 -0.00027 0.00009
P1 -0.00006 0.00037 0.00183
P2 0.27526 -0.05878 -0.26637
P3 -0.00387 0.00807 0.00481
P4 -0.00229 0.00014 -0.00069
P5 -0.00156 0.00015 0.00337
P6 -0.00507 0.00104 -0.00332
P7 -0.00251 -0.00140 -0.00216
P8 -0.00149 -0.00038 0.00345
P9 0.00024 -0.00042 0.00155
P10 0.00031 0.00647 0.00006
P11 0.00631 -0.00171 -0.00898
P12 0.00105 -0.00048 -0.00038
O1 -0.00051 0.00018 -0.00047
O2 -0.00819 -0.00718 -0.00747
O3 0.00112 -0.00299 0.00134
O4 0.00062 -0.00060 -0.00071
O5 0.00020 0.00028 -0.00108
O6 0.04105 -0.00867 -0.04552
O7 -0.00004 -0.00025 0.00206
O8 0.00058 0.00049 0.00086
O9 0.00000 0.00039 -0.00101
O10 -0.29001 0.07941 0.31450
O11 -0.00012 -0.00131 -0.00184
O12 0.00180 -0.00104 -0.00013
O13 0.00086 -0.00030 -0.00074
O14 0.00119 0.00062 0.00132
O15 0.00148 -0.00067 0.00127
O16 0.00086 -0.00060 -0.00143
O17 -0.00045 -0.00009 -0.00004
O18 0.00133 0.00286 0.00178
O19 -0.00016 -0.00249 -0.00066
O20 0.00108 0.00029 -0.00124
O21 0.00051 0.00008 -0.00138
O22 0.00149 -0.00006 0.00072
O23 0.00037 0.00013 0.00035
O24 0.00047 0.00107 -0.00203
O25 0.00008 0.00084 -0.00136
O26 0.00231 -0.00449 0.00751
O27 -0.01767 -0.00089 0.00539
O28 -0.00036 0.00016 -0.00019
O29 -0.00018 -0.00010 -0.00007
O30 -0.00173 -0.00129 0.00022
O31 0.00125 0.00160 -0.00031
O32 -0.00054 -0.00030 -0.00011
O33 0.00012 0.00000 -0.00037
O34 0.00104 -0.00085 -0.00004
O35 -0.00157 0.00017 0.00090
O36 -0.00043 0.00015 0.00037

O10 moved by -0.01500 0.00001 0.00000; energy -94700.691859
Tl1 0.00765 -0.00084 0.00429
Tl2 -0.00085 -0.00008 0.00099
Tl3 0.00054 -0.00006 -0.00110
Tl4 -0.00048 -0.00005 0.00019
K1 -0.00023 0.00023 -0.00065
K2 0.00091 0.00038 -0.00321
K3 0.00156 0.00440 0.00145
K4 0.00025 0.00006 -0.00056
Rb1 -0.00220 0.00242 0.00298
Rb2 -0.00220 0.00113 -0.00080
Rb3 0.00046 0.00015 0.00001
Rb4 -0.00045 0.00002 -0.00016
P1 -0.00018 0.00113 -0.00036
P2 -0.27794 0.06349 0.28244
P3 0.00404 -0.00614 -0.00542
P4 0.00095 0.00063 -0.00044
P5 0.00081 0.00016 -0.00092
P6 0.00505 0.00005 0.00290
P7 0.00230 0.00127 -0.00032
P8 0.00001 0.00034 -0.00322
P9 -0.00203 -0.00088 0.00013
P10 -0.00032 -0.00716 0.00181
P11 -0.00596 0.00171 0.00773
P12 -0.00182 -0.00103 -0.00080
O1 0.00038 -0.00019 0.00031
O2 0.00924 0.00556 0.00842
O3 -0.00161 0.00128 -0.00101
O4 0.00000 -0.00030 0.00039
O5 -0.00060 -0.00010 0.00100
O6 -0.04321 0.00802 0.04718
O7 0.00051 0.00017 -0.00233
O8 0.00003 -0.00039 -0.00026
O9 0.00037 -0.00053 0.00059
O10 0.29438 -0.08294 -0.33261
O11 -0.00023 0.00103 0.00201
O12 -0.00190 0.00052 0.00010
O13 0.00002 -0.00010 -0.00036
O14 -0.00087 -0.00066 -0.00001
O15 -0.00082 0.00162 -0.00115
O16 -0.00008 0.00006 0.00116
O17 0.00055 0.00042 -0.00011
O18 -0.00169 -0.00297 -0.00176
O19 0.00035 0.00254 0.00021
O20 -0.00064 -0.00019 0.00119
O21 -0.00043 -0.00008 0.00078
O22 -0.00120 -0.00004 -0.00101
O23 -0.00055 -0.00054 0.00034
O24 -0.00072 -0.00139 0.00166
O25 0.00129 0.00005 0.00103
O26 -0.00266 0.00448 -0.00690
O27 0.01726 0.00139 -0.00522
O28 0.00049 0.00070 0.00008
O29 -0.00025 -0.00014 0.00059
O30 0.00143 0.00124 -0.00089
O31 -0.00118 -0.00152 0.00020
O32 0.00094 0.00111 0.00047
O33 0.00054 -0.00007 0.00027
O34 -0.00049 0.00118 -0.00064
O35 0.00109 -0.00039 -0.00049
O36 0.00042 -0.00017 -0.00022

O10 moved by 0.00077 0.01498 0.00000; energy -94700.693208
Tl1 -0.00018 0.00474 -0.00036
Tl2 -0.00070 -0.00471 0.00098
Tl3 0.00064 -0.00047 -0.00085
Tl4 -0.00104 -0.00010 -0.00089
K1 -0.00012 0.00108 -0.00046
K2 -0.00009 0.00091 0.00019
K3 -0.00383 -0.00286 0.00015
K4 0.00023 -0.00046 -0.00017
Rb1 -0.00194 0.00500 0.00422
Rb2 -0.00121 0.00359 -0.00060
Rb3 0.00024 -0.00127 0.00010
Rb4 -0.00035 -0.00148 0.00054
P1 -0.00033 -0.00043 0.00015
P2 -0.04873 0.10209 0.08479
P3 0.01025 -0.01082 -0.01756
P4 -0.00234 0.00121 -0.00226
P5 -0.00027 0.00303 0.00068
P6 0.00236 -0.00475 0.00084
P7 0.00230 -0.00393 -0.00066
P8 -0.00109 0.00215 0.00333
P9 -0.00059 -0.00215 0.00070
P10 0.00595 -0.00714 0.00383
P11 0.00861 0.00519 0.00546
P12 -0.00123 -0.00345 -0.00150
O1 0.00002 0.00051 0.00000
O2 -0.02123 0.03630 0.05597
O3 -0.00569 0.00251 -0.00007
O4 0.00035 -0.00009 0.00025
O5 -0.00075 -0.00123 0.00091
O6 0.00762 -0.02155 -0.00364
O7 -0.00140 -0.00371 0.00022
O8 0.00163 -0.00078 0.00173
O9 0.00030 0.00010 -0.00023
O10 0.06477 -0.11664 -0.10970
O11 -0.00185 -0.00121 0.00723
O12 0.00016 -0.00173 0.00000
O13 0.00125 -0.00115 0.00034
O14 -0.00050 0.00326 0.00164
O15 -0.00228 0.00276 -0.00224
O16 0.00037 -0.00232 -0.00088
O17 0.00034 0.00056 -0.00042
O18 -0.00115 0.00083 -0.00015
O19 0.00096 0.00617 0.00259
O20 -0.00006 -0.00014 -0.00085
O21 -0.00009 -0.00121 0.00039
O22 -0.00058 0.00185 -0.00038
O23 -0.00046 0.00137 -0.00029
O24 0.00162 0.00051 -0.00222
O25 0.00022 0.00073 -0.00103
O26 -0.00404 0.00193 -0.00492
O27 -0.00255 -0.00959 -0.02199
O28 0.00023 0.00220 0.00055
O29 -0.00005 0.00072 0.00037
O30 -0.00216 0.00658 -0.00229
O31 -0.00015 0.00129 -0.00072
O32 0.00070 0.00192 0.00054
O33 0.00029 0.00074 -0.00001
O34 -0.00095 0.00188 -0.00027
O35 -0.00139 0.00008 -0.00154
O36 -0.00003 0.00154 0.00039

O10 moved by -0.00077 -0.01498 0.00000; energy -94700.693197
Tl1 0.00042 -0.00471 0.00083
Tl2 0.00070 0.00461 -0.00047
Tl3 -0.00007 0.00088 0.00007
Tl4 0.00061 0.00008 0.00085
K1 0.00040 -0.00089 -0.00001
K2 -0.00022 -0.00098 -0.00032
K3 0.00384 0.00264 -0.00010
K4 0.00002 0.00058 -0.00024
Rb1 0.00204 -0.00528 -0.00413
Rb2 0.00123 -0.00345 0.00075
Rb3 -0.00009 0.00135 0.00016
Rb4 0.00016 0.00122 -0.00063
P1 0.00009 0.00192 0.00133
P2 0.05233 -0.10404 -0.08848
P3 -0.00987 0.01264 0.01680
P4 0.00106 -0.00045 0.00109
P5 -0.00049 -0.00274 0.00177
P6 -0.00230 0.00589 -0.00119
P7 -0.00253 0.00378 -0.00182
P8 -0.00040 -0.00218 -0.00314
P9 -0.00122 0.00085 0.00098
P10 -0.00614 0.00638 -0.00203
P11 -0.00844 -0.00524 -0.00668
P12 0.00046 0.00194 0.00035
O1 -0.00015 -0.00052 -0.00017
O2 0.02164 -0.03671 -0.05335
O3 0.00506 -0.00419 0.00038
O4 0.00027 -0.00080 -0.00056
O5 0.00036 0.00141 -0.00100
O6 -0.00819 0.02080 0.00358
O7 0.00191 0.00365 -0.00055
O8 -0.00106 0.00088 -0.00114
O9 0.00006 -0.00024 -0.00020
O10 -0.06745 0.11878 0.11122
O11 0.00144 0.00091 -0.00693
O12 -0.00027 0.00123 0.00001
O13 -0.00038 0.00076 -0.00145
O14 0.00081 -0.00332 -0.00034
O15 0.00298 -0.00180 0.00238
O16 0.00041 0.00178 0.00061
O17 -0.00023 -0.00023 0.00026
O18 0.00076 -0.00101 0.00013
O19 -0.00076 -0.00602 -0.00300
O20 0.00049 0.00024 0.00082
O21 0.00016 0.00121 -0.00100
O22 0.00084 -0.00198 0.00008
O23 0.00029 -0.00177 0.00098
O24 -0.00183 -0.00085 0.00186
O25 0.00117 0.00015 0.00070
O26 0.00371 -0.00176 0.00550
O27 0.00215 0.01017 0.02261
O28 -0.00009 -0.00135 -0.00066
O29 -0.00038 -0.00096 0.00014
O30 0.00194 -0.00677 0.00169
O31 0.00022 -0.00119 0.00060
O32 -0.00030 -0.00113 -0.00018
O33 0.00038 -0.00081 -0.00009
O34 0.00152 -0.00154 -0.00040
O35 0.00093 -0.00029 0.00194
O36 0.00002 -0.00156 -0.00025

O10 moved by 0.00150 0.00105 0.01489; energy -94700.689773
Tl1 0.00604 0.00147 0.00837
Tl2 -0.00025 -0.00048 0.00357
Tl3 0.00041 -0.00001 -0.00310
Tl4 -0.00114 -0.00120 -0.00170
K1 -0.00011 -0.00026 -0.00402
K2 0.00143 0.00009 -0.00260
K3 -0.00173 -0.00129 0.00373
K4 -0.00008 0.00029 -0.00210
Rb1 -0.00150 0.00360 0.00616
Rb2 0.00016 0.00064 0.00276
Rb3 0.00016 0.00001 0.00061
Rb4 0.00012 0.00124 -0.00100
P1 -0.00031 -0.00004 -0.00491
P2 -0.27134 0.10217 0.52205
P3 0.00861 -0.01209 -0.01690
P4 -0.00710 -0.00216 -0.00491
P5 -0.00025 0.00076 -0.00533
P6 0.00267 -0.00192 0.00663
P7 0.00021 0.00165 -0.00076
P8 0.00074 0.00169 -0.00364
P9 -0.00121 0.00075 -0.00334
P10 0.00125 0.00521 0.00926
P11 -0.03545 0.00860 -0.00618
P12 -0.00203 -0.00122 -0.00174
O1 0.00082 -0.00017 0.00150
O2 -0.01872 0.03418 0.03197
O3 -0.00615 0.00342 -0.00160
O4 0.00085 0.00218 0.00259
O5 -0.00029 -0.00002 0.00303
O6 -0.01114 0.00240 -0.00734
O7 0.00720 0.00268 -0.00061
O8 0.00430 0.00166 0.00449
O9 -0.00012 -0.00082 0.00302
O10 0.31175 -0.13127 -0.60302
O11 -0.00172 0.00223 0.00534
O12 0.00100 -0.00015 -0.00002
O13 0.00258 -0.00099 0.00218
O14 -0.00011 -0.00023 -0.00070
O15 0.00003 -0.00047 -0.00126
O16 -0.00048 -0.00039 0.00238
O17 0.00016 -0.00040 0.00233
O18 -0.00129 -0.00091 -0.00185
O19 0.00137 0.00581 0.00171
O20 0.00021 -0.00074 0.00172
O21 -0.00012 -0.00109 0.00317
O22 0.00023 -0.00031 -0.00369
O23 -0.00001 -0.00043 0.00095
O24 -0.00298 -0.00278 0.00089
O25 0.00180 -0.00057 0.00210
O26 0.00439 -0.00748 -0.00500
O27 0.00040 -0.00949 0.05235
O28 0.00007 0.00042 0.00139
O29 0.00003 0.00034 0.00165
O30 -0.00084 -0.00100 -0.00363
O31 -0.00020 -0.00130 -0.00042
O32 0.00097 0.00186 0.00090
O33 0.00022 -0.00082 0.00246
O34 0.00077 0.00001 -0.00424
O35 0.00556 -0.00390 0.00459
O36 0.00017 0.00102 -0.00022

O10 moved by -0.00150 -0.00105 -0.01489; energy -94700.689951
Tl1 -0.00576 -0.00145 -0.00792
Tl2 0.00025 0.00038 -0.00305
Tl3 0.00017 0.00043 0.00232
Tl4 0.00071 0.00115 0.00167
K1 0.00039 0.00043 0.00352
K2 -0.00171 -0.00018 0.00247
K3 0.00168 0.00103 -0.00369
K4 0.00033 -0.00016 0.00168
Rb1 0.00171 -0.00412 -0.00618
Rb2 -0.00021 -0.00036 -0.00269
Rb3 -0.00002 0.00007 -0.00036
Rb4 -0.00031 -0.00146 0.00093
P1 0.00007 0.00156 0.00635
P2 0.24502 -0.09217 -0.48863
P3 -0.00824 0.01391 0.01606
P4 0.00584 0.00292 0.00370
P5 -0.00051 -0.00047 0.00776
P6 -0.00261 0.00306 -0.00695
P7 -0.00043 -0.00178 -0.00168
P8 -0.00223 -0.00174 0.00380
P9 -0.00061 -0.00205 0.00501
P10 -0.00128 -0.00597 -0.00737
P11 0.03483 -0.00848 0.00504
P12 0.00126 -0.00029 0.00055
O1 -0.00094 0.00016 -0.00164
O2 0.01902 -0.03466 -0.03020
O3 0.00550 -0.00509 0.00189
O4 -0.00025 -0.00306 -0.00288
O5 -0.00010 0.00021 -0.00311
O6 0.01068 -0.00311 0.00695
O7 -0.00656 -0.00269 0.00025
O8 -0.00374 -0.00157 -0.00391
O9 0.00048 0.00068 -0.00342
O10 -0.28380 0.12206 0.56705
O11 0.00132 -0.00248 -0.00512
O12 -0.00112 -0.00034 0.00007
O13 -0.00171 0.00059 -0.00327
O14 0.00043 0.00017 0.00199
O15 0.00064 0.00143 0.00136
O16 0.00126 -0.00013 -0.00263
O17 -0.00004 0.00073 -0.00247
O18 0.00090 0.00073 0.00182
O19 -0.00117 -0.00566 -0.00212
O20 0.00022 0.00084 -0.00174
O21 0.00020 0.00110 -0.00378
O22 0.00003 0.00017 0.00338
O23 -0.00017 0.00002 -0.00027
O24 0.00275 0.00246 -0.00121
O25 -0.00040 0.00145 -0.00241
O26 -0.00473 0.00756 0.00535
O27 -0.00104 0.00941 -0.04963
O28 0.00006 0.00044 -0.00149
O29 -0.00046 -0.00059 -0.00112
O30 0.00056 0.00095 0.00294
O31 0.00027 0.00139 0.00028
O32 -0.00057 -0.00107 -0.00053
O33 0.00045 0.00075 -0.00256
O34 -0.00021 0.00033 0.00356
O35 -0.00588 0.00361 -0.00413
O36 -0.00018 -0.00104 0.00039

O11 moved by 0.01500 -0.00001 0.00000; energy -94700.693394
Tl1 -0.00100 -0.00071 0.00055
Tl2 -0.00034 -0.00036 0.00259
Tl3 0.00243 0.00070 0.00022
Tl4 -0.00783 -0.00097 -0.00026
K1 0.00315 -0.00144 0.00172
K2 0.00201 -0.00024 -0.00013
K3 0.00024 0.00003 0.00002
K4 -0.00036 0.00014 -0.00038
Rb1 -0.00018 -0.00004 0.00042
Rb2 0.00049 -0.00027 0.00033
Rb3 -0.00016 0.00034 0.00024
Rb4 0.00034 -0.00106 -0.00071
P1 0.00115 0.00163 0.00093
P2 0.00801 0.00877 0.00178
P3 0.08397 0.01649 -0.01397
P4 0.00061 0.00027 0.00020
P5 -0.00089 -0.00242 0.00466
P6 -0.00654 0.01298 -0.01338
P7 -0.00203 0.00127 0.00130
P8 -0.00264 0.00044 0.00066
P9 -0.00191 -0.00157 -0.00067
P10 -0.00118 0.00076 0.00125
P11 -0.00260 0.00446 0.00042
P12 -0.00024 -0.00090 -0.00019
O1 -0.00064 0.00005 -0.00035
O2 -0.01139 -0.00525 -0.01997
O3 0.01999 -0.03447 0.04599
O4 0.00004 -0.00088 -0.00055
O5 0.00067 0.00097 -0.00050
O6 -0.00346 -0.00073 0.00168
O7 0.00340 -0.00184 -0.00129
O8 -0.00044 -0.00009 0.00063
O9 -0.00077 -0.00020 -0.00029
O10 -0.00028 -0.00153 -0.00191
O11 -0.08834 -0.00595 0.00955
O12 -0.00024 -0.00022 -0.00029
O13 -0.00015 0.00034 -0.00129
O14 0.00055 -0.00529 0.00019
O15 0.00151 -0.00002 0.00020
O16 0.00087 -0.00040 -0.00136
O17 -0.00014 0.00158 0.00130
O18 0.00538 -0.00125 0.00140
O19 -0.00972 0.02226 -0.01781
O20 0.00131 0.00050 -0.00119
O21 0.00344 0.00038 -0.00333
O22 -0.00102 -0.00139 0.00514
O23 0.00140 0.00065 -0.00022
O24 0.00063 -0.00052 -0.00084
O25 0.00186 0.00021 0.00005
O26 0.00026 -0.00113 -0.00069
O27 -0.00041 -0.00267 -0.00180
O28 -0.00005 0.00082 0.00034
O29 -0.00071 -0.00186 0.00002
O30 0.00024 -0.00016 -0.00057
O31 0.00019 0.00031 -0.00036
O32 0.00025 0.00043 0.00001
O33 0.00026 0.00021 0.00080
O34 0.00081 -0.00020 -0.00064
O35 0.00046 -0.00104 0.00049
O36 -0.00030 0.00008 -0.00017

O11 moved by -0.01500 0.00001 0.00000; energy -94700.693393
Tl1 0.00127 0.00072 -0.00003
Tl2 0.00035 0.00028 -0.00211
Tl3 -0.00185 -0.00031 -0.00102
Tl4 0.00741 0.00086 0.00025
K1 -0.00283 0.00152 -0.00208
K2 -0.00246 -0.00004 -0.00004
K3 -0.00026 -0.00024 0.00005
K4 0.00061 -0.00001 -0.00004
Rb1 0.00017 -0.00012 -0.00008
Rb2 -0.00040 0.00034 -0.00007
Rb3 0.00031 -0.00026 0.00001
Rb4 -0.00053 0.00084 0.00064
P1 -0.00140 -0.00012 0.00050
P2 -0.00640 -0.00827 -0.00237
P3 -0.08406 -0.01820 0.01830
P4 -0.00192 0.00050 -0.00140
P5 0.00013 0.00273 -0.00229
P6 0.00653 -0.01177 0.01294
P7 0.00181 -0.00139 -0.00371
P8 0.00116 -0.00050 -0.00051
P9 0.00009 0.00023 0.00231
P10 0.00111 -0.00148 0.00064
P11 0.00253 -0.00436 -0.00161
P12 -0.00054 -0.00061 -0.00102
O1 0.00052 -0.00007 0.00022
O2 0.01193 0.00403 0.02149
O3 -0.02088 0.03318 -0.04632
O4 0.00057 -0.00001 0.00026
O5 -0.00106 -0.00080 0.00045
O6 0.00278 0.00007 -0.00147
O7 -0.00283 0.00176 0.00092
O8 0.00103 0.00018 -0.00001
O9 0.00113 0.00004 -0.00011
O10 -0.00039 0.00177 0.00093
O11 0.08917 0.00902 -0.01395
O12 0.00012 -0.00028 0.00031
O13 0.00104 -0.00074 0.00022
O14 -0.00022 0.00525 0.00109
O15 -0.00084 0.00098 -0.00009
O16 -0.00009 -0.00011 0.00113
O17 0.00027 -0.00123 -0.00142
O18 -0.00576 0.00108 -0.00144
O19 0.00972 -0.02194 0.01743
O20 -0.00087 -0.00040 0.00117
O21 -0.00342 -0.00038 0.00281
O22 0.00131 0.00127 -0.00549
O23 -0.00156 -0.00104 0.00089
O24 -0.00089 0.00018 0.00053
O25 -0.00046 0.00068 -0.00036
O26 -0.00064 0.00123 0.00111
O27 -0.00005 0.00313 0.00252
O28 0.00019 0.00006 -0.00043
O29 0.00028 0.00161 0.00050
O30 -0.00051 0.00006 -0.00010
O31 -0.00012 -0.00023 0.00022
O32 0.00015 0.00038 0.00037
O33 0.00040 -0.00027 -0.00089
O34 -0.00025 0.00053 -0.00005
O35 -0.00087 0.00078 -0.00008
O36 0.00029 -0.00010 0.00034

O11 moved by 0.00077 0.01498 0.00000; energy -94700.691541
Tl1 0.00021 0.00225 -0.00081
Tl2 -0.00088 -0.00069 0.00548
Tl3 -0.00120 0.00690 0.00131
Tl4 -0.00334 0.00447 -0.00279
K1 -0.00046 0.00258 -0.00039
K2 -0.00067 0.00071 -0.00029
K3 -0.00005 -0.00154 -0.00019
K4 0.00020 -0.00154 0.00012
Rb1 0.00011 -0.00066 0.00043
Rb2 -0.00009 0.00131 0.00014
Rb3 0.00000 -0.00061 0.00057
Rb4 -0.00026 -0.00450 -0.00132
P1 -0.00033 -0.00422 0.00391
P2 0.00159 0.00471 -0.01389
P3 0.02160 0.31127 -0.31929
P4 -0.00119 -0.00086 0.00127
P5 -0.00131 0.00248 0.00472
P6 0.00470 -0.00777 0.00795
P7 0.00114 -0.00651 -0.00269
P8 0.00100 0.00346 0.00107
P9 -0.00046 0.00053 -0.00022
P10 -0.00111 -0.00635 0.00006
P11 0.00937 -0.00623 -0.00331
P12 -0.00014 -0.00262 0.00194
O1 -0.00111 0.00165 -0.00192
O2 -0.00475 -0.01812 0.01502
O3 -0.01354 0.00319 -0.02195
O4 0.00046 0.00090 -0.00065
O5 -0.00096 -0.00033 -0.00108
O6 0.00005 -0.00089 0.00404
O7 -0.00194 -0.00065 0.00161
O8 0.00075 0.00037 -0.00095
O9 0.00047 0.00365 -0.00268
O10 -0.00150 -0.00095 0.00200
O11 -0.01263 -0.33661 0.36072
O12 0.00040 -0.00016 -0.00065
O13 0.00082 -0.00030 -0.00176
O14 -0.00150 0.00332 0.00149
O15 -0.00016 0.00267 -0.00050
O16 0.00057 -0.00303 -0.00238
O17 0.00035 -0.00165 0.00003
O18 -0.00279 0.00020 -0.00132
O19 0.01430 0.02846 -0.04139
O20 -0.00119 -0.00147 0.00165
O21 0.00213 -0.00295 -0.00191
O22 0.00011 0.00018 -0.00339
O23 -0.00070 0.00167 0.00038
O24 -0.00002 -0.00186 -0.00073
O25 0.00016 -0.00032 0.00035
O26 -0.00164 0.00433 0.00326
O27 -0.00548 0.00585 0.00954
O28 0.00000 0.00071 -0.00014
O29 0.00059 0.00309 -0.00023
O30 0.00063 0.00242 -0.00013
O31 0.00048 0.00375 0.00049
O32 0.00009 0.00118 -0.00062
O33 0.00051 -0.00002 0.00088
O34 0.00032 0.00171 0.00000
O35 -0.00138 0.00227 0.00050
O36 -0.00030 0.00113 -0.00138

O11 moved by -0.00077 -0.01498 0.00000; energy -94700.691580
Tl1 0.00006 -0.00224 0.00132
Tl2 0.00088 0.00061 -0.00491
Tl3 0.00168 -0.00636 -0.00194
Tl4 0.00291 -0.00449 0.00274
K1 0.00085 -0.00247 0.00007
K2 0.00010 -0.00106 0.00012
K3 0.00003 0.00133 0.00026
K4 0.00005 0.00167 -0.00054
Rb1 -0.00012 0.00050 -0.00009
Rb2 0.00018 -0.00124 0.00012
Rb3 0.00015 0.00069 -0.00032
Rb4 0.00007 0.00426 0.00124
P1 0.00009 0.00574 -0.00249
P2 0.00000 -0.00442 0.01339
P3 -0.02105 -0.30260 0.29876
P4 -0.00012 0.00162 -0.00248
P5 0.00057 -0.00220 -0.00231
P6 -0.00470 0.00896 -0.00840
P7 -0.00136 0.00643 0.00024
P8 -0.00248 -0.00351 -0.00090
P9 -0.00134 -0.00182 0.00189
P10 0.00100 0.00563 0.00182
P11 -0.00956 0.00624 0.00209
P12 -0.00063 0.00112 -0.00311
O1 0.00099 -0.00167 0.00178
O2 0.00541 0.01698 -0.01295
O3 0.01286 -0.00517 0.02218
O4 0.00016 -0.00178 0.00036
O5 0.00056 0.00052 0.00101
O6 -0.00073 0.00025 -0.00386
O7 0.00249 0.00065 -0.00196
O8 -0.00016 -0.00027 0.00157
O9 -0.00011 -0.00380 0.00230
O10 0.00083 0.00122 -0.00298
O11 0.01178 0.32929 -0.34010
O12 -0.00051 -0.00034 0.00067
O13 0.00005 -0.00010 0.00068
O14 0.00181 -0.00343 -0.00020
O15 0.00085 -0.00173 0.00062
O16 0.00021 0.00251 0.00213
O17 -0.00025 0.00198 -0.00018
O18 0.00243 -0.00038 0.00132
O19 -0.01343 -0.02730 0.03966
O20 0.00163 0.00157 -0.00166
O21 -0.00207 0.00297 0.00132
O22 0.00016 -0.00032 0.00310
O23 0.00052 -0.00211 0.00031
O24 -0.00023 0.00150 0.00039
O25 0.00123 0.00120 -0.00067
O26 0.00129 -0.00422 -0.00284
O27 0.00517 -0.00554 -0.00899
O28 0.00014 0.00014 0.00004
O29 -0.00102 -0.00335 0.00076
O30 -0.00088 -0.00251 -0.00054
O31 -0.00041 -0.00369 -0.00062
O32 0.00032 -0.00038 0.00099
O33 0.00016 -0.00006 -0.00098
O34 0.00025 -0.00138 -0.00069
O35 0.00098 -0.00252 -0.00009
O36 0.00029 -0.00115 0.00152

O11 moved by 0.00150 0.00105 0.01489; energy -94700.690033
Tl1 0.00053 -0.00080 -0.00201
Tl2 0.00098 0.00276 -0.00329
Tl3 0.00297 -0.00423 -0.00210
Tl4 -0.00108 -0.00157 0.00678
K1 0.00226 -0.00087 0.00394
K2 0.00082 0.00097 0.00475
K3 -0.00037 -0.00061 -0.00107
K4 0.00059 -0.00029 0.00054
Rb1 0.00017 -0.00032 -0.00203
Rb2 -0.00047 -0.00001 -0.00398
Rb3 0.00009 -0.00007 -0.00235
Rb4 -0.00021 0.00031 0.00250
P1 -0.00235 -0.00063 -0.00135
P2 -0.00238 -0.03617 -0.00644
P3 -0.00756 -0.25689 0.48041
P4 -0.00055 0.00142 -0.00694
P5 0.00047 0.00195 -0.00357
P6 -0.00839 0.01464 -0.01598
P7 -0.00225 0.00184 0.00735
P8 0.00249 -0.00005 -0.00720
P9 -0.00366 -0.00757 -0.00035
P10 0.00149 -0.00101 0.00118
P11 0.00588 -0.00173 0.00705
P12 -0.00086 -0.00237 -0.00578
O1 0.00136 -0.00026 0.00187
O2 -0.01005 0.00334 0.05466
O3 0.02278 -0.03189 0.03026
O4 0.00046 0.00067 0.00191
O5 0.00023 -0.00116 0.00114
O6 0.00357 0.00559 0.00137
O7 -0.00105 0.00002 -0.00301
O8 0.00019 -0.00018 0.00310
O9 0.00023 -0.00099 -0.00051
O10 -0.00231 0.00695 0.00444
O11 0.00105 0.30875 -0.55759
O12 -0.00097 0.00022 0.00360
O13 0.00071 -0.00146 0.00239
O14 0.00197 -0.00712 -0.00164
O15 -0.00020 0.00065 -0.00168
O16 -0.00018 0.00066 0.00256
O17 0.00272 0.00374 0.00302
O18 0.00546 -0.00127 0.00106
O19 -0.00307 -0.01011 -0.00635
O20 -0.00164 -0.00099 0.00490
O21 -0.00347 -0.00112 0.00136
O22 0.00096 -0.00239 0.00486
O23 0.00011 0.00160 -0.00491
O24 -0.00205 0.00015 0.00440
O25 0.00049 0.00054 0.00248
O26 -0.00116 0.00060 -0.00086
O27 -0.00598 0.00747 -0.00432
O28 0.00022 0.00348 0.00242
O29 0.00080 0.00387 0.00160
O30 -0.00094 -0.00019 -0.00061
O31 0.00017 -0.00044 -0.00225
O32 0.00057 0.00081 0.00178
O33 0.00131 0.00133 -0.00146
O34 0.00003 0.00000 0.00035
O35 -0.00065 0.00048 -0.00372
O36 -0.00026 -0.00007 0.00329

O11 moved by -0.00150 -0.00105 -0.01489; energy -94700.689872
Tl1 -0.00029 0.00082 0.00251
Tl2 -0.00098 -0.00289 0.00375
Tl3 -0.00242 0.00469 0.00138
Tl4 0.00071 0.00154 -0.00679
K1 -0.00174 0.00077 -0.00412
K2 -0.00113 -0.00108 -0.00489
K3 0.00035 0.00041 0.00114
K4 -0.00034 0.00041 -0.00096
Rb1 -0.00019 0.00017 0.00237
Rb2 0.00058 0.00008 0.00427
Rb3 0.00006 0.00015 0.00260
Rb4 0.00003 -0.00053 -0.00256
P1 0.00210 0.00212 0.00280
P2 0.00412 0.03737 0.00575
P3 0.01012 0.28805 -0.51437
P4 -0.00075 -0.00065 0.00576
P5 -0.00121 -0.00166 0.00602
P6 0.00839 -0.01351 0.01567
P7 0.00203 -0.00197 -0.00981
P8 -0.00398 0.00002 0.00736
P9 0.00183 0.00621 0.00203
P10 -0.00158 0.00028 0.00068
P11 -0.00601 0.00171 -0.00831
P12 0.00008 0.00086 0.00458
O1 -0.00147 0.00024 -0.00202
O2 0.01142 -0.00450 -0.05525
O3 -0.02385 0.03083 -0.03028
O4 0.00015 -0.00155 -0.00221
O5 -0.00062 0.00134 -0.00122
O6 -0.00433 -0.00634 -0.00112
O7 0.00160 -0.00003 0.00271
O8 0.00039 0.00027 -0.00249
O9 0.00012 0.00085 0.00009
O10 0.00166 -0.00685 -0.00548
O11 -0.00394 -0.33882 0.59229
O12 0.00086 -0.00072 -0.00359
O13 0.00015 0.00107 -0.00349
O14 -0.00163 0.00711 0.00294
O15 0.00087 0.00030 0.00180
O16 0.00096 -0.00118 -0.00282
O17 -0.00258 -0.00336 -0.00312
O18 -0.00588 0.00110 -0.00109
O19 0.00314 0.00991 0.00650
O20 0.00208 0.00108 -0.00492
O21 0.00350 0.00113 -0.00197
O22 -0.00070 0.00228 -0.00516
O23 -0.00029 -0.00201 0.00559
O24 0.00180 -0.00049 -0.00472
O25 0.00089 0.00034 -0.00279
O26 0.00079 -0.00047 0.00131
O27 0.00560 -0.00706 0.00519
O28 -0.00008 -0.00260 -0.00252
O29 -0.00122 -0.00409 -0.00107
O30 0.00068 0.00009 -0.00004
O31 -0.00010 0.00052 0.00214
O32 -0.00016 0.00000 -0.00140
O33 -0.00064 -0.00139 0.00134
O34 0.00053 0.00033 -0.00103
O35 0.00025 -0.00073 0.00414
O36 0.00025 0.00004 -0.00313

O12 moved by 0.01500 -0.00001 0.00000; energy -94700.692022
Tl1 0.00012 0.00113 0.00254
Tl2 -0.00078 0.00020 -0.00015
Tl3 0.00082 0.00032 -0.00017
Tl4 -0.00038 0.00019 0.00090
K1 -0.00075 -0.00078 0.00326
K2 0.00030 -0.00027 0.00052
K3 0.00305 -0.00084 0.00010
K4 0.00008 0.00018 0.00004
Rb1 -0.00052 0.00222 -0.00178
Rb2 -0.00036 -0.00432 -0.00154
Rb3 0.00076 -0.00034 -0.00061
Rb4 -0.00024 0.00008 0.00054
P1 -0.00157 0.00626 0.00473
P2 -0.00043 -0.00004 -0.00131
P3 0.00053 0.00057 0.00088
P4 0.26078 -0.05764 -0.27626
P5 0.00341 -0.00119 -0.00657
P6 0.00308 0.00112 -0.00002
P7 0.00098 0.00031 0.00011
P8 -0.00115 0.00556 -0.00138
P9 -0.00336 -0.00115 0.00096
P10 -0.00221 -0.00075 0.00434
P11 -0.00196 -0.00121 0.00143
P12 -0.00381 0.00184 -0.00217
O1 -0.00013 -0.00210 0.00044
O2 0.00071 -0.00053 0.00037
O3 -0.00106 -0.00065 -0.00039
O4 -0.01103 -0.00223 -0.00337
O5 0.00023 0.00033 0.00176
O6 -0.00059 0.00039 0.00088
O7 0.00130 0.00113 -0.00246
O8 0.03577 -0.00641 -0.04842
O9 -0.00028 -0.00095 -0.00176
O10 0.00151 0.00022 0.00039
O11 -0.00038 0.00033 -0.00081
O12 -0.27189 0.06720 0.31846
O13 -0.01804 -0.00173 0.00729
O14 -0.00055 -0.00065 0.00025
O15 -0.00011 0.00081 -0.00138
O16 0.00167 -0.00291 0.00500
O17 0.00084 0.00140 -0.00058
O18 -0.00161 -0.00244 -0.00091
O19 0.00001 0.00009 -0.00054
O20 -0.00081 -0.00112 0.00070
O21 -0.00103 0.00042 -0.00007
O22 -0.00066 0.00002 0.00048
O23 -0.00030 -0.00017 -0.00028
O24 0.00078 -0.00100 0.00063
O25 0.00196 -0.00077 0.00096
O26 0.00044 -0.00011 -0.00097
O27 0.00041 0.00018 0.00036
O28 0.00087 0.00001 -0.00021
O29 -0.00056 -0.00209 -0.00025
O30 0.00116 0.00005 -0.00084
O31 -0.00047 -0.00024 -0.00023
O32 0.00178 0.00084 0.00089
O33 0.00090 0.00000 -0.00052
O34 0.00155 0.00218 -0.00294
O35 0.00037 0.00046 -0.00120
O36 0.00083 -0.00142 0.00085

O12 moved by -0.01500 0.00001 0.00000; energy -94700.692038
Tl1 0.00015 -0.00117 -0.00207
Tl2 0.00078 -0.00030 0.00067
Tl3 -0.00024 0.00011 -0.00063
Tl4 -0.00005 -0.00023 -0.00096
K1 0.00106 0.00096 -0.00374
K2 -0.00060 0.00019 -0.00071
K3 -0.00305 0.00058 0.00006
K4 0.00016 -0.00006 -0.00047
Rb1 -0.00008 -0.00255 0.00209
Rb2 0.00051 0.00439 0.00182
Rb3 -0.00063 0.00040 0.00089
Rb4 0.00006 -0.00032 -0.00063
P1 0.00150 -0.00488 -0.00348
P2 0.00211 0.00080 0.00073
P3 -0.00019 0.00121 -0.00171
P4 -0.25968 0.05539 0.26093
P5 -0.00462 0.00155 0.00899
P6 -0.00305 0.00000 -0.00033
P7 -0.00120 -0.00044 -0.00259
P8 -0.00039 -0.00563 0.00159
P9 0.00155 -0.00016 0.00071
P10 0.00212 0.00004 -0.00251
P11 0.00182 0.00126 -0.00271
P12 0.00308 -0.00335 0.00105
O1 -0.00008 0.00212 -0.00062
O2 0.00000 -0.00067 0.00106
O3 0.00048 -0.00103 0.00070
O4 0.01132 0.00172 0.00359
O5 -0.00054 -0.00012 -0.00186
O6 -0.00013 -0.00109 -0.00066
O7 -0.00075 -0.00117 0.00215
O8 -0.03383 0.00642 0.04754
O9 0.00060 0.00081 0.00142
O10 -0.00218 -0.00002 -0.00136
O11 -0.00002 -0.00059 0.00106
O12 0.26898 -0.06463 -0.30373
O13 0.01897 0.00126 -0.00781
O14 0.00087 0.00060 0.00105
O15 0.00080 0.00014 0.00152
O16 -0.00088 0.00243 -0.00539
O17 -0.00073 -0.00106 0.00043
O18 0.00124 0.00229 0.00091
O19 0.00019 0.00003 0.00012
O20 0.00127 0.00121 -0.00074
O21 0.00118 -0.00046 -0.00049
O22 0.00092 -0.00014 -0.00080
O23 0.00013 -0.00025 0.00098
O24 -0.00101 0.00065 -0.00098
O25 -0.00057 0.00166 -0.00128
O26 -0.00081 0.00022 0.00143
O27 -0.00081 0.00025 0.00044
O28 -0.00074 0.00085 0.00010
O29 0.00014 0.00191 0.00081
O30 -0.00142 -0.00015 0.00019
O31 0.00054 0.00032 0.00012
O32 -0.00140 -0.00005 -0.00054
O33 -0.00024 -0.00007 0.00042
O34 -0.00098 -0.00188 0.00228
O35 -0.00077 -0.00072 0.00164
O36 -0.00086 0.00139 -0.00072

O12 moved by 0.00077 0.01498 0.00000; energy -94700.693255
Tl1 -0.00004 0.00245 -0.00024
Tl2 0.00035 -0.00206 0.00062
Tl3 -0.00006 -0.00182 0.00021
Tl4 -0.00007 -0.00090 -0.00039
K1 0.00029 0.00103 -0.00026
K2 -0.00054 0.00097 -0.00058
K3 -0.00001 0.00297 0.00070
K4 -0.00049 -0.00006 -0.00111
Rb1 0.00063 0.00340 0.00029
Rb2 -0.00291 -0.00232 0.00013
Rb3 -0.00054 -0.00388 0.00076
Rb4 0.00016 -0.00063 -0.00050
P1 0.01159 -0.01038 -0.01740
P2 -0.00001 0.00109 -0.00239
P3 -0.00002 -0.00020 -0.00150
P4 -0.04317 0.10431 0.07986
P5 0.00884 0.00446 0.00643
P6 -0.00211 -0.00235 -0.00076
P7 0.00034 -0.00182 -0.00114
P8 0.00370 -0.00518 0.00274
P9 0.00111 -0.00429 0.00052
P10 -0.00178 0.00229 0.00588
P11 0.00066 0.00452 -0.00062
P12 0.00175 -0.00619 0.00021
O1 -0.00547 0.00307 -0.00036
O2 0.00016 -0.00009 0.00135
O3 -0.00005 -0.00032 0.00035
O4 -0.01901 0.03156 0.05561
O5 -0.00158 -0.00341 0.00028
O6 0.00059 -0.00128 0.00137
O7 -0.00100 -0.00247 0.00250
O8 0.00446 -0.02091 -0.00159
O9 -0.00180 -0.00167 0.00678
O10 -0.00102 -0.00135 -0.00018
O11 -0.00018 -0.00002 0.00055
O12 0.05293 -0.11007 -0.10302
O13 -0.00266 -0.00929 -0.02532
O14 0.00053 0.00207 0.00127
O15 -0.00005 0.00087 -0.00142
O16 -0.00204 0.00062 -0.00351
O17 -0.00007 0.00128 -0.00061
O18 0.00104 0.00274 0.00062
O19 0.00025 0.00075 -0.00022
O20 -0.00117 0.00397 -0.00197
O21 -0.00110 0.00065 -0.00189
O22 0.00052 0.00134 0.00000
O23 -0.00006 0.00078 0.00030
O24 -0.00060 0.00118 -0.00053
O25 -0.00149 0.00242 -0.00194
O26 -0.00010 -0.00273 -0.00107
O27 0.00035 -0.00080 0.00125
O28 -0.00037 0.00403 0.00115
O29 0.00014 0.00631 0.00399
O30 0.00029 -0.00010 -0.00130
O31 0.00037 0.00049 -0.00044
O32 -0.00029 0.00160 0.00013
O33 -0.00011 0.00143 -0.00001
O34 0.00305 0.00143 -0.00427
O35 -0.00051 -0.00171 0.00100
O36 -0.00161 0.00221 -0.00035

O12 moved by -0.00077 -0.01498 0.00000; energy -94700.693271
Tl1 0.00027 -0.00241 0.00082
Tl2 -0.00035 0.00196 -0.00010
Tl3 0.00063 0.00226 -0.00100
Tl4 -0.00036 0.00086 0.00032
K1 0.00000 -0.00084 -0.00028
K2 0.00025 -0.00105 0.00039
K3 0.00006 -0.00324 -0.00049
K4 0.00075 0.00017 0.00068
Rb1 -0.00067 -0.00356 0.00010
Rb2 0.00302 0.00246 0.00017
Rb3 0.00070 0.00397 -0.00050
Rb4 -0.00035 0.00039 0.00041
P1 -0.01187 0.01183 0.01879
P2 0.00165 -0.00032 0.00182
P3 0.00036 0.00199 0.00066
P4 0.03994 -0.10104 -0.07762
P5 -0.00989 -0.00406 -0.00407
P6 0.00215 0.00348 0.00039
P7 -0.00056 0.00170 -0.00135
P8 -0.00511 0.00519 -0.00248
P9 -0.00291 0.00300 0.00115
P10 0.00169 -0.00301 -0.00401
P11 -0.00080 -0.00446 -0.00067
P12 -0.00254 0.00465 -0.00136
O1 0.00538 -0.00307 0.00020
O2 0.00055 -0.00112 0.00008
O3 -0.00053 -0.00136 -0.00004
O4 0.01980 -0.03310 -0.05705
O5 0.00121 0.00360 -0.00033
O6 -0.00128 0.00058 -0.00114
O7 0.00155 0.00242 -0.00279
O8 -0.00399 0.02107 0.00248
O9 0.00219 0.00156 -0.00724
O10 0.00035 0.00152 -0.00082
O11 -0.00021 -0.00025 -0.00029
O12 -0.05105 0.10778 0.10032
O13 0.00355 0.00873 0.02435
O14 -0.00021 -0.00212 0.00003
O15 0.00074 0.00008 0.00156
O16 0.00282 -0.00122 0.00316
O17 0.00017 -0.00097 0.00046
O18 -0.00141 -0.00290 -0.00062
O19 -0.00005 -0.00065 -0.00020
O20 0.00158 -0.00383 0.00189
O21 0.00123 -0.00069 0.00134
O22 -0.00025 -0.00146 -0.00031
O23 -0.00012 -0.00120 0.00041
O24 0.00035 -0.00154 0.00017
O25 0.00286 -0.00155 0.00160
O26 -0.00028 0.00284 0.00153
O27 -0.00074 0.00122 -0.00046
O28 0.00051 -0.00317 -0.00127
O29 -0.00057 -0.00660 -0.00349
O30 -0.00055 0.00001 0.00064
O31 -0.00030 -0.00041 0.00033
O32 0.00069 -0.00078 0.00023
O33 0.00077 -0.00150 -0.00008
O34 -0.00252 -0.00111 0.00362
O35 0.00011 0.00146 -0.00056
O36 0.00162 -0.00222 0.00048

O12 moved by 0.00150 0.00105 0.01489; energy -94700.689799
Tl1 0.00262 -0.00298 -0.00183
Tl2 0.00052 -0.00029 0.00128
Tl3 0.00049 0.00148 -0.00185
Tl4 -0.00067 0.00019 -0.00342
K1 0.00175 0.00075 -0.00344
K2 -0.00053 -0.00023 -0.00425
K3 -0.00012 0.00088 0.00241
K4 -0.00059 -0.00096 -0.00188
Rb1 0.00201 0.00029 0.00578
Rb2 -0.00098 -0.00059 0.00438
Rb3 -0.00014 -0.00039 0.00309
Rb4 0.00013 -0.00020 -0.00227
P1 0.01015 -0.01210 -0.01713
P2 -0.00532 -0.00228 -0.00493
P3 -0.00031 -0.00057 -0.00684
P4 -0.23510 0.09143 0.50916
P5 -0.03478 0.01060 -0.00756
P6 -0.00375 0.00010 -0.00138
P7 -0.00036 0.00134 -0.00638
P8 -0.00150 0.00681 0.00912
P9 -0.00041 0.00015 0.00077
P10 0.00184 0.00117 -0.00329
P11 0.00061 0.00241 -0.00698
P12 0.00136 -0.00480 0.00736
O1 -0.00617 0.00468 -0.00232
O2 0.00060 0.00240 0.00375
O3 0.00101 -0.00100 0.00207
O4 -0.01817 0.03319 0.03485
O5 0.00569 0.00106 0.00165
O6 0.00334 0.00155 0.00447
O7 -0.00049 -0.00144 0.00466
O8 -0.01078 0.00242 -0.00480
O9 -0.00158 0.00163 0.00549
O10 -0.00032 0.00000 -0.00044
O11 -0.00050 -0.00072 0.00373
O12 0.27205 -0.11346 -0.58566
O13 0.00393 -0.01123 0.05016
O14 0.00067 0.00053 0.00237
O15 0.00144 -0.00056 0.00271
O16 0.00462 -0.00809 -0.00529
O17 -0.00012 -0.00095 -0.00031
O18 0.00159 0.00364 0.00215
O19 0.00081 0.00058 0.00138
O20 0.00008 -0.00144 -0.00302
O21 0.00569 -0.00545 0.00584
O22 0.00076 0.00063 -0.00053
O23 0.00008 -0.00135 0.00326
O24 0.00069 -0.00043 -0.00580
O25 0.00066 -0.00036 -0.00158
O26 -0.00093 -0.00005 0.00265
O27 0.00167 -0.00067 0.00315
O28 -0.00005 0.00111 -0.00117
O29 0.00053 0.00590 0.00334
O30 -0.00030 -0.00083 0.00067
O31 -0.00005 -0.00050 0.00258
O32 -0.00037 0.00100 -0.00193
O33 -0.00015 0.00025 0.00096
O34 -0.00269 -0.00280 0.00133
O35 -0.00051 -0.00169 0.00421
O36 0.00039 0.00025 -0.00449

O12 moved by -0.00150 -0.00105 -0.01489; energy -94700.689614
Tl1 -0.00239 0.00302 0.00238
Tl2 -0.00052 0.00019 -0.00075
Tl3 0.00008 -0.00108 0.00105
Tl4 0.00025 -0.00024 0.00337
K1 -0.00148 -0.00056 0.00292
K2 0.00024 0.00016 0.00408
K3 0.00027 -0.00131 -0.00207
K4 0.00084 0.00108 0.00145
Rb1 -0.00202 -0.00045 -0.00539
Rb2 0.00112 0.00073 -0.00407
Rb3 0.00029 0.00045 -0.00283
Rb4 -0.00032 -0.00004 0.00219
P1 -0.01044 0.01355 0.01862
P2 0.00694 0.00305 0.00441
P3 0.00065 0.00234 0.00602
P4 0.26192 -0.10007 -0.54863
P5 0.03449 -0.01036 0.00992
P6 0.00377 0.00102 0.00106
P7 0.00015 -0.00146 0.00392
P8 -0.00003 -0.00680 -0.00894
P9 -0.00140 -0.00145 0.00087
P10 -0.00193 -0.00187 0.00520
P11 -0.00075 -0.00235 0.00571
P12 -0.00215 0.00327 -0.00856
O1 0.00611 -0.00469 0.00218
O2 0.00011 -0.00361 -0.00233
O3 -0.00160 -0.00067 -0.00177
O4 0.01919 -0.03489 -0.03564
O5 -0.00616 -0.00091 -0.00169
O6 -0.00401 -0.00223 -0.00421
O7 0.00104 0.00139 -0.00497
O8 0.01115 -0.00232 0.00602
O9 0.00196 -0.00178 -0.00589
O10 -0.00035 0.00017 -0.00059
O11 0.00012 0.00046 -0.00349
O12 -0.30110 0.12286 0.62531
O13 -0.00287 0.01141 -0.05311
O14 -0.00035 -0.00058 -0.00108
O15 -0.00077 0.00152 -0.00260
O16 -0.00387 0.00756 0.00511
O17 0.00024 0.00127 0.00018
O18 -0.00195 -0.00378 -0.00217
O19 -0.00062 -0.00047 -0.00181
O20 0.00037 0.00151 0.00302
O21 -0.00571 0.00551 -0.00648
O22 -0.00048 -0.00075 0.00020
O23 -0.00026 0.00093 -0.00257
O24 -0.00094 0.00008 0.00545
O25 0.00074 0.00123 0.00128
O26 0.00055 0.00015 -0.00221
O27 -0.00206 0.00109 -0.00237
O28 0.00019 -0.00024 0.00108
O29 -0.00097 -0.00619 -0.00285
O30 0.00004 0.00074 -0.00135
O31 0.00012 0.00058 -0.00270
O32 0.00078 -0.00018 0.00231
O33 0.00082 -0.00033 -0.00104
O34 0.00325 0.00312 -0.00205
O35 0.00010 0.00143 -0.00377
O36 -0.00039 -0.00025 0.00464

O13 moved by 0.01500 -0.00001 0.00000; energy -94700.690554
Tl1 0.00124 -0.00188 -0.00070
Tl2 -0.00060 0.00095 -0.00013
Tl3 0.00392 0.00233 0.00079
Tl4 -0.00215 0.00253 -0.00325
K1 -0.00744 -0.00051 0.00437
K2 0.00212 -0.00163 -0.00178
K3 0.00000 0.00095 -0.00269
K4 0.00025 -0.00270 -0.00035
Rb1 -0.00327 -0.00088 0.00246
Rb2 -0.00228 -0.00467 -0.00209
Rb3 0.00088 0.00178 -0.00013
Rb4 -0.00047 0.00060 0.00018
P1 -0.00277 0.01374 0.01199
P2 0.00069 -0.00084 -0.00371
P3 0.00006 -0.00056 -0.00207
P4 0.09815 -0.01757 0.03381
P5 0.23748 -0.00843 0.06232
P6 0.00081 0.00127 -0.00190
P7 -0.00004 0.00101 -0.00308
P8 0.01167 0.03101 0.01197
P9 -0.00762 0.00243 0.00186
P10 0.00003 -0.00064 -0.00201
P11 -0.00177 -0.00100 -0.00345
P12 -0.00450 0.00587 -0.00032
O1 0.00277 -0.00380 -0.00008
O2 0.00033 0.00074 0.00200
O3 -0.00024 -0.00091 0.00106
O4 -0.00852 -0.02249 -0.00167
O5 0.04405 0.01358 0.01431
O6 -0.00033 0.00016 0.00146
O7 0.00107 0.00080 0.00148
O8 0.05758 -0.03149 0.04848
O9 -0.00037 -0.00504 -0.00554
O10 0.00008 0.00088 0.00156
O11 -0.00078 0.00029 0.00042
O12 -0.01862 -0.00225 0.00503
O13 -0.46307 0.10839 -0.17893
O14 0.00006 -0.00024 0.00133
O15 0.00080 -0.00006 0.00135
O16 0.03732 -0.03901 -0.01836
O17 0.00294 0.00082 -0.00090
O18 -0.00076 -0.00001 0.00144
O19 0.00138 0.00029 0.00065
O20 -0.00705 -0.00283 -0.00174
O21 0.01829 -0.01734 0.02475
O22 -0.00044 0.00013 0.00098
O23 -0.00066 -0.00108 0.00105
O24 0.00047 -0.00539 -0.00631
O25 0.00364 -0.00539 0.00113
O26 -0.00026 0.00109 0.00177
O27 0.00087 0.00003 0.00177
O28 0.00151 -0.00274 -0.00198
O29 -0.00176 -0.00515 -0.00195
O30 0.00006 -0.00036 0.00043
O31 -0.00030 -0.00021 0.00067
O32 0.00187 -0.00058 -0.00062
O33 0.00161 -0.00073 -0.00065
O34 -0.00050 -0.00037 0.00129
O35 0.00111 0.00008 0.00186
O36 0.00145 -0.00298 0.00031

O13 moved by -0.01500 0.00001 0.00000; energy -94700.690396
Tl1 -0.00103 0.00197 0.00126
Tl2 0.00060 -0.00107 0.00065
Tl3 -0.00341 -0.00197 -0.00160
Tl4 0.00177 -0.00264 0.00330
K1 0.00795 0.00067 -0.00493
K2 -0.00246 0.00159 0.00164
K3 0.00001 -0.00119 0.00282
K4 -0.00002 0.00287 -0.00007
Rb1 0.00325 0.00076 -0.00218
Rb2 0.00243 0.00478 0.00235
Rb3 -0.00075 -0.00175 0.00039
Rb4 0.00029 -0.00085 -0.00027
P1 0.00273 -0.01253 -0.01100
P2 0.00102 0.00164 0.00321
P3 0.00029 0.00235 0.00132
P4 -0.09834 0.01593 -0.03208
P5 -0.26557 0.01293 -0.07096
P6 -0.00077 -0.00017 0.00159
P7 -0.00017 -0.00116 0.00066
P8 -0.01350 -0.03170 -0.01208
P9 0.00592 -0.00384 -0.00022
P10 -0.00015 -0.00007 0.00396
P11 0.00164 0.00106 0.00228
P12 0.00382 -0.00750 -0.00086
O1 -0.00302 0.00385 -0.00007
O2 0.00038 -0.00199 -0.00062
O3 -0.00036 -0.00076 -0.00078
O4 0.00880 0.02251 0.00142
O5 -0.04625 -0.01443 -0.01499
O6 -0.00040 -0.00087 -0.00128
O7 -0.00052 -0.00085 -0.00186
O8 -0.05537 0.03083 -0.04666
O9 0.00067 0.00494 0.00525
O10 -0.00076 -0.00071 -0.00257
O11 0.00040 -0.00054 -0.00021
O12 0.01839 0.00206 -0.00589
O13 0.49296 -0.11179 0.18703
O14 0.00026 0.00019 -0.00006
O15 -0.00013 0.00103 -0.00127
O16 -0.03817 0.03994 0.01899
O17 -0.00286 -0.00046 0.00076
O18 0.00039 -0.00017 -0.00149
O19 -0.00121 -0.00018 -0.00110
O20 0.00767 0.00293 0.00173
O21 -0.01884 0.01815 -0.02663
O22 0.00071 -0.00025 -0.00131
O23 0.00049 0.00069 -0.00038
O24 -0.00072 0.00515 0.00614
O25 -0.00228 0.00641 -0.00147
O26 -0.00010 -0.00101 -0.00137
O27 -0.00129 0.00040 -0.00101
O28 -0.00140 0.00368 0.00192
O29 0.00136 0.00503 0.00257
O30 -0.00031 0.00027 -0.00111
O31 0.00037 0.00030 -0.00082
O32 -0.00149 0.00140 0.00100
O33 -0.00096 0.00068 0.00056
O34 0.00110 0.00072 -0.00201
O35 -0.00154 -0.00033 -0.00148
O36 -0.00151 0.00301 -0.00017

O13 moved by 0.00077 0.01498 0.00000; energy -94700.692312
Tl1 -0.00066 0.00182 0.00038
Tl2 0.00037 -0.00132 0.00066
Tl3 -0.00126 -0.00598 0.00137
Tl4 0.00116 -0.00190 0.00257
K1 -0.00014 0.00371 -0.00125
K2 -0.00073 0.00223 0.00015
K3 0.00032 -0.00058 0.00179
K4 -0.00045 -0.00172 -0.00149
Rb1 -0.00015 0.00116 0.00127
Rb2 -0.00072 0.00094 -0.00176
Rb3 -0.00072 -0.00305 0.00104
Rb4 0.00012 -0.00135 -0.00061
P1 0.01065 -0.01567 -0.02208
P2 0.00119 0.00216 0.00074
P3 0.00017 0.00137 0.00215
P4 -0.03095 0.11914 -0.08180
P5 0.01216 0.07458 -0.00840
P6 -0.00018 -0.00074 0.00089
P7 -0.00016 -0.00215 -0.00001
P8 0.00362 -0.01445 -0.00596
P9 0.00285 -0.00716 -0.00027
P10 -0.00035 -0.00053 0.00297
P11 0.00056 0.00256 -0.00121
P12 0.00236 -0.00876 0.00149
O1 -0.00565 0.00451 -0.00093
O2 0.00046 -0.00188 -0.00056
O3 -0.00065 -0.00051 -0.00085
O4 -0.01561 0.05572 -0.01183
O5 0.02776 -0.00839 0.01147
O6 -0.00055 -0.00104 -0.00052
O7 -0.00033 -0.00143 -0.00065
O8 -0.00988 -0.00639 -0.00812
O9 -0.00262 0.00460 0.00669
O10 -0.00041 -0.00082 -0.00111
O11 0.00031 -0.00024 -0.00119
O12 -0.00256 -0.00918 -0.01026
O13 0.08297 -0.23666 0.13840
O14 0.00012 0.00083 0.00049
O15 -0.00015 0.00121 -0.00101
O16 -0.03115 0.00965 0.00966
O17 -0.00013 0.00219 -0.00010
O18 0.00006 -0.00001 -0.00108
O19 -0.00060 0.00033 -0.00126
O20 -0.00324 0.00953 0.00466
O21 -0.03121 0.00521 -0.02984
O22 0.00040 0.00036 -0.00061
O23 -0.00011 0.00169 -0.00055
O24 -0.00220 0.00208 0.00408
O25 -0.00253 0.00417 -0.00155
O26 -0.00018 -0.00069 -0.00018
O27 -0.00022 -0.00040 0.00045
O28 -0.00081 0.00541 0.00207
O29 0.00111 0.00776 0.00455
O30 -0.00013 0.00032 -0.00079
O31 0.00041 0.00083 -0.00030
O32 -0.00043 0.00230 -0.00023
O33 -0.00012 0.00240 -0.00008
O34 0.00081 0.00056 -0.00161
O35 -0.00040 -0.00085 0.00126
O36 -0.00158 0.00249 -0.00126

O13 moved by -0.00077 -0.01498 0.00000; energy -94700.692299
Tl1 0.00092 -0.00180 0.00013
Tl2 -0.00037 0.00123 -0.00015
Tl3 0.00186 0.00643 -0.00214
Tl4 -0.00159 0.00187 -0.00262
K1 0.00037 -0.00353 0.00077
K2 0.00045 -0.00232 -0.00034
K3 -0.00033 0.00037 -0.00173
K4 0.00070 0.00181 0.00107
Rb1 0.00014 -0.00134 -0.00090
Rb2 0.00081 -0.00087 0.00204
Rb3 0.00088 0.00315 -0.00080
Rb4 -0.00032 0.00111 0.00054
P1 -0.01103 0.01729 0.02394
P2 0.00048 -0.00138 -0.00130
P3 0.00017 0.00041 -0.00296
P4 0.03332 -0.12051 0.08680
P5 -0.01091 -0.07400 0.01131
P6 0.00023 0.00187 -0.00126
P7 -0.00005 0.00202 -0.00245
P8 -0.00493 0.01466 0.00623
P9 -0.00469 0.00589 0.00195
P10 0.00025 -0.00021 -0.00110
P11 -0.00071 -0.00252 -0.00006
P12 -0.00319 0.00730 -0.00270
O1 0.00562 -0.00456 0.00076
O2 0.00025 0.00066 0.00198
O3 0.00007 -0.00118 0.00115
O4 0.01665 -0.05906 0.01223
O5 -0.02832 0.00862 -0.01162
O6 -0.00017 0.00034 0.00074
O7 0.00089 0.00140 0.00033
O8 0.01091 0.00655 0.00890
O9 0.00303 -0.00482 -0.00723
O10 -0.00026 0.00100 0.00012
O11 -0.00070 -0.00003 0.00142
O12 0.00232 0.00891 0.01037
O13 -0.08775 0.24034 -0.14703
O14 0.00020 -0.00089 0.00081
O15 0.00083 -0.00025 0.00113
O16 0.03165 -0.01051 -0.00982
O17 0.00025 -0.00187 -0.00006
O18 -0.00044 -0.00016 0.00107
O19 0.00081 -0.00023 0.00084
O20 0.00353 -0.00924 -0.00457
O21 0.03100 -0.00531 0.02874
O22 -0.00014 -0.00048 0.00031
O23 -0.00007 -0.00210 0.00124
O24 0.00192 -0.00247 -0.00444
O25 0.00392 -0.00333 0.00123
O26 -0.00019 0.00081 0.00063
O27 -0.00017 0.00084 0.00034
O28 0.00096 -0.00458 -0.00218
O29 -0.00157 -0.00810 -0.00410
O30 -0.00012 -0.00041 0.00013
O31 -0.00034 -0.00075 0.00018
O32 0.00085 -0.00149 0.00060
O33 0.00079 -0.00248 -0.00003
O34 -0.00025 -0.00022 0.00093
O35 0.00001 0.00060 -0.00082
O36 0.00160 -0.00253 0.00143

O13 moved by 0.00150 0.00105 0.01489; energy -94700.691382
Tl1 0.00228 -0.00396 -0.00447
Tl2 -0.00014 0.00059 -0.00097
Tl3 0.00317 0.00630 0.00115
Tl4 -0.00261 0.00344 -0.00480
K1 -0.00118 -0.00089 0.00276
K2 0.00045 -0.00258 -0.00543
K3 -0.00141 0.00232 -0.00382
K4 -0.00005 -0.00176 0.00014
Rb1 0.00035 0.00064 0.00213
Rb2 -0.00198 -0.00411 -0.00036
Rb3 0.00056 0.00168 0.00041
Rb4 -0.00011 0.00032 -0.00073
P1 -0.00367 0.00540 0.02475
P2 -0.00078 -0.00210 -0.00633
P3 -0.00019 0.00019 -0.00646
P4 0.05840 -0.07266 0.18455
P5 0.06505 -0.00649 0.09913
P6 -0.00023 0.00152 -0.00380
P7 -0.00055 0.00142 -0.00525
P8 0.00216 0.00382 0.00756
P9 -0.00226 0.00250 0.00488
P10 0.00062 -0.00028 -0.00474
P11 -0.00112 -0.00144 -0.00583
P12 -0.00248 0.00387 0.00240
O1 0.00101 -0.00190 -0.00340
O2 0.00025 0.00201 0.00400
O3 0.00077 -0.00151 0.00267
O4 0.00205 -0.02191 -0.01587
O5 0.02945 0.00932 -0.00920
O6 0.00077 0.00073 0.00310
O7 0.00088 0.00080 0.00323
O8 0.03139 -0.01730 0.00992
O9 -0.00224 0.00923 -0.00514
O10 -0.00049 0.00101 0.00234
O11 -0.00097 -0.00127 0.00316
O12 0.00539 -0.02665 0.05365
O13 -0.22274 0.15012 -0.34922
O14 0.00020 -0.00005 0.00222
O15 0.00147 -0.00060 0.00280
O16 -0.00882 0.00069 -0.01541
O17 -0.00002 -0.00067 -0.00232
O18 -0.00029 0.00078 0.00277
O19 0.00157 -0.00027 0.00210
O20 -0.00317 0.00260 -0.00256
O21 0.04693 -0.02971 0.03300
O22 -0.00047 0.00024 0.00165
O23 -0.00040 -0.00193 0.00220
O24 0.00044 -0.00088 -0.00280
O25 0.00055 -0.00034 -0.00299
O26 -0.00058 0.00155 0.00314
O27 0.00117 -0.00002 0.00302
O28 0.00068 -0.00245 -0.00276
O29 -0.00059 -0.00375 -0.00461
O30 -0.00002 -0.00038 0.00122
O31 -0.00010 -0.00020 0.00177
O32 0.00079 -0.00049 -0.00119
O33 0.00057 -0.00064 -0.00169
O34 -0.00149 -0.00120 0.00265
O35 0.00032 -0.00006 0.00270
O36 0.00154 -0.00269 -0.00101

O13 moved by -0.00150 -0.00105 -0.01489; energy -94700.691457
Tl1 -0.00198 0.00390 0.00495
Tl2 0.00014 -0.00068 0.00150
Tl3 -0.00260 -0.00587 -0.00197
Tl4 0.00220 -0.00350 0.00476
K1 0.00147 0.00107 -0.00326
K2 -0.00074 0.00251 0.00528
K3 0.00138 -0.00249 0.00386
K4 0.00030 0.00186 -0.00057
Rb1 -0.00035 -0.00081 -0.00174
Rb2 0.00205 0.00413 0.00066
Rb3 -0.00040 -0.00158 -0.00014
Rb4 -0.00008 -0.00055 0.00064
P1 0.00345 -0.00387 -0.02327
P2 0.00242 0.00285 0.00574
P3 0.00053 0.00158 0.00562
P4 -0.05260 0.06290 -0.17442
P5 -0.07001 0.00773 -0.09716
P6 0.00026 -0.00039 0.00345
P7 0.00033 -0.00152 0.00276
P8 -0.00356 -0.00346 -0.00723
P9 0.00040 -0.00376 -0.00323
P10 -0.00070 -0.00044 0.00657
P11 0.00097 0.00149 0.00452
P12 0.00169 -0.00533 -0.00355
O1 -0.00112 0.00187 0.00324
O2 0.00047 -0.00320 -0.00257
O3 -0.00136 -0.00017 -0.00236
O4 -0.00154 0.02095 0.01528
O5 -0.02985 -0.00921 0.00954
O6 -0.00147 -0.00141 -0.00286
O7 -0.00032 -0.00084 -0.00354
O8 -0.02966 0.01696 -0.00912
O9 0.00264 -0.00944 0.00471
O10 -0.00018 -0.00081 -0.00333
O11 0.00058 0.00102 -0.00291
O12 -0.00564 0.02519 -0.05126
O13 0.22039 -0.14005 0.33574
O14 0.00012 -0.00001 -0.00091
O15 -0.00078 0.00154 -0.00266
O16 0.01003 -0.00160 0.01489
O17 0.00015 0.00098 0.00218
O18 -0.00008 -0.00094 -0.00278
O19 -0.00137 0.00038 -0.00252
O20 0.00356 -0.00256 0.00248
O21 -0.04799 0.03070 -0.03453
O22 0.00073 -0.00036 -0.00196
O23 0.00023 0.00150 -0.00149
O24 -0.00068 0.00046 0.00237
O25 0.00087 0.00116 0.00270
O26 0.00021 -0.00143 -0.00268
O27 -0.00155 0.00044 -0.00221
O28 -0.00053 0.00327 0.00264
O29 0.00015 0.00346 0.00512
O30 -0.00024 0.00028 -0.00188
O31 0.00016 0.00027 -0.00187
O32 -0.00037 0.00129 0.00155
O33 0.00011 0.00056 0.00161
O34 0.00204 0.00151 -0.00331
O35 -0.00071 -0.00019 -0.00224
O36 -0.00154 0.00265 0.00114

O14 moved by 0.01500 -0.00001 0.00000; energy -94700.692538
Tl1 0.00058 -0.00205 -0.00094
Tl2 -0.00661 0.00069 0.00107
Tl3 0.00097 -0.00060 -0.00050
Tl4 -0.00168 -0.00131 0.00185
K1 -0.00011 0.00025 -0.00026
K2 0.00018 0.00020 -0.00029
K3 0.00063 -0.00209 0.00101
K4 0.00004 0.00047 0.00047
Rb1 -0.00037 -0.00007 -0.00021
Rb2 -0.00016 0.00074 0.00077
Rb3 0.00106 -0.00043 0.00040
Rb4 -0.00316 -0.00166 -0.00169
P1 0.00035 0.00098 0.00082
P2 -0.00055 0.00348 -0.00004
P3 -0.00391 0.00894 -0.00241
P4 -0.00015 0.00031 -0.00091
P5 -0.00026 0.00037 0.00125
P6 0.08920 0.05929 0.00853
P7 0.10247 -0.03728 -0.06957
P8 -0.00030 0.00024 0.00014
P9 -0.00122 -0.00064 0.00183
P10 -0.00741 0.01219 -0.01739
P11 -0.00217 0.00276 0.00094
P12 -0.00105 -0.00080 0.00077
O1 -0.00024 0.00012 -0.00059
O2 0.00111 -0.00345 -0.00058
O3 -0.00637 -0.01800 0.00483
O4 0.00017 -0.00030 -0.00004
O5 -0.00029 -0.00010 -0.00005
O6 -0.00033 -0.00093 -0.00017
O7 0.00034 -0.00054 -0.00047
O8 0.00007 -0.00008 0.00032
O9 0.00013 -0.00011 -0.00012
O10 0.00070 -0.00061 -0.00082
O11 0.00017 -0.00181 0.00200
O12 -0.00077 0.00016 0.00056
O13 0.00034 -0.00023 -0.00050
O14 -0.20307 0.00366 0.08233
O15 0.03520 -0.03175 -0.00877
O16 0.00033 -0.00055 -0.00022
O17 0.00006 0.00022 -0.00045
O18 0.01628 0.04067 0.01413
O19 0.00609 -0.00648 0.00282
O20 -0.00014 -0.00016 -0.00022
O21 -0.00023 0.00006 -0.00030
O22 -0.00744 -0.02238 -0.01983
O23 -0.00933 -0.00497 -0.01084
O24 0.00031 -0.00067 -0.00021
O25 0.00058 0.00046 -0.00034
O26 0.00052 -0.00411 -0.00002
O27 0.00125 -0.00087 0.00090
O28 0.00030 0.00019 -0.00069
O29 -0.00054 -0.00020 -0.00005
O30 0.00580 -0.00029 0.00280
O31 -0.01107 0.01212 0.00693
O32 0.00057 0.00059 -0.00020
O33 0.00077 0.00004 -0.00053
O34 0.00149 -0.00254 0.00400
O35 0.00021 -0.00119 -0.00052
O36 0.00067 0.00003 -0.00076

O14 moved by -0.01500 0.00001 0.00000; energy -94700.692537
Tl1 -0.00033 0.00206 0.00146
Tl2 0.00661 -0.00075 -0.00052
Tl3 -0.00039 0.00101 -0.00028
Tl4 0.00123 0.00126 -0.00190
K1 0.00039 -0.00008 -0.00023
K2 -0.00048 -0.00028 0.00012
K3 -0.00064 0.00189 -0.00093
K4 0.00021 -0.00034 -0.00090
Rb1 0.00036 -0.00009 0.00057
Rb2 0.00027 -0.00068 -0.00049
Rb3 -0.00092 0.00052 -0.00015
Rb4 0.00298 0.00142 0.00158
P1 -0.00059 0.00053 0.00062
P2 0.00223 -0.00275 -0.00051
P3 0.00453 -0.00708 0.00166
P4 -0.00116 0.00044 -0.00026
P5 -0.00049 -0.00008 0.00117
P6 -0.08726 -0.05748 -0.00879
P7 -0.10197 0.03952 0.06972
P8 -0.00119 -0.00028 0.00005
P9 -0.00059 -0.00066 -0.00017
P10 0.00731 -0.01302 0.01952
P11 0.00205 -0.00278 -0.00222
P12 0.00027 -0.00070 -0.00193
O1 0.00012 -0.00013 0.00044
O2 -0.00043 0.00225 0.00200
O3 0.00553 0.01651 -0.00451
O4 0.00044 -0.00058 -0.00025
O5 -0.00011 0.00028 -0.00002
O6 -0.00038 0.00025 0.00038
O7 0.00022 0.00052 0.00014
O8 0.00052 0.00018 0.00028
O9 0.00023 -0.00003 -0.00027
O10 -0.00137 0.00081 -0.00017
O11 -0.00060 0.00155 -0.00179
O12 0.00066 -0.00065 -0.00056
O13 0.00054 -0.00016 -0.00060
O14 0.20269 -0.00708 -0.08401
O15 -0.03595 0.03379 0.00931
O16 0.00046 0.00002 -0.00004
O17 0.00005 0.00011 0.00031
O18 -0.01721 -0.04178 -0.01446
O19 -0.00580 0.00642 -0.00318
O20 0.00058 0.00026 0.00019
O21 0.00030 -0.00005 -0.00030
O22 0.00758 0.02222 0.01928
O23 0.00933 0.00442 0.01165
O24 -0.00055 0.00031 -0.00014
O25 0.00081 0.00042 0.00003
O26 -0.00088 0.00431 0.00046
O27 -0.00166 0.00132 -0.00012
O28 -0.00016 0.00066 0.00058
O29 0.00010 -0.00005 0.00057
O30 -0.00609 0.00019 -0.00351
O31 0.01116 -0.01180 -0.00701
O32 -0.00017 0.00022 0.00057
O33 -0.00009 -0.00011 0.00043
O34 -0.00093 0.00290 -0.00475
O35 -0.00061 0.00096 0.00096
O36 -0.00067 -0.00006 0.00090

O14 moved by 0.00077 0.01498 0.00000; energy -94700.690219
Tl1 -0.00146 -0.00769 -0.00052
Tl2 0.00135 0.00701 0.00002
Tl3 -0.00083 0.00324 -0.00088
Tl4 -0.00058 0.00296 0.00592
K1 0.00034 -0.00140 -0.00026
K2 -0.00106 -0.00698 -0.00079
K3 -0.00188 -0.00253 0.00590
K4 0.00116 -0.00008 -0.00377
Rb1 0.00013 -0.00124 0.00077
Rb2 0.00095 -0.00217 -0.00232
Rb3 -0.00078 0.00349 -0.00148
Rb4 -0.00338 0.00230 -0.00324
P1 -0.00088 0.00158 -0.00417
P2 0.00131 -0.01252 0.00213
P3 0.03668 -0.00304 0.01107
P4 -0.00128 -0.00175 -0.00112
P5 -0.00035 -0.00302 0.00021
P6 0.04619 0.22596 0.05851
P7 -0.01293 0.12216 0.05328
P8 -0.00135 -0.00096 -0.00392
P9 -0.00122 0.00144 -0.00133
P10 0.01149 -0.01433 0.01886
P11 0.00432 -0.01216 -0.00057
P12 -0.00009 0.00164 -0.00317
O1 0.00111 -0.00104 0.00195
O2 -0.00399 0.00691 0.00276
O3 -0.02246 0.05243 -0.01866
O4 0.00025 0.00076 0.00161
O5 0.00010 0.00183 0.00056
O6 -0.00011 0.00535 -0.00097
O7 0.00089 0.00498 -0.00176
O8 0.00049 0.00113 0.00063
O9 0.00084 0.00012 0.00300
O10 0.00037 0.00329 -0.00102
O11 -0.00538 0.00341 -0.00660
O12 -0.00071 0.00189 0.00050
O13 0.00022 0.00067 -0.00060
O14 0.00013 -0.50846 -0.20657
O15 -0.03645 0.01182 0.00189
O16 0.00035 0.00157 0.00126
O17 0.00026 -0.00074 0.00068
O18 0.03063 0.02902 0.00960
O19 -0.00729 -0.00389 -0.00314
O20 0.00081 0.00033 0.00195
O21 -0.00038 0.00138 -0.00065
O22 -0.00536 0.03166 0.03062
O23 -0.00695 -0.02001 0.00875
O24 -0.00038 0.00004 0.00168
O25 0.00171 -0.00042 0.00150
O26 -0.00271 0.00798 0.00040
O27 -0.00323 0.00503 -0.00272
O28 -0.00013 -0.00085 0.00067
O29 0.00014 -0.00092 0.00217
O30 -0.00436 -0.00074 -0.00482
O31 -0.00833 0.06206 0.05049
O32 0.00017 -0.00048 0.00113
O33 0.00032 -0.00271 0.00119
O34 -0.00426 0.00231 -0.00778
O35 -0.00206 0.00456 0.00004
O36 -0.00006 -0.00217 0.00110

O14 moved by -0.00077 -0.01498 0.00000; energy -94700.690087
Tl1 0.00175 0.00782 0.00107
Tl2 -0.00136 -0.00720 0.00049
Tl3 0.00144 -0.00291 0.00013
Tl4 0.00015 -0.00310 -0.00606
K1 -0.00007 0.00159 -0.00024
K2 0.00078 0.00697 0.00060
K3 0.00190 0.00250 -0.00592
K4 -0.00092 0.00024 0.00339
Rb1 -0.00015 0.00110 -0.00042
Rb2 -0.00086 0.00227 0.00264
Rb3 0.00094 -0.00346 0.00175
Rb4 0.00320 -0.00253 0.00318
P1 0.00066 -0.00005 0.00566
P2 0.00032 0.01346 -0.00269
P3 -0.03709 0.00477 -0.01211
P4 -0.00002 0.00254 -0.00004
P5 -0.00040 0.00335 0.00222
P6 -0.05272 -0.25219 -0.06927
P7 0.00877 -0.11809 -0.04898
P8 -0.00013 0.00092 0.00417
P9 -0.00059 -0.00278 0.00305
P10 -0.01170 0.01382 -0.01728
P11 -0.00451 0.01234 -0.00068
P12 -0.00070 -0.00317 0.00204
O1 -0.00124 0.00103 -0.00212
O2 0.00480 -0.00823 -0.00138
O3 0.02252 -0.05644 0.01989
O4 0.00037 -0.00167 -0.00192
O5 -0.00050 -0.00167 -0.00064
O6 -0.00060 -0.00611 0.00118
O7 -0.00035 -0.00506 0.00145
O8 0.00010 -0.00105 -0.00004
O9 -0.00048 -0.00028 -0.00341
O10 -0.00102 -0.00315 0.00001
O11 0.00511 -0.00371 0.00698
O12 0.00060 -0.00241 -0.00051
O13 0.00065 -0.00107 -0.00049
O14 0.01085 0.53427 0.21203
O15 0.03724 -0.01134 -0.00156
O16 0.00043 -0.00212 -0.00153
O17 -0.00016 0.00109 -0.00084
O18 -0.03221 -0.02987 -0.00995
O19 0.00758 0.00416 0.00274
O20 -0.00038 -0.00023 -0.00201
O21 0.00045 -0.00138 0.00006
O22 0.00597 -0.03292 -0.03245
O23 0.00712 0.01938 -0.00893
O24 0.00013 -0.00039 -0.00205
O25 -0.00033 0.00132 -0.00185
O26 0.00235 -0.00798 0.00003
O27 0.00289 -0.00466 0.00354
O28 0.00028 0.00172 -0.00080
O29 -0.00059 0.00066 -0.00168
O30 0.00417 0.00065 0.00422
O31 0.00845 -0.06003 -0.04920
O32 0.00024 0.00130 -0.00078
O33 0.00037 0.00268 -0.00131
O34 0.00481 -0.00201 0.00714
O35 0.00167 -0.00487 0.00040
O36 0.00006 0.00217 -0.00097

O14 moved by 0.00150 0.00105 0.01489; energy -94700.691540
Tl1 -0.00122 -0.00484 0.00052
Tl2 0.00375 0.00251 0.00100
Tl3 -0.00207 0.00418 -0.00448
Tl4 0.00210 0.00483 0.00478
K1 0.00019 -0.00026 -0.00082
K2 -0.00062 -0.00329 -0.00031
K3 0.00003 0.00153 0.00337
K4 0.00153 -0.00203 -0.00410
Rb1 -0.00006 -0.00019 -0.00047
Rb2 0.00096 -0.00209 -0.00267
Rb3 -0.00166 0.00160 -0.00514
Rb4 -0.00283 -0.00006 -0.00066
P1 -0.00195 -0.00059 -0.00458
P2 0.00150 -0.00417 0.00411
P3 0.00495 0.00109 0.00683
P4 -0.00138 -0.00061 -0.00390
P5 -0.00071 -0.00088 -0.00205
P6 0.01174 0.06044 0.09607
P7 -0.04721 0.07851 0.17236
P8 -0.00115 -0.00038 -0.00542
P9 -0.00108 0.00005 -0.00482
P10 0.00245 -0.00498 0.02243
P11 0.00215 -0.00507 0.00284
P12 0.00047 -0.00064 -0.00688
O1 0.00147 -0.00074 0.00303
O2 -0.00003 0.00075 -0.00200
O3 -0.00259 -0.00999 -0.01418
O4 0.00026 0.00103 0.00240
O5 0.00000 0.00107 0.00120
O6 -0.00045 0.00162 -0.00203
O7 0.00050 0.00148 -0.00241
O8 0.00060 0.00071 0.00146
O9 0.00082 0.00018 0.00231
O10 0.00048 0.00121 -0.00204
O11 -0.00100 0.00084 -0.00253
O12 -0.00057 0.00058 0.00182
O13 0.00110 -0.00034 0.00097
O14 0.06690 -0.25153 -0.32992
O15 -0.01545 0.00796 -0.01544
O16 0.00033 0.00118 0.00197
O17 0.00108 -0.00043 0.00194
O18 0.02005 0.02480 -0.01114
O19 0.00010 -0.00314 -0.00335
O20 0.00049 0.00035 0.00322
O21 -0.00044 -0.00023 0.00076
O22 -0.00828 0.05314 0.02954
O23 -0.02741 0.01086 0.05364
O24 -0.00098 0.00040 0.00257
O25 0.00191 -0.00055 0.00266
O26 -0.00158 0.00184 -0.00335
O27 -0.00201 0.00239 -0.00239
O28 -0.00041 0.00134 0.00288
O29 0.00104 0.00065 0.00313
O30 -0.00237 -0.00064 -0.00536
O31 -0.00638 0.03355 0.01060
O32 0.00002 0.00009 0.00253
O33 -0.00070 -0.00221 0.00271
O34 0.00654 -0.00490 -0.00532
O35 -0.00141 0.00290 -0.00129
O36 -0.00148 -0.00088 0.00340

O14 moved by -0.00150 -0.00105 -0.01489; energy -94700.691574
Tl1 0.00148 0.00482 -0.00001
Tl2 -0.00377 -0.00258 -0.00051
Tl3 0.00260 -0.00370 0.00366
Tl4 -0.00249 -0.00479 -0.00476
K1 0.00009 0.00043 0.00034
K2 0.00032 0.00317 0.00015
K3 -0.00004 -0.00170 -0.00329
K4 -0.00127 0.00212 0.00365
Rb1 0.00005 0.00003 0.00081
Rb2 -0.00086 0.00216 0.00294
Rb3 0.00182 -0.00152 0.00541
Rb4 0.00261 -0.00017 0.00059
P1 0.00169 0.00206 0.00599
P2 0.00017 0.00486 -0.00465
P3 -0.00422 0.00062 -0.00753
P4 0.00007 0.00135 0.00270
P5 -0.00004 0.00117 0.00446
P6 -0.01213 -0.06296 -0.09666
P7 0.03985 -0.06896 -0.16486
P8 -0.00032 0.00035 0.00555
P9 -0.00073 -0.00133 0.00644
P10 -0.00250 0.00425 -0.02055
P11 -0.00226 0.00506 -0.00406
P12 -0.00124 -0.00087 0.00567
O1 -0.00158 0.00073 -0.00317
O2 0.00070 -0.00190 0.00344
O3 0.00181 0.00879 0.01426
O4 0.00035 -0.00189 -0.00268
O5 -0.00039 -0.00088 -0.00127
O6 -0.00027 -0.00228 0.00225
O7 0.00005 -0.00150 0.00206
O8 -0.00001 -0.00061 -0.00085
O9 -0.00046 -0.00031 -0.00270
O10 -0.00114 -0.00101 0.00105
O11 0.00055 -0.00106 0.00267
O12 0.00045 -0.00107 -0.00180
O13 -0.00023 -0.00006 -0.00205
O14 -0.05820 0.24491 0.31991
O15 0.01606 -0.00710 0.01530
O16 0.00045 -0.00170 -0.00221
O17 -0.00096 0.00075 -0.00207
O18 -0.02043 -0.02488 0.01153
O19 0.00001 0.00324 0.00287
O20 -0.00006 -0.00026 -0.00322
O21 0.00050 0.00024 -0.00136
O22 0.00901 -0.05463 -0.03068
O23 0.02613 -0.01116 -0.05066
O24 0.00073 -0.00075 -0.00287
O25 -0.00051 0.00142 -0.00295
O26 0.00119 -0.00171 0.00378
O27 0.00159 -0.00192 0.00315
O28 0.00055 -0.00048 -0.00297
O29 -0.00145 -0.00089 -0.00259
O30 0.00209 0.00053 0.00469
O31 0.00643 -0.03230 -0.01049
O32 0.00038 0.00072 -0.00214
O33 0.00136 0.00212 -0.00279
O34 -0.00602 0.00529 0.00461
O35 0.00099 -0.00312 0.00170
O36 0.00147 0.00085 -0.00323

O15 moved by 0.01500 -0.00001 0.00000; energy -94700.690559
Tl1 0.00116 0.00221 -0.00003
Tl2 -0.00332 -0.00710 -0.00192
Tl3 -0.00141 0.00262 -0.00332
Tl4 0.00311 0.00201 0.00118
K1 -0.00018 0.00071 -0.00014
K2 0.00003 -0.00281 -0.00055
K3 -0.00342 -0.00068 0.00265
K4 0.00219 -0.00149 -0.00190
Rb1 0.00022 0.00098 -0.00251
Rb2 -0.00043 0.00049 -0.00025
Rb3 0.00077 -0.00099 -0.00027
Rb4 -0.00457 -0.00076 0.00255
P1 -0.00198 -0.00068 -0.00175
P2 -0.00356 0.00580 0.00070
P3 -0.00635 0.00379 0.00088
P4 -0.00105 0.00024 -0.00310
P5 -0.00018 0.00120 -0.00075
P6 0.01293 0.03211 0.01177
P7 0.25786 -0.00793 0.06696
P8 0.00071 0.00068 -0.00227
P9 -0.00119 -0.00199 -0.00112
P10 0.09227 -0.01063 0.02453
P11 -0.00276 0.01192 0.01061
P12 -0.00045 -0.00203 -0.00432
O1 0.00097 -0.00018 0.00138
O2 0.00197 -0.00317 -0.00138
O3 0.00236 -0.00660 0.00137
O4 0.00031 0.00049 0.00123
O5 -0.00056 -0.00014 0.00074
O6 0.00138 -0.00070 -0.00095
O7 -0.00097 -0.00463 -0.00212
O8 0.00069 -0.00010 0.00110
O9 0.00139 0.00001 0.00092
O10 0.00083 -0.00262 -0.00074
O11 0.00099 -0.00071 -0.00051
O12 -0.00053 -0.00063 0.00121
O13 0.00091 -0.00072 0.00060
O14 0.03650 -0.03946 -0.01649
O15 -0.47192 0.09276 -0.16902
O16 0.00010 -0.00036 0.00081
O17 0.00133 0.00039 0.00076
O18 -0.00742 -0.00369 -0.00213
O19 0.00272 0.00052 -0.00126
O20 -0.00083 -0.00029 0.00143
O21 -0.00051 -0.00082 0.00048
O22 0.00175 -0.00545 -0.00617
O23 0.01781 -0.01629 0.02521
O24 -0.00115 0.00028 0.00177
O25 0.00080 0.00029 0.00095
O26 -0.00882 -0.02259 -0.00066
O27 0.00242 -0.00277 -0.00002
O28 0.00010 0.00180 0.00140
O29 0.00088 0.00098 0.00163
O30 0.04920 -0.02667 0.04890
O31 0.04621 0.01514 0.01422
O32 0.00026 0.00087 0.00158
O33 -0.00028 0.00021 0.00051
O34 -0.01861 -0.00002 -0.00230
O35 -0.00107 -0.00364 -0.00442
O36 0.00039 0.00083 0.00230

O15 moved by -0.01500 0.00001 0.00000; energy -94700.690692
Tl1 -0.00089 -0.00213 0.00053
Tl2 0.00326 0.00697 0.00247
Tl3 0.00194 -0.00214 0.00245
Tl4 -0.00348 -0.00199 -0.00121
K1 0.00045 -0.00052 -0.00035
K2 -0.00031 0.00268 0.00038
K3 0.00342 0.00046 -0.00251
K4 -0.00190 0.00158 0.00145
Rb1 -0.00026 -0.00111 0.00280
Rb2 0.00053 -0.00040 0.00053
Rb3 -0.00060 0.00102 0.00049
Rb4 0.00404 0.00054 -0.00250
P1 0.00171 0.00214 0.00312
P2 0.00513 -0.00493 -0.00125
P3 0.00659 -0.00191 -0.00166
P4 -0.00025 0.00052 0.00185
P5 -0.00057 -0.00087 0.00312
P6 -0.01255 -0.03036 -0.01185
P7 -0.23158 0.00416 -0.05864
P8 -0.00218 -0.00069 0.00241
P9 -0.00062 0.00068 0.00273
P10 -0.09296 0.01143 -0.02435
P11 0.00242 -0.01161 -0.01141
P12 -0.00036 0.00049 0.00310
O1 -0.00107 0.00017 -0.00150
O2 -0.00123 0.00188 0.00275
O3 -0.00291 0.00479 -0.00104
O4 0.00029 -0.00135 -0.00148
O5 0.00016 0.00031 -0.00079
O6 -0.00206 0.00000 0.00114
O7 0.00150 0.00446 0.00171
O8 -0.00009 0.00019 -0.00047
O9 -0.00101 -0.00015 -0.00128
O10 -0.00146 0.00276 -0.00027
O11 -0.00136 0.00043 0.00073
O12 0.00039 0.00011 -0.00116
O13 -0.00002 0.00031 -0.00166
O14 -0.03464 0.03799 0.01699
O15 0.44394 -0.08854 0.15903
O16 0.00068 -0.00018 -0.00105
O17 -0.00120 -0.00006 -0.00089
O18 0.00687 0.00351 0.00209
O19 -0.00250 -0.00043 0.00082
O20 0.00125 0.00038 -0.00143
O21 0.00057 0.00080 -0.00105
O22 -0.00148 0.00521 0.00572
O23 -0.01735 0.01514 -0.02328
O24 0.00090 -0.00063 -0.00208
O25 0.00060 0.00058 -0.00124
O26 0.00877 0.02180 0.00105
O27 -0.00270 0.00315 0.00079
O28 0.00005 -0.00092 -0.00148
O29 -0.00129 -0.00121 -0.00106
O30 -0.05076 0.02724 -0.05080
O31 -0.04434 -0.01401 -0.01380
O32 0.00017 -0.00005 -0.00118
O33 0.00094 -0.00028 -0.00058
O34 0.01915 0.00002 0.00242
O35 0.00071 0.00335 0.00473
O36 -0.00040 -0.00084 -0.00214

O15 moved by 0.00077 0.01498 0.00000; energy -94700.692267
Tl1 -0.00083 -0.00469 0.00164
Tl2 -0.00036 0.00185 -0.00156
Tl3 0.00143 -0.00159 0.00187
Tl4 -0.00154 -0.00564 0.00154
K1 0.00036 -0.00102 -0.00075
K2 -0.00074 -0.00164 -0.00139
K3 -0.00014 0.00101 0.00091
K4 -0.00050 0.00224 0.00019
Rb1 0.00032 -0.00052 0.00189
Rb2 0.00022 -0.00081 0.00043
Rb3 -0.00040 0.00130 0.00018
Rb4 -0.00005 0.00318 -0.00092
P1 0.00050 0.00338 0.00055
P2 0.00344 -0.00688 0.00151
P3 0.00388 -0.00529 -0.00155
P4 -0.00066 0.00026 0.00137
P5 -0.00052 -0.00200 0.00246
P6 0.00239 -0.01505 -0.00589
P7 0.01549 0.07379 -0.01016
P8 -0.00131 -0.00126 0.00150
P9 -0.00067 -0.00024 0.00316
P10 -0.02743 0.12503 -0.09359
P11 0.01037 -0.01668 -0.02359
P12 0.00012 0.00089 0.00019
O1 -0.00012 -0.00063 -0.00002
O2 -0.00057 0.00407 0.00279
O3 -0.00322 0.00292 -0.00130
O4 0.00035 -0.00120 -0.00073
O5 0.00022 0.00090 -0.00024
O6 -0.00094 0.00129 -0.00025
O7 0.00172 0.00804 0.00356
O8 0.00011 0.00020 -0.00021
O9 -0.00005 -0.00089 0.00058
O10 -0.00143 0.00230 -0.00153
O11 -0.00064 0.00207 0.00015
O12 0.00025 0.00011 -0.00105
O13 -0.00008 0.00053 -0.00156
O14 -0.03058 0.01139 0.00968
O15 0.06992 -0.24397 0.15457
O16 0.00047 0.00058 -0.00037
O17 -0.00066 0.00037 -0.00093
O18 -0.00234 0.01010 0.00468
O19 -0.00030 0.00191 0.00002
O20 0.00074 0.00044 -0.00104
O21 -0.00004 0.00187 -0.00129
O22 -0.00175 0.00261 0.00348
O23 -0.02972 0.00310 -0.02756
O24 -0.00002 0.00043 -0.00114
O25 0.00030 0.00082 -0.00123
O26 -0.01474 0.05987 -0.01305
O27 -0.00553 0.00421 -0.00010
O28 0.00006 -0.00072 -0.00114
O29 -0.00089 -0.00160 -0.00033
O30 -0.00941 -0.00689 -0.00890
O31 0.02909 -0.00750 0.01096
O32 -0.00015 -0.00030 -0.00036
O33 0.00080 -0.00013 -0.00113
O34 -0.00187 -0.00888 -0.01159
O35 -0.00239 0.00397 0.00678
O36 0.00004 -0.00107 -0.00022

O15 moved by -0.00077 -0.01498 0.00000; energy -94700.692272
Tl1 0.00108 0.00467 -0.00109
Tl2 0.00037 -0.00194 0.00208
Tl3 -0.00085 0.00199 -0.00264
Tl4 0.00109 0.00556 -0.00161
K1 -0.00007 0.00119 0.00025
K2 0.00043 0.00160 0.00122
K3 0.00013 -0.00119 -0.00085
K4 0.00073 -0.00210 -0.00059
Rb1 -0.00034 0.00037 -0.00153
Rb2 -0.00012 0.00088 -0.00014
Rb3 0.00055 -0.00123 0.00008
Rb4 -0.00008 -0.00342 0.00082
P1 -0.00073 -0.00186 0.00092
P2 -0.00172 0.00760 -0.00204
P3 -0.00351 0.00703 0.00073
P4 -0.00065 0.00051 -0.00253
P5 -0.00023 0.00231 -0.00004
P6 -0.00252 0.01594 0.00545
P7 -0.01770 -0.07429 0.00722
P8 -0.00018 0.00122 -0.00129
P9 -0.00113 -0.00107 -0.00149
P10 0.02395 -0.12337 0.08877
P11 -0.01038 0.01660 0.02193
P12 -0.00090 -0.00241 -0.00135
O1 -0.00001 0.00062 -0.00014
O2 0.00127 -0.00526 -0.00136
O3 0.00263 -0.00456 0.00160
O4 0.00026 0.00030 0.00043
O5 -0.00061 -0.00073 0.00016
O6 0.00021 -0.00199 0.00047
O7 -0.00113 -0.00798 -0.00382
O8 0.00048 -0.00011 0.00081
O9 0.00040 0.00074 -0.00099
O10 0.00074 -0.00210 0.00051
O11 0.00024 -0.00232 0.00009
O12 -0.00036 -0.00062 0.00105
O13 0.00096 -0.00093 0.00047
O14 0.03122 -0.01116 -0.00849
O15 -0.06405 0.24065 -0.14630
O16 0.00032 -0.00111 0.00011
O17 0.00077 -0.00004 0.00078
O18 0.00210 -0.01047 -0.00480
O19 0.00048 -0.00179 -0.00044
O20 -0.00029 -0.00034 0.00100
O21 0.00012 -0.00187 0.00070
O22 0.00204 -0.00269 -0.00377
O23 0.02978 -0.00337 0.02870
O24 -0.00023 -0.00078 0.00078
O25 0.00108 0.00007 0.00090
O26 0.01401 -0.05726 0.01277
O27 0.00504 -0.00374 0.00089
O28 0.00008 0.00158 0.00103
O29 0.00046 0.00134 0.00084
O30 0.00874 0.00675 0.00800
O31 -0.02882 0.00754 -0.01102
O32 0.00056 0.00111 0.00073
O33 -0.00013 0.00007 0.00103
O34 0.00256 0.00897 0.01083
O35 0.00196 -0.00415 -0.00622
O36 -0.00005 0.00105 0.00036

O15 moved by 0.00150 0.00105 0.01489; energy -94700.691366
Tl1 0.00060 0.00191 0.00070
Tl2 -0.00227 -0.00566 0.00020
Tl3 -0.00183 0.00379 -0.00473
Tl4 0.00247 0.00590 0.00156
K1 0.00016 0.00048 -0.00095
K2 -0.00031 -0.00187 0.00019
K3 0.00043 0.00078 0.00237
K4 0.00085 -0.00246 -0.00536
Rb1 -0.00136 0.00216 -0.00357
Rb2 -0.00016 0.00040 -0.00082
Rb3 0.00132 -0.00303 -0.00322
Rb4 -0.00256 -0.00089 0.00332
P1 -0.00163 -0.00196 -0.00488
P2 -0.00136 0.00430 0.00316
P3 -0.00136 0.00372 0.00381
P4 -0.00044 0.00047 -0.00642
P5 -0.00076 0.00182 -0.00285
P6 0.00311 0.00511 0.00795
P7 0.06378 -0.00580 0.09714
P8 0.00016 0.00116 -0.00397
P9 -0.00144 -0.00145 -0.00517
P10 0.04322 -0.06692 0.18472
P11 -0.00304 0.00431 0.02270
P12 -0.00179 -0.00326 -0.00697
O1 0.00141 -0.00018 0.00276
O2 0.00112 -0.00309 -0.00217
O3 -0.00043 -0.00171 -0.00264
O4 -0.00012 0.00121 0.00304
O5 -0.00038 -0.00016 0.00185
O6 0.00028 -0.00088 -0.00144
O7 0.00001 -0.00339 -0.00509
O8 0.00066 -0.00020 0.00206
O9 0.00064 0.00035 0.00209
O10 0.00090 -0.00236 -0.00185
O11 0.00003 -0.00059 -0.00166
O12 -0.00151 -0.00166 0.00293
O13 0.00174 -0.00132 0.00216
O14 -0.00776 -0.00061 -0.01483
O15 -0.20057 0.14444 -0.34966
O16 0.00014 -0.00049 0.00160
O17 0.00161 -0.00004 0.00190
O18 -0.00344 0.00164 -0.00291
O19 0.00015 -0.00066 -0.00294
O20 -0.00066 -0.00004 0.00262
O21 -0.00024 -0.00179 0.00159
O22 0.00144 -0.00090 -0.00287
O23 0.04878 -0.02920 0.03515
O24 -0.00117 0.00023 0.00234
O25 0.00172 -0.00028 0.00244
O26 0.00161 -0.02136 -0.01546
O27 0.00074 -0.00128 -0.00304
O28 0.00005 0.00305 0.00329
O29 0.00099 0.00153 0.00306
O30 0.03016 -0.01604 0.01317
O31 0.02764 0.00901 -0.01123
O32 0.00130 0.00149 0.00314
O33 -0.00037 -0.00116 0.00284
O34 0.00042 -0.02642 0.05037
O35 -0.00226 0.00865 -0.00469
O36 -0.00044 0.00115 0.00316

O15 moved by -0.00150 -0.00105 -0.01489; energy -94700.691297
Tl1 -0.00035 -0.00193 -0.00021
Tl2 0.00230 0.00563 0.00029
Tl3 0.00240 -0.00336 0.00393
Tl4 -0.00290 -0.00595 -0.00158
K1 0.00012 -0.00031 0.00047
K2 0.00001 0.00182 -0.00035
K3 -0.00046 -0.00098 -0.00234
K4 -0.00061 0.00258 0.00492
Rb1 0.00136 -0.00235 0.00396
Rb2 0.00027 -0.00034 0.00110
Rb3 -0.00119 0.00315 0.00350
Rb4 0.00236 0.00065 -0.00340
P1 0.00139 0.00346 0.00639
P2 0.00305 -0.00358 -0.00374
P3 0.00176 -0.00199 -0.00461
P4 -0.00087 0.00028 0.00529
P5 0.00001 -0.00154 0.00531
P6 -0.00315 -0.00437 -0.00843
P7 -0.05982 0.00479 -0.09914
P8 -0.00165 -0.00120 0.00415
P9 -0.00037 0.00016 0.00687
P10 -0.04971 0.07747 -0.19541
P11 0.00287 -0.00430 -0.02398
P12 0.00103 0.00177 0.00584
O1 -0.00154 0.00017 -0.00293
O2 -0.00042 0.00190 0.00361
O3 -0.00019 0.00009 0.00291
O4 0.00074 -0.00210 -0.00336
O5 -0.00001 0.00034 -0.00194
O6 -0.00100 0.00020 0.00167
O7 0.00056 0.00338 0.00477
O8 -0.00007 0.00030 -0.00147
O9 -0.00028 -0.00050 -0.00252
O10 -0.00157 0.00256 0.00087
O11 -0.00043 0.00034 0.00188
O12 0.00142 0.00118 -0.00295
O13 -0.00088 0.00093 -0.00327
O14 0.00765 0.00094 0.01635
O15 0.20364 -0.15488 0.36352
O16 0.00064 -0.00003 -0.00186
O17 -0.00151 0.00037 -0.00206
O18 0.00311 -0.00174 0.00295
O19 0.00003 0.00079 0.00251
O20 0.00110 0.00014 -0.00265
O21 0.00031 0.00181 -0.00221
O22 -0.00121 0.00083 0.00265
O23 -0.04779 0.02784 -0.03346
O24 0.00092 -0.00059 -0.00268
O25 -0.00033 0.00117 -0.00277
O26 -0.00188 0.02153 0.01621
O27 -0.00115 0.00174 0.00383
O28 0.00009 -0.00221 -0.00341
O29 -0.00142 -0.00179 -0.00256
O30 -0.03163 0.01642 -0.01425
O31 -0.02764 -0.00889 0.01071
O32 -0.00091 -0.00070 -0.00279
O33 0.00104 0.00110 -0.00296
O34 0.00056 0.02776 -0.05334
O35 0.00182 -0.00883 0.00515
O36 0.00043 -0.00118 -0.00303

O16 moved by 0.01500 -0.00001 0.00000; energy -94700.692526
Tl1 0.00157 -0.00070 0.00078
Tl2 -0.00060 0.00086 0.00140
Tl3 -0.00133 -0.00124 0.00195
Tl4 0.00057 -0.00086 -0.00004
K1 -0.00293 -0.00135 -0.00171
K2 -0.00012 0.00043 0.00067
K3 -0.00034 0.00006 -0.00033
K4 0.00044 0.00023 -0.00040
Rb1 0.00090 -0.00067 0.00037
Rb2 -0.00515 0.00098 0.00074
Rb3 0.00077 -0.00065 -0.00044
Rb4 -0.00036 0.00003 0.00007
P1 -0.00229 0.00357 0.00192
P2 0.00012 0.00058 0.00093
P3 -0.00024 0.00065 0.00068
P4 -0.00963 0.01406 -0.01927
P5 0.10243 -0.03706 -0.07188
P6 0.00058 0.00055 -0.00023
P7 0.00016 -0.00001 -0.00091
P8 0.08839 0.05783 0.00950
P9 -0.00497 0.00731 -0.00102
P10 0.00075 -0.00041 0.00124
P11 0.00022 0.00038 -0.00024
P12 -0.00202 0.00182 -0.00085
O1 0.00151 -0.00120 0.00066
O2 0.00055 -0.00089 0.00008
O3 -0.00043 -0.00078 -0.00004
O4 0.00105 -0.00484 -0.00022
O5 -0.01130 0.01176 0.00742
O6 -0.00015 -0.00023 -0.00019
O7 0.00007 -0.00016 -0.00053
O8 0.00706 -0.00039 0.00338
O9 0.00069 -0.00142 -0.00094
O10 0.00014 0.00005 -0.00142
O11 0.00028 0.00003 -0.00052
O12 0.00122 -0.00276 0.00436
O13 0.03894 -0.03413 -0.01175
O14 0.00009 -0.00007 0.00059
O15 0.00005 0.00056 -0.00017
O16 -0.20461 0.00200 0.08789
O17 0.00606 -0.00645 0.00339
O18 -0.00051 -0.00016 -0.00018
O19 0.00019 0.00033 -0.00089
O20 0.01491 0.04052 0.01396
O21 -0.00946 -0.00402 -0.01183
O22 0.00053 -0.00004 0.00022
O23 -0.00038 -0.00001 0.00018
O24 -0.00885 -0.02203 -0.01993
O25 -0.00567 -0.01707 0.00384
O26 -0.00032 -0.00005 0.00002
O27 -0.00030 0.00025 -0.00012
O28 0.00099 -0.00204 -0.00126
O29 -0.00019 -0.00054 -0.00008
O30 -0.00050 -0.00042 -0.00058
O31 -0.00006 -0.00009 -0.00016
O32 0.00050 -0.00003 0.00016
O33 0.00064 -0.00172 0.00179
O34 -0.00030 0.00037 -0.00031
O35 -0.00020 -0.00018 0.00015
O36 0.00086 -0.00058 0.00007

O16 moved by -0.01500 0.00001 0.00000; energy -94700.692511
Tl1 -0.00130 0.00070 -0.00026
Tl2 0.00060 -0.00095 -0.00087
Tl3 0.00193 0.00166 -0.00274
Tl4 -0.00100 0.00082 0.00000
K1 0.00322 0.00154 0.00125
K2 -0.00017 -0.00052 -0.00084
K3 0.00032 -0.00026 0.00040
K4 -0.00019 -0.00010 -0.00002
Rb1 -0.00091 0.00051 -0.00002
Rb2 0.00525 -0.00093 -0.00048
Rb3 -0.00061 0.00074 0.00070
Rb4 0.00017 -0.00026 -0.00015
P1 0.00203 -0.00201 -0.00045
P2 0.00155 0.00018 -0.00149
P3 0.00059 0.00112 -0.00148
P4 0.00831 -0.01319 0.01783
P5 -0.10395 0.03512 0.07165
P6 -0.00053 0.00059 -0.00011
P7 -0.00037 -0.00010 -0.00155
P8 -0.09174 -0.05853 -0.00940
P9 0.00290 -0.00869 0.00262
P10 -0.00084 -0.00032 0.00063
P11 -0.00037 -0.00035 -0.00100
P12 0.00122 -0.00329 -0.00033
O1 -0.00161 0.00117 -0.00081
O2 0.00016 -0.00031 0.00134
O3 -0.00016 -0.00090 0.00035
O4 -0.00045 0.00388 -0.00007
O5 0.01088 -0.01183 -0.00756
O6 -0.00057 -0.00047 0.00041
O7 0.00049 0.00013 0.00020
O8 -0.00643 0.00047 -0.00273
O9 -0.00033 0.00125 0.00053
O10 -0.00080 0.00014 0.00043
O11 -0.00068 -0.00028 0.00075
O12 -0.00133 0.00224 -0.00429
O13 -0.03656 0.03263 0.01016
O14 0.00022 0.00001 0.00070
O15 0.00063 0.00039 0.00029
O16 0.20608 0.00067 -0.08504
O17 -0.00604 0.00695 -0.00361
O18 0.00013 -0.00001 0.00017
O19 0.00001 -0.00022 0.00046
O20 -0.01393 -0.03949 -0.01367
O21 0.00936 0.00416 0.01113
O22 -0.00027 -0.00009 -0.00053
O23 0.00020 -0.00040 0.00051
O24 0.00869 0.02173 0.01984
O25 0.00730 0.01777 -0.00418
O26 -0.00005 0.00017 0.00042
O27 -0.00009 0.00018 0.00090
O28 -0.00081 0.00289 0.00115
O29 -0.00025 0.00027 0.00060
O30 0.00024 0.00031 -0.00008
O31 0.00013 0.00017 0.00004
O32 -0.00009 0.00082 0.00021
O33 0.00007 0.00165 -0.00186
O34 0.00086 -0.00004 -0.00037
O35 -0.00020 -0.00007 0.00027
O36 -0.00086 0.00055 0.00008

O16 moved by 0.00077 0.01498 0.00000; energy -94700.690183
Tl1 -0.00158 0.00494 -0.00301
Tl2 0.00141 -0.00358 -0.00341
Tl3 -0.00014 0.00293 0.00579
Tl4 -0.00151 0.00291 -0.00048
K1 -0.00284 0.00254 -0.00361
K2 0.00093 -0.00004 -0.00394
K3 0.00017 -0.00115 0.00102
K4 -0.00086 -0.00705 -0.00081
Rb1 -0.00071 0.00067 0.00462
Rb2 0.00032 0.00479 -0.00017
Rb3 -0.00087 -0.00511 -0.00047
Rb4 0.00011 -0.00175 -0.00028
P1 0.00454 -0.01125 -0.00018
P2 0.00071 0.00282 -0.00179
P3 0.00005 0.00368 -0.00205
P4 0.00898 -0.01309 0.01812
P5 -0.00833 0.11666 0.04721
P6 0.00002 -0.00057 -0.00406
P7 0.00005 -0.00321 -0.00214
P8 0.05558 0.24748 0.06751
P9 0.03630 -0.00401 0.01323
P10 -0.00187 -0.00228 0.00171
P11 -0.00032 0.00192 -0.00591
P12 0.00044 -0.01438 0.00112
O1 -0.00323 0.00512 -0.00327
O2 0.00032 -0.00216 0.00100
O3 0.00055 -0.00169 0.00168
O4 -0.00201 0.00682 0.00055
O5 -0.00845 0.05505 0.05014
O6 0.00014 -0.00125 0.00083
O7 0.00006 -0.00138 0.00232
O8 -0.00270 0.00089 -0.00372
O9 -0.00151 0.00445 0.00009
O10 -0.00064 -0.00195 -0.00050
O11 -0.00033 -0.00290 0.00124
O12 -0.00265 0.00069 -0.00749
O13 -0.03711 0.01044 0.00307
O14 -0.00013 0.00184 0.00200
O15 0.00024 0.00134 -0.00023
O16 -0.01476 -0.52093 -0.20858
O17 -0.00713 -0.00425 -0.00337
O18 0.00007 -0.00016 0.00154
O19 0.00003 -0.00134 0.00118
O20 0.02978 0.02732 0.00964
O21 -0.00585 -0.02066 0.00627
O22 -0.00035 0.00020 0.00199
O23 -0.00051 0.00123 0.00008
O24 -0.00491 0.03008 0.03358
O25 -0.02328 0.05697 -0.01914
O26 -0.00025 0.00075 0.00202
O27 0.00093 -0.00080 0.00212
O28 -0.00411 0.00828 0.00202
O29 0.00011 0.00480 -0.00047
O30 0.00089 0.00216 -0.00026
O31 0.00029 0.00173 0.00048
O32 0.00026 0.00657 -0.00026
O33 -0.00497 0.00365 -0.00710
O34 0.00021 0.00198 -0.00117
O35 0.00063 -0.00018 0.00404
O36 -0.00020 0.00339 -0.00039

O16 moved by -0.00077 -0.01498 0.00000; energy -94700.690322
Tl1 0.00181 -0.00486 0.00347
Tl2 -0.00138 0.00342 0.00385
Tl3 0.00072 -0.00242 -0.00648
Tl4 0.00104 -0.00287 0.00040
K1 0.00311 -0.00237 0.00309
K2 -0.00121 -0.00007 0.00373
K3 -0.00019 0.00093 -0.00094
K4 0.00110 0.00711 0.00040
Rb1 0.00062 -0.00111 -0.00409
Rb2 -0.00022 -0.00465 0.00046
Rb3 0.00100 0.00513 0.00071
Rb4 -0.00029 0.00150 0.00020
P1 -0.00473 0.01261 0.00162
P2 0.00096 -0.00204 0.00121
P3 0.00030 -0.00186 0.00119
P4 -0.01019 0.01363 -0.01899
P5 0.01106 -0.11979 -0.05093
P6 0.00002 0.00170 0.00365
P7 -0.00027 0.00306 -0.00033
P8 -0.05056 -0.22111 -0.05673
P9 -0.03737 0.00279 -0.01131
P10 0.00175 0.00154 0.00015
P11 0.00017 -0.00190 0.00461
P12 -0.00118 0.01270 -0.00229
O1 0.00306 -0.00507 0.00308
O2 0.00039 0.00094 0.00043
O3 -0.00112 -0.00001 -0.00135
O4 0.00260 -0.00759 -0.00084
O5 0.00798 -0.05658 -0.05165
O6 -0.00085 0.00055 -0.00060
O7 0.00051 0.00135 -0.00261
O8 0.00324 -0.00077 0.00426
O9 0.00186 -0.00452 -0.00050
O10 -0.00003 0.00212 -0.00050
O11 -0.00008 0.00260 -0.00097
O12 0.00255 -0.00117 0.00743
O13 0.03787 -0.01035 -0.00437
O14 0.00044 -0.00188 -0.00069
O15 0.00045 -0.00038 0.00036
O16 0.00559 0.49468 0.20331
O17 0.00716 0.00441 0.00319
O18 -0.00045 -0.00002 -0.00152
O19 0.00018 0.00142 -0.00158
O20 -0.02817 -0.02658 -0.00935
O21 0.00557 0.02081 -0.00599
O22 0.00060 -0.00032 -0.00227
O23 0.00033 -0.00164 0.00061
O24 0.00430 -0.02936 -0.03239
O25 0.02399 -0.05371 0.01791
O26 -0.00012 -0.00062 -0.00155
O27 -0.00132 0.00123 -0.00132
O28 0.00416 -0.00733 -0.00209
O29 -0.00053 -0.00501 0.00098
O30 -0.00114 -0.00223 -0.00040
O31 -0.00022 -0.00163 -0.00060
O32 0.00014 -0.00570 0.00063
O33 0.00552 -0.00368 0.00685
O34 0.00036 -0.00163 0.00049
O35 -0.00103 -0.00005 -0.00360
O36 0.00018 -0.00337 0.00054

O16 moved by 0.00150 0.00105 0.01489; energy -94700.691493
Tl1 -0.00220 0.00271 -0.00673
Tl2 0.00174 -0.00346 -0.00415
Tl3 0.00267 0.00511 0.00443
Tl4 -0.00297 0.00395 -0.00469
K1 -0.00249 0.00021 -0.00122
K2 0.00119 -0.00205 -0.00429
K3 0.00009 -0.00020 -0.00023
K4 -0.00045 -0.00335 -0.00048
Rb1 -0.00055 -0.00024 0.00468
Rb2 0.00226 0.00147 0.00035
Rb3 -0.00085 -0.00300 0.00052
Rb4 -0.00003 -0.00055 -0.00096
P1 0.00265 -0.00421 0.00340
P2 0.00137 0.00041 -0.00570
P3 0.00038 0.00242 -0.00596
P4 0.00246 -0.00446 0.02082
P5 -0.04180 0.06892 0.17127
P6 -0.00062 0.00005 -0.00550
P7 -0.00053 -0.00114 -0.00481
P8 0.01444 0.06285 0.09619
P9 0.00440 0.00025 0.00826
P10 -0.00201 -0.00110 -0.00182
P11 -0.00112 -0.00001 -0.00635
P12 0.00075 -0.00527 0.00375
O1 -0.00208 0.00234 -0.00300
O2 -0.00004 0.00017 0.00338
O3 0.00084 -0.00186 0.00296
O4 -0.00121 0.00142 -0.00304
O5 -0.00703 0.03310 0.01349
O6 0.00008 -0.00076 0.00225
O7 0.00063 -0.00007 0.00376
O8 -0.00207 0.00026 -0.00463
O9 -0.00105 0.00271 -0.00123
O10 -0.00159 -0.00073 0.00209
O11 -0.00138 -0.00247 0.00310
O12 0.00505 -0.00402 -0.00556
O13 -0.01704 0.00798 -0.01523
O14 0.00005 0.00149 0.00273
O15 0.00123 0.00026 0.00167
O16 0.06114 -0.24160 -0.33165
O17 0.00007 -0.00369 -0.00287
O18 0.00020 0.00046 0.00307
O19 0.00079 -0.00122 0.00280
O20 0.01964 0.02376 -0.01173
O21 -0.02566 0.00735 0.05133
O22 -0.00078 0.00034 0.00233
O23 -0.00056 -0.00047 0.00167
O24 -0.00762 0.05352 0.03369
O25 -0.00227 -0.00822 -0.01450
O26 -0.00019 0.00121 0.00290
O27 0.00122 -0.00050 0.00324
O28 -0.00031 0.00166 -0.00273
O29 -0.00032 0.00117 -0.00118
O30 0.00096 0.00166 0.00086
O31 0.00028 0.00099 0.00126
O32 -0.00017 0.00221 -0.00193
O33 -0.00057 0.00080 -0.00255
O34 0.00033 0.00073 0.00073
O35 0.00052 -0.00029 0.00341
O36 0.00016 0.00101 -0.00170

O16 moved by -0.00150 -0.00105 -0.01489; energy -94700.691436
Tl1 0.00245 -0.00271 0.00725
Tl2 -0.00173 0.00335 0.00466
Tl3 -0.00214 -0.00476 -0.00529
Tl4 0.00259 -0.00406 0.00468
K1 0.00281 -0.00003 0.00072
K2 -0.00151 0.00200 0.00415
K3 -0.00011 0.00000 0.00030
K4 0.00071 0.00351 0.00006
Rb1 0.00052 0.00003 -0.00435
Rb2 -0.00214 -0.00141 -0.00004
Rb3 0.00100 0.00310 -0.00025
Rb4 -0.00016 0.00032 0.00088
P1 -0.00293 0.00576 -0.00198
P2 0.00029 0.00036 0.00518
P3 -0.00004 -0.00066 0.00519
P4 -0.00381 0.00522 -0.02200
P5 0.04872 -0.07856 -0.18021
P6 0.00065 0.00107 0.00520
P7 0.00032 0.00103 0.00236
P8 -0.01540 -0.05886 -0.09560
P9 -0.00661 -0.00148 -0.00673
P10 0.00192 0.00039 0.00372
P11 0.00099 0.00007 0.00513
P12 -0.00154 0.00385 -0.00492
O1 0.00198 -0.00238 0.00287
O2 0.00075 -0.00139 -0.00198
O3 -0.00144 0.00019 -0.00268
O4 0.00185 -0.00232 0.00275
O5 0.00666 -0.03418 -0.01394
O6 -0.00079 0.00006 -0.00205
O7 -0.00008 0.00003 -0.00411
O8 0.00269 -0.00015 0.00523
O9 0.00143 -0.00287 0.00084
O10 0.00093 0.00092 -0.00310
O11 0.00101 0.00224 -0.00288
O12 -0.00513 0.00348 0.00559
O13 0.01798 -0.00828 0.01442
O14 0.00027 -0.00155 -0.00145
O15 -0.00055 0.00069 -0.00156
O16 -0.06937 0.24753 0.34399
O17 0.00012 0.00403 0.00279
O18 -0.00057 -0.00062 -0.00310
O19 -0.00061 0.00134 -0.00324
O20 -0.01918 -0.02373 0.01129
O21 0.02682 -0.00733 -0.05419
O22 0.00105 -0.00047 -0.00267
O23 0.00039 0.00005 -0.00098
O24 0.00689 -0.05251 -0.03313
O25 0.00387 0.00858 0.01441
O26 -0.00018 -0.00111 -0.00248
O27 -0.00163 0.00094 -0.00248
O28 0.00049 -0.00087 0.00260
O29 -0.00011 -0.00143 0.00172
O30 -0.00122 -0.00176 -0.00153
O31 -0.00022 -0.00092 -0.00139
O32 0.00058 -0.00144 0.00230
O33 0.00130 -0.00090 0.00255
O34 0.00024 -0.00041 -0.00143
O35 -0.00093 0.00003 -0.00300
O36 -0.00016 -0.00104 0.00183

O17 moved by 0.01500 -0.00001 0.00000; energy -94700.692070
Tl1 -0.00038 0.00052 -0.00072
Tl2 0.00047 -0.00029 -0.00085
Tl3 -0.00220 0.00074 0.00128
Tl4 -0.00137 0.00058 0.00200
K1 0.00170 -0.00046 -0.00001
K2 -0.00048 -0.00025 -0.00006
K3 0.00003 -0.00022 -0.00017
K4 -0.00107 -0.00073 0.00058
Rb1 0.00021 0.00004 -0.00015
Rb2 0.00225 0.00059 -0.00110
Rb3 -0.00094 -0.00043 -0.00032
Rb4 0.00091 -0.00015 0.00054
P1 0.00255 0.00079 0.00142
P2 0.00097 -0.00056 -0.00059
P3 0.00108 0.00207 -0.00450
P4 -0.00265 -0.00065 0.00003
P5 -0.00682 0.00566 0.00764
P6 -0.00162 0.00042 -0.00184
P7 -0.00013 0.00146 -0.00431
P8 -0.01880 0.01970 -0.02655
P9 0.23093 0.26803 0.00181
P10 -0.00044 0.00001 -0.00002
P11 0.00049 -0.00003 -0.00066
P12 -0.00051 -0.00317 -0.00269
O1 -0.00172 0.00126 -0.00034
O2 0.00003 -0.00016 0.00189
O3 0.00055 -0.00129 0.00149
O4 0.00028 -0.00036 -0.00038
O5 0.00023 -0.00057 -0.00133
O6 -0.00011 -0.00015 0.00024
O7 -0.00004 -0.00025 0.00004
O8 0.00085 0.00130 -0.00025
O9 -0.00016 0.00013 -0.00042
O10 -0.00083 0.00040 -0.00037
O11 -0.00040 0.00017 0.00276
O12 0.00073 -0.00041 -0.00024
O13 0.00335 -0.00055 -0.00089
O14 0.00017 0.00018 0.00165
O15 0.00159 -0.00030 0.00155
O16 0.00647 -0.00777 -0.00021
O17 -0.26600 -0.31765 -0.00748
O18 0.00084 0.00024 -0.00006
O19 -0.00083 -0.00067 0.00093
O20 0.01041 -0.00260 0.00188
O21 0.00397 0.00172 -0.00304
O22 0.00037 -0.00041 0.00024
O23 0.00232 -0.00364 0.00454
O24 0.00038 -0.00192 0.00672
O25 0.05723 0.02857 0.02348
O26 -0.00022 -0.00005 0.00041
O27 -0.00048 0.00047 0.00041
O28 -0.00990 -0.00278 -0.00308
O29 -0.00110 -0.00195 -0.00069
O30 0.00019 0.00010 -0.00007
O31 -0.00042 -0.00075 0.00055
O32 -0.00145 0.00107 0.00085
O33 -0.01014 0.01431 -0.00278
O34 0.00030 0.00018 0.00016
O35 -0.00035 0.00007 0.00017
O36 -0.00028 0.00038 0.00089

O17 moved by -0.01500 0.00001 0.00000; energy -94700.692085
Tl1 0.00064 -0.00050 0.00123
Tl2 -0.00046 0.00018 0.00139
Tl3 0.00244 -0.00023 -0.00216
Tl4 0.00100 -0.00064 -0.00206
K1 -0.00142 0.00064 -0.00048
K2 0.00018 0.00018 -0.00010
K3 -0.00005 0.00003 0.00025
K4 0.00135 0.00085 -0.00101
Rb1 -0.00022 -0.00019 0.00050
Rb2 -0.00217 -0.00053 0.00144
Rb3 0.00107 0.00048 0.00056
Rb4 -0.00112 -0.00009 -0.00064
P1 -0.00289 0.00072 0.00000
P2 0.00070 0.00134 0.00004
P3 -0.00076 -0.00029 0.00375
P4 0.00132 0.00145 -0.00122
P5 0.00608 -0.00530 -0.00523
P6 0.00168 0.00071 0.00152
P7 -0.00008 -0.00161 0.00190
P8 0.01737 -0.01947 0.02650
P9 -0.23026 -0.25496 0.00009
P10 0.00035 -0.00074 0.00191
P11 -0.00063 0.00008 -0.00059
P12 -0.00018 0.00197 0.00157
O1 0.00165 -0.00134 0.00022
O2 0.00068 -0.00106 -0.00049
O3 -0.00115 -0.00038 -0.00122
O4 0.00034 -0.00054 0.00008
O5 -0.00064 0.00072 0.00126
O6 -0.00060 -0.00055 -0.00003
O7 0.00059 0.00021 -0.00036
O8 -0.00025 -0.00121 0.00086
O9 0.00054 -0.00028 0.00003
O10 0.00017 -0.00022 -0.00063
O11 0.00002 -0.00045 -0.00257
O12 -0.00084 -0.00009 0.00025
O13 -0.00246 0.00013 -0.00019
O14 0.00015 -0.00024 -0.00038
O15 -0.00094 0.00126 -0.00145
O16 -0.00563 0.00715 0.00000
O17 0.26266 0.30300 0.00684
O18 -0.00122 -0.00042 0.00005
O19 0.00104 0.00079 -0.00137
O20 -0.00995 0.00266 -0.00184
O21 -0.00392 -0.00177 0.00245
O22 -0.00011 0.00029 -0.00056
O23 -0.00255 0.00329 -0.00392
O24 -0.00069 0.00155 -0.00699
O25 -0.05408 -0.02661 -0.02312
O26 -0.00016 0.00016 0.00003
O27 0.00009 -0.00004 0.00037
O28 0.00987 0.00296 0.00271
O29 0.00071 0.00174 0.00123
O30 -0.00045 -0.00019 -0.00060
O31 0.00050 0.00084 -0.00069
O32 0.00178 -0.00030 -0.00049
O33 0.01040 -0.01452 0.00272
O34 0.00027 0.00016 -0.00086
O35 -0.00005 -0.00033 0.00026
O36 0.00029 -0.00046 -0.00081

O17 moved by 0.00077 0.01498 0.00000; energy -94700.688818
Tl1 -0.00010 0.00046 0.00044
Tl2 -0.00036 0.00109 -0.00150
Tl3 -0.00807 0.00872 -0.00308
Tl4 -0.00044 0.00524 0.00004
K1 -0.00004 0.00140 0.00007
K2 -0.00040 -0.00096 -0.00065
K3 0.00022 -0.00116 -0.00016
K4 -0.00190 -0.00326 0.00040
Rb1 0.00021 -0.00235 0.00085
Rb2 0.00032 0.00356 0.00120
Rb3 0.00028 0.00017 -0.00086
Rb4 0.00147 -0.00153 0.00224
P1 0.00691 -0.00739 0.00230
P2 0.00077 -0.00015 0.00031
P3 0.00065 0.00510 -0.00449
P4 -0.00525 -0.00689 0.00173
P5 0.00218 -0.00241 -0.00019
P6 -0.00001 0.00226 -0.00106
P7 -0.00040 0.00007 -0.00033
P8 -0.00302 0.02103 -0.00876
P9 0.29995 0.60575 -0.00339
P10 -0.00053 -0.00198 0.00068
P11 0.00063 -0.00172 -0.00191
P12 -0.00443 -0.02951 -0.00567
O1 -0.00486 0.00716 -0.00297
O2 0.00005 -0.00110 0.00153
O3 0.00071 -0.00214 0.00160
O4 0.00007 0.00441 0.00148
O5 -0.00115 0.00225 -0.00001
O6 -0.00021 -0.00003 -0.00004
O7 0.00014 0.00012 0.00016
O8 0.00298 0.00447 -0.00217
O9 -0.00001 0.00370 -0.00147
O10 -0.00062 0.00052 -0.00107
O11 0.00119 -0.00199 0.00381
O12 0.00121 0.00081 -0.00132
O13 0.00120 0.00179 -0.00161
O14 0.00022 -0.00094 0.00016
O15 0.00064 0.00063 -0.00010
O16 -0.00597 -0.00460 -0.00304
O17 -0.34103 -0.69129 -0.01010
O18 -0.00005 -0.00061 0.00063
O19 -0.00064 -0.00206 0.00065
O20 0.00388 -0.00394 0.00163
O21 -0.00203 -0.00109 0.00101
O22 0.00004 -0.00131 0.00007
O23 0.00104 -0.00168 0.00006
O24 -0.00034 -0.00388 0.00164
O25 0.02024 -0.00769 0.00990
O26 -0.00029 0.00124 0.00096
O27 -0.00054 0.00074 0.00025
O28 0.01233 0.05654 0.02673
O29 -0.00165 0.00098 -0.00070
O30 0.00029 0.00050 -0.00036
O31 -0.00029 0.00030 -0.00021
O32 0.00486 0.00602 0.00184
O33 0.02213 0.02806 -0.01354
O34 0.00032 0.00078 -0.00010
O35 -0.00060 0.00174 0.00081
O36 -0.00188 0.00603 0.00563

O17 moved by -0.00077 -0.01498 0.00000; energy -94700.689071
Tl1 0.00036 -0.00045 0.00009
Tl2 0.00035 -0.00117 0.00201
Tl3 0.00857 -0.00839 0.00225
Tl4 0.00000 -0.00527 -0.00010
K1 0.00026 -0.00185 -0.00083
K2 0.00011 0.00088 0.00049
K3 -0.00024 0.00095 0.00022
K4 0.00213 0.00339 -0.00082
Rb1 -0.00024 0.00218 -0.00051
Rb2 -0.00023 -0.00350 -0.00089
Rb3 -0.00013 -0.00007 0.00112
Rb4 -0.00164 0.00130 -0.00230
P1 -0.00708 0.00890 -0.00085
P2 0.00090 0.00090 -0.00085
P3 -0.00030 -0.00334 0.00366
P4 0.00398 0.00763 -0.00293
P5 -0.00291 0.00260 0.00263
P6 0.00006 -0.00112 0.00070
P7 0.00019 -0.00016 -0.00216
P8 0.00164 -0.02120 0.00908
P9 -0.26885 -0.55821 0.00565
P10 0.00043 0.00126 0.00119
P11 -0.00077 0.00174 0.00069
P12 0.00358 0.02775 0.00452
O1 0.00470 -0.00712 0.00279
O2 0.00066 -0.00010 -0.00011
O3 -0.00130 0.00046 -0.00130
O4 0.00053 -0.00529 -0.00177
O5 0.00077 -0.00203 -0.00007
O6 -0.00051 -0.00065 0.00025
O7 0.00043 -0.00015 -0.00050
O8 -0.00241 -0.00438 0.00280
O9 0.00035 -0.00386 0.00107
O10 -0.00005 -0.00033 0.00006
O11 -0.00159 0.00176 -0.00359
O12 -0.00133 -0.00130 0.00133
O13 -0.00037 -0.00217 0.00050
O14 0.00010 0.00088 0.00113
O15 0.00006 0.00031 0.00023
O16 0.00680 0.00413 0.00283
O17 0.30741 0.64176 0.00915
O18 -0.00033 0.00044 -0.00063
O19 0.00083 0.00217 -0.00107
O20 -0.00345 0.00408 -0.00168
O21 0.00213 0.00117 -0.00162
O22 0.00022 0.00117 -0.00038
O23 -0.00119 0.00122 0.00066
O24 0.00008 0.00353 -0.00202
O25 -0.01901 0.00822 -0.01031
O26 -0.00008 -0.00113 -0.00053
O27 0.00014 -0.00030 0.00052
O28 -0.01187 -0.05422 -0.02585
O29 0.00119 -0.00126 0.00121
O30 -0.00054 -0.00060 -0.00031
O31 0.00035 -0.00024 0.00010
O32 -0.00437 -0.00516 -0.00146
O33 -0.02075 -0.02737 0.01285
O34 0.00024 -0.00045 -0.00058
O35 0.00020 -0.00198 -0.00041
O36 0.00185 -0.00597 -0.00539

O17 moved by 0.00150 0.00105 0.01489; energy -94700.693262
Tl1 0.00000 0.00016 -0.00198
Tl2 -0.00042 -0.00039 -0.00275
Tl3 0.00026 0.00004 0.00517
Tl4 0.00195 -0.00118 -0.00444
K1 0.00014 0.00138 0.00309
K2 -0.00016 -0.00048 -0.00028
K3 0.00020 -0.00012 -0.00100
K4 0.00068 0.00113 0.00137
Rb1 -0.00038 0.00017 -0.00006
Rb2 -0.00056 0.00052 0.00542
Rb3 0.00044 -0.00070 -0.00041
Rb4 -0.00085 0.00122 -0.00119
P1 0.00300 0.00083 0.00497
P2 0.00054 -0.00083 -0.00475
P3 -0.00016 0.00078 -0.00640
P4 0.00132 0.00107 0.00143
P5 -0.00112 0.00123 0.01075
P6 0.00161 0.00044 -0.00526
P7 0.00008 0.00151 -0.00553
P8 -0.01031 0.00548 -0.00385
P9 0.04047 0.05494 0.09478
P10 -0.00088 0.00015 -0.00212
P11 -0.00067 -0.00048 -0.00273
P12 -0.00477 -0.01882 -0.00090
O1 -0.00259 0.00439 -0.00495
O2 -0.00001 0.00111 0.00346
O3 0.00034 -0.00149 0.00286
O4 -0.00029 -0.00117 -0.00155
O5 -0.00047 -0.00009 -0.00213
O6 -0.00005 -0.00023 0.00147
O7 0.00026 0.00094 0.00130
O8 -0.00067 -0.00100 -0.00078
O9 0.00002 0.00060 -0.00204
O10 -0.00036 -0.00019 0.00190
O11 0.00122 -0.00020 0.00354
O12 -0.00040 -0.00071 -0.00028
O13 -0.00005 -0.00007 -0.00283
O14 -0.00021 0.00071 0.00271
O15 0.00130 -0.00048 0.00216
O16 0.00401 -0.00471 -0.00329
O17 -0.05409 -0.08416 -0.09538
O18 -0.00089 -0.00017 0.00303
O19 0.00059 -0.00015 0.00212
O20 0.00194 -0.00018 -0.00180
O21 0.00017 0.00265 -0.00387
O22 -0.00127 0.00081 0.00296
O23 -0.00063 -0.00273 0.00316
O24 0.00304 -0.00047 0.00236
O25 0.02315 0.01279 -0.01071
O26 -0.00009 0.00053 0.00153
O27 0.00054 0.00008 0.00198
O28 0.00869 0.05411 0.00935
O29 -0.00136 -0.00129 -0.00174
O30 0.00039 0.00022 0.00085
O31 -0.00013 -0.00080 0.00107
O32 0.00365 0.00401 -0.00017
O33 -0.01539 -0.03429 -0.00512
O34 0.00005 0.00023 0.00115
O35 -0.00022 -0.00038 0.00098
O36 -0.00058 0.00370 0.00334

O17 moved by -0.00150 -0.00105 -0.01489; energy -94700.693258
Tl1 0.00026 -0.00014 0.00250
Tl2 0.00042 0.00028 0.00327
Tl3 0.00028 0.00037 -0.00595
Tl4 -0.00239 0.00110 0.00439
K1 0.00013 -0.00131 -0.00359
K2 -0.00013 0.00041 0.00010
K3 -0.00022 -0.00008 0.00107
K4 -0.00042 -0.00099 -0.00180
Rb1 0.00036 -0.00032 0.00041
Rb2 0.00049 -0.00056 -0.00459
Rb3 -0.00029 0.00078 0.00068
Rb4 0.00064 -0.00145 0.00108
P1 -0.00326 0.00071 -0.00351
P2 0.00112 0.00161 0.00417
P3 0.00051 0.00096 0.00562
P4 -0.00260 -0.00028 -0.00259
P5 0.00040 -0.00095 -0.00833
P6 -0.00156 0.00067 0.00491
P7 -0.00029 -0.00164 0.00305
P8 0.00887 -0.00571 0.00429
P9 -0.04460 -0.06038 -0.09431
P10 0.00078 -0.00086 0.00399
P11 0.00052 0.00054 0.00147
P12 0.00398 0.01746 -0.00025
O1 0.00247 -0.00439 0.00477
O2 0.00072 -0.00233 -0.00204
O3 -0.00093 -0.00018 -0.00257
O4 0.00090 0.00026 0.00124
O5 0.00007 0.00027 0.00206
O6 -0.00066 -0.00048 -0.00125
O7 0.00030 -0.00097 -0.00162
O8 0.00125 0.00108 0.00138
O9 0.00034 -0.00076 0.00164
O10 -0.00030 0.00037 -0.00289
O11 -0.00164 -0.00006 -0.00336
O12 0.00028 0.00020 0.00028
O13 0.00092 -0.00033 0.00173
O14 0.00053 -0.00075 -0.00140
O15 -0.00062 0.00144 -0.00203
O16 -0.00320 0.00421 0.00302
O17 0.05677 0.08791 0.09598
O18 0.00051 0.00000 -0.00306
O19 -0.00039 0.00027 -0.00255
O20 -0.00157 0.00031 0.00174
O21 -0.00009 -0.00264 0.00328
O22 0.00153 -0.00093 -0.00327
O23 0.00045 0.00233 -0.00245
O24 -0.00324 0.00015 -0.00273
O25 -0.02179 -0.01189 0.01000
O26 -0.00028 -0.00042 -0.00109
O27 -0.00093 0.00034 -0.00119
O28 -0.00863 -0.05258 -0.00936
O29 0.00093 0.00104 0.00226
O30 -0.00064 -0.00032 -0.00151
O31 0.00020 0.00088 -0.00118
O32 -0.00324 -0.00322 0.00053
O33 0.01608 0.03444 0.00508
O34 0.00052 0.00010 -0.00184
O35 -0.00019 0.00012 -0.00055
O36 0.00058 -0.00373 -0.00320

O18 moved by 0.01500 -0.00001 0.00000; energy -94700.687991
Tl1 0.00226 -0.00563 -0.00135
Tl2 -0.01004 -0.00086 0.00070
Tl3 0.00055 0.00033 -0.00208
Tl4 0.00181 0.00024 0.00467
K1 -0.00053 -0.00010 -0.00059
K2 0.00054 0.00014 -0.00067
K3 -0.00035 -0.00160 0.00151
K4 0.00051 -0.00004 -0.00079
Rb1 -0.00037 -0.00034 0.00004
Rb2 -0.00091 0.00171 0.00208
Rb3 0.00210 -0.00073 0.00141
Rb4 -0.00152 -0.00025 -0.00083
P1 -0.00087 0.00047 -0.00070
P2 -0.00071 0.00605 0.00135
P3 -0.03332 0.00511 -0.00650
P4 0.00038 -0.00003 -0.00188
P5 -0.00032 -0.00093 0.00175
P6 0.71167 0.09336 -0.00532
P7 0.02067 -0.01463 -0.02016
P8 0.00187 0.00016 -0.00201
P9 -0.00190 -0.00061 0.00268
P10 0.00114 -0.00036 0.00179
P11 -0.00292 -0.00169 -0.00002
P12 0.00004 -0.00071 -0.00244
O1 0.00034 -0.00030 0.00084
O2 0.00565 -0.00566 -0.00188
O3 0.05737 -0.01571 0.02776
O4 0.00022 0.00038 0.00079
O5 0.00000 0.00064 0.00002
O6 -0.00116 -0.00182 -0.00103
O7 0.00141 0.00198 -0.00066
O8 -0.00034 -0.00025 0.00053
O9 0.00036 -0.00009 0.00058
O10 0.00120 -0.00095 -0.00169
O11 0.00541 -0.00306 0.00552
O12 -0.00149 0.00106 0.00185
O13 -0.00014 0.00008 -0.00061
O14 0.01697 0.03082 0.01726
O15 -0.00680 -0.00141 -0.00239
O16 0.00007 0.00001 0.00027
O17 0.00109 0.00025 -0.00089
O18 -0.82161 -0.09880 -0.01145
O19 0.01025 0.00374 -0.00027
O20 -0.00143 -0.00054 0.00037
O21 -0.00177 0.00161 -0.00151
O22 0.04716 0.00449 -0.01696
O23 -0.00379 -0.00056 0.00586
O24 -0.00039 0.00030 0.00160
O25 0.00038 0.00032 -0.00005
O26 0.00025 0.00109 -0.00040
O27 0.00114 -0.00062 0.00066
O28 0.00045 0.00042 -0.00045
O29 0.00016 0.00027 0.00063
O30 -0.00078 -0.00061 -0.00113
O31 -0.00192 0.00542 0.00341
O32 -0.00007 0.00024 0.00052
O33 0.00127 -0.00152 -0.00128
O34 -0.00093 0.00024 -0.00071
O35 0.00016 0.00070 -0.00015
O36 0.00156 -0.00122 0.00237

O18 moved by -0.01500 0.00001 0.00000; energy -94700.688365
Tl1 -0.00210 0.00564 0.00187
Tl2 0.00985 0.00074 -0.00022
Tl3 0.00002 0.00008 0.00128
Tl4 -0.00232 -0.00027 -0.00470
K1 0.00081 0.00028 0.00009
K2 -0.00082 -0.00021 0.00051
K3 0.00034 0.00138 -0.00143
K4 -0.00026 0.00016 0.00038
Rb1 0.00034 0.00017 0.00030
Rb2 0.00101 -0.00161 -0.00178
Rb3 -0.00192 0.00082 -0.00120
Rb4 0.00132 0.00000 0.00074
P1 0.00064 0.00103 0.00214
P2 0.00237 -0.00517 -0.00184
P3 0.03349 -0.00328 0.00569
P4 -0.00167 0.00078 0.00067
P5 -0.00043 0.00123 0.00066
P6 -0.64005 -0.08050 0.00526
P7 -0.02071 0.01454 0.01765
P8 -0.00337 -0.00019 0.00218
P9 0.00008 -0.00069 -0.00098
P10 -0.00134 -0.00036 0.00007
P11 0.00274 0.00173 -0.00121
P12 -0.00084 -0.00080 0.00134
O1 -0.00047 0.00030 -0.00102
O2 -0.00493 0.00436 0.00327
O3 -0.05687 0.01366 -0.02672
O4 0.00039 -0.00125 -0.00107
O5 -0.00039 -0.00046 -0.00009
O6 0.00044 0.00111 0.00122
O7 -0.00084 -0.00201 0.00032
O8 0.00092 0.00034 0.00008
O9 0.00000 -0.00006 -0.00098
O10 -0.00181 0.00112 0.00067
O11 -0.00573 0.00274 -0.00520
O12 0.00136 -0.00154 -0.00182
O13 0.00101 -0.00048 -0.00047
O14 -0.01650 -0.03035 -0.01578
O15 0.00748 0.00232 0.00250
O16 0.00071 -0.00054 -0.00053
O17 -0.00097 0.00007 0.00073
O18 0.74770 0.08663 0.01087
O19 -0.01003 -0.00363 -0.00011
O20 0.00187 0.00064 -0.00038
O21 0.00184 -0.00161 0.00092
O22 -0.04592 -0.00452 0.01606
O23 0.00359 0.00015 -0.00516
O24 0.00017 -0.00068 -0.00195
O25 0.00101 0.00056 -0.00027
O26 -0.00060 -0.00096 0.00082
O27 -0.00151 0.00104 0.00012
O28 -0.00030 0.00043 0.00031
O29 -0.00059 -0.00052 -0.00010
O30 0.00057 0.00054 0.00047
O31 0.00198 -0.00531 -0.00351
O32 0.00049 0.00057 -0.00016
O33 -0.00059 0.00145 0.00116
O34 0.00152 0.00008 0.00002
O35 -0.00055 -0.00095 0.00056
O36 -0.00157 0.00124 -0.00229

O18 moved by 0.00077 0.01498 0.00000; energy -94700.693207
Tl1 -0.00049 0.00376 0.00179
Tl2 -0.00146 0.00272 0.00042
Tl3 -0.00004 0.00155 -0.00108
Tl4 0.00025 0.00444 -0.00010
K1 0.00006 -0.00024 -0.00022
K2 -0.00003 -0.00156 0.00025
K3 -0.00029 -0.00330 0.00166
K4 0.00043 -0.00040 -0.00106
Rb1 -0.00046 -0.00182 -0.00013
Rb2 0.00031 0.00105 -0.00002
Rb3 0.00000 0.00036 0.00304
Rb4 -0.00090 -0.00035 -0.00156
P1 0.00015 -0.00067 -0.00053
P2 0.00133 0.00052 0.00307
P3 0.00510 0.00158 -0.00040
P4 0.00051 -0.00143 -0.00392
P5 -0.00071 -0.00067 0.00041
P6 0.10781 0.09997 -0.00024
P7 0.00870 -0.01717 -0.02594
P8 0.00002 0.00132 -0.00250
P9 -0.00173 0.00053 0.00175
P10 0.00535 -0.01346 0.00399
P11 -0.00026 -0.00613 -0.00015
P12 -0.00058 -0.00003 0.00116
O1 -0.00028 0.00026 -0.00045
O2 0.00010 -0.00188 0.00042
O3 -0.02438 -0.00646 -0.01075
O4 0.00007 0.00167 0.00149
O5 -0.00001 0.00070 0.00020
O6 -0.00156 0.00038 -0.00132
O7 0.00152 0.00246 -0.00188
O8 -0.00050 0.00038 0.00109
O9 0.00019 0.00054 0.00041
O10 0.00263 0.00082 -0.00172
O11 -0.00109 0.00009 -0.00073
O12 -0.00247 0.00274 0.00382
O13 0.00048 -0.00011 0.00029
O14 0.04276 0.02918 0.02059
O15 -0.00361 0.01095 0.00131
O16 0.00030 -0.00031 0.00044
O17 0.00043 -0.00037 -0.00020
O18 -0.13150 -0.10659 -0.00236
O19 -0.00179 -0.00354 0.00051
O20 -0.00027 -0.00087 0.00078
O21 -0.00029 0.00021 -0.00026
O22 -0.00134 -0.01961 0.00189
O23 -0.00167 -0.00177 0.00761
O24 0.00063 -0.00219 0.00126
O25 0.00113 -0.00024 0.00065
O26 0.00009 0.00724 0.00061
O27 -0.00112 0.00162 -0.00091
O28 0.00033 -0.00058 -0.00091
O29 0.00011 0.00035 0.00050
O30 -0.00150 0.00136 -0.00105
O31 -0.00002 0.00656 0.00343
O32 0.00008 0.00043 -0.00027
O33 0.00080 -0.00151 -0.00071
O34 -0.00124 0.00490 -0.00199
O35 -0.00039 0.00237 -0.00034
O36 0.00031 0.00022 -0.00116

O18 moved by -0.00077 -0.01498 0.00000; energy -94700.693199
Tl1 0.00073 -0.00417 -0.00146
Tl2 0.00155 -0.00284 0.00012
Tl3 0.00061 -0.00113 0.00030
Tl4 -0.00067 -0.00448 0.00002
K1 0.00022 0.00041 -0.00026
K2 -0.00028 0.00147 -0.00043
K3 0.00026 0.00312 -0.00159
K4 -0.00018 0.00053 0.00064
Rb1 0.00046 0.00169 0.00050
Rb2 -0.00020 -0.00101 0.00028
Rb3 0.00013 -0.00026 -0.00280
Rb4 0.00071 0.00013 0.00148
P1 -0.00040 0.00219 0.00199
P2 0.00034 0.00013 -0.00368
P3 -0.00445 0.00015 -0.00034
P4 -0.00184 0.00220 0.00281
P5 -0.00004 0.00095 0.00205
P6 -0.11046 -0.10138 -0.00007
P7 -0.00893 0.01709 0.02345
P8 -0.00151 -0.00139 0.00272
P9 -0.00006 -0.00183 -0.00008
P10 -0.00538 0.01277 -0.00209
P11 0.00015 0.00616 -0.00114
P12 -0.00018 -0.00147 -0.00235
O1 0.00017 -0.00028 0.00031
O2 0.00056 0.00076 0.00104
O3 0.02342 0.00501 0.01100
O4 0.00055 -0.00259 -0.00182
O5 -0.00039 -0.00052 -0.00029
O6 0.00086 -0.00104 0.00156
O7 -0.00099 -0.00250 0.00158
O8 0.00111 -0.00028 -0.00051
O9 0.00017 -0.00069 -0.00081
O10 -0.00335 -0.00062 0.00075
O11 0.00066 -0.00031 0.00092
O12 0.00240 -0.00328 -0.00389
O13 0.00038 -0.00028 -0.00142
O14 -0.04132 -0.02862 -0.01891
O15 0.00430 -0.00981 -0.00109
O16 0.00049 -0.00021 -0.00071
O17 -0.00033 0.00070 0.00004
O18 0.13323 0.10844 0.00208
O19 0.00194 0.00362 -0.00094
O20 0.00072 0.00098 -0.00081
O21 0.00035 -0.00019 -0.00037
O22 0.00123 0.01941 -0.00218
O23 0.00149 0.00133 -0.00691
O24 -0.00089 0.00186 -0.00163
O25 0.00026 0.00112 -0.00098
O26 -0.00048 -0.00714 -0.00014
O27 0.00070 -0.00117 0.00169
O28 -0.00020 0.00143 0.00081
O29 -0.00054 -0.00060 0.00002
O30 0.00122 -0.00148 0.00038
O31 0.00010 -0.00648 -0.00355
O32 0.00032 0.00037 0.00065
O33 -0.00013 0.00144 0.00061
O34 0.00179 -0.00455 0.00129
O35 -0.00002 -0.00262 0.00079
O36 -0.00032 -0.00026 0.00132

O18 moved by 0.00150 0.00105 0.01489; energy -94700.693295
Tl1 -0.00030 -0.00021 0.00455
Tl2 0.00244 0.00068 0.00447
Tl3 -0.00005 -0.00026 -0.00309
Tl4 0.00008 -0.00094 0.00414
K1 0.00046 0.00131 -0.00138
K2 -0.00019 0.00083 0.00019
K3 0.00002 -0.00044 0.00126
K4 0.00014 -0.00045 -0.00124
Rb1 -0.00032 -0.00018 -0.00061
Rb2 0.00064 -0.00139 -0.00180
Rb3 0.00034 0.00251 -0.00400
Rb4 -0.00020 -0.00109 0.00005
P1 -0.00051 0.00063 -0.00205
P2 0.00138 0.00352 0.00491
P3 -0.01507 0.00395 0.00185
P4 -0.00062 0.00087 -0.00428
P5 -0.00042 0.00187 -0.00510
P6 0.06658 0.02023 0.09359
P7 0.00228 -0.01025 -0.00404
P8 -0.00096 -0.00103 -0.00783
P9 -0.00164 -0.00173 -0.00730
P10 0.00221 -0.00265 0.00871
P11 0.00015 0.00148 0.00254
P12 -0.00027 -0.00209 -0.00553
O1 0.00061 -0.00021 0.00192
O2 0.00348 -0.00506 -0.00471
O3 0.04963 -0.01370 0.00834
O4 0.00017 0.00005 0.00157
O5 -0.00033 -0.00058 0.00142
O6 -0.00140 -0.00088 -0.00202
O7 0.00041 -0.00187 -0.00333
O8 0.00016 0.00005 0.00154
O9 0.00022 -0.00050 0.00100
O10 0.00178 -0.00018 -0.00269
O11 0.00167 -0.00177 0.00160
O12 -0.00127 0.00075 0.00266
O13 0.00185 -0.00131 0.00222
O14 0.01893 0.01393 -0.00997
O15 -0.00270 0.00585 -0.00315
O16 0.00018 0.00128 0.00295
O17 0.00012 0.00077 0.00286
O18 -0.09434 -0.01767 -0.09165
O19 0.00344 0.00242 -0.00346
O20 0.00029 0.00046 0.00302
O21 0.00169 -0.00307 0.00401
O22 -0.04027 -0.00164 -0.00437
O23 0.00051 0.00224 0.00111
O24 -0.00036 0.00081 0.00367
O25 0.00232 -0.00038 0.00336
O26 0.00008 0.00053 -0.00286
O27 -0.00092 -0.00003 -0.00123
O28 -0.00033 0.00233 0.00342
O29 -0.00010 0.00043 0.00176
O30 -0.00117 -0.00127 -0.00245
O31 0.00007 0.00271 -0.00021
O32 0.00061 0.00044 0.00179
O33 -0.00075 0.00170 0.00459
O34 0.00053 -0.00114 -0.00303
O35 -0.00036 0.00015 -0.00063
O36 -0.00059 -0.00081 0.00289

O18 moved by -0.00150 -0.00105 -0.01489; energy -94700.693290
Tl1 0.00054 0.00019 -0.00404
Tl2 -0.00240 -0.00076 -0.00392
Tl3 0.00062 0.00067 0.00231
Tl4 -0.00063 0.00080 -0.00374
K1 -0.00017 -0.00111 0.00088
K2 -0.00011 -0.00090 -0.00035
K3 -0.00003 0.00026 -0.00120
K4 0.00011 0.00057 0.00083
Rb1 0.00030 0.00003 0.00096
Rb2 -0.00053 0.00145 0.00206
Rb3 -0.00021 -0.00244 0.00424
Rb4 0.00002 0.00085 -0.00012
P1 0.00027 0.00086 0.00350
P2 0.00030 -0.00276 -0.00545
P3 0.01562 -0.00224 -0.00261
P4 -0.00069 -0.00011 0.00308
P5 -0.00034 -0.00154 0.00749
P6 -0.07114 -0.01977 -0.09495
P7 -0.00267 0.01024 0.00186
P8 -0.00054 0.00100 0.00801
P9 -0.00016 0.00040 0.00890
P10 -0.00232 0.00197 -0.00684
P11 -0.00028 -0.00140 -0.00378
P12 -0.00050 0.00057 0.00433
O1 -0.00074 0.00021 -0.00207
O2 -0.00276 0.00383 0.00610
O3 -0.04969 0.01172 -0.00802
O4 0.00044 -0.00094 -0.00186
O5 -0.00007 0.00075 -0.00149
O6 0.00068 0.00019 0.00224
O7 0.00015 0.00181 0.00300
O8 0.00044 0.00005 -0.00093
O9 0.00014 0.00036 -0.00141
O10 -0.00245 0.00037 0.00169
O11 -0.00209 0.00152 -0.00139
O12 0.00116 -0.00125 -0.00265
O13 -0.00096 0.00091 -0.00330
O14 -0.01862 -0.01403 0.01087
O15 0.00342 -0.00489 0.00326
O16 0.00060 -0.00182 -0.00320
O17 -0.00003 -0.00043 -0.00298
O18 0.09788 0.01859 0.09231
O19 -0.00328 -0.00230 0.00302
O20 0.00016 -0.00037 -0.00304
O21 -0.00159 0.00305 -0.00458
O22 0.04073 0.00146 0.00410
O23 -0.00064 -0.00260 -0.00049
O24 0.00009 -0.00118 -0.00401
O25 -0.00093 0.00126 -0.00366
O26 -0.00045 -0.00044 0.00329
O27 0.00052 0.00047 0.00201
O28 0.00046 -0.00146 -0.00350
O29 -0.00032 -0.00067 -0.00125
O30 0.00092 0.00117 0.00178
O31 0.00001 -0.00268 0.00003
O32 -0.00021 0.00038 -0.00141
O33 0.00141 -0.00173 -0.00465
O34 0.00004 0.00146 0.00235
O35 -0.00004 -0.00041 0.00105
O36 0.00058 0.00080 -0.00273

O19 moved by 0.01500 -0.00001 0.00000; energy -94700.692059
Tl1 -0.00108 -0.00047 -0.00049
Tl2 0.00285 0.00003 0.00221
Tl3 -0.00101 0.00088 0.00187
Tl4 -0.00117 0.00047 0.00214
K1 0.00120 -0.00005 0.00067
K2 -0.00137 -0.00097 0.00083
K3 0.00024 -0.00018 -0.00050
K4 -0.00018 -0.00018 0.00003
Rb1 -0.00002 -0.00041 -0.00018
Rb2 0.00048 0.00006 -0.00071
Rb3 -0.00042 0.00033 -0.00041
Rb4 0.00099 -0.00004 0.00048
P1 0.00073 0.00034 0.00122
P2 -0.00003 -0.00399 -0.00271
P3 0.23015 0.25075 -0.01007
P4 -0.00086 0.00042 -0.00167
P5 -0.00046 0.00185 -0.00146
P6 -0.01872 0.02040 -0.02802
P7 -0.00614 0.00551 0.00520
P8 -0.00266 0.00000 -0.00100
P9 -0.00008 0.00061 -0.00217
P10 -0.00195 -0.00135 0.00073
P11 0.00279 -0.00013 -0.00004
P12 -0.00017 -0.00150 0.00077
O1 -0.00065 0.00046 -0.00069
O2 -0.00923 0.00037 -0.00054
O3 0.05749 0.02607 0.02182
O4 0.00022 -0.00033 -0.00004
O5 -0.00063 -0.00074 0.00042
O6 -0.00129 0.00044 0.00081
O7 -0.00060 -0.00153 -0.00115
O8 0.00048 0.00017 0.00053
O9 0.00000 0.00041 -0.00050
O10 -0.00060 0.00100 0.00077
O11 -0.00971 0.01430 -0.00307
O12 -0.00014 -0.00010 0.00072
O13 0.00175 -0.00098 0.00087
O14 0.00608 -0.00773 0.00062
O15 0.00294 -0.00004 -0.00012
O16 0.00048 -0.00034 0.00058
O17 -0.00088 -0.00053 0.00057
O18 0.00993 -0.00245 0.00249
O19 -0.26626 -0.30048 0.00069
O20 0.00143 0.00035 -0.00022
O21 0.00272 -0.00367 0.00397
O22 0.00001 -0.00198 0.00696
O23 0.00345 0.00131 -0.00242
O24 0.00074 -0.00137 -0.00017
O25 0.00148 -0.00002 0.00089
O26 -0.00024 0.00036 0.00018
O27 -0.00197 0.00185 0.00002
O28 -0.00022 0.00046 0.00045
O29 -0.00050 -0.00030 0.00013
O30 0.00057 0.00095 -0.00027
O31 0.00035 -0.00073 -0.00137
O32 0.00031 0.00083 -0.00026
O33 -0.00009 0.00033 0.00181
O34 0.00111 0.00013 -0.00015
O35 -0.00057 0.00014 -0.00016
O36 -0.00102 0.00096 -0.00094

O19 moved by -0.01500 0.00001 0.00000; energy -94700.692035
Tl1 0.00135 0.00052 0.00102
Tl2 -0.00282 -0.00012 -0.00167
Tl3 0.00153 -0.00045 -0.00265
Tl4 0.00109 -0.00060 -0.00209
K1 -0.00089 0.00022 -0.00114
K2 0.00104 0.00090 -0.00099
K3 -0.00026 -0.00003 0.00057
K4 0.00043 0.00029 -0.00046
Rb1 0.00001 0.00025 0.00052
Rb2 -0.00038 0.00002 0.00099
Rb3 0.00058 -0.00025 0.00067
Rb4 -0.00118 -0.00022 -0.00056
P1 -0.00097 0.00115 0.00024
P2 0.00164 0.00445 0.00210
P3 -0.23287 -0.26383 0.00962
P4 -0.00046 0.00034 0.00048
P5 -0.00029 -0.00152 0.00383
P6 0.01874 -0.01953 0.02792
P7 0.00592 -0.00570 -0.00765
P8 0.00117 -0.00004 0.00114
P9 -0.00171 -0.00191 0.00378
P10 0.00188 0.00059 0.00117
P11 -0.00283 0.00017 -0.00119
P12 -0.00061 -0.00003 -0.00195
O1 0.00053 -0.00046 0.00054
O2 0.01012 -0.00090 0.00222
O3 -0.05997 -0.02885 -0.02213
O4 0.00039 -0.00056 -0.00025
O5 0.00022 0.00090 -0.00048
O6 0.00065 -0.00108 -0.00059
O7 0.00112 0.00146 0.00081
O8 0.00011 -0.00008 0.00008
O9 0.00036 -0.00055 0.00009
O10 -0.00009 -0.00075 -0.00171
O11 0.00974 -0.01442 0.00325
O12 0.00003 -0.00041 -0.00071
O13 -0.00085 0.00057 -0.00194
O14 -0.00582 0.00776 0.00064
O15 -0.00228 0.00101 0.00022
O16 0.00030 -0.00019 -0.00082
O17 0.00099 0.00085 -0.00070
O18 -0.01034 0.00232 -0.00257
O19 0.27051 0.31607 -0.00137
O20 -0.00099 -0.00024 0.00020
O21 -0.00259 0.00361 -0.00449
O22 0.00030 0.00187 -0.00734
O23 -0.00361 -0.00167 0.00310
O24 -0.00100 0.00102 -0.00015
O25 -0.00008 0.00089 -0.00118
O26 -0.00014 -0.00024 0.00026
O27 0.00151 -0.00135 0.00073
O28 0.00036 0.00041 -0.00054
O29 0.00008 0.00006 0.00039
O30 -0.00083 -0.00104 -0.00040
O31 -0.00027 0.00084 0.00124
O32 0.00009 -0.00002 0.00064
O33 0.00074 -0.00038 -0.00187
O34 -0.00055 0.00021 -0.00055
O35 0.00015 -0.00038 0.00057
O36 0.00102 -0.00098 0.00109

O19 moved by 0.00077 0.01498 0.00000; energy -94700.689212
Tl1 0.00029 0.00082 -0.00137
Tl2 -0.00052 0.00383 0.00671
Tl3 -0.00007 0.00527 0.00047
Tl4 -0.00754 0.00753 -0.00238
K1 0.00175 -0.00145 0.00228
K2 -0.00217 -0.00342 0.00064
K3 0.00007 -0.00232 0.00030
K4 -0.00022 -0.00078 -0.00051
Rb1 0.00020 -0.00129 -0.00014
Rb2 0.00005 0.00115 -0.00115
Rb3 -0.00038 0.00021 0.00045
Rb4 0.00024 0.00631 0.00240
P1 0.00103 -0.00121 -0.00030
P2 -0.00233 -0.02977 -0.00556
P3 0.26359 0.53522 -0.02495
P4 -0.00089 -0.00154 -0.00102
P5 -0.00098 0.00022 0.00284
P6 -0.00312 0.02145 -0.01125
P7 0.00198 -0.00236 -0.00276
P8 -0.00165 0.00183 0.00075
P9 -0.00043 0.00351 -0.00142
P10 -0.00309 -0.00730 0.00203
P11 0.00711 -0.00774 0.00105
P12 -0.00004 -0.00127 0.00161
O1 -0.00077 0.00070 -0.00077
O2 0.01332 0.05818 0.02809
O3 0.02118 -0.00876 0.01056
O4 0.00012 0.00096 0.00060
O5 -0.00039 0.00036 -0.00038
O6 0.00448 0.00571 0.00172
O7 -0.00136 0.00111 -0.00089
O8 0.00058 0.00066 0.00029
O9 -0.00043 0.00220 0.00041
O10 -0.00283 0.00631 0.00510
O11 0.02105 0.02700 -0.01394
O12 -0.00003 0.00046 0.00051
O13 0.00073 0.00004 -0.00085
O14 -0.00600 -0.00415 -0.00167
O15 0.00097 0.00227 -0.00085
O16 0.00067 -0.00166 -0.00131
O17 -0.00072 -0.00195 -0.00004
O18 0.00401 -0.00399 0.00241
O19 -0.30555 -0.62353 0.00384
O20 0.00072 -0.00040 0.00014
O21 0.00137 -0.00129 -0.00089
O22 -0.00063 -0.00394 0.00246
O23 -0.00182 -0.00132 0.00146
O24 0.00103 -0.00294 -0.00128
O25 0.00153 -0.00071 0.00064
O26 -0.00085 0.00463 0.00196
O27 -0.00514 0.00740 -0.00253
O28 -0.00016 -0.00046 -0.00023
O29 -0.00047 -0.00003 0.00054
O30 0.00166 0.00283 -0.00192
O31 -0.00088 0.00198 -0.00012
O32 0.00023 0.00102 -0.00066
O33 0.00149 -0.00190 0.00234
O34 0.00122 0.00158 -0.00089
O35 -0.00036 0.00356 -0.00126
O36 -0.00081 0.00114 -0.00131

O19 moved by -0.00077 -0.01498 0.00000; energy -94700.688964
Tl1 -0.00005 -0.00084 0.00189
Tl2 0.00053 -0.00385 -0.00616
Tl3 0.00065 -0.00486 -0.00124
Tl4 0.00717 -0.00750 0.00236
K1 -0.00149 0.00162 -0.00279
K2 0.00190 0.00334 -0.00081
K3 -0.00008 0.00213 -0.00022
K4 0.00046 0.00091 0.00009
Rb1 -0.00022 0.00113 0.00050
Rb2 0.00005 -0.00109 0.00145
Rb3 0.00053 -0.00013 -0.00020
Rb4 -0.00036 -0.00581 -0.00218
P1 -0.00128 0.00274 0.00171
P2 0.00406 0.03080 0.00499
P3 -0.29575 -0.58023 0.02579
P4 -0.00041 0.00230 -0.00015
P5 0.00023 0.00005 -0.00039
P6 0.00305 -0.02018 0.01075
P7 -0.00222 0.00234 0.00028
P8 0.00016 -0.00188 -0.00055
P9 -0.00138 -0.00479 0.00311
P10 0.00295 0.00660 -0.00012
P11 -0.00733 0.00777 -0.00230
P12 -0.00074 -0.00022 -0.00281
O1 0.00066 -0.00072 0.00064
O2 -0.01299 -0.06099 -0.02770
O3 -0.02157 0.00745 -0.01014
O4 0.00049 -0.00184 -0.00088
O5 0.00000 -0.00016 0.00030
O6 -0.00528 -0.00647 -0.00151
O7 0.00195 -0.00111 0.00056
O8 0.00001 -0.00056 0.00031
O9 0.00078 -0.00234 -0.00078
O10 0.00221 -0.00622 -0.00620
O11 -0.02213 -0.02795 0.01479
O12 -0.00008 -0.00096 -0.00051
O13 0.00013 -0.00042 -0.00026
O14 0.00627 0.00403 0.00293
O15 -0.00025 -0.00133 0.00098
O16 0.00011 0.00114 0.00105
O17 0.00083 0.00228 -0.00012
O18 -0.00438 0.00379 -0.00240
O19 0.33914 0.67134 -0.00579
O20 -0.00027 0.00050 -0.00017
O21 -0.00132 0.00135 0.00026
O22 0.00089 0.00382 -0.00273
O23 0.00162 0.00083 -0.00075
O24 -0.00127 0.00259 0.00093
O25 -0.00014 0.00159 -0.00096
O26 0.00049 -0.00453 -0.00153
O27 0.00479 -0.00702 0.00334
O28 0.00030 0.00131 0.00012
O29 0.00003 -0.00023 -0.00001
O30 -0.00189 -0.00292 0.00122
O31 0.00093 -0.00194 0.00001
O32 0.00017 -0.00022 0.00103
O33 -0.00081 0.00180 -0.00243
O34 -0.00065 -0.00126 0.00019
O35 -0.00002 -0.00380 0.00169
O36 0.00081 -0.00117 0.00148

O19 moved by 0.00150 0.00105 0.01489; energy -94700.693298
Tl1 0.00060 -0.00094 0.00024
Tl2 -0.00043 0.00176 0.00338
Tl3 0.00237 -0.00114 -0.00511
Tl4 -0.00038 -0.00010 0.00482
K1 -0.00073 0.00156 -0.00171
K2 0.00061 0.00123 0.00147
K3 -0.00038 0.00023 0.00016
K4 0.00019 -0.00037 -0.00071
Rb1 0.00021 0.00024 -0.00090
Rb2 -0.00045 -0.00056 -0.00199
Rb3 0.00058 0.00011 -0.00156
Rb4 -0.00003 0.00268 0.00310
P1 -0.00169 0.00040 -0.00244
P2 -0.00241 -0.01560 0.00069
P3 0.03816 0.04736 0.09271
P4 -0.00131 0.00126 -0.00405
P5 0.00019 0.00204 -0.00403
P6 -0.00809 0.00497 -0.00065
P7 -0.00041 0.00082 0.00800
P8 0.00203 -0.00047 -0.00686
P9 -0.00160 -0.00216 -0.00643
P10 0.00213 0.00059 0.00460
P11 0.00243 0.00062 0.00381
P12 -0.00107 -0.00219 -0.00810
O1 0.00137 -0.00055 0.00273
O2 0.00910 0.05044 0.00840
O3 0.01925 0.01048 -0.01279
O4 0.00046 -0.00015 0.00141
O5 -0.00048 -0.00090 0.00132
O6 0.00270 0.00295 -0.00062
O7 -0.00065 -0.00124 -0.00242
O8 0.00065 -0.00012 0.00160
O9 0.00027 -0.00047 0.00108
O10 -0.00097 0.00343 0.00178
O11 -0.01715 -0.03632 -0.00309
O12 -0.00039 -0.00017 0.00174
O13 0.00145 -0.00134 0.00186
O14 0.00327 -0.00416 -0.00270
O15 -0.00039 0.00084 -0.00266
O16 -0.00025 0.00102 0.00283
O17 0.00105 0.00073 0.00215
O18 0.00105 0.00012 -0.00285
O19 -0.04886 -0.07239 -0.09208
O20 -0.00128 -0.00020 0.00350
O21 -0.00048 -0.00294 0.00328
O22 0.00315 -0.00031 0.00037
O23 0.00013 0.00260 -0.00312
O24 -0.00266 0.00226 0.00459
O25 0.00141 -0.00011 0.00307
O26 -0.00072 -0.00114 -0.00170
O27 -0.00262 0.00399 -0.00439
O28 -0.00022 0.00294 0.00364
O29 0.00015 0.00115 0.00160
O30 -0.00112 -0.00146 -0.00248
O31 -0.00033 -0.00007 -0.00224
O32 0.00058 0.00023 0.00274
O33 0.00149 0.00016 0.00350
O34 -0.00007 -0.00084 -0.00137
O35 -0.00024 0.00052 -0.00163
O36 0.00083 -0.00134 0.00451

O19 moved by -0.00150 -0.00105 -0.01489; energy -94700.693309
Tl1 -0.00035 0.00095 0.00025
Tl2 0.00056 -0.00178 -0.00329
Tl3 -0.00179 0.00160 0.00433
Tl4 0.00000 0.00006 -0.00485
K1 0.00102 -0.00139 0.00124
K2 -0.00093 -0.00134 -0.00163
K3 0.00036 -0.00045 -0.00009
K4 0.00006 0.00049 0.00030
Rb1 -0.00022 -0.00041 0.00125
Rb2 0.00056 0.00064 0.00226
Rb3 -0.00045 -0.00003 0.00182
Rb4 -0.00015 -0.00279 -0.00318
P1 0.00146 0.00107 0.00390
P2 0.00408 0.01616 -0.00126
P3 -0.03527 -0.04116 -0.09283
P4 0.00000 -0.00051 0.00288
P5 -0.00095 -0.00174 0.00648
P6 0.00806 -0.00363 -0.00001
P7 0.00016 -0.00091 -0.01045
P8 -0.00352 0.00046 0.00706
P9 -0.00021 0.00090 0.00809
P10 -0.00225 -0.00135 -0.00276
P11 -0.00255 -0.00063 -0.00507
P12 0.00032 0.00066 0.00698
O1 -0.00151 0.00055 -0.00290
O2 -0.00834 -0.05226 -0.00702
O3 -0.01969 -0.01213 0.01349
O4 0.00015 -0.00073 -0.00171
O5 0.00009 0.00108 -0.00140
O6 -0.00342 -0.00362 0.00084
O7 0.00120 0.00122 0.00210
O8 -0.00006 0.00022 -0.00100
O9 0.00009 0.00034 -0.00149
O10 0.00029 -0.00322 -0.00277
O11 0.01671 0.03576 0.00328
O12 0.00028 -0.00032 -0.00173
O13 -0.00058 0.00095 -0.00296
O14 -0.00297 0.00406 0.00400
O15 0.00108 0.00011 0.00279
O16 0.00104 -0.00157 -0.00311
O17 -0.00094 -0.00042 -0.00231
O18 -0.00135 -0.00032 0.00289
O19 0.04627 0.06881 0.09127
O20 0.00172 0.00030 -0.00351
O21 0.00055 0.00294 -0.00390
O22 -0.00295 0.00015 -0.00063
O23 -0.00030 -0.00303 0.00381
O24 0.00243 -0.00265 -0.00493
O25 -0.00002 0.00098 -0.00338
O26 0.00035 0.00128 0.00216
O27 0.00221 -0.00356 0.00519
O28 0.00036 -0.00209 -0.00376
O29 -0.00058 -0.00139 -0.00108
O30 0.00087 0.00138 0.00184
O31 0.00040 0.00015 0.00212
O32 -0.00018 0.00059 -0.00239
O33 -0.00079 -0.00023 -0.00357
O34 0.00064 0.00119 0.00070
O35 -0.00017 -0.00075 0.00205
O36 -0.00086 0.00135 -0.00439

O20 moved by 0.01500 -0.00001 0.00000; energy -94700.688151
Tl1 0.00367 -0.00129 0.00200
Tl2 -0.00183 0.00228 0.00332
Tl3 0.00227 0.00005 0.00675
Tl4 0.00017 0.00009 -0.00129
K1 -0.00126 0.00012 -0.00079
K2 0.00024 -0.00005 -0.00035
K3 -0.00031 -0.00015 -0.00010
K4 0.00082 0.00012 -0.00074
Rb1 -0.00025 -0.00153 0.00126
Rb2 0.00280 -0.00213 0.00347
Rb3 0.00260 -0.00021 0.00005
Rb4 -0.00082 -0.00048 0.00003
P1 -0.00298 -0.00112 0.00078
P2 0.00035 0.00135 -0.00026
P3 -0.00131 0.00087 0.00243
P4 -0.00033 0.00348 0.00049
P5 0.02081 -0.01222 -0.01706
P6 0.00306 0.00023 -0.00232
P7 0.00032 -0.00151 0.00035
P8 0.66327 0.08730 -0.01526
P9 -0.03363 0.00302 -0.00543
P10 0.00156 -0.00090 0.00104
P11 -0.00045 0.00002 -0.00101
P12 -0.00310 0.00301 0.00014
O1 0.00153 -0.00079 0.00051
O2 0.00079 -0.00119 -0.00032
O3 -0.00062 -0.00102 0.00021
O4 0.00056 -0.00032 -0.00032
O5 -0.00241 0.00463 0.00346
O6 -0.00072 -0.00052 0.00014
O7 0.00059 0.00005 -0.00009
O8 0.00086 -0.00096 -0.00026
O9 0.00066 0.00064 -0.00053
O10 0.00053 -0.00023 -0.00055
O11 0.00089 -0.00160 -0.00176
O12 -0.00111 -0.00156 0.00005
O13 -0.00692 -0.00319 -0.00298
O14 -0.00020 0.00059 0.00091
O15 -0.00070 0.00105 -0.00076
O16 0.01474 0.02774 0.01588
O17 0.01022 0.00331 0.00042
O18 -0.00184 -0.00050 0.00025
O19 0.00131 0.00049 -0.00187
O20 -0.77617 -0.09542 -0.00916
O21 -0.00389 -0.00085 0.00473
O22 0.00062 0.00095 0.00261
O23 -0.00196 0.00175 -0.00143
O24 0.03809 0.00423 -0.01560
O25 0.05671 -0.01323 0.02652
O26 -0.00039 0.00036 0.00039
O27 0.00001 -0.00001 0.00040
O28 0.00603 -0.00331 -0.00238
O29 0.00068 0.00203 -0.00007
O30 -0.00098 -0.00084 -0.00066
O31 0.00021 0.00070 -0.00030
O32 0.00061 -0.00091 -0.00029
O33 0.00581 -0.00273 0.00503
O34 -0.00055 0.00078 0.00018
O35 -0.00005 -0.00005 0.00057
O36 0.00145 -0.00046 -0.00047

O20 moved by -0.01500 0.00001 0.00000; energy -94700.687774
Tl1 -0.00345 0.00130 -0.00144
Tl2 0.00182 -0.00241 -0.00283
Tl3 -0.00159 0.00037 -0.00753
Tl4 -0.00061 -0.00012 0.00126
K1 0.00155 0.00006 0.00031
K2 -0.00054 -0.00003 0.00018
K3 0.00030 -0.00005 0.00017
K4 -0.00058 -0.00001 0.00031
Rb1 0.00022 0.00138 -0.00091
Rb2 -0.00202 0.00200 -0.00289
Rb3 -0.00245 0.00028 0.00019
Rb4 0.00064 0.00024 -0.00011
P1 0.00277 0.00261 0.00065
P2 0.00133 -0.00057 -0.00032
P3 0.00166 0.00092 -0.00325
P4 -0.00090 -0.00275 -0.00167
P5 -0.02172 0.01246 0.01951
P6 -0.00300 0.00089 0.00199
P7 -0.00053 0.00139 -0.00280
P8 -0.73726 -0.09989 0.01600
P9 0.03200 -0.00435 0.00711
P10 -0.00168 0.00017 0.00085
P11 0.00029 0.00001 -0.00024
P12 0.00231 -0.00463 -0.00134
O1 -0.00166 0.00079 -0.00067
O2 -0.00008 -0.00002 0.00175
O3 0.00003 -0.00066 0.00008
O4 0.00004 -0.00056 0.00004
O5 0.00202 -0.00447 -0.00356
O6 0.00000 -0.00018 0.00008
O7 -0.00002 -0.00008 -0.00025
O8 -0.00031 0.00104 0.00086
O9 -0.00031 -0.00079 0.00013
O10 -0.00119 0.00040 -0.00042
O11 -0.00129 0.00134 0.00201
O12 0.00097 0.00109 -0.00005
O13 0.00779 0.00284 0.00189
O14 0.00052 -0.00065 0.00038
O15 0.00138 -0.00009 0.00088
O16 -0.01408 -0.02877 -0.01630
O17 -0.01014 -0.00300 -0.00061
O18 0.00146 0.00032 -0.00027
O19 -0.00112 -0.00038 0.00145
O20 0.85066 0.10849 0.00862
O21 0.00399 0.00086 -0.00532
O22 -0.00037 -0.00107 -0.00293
O23 0.00179 -0.00216 0.00212
O24 -0.03925 -0.00468 0.01587
O25 -0.05651 0.01450 -0.02758
O26 0.00003 -0.00024 0.00005
O27 -0.00040 0.00044 0.00039
O28 -0.00591 0.00425 0.00230
O29 -0.00112 -0.00228 0.00060
O30 0.00074 0.00075 0.00000
O31 -0.00014 -0.00062 0.00018
O32 -0.00018 0.00174 0.00067
O33 -0.00520 0.00272 -0.00521
O34 0.00113 -0.00045 -0.00088
O35 -0.00035 -0.00019 -0.00015
O36 -0.00147 0.00045 0.00063

O20 moved by 0.00077 0.01498 0.00000; energy -94700.693122
Tl1 -0.00007 0.00107 0.00277
Tl2 -0.00005 0.00043 -0.00004
Tl3 0.00056 0.00501 0.00104
Tl4 -0.00060 0.00137 -0.00031
K1 -0.00057 0.00019 -0.00168
K2 0.00019 -0.00035 -0.00084
K3 -0.00012 -0.00126 0.00022
K4 0.00027 -0.00172 0.00019
Rb1 -0.00040 -0.00268 0.00165
Rb2 -0.00266 0.00315 -0.00049
Rb3 0.00060 0.00883 0.00314
Rb4 -0.00021 -0.00068 0.00021
P1 -0.00005 -0.00610 -0.00025
P2 0.00091 0.00162 0.00109
P3 -0.00048 0.00203 0.00116
P4 0.00415 -0.01076 0.00171
P5 0.00731 -0.01387 -0.02332
P6 0.00121 0.00104 -0.00236
P7 -0.00002 -0.00134 -0.00086
P8 0.12576 0.10814 0.00078
P9 0.00520 -0.00091 0.00173
P10 0.00071 -0.00199 -0.00002
P11 -0.00033 -0.00101 -0.00138
P12 0.00047 -0.00314 0.00049
O1 -0.00104 0.00176 -0.00101
O2 0.00057 -0.00184 -0.00024
O3 -0.00014 -0.00136 0.00060
O4 0.00007 0.00538 0.00139
O5 -0.00026 0.00568 0.00363
O6 -0.00066 -0.00054 -0.00031
O7 0.00075 0.00035 -0.00054
O8 -0.00094 0.00160 -0.00003
O9 0.00007 0.00242 -0.00034
O10 -0.00005 -0.00012 -0.00131
O11 0.00031 -0.00174 -0.00096
O12 -0.00126 0.00363 -0.00163
O13 -0.00281 0.00908 0.00149
O14 -0.00007 0.00030 0.00097
O15 -0.00005 0.00091 -0.00006
O16 0.04052 0.02575 0.01858
O17 -0.00203 -0.00354 0.00025
O18 -0.00086 -0.00100 0.00055
O19 0.00046 -0.00039 -0.00055
O20 -0.14387 -0.11823 -0.00279
O21 -0.00145 -0.00238 0.00676
O22 0.00051 -0.00081 0.00154
O23 -0.00061 0.00051 -0.00030
O24 -0.00184 -0.01987 0.00212
O25 -0.02576 -0.00512 -0.01242
O26 -0.00029 0.00132 0.00096
O27 -0.00020 0.00024 0.00018
O28 0.00003 0.00091 0.00002
O29 0.00102 0.00287 -0.00094
O30 -0.00047 0.00030 -0.00024
O31 0.00018 0.00078 -0.00012
O32 -0.00107 0.00197 -0.00022
O33 -0.00065 0.00064 -0.00140
O34 -0.00063 0.00188 0.00093
O35 -0.00006 0.00050 0.00060
O36 0.00082 0.00109 0.00018

O20 moved by -0.00077 -0.01498 0.00000; energy -94700.693133
Tl1 0.00036 -0.00109 -0.00224
Tl2 0.00004 -0.00049 0.00058
Tl3 0.00000 -0.00459 -0.00176
Tl4 0.00018 -0.00142 0.00026
K1 0.00085 -0.00002 0.00120
K2 -0.00049 0.00027 0.00068
K3 0.00009 0.00105 -0.00016
K4 -0.00001 0.00185 -0.00060
Rb1 0.00039 0.00252 -0.00131
Rb2 0.00274 -0.00305 0.00077
Rb3 -0.00038 -0.00800 -0.00256
Rb4 0.00002 0.00045 -0.00029
P1 -0.00023 0.00760 0.00171
P2 0.00075 -0.00085 -0.00162
P3 0.00082 -0.00025 -0.00196
P4 -0.00551 0.01154 -0.00291
P5 -0.00807 0.01416 0.02581
P6 -0.00116 0.00010 0.00199
P7 -0.00020 0.00123 -0.00161
P8 -0.12458 -0.10550 -0.00071
P9 -0.00729 -0.00037 -0.00013
P10 -0.00078 0.00126 0.00186
P11 0.00020 0.00104 0.00013
P12 -0.00124 0.00171 -0.00163
O1 0.00093 -0.00178 0.00086
O2 0.00014 0.00062 0.00165
O3 -0.00045 -0.00032 -0.00030
O4 0.00055 -0.00628 -0.00170
O5 -0.00015 -0.00552 -0.00371
O6 -0.00006 -0.00015 0.00052
O7 -0.00019 -0.00037 0.00020
O8 0.00155 -0.00150 0.00064
O9 0.00030 -0.00256 -0.00008
O10 -0.00061 0.00032 0.00031
O11 -0.00070 0.00149 0.00118
O12 0.00116 -0.00415 0.00166
O13 0.00368 -0.00968 -0.00268
O14 0.00039 -0.00036 0.00033
O15 0.00073 0.00004 0.00019
O16 -0.04088 -0.02695 -0.01925
O17 0.00218 0.00389 -0.00039
O18 0.00048 0.00083 -0.00056
O19 -0.00025 0.00050 0.00012
O20 0.14225 0.11588 0.00293
O21 0.00152 0.00241 -0.00738
O22 -0.00024 0.00067 -0.00183
O23 0.00043 -0.00093 0.00100
O24 0.00191 0.01962 -0.00246
O25 0.02748 0.00579 0.01214
O26 -0.00009 -0.00119 -0.00051
O27 -0.00020 0.00020 0.00060
O28 0.00016 -0.00012 -0.00015
O29 -0.00143 -0.00311 0.00143
O30 0.00020 -0.00040 -0.00042
O31 -0.00011 -0.00070 0.00001
O32 0.00145 -0.00118 0.00058
O33 0.00135 -0.00074 0.00135
O34 0.00118 -0.00153 -0.00158
O35 -0.00034 -0.00074 -0.00018
O36 -0.00081 -0.00113 -0.00004

O20 moved by 0.00150 0.00105 0.01489; energy -94700.693257
Tl1 0.00017 0.00315 -0.00526
Tl2 0.00084 -0.00237 -0.00245
Tl3 0.00082 -0.00055 0.00383
Tl4 -0.00064 -0.00062 -0.00316
K1 0.00008 -0.00080 -0.00048
K2 -0.00024 -0.00042 -0.00137
K3 -0.00016 0.00006 -0.00024
K4 -0.00002 0.00091 -0.00020
Rb1 0.00002 -0.00010 0.00163
Rb2 0.00381 -0.00041 0.00429
Rb3 0.00020 0.00254 0.00376
Rb4 0.00025 0.00101 -0.00139
P1 0.00082 0.00246 0.00286
P2 0.00067 -0.00068 -0.00461
P3 -0.00044 0.00028 -0.00845
P4 0.00088 -0.00048 0.00765
P5 0.00152 -0.00944 -0.00199
P6 -0.00024 -0.00104 -0.00838
P7 -0.00008 0.00111 -0.00754
P8 0.07322 0.02238 0.09658
P9 -0.01479 0.00261 0.00255
P10 -0.00055 0.00068 -0.00141
P11 0.00035 0.00129 -0.00343
P12 0.00016 0.00143 0.00396
O1 -0.00085 -0.00017 -0.00157
O2 0.00001 0.00110 0.00397
O3 0.00127 -0.00166 0.00387
O4 0.00023 -0.00082 -0.00250
O5 -0.00003 0.00251 0.00000
O6 0.00040 -0.00048 0.00158
O7 -0.00037 -0.00036 0.00271
O8 -0.00012 -0.00043 -0.00168
O9 -0.00009 -0.00013 -0.00050
O10 -0.00144 -0.00072 0.00134
O11 -0.00122 0.00131 0.00475
O12 0.00047 -0.00206 -0.00307
O13 -0.00224 0.00484 -0.00331
O14 -0.00010 0.00203 0.00380
O15 0.00162 -0.00052 0.00253
O16 0.01837 0.01307 -0.01057
O17 0.00276 0.00175 -0.00205
O18 -0.00003 0.00058 0.00299
O19 0.00004 0.00023 0.00310
O20 -0.09937 -0.02101 -0.09650
O21 0.00080 0.00234 0.00089
O22 0.00040 0.00129 0.00447
O23 0.00136 -0.00295 0.00455
O24 -0.04234 -0.00307 -0.00242
O25 0.04905 -0.01143 0.00699
O26 -0.00040 -0.00028 0.00169
O27 0.00035 -0.00010 0.00213
O28 0.00332 -0.00344 -0.00515
O29 -0.00056 -0.00215 -0.00156
O30 0.00016 0.00044 0.00060
O31 -0.00001 -0.00050 0.00143
O32 -0.00053 0.00009 -0.00165
O33 0.00187 -0.00175 0.00176
O34 -0.00018 0.00062 0.00085
O35 -0.00027 -0.00105 0.00174
O36 0.00103 -0.00014 -0.00203

O20 moved by -0.00150 -0.00105 -0.01489; energy -94700.693263
Tl1 0.00013 -0.00312 0.00578
Tl2 -0.00086 0.00229 0.00300
Tl3 -0.00011 0.00107 -0.00508
Tl4 0.00021 0.00058 0.00311
K1 0.00019 0.00098 -0.00003
K2 -0.00005 0.00035 0.00119
K3 0.00014 -0.00026 0.00032
K4 0.00027 -0.00079 -0.00024
Rb1 -0.00004 -0.00007 -0.00127
Rb2 -0.00360 0.00044 -0.00398
Rb3 -0.00002 -0.00232 -0.00349
Rb4 -0.00045 -0.00126 0.00131
P1 -0.00107 -0.00098 -0.00143
P2 0.00099 0.00147 0.00407
P3 0.00076 0.00152 0.00770
P4 -0.00218 0.00121 -0.00881
P5 -0.00210 0.00964 0.00412
P6 0.00030 0.00216 0.00802
P7 -0.00013 -0.00126 0.00511
P8 -0.06977 -0.02169 -0.09540
P9 0.01277 -0.00384 -0.00093
P10 0.00047 -0.00140 0.00331
P11 -0.00049 -0.00124 0.00218
P12 -0.00096 -0.00294 -0.00514
O1 0.00073 0.00016 0.00142
O2 0.00070 -0.00233 -0.00257
O3 -0.00186 -0.00002 -0.00358
O4 0.00038 -0.00005 0.00221
O5 -0.00039 -0.00228 -0.00002
O6 -0.00112 -0.00022 -0.00137
O7 0.00093 0.00031 -0.00303
O8 0.00071 0.00053 0.00228
O9 0.00045 -0.00001 0.00011
O10 0.00077 0.00090 -0.00235
O11 0.00084 -0.00160 -0.00455
O12 -0.00059 0.00156 0.00306
O13 0.00308 -0.00525 0.00222
O14 0.00041 -0.00208 -0.00251
O15 -0.00096 0.00148 -0.00243
O16 -0.01758 -0.01358 0.01069
O17 -0.00261 -0.00144 0.00193
O18 -0.00036 -0.00076 -0.00301
O19 0.00017 -0.00012 -0.00356
O20 0.09545 0.01988 0.09569
O21 -0.00077 -0.00239 -0.00143
O22 -0.00012 -0.00140 -0.00476
O23 -0.00156 0.00257 -0.00388
O24 0.04183 0.00277 0.00205
O25 -0.04816 0.01261 -0.00730
O26 0.00003 0.00038 -0.00125
O27 -0.00075 0.00053 -0.00135
O28 -0.00319 0.00431 0.00507
O29 0.00013 0.00192 0.00209
O30 -0.00042 -0.00054 -0.00127
O31 0.00008 0.00059 -0.00156
O32 0.00094 0.00071 0.00202
O33 -0.00117 0.00167 -0.00183
O34 0.00074 -0.00028 -0.00155
O35 -0.00013 0.00080 -0.00131
O36 -0.00103 0.00013 0.00217

O21 moved by 0.01500 -0.00001 0.00000; energy -94700.693370
Tl1 0.00069 -0.00065 -0.00006
Tl2 -0.00037 0.00022 0.00028
Tl3 0.00361 -0.00037 -0.00116
Tl4 0.00244 -0.00165 0.00194
K1 -0.00719 -0.00084 -0.00012
K2 0.00243 -0.00026 -0.00015
K3 -0.00015 0.00015 -0.00028
K4 0.00055 -0.00152 -0.00063
Rb1 -0.00034 -0.00051 0.00143
Rb2 -0.00083 -0.00044 -0.00018
Rb3 0.00044 0.00019 -0.00038
Rb4 -0.00087 -0.00027 0.00059
P1 -0.00270 0.00089 0.00135
P2 -0.00015 0.00096 -0.00003
P3 -0.00039 -0.00272 0.00450
P4 -0.00676 0.01207 -0.01295
P5 0.08832 0.03104 -0.03255
P6 0.00268 0.00069 0.00063
P7 0.00072 0.00042 -0.00064
P8 0.00670 0.01215 0.00319
P9 -0.00502 0.00272 0.00062
P10 -0.00013 -0.00062 0.00055
P11 -0.00182 -0.00125 -0.00214
P12 -0.00215 0.00025 -0.00137
O1 0.00182 -0.00063 0.00073
O2 0.00066 -0.00071 -0.00062
O3 -0.00128 0.00008 -0.00081
O4 0.00017 -0.00457 0.00007
O5 -0.01265 0.02427 -0.01856
O6 -0.00004 -0.00026 -0.00022
O7 0.00076 0.00107 0.00132
O8 0.00525 -0.00125 0.00218
O9 0.00093 -0.00060 -0.00059
O10 0.00014 -0.00006 -0.00071
O11 0.00326 0.00181 -0.00391
O12 -0.00117 -0.00136 0.00595
O13 0.01910 -0.03246 0.04798
O14 -0.00010 -0.00043 0.00022
O15 -0.00020 0.00043 -0.00016
O16 -0.00893 -0.00550 -0.02524
O17 0.00399 -0.00211 -0.00016
O18 -0.00199 -0.00032 0.00183
O19 0.00275 0.00127 -0.00110
O20 -0.00374 -0.00126 0.00127
O21 -0.09219 -0.02469 0.02933
O22 -0.00049 0.00001 -0.00010
O23 -0.00221 -0.00053 -0.00102
O24 -0.00018 -0.00250 -0.00182
O25 0.00160 -0.00254 -0.00094
O26 -0.00013 0.00065 0.00081
O27 0.00091 -0.00002 0.00064
O28 0.00090 -0.00050 -0.00049
O29 -0.00005 0.00272 0.00108
O30 -0.00001 -0.00008 -0.00038
O31 -0.00034 -0.00051 -0.00018
O32 0.00094 0.00056 0.00009
O33 0.00191 -0.00080 -0.00009
O34 0.00002 0.00017 -0.00015
O35 0.00039 0.00045 0.00098
O36 0.00049 -0.00044 0.00031

O21 moved by -0.01500 0.00001 0.00000; energy -94700.693378
Tl1 -0.00043 0.00067 0.00061
Tl2 0.00037 -0.00032 0.00026
Tl3 -0.00293 0.00092 0.00036
Tl4 -0.00286 0.00166 -0.00204
K1 0.00747 0.00107 -0.00040
K2 -0.00272 0.00016 -0.00008
K3 0.00013 -0.00036 0.00036
K4 -0.00030 0.00161 0.00019
Rb1 0.00031 0.00034 -0.00104
Rb2 0.00093 0.00052 0.00047
Rb3 -0.00029 -0.00012 0.00064
Rb4 0.00068 0.00002 -0.00067
P1 0.00246 0.00056 0.00006
P2 0.00182 -0.00016 -0.00048
P3 0.00075 0.00451 -0.00526
P4 0.00550 -0.01142 0.01193
P5 -0.08808 -0.02738 0.03035
P6 -0.00265 0.00043 -0.00095
P7 -0.00094 -0.00057 -0.00179
P8 -0.00813 -0.01190 -0.00294
P9 0.00315 -0.00405 0.00097
P10 0.00004 -0.00011 0.00136
P11 0.00169 0.00133 0.00089
P12 0.00135 -0.00179 0.00020
O1 -0.00193 0.00063 -0.00087
O2 0.00005 -0.00053 0.00200
O3 0.00068 -0.00176 0.00109
O4 0.00044 0.00370 -0.00035
O5 0.01247 -0.02434 0.01842
O6 -0.00068 -0.00044 0.00043
O7 -0.00021 -0.00113 -0.00168
O8 -0.00466 0.00135 -0.00158
O9 -0.00058 0.00047 0.00020
O10 -0.00080 0.00024 -0.00031
O11 -0.00361 -0.00204 0.00408
O12 0.00105 0.00086 -0.00593
O13 -0.01802 0.03176 -0.04849
O14 0.00042 0.00038 0.00106
O15 0.00087 0.00054 0.00026
O16 0.00989 0.00495 0.02497
O17 -0.00389 0.00246 0.00005
O18 0.00163 0.00014 -0.00188
O19 -0.00257 -0.00115 0.00064
O20 0.00414 0.00132 -0.00129
O21 0.09048 0.02163 -0.02586
O22 0.00076 -0.00014 -0.00023
O23 0.00203 0.00015 0.00169
O24 -0.00007 0.00210 0.00144
O25 -0.00017 0.00338 0.00069
O26 -0.00024 -0.00054 -0.00038
O27 -0.00131 0.00045 0.00013
O28 -0.00075 0.00138 0.00040
O29 -0.00038 -0.00292 -0.00054
O30 -0.00025 -0.00002 -0.00030
O31 0.00041 0.00061 0.00005
O32 -0.00053 0.00026 0.00028
O33 -0.00123 0.00074 0.00003
O34 0.00055 0.00017 -0.00056
O35 -0.00079 -0.00071 -0.00055
O36 -0.00050 0.00043 -0.00017

O21 moved by 0.00077 0.01498 0.00000; energy -94700.691616
Tl1 -0.00010 0.00190 0.00109
Tl2 0.00012 -0.00087 0.00163
Tl3 0.00127 0.00159 -0.00206
Tl4 -0.00163 0.00201 0.00040
K1 -0.00252 0.00353 -0.00237
K2 0.00010 0.00365 -0.00143
K3 0.00008 -0.00081 0.00098
K4 -0.00018 -0.00578 -0.00200
Rb1 -0.00070 -0.00044 0.00406
Rb2 0.00017 0.00187 0.00012
Rb3 0.00022 -0.00154 0.00014
Rb4 -0.00026 -0.00282 0.00027
P1 0.00042 -0.01040 -0.00099
P2 0.00133 0.00418 0.00076
P3 0.00123 0.00625 0.00304
P4 0.00538 -0.01092 0.01154
P5 0.03340 0.30008 -0.27176
P6 -0.00157 -0.00073 0.00194
P7 -0.00036 -0.00523 0.00164
P8 0.00099 0.00965 -0.00813
P9 0.00171 -0.00567 -0.00343
P10 -0.00020 -0.00284 0.00328
P11 -0.00052 0.00152 -0.00430
P12 -0.00212 -0.00764 -0.00025
O1 -0.00061 0.00318 -0.00113
O2 0.00052 -0.00395 -0.00158
O3 -0.00075 -0.00128 -0.00112
O4 -0.00159 0.00511 0.00115
O5 0.01429 0.03227 -0.04450
O6 -0.00086 -0.00142 0.00032
O7 0.00085 -0.00233 0.00110
O8 -0.00215 0.00107 -0.00193
O9 -0.00083 0.00395 -0.00021
O10 -0.00023 -0.00113 -0.00154
O11 0.00036 -0.00303 -0.00105
O12 0.00032 0.00035 -0.00531
O13 -0.01633 0.00452 -0.02715
O14 0.00020 0.00133 0.00028
O15 -0.00050 0.00239 -0.00182
O16 -0.00415 -0.02111 0.00749
O17 0.00202 -0.00120 0.00251
O18 0.00133 0.00002 -0.00317
O19 -0.00341 -0.00102 -0.00278
O20 -0.00087 -0.00240 0.00271
O21 -0.02729 -0.32346 0.33151
O22 0.00105 -0.00010 -0.00136
O23 -0.00041 0.00305 -0.00157
O24 -0.00069 -0.00222 0.00067
O25 -0.00100 0.00218 0.00688
O26 -0.00036 0.00067 0.00091
O27 0.00034 -0.00080 0.00113
O28 -0.00030 0.00486 0.00275
O29 0.00055 0.00811 0.00184
O30 -0.00005 0.00083 -0.00103
O31 0.00052 0.00266 -0.00031
O32 0.00135 0.00332 -0.00036
O33 0.00138 0.00190 0.00153
O34 0.00040 0.00123 -0.00172
O35 0.00061 0.00008 0.00307
O36 0.00005 0.00180 -0.00041

O21 moved by -0.00077 -0.01498 0.00000; energy -94700.691577
Tl1 0.00036 -0.00188 -0.00055
Tl2 -0.00013 0.00077 -0.00109
Tl3 -0.00048 -0.00094 0.00126
Tl4 0.00116 -0.00203 -0.00051
K1 0.00279 -0.00338 0.00187
K2 -0.00030 -0.00387 0.00108
K3 -0.00010 0.00060 -0.00090
K4 0.00043 0.00591 0.00159
Rb1 0.00068 0.00025 -0.00372
Rb2 -0.00007 -0.00179 0.00017
Rb3 -0.00007 0.00162 0.00011
Rb4 0.00007 0.00256 -0.00033
P1 -0.00067 0.01182 0.00240
P2 0.00033 -0.00339 -0.00129
P3 -0.00088 -0.00443 -0.00382
P4 -0.00662 0.01154 -0.01256
P5 -0.03512 -0.30715 0.29404
P6 0.00162 0.00186 -0.00226
P7 0.00015 0.00509 -0.00407
P8 -0.00238 -0.00915 0.00834
P9 -0.00354 0.00441 0.00504
P10 0.00010 0.00210 -0.00138
P11 0.00037 -0.00150 0.00305
P12 0.00135 0.00612 -0.00094
O1 0.00048 -0.00317 0.00098
O2 0.00020 0.00271 0.00298
O3 0.00016 -0.00040 0.00140
O4 0.00221 -0.00591 -0.00142
O5 -0.01546 -0.03326 0.04573
O6 0.00014 0.00072 -0.00012
O7 -0.00028 0.00230 -0.00142
O8 0.00271 -0.00096 0.00252
O9 0.00119 -0.00406 -0.00019
O10 -0.00044 0.00131 0.00053
O11 -0.00074 0.00274 0.00128
O12 -0.00044 -0.00083 0.00529
O13 0.01720 -0.00453 0.02600
O14 0.00011 -0.00139 0.00100
O15 0.00117 -0.00143 0.00193
O16 0.00502 0.02048 -0.00846
O17 -0.00186 0.00147 -0.00262
O18 -0.00171 -0.00020 0.00314
O19 0.00359 0.00112 0.00233
O20 0.00125 0.00243 -0.00270
O21 0.02872 0.33126 -0.35258
O22 -0.00078 -0.00003 0.00103
O23 0.00022 -0.00346 0.00224
O24 0.00045 0.00177 -0.00104
O25 0.00235 -0.00127 -0.00701
O26 -0.00001 -0.00055 -0.00048
O27 -0.00074 0.00124 -0.00036
O28 0.00043 -0.00400 -0.00284
O29 -0.00098 -0.00830 -0.00129
O30 -0.00021 -0.00092 0.00036
O31 -0.00045 -0.00257 0.00018
O32 -0.00094 -0.00251 0.00074
O33 -0.00068 -0.00198 -0.00160
O34 0.00017 -0.00089 0.00102
O35 -0.00101 -0.00031 -0.00265
O36 -0.00006 -0.00181 0.00057

O21 moved by 0.00150 0.00105 0.01489; energy -94700.690020
Tl1 -0.00020 -0.00059 -0.00505
Tl2 0.00012 -0.00014 -0.00300
Tl3 0.00348 0.00436 0.00627
Tl4 -0.00034 0.00232 0.00000
K1 -0.00090 -0.00120 0.00463
K2 0.00013 -0.00043 0.00257
K3 -0.00010 0.00027 -0.00194
K4 0.00024 0.00120 0.00199
Rb1 0.00067 0.00209 -0.00274
Rb2 0.00032 -0.00133 -0.00178
Rb3 -0.00016 -0.00001 -0.00092
Rb4 -0.00029 0.00065 0.00067
P1 -0.00200 0.00523 0.00822
P2 0.00168 -0.00168 -0.00612
P3 -0.00044 -0.00042 -0.00516
P4 -0.00804 0.01574 -0.01818
P5 -0.02734 -0.28238 0.49649
P6 0.00144 0.00239 -0.00541
P7 -0.00046 0.00113 -0.00295
P8 -0.00478 -0.03700 -0.00934
P9 0.00503 -0.00334 0.00880
P10 -0.00078 -0.00068 -0.00361
P11 -0.00307 -0.00631 -0.00203
P12 0.00058 0.00039 -0.00105
O1 0.00009 -0.00087 -0.00091
O2 0.00011 0.00174 0.00372
O3 0.00078 -0.00165 0.00281
O4 0.00153 -0.00854 -0.00238
O5 -0.00164 -0.00826 -0.00841
O6 -0.00045 0.00002 0.00278
O7 0.00278 0.00306 0.00410
O8 0.00484 -0.00198 0.00293
O9 0.00042 -0.00018 -0.00413
O10 -0.00135 0.00074 0.00294
O11 -0.00285 -0.00160 0.00173
O12 0.00007 -0.00194 0.00646
O13 0.02684 -0.03378 0.03586
O14 0.00014 -0.00032 0.00167
O15 0.00099 -0.00042 0.00181
O16 -0.01260 0.00439 0.05233
O17 -0.00215 0.00129 -0.00332
O18 -0.00146 0.00001 0.00435
O19 0.00429 -0.00069 0.00275
O20 0.00477 0.00655 0.00047
O21 0.01872 0.32812 -0.57264
O22 -0.00118 0.00007 0.00287
O23 -0.00175 -0.00194 -0.00017
O24 -0.00163 0.00668 0.00613
O25 -0.00439 0.00718 -0.00470
O26 -0.00009 0.00231 0.00239
O27 0.00084 0.00085 0.00214
O28 -0.00067 0.00039 -0.00152
O29 -0.00040 -0.00256 -0.00164
O30 0.00038 0.00026 0.00099
O31 0.00007 0.00047 0.00073
O32 -0.00040 -0.00016 0.00033
O33 0.00010 0.00013 -0.00538
O34 -0.00016 -0.00009 0.00221
O35 0.00053 0.00131 -0.00079
O36 0.00009 -0.00086 0.00110

O21 moved by -0.00150 -0.00105 -0.01489; energy -94700.690179
Tl1 0.00045 0.00061 0.00556
Tl2 -0.00012 0.00003 0.00352
Tl3 -0.00290 -0.00388 -0.00712
Tl4 -0.00014 -0.00228 -0.00010
K1 0.00113 0.00137 -0.00514
K2 -0.00029 0.00010 -0.00299
K3 0.00008 -0.00047 0.00201
K4 0.00000 -0.00111 -0.00243
Rb1 -0.00069 -0.00222 0.00312
Rb2 -0.00022 0.00140 0.00207
Rb3 0.00031 0.00008 0.00119
Rb4 0.00011 -0.00089 -0.00077
P1 0.00177 -0.00371 -0.00675
P2 -0.00001 0.00245 0.00557
P3 0.00078 0.00222 0.00433
P4 0.00677 -0.01494 0.01696
P5 0.02289 0.25447 -0.46257
P6 -0.00140 -0.00128 0.00507
P7 0.00024 -0.00125 0.00047
P8 0.00323 0.03655 0.00958
P9 -0.00683 0.00207 -0.00713
P10 0.00069 -0.00005 0.00549
P11 0.00295 0.00641 0.00075
P12 -0.00137 -0.00191 -0.00009
O1 -0.00022 0.00087 0.00074
O2 0.00060 -0.00296 -0.00230
O3 -0.00137 -0.00003 -0.00251
O4 -0.00094 0.00758 0.00207
O5 0.00136 0.00877 0.00773
O6 -0.00026 -0.00072 -0.00257
O7 -0.00226 -0.00313 -0.00446
O8 -0.00419 0.00205 -0.00231
O9 -0.00007 0.00004 0.00372
O10 0.00069 -0.00056 -0.00394
O11 0.00249 0.00133 -0.00148
O12 -0.00018 0.00142 -0.00646
O13 -0.02533 0.03262 -0.03641
O14 0.00018 0.00028 -0.00037
O15 -0.00031 0.00138 -0.00168
O16 0.01266 -0.00500 -0.05081
O17 0.00226 -0.00097 0.00315
O18 0.00108 -0.00018 -0.00438
O19 -0.00413 0.00080 -0.00317
O20 -0.00429 -0.00640 -0.00051
O21 -0.01504 -0.29892 0.53929
O22 0.00145 -0.00019 -0.00318
O23 0.00159 0.00153 0.00089
O24 0.00136 -0.00695 -0.00642
O25 0.00576 -0.00626 0.00431
O26 -0.00028 -0.00221 -0.00195
O27 -0.00124 -0.00042 -0.00135
O28 0.00081 0.00047 0.00141
O29 -0.00003 0.00229 0.00214
O30 -0.00064 -0.00036 -0.00165
O31 0.00000 -0.00039 -0.00085
O32 0.00081 0.00097 0.00002
O33 0.00055 -0.00020 0.00530
O34 0.00073 0.00042 -0.00291
O35 -0.00093 -0.00157 0.00125
O36 -0.00009 0.00084 -0.00097

O22 moved by 0.01500 -0.00001 0.00000; energy -94700.691847
Tl1 -0.00118 -0.00499 -0.00165
Tl2 -0.00485 0.00133 -0.00340
Tl3 0.00081 0.00010 0.00018
Tl4 -0.00185 -0.00056 0.00496
K1 -0.00008 -0.00015 0.00016
K2 0.00019 -0.00011 -0.00003
K3 0.00081 -0.00054 -0.00050
K4 -0.00004 0.00023 0.00030
Rb1 -0.00051 -0.00051 0.00023
Rb2 0.00173 -0.00199 -0.00181
Rb3 0.00206 -0.00101 0.00151
Rb4 0.00007 -0.00009 -0.00032
P1 0.00127 0.00081 0.00164
P2 0.00127 0.00633 -0.00053
P3 0.00668 0.00058 -0.00856
P4 0.00093 0.00038 -0.00050
P5 -0.00045 -0.00048 0.00292
P6 0.27146 -0.05126 -0.26883
P7 -0.00486 0.00616 0.00279
P8 -0.00274 0.00023 0.00139
P9 -0.00181 0.00002 0.00427
P10 -0.00606 -0.00095 -0.00281
P11 -0.00245 -0.00129 -0.00144
P12 -0.00066 -0.00077 0.00371
O1 -0.00092 0.00045 -0.00164
O2 0.00173 -0.00488 0.00636
O3 -0.01677 -0.00221 0.00371
O4 -0.00016 -0.00043 -0.00022
O5 -0.00010 0.00031 -0.00049
O6 -0.00149 -0.00132 0.00036
O7 0.00121 0.00129 -0.00033
O8 -0.00049 -0.00054 -0.00002
O9 -0.00007 0.00005 -0.00059
O10 0.00101 -0.00069 -0.00047
O11 -0.00140 -0.00008 0.00105
O12 -0.00084 0.00018 0.00068
O13 -0.00014 0.00010 -0.00112
O14 -0.00716 -0.00553 -0.00719
O15 0.00201 -0.00152 0.00139
O16 0.00080 -0.00077 -0.00106
O17 0.00029 0.00006 -0.00151
O18 0.04561 -0.00374 -0.04455
O19 -0.00009 -0.00073 0.00296
O20 0.00072 0.00041 0.00017
O21 -0.00058 0.00095 -0.00163
O22 -0.29404 0.06635 0.31672
O23 0.00022 -0.00101 -0.00111
O24 0.00161 -0.00172 -0.00131
O25 0.00091 0.00035 -0.00088
O26 0.00114 0.00131 0.00092
O27 0.00093 -0.00082 0.00144
O28 0.00053 -0.00041 -0.00199
O29 -0.00072 -0.00043 0.00017
O30 0.00182 0.00357 0.00161
O31 0.00012 -0.00200 -0.00047
O32 0.00079 0.00069 -0.00130
O33 0.00098 -0.00053 -0.00184
O34 0.00204 0.00050 0.00063
O35 0.00029 0.00013 0.00025
O36 0.00051 0.00119 -0.00238

O22 moved by -0.01500 0.00001 0.00000; energy -94700.691816
Tl1 0.00139 0.00503 0.00217
Tl2 0.00522 -0.00133 0.00394
Tl3 -0.00023 0.00032 -0.00094
Tl4 0.00140 0.00053 -0.00507
K1 0.00036 0.00033 -0.00065
K2 -0.00049 0.00002 -0.00012
K3 -0.00081 0.00034 0.00056
K4 0.00029 -0.00010 -0.00071
Rb1 0.00049 0.00034 0.00012
Rb2 -0.00163 0.00202 0.00202
Rb3 -0.00197 0.00116 -0.00134
Rb4 -0.00024 -0.00014 0.00024
P1 -0.00149 0.00068 -0.00017
P2 0.00046 -0.00555 -0.00002
P3 -0.00585 0.00116 0.00779
P4 -0.00223 0.00038 -0.00068
P5 -0.00030 0.00078 -0.00049
P6 -0.27630 0.05589 0.28580
P7 0.00444 -0.00613 -0.00506
P8 0.00122 -0.00025 -0.00117
P9 0.00000 -0.00131 -0.00259
P10 0.00589 0.00017 0.00460
P11 0.00231 0.00132 0.00017
P12 -0.00011 -0.00074 -0.00482
O1 0.00078 -0.00045 0.00146
O2 -0.00103 0.00358 -0.00481
O3 0.01619 0.00064 -0.00405
O4 0.00077 -0.00045 -0.00008
O5 -0.00030 -0.00013 0.00041
O6 0.00076 0.00064 -0.00014
O7 -0.00065 -0.00132 0.00001
O8 0.00108 0.00064 0.00063
O9 0.00043 -0.00019 0.00018
O10 -0.00168 0.00087 -0.00051
O11 0.00093 -0.00015 -0.00085
O12 0.00074 -0.00068 -0.00067
O13 0.00101 -0.00049 0.00002
O14 0.00784 0.00508 0.00801
O15 -0.00122 0.00245 -0.00123
O16 -0.00001 0.00023 0.00079
O17 -0.00019 0.00026 0.00136
O18 -0.04749 0.00356 0.04598
O19 0.00020 0.00079 -0.00332
O20 -0.00027 -0.00030 -0.00020
O21 0.00066 -0.00095 0.00103
O22 0.29974 -0.06984 -0.33476
O23 -0.00036 0.00059 0.00173
O24 -0.00185 0.00134 0.00095
O25 0.00049 0.00053 0.00056
O26 -0.00150 -0.00118 -0.00047
O27 -0.00133 0.00124 -0.00066
O28 -0.00039 0.00126 0.00187
O29 0.00028 0.00017 0.00034
O30 -0.00206 -0.00360 -0.00223
O31 -0.00005 0.00202 0.00032
O32 -0.00039 0.00013 0.00165
O33 -0.00031 0.00046 0.00174
O34 -0.00144 -0.00014 -0.00130
O35 -0.00069 -0.00037 0.00018
O36 -0.00052 -0.00118 0.00249

O22 moved by 0.00077 0.01498 0.00000; energy -94700.693266
Tl1 -0.00295 -0.00184 0.00069
Tl2 0.00047 0.00515 -0.00024
Tl3 -0.00017 0.00165 -0.00067
Tl4 -0.00012 0.00147 0.00047
K1 0.00023 -0.00033 -0.00019
K2 -0.00040 -0.00141 0.00041
K3 -0.00063 -0.00376 0.00062
K4 0.00036 -0.00035 -0.00052
Rb1 0.00018 -0.00152 0.00009
Rb2 -0.00175 0.00577 0.00412
Rb3 -0.00094 0.00317 -0.00032
Rb4 -0.00078 -0.00020 -0.00083
P1 0.00029 -0.00080 0.00067
P2 0.00407 -0.00623 0.00279
P3 0.01059 0.00513 0.00645
P4 -0.00167 -0.00236 -0.00176
P5 -0.00055 -0.00082 0.00060
P6 -0.03987 0.09651 0.06731
P7 0.01248 -0.01216 -0.01721
P8 -0.00188 0.00075 -0.00143
P9 -0.00093 0.00195 0.00083
P10 0.00232 -0.00617 0.00118
P11 0.00198 -0.00425 -0.00034
P12 -0.00094 0.00148 0.00315
O1 -0.00057 0.00034 -0.00123
O2 -0.00290 0.00168 -0.00381
O3 -0.00176 -0.00931 -0.02623
O4 0.00050 0.00131 0.00045
O5 -0.00010 0.00072 0.00006
O6 -0.00087 0.00289 -0.00128
O7 0.00038 0.00136 -0.00145
O8 0.00079 0.00162 0.00084
O9 0.00020 0.00070 -0.00019
O10 -0.00028 0.00197 -0.00086
O11 -0.00160 0.00021 -0.00208
O12 -0.00002 0.00116 0.00062
O13 0.00059 0.00023 -0.00033
O14 -0.02261 0.03346 0.05493
O15 -0.00492 0.00330 -0.00041
O16 0.00044 -0.00003 0.00020
O17 -0.00028 -0.00106 0.00084
O18 0.00676 -0.02001 -0.00307
O19 -0.00185 -0.00377 0.00018
O20 0.00124 -0.00072 0.00130
O21 0.00008 0.00002 -0.00025
O22 0.05171 -0.10813 -0.08946
O23 -0.00252 -0.00153 0.00775
O24 -0.00019 -0.00188 -0.00014
O25 0.00145 -0.00044 0.00061
O26 -0.00062 0.00381 0.00128
O27 -0.00230 0.00246 -0.00156
O28 0.00010 -0.00169 -0.00102
O29 0.00009 0.00014 -0.00008
O30 -0.00092 0.00099 -0.00045
O31 -0.00005 0.00585 0.00290
O32 0.00008 0.00026 -0.00082
O33 0.00022 -0.00109 0.00023
O34 -0.00107 0.00226 -0.00038
O35 -0.00066 0.00151 -0.00027
O36 0.00211 0.00059 -0.00269

O22 moved by -0.00077 -0.01498 0.00000; energy -94700.693260
Tl1 0.00326 0.00182 -0.00021
Tl2 -0.00050 -0.00526 0.00072
Tl3 0.00075 -0.00122 -0.00009
Tl4 -0.00032 -0.00151 -0.00045
K1 0.00005 0.00050 -0.00029
K2 0.00010 0.00132 -0.00058
K3 0.00061 0.00355 -0.00055
K4 -0.00011 0.00047 0.00011
Rb1 -0.00020 0.00137 0.00026
Rb2 0.00198 -0.00589 -0.00413
Rb3 0.00103 -0.00306 0.00047
Rb4 0.00059 -0.00003 0.00075
P1 -0.00053 0.00230 0.00080
P2 -0.00246 0.00698 -0.00342
P3 -0.00996 -0.00347 -0.00723
P4 0.00037 0.00313 0.00061
P5 -0.00020 0.00111 0.00186
P6 0.04222 -0.09772 -0.07138
P7 -0.01266 0.01207 0.01480
P8 0.00041 -0.00078 0.00163
P9 -0.00088 -0.00326 0.00088
P10 -0.00240 0.00546 0.00068
P11 -0.00213 0.00429 -0.00092
P12 0.00016 -0.00298 -0.00431
O1 0.00044 -0.00035 0.00107
O2 0.00364 -0.00286 0.00536
O3 0.00118 0.00780 0.02646
O4 0.00011 -0.00220 -0.00076
O5 -0.00030 -0.00053 -0.00014
O6 0.00017 -0.00360 0.00153
O7 0.00018 -0.00139 0.00114
O8 -0.00020 -0.00154 -0.00024
O9 0.00016 -0.00084 -0.00022
O10 -0.00040 -0.00179 -0.00012
O11 0.00117 -0.00043 0.00229
O12 -0.00010 -0.00167 -0.00062
O13 0.00027 -0.00062 -0.00078
O14 0.02267 -0.03286 -0.05252
O15 0.00557 -0.00235 0.00054
O16 0.00035 -0.00050 -0.00047
O17 0.00039 0.00139 -0.00101
O18 -0.00696 0.01983 0.00278
O19 0.00201 0.00387 -0.00061
O20 -0.00082 0.00082 -0.00134
O21 -0.00001 0.00000 -0.00037
O22 -0.05391 0.10979 0.09231
O23 0.00231 0.00109 -0.00699
O24 -0.00006 0.00154 -0.00020
O25 -0.00007 0.00133 -0.00094
O26 0.00025 -0.00370 -0.00083
O27 0.00192 -0.00203 0.00236
O28 0.00004 0.00255 0.00090
O29 -0.00051 -0.00039 0.00060
O30 0.00066 -0.00110 -0.00021
O31 0.00012 -0.00574 -0.00301
O32 0.00033 0.00054 0.00119
O33 0.00046 0.00101 -0.00035
O34 0.00162 -0.00194 -0.00030
O35 0.00026 -0.00176 0.00069
O36 -0.00208 -0.00060 0.00281

O22 moved by 0.00150 0.00105 0.01489; energy -94700.689834
Tl1 -0.00122 -0.00050 0.00485
Tl2 0.00700 0.00178 0.00775
Tl3 -0.00008 -0.00024 -0.00524
Tl4 0.00156 0.00036 -0.00315
K1 -0.00001 0.00053 -0.00197
K2 0.00004 0.00090 -0.00100
K3 -0.00026 -0.00016 0.00254
K4 0.00028 -0.00012 -0.00209
Rb1 0.00017 0.00012 0.00064
Rb2 -0.00105 0.00363 0.00525
Rb3 0.00025 0.00031 0.00244
Rb4 -0.00079 -0.00097 -0.00132
P1 -0.00073 0.00199 -0.00341
P2 0.00071 0.00564 0.00678
P3 -0.03380 0.01106 -0.00630
P4 -0.00260 0.00053 -0.00177
P5 -0.00050 0.00017 -0.00394
P6 -0.27177 0.08663 0.51609
P7 0.01149 -0.01245 -0.01697
P8 -0.00542 -0.00223 -0.00316
P9 -0.00062 -0.00118 -0.00591
P10 0.00259 -0.00304 0.00825
P11 -0.00032 0.00041 -0.00001
P12 0.00088 0.00009 -0.00507
O1 0.00120 -0.00092 0.00237
O2 0.00449 -0.00752 -0.00417
O3 -0.00176 -0.01424 0.05184
O4 0.00037 -0.00067 0.00123
O5 -0.00008 0.00006 0.00127
O6 -0.00056 -0.00136 -0.00243
O7 0.00051 -0.00055 -0.00159
O8 0.00110 0.00124 0.00120
O9 0.00027 -0.00094 0.00203
O10 0.00066 -0.00012 -0.00412
O11 0.00491 -0.00362 0.00480
O12 0.00050 0.00001 -0.00032
O13 0.00153 -0.00066 0.00114
O14 -0.02179 0.03452 0.03371
O15 -0.00581 0.00439 -0.00230
O16 0.00080 0.00180 0.00213
O17 0.00045 0.00027 0.00291
O18 -0.01143 0.00103 -0.00767
O19 0.00709 0.00194 -0.00027
O20 0.00307 0.00156 0.00432
O21 0.00004 -0.00109 0.00268
O22 0.31309 -0.11189 -0.59662
O23 -0.00183 0.00061 0.00577
O24 -0.00011 0.00009 -0.00048
O25 0.00227 0.00000 0.00221
O26 -0.00041 0.00028 -0.00130
O27 -0.00013 -0.00059 -0.00070
O28 -0.00097 0.00113 0.00307
O29 -0.00023 -0.00012 0.00266
O30 -0.00099 -0.00094 -0.00246
O31 0.00016 0.00555 0.00248
O32 0.00063 -0.00005 0.00147
O33 -0.00009 -0.00039 0.00363
O34 0.00047 -0.00019 -0.00412
O35 -0.00034 0.00019 0.00056
O36 -0.00287 -0.00212 0.00177

O22 moved by -0.00150 -0.00105 -0.01489; energy -94700.689998
Tl1 0.00147 0.00046 -0.00437
Tl2 -0.00699 -0.00188 -0.00732
Tl3 0.00066 0.00066 0.00444
Tl4 -0.00196 -0.00041 0.00316
K1 0.00028 -0.00034 0.00148
K2 -0.00033 -0.00097 0.00083
K3 0.00024 -0.00003 -0.00247
K4 -0.00003 0.00024 0.00167
Rb1 -0.00019 -0.00027 -0.00030
Rb2 0.00133 -0.00391 -0.00527
Rb3 -0.00027 -0.00004 -0.00242
Rb4 0.00060 0.00073 0.00124
P1 0.00048 -0.00050 0.00486
P2 0.00098 -0.00490 -0.00732
P3 0.03370 -0.00919 0.00560
P4 0.00131 0.00023 0.00057
P5 -0.00025 0.00013 0.00637
P6 0.24369 -0.07786 -0.48303
P7 -0.01166 0.01235 0.01445
P8 0.00399 0.00220 0.00331
P9 -0.00120 -0.00013 0.00759
P10 -0.00267 0.00232 -0.00634
P11 0.00017 -0.00038 -0.00122
P12 -0.00167 -0.00162 0.00388
O1 -0.00132 0.00091 -0.00251
O2 -0.00375 0.00629 0.00551
O3 0.00086 0.01191 -0.04970
O4 0.00025 -0.00021 -0.00152
O5 -0.00031 0.00012 -0.00135
O6 -0.00016 0.00068 0.00263
O7 0.00005 0.00052 0.00125
O8 -0.00051 -0.00116 -0.00060
O9 0.00010 0.00079 -0.00243
O10 -0.00132 0.00030 0.00313
O11 -0.00522 0.00332 -0.00453
O12 -0.00062 -0.00051 0.00034
O13 -0.00066 0.00026 -0.00223
O14 0.02165 -0.03377 -0.03193
O15 0.00642 -0.00343 0.00240
O16 -0.00003 -0.00234 -0.00238
O17 -0.00033 0.00006 -0.00306
O18 0.01137 -0.00118 0.00706
O19 -0.00681 -0.00181 -0.00018
O20 -0.00267 -0.00147 -0.00436
O21 0.00002 0.00110 -0.00328
O22 -0.28401 0.10400 0.56182
O23 0.00164 -0.00103 -0.00508
O24 -0.00014 -0.00043 0.00018
O25 -0.00089 0.00088 -0.00252
O26 0.00004 -0.00016 0.00172
O27 -0.00027 0.00103 0.00147
O28 0.00111 -0.00026 -0.00317
O29 -0.00020 -0.00012 -0.00214
O30 0.00072 0.00083 0.00178
O31 -0.00009 -0.00542 -0.00258
O32 -0.00023 0.00086 -0.00109
O33 0.00077 0.00032 -0.00373
O34 0.00010 0.00051 0.00343
O35 -0.00006 -0.00043 -0.00015
O36 0.00287 0.00212 -0.00161

O23 moved by 0.01500 -0.00001 0.00000; energy -94700.693391
Tl1 0.00055 0.00029 -0.00045
Tl2 -0.00118 -0.00080 -0.00001
Tl3 0.00249 -0.00065 0.00096
Tl4 0.00255 -0.00107 -0.00084
K1 -0.00057 -0.00012 0.00027
K2 0.00030 -0.00155 -0.00058
K3 -0.00043 -0.00048 0.00140
K4 0.00268 -0.00034 -0.00048
Rb1 -0.00013 0.00016 -0.00009
Rb2 -0.00021 0.00021 0.00009
Rb3 0.00049 -0.00038 0.00002
Rb4 -0.00765 -0.00073 -0.00014
P1 -0.00210 -0.00096 -0.00093
P2 -0.00096 0.00126 -0.00080
P3 -0.00372 0.00387 -0.00072
P4 -0.00084 0.00009 -0.00100
P5 0.00043 0.00049 0.00190
P6 0.00711 0.01286 0.00266
P7 0.08739 0.02515 -0.02996
P8 0.00195 0.00019 0.00075
P9 -0.00143 -0.00388 0.00532
P10 -0.00431 0.01188 -0.01186
P11 -0.00231 0.00019 0.00016
P12 -0.00141 -0.00023 -0.00049
O1 0.00114 -0.00025 0.00027
O2 0.00110 -0.00139 0.00031
O3 0.00058 -0.00370 -0.00036
O4 0.00037 0.00028 0.00053
O5 -0.00057 -0.00044 -0.00016
O6 0.00038 -0.00004 -0.00010
O7 0.00036 0.00231 0.00091
O8 0.00048 0.00007 0.00032
O9 0.00077 0.00053 0.00047
O10 0.00012 -0.00031 -0.00043
O11 0.00128 -0.00082 0.00020
O12 -0.00027 -0.00021 0.00020
O13 -0.00013 -0.00019 -0.00080
O14 -0.00926 -0.00658 -0.02491
O15 0.01781 -0.03008 0.04882
O16 0.00010 -0.00068 -0.00054
O17 0.00250 0.00116 -0.00092
O18 -0.00386 -0.00146 0.00104
O19 0.00363 -0.00186 -0.00024
O20 -0.00167 -0.00038 0.00170
O21 -0.00209 -0.00022 -0.00175
O22 0.00042 -0.00246 -0.00174
O23 -0.08872 -0.01884 0.02642
O24 -0.00077 -0.00014 0.00001
O25 -0.00026 0.00125 -0.00102
O26 -0.00053 -0.00404 0.00038
O27 0.00154 -0.00024 0.00101
O28 0.00046 0.00032 -0.00128
O29 0.00051 0.00127 0.00205
O30 0.00479 -0.00126 0.00203
O31 -0.01233 0.02241 -0.01881
O32 0.00061 0.00050 -0.00014
O33 0.00354 0.00180 -0.00370
O34 -0.00162 -0.00104 0.00511
O35 0.00045 -0.00065 -0.00005
O36 0.00045 -0.00013 -0.00005

O23 moved by -0.01500 0.00001 0.00000; energy -94700.693385
Tl1 -0.00029 -0.00028 0.00096
Tl2 0.00119 0.00069 0.00052
Tl3 -0.00192 0.00104 -0.00171
Tl4 -0.00307 0.00092 0.00081
K1 0.00085 0.00031 -0.00077
K2 -0.00060 0.00151 0.00043
K3 0.00042 0.00029 -0.00136
K4 -0.00244 0.00048 0.00011
Rb1 0.00011 -0.00031 0.00043
Rb2 0.00031 -0.00013 0.00018
Rb3 -0.00034 0.00045 0.00021
Rb4 0.00749 0.00046 0.00008
P1 0.00184 0.00242 0.00237
P2 0.00265 -0.00047 0.00025
P3 0.00412 -0.00207 -0.00001
P4 -0.00047 0.00068 -0.00021
P5 -0.00118 -0.00016 0.00050
P6 -0.00713 -0.01202 -0.00306
P7 -0.08856 -0.02852 0.03238
P8 -0.00341 -0.00022 -0.00061
P9 -0.00040 0.00256 -0.00370
P10 0.00417 -0.01250 0.01360
P11 0.00217 -0.00010 -0.00137
P12 0.00063 -0.00131 -0.00073
O1 -0.00126 0.00024 -0.00041
O2 -0.00040 0.00016 0.00108
O3 -0.00121 0.00206 0.00059
O4 0.00025 -0.00115 -0.00082
O5 0.00017 0.00061 0.00009
O6 -0.00110 -0.00067 0.00032
O7 0.00019 -0.00238 -0.00126
O8 0.00011 0.00002 0.00029
O9 -0.00042 -0.00067 -0.00088
O10 -0.00079 0.00049 -0.00056
O11 -0.00168 0.00055 0.00000
O12 0.00015 -0.00029 -0.00018
O13 0.00102 -0.00022 -0.00028
O14 0.00939 0.00654 0.02621
O15 -0.01734 0.03131 -0.04931
O16 0.00068 0.00014 0.00030
O17 -0.00237 -0.00083 0.00079
O18 0.00352 0.00133 -0.00106
O19 -0.00343 0.00195 -0.00022
O20 0.00209 0.00047 -0.00169
O21 0.00216 0.00020 0.00117
O22 -0.00016 0.00239 0.00146
O23 0.09022 0.02135 -0.03002
O24 0.00051 -0.00021 -0.00032
O25 0.00165 -0.00038 0.00072
O26 0.00017 0.00413 0.00004
O27 -0.00195 0.00066 -0.00023
O28 -0.00033 0.00057 0.00121
O29 -0.00093 -0.00149 -0.00150
O30 -0.00505 0.00117 -0.00269
O31 0.01220 -0.02208 0.01875
O32 -0.00020 0.00032 0.00053
O33 -0.00291 -0.00189 0.00366
O34 0.00220 0.00137 -0.00581
O35 -0.00084 0.00039 0.00046
O36 -0.00046 0.00011 0.00022

O23 moved by 0.00077 0.01498 0.00000; energy -94700.691780
Tl1 0.00035 -0.00194 0.00038
Tl2 0.00027 0.00239 0.00001
Tl3 -0.00076 0.00178 0.00025
Tl4 -0.00003 0.00060 -0.00172
K1 -0.00007 -0.00241 0.00001
K2 -0.00043 -0.00558 -0.00196
K3 -0.00086 -0.00032 0.00393
K4 -0.00001 0.00408 -0.00069
Rb1 0.00009 -0.00075 0.00106
Rb2 0.00020 -0.00049 0.00109
Rb3 -0.00006 0.00136 0.00077
Rb4 -0.00272 0.00347 -0.00208
P1 -0.00067 0.00169 -0.00244
P2 -0.00117 -0.00602 -0.00003
P3 0.00307 -0.00408 -0.00456
P4 -0.00066 -0.00201 0.00153
P5 -0.00067 -0.00519 0.00394
P6 0.00098 0.00700 -0.00876
P7 0.03207 0.28715 -0.28970
P8 -0.00284 -0.00137 0.00236
P9 0.00036 0.00460 0.00425
P10 0.00588 -0.01083 0.01221
P11 0.00053 -0.01063 -0.00148
P12 0.00015 0.00306 0.00019
O1 0.00049 -0.00103 0.00074
O2 -0.00010 0.00368 0.00352
O3 -0.00183 0.00094 0.00621
O4 0.00020 0.00031 0.00040
O5 0.00033 0.00276 -0.00021
O6 0.00081 0.00264 -0.00056
O7 0.00110 0.00758 0.00119
O8 0.00029 0.00081 -0.00032
O9 0.00076 0.00009 0.00217
O10 0.00003 0.00162 -0.00087
O11 0.00071 0.00169 0.00171
O12 -0.00003 0.00074 -0.00120
O13 -0.00048 0.00174 -0.00233
O14 -0.00506 -0.01975 0.01262
O15 -0.01444 0.00275 -0.02477
O16 0.00057 0.00114 -0.00052
O17 -0.00327 -0.00105 -0.00221
O18 -0.00070 -0.00165 0.00261
O19 0.00174 -0.00117 0.00253
O20 0.00207 0.00065 -0.00293
O21 -0.00040 0.00326 -0.00230
O22 -0.00066 -0.00141 0.00078
O23 -0.02547 -0.30367 0.34350
O24 0.00086 -0.00014 -0.00178
O25 0.00025 0.00004 -0.00143
O26 -0.00217 0.00526 0.00121
O27 -0.00064 0.00307 -0.00052
O28 0.00012 -0.00281 -0.00224
O29 0.00059 -0.00216 0.00184
O30 -0.00291 0.00038 -0.00279
O31 0.01444 0.02854 -0.04623
O32 -0.00036 -0.00076 0.00042
O33 0.00094 -0.00290 -0.00112
O34 0.00042 0.00068 -0.00502
O35 -0.00142 0.00376 0.00001
O36 0.00024 -0.00121 -0.00068

O23 moved by -0.00077 -0.01498 0.00000; energy -94700.691814
Tl1 -0.00009 0.00195 0.00014
Tl2 -0.00026 -0.00251 0.00050
Tl3 0.00137 -0.00137 -0.00100
Tl4 -0.00058 -0.00084 0.00170
K1 0.00035 0.00261 -0.00051
K2 0.00013 0.00550 0.00179
K3 0.00085 0.00015 -0.00386
K4 0.00017 -0.00383 0.00046
Rb1 -0.00011 0.00060 -0.00072
Rb2 -0.00010 0.00056 -0.00082
Rb3 0.00021 -0.00128 -0.00053
Rb4 0.00255 -0.00369 0.00201
P1 0.00043 -0.00017 0.00389
P2 0.00283 0.00681 -0.00050
P3 -0.00272 0.00583 0.00381
P4 -0.00065 0.00279 -0.00272
P5 -0.00009 0.00552 -0.00155
P6 -0.00103 -0.00641 0.00841
P7 -0.03153 -0.28209 0.26947
P8 0.00136 0.00133 -0.00221
P9 -0.00217 -0.00595 -0.00262
P10 -0.00603 0.01024 -0.01049
P11 -0.00067 0.01075 0.00027
P12 -0.00092 -0.00460 -0.00139
O1 -0.00062 0.00102 -0.00088
O2 0.00082 -0.00490 -0.00212
O3 0.00127 -0.00266 -0.00608
O4 0.00041 -0.00121 -0.00069
O5 -0.00073 -0.00259 0.00014
O6 -0.00152 -0.00334 0.00077
O7 -0.00054 -0.00767 -0.00155
O8 0.00030 -0.00072 0.00093
O9 -0.00039 -0.00025 -0.00257
O10 -0.00069 -0.00144 -0.00014
O11 -0.00113 -0.00194 -0.00150
O12 -0.00009 -0.00124 0.00122
O13 0.00136 -0.00214 0.00125
O14 0.00530 0.01984 -0.01065
O15 0.01514 -0.00220 0.02500
O16 0.00021 -0.00167 0.00028
O17 0.00340 0.00139 0.00209
O18 0.00038 0.00155 -0.00266
O19 -0.00159 0.00133 -0.00300
O20 -0.00164 -0.00055 0.00293
O21 0.00049 -0.00326 0.00173
O22 0.00091 0.00138 -0.00106
O23 0.02418 0.29773 -0.32449
O24 -0.00111 -0.00021 0.00146
O25 0.00114 0.00084 0.00113
O26 0.00180 -0.00525 -0.00080
O27 0.00025 -0.00265 0.00130
O28 0.00001 0.00369 0.00215
O29 -0.00103 0.00191 -0.00132
O30 0.00269 -0.00049 0.00216
O31 -0.01366 -0.02744 0.04481
O32 0.00077 0.00157 -0.00004
O33 -0.00028 0.00286 0.00103
O34 0.00016 -0.00037 0.00437
O35 0.00101 -0.00404 0.00041
O36 -0.00025 0.00120 0.00085

O23 moved by 0.00150 0.00105 0.01489; energy -94700.689927
Tl1 -0.00032 -0.00041 -0.00121
Tl2 0.00043 -0.00174 -0.00192
Tl3 -0.00009 0.00346 -0.00089
Tl4 0.00283 0.00422 0.00680
K1 0.00000 0.00076 0.00050
K2 -0.00007 0.00102 0.00234
K3 0.00079 0.00198 -0.00278
K4 0.00019 0.00022 0.00296
Rb1 -0.00017 0.00021 -0.00203
Rb2 0.00004 -0.00010 -0.00225
Rb3 -0.00019 -0.00048 -0.00378
Rb4 -0.00084 -0.00128 0.00510
P1 -0.00411 -0.00695 -0.00098
P2 0.00187 0.00139 -0.00009
P3 0.00585 -0.00139 0.00752
P4 -0.00111 -0.00031 -0.00543
P5 -0.00067 0.00124 -0.00053
P6 -0.00530 -0.03626 -0.00717
P7 -0.02343 -0.25246 0.49209
P8 0.00148 0.00188 -0.00594
P9 -0.00198 -0.00212 -0.00422
P10 -0.00675 0.01527 -0.01618
P11 -0.00175 0.00449 0.00718
P12 0.00051 -0.00268 -0.00738
O1 0.00130 0.00059 0.00215
O2 -0.00037 -0.00072 -0.00097
O3 -0.00493 0.00561 -0.00493
O4 0.00045 0.00227 0.00230
O5 -0.00019 0.00062 0.00072
O6 -0.00088 -0.00100 0.00012
O7 0.00003 -0.00248 -0.00205
O8 0.00062 0.00020 0.00169
O9 0.00107 0.00173 -0.00135
O10 -0.00026 -0.00047 0.00014
O11 -0.00053 -0.00001 -0.00497
O12 -0.00070 -0.00020 0.00292
O13 0.00102 -0.00099 0.00114
O14 -0.01191 0.00728 0.05072
O15 0.02472 -0.03113 0.03669
O16 0.00021 -0.00047 0.00116
O17 0.00427 -0.00034 0.00211
O18 0.00487 0.00657 0.00004
O19 -0.00218 0.00102 -0.00328
O20 -0.00160 -0.00050 0.00439
O21 -0.00155 -0.00161 -0.00086
O22 -0.00129 0.00695 0.00477
O23 0.01597 0.29258 -0.57215
O24 -0.00167 0.00008 0.00376
O25 0.00183 -0.00044 0.00273
O26 0.00117 -0.00811 -0.00232
O27 -0.00023 -0.00047 -0.00075
O28 -0.00007 0.00275 0.00314
O29 0.00357 0.00393 0.00423
O30 0.00482 -0.00157 0.00274
O31 -0.00179 -0.00934 -0.00620
O32 -0.00012 0.00077 0.00318
O33 -0.00227 -0.00155 0.00151
O34 0.00064 -0.00207 0.00550
O35 -0.00001 0.00004 -0.00383
O36 -0.00117 0.00050 0.00407

O23 moved by -0.00150 -0.00105 -0.01489; energy -94700.689747
Tl1 0.00058 0.00043 0.00171
Tl2 -0.00044 0.00165 0.00243
Tl3 0.00069 -0.00310 0.00014
Tl4 -0.00327 -0.00431 -0.00679
K1 0.00028 -0.00058 -0.00098
K2 -0.00022 -0.00106 -0.00249
K3 -0.00080 -0.00220 0.00283
K4 -0.00009 0.00018 -0.00310
Rb1 0.00015 -0.00037 0.00237
Rb2 0.00006 0.00018 0.00253
Rb3 0.00034 0.00056 0.00404
Rb4 0.00070 0.00105 -0.00517
P1 0.00385 0.00840 0.00247
P2 -0.00019 -0.00061 -0.00049
P3 -0.00551 0.00315 -0.00834
P4 -0.00020 0.00107 0.00425
P5 -0.00008 -0.00094 0.00298
P6 0.00543 0.03781 0.00675
P7 0.02703 0.28122 -0.53013
P8 -0.00295 -0.00190 0.00611
P9 0.00017 0.00080 0.00590
P10 0.00661 -0.01605 0.01812
P11 0.00159 -0.00446 -0.00847
P12 -0.00128 0.00117 0.00621
O1 -0.00142 -0.00059 -0.00231
O2 0.00108 -0.00049 0.00239
O3 0.00435 -0.00733 0.00530
O4 0.00016 -0.00314 -0.00260
O5 -0.00020 -0.00043 -0.00080
O6 0.00016 0.00029 0.00011
O7 0.00053 0.00246 0.00175
O8 -0.00003 -0.00011 -0.00109
O9 -0.00070 -0.00187 0.00092
O10 -0.00041 0.00066 -0.00112
O11 0.00015 -0.00026 0.00519
O12 0.00059 -0.00030 -0.00290
O13 -0.00015 0.00059 -0.00224
O14 0.01295 -0.00735 -0.05120
O15 -0.02469 0.03284 -0.03717
O16 0.00057 -0.00007 -0.00143
O17 -0.00412 0.00066 -0.00226
O18 -0.00529 -0.00680 -0.00005
O19 0.00238 -0.00090 0.00288
O20 0.00203 0.00060 -0.00440
O21 0.00161 0.00162 0.00024
O22 0.00157 -0.00717 -0.00513
O23 -0.01985 -0.32287 0.60974
O24 0.00142 -0.00044 -0.00409
O25 -0.00045 0.00132 -0.00304
O26 -0.00152 0.00830 0.00278
O27 -0.00016 0.00090 0.00155
O28 0.00022 -0.00189 -0.00325
O29 -0.00395 -0.00414 -0.00366
O30 -0.00514 0.00150 -0.00343
O31 0.00176 0.00917 0.00668
O32 0.00053 0.00004 -0.00281
O33 0.00291 0.00149 -0.00163
O34 -0.00007 0.00243 -0.00619
O35 -0.00038 -0.00030 0.00426
O36 0.00117 -0.00052 -0.00392

O24 moved by 0.01500 -0.00001 0.00000; energy -94700.691780
Tl1 0.00485 -0.00237 0.00223
Tl2 -0.00010 0.00192 0.00303
Tl3 -0.00138 -0.00077 0.00530
Tl4 0.00047 -0.00048 0.00076
K1 0.00019 0.00011 -0.00033
K2 -0.00037 0.00020 0.00033
K3 -0.00065 0.00019 -0.00004
K4 0.00047 0.00009 -0.00020
Rb1 0.00080 -0.00060 -0.00053
Rb2 0.00335 0.00314 -0.00159
Rb3 -0.00073 -0.00374 -0.00129
Rb4 -0.00035 -0.00019 0.00071
P1 -0.00267 0.00031 0.00010
P2 -0.00097 -0.00010 0.00371
P3 -0.00137 -0.00007 0.00276
P4 -0.00430 0.00223 -0.00278
P5 -0.00330 0.00551 0.00515
P6 -0.00123 0.00025 0.00072
P7 0.00015 -0.00041 0.00104
P8 0.28225 -0.05172 -0.29547
P9 0.00410 -0.00107 -0.00853
P10 0.00375 0.00101 0.00192
P11 0.00181 0.00163 0.00072
P12 -0.00012 0.00503 -0.00197
O1 0.00124 -0.00141 0.00135
O2 0.00090 -0.00079 -0.00091
O3 -0.00012 -0.00063 -0.00060
O4 0.00113 -0.00058 0.00010
O5 -0.00034 -0.00179 -0.00043
O6 0.00124 -0.00031 -0.00058
O7 -0.00092 -0.00106 0.00101
O8 0.00187 0.00075 0.00114
O9 0.00072 -0.00009 -0.00021
O10 0.00026 0.00177 -0.00355
O11 0.00057 -0.00007 -0.00190
O12 0.00083 -0.00078 0.00076
O13 0.00099 -0.00228 0.00009
O14 0.00059 -0.00030 -0.00023
O15 -0.00069 0.00063 -0.00090
O16 -0.00855 -0.00426 -0.00605
O17 0.00063 -0.00006 0.00303
O18 -0.00047 0.00069 -0.00026
O19 0.00097 0.00116 -0.00294
O20 0.03963 -0.00378 -0.04681
O21 -0.00004 -0.00057 -0.00173
O22 0.00186 -0.00021 -0.00030
O23 -0.00073 0.00082 -0.00122
O24 -0.30448 0.06235 0.33510
O25 -0.01741 -0.00135 0.00544
O26 -0.00126 -0.00145 -0.00036
O27 -0.00091 0.00043 -0.00117
O28 0.00147 -0.00336 0.00559
O29 0.00063 0.00095 0.00030
O30 -0.00215 -0.00287 -0.00131
O31 0.00006 0.00005 -0.00061
O32 -0.00093 -0.00059 0.00085
O33 -0.00070 0.00024 0.00082
O34 -0.00065 0.00001 -0.00002
O35 -0.00053 -0.00052 -0.00016
O36 0.00070 -0.00087 0.00086

O24 moved by -0.01500 0.00001 0.00000; energy -94700.691808
Tl1 -0.00456 0.00231 -0.00160
Tl2 0.00011 -0.00209 -0.00256
Tl3 0.00197 0.00117 -0.00601
Tl4 -0.00090 0.00044 -0.00083
K1 0.00008 0.00007 -0.00017
K2 0.00008 -0.00028 -0.00051
K3 0.00064 -0.00039 0.00011
K4 -0.00022 0.00003 -0.00023
Rb1 -0.00082 0.00043 0.00090
Rb2 -0.00401 -0.00329 0.00185
Rb3 0.00091 0.00380 0.00155
Rb4 0.00015 -0.00005 -0.00081
P1 0.00243 0.00118 0.00135
P2 0.00265 0.00088 -0.00430
P3 0.00171 0.00186 -0.00358
P4 0.00303 -0.00147 0.00166
P5 0.00272 -0.00533 -0.00292
P6 0.00131 0.00087 -0.00109
P7 -0.00036 0.00028 -0.00352
P8 -0.27901 0.04851 0.27857
P9 -0.00636 -0.00017 0.01020
P10 -0.00387 -0.00175 -0.00005
P11 -0.00197 -0.00159 -0.00200
P12 -0.00072 -0.00656 0.00081
O1 -0.00136 0.00141 -0.00151
O2 -0.00020 -0.00043 0.00234
O3 -0.00048 -0.00106 0.00091
O4 -0.00053 -0.00031 -0.00040
O5 -0.00007 0.00202 0.00039
O6 -0.00197 -0.00039 0.00080
O7 0.00149 0.00103 -0.00134
O8 -0.00129 -0.00068 -0.00055
O9 -0.00036 -0.00005 -0.00019
O10 -0.00093 -0.00162 0.00258
O11 -0.00095 -0.00020 0.00214
O12 -0.00096 0.00027 -0.00077
O13 -0.00020 0.00190 -0.00121
O14 -0.00028 0.00025 0.00154
O15 0.00137 0.00032 0.00102
O16 0.00897 0.00410 0.00626
O17 -0.00044 0.00041 -0.00322
O18 0.00008 -0.00087 0.00025
O19 -0.00077 -0.00106 0.00252
O20 -0.03771 0.00390 0.04529
O21 0.00007 0.00057 0.00120
O22 -0.00160 0.00009 0.00000
O23 0.00055 -0.00122 0.00191
O24 0.29941 -0.05941 -0.31783
O25 0.01879 0.00212 -0.00514
O26 0.00090 0.00158 0.00081
O27 0.00053 0.00000 0.00197
O28 -0.00133 0.00430 -0.00582
O29 -0.00106 -0.00119 0.00022
O30 0.00191 0.00280 0.00066
O31 0.00001 0.00003 0.00050
O32 0.00136 0.00138 -0.00049
O33 0.00144 -0.00034 -0.00089
O34 0.00122 0.00033 -0.00067
O35 0.00014 0.00027 0.00060
O36 -0.00070 0.00086 -0.00073

O24 moved by 0.00077 0.01498 0.00000; energy -94700.693315
Tl1 -0.00064 0.00341 0.00112
Tl2 -0.00004 0.00256 0.00013
Tl3 0.00043 0.00154 0.00012
Tl4 -0.00094 0.00169 -0.00030
K1 -0.00054 0.00016 -0.00101
K2 0.00020 -0.00045 -0.00024
K3 0.00030 -0.00172 0.00009
K4 -0.00014 -0.00139 0.00025
Rb1 -0.00043 -0.00404 0.00089
Rb2 0.00205 0.00364 -0.00003
Rb3 -0.00285 -0.00267 0.00018
Rb4 0.00000 -0.00080 -0.00030
P1 0.00210 -0.00313 0.00083
P2 0.00094 0.00331 0.00351
P3 0.00111 0.00544 0.00016
P4 0.00087 -0.00441 0.00023
P5 0.01195 -0.01027 -0.01504
P6 0.00050 0.00180 -0.00235
P7 -0.00028 -0.00135 -0.00215
P8 -0.03664 0.09658 0.06560
P9 0.00975 0.00300 0.00698
P10 -0.00303 -0.00397 -0.00023
P11 -0.00027 -0.00287 -0.00113
P12 0.00335 -0.00687 0.00170
O1 -0.00225 0.00224 -0.00208
O2 0.00028 -0.00360 -0.00056
O3 0.00004 -0.00200 0.00083
O4 -0.00007 0.00273 0.00085
O5 -0.00040 0.00544 0.00309
O6 -0.00186 -0.00032 -0.00102
O7 0.00147 0.00104 -0.00196
O8 0.00013 0.00122 0.00029
O9 -0.00028 0.00142 -0.00052
O10 0.00091 0.00079 -0.00345
O11 -0.00051 -0.00179 0.00051
O12 -0.00083 0.00112 -0.00024
O13 -0.00478 0.00225 -0.00084
O14 -0.00031 0.00021 0.00122
O15 0.00075 0.00107 0.00034
O16 -0.02178 0.03006 0.05240
O17 -0.00163 -0.00346 0.00021
O18 0.00029 -0.00209 0.00109
O19 -0.00106 -0.00260 0.00245
O20 0.00655 -0.02011 -0.00419
O21 -0.00225 -0.00189 0.00683
O22 -0.00131 -0.00171 0.00037
O23 -0.00008 -0.00013 0.00053
O24 0.04651 -0.10173 -0.08084
O25 -0.00168 -0.00774 -0.02756
O26 0.00053 0.00285 0.00117
O27 -0.00071 0.00065 -0.00078
O28 -0.00288 0.00261 -0.00385
O29 -0.00030 0.00103 -0.00030
O30 0.00171 0.00354 0.00046
O31 0.00016 0.00090 0.00010
O32 -0.00097 0.00406 -0.00114
O33 -0.00113 0.00047 -0.00216
O34 0.00069 0.00165 -0.00009
O35 -0.00006 0.00109 0.00017
O36 -0.00062 0.00152 -0.00037

O24 moved by -0.00077 -0.01498 0.00000; energy -94700.693327
Tl1 0.00092 -0.00339 -0.00056
Tl2 0.00000 -0.00261 0.00047
Tl3 0.00016 -0.00112 -0.00098
Tl4 0.00051 -0.00174 0.00023
K1 0.00082 0.00001 0.00051
K2 -0.00050 0.00037 0.00007
K3 -0.00031 0.00152 -0.00002
K4 0.00039 0.00152 -0.00067
Rb1 0.00042 0.00391 -0.00054
Rb2 -0.00198 -0.00356 0.00035
Rb3 0.00298 0.00277 0.00010
Rb4 -0.00019 0.00057 0.00021
P1 -0.00234 0.00464 0.00063
P2 0.00073 -0.00254 -0.00408
P3 -0.00076 -0.00364 -0.00101
P4 -0.00218 0.00515 -0.00138
P5 -0.01273 0.01052 0.01739
P6 -0.00048 -0.00068 0.00198
P7 0.00007 0.00123 -0.00036
P8 0.03275 -0.09450 -0.06146
P9 -0.01185 -0.00419 -0.00536
P10 0.00291 0.00324 0.00209
P11 0.00012 0.00291 -0.00014
P12 -0.00406 0.00539 -0.00281
O1 0.00211 -0.00225 0.00191
O2 0.00042 0.00239 0.00199
O3 -0.00062 0.00031 -0.00052
O4 0.00068 -0.00362 -0.00115
O5 0.00001 -0.00528 -0.00318
O6 0.00115 -0.00038 0.00124
O7 -0.00092 -0.00108 0.00164
O8 0.00045 -0.00111 0.00031
O9 0.00064 -0.00157 0.00012
O10 -0.00160 -0.00062 0.00248
O11 0.00012 0.00153 -0.00025
O12 0.00072 -0.00162 0.00023
O13 0.00568 -0.00263 -0.00026
O14 0.00062 -0.00025 0.00009
O15 -0.00006 -0.00012 -0.00021
O16 0.02280 -0.03118 -0.05372
O17 0.00178 0.00379 -0.00034
O18 -0.00066 0.00193 -0.00108
O19 0.00125 0.00269 -0.00283
O20 -0.00626 0.02023 0.00445
O21 0.00235 0.00193 -0.00748
O22 0.00157 0.00157 -0.00069
O23 -0.00009 -0.00030 0.00019
O24 -0.04420 0.09987 0.07732
O25 0.00307 0.00844 0.02731
O26 -0.00089 -0.00273 -0.00072
O27 0.00032 -0.00022 0.00158
O28 0.00300 -0.00180 0.00363
O29 -0.00013 -0.00130 0.00081
O30 -0.00196 -0.00361 -0.00111
O31 -0.00009 -0.00083 -0.00021
O32 0.00134 -0.00323 0.00147
O33 0.00185 -0.00057 0.00211
O34 -0.00012 -0.00131 -0.00060
O35 -0.00034 -0.00135 0.00027
O36 0.00062 -0.00155 0.00049

O24 moved by 0.00150 0.00105 0.01489; energy -94700.690070
Tl1 -0.00118 0.00248 -0.00179
Tl2 0.00157 -0.00160 -0.00020
Tl3 0.00201 0.00080 -0.00496
Tl4 -0.00078 -0.00079 -0.00607
K1 -0.00050 -0.00104 -0.00229
K2 -0.00016 -0.00022 -0.00290
K3 0.00015 0.00026 0.00113
K4 0.00021 0.00121 -0.00165
Rb1 -0.00015 -0.00050 0.00368
Rb2 0.00155 -0.00004 0.00549
Rb3 -0.00063 0.00001 0.00401
Rb4 -0.00018 0.00040 -0.00265
P1 0.00021 0.00214 0.00055
P2 -0.00027 -0.00044 -0.00387
P3 0.00074 0.00159 -0.00767
P4 0.00083 -0.00328 0.00808
P5 0.01186 -0.01330 -0.01778
P6 -0.00357 -0.00163 -0.00384
P7 -0.00058 0.00042 -0.00772
P8 -0.24005 0.07200 0.47634
P9 -0.03602 0.01091 -0.00780
P10 -0.00452 0.00123 0.00030
P11 0.00064 0.00259 -0.00626
P12 -0.00118 0.00665 0.00764
O1 0.00012 -0.00114 -0.00127
O2 0.00002 0.00077 0.00362
O3 0.00114 -0.00121 0.00272
O4 0.00022 -0.00034 -0.00165
O5 0.00008 0.00616 0.00323
O6 0.00323 -0.00112 0.00191
O7 -0.00127 -0.00063 0.00497
O8 0.00004 0.00062 -0.00200
O9 -0.00014 -0.00017 0.00089
O10 -0.00202 -0.00164 0.00036
O11 -0.00083 -0.00076 0.00463
O12 0.00078 -0.00059 -0.00562
O13 -0.00602 0.00432 -0.00278
O14 0.00013 0.00182 0.00320
O15 0.00218 -0.00052 0.00238
O16 -0.02152 0.03488 0.03578
O17 0.00676 0.00135 0.00202
O18 0.00160 0.00120 0.00363
O19 0.00009 -0.00113 0.00456
O20 -0.01138 0.00134 -0.00532
O21 -0.00174 0.00075 0.00644
O22 -0.00092 -0.00011 -0.00037
O23 0.00001 -0.00172 0.00424
O24 0.28363 -0.09282 -0.55228
O25 0.00102 -0.01388 0.05331
O26 -0.00029 -0.00097 0.00255
O27 0.00127 -0.00061 0.00292
O28 0.00429 -0.00771 -0.00479
O29 -0.00045 -0.00136 0.00009
O30 0.00223 0.00347 0.00094
O31 0.00027 -0.00025 0.00170
O32 0.00016 -0.00137 -0.00280
O33 0.00553 -0.00443 0.00619
O34 0.00127 0.00020 -0.00136
O35 -0.00019 -0.00174 0.00358
O36 0.00070 -0.00054 -0.00539

O24 moved by -0.00150 -0.00105 -0.01489; energy -94700.689911
Tl1 0.00151 -0.00254 0.00242
Tl2 -0.00161 0.00156 0.00078
Tl3 -0.00146 -0.00038 0.00410
Tl4 0.00035 0.00075 0.00603
K1 0.00078 0.00122 0.00179
K2 -0.00014 0.00015 0.00272
K3 -0.00017 -0.00046 -0.00105
K4 0.00004 -0.00110 0.00122
Rb1 0.00013 0.00033 -0.00332
Rb2 -0.00143 0.00011 -0.00517
Rb3 0.00081 0.00013 -0.00373
Rb4 0.00000 -0.00064 0.00255
P1 -0.00045 -0.00063 0.00087
P2 0.00192 0.00121 0.00334
P3 -0.00040 0.00019 0.00683
P4 -0.00216 0.00403 -0.00926
P5 -0.01264 0.01354 0.02023
P6 0.00357 0.00276 0.00352
P7 0.00037 -0.00054 0.00524
P8 0.26685 -0.07930 -0.51029
P9 0.03461 -0.01227 0.00935
P10 0.00440 -0.00194 0.00159
P11 -0.00078 -0.00255 0.00499
P12 0.00037 -0.00811 -0.00881
O1 -0.00023 0.00111 0.00113
O2 0.00069 -0.00198 -0.00220
O3 -0.00171 -0.00048 -0.00241
O4 0.00039 -0.00054 0.00135
O5 -0.00048 -0.00602 -0.00333
O6 -0.00391 0.00042 -0.00169
O7 0.00182 0.00061 -0.00529
O8 0.00056 -0.00052 0.00261
O9 0.00050 0.00002 -0.00128
O10 0.00135 0.00180 -0.00138
O11 0.00043 0.00051 -0.00437
O12 -0.00088 0.00010 0.00561
O13 0.00695 -0.00472 0.00169
O14 0.00019 -0.00187 -0.00190
O15 -0.00150 0.00147 -0.00225
O16 0.02275 -0.03618 -0.03652
O17 -0.00671 -0.00104 -0.00213
O18 -0.00194 -0.00136 -0.00361
O19 0.00010 0.00123 -0.00497
O20 0.01146 -0.00122 0.00593
O21 0.00183 -0.00074 -0.00703
O22 0.00118 -0.00002 0.00003
O23 -0.00018 0.00130 -0.00354
O24 -0.31290 0.09993 0.58756
O25 0.00068 0.01544 -0.05546
O26 -0.00009 0.00107 -0.00210
O27 -0.00165 0.00104 -0.00214
O28 -0.00417 0.00856 0.00477
O29 0.00002 0.00110 0.00044
O30 -0.00248 -0.00354 -0.00160
O31 -0.00020 0.00033 -0.00181
O32 0.00025 0.00215 0.00318
O33 -0.00494 0.00440 -0.00632
O34 -0.00070 0.00012 0.00065
O35 -0.00022 0.00149 -0.00314
O36 -0.00070 0.00051 0.00552

O25 moved by 0.01500 -0.00001 0.00000; energy -94700.690599
Tl1 0.00006 0.00093 -0.00317
Tl2 0.00098 -0.00174 0.00001
Tl3 -0.01000 0.00028 0.00389
Tl4 0.00229 -0.00298 -0.00300
K1 0.00040 -0.00223 -0.00066
K2 -0.00037 0.00045 0.00006
K3 -0.00037 0.00055 0.00002
K4 0.00228 0.00123 0.00046
Rb1 0.00076 0.00163 -0.00010
Rb2 -0.00293 -0.00072 0.00215
Rb3 -0.00246 -0.00432 -0.00161
Rb4 -0.00135 0.00092 -0.00193
P1 -0.00727 0.00451 0.00099
P2 0.00074 0.00019 -0.00251
P3 -0.00057 -0.00069 -0.00099
P4 -0.00465 0.00634 -0.00022
P5 -0.00513 0.01161 0.01343
P6 0.00038 -0.00054 -0.00272
P7 0.00016 -0.00020 -0.00320
P8 0.09554 -0.02051 0.03373
P9 0.22788 -0.01921 0.05298
P10 0.00028 0.00063 -0.00058
P11 -0.00010 0.00127 -0.00220
P12 0.01205 0.02884 0.00877
O1 0.00289 -0.00578 0.00135
O2 0.00032 0.00028 0.00148
O3 -0.00023 -0.00074 0.00099
O4 0.00173 -0.00345 -0.00187
O5 -0.00095 -0.00389 -0.00239
O6 0.00001 -0.00050 0.00075
O7 -0.00012 -0.00002 0.00122
O8 0.00175 -0.00078 -0.00051
O9 0.00160 -0.00108 -0.00013
O10 -0.00093 -0.00035 0.00069
O11 0.00096 -0.00073 -0.00019
O12 0.00119 -0.00248 -0.00001
O13 0.00334 -0.00355 -0.00076
O14 0.00004 0.00099 0.00179
O15 0.00044 0.00009 0.00109
O16 -0.00628 -0.02321 -0.00088
O17 0.05464 0.01644 0.01545
O18 -0.00051 0.00036 0.00161
O19 0.00088 0.00085 0.00035
O20 0.05759 -0.02988 0.04601
O21 0.00089 -0.00173 -0.00532
O22 0.00034 0.00068 0.00136
O23 -0.00104 -0.00059 0.00160
O24 -0.01825 -0.00145 0.00148
O25 -0.45728 0.11524 -0.16374
O26 -0.00030 -0.00033 0.00094
O27 0.00036 -0.00027 0.00143
O28 0.03273 -0.03638 -0.01682
O29 0.00238 -0.00007 -0.00007
O30 -0.00038 -0.00006 0.00026
O31 0.00032 -0.00024 0.00051
O32 -0.00689 -0.00230 -0.00129
O33 0.02044 -0.01502 0.02380
O34 -0.00010 0.00016 0.00053
O35 -0.00050 -0.00110 0.00107
O36 0.00030 -0.00535 -0.00543

O25 moved by -0.01500 0.00001 0.00000; energy -94700.690433
Tl1 0.00025 -0.00096 0.00378
Tl2 -0.00102 0.00171 0.00055
Tl3 0.01085 0.00013 -0.00469
Tl4 -0.00277 0.00300 0.00302
K1 -0.00014 0.00245 0.00017
K2 0.00008 -0.00053 -0.00023
K3 0.00035 -0.00077 0.00005
K4 -0.00206 -0.00114 -0.00089
Rb1 -0.00080 -0.00184 0.00046
Rb2 0.00300 0.00082 -0.00194
Rb3 0.00265 0.00441 0.00185
Rb4 0.00118 -0.00119 0.00189
P1 0.00713 -0.00313 0.00044
P2 0.00093 0.00061 0.00202
P3 0.00092 0.00250 0.00027
P4 0.00342 -0.00569 -0.00096
P5 0.00463 -0.01156 -0.01148
P6 -0.00031 0.00169 0.00242
P7 -0.00037 0.00007 0.00080
P8 -0.09599 0.01816 -0.03089
P9 -0.25686 0.02334 -0.06119
P10 -0.00037 -0.00139 0.00249
P11 -0.00004 -0.00126 0.00099
P12 -0.01315 -0.03095 -0.01017
O1 -0.00305 0.00589 -0.00153
O2 0.00040 -0.00153 -0.00011
O3 -0.00037 -0.00094 -0.00072
O4 -0.00115 0.00264 0.00161
O5 0.00056 0.00418 0.00241
O6 -0.00075 -0.00019 -0.00056
O7 0.00070 -0.00001 -0.00159
O8 -0.00119 0.00089 0.00113
O9 -0.00126 0.00097 -0.00028
O10 0.00028 0.00054 -0.00172
O11 -0.00136 0.00046 0.00037
O12 -0.00134 0.00201 0.00002
O13 -0.00259 0.00321 -0.00032
O14 0.00027 -0.00106 -0.00053
O15 0.00023 0.00088 -0.00100
O16 0.00669 0.02351 0.00068
O17 -0.05665 -0.01721 -0.01621
O18 0.00012 -0.00055 -0.00166
O19 -0.00068 -0.00075 -0.00082
O20 -0.05562 0.02923 -0.04471
O21 -0.00088 0.00172 0.00485
O22 -0.00008 -0.00081 -0.00168
O23 0.00087 0.00020 -0.00095
O24 0.01794 0.00146 -0.00275
O25 0.48776 -0.11849 0.17151
O26 -0.00007 0.00046 -0.00052
O27 -0.00077 0.00071 -0.00068
O28 -0.03396 0.03858 0.01753
O29 -0.00284 -0.00015 0.00060
O30 0.00012 -0.00004 -0.00094
O31 -0.00026 0.00033 -0.00065
O32 0.00746 0.00311 0.00168
O33 -0.02048 0.01572 -0.02508
O34 0.00067 0.00018 -0.00122
O35 0.00010 0.00088 -0.00067
O36 -0.00030 0.00545 0.00571

O25 moved by 0.00077 0.01498 0.00000; energy -94700.692305
Tl1 0.00069 -0.00054 0.00282
Tl2 -0.00083 0.00184 0.00006
Tl3 -0.00048 0.00514 -0.00226
Tl4 -0.00161 0.00352 0.00136
K1 -0.00058 -0.00108 -0.00143
K2 0.00014 -0.00077 -0.00058
K3 0.00021 -0.00099 0.00000
K4 -0.00116 -0.00477 0.00161
Rb1 -0.00079 -0.00316 0.00111
Rb2 -0.00006 0.00127 0.00083
Rb3 -0.00073 0.00069 -0.00190
Rb4 0.00073 -0.00110 0.00159
P1 0.00464 -0.00627 0.00036
P2 0.00094 0.00074 0.00151
P3 0.00066 0.00284 -0.00022
P4 0.00201 -0.00711 0.00112
P5 0.01248 -0.01470 -0.02229
P6 0.00045 0.00189 0.00054
P7 -0.00014 -0.00040 0.00065
P8 -0.03136 0.12262 -0.08418
P9 0.00545 0.07199 -0.01093
P10 -0.00001 -0.00177 0.00147
P11 -0.00008 -0.00152 0.00000
P12 0.00355 -0.01705 -0.00598
O1 -0.00376 0.00429 -0.00195
O2 0.00038 -0.00158 0.00005
O3 -0.00019 -0.00131 0.00009
O4 -0.00063 0.00419 0.00176
O5 0.00034 0.00661 0.00414
O6 -0.00078 -0.00022 -0.00040
O7 0.00069 0.00019 -0.00094
O8 -0.00025 0.00187 0.00001
O9 -0.00063 0.00246 -0.00075
O10 0.00003 0.00034 -0.00151
O11 -0.00037 -0.00091 0.00028
O12 -0.00119 0.00168 -0.00081
O13 -0.00525 0.00366 -0.00101
O14 0.00018 -0.00085 -0.00022
O15 0.00020 0.00084 -0.00062
O16 -0.01706 0.05358 -0.01055
O17 0.03041 -0.00828 0.01100
O18 -0.00032 -0.00074 -0.00068
O19 -0.00031 -0.00103 -0.00061
O20 -0.01051 -0.00617 -0.00794
O21 -0.00285 0.00177 0.00631
O22 0.00005 -0.00091 -0.00045
O23 0.00067 -0.00068 -0.00052
O24 -0.00284 -0.00813 -0.01398
O25 0.09034 -0.23860 0.14632
O26 -0.00016 0.00092 0.00009
O27 -0.00063 0.00066 -0.00038
O28 -0.03076 0.01280 0.01045
O29 -0.00066 0.00150 -0.00014
O30 -0.00005 0.00005 -0.00071
O31 -0.00020 0.00046 -0.00053
O32 -0.00289 0.01002 0.00511
O33 -0.03324 0.00540 -0.02987
O34 0.00031 0.00074 -0.00044
O35 -0.00006 0.00118 -0.00022
O36 -0.00207 0.00281 0.00431

O25 moved by -0.00077 -0.01498 0.00000; energy -94700.692270
Tl1 -0.00043 0.00054 -0.00232
Tl2 0.00084 -0.00194 0.00045
Tl3 0.00095 -0.00471 0.00150
Tl4 0.00120 -0.00359 -0.00143
K1 0.00087 0.00123 0.00095
K2 -0.00044 0.00070 0.00042
K3 -0.00022 0.00079 0.00006
K4 0.00142 0.00489 -0.00201
Rb1 0.00079 0.00302 -0.00078
Rb2 0.00016 -0.00121 -0.00053
Rb3 0.00086 -0.00061 0.00215
Rb4 -0.00093 0.00088 -0.00169
P1 -0.00492 0.00782 0.00111
P2 0.00072 0.00002 -0.00207
P3 -0.00032 -0.00107 -0.00060
P4 -0.00337 0.00793 -0.00233
P5 -0.01342 0.01515 0.02515
P6 -0.00040 -0.00076 -0.00090
P7 -0.00008 0.00029 -0.00312
P8 0.03375 -0.12531 0.09103
P9 -0.00560 -0.07314 0.01292
P10 -0.00009 0.00105 0.00038
P11 -0.00006 0.00155 -0.00125
P12 -0.00415 0.01576 0.00488
O1 0.00364 -0.00434 0.00179
O2 0.00033 0.00037 0.00137
O3 -0.00039 -0.00037 0.00022
O4 0.00126 -0.00510 -0.00207
O5 -0.00076 -0.00653 -0.00429
O6 0.00007 -0.00047 0.00062
O7 -0.00014 -0.00022 0.00061
O8 0.00086 -0.00177 0.00059
O9 0.00100 -0.00262 0.00034
O10 -0.00070 -0.00015 0.00052
O11 -0.00001 0.00065 -0.00005
O12 0.00110 -0.00219 0.00084
O13 0.00623 -0.00410 -0.00009
O14 0.00014 0.00079 0.00152
O15 0.00048 0.00011 0.00075
O16 0.01835 -0.05649 0.01091
O17 -0.03036 0.00872 -0.01120
O18 -0.00006 0.00057 0.00068
O19 0.00051 0.00114 0.00019
O20 0.01141 0.00635 0.00815
O21 0.00297 -0.00180 -0.00703
O22 0.00021 0.00078 0.00014
O23 -0.00085 0.00025 0.00121
O24 0.00248 0.00803 0.01379
O25 -0.09445 0.24392 -0.15453
O26 -0.00021 -0.00080 0.00035
O27 0.00023 -0.00022 0.00117
O28 0.03056 -0.01222 -0.01044
O29 0.00025 -0.00176 0.00065
O30 -0.00021 -0.00015 0.00005
O31 0.00027 -0.00039 0.00041
O32 0.00316 -0.00903 -0.00464
O33 0.03356 -0.00552 0.02924
O34 0.00026 -0.00041 -0.00023
O35 -0.00034 -0.00143 0.00064
O36 0.00204 -0.00287 -0.00418

O25 moved by 0.00150 0.00105 0.01489; energy -94700.691468
Tl1 -0.00227 0.00295 -0.00632
Tl2 0.00177 -0.00370 -0.00390
Tl3 -0.00367 -0.00146 0.00401
Tl4 0.00115 -0.00386 -0.00716
K1 0.00019 -0.00187 -0.00009
K2 -0.00022 -0.00002 -0.00087
K3 -0.00008 0.00043 -0.00047
K4 0.00185 0.00413 0.00028
Rb1 0.00039 0.00149 0.00050
Rb2 0.00057 0.00053 0.00214
Rb3 -0.00170 -0.00336 -0.00002
Rb4 -0.00136 0.00185 -0.00292
P1 -0.00206 0.00495 0.00409
P2 0.00062 -0.00072 -0.00528
P3 -0.00060 -0.00127 -0.00559
P4 -0.00250 0.00423 0.00248
P5 -0.00463 0.00345 0.02136
P6 -0.00031 -0.00117 -0.00550
P7 -0.00016 0.00110 -0.00718
P8 0.05665 -0.07836 0.18505
P9 0.05401 -0.00934 0.09341
P10 -0.00114 0.00125 -0.00233
P11 -0.00034 0.00147 -0.00410
P12 0.00201 0.00289 0.00674
O1 0.00015 -0.00124 -0.00301
O2 0.00000 0.00151 0.00369
O3 0.00050 -0.00093 0.00267
O4 0.00091 -0.00322 -0.00273
O5 -0.00012 -0.00216 -0.00398
O6 0.00094 -0.00056 0.00177
O7 -0.00036 0.00038 0.00298
O8 0.00080 -0.00061 -0.00114
O9 0.00067 -0.00098 -0.00106
O10 -0.00156 -0.00074 0.00199
O11 0.00011 0.00025 0.00269
O12 0.00110 -0.00216 -0.00148
O13 0.00161 -0.00171 -0.00348
O14 -0.00003 0.00170 0.00341
O15 0.00143 -0.00065 0.00269
O16 0.00244 -0.01728 -0.01463
O17 0.03075 0.01004 -0.01087
O18 -0.00011 0.00072 0.00355
O19 0.00117 0.00080 0.00289
O20 0.03233 -0.01703 0.00934
O21 -0.00087 0.00688 -0.00525
O22 -0.00057 0.00076 0.00235
O23 -0.00099 -0.00151 0.00348
O24 0.00305 -0.02897 0.05606
O25 -0.20659 0.15823 -0.34037
O26 -0.00026 -0.00033 0.00199
O27 0.00098 -0.00046 0.00269
O28 -0.00966 0.00203 -0.01402
O29 0.00015 -0.00176 -0.00158
O30 0.00039 0.00068 0.00122
O31 0.00033 -0.00077 0.00151
O32 -0.00302 0.00214 -0.00227
O33 0.04593 -0.02628 0.02988
O34 0.00006 0.00015 0.00105
O35 -0.00034 -0.00168 0.00194
O36 0.00054 -0.00086 -0.00236

O25 moved by -0.00150 -0.00105 -0.01489; energy -94700.691531
Tl1 0.00248 -0.00288 0.00675
Tl2 -0.00173 0.00353 0.00440
Tl3 0.00422 0.00187 -0.00478
Tl4 -0.00157 0.00381 0.00710
K1 0.00010 0.00202 -0.00041
K2 -0.00008 -0.00006 0.00069
K3 0.00006 -0.00062 0.00055
K4 -0.00160 -0.00400 -0.00072
Rb1 -0.00040 -0.00162 -0.00014
Rb2 -0.00045 -0.00046 -0.00182
Rb3 0.00182 0.00340 0.00029
Rb4 0.00117 -0.00209 0.00282
P1 0.00176 -0.00339 -0.00266
P2 0.00104 0.00149 0.00469
P3 0.00095 0.00306 0.00473
P4 0.00117 -0.00342 -0.00363
P5 0.00389 -0.00311 -0.01892
P6 0.00033 0.00227 0.00513
P7 -0.00005 -0.00122 0.00468
P8 -0.05132 0.06755 -0.17393
P9 -0.05897 0.00895 -0.09193
P10 0.00103 -0.00196 0.00421
P11 0.00020 -0.00141 0.00282
P12 -0.00272 -0.00402 -0.00781
O1 -0.00023 0.00116 0.00289
O2 0.00071 -0.00272 -0.00225
O3 -0.00108 -0.00075 -0.00236
O4 -0.00029 0.00230 0.00241
O5 -0.00029 0.00231 0.00390
O6 -0.00164 -0.00015 -0.00154
O7 0.00091 -0.00042 -0.00328
O8 -0.00020 0.00070 0.00173
O9 -0.00030 0.00082 0.00067
O10 0.00088 0.00091 -0.00297
O11 -0.00050 -0.00051 -0.00243
O12 -0.00120 0.00164 0.00146
O13 -0.00073 0.00129 0.00238
O14 0.00035 -0.00174 -0.00211
O15 -0.00074 0.00160 -0.00256
O16 -0.00176 0.01669 0.01411
O17 -0.03053 -0.00975 0.01115
O18 -0.00025 -0.00088 -0.00355
O19 -0.00098 -0.00069 -0.00330
O20 -0.03074 0.01672 -0.00909
O21 0.00097 -0.00691 0.00463
O22 0.00083 -0.00088 -0.00265
O23 0.00081 0.00109 -0.00276
O24 -0.00354 0.02755 -0.05401
O25 0.20402 -0.14660 0.32745
O26 -0.00011 0.00043 -0.00154
O27 -0.00136 0.00088 -0.00189
O28 0.01016 -0.00151 0.01369
O29 -0.00057 0.00149 0.00211
O30 -0.00065 -0.00077 -0.00188
O31 -0.00027 0.00084 -0.00162
O32 0.00339 -0.00139 0.00259
O33 -0.04629 0.02712 -0.03070
O34 0.00050 0.00019 -0.00174
O35 -0.00006 0.00142 -0.00149
O36 -0.00053 0.00077 0.00242

O26 moved by 0.01500 -0.00001 0.00000; energy -94700.692629
Tl1 0.00117 -0.00220 0.00117
Tl2 0.00055 -0.00294 -0.00095
Tl3 -0.00006 0.00059 -0.00038
Tl4 0.00024 -0.00012 -0.00033
K1 0.00019 0.00052 0.00037
K2 -0.00281 -0.00120 -0.00116
K3 -0.00526 0.00081 0.00092
K4 0.00056 -0.00045 -0.00034
Rb1 0.00122 -0.00041 0.00009
Rb2 -0.00046 0.00014 -0.00027
Rb3 -0.00014 0.00053 0.00070
Rb4 -0.00079 -0.00107 0.00130
P1 -0.00069 0.00050 0.00131
P2 -0.00825 0.01244 -0.01721
P3 -0.00200 0.00401 0.00115
P4 -0.00162 0.00048 0.00064
P5 0.00001 0.00065 0.00133
P6 -0.00216 0.00318 -0.00011
P7 -0.00033 0.00878 -0.00254
P8 -0.00031 0.00014 0.00034
P9 -0.00062 -0.00065 0.00047
P10 0.08760 0.05743 0.01040
P11 0.09217 -0.03059 -0.06633
P12 0.00023 -0.00088 -0.00137
O1 0.00000 0.00002 -0.00002
O2 0.00127 -0.00500 0.00030
O3 0.00128 -0.00206 0.00075
O4 0.00055 -0.00060 -0.00065
O5 -0.00051 -0.00017 -0.00031
O6 0.00569 -0.00063 0.00271
O7 -0.01019 0.01416 0.00859
O8 0.00078 0.00011 0.00012
O9 0.00055 0.00020 -0.00058
O10 0.00213 -0.00389 0.00409
O11 0.00026 -0.00161 -0.00080
O12 0.00057 -0.00019 -0.00082
O13 0.00036 -0.00019 -0.00094
O14 0.00084 -0.00260 -0.00064
O15 -0.00856 -0.01338 0.00371
O16 0.00026 -0.00033 -0.00012
O17 0.00003 0.00006 0.00004
O18 0.00023 0.00018 0.00020
O19 0.00005 -0.00061 -0.00070
O20 0.00001 -0.00004 -0.00020
O21 0.00008 -0.00018 -0.00019
O22 0.00145 -0.00056 -0.00048
O23 -0.00046 -0.00219 0.00187
O24 -0.00120 0.00059 -0.00022
O25 0.00057 0.00047 -0.00023
O26 -0.19068 -0.00676 0.07092
O27 0.03429 -0.03203 -0.01287
O28 -0.00006 0.00056 0.00025
O29 -0.00001 0.00004 0.00010
O30 0.01533 0.04058 0.01623
O31 0.00663 -0.00849 0.00476
O32 -0.00024 0.00033 0.00018
O33 0.00008 0.00010 0.00019
O34 -0.00849 -0.02164 -0.01892
O35 -0.01161 -0.00401 -0.00628
O36 0.00029 0.00004 0.00078

O26 moved by -0.01500 0.00001 0.00000; energy -94700.692642
Tl1 -0.00092 0.00215 -0.00064
Tl2 -0.00056 0.00285 0.00148
Tl3 0.00063 -0.00018 -0.00041
Tl4 -0.00067 0.00007 0.00029
K1 0.00008 -0.00033 -0.00086
K2 0.00251 0.00111 0.00096
K3 0.00524 -0.00099 -0.00083
K4 -0.00031 0.00056 -0.00007
Rb1 -0.00124 0.00027 0.00025
Rb2 0.00056 -0.00006 0.00056
Rb3 0.00029 -0.00046 -0.00045
Rb4 0.00059 0.00084 -0.00138
P1 0.00045 0.00100 0.00014
P2 0.00991 -0.01172 0.01686
P3 0.00236 -0.00227 -0.00198
P4 0.00031 0.00029 -0.00180
P5 -0.00075 -0.00034 0.00109
P6 0.00221 -0.00210 -0.00024
P7 0.00040 -0.00882 0.00016
P8 -0.00118 -0.00017 -0.00014
P9 -0.00118 -0.00066 0.00119
P10 -0.08586 -0.05755 -0.00851
P11 -0.09091 0.03199 0.06651
P12 -0.00101 -0.00064 0.00021
O1 -0.00012 -0.00003 -0.00013
O2 -0.00055 0.00385 0.00112
O3 -0.00188 0.00039 -0.00045
O4 0.00006 -0.00029 0.00035
O5 0.00011 0.00034 0.00023
O6 -0.00643 -0.00006 -0.00252
O7 0.01076 -0.01394 -0.00886
O8 -0.00019 -0.00002 0.00047
O9 -0.00018 -0.00035 0.00018
O10 -0.00283 0.00413 -0.00516
O11 -0.00064 0.00137 0.00105
O12 -0.00068 -0.00031 0.00081
O13 0.00051 -0.00021 -0.00016
O14 -0.00056 0.00255 0.00193
O15 0.00902 0.01457 -0.00358
O16 0.00053 -0.00021 -0.00014
O17 0.00009 0.00027 -0.00018
O18 -0.00061 -0.00033 -0.00021
O19 0.00015 0.00073 0.00027
O20 0.00043 0.00014 0.00018
O21 -0.00002 0.00018 -0.00040
O22 -0.00119 0.00045 0.00017
O23 0.00024 0.00176 -0.00120
O24 0.00095 -0.00094 -0.00013
O25 0.00081 0.00041 -0.00009
O26 0.18881 0.00470 -0.07219
O27 -0.03599 0.03351 0.01423
O28 0.00020 0.00030 -0.00035
O29 -0.00042 -0.00029 0.00042
O30 -0.01619 -0.04164 -0.01728
O31 -0.00642 0.00835 -0.00476
O32 0.00065 0.00048 0.00019
O33 0.00059 -0.00017 -0.00028
O34 0.00901 0.02188 0.01798
O35 0.01134 0.00361 0.00673
O36 -0.00030 -0.00006 -0.00063

O26 moved by 0.00077 0.01498 0.00000; energy -94700.690231
Tl1 -0.00062 -0.00302 0.00752
Tl2 -0.00155 -0.00865 -0.00115
Tl3 0.00055 -0.00181 -0.00032
Tl4 -0.00112 -0.00982 -0.00092
K1 0.00102 -0.00029 -0.00322
K2 -0.00270 0.00187 -0.00283
K3 0.00057 0.00456 -0.00029
K4 -0.00052 0.00175 -0.00049
Rb1 -0.00105 0.00380 -0.00203
Rb2 -0.00020 -0.00113 0.00087
Rb3 0.00092 -0.00256 -0.00263
Rb4 -0.00071 0.00136 0.00364
P1 -0.00040 0.00324 -0.00200
P2 0.01051 -0.01216 0.01638
P3 0.00328 -0.00967 -0.00119
P4 -0.00066 0.00288 -0.00195
P5 -0.00109 0.00092 -0.00222
P6 -0.00086 -0.01325 0.00117
P7 0.03679 -0.00304 0.01508
P8 -0.00144 -0.00154 0.00148
P9 -0.00019 -0.00283 -0.00132
P10 0.04829 0.22365 0.06396
P11 -0.01350 0.11716 0.06378
P12 -0.00135 -0.00227 -0.00581
O1 0.00102 -0.00098 0.00219
O2 -0.00149 0.00705 0.00128
O3 -0.00284 0.00379 -0.00251
O4 0.00009 -0.00186 0.00055
O5 0.00009 -0.00035 0.00167
O6 -0.00365 -0.00017 -0.00319
O7 -0.00079 0.06278 0.04908
O8 0.00042 -0.00080 0.00093
O9 -0.00018 -0.00219 0.00151
O10 -0.00470 0.00195 -0.00750
O11 -0.00134 0.00410 0.00042
O12 -0.00019 -0.00302 0.00007
O13 0.00148 -0.00101 0.00088
O14 -0.00396 0.00799 0.00220
O15 -0.02195 0.05821 -0.02282
O16 0.00027 0.00040 0.00099
O17 -0.00005 0.00134 0.00033
O18 0.00086 0.00703 -0.00012
O19 0.00040 0.00456 -0.00180
O20 0.00051 0.00128 -0.00048
O21 0.00063 0.00056 0.00188
O22 0.00145 0.00358 -0.00034
O23 -0.00413 0.00514 -0.00773
O24 -0.00169 0.00272 -0.00125
O25 0.00029 0.00132 -0.00056
O26 -0.01094 -0.50618 -0.21849
O27 -0.03655 0.01132 0.00607
O28 -0.00009 0.00268 0.00199
O29 -0.00047 -0.00085 0.00107
O30 0.02942 0.02756 0.01153
O31 -0.00711 -0.00395 -0.00456
O32 0.00109 0.00086 0.00230
O33 -0.00028 0.00137 0.00111
O34 -0.00443 0.03164 0.03035
O35 -0.00477 -0.01767 0.00448
O36 -0.00036 0.00061 0.00289

O26 moved by -0.00077 -0.01498 0.00000; energy -94700.690097
Tl1 0.00093 0.00323 -0.00712
Tl2 0.00158 0.00867 0.00170
Tl3 0.00001 0.00225 -0.00048
Tl4 0.00070 0.00980 0.00084
K1 -0.00076 0.00051 0.00277
K2 0.00242 -0.00193 0.00268
K3 -0.00059 -0.00483 0.00035
K4 0.00080 -0.00169 0.00010
Rb1 0.00104 -0.00400 0.00239
Rb2 0.00030 0.00122 -0.00059
Rb3 -0.00078 0.00266 0.00292
Rb4 0.00052 -0.00165 -0.00378
P1 0.00015 -0.00180 0.00352
P2 -0.00897 0.01315 -0.01724
P3 -0.00299 0.01159 0.00040
P4 -0.00065 -0.00213 0.00080
P5 0.00036 -0.00057 0.00467
P6 0.00088 0.01454 -0.00153
P7 -0.03774 0.00276 -0.01783
P8 -0.00002 0.00153 -0.00128
P9 -0.00162 0.00155 0.00300
P10 -0.05532 -0.25114 -0.07319
P11 0.01028 -0.11360 -0.05837
P12 0.00059 0.00075 0.00472
O1 -0.00115 0.00100 -0.00239
O2 0.00222 -0.00839 0.00013
O3 0.00230 -0.00554 0.00285
O4 0.00053 0.00098 -0.00087
O5 -0.00051 0.00051 -0.00178
O6 0.00299 -0.00054 0.00346
O7 0.00155 -0.06100 -0.04791
O8 0.00017 0.00091 -0.00034
O9 0.00057 0.00208 -0.00196
O10 0.00400 -0.00180 0.00655
O11 0.00096 -0.00442 -0.00019
O12 0.00008 0.00253 -0.00007
O13 -0.00061 0.00061 -0.00199
O14 0.00437 -0.00813 -0.00093
O15 0.02322 -0.05975 0.02399
O16 0.00051 -0.00096 -0.00127
O17 0.00016 -0.00103 -0.00048
O18 -0.00124 -0.00727 0.00011
O19 -0.00021 -0.00450 0.00139
O20 -0.00008 -0.00119 0.00045
O21 -0.00056 -0.00058 -0.00248
O22 -0.00118 -0.00374 0.00002
O23 0.00406 -0.00559 0.00857
O24 0.00145 -0.00309 0.00091
O25 0.00109 -0.00044 0.00025
O26 0.02060 0.53245 0.22367
O27 0.03626 -0.01138 -0.00507
O28 0.00023 -0.00183 -0.00212
O29 0.00005 0.00063 -0.00057
O30 -0.03080 -0.02827 -0.01256
O31 0.00724 0.00424 0.00447
O32 -0.00070 -0.00005 -0.00197
O33 0.00095 -0.00144 -0.00121
O34 0.00538 -0.03242 -0.03247
O35 0.00462 0.01719 -0.00488
O36 0.00036 -0.00063 -0.00279

O26 moved by 0.00150 0.00105 0.01489; energy -94700.691209
Tl1 -0.00065 0.00018 0.00697
Tl2 -0.00160 -0.00559 0.00010
Tl3 0.00029 -0.00046 -0.00132
Tl4 -0.00063 -0.00508 0.00000
K1 0.00172 -0.00246 -0.00407
K2 -0.00281 -0.00029 -0.00072
K3 0.00232 0.00179 0.00033
K4 -0.00173 0.00305 -0.00360
Rb1 -0.00184 0.00211 -0.00554
Rb2 -0.00005 -0.00031 -0.00050
Rb3 0.00103 -0.00218 -0.00306
Rb4 0.00144 0.00286 0.00298
P1 0.00021 0.00286 -0.00588
P2 0.00438 -0.00595 0.02473
P3 0.00216 -0.00459 0.00244
P4 -0.00004 0.00080 -0.00644
P5 -0.00214 -0.00195 -0.00398
P6 0.00169 -0.00416 0.00482
P7 0.00546 0.00254 0.00904
P8 -0.00101 -0.00138 -0.00337
P9 -0.00125 -0.00140 -0.00336
P10 0.01403 0.06364 0.10179
P11 -0.04713 0.08184 0.20212
P12 -0.00182 -0.00127 -0.00737
O1 0.00120 -0.00143 0.00359
O2 -0.00079 0.00239 -0.00247
O3 -0.00235 0.00159 -0.00283
O4 -0.00017 0.00005 0.00288
O5 0.00118 0.00139 0.00327
O6 -0.00285 0.00010 -0.00528
O7 -0.00243 0.03923 0.01213
O8 0.00022 -0.00025 0.00251
O9 -0.00132 -0.00214 0.00332
O10 0.00672 -0.00567 -0.00607
O11 -0.00113 0.00312 -0.00117
O12 -0.00120 -0.00168 0.00257
O13 0.00207 -0.00074 0.00231
O14 -0.00033 0.00052 -0.00291
O15 -0.00305 -0.00921 -0.01622
O16 0.00017 0.00158 0.00255
O17 0.00023 0.00098 0.00121
O18 -0.00068 0.00086 -0.00304
O19 0.00007 0.00206 -0.00243
O20 0.00039 0.00085 0.00134
O21 0.00067 0.00069 0.00193
O22 0.00105 0.00117 -0.00185
O23 -0.00027 0.00100 -0.00277
O24 -0.00093 0.00108 0.00208
O25 0.00138 0.00034 0.00152
O26 0.05583 -0.26407 -0.37251
O27 -0.02189 0.01192 -0.01385
O28 0.00004 0.00210 0.00255
O29 -0.00018 -0.00102 0.00225
O30 0.02255 0.02696 -0.00862
O31 0.00146 -0.00547 -0.00340
O32 0.00129 0.00082 0.00316
O33 -0.00014 -0.00035 0.00206
O34 -0.00731 0.05392 0.02987
O35 -0.02088 0.01214 0.05287
O36 -0.00065 0.00057 0.00329

O26 moved by -0.00150 -0.00105 -0.01489; energy -94700.691277
Tl1 0.00090 -0.00016 -0.00640
Tl2 0.00160 0.00544 0.00041
Tl3 0.00029 0.00086 0.00053
Tl4 0.00019 0.00494 -0.00004
K1 -0.00141 0.00260 0.00354
K2 0.00247 0.00022 0.00055
K3 -0.00235 -0.00197 -0.00028
K4 0.00195 -0.00288 0.00316
Rb1 0.00184 -0.00225 0.00590
Rb2 0.00015 0.00037 0.00078
Rb3 -0.00088 0.00226 0.00329
Rb4 -0.00161 -0.00305 -0.00301
P1 -0.00044 -0.00132 0.00728
P2 -0.00267 0.00669 -0.02520
P3 -0.00179 0.00631 -0.00323
P4 -0.00126 -0.00004 0.00523
P5 0.00137 0.00220 0.00636
P6 -0.00164 0.00518 -0.00517
P7 -0.00527 -0.00273 -0.01132
P8 -0.00047 0.00132 0.00352
P9 -0.00056 0.00009 0.00500
P10 -0.01479 -0.06870 -0.10047
P11 0.03941 -0.07056 -0.18944
P12 0.00104 -0.00023 0.00613
O1 -0.00132 0.00140 -0.00371
O2 0.00149 -0.00356 0.00388
O3 0.00173 -0.00324 0.00310
O4 0.00078 -0.00094 -0.00316
O5 -0.00156 -0.00118 -0.00332
O6 0.00210 -0.00080 0.00547
O7 0.00308 -0.03787 -0.01212
O8 0.00037 0.00035 -0.00189
O9 0.00166 0.00197 -0.00370
O10 -0.00744 0.00591 0.00503
O11 0.00073 -0.00335 0.00139
O12 0.00108 0.00117 -0.00255
O13 -0.00118 0.00034 -0.00339
O14 0.00060 -0.00051 0.00423
O15 0.00353 0.01073 0.01605
O16 0.00061 -0.00208 -0.00278
O17 -0.00012 -0.00064 -0.00135
O18 0.00030 -0.00100 0.00302
O19 0.00012 -0.00192 0.00198
O20 0.00005 -0.00074 -0.00136
O21 -0.00060 -0.00067 -0.00252
O22 -0.00077 -0.00127 0.00154
O23 0.00004 -0.00136 0.00335
O24 0.00067 -0.00141 -0.00239
O25 0.00001 0.00054 -0.00182
O26 -0.04734 0.25653 0.35769
O27 0.02127 -0.01148 0.01433
O28 0.00010 -0.00123 -0.00263
O29 -0.00025 0.00075 -0.00172
O30 -0.02286 -0.02702 0.00839
O31 -0.00146 0.00553 0.00320
O32 -0.00089 -0.00002 -0.00277
O33 0.00081 0.00028 -0.00215
O34 0.00835 -0.05494 -0.03134
O35 0.01960 -0.01228 -0.05006
O36 0.00064 -0.00059 -0.00310

O27 moved by 0.01500 -0.00001 0.00000; energy -94700.690380
Tl1 -0.00490 -0.00060 0.00521
Tl2 0.00092 0.00247 -0.00018
Tl3 -0.00033 0.00105 -0.00003
Tl4 0.00037 -0.00385 -0.00044
K1 0.00242 -0.00163 -0.00171
K2 -0.00803 -0.00047 0.00427
K3 -0.00255 -0.00440 -0.00177
K4 -0.00113 0.00178 -0.00259
Rb1 0.00090 -0.00135 -0.00032
Rb2 -0.00018 0.00116 -0.00248
Rb3 -0.00023 0.00062 0.00008
Rb4 0.00244 0.00039 0.00097
P1 0.00026 0.00015 -0.00063
P2 0.09765 -0.01358 0.03105
P3 -0.00401 0.01509 0.01138
P4 -0.00100 -0.00066 -0.00370
P5 -0.00216 -0.00183 -0.00114
P6 -0.00388 0.00644 -0.00044
P7 -0.00715 0.00356 -0.00023
P8 -0.00049 -0.00047 -0.00247
P9 -0.00092 0.00063 -0.00130
P10 0.01477 0.03007 0.01284
P11 0.26119 -0.02210 0.05699
P12 0.00024 -0.00020 -0.00245
O1 -0.00033 -0.00019 0.00085
O2 -0.00625 -0.02549 0.00070
O3 0.00300 -0.00463 0.00034
O4 0.00039 0.00053 0.00080
O5 0.00094 0.00148 0.00160
O6 0.05553 -0.02715 0.04930
O7 0.05181 0.01820 0.00837
O8 0.00045 0.00050 0.00159
O9 -0.00056 0.00024 -0.00011
O10 -0.01778 -0.00151 0.00254
O11 -0.00035 -0.00548 -0.00538
O12 0.00056 0.00027 0.00179
O13 0.00153 -0.00028 0.00073
O14 0.00162 -0.00321 -0.00111
O15 0.00291 -0.00501 0.00114
O16 0.00028 0.00088 0.00126
O17 -0.00023 -0.00017 0.00073
O18 0.00115 -0.00107 -0.00081
O19 -0.00166 -0.00489 -0.00216
O20 0.00042 0.00004 0.00053
O21 0.00115 0.00049 0.00062
O22 0.00128 -0.00225 -0.00005
O23 0.00167 -0.00076 0.00017
O24 -0.00086 -0.00066 0.00142
O25 0.00126 -0.00002 0.00101
O26 0.03565 -0.03888 -0.02288
O27 -0.49546 0.11062 -0.16240
O28 -0.00012 0.00018 0.00076
O29 0.00016 -0.00023 0.00063
O30 -0.00827 -0.00271 -0.00205
O31 0.00400 0.00017 -0.00081
O32 -0.00020 0.00020 0.00095
O33 -0.00024 -0.00076 0.00130
O34 0.00040 -0.00546 -0.00611
O35 0.02229 -0.01534 0.02267
O36 -0.00033 0.00005 0.00116

O27 moved by -0.01500 0.00001 0.00000; energy -94700.690536
Tl1 0.00524 0.00057 -0.00455
Tl2 -0.00090 -0.00251 0.00068
Tl3 0.00089 -0.00062 -0.00076
Tl4 -0.00077 0.00373 0.00039
K1 -0.00210 0.00178 0.00119
K2 0.00749 0.00040 -0.00437
K3 0.00249 0.00417 0.00186
K4 0.00136 -0.00163 0.00212
Rb1 -0.00088 0.00115 0.00064
Rb2 0.00025 -0.00106 0.00272
Rb3 0.00037 -0.00053 0.00018
Rb4 -0.00259 -0.00061 -0.00103
P1 -0.00050 0.00135 0.00204
P2 -0.09702 0.01660 -0.03458
P3 0.00416 -0.01301 -0.01175
P4 -0.00035 0.00140 0.00248
P5 0.00139 0.00209 0.00349
P6 0.00384 -0.00520 0.00009
P7 0.00683 -0.00357 -0.00220
P8 -0.00098 0.00043 0.00260
P9 -0.00089 -0.00191 0.00291
P10 -0.01451 -0.03023 -0.01070
P11 -0.23329 0.01720 -0.04908
P12 -0.00102 -0.00130 0.00123
O1 0.00021 0.00017 -0.00097
O2 0.00731 0.02345 0.00069
O3 -0.00347 0.00287 -0.00004
O4 0.00022 -0.00140 -0.00108
O5 -0.00132 -0.00128 -0.00163
O6 -0.05788 0.02705 -0.05037
O7 -0.04924 -0.01710 -0.00833
O8 0.00017 -0.00038 -0.00095
O9 0.00091 -0.00039 -0.00027
O10 0.01715 0.00141 -0.00268
O11 0.00002 0.00517 0.00550
O12 -0.00066 -0.00076 -0.00177
O13 -0.00063 -0.00012 -0.00180
O14 -0.00128 0.00308 0.00236
O15 -0.00221 0.00585 -0.00101
O16 0.00049 -0.00138 -0.00148
O17 0.00034 0.00049 -0.00085
O18 -0.00150 0.00089 0.00078
O19 0.00182 0.00488 0.00166
O20 0.00001 0.00006 -0.00054
O21 -0.00107 -0.00048 -0.00118
O22 -0.00098 0.00208 -0.00027
O23 -0.00182 0.00032 0.00052
O24 0.00058 0.00030 -0.00173
O25 0.00014 0.00090 -0.00130
O26 -0.03462 0.03764 0.02232
O27 0.46506 -0.10635 0.15640
O28 0.00026 0.00067 -0.00085
O29 -0.00058 -0.00002 -0.00009
O30 0.00784 0.00262 0.00137
O31 -0.00389 -0.00012 0.00068
O32 0.00060 0.00061 -0.00056
O33 0.00089 0.00067 -0.00137
O34 0.00016 0.00568 0.00529
O35 -0.02186 0.01431 -0.02108
O36 0.00032 -0.00007 -0.00100

O27 moved by 0.00077 0.01498 0.00000; energy -94700.692448
Tl1 -0.00023 0.00112 0.00153
Tl2 -0.00101 -0.00439 0.00127
Tl3 0.00069 -0.00114 -0.00123
Tl4 -0.00116 -0.00199 -0.00150
K1 -0.00053 0.00242 0.00017
K2 -0.00012 0.00350 -0.00112
K3 -0.00034 0.00075 -0.00166
K4 0.00089 -0.00131 0.00156
Rb1 -0.00052 0.00111 0.00008
Rb2 0.00034 -0.00033 0.00166
Rb3 0.00023 -0.00078 0.00014
Rb4 -0.00128 -0.00504 0.00157
P1 -0.00044 -0.00014 0.00361
P2 -0.02908 0.11035 -0.08306
P3 0.01034 -0.01584 -0.02178
P4 -0.00026 0.00195 0.00067
P5 0.00035 0.00311 0.00113
P6 0.00286 -0.00683 0.00166
P7 0.00379 -0.00731 -0.00123
P8 -0.00072 0.00025 0.00162
P9 -0.00076 -0.00218 0.00126
P10 0.00161 -0.01623 -0.00528
P11 0.00594 0.07425 -0.01453
P12 -0.00051 -0.00218 0.00060
O1 -0.00035 0.00062 -0.00122
O2 -0.01692 0.05371 -0.01405
O3 -0.00574 0.00351 -0.00060
O4 0.00036 -0.00138 -0.00143
O5 -0.00098 -0.00155 -0.00085
O6 -0.00848 -0.00835 -0.00696
O7 0.02985 -0.00806 0.00946
O8 0.00008 -0.00054 -0.00038
O9 0.00094 0.00021 -0.00213
O10 -0.00231 -0.00991 -0.00908
O11 -0.00313 0.00550 0.00710
O12 -0.00006 -0.00123 -0.00072
O13 0.00031 -0.00081 -0.00065
O14 -0.00086 0.00473 0.00249
O15 -0.00248 0.00434 -0.00140
O16 0.00042 -0.00123 -0.00072
O17 0.00029 0.00065 -0.00022
O18 -0.00096 0.00130 -0.00032
O19 0.00162 0.00698 0.00285
O20 0.00000 0.00008 -0.00028
O21 -0.00014 -0.00099 0.00048
O22 -0.00085 0.00213 -0.00103
O23 -0.00045 0.00265 -0.00051
O24 0.00005 0.00021 -0.00097
O25 0.00023 0.00088 -0.00075
O26 -0.03094 0.01127 0.01315
O27 0.08582 -0.22008 0.13889
O28 0.00007 0.00137 -0.00003
O29 -0.00022 0.00080 -0.00038
O30 -0.00180 0.00870 0.00506
O31 -0.00026 0.00249 -0.00018
O32 0.00034 0.00080 -0.00032
O33 0.00021 0.00144 -0.00035
O34 -0.00152 0.00305 0.00345
O35 -0.03220 0.00304 -0.02410
O36 -0.00002 0.00055 -0.00047

O27 moved by -0.00077 -0.01498 0.00000; energy -94700.692455
Tl1 0.00051 -0.00108 -0.00105
Tl2 0.00099 0.00426 -0.00072
Tl3 -0.00011 0.00156 0.00042
Tl4 0.00072 0.00199 0.00146
K1 0.00080 -0.00223 -0.00065
K2 -0.00013 -0.00357 0.00094
K3 0.00033 -0.00096 0.00174
K4 -0.00063 0.00141 -0.00197
Rb1 0.00050 -0.00128 0.00027
Rb2 -0.00024 0.00041 -0.00137
Rb3 -0.00008 0.00086 0.00012
Rb4 0.00108 0.00478 -0.00166
P1 0.00020 0.00163 -0.00217
P2 0.02772 -0.10846 0.07748
P3 -0.00987 0.01750 0.02063
P4 -0.00105 -0.00119 -0.00185
P5 -0.00109 -0.00280 0.00130
P6 -0.00277 0.00791 -0.00198
P7 -0.00397 0.00716 -0.00124
P8 -0.00076 -0.00027 -0.00144
P9 -0.00105 0.00088 0.00040
P10 -0.00188 0.01530 0.00708
P11 -0.00792 -0.07437 0.01299
P12 -0.00027 0.00066 -0.00175
O1 0.00023 -0.00063 0.00107
O2 0.01717 -0.05274 0.01470
O3 0.00506 -0.00515 0.00091
O4 0.00025 0.00050 0.00113
O5 0.00057 0.00173 0.00077
O6 0.00739 0.00757 0.00699
O7 -0.02915 0.00795 -0.00971
O8 0.00052 0.00064 0.00099
O9 -0.00058 -0.00035 0.00173
O10 0.00176 0.00988 0.00803
O11 0.00268 -0.00564 -0.00672
O12 -0.00005 0.00073 0.00072
O13 0.00057 0.00042 -0.00044
O14 0.00117 -0.00476 -0.00119
O15 0.00316 -0.00335 0.00152
O16 0.00036 0.00069 0.00045
O17 -0.00018 -0.00032 0.00008
O18 0.00056 -0.00148 0.00030
O19 -0.00140 -0.00678 -0.00322
O20 0.00043 0.00002 0.00026
O21 0.00021 0.00098 -0.00108
O22 0.00109 -0.00225 0.00070
O23 0.00026 -0.00306 0.00121
O24 -0.00030 -0.00058 0.00063
O25 0.00116 0.00000 0.00044
O26 0.03091 -0.01087 -0.01286
O27 -0.08146 0.21761 -0.13193
O28 0.00007 -0.00051 -0.00008
O29 -0.00021 -0.00104 0.00090
O30 0.00166 -0.00894 -0.00583
O31 0.00031 -0.00240 0.00006
O32 0.00006 0.00001 0.00068
O33 0.00046 -0.00151 0.00025
O34 0.00211 -0.00268 -0.00412
O35 0.03212 -0.00322 0.02502
O36 0.00001 -0.00057 0.00060

O27 moved by 0.00150 0.00105 0.01489; energy -94700.691440
Tl1 0.00097 0.00165 0.00428
Tl2 0.00036 0.00170 0.00045
Tl3 0.00023 0.00043 -0.00136
Tl4 -0.00021 -0.00243 0.00053
K1 0.00069 -0.00284 -0.00576
K2 -0.00144 -0.00143 0.00301
K3 -0.00180 -0.00360 -0.00017
K4 -0.00117 0.00234 -0.00333
Rb1 0.00153 -0.00283 -0.00318
Rb2 -0.00136 0.00220 -0.00331
Rb3 0.00003 0.00040 -0.00063
Rb4 0.00176 0.00415 0.00088
P1 0.00002 0.00192 -0.00587
P2 0.05392 -0.06084 0.18708
P3 -0.00375 0.00612 0.02278
P4 -0.00230 -0.00192 -0.00669
P5 -0.00171 -0.00291 -0.00375
P6 -0.00151 0.00473 0.00234
P7 -0.00187 0.00423 0.00312
P8 0.00016 -0.00033 -0.00510
P9 -0.00152 0.00065 -0.00259
P10 0.00365 0.00145 0.00863
P11 0.04725 -0.01097 0.09349
P12 -0.00069 0.00022 -0.00464
O1 0.00088 -0.00109 0.00277
O2 0.00332 -0.02272 -0.01265
O3 0.00095 -0.00271 -0.00283
O4 0.00028 0.00171 0.00321
O5 0.00099 0.00190 0.00288
O6 0.02896 -0.01564 0.01086
O7 0.02888 0.01143 -0.01493
O8 0.00139 0.00102 0.00331
O9 -0.00103 -0.00164 0.00363
O10 0.00320 -0.02276 0.04999
O11 -0.00258 0.00909 -0.00510
O12 -0.00004 0.00058 0.00282
O13 0.00190 -0.00027 0.00203
O14 0.00073 -0.00312 -0.00198
O15 -0.00003 -0.00021 -0.00332
O16 -0.00012 0.00151 0.00274
O17 0.00006 0.00004 0.00158
O18 0.00015 -0.00138 -0.00165
O19 -0.00031 -0.00280 -0.00472
O20 0.00023 -0.00015 0.00177
O21 0.00038 0.00071 0.00150
O22 0.00121 -0.00210 -0.00125
O23 0.00066 -0.00098 -0.00089
O24 -0.00173 -0.00128 0.00268
O25 0.00176 -0.00039 0.00215
O26 -0.01259 0.00354 -0.01406
O27 -0.19582 0.13266 -0.33941
O28 -0.00001 0.00022 0.00147
O29 -0.00003 -0.00093 0.00189
O30 -0.00377 0.00226 -0.00250
O31 0.00066 -0.00140 -0.00265
O32 0.00032 0.00050 0.00183
O33 0.00016 -0.00143 0.00176
O34 0.00047 -0.00029 -0.00229
O35 0.04961 -0.02621 0.02713
O36 -0.00034 0.00023 0.00199

O27 moved by -0.00150 -0.00105 -0.01489; energy -94700.691354
Tl1 -0.00072 -0.00164 -0.00383
Tl2 -0.00037 -0.00184 0.00006
Tl3 0.00034 -0.00002 0.00058
Tl4 -0.00022 0.00243 -0.00056
K1 -0.00042 0.00302 0.00525
K2 0.00116 0.00136 -0.00319
K3 0.00181 0.00344 0.00023
K4 0.00143 -0.00223 0.00293
Rb1 -0.00157 0.00272 0.00355
Rb2 0.00149 -0.00216 0.00363
Rb3 0.00012 -0.00033 0.00088
Rb4 -0.00196 -0.00441 -0.00094
P1 -0.00027 -0.00042 0.00735
P2 -0.06002 0.07236 -0.20084
P3 0.00411 -0.00442 -0.02368
P4 0.00102 0.00270 0.00555
P5 0.00096 0.00321 0.00622
P6 0.00158 -0.00367 -0.00270
P7 0.00172 -0.00442 -0.00557
P8 -0.00165 0.00029 0.00532
P9 -0.00028 -0.00197 0.00429
P10 -0.00386 -0.00258 -0.00690
P11 -0.04489 0.01032 -0.09468
P12 -0.00009 -0.00174 0.00347
O1 -0.00101 0.00108 -0.00293
O2 -0.00253 0.02176 0.01433
O3 -0.00156 0.00106 0.00313
O4 0.00033 -0.00261 -0.00352
O5 -0.00139 -0.00172 -0.00298
O6 -0.03092 0.01532 -0.01099
O7 -0.02852 -0.01146 0.01422
O8 -0.00082 -0.00093 -0.00272
O9 0.00139 0.00150 -0.00405
O10 -0.00364 0.02381 -0.05341
O11 0.00215 -0.00930 0.00538
O12 -0.00008 -0.00109 -0.00283
O13 -0.00104 -0.00013 -0.00315
O14 -0.00042 0.00310 0.00330
O15 0.00068 0.00123 0.00341
O16 0.00091 -0.00205 -0.00302
O17 0.00005 0.00030 -0.00174
O18 -0.00053 0.00123 0.00165
O19 0.00052 0.00296 0.00432
O20 0.00021 0.00026 -0.00181
O21 -0.00032 -0.00070 -0.00212
O22 -0.00095 0.00200 0.00095
O23 -0.00085 0.00059 0.00156
O24 0.00150 0.00095 -0.00304
O25 -0.00038 0.00128 -0.00248
O26 0.01185 -0.00307 0.01482
O27 0.20126 -0.14310 0.35530
O28 0.00015 0.00065 -0.00159
O29 -0.00040 0.00067 -0.00137
O30 0.00358 -0.00230 0.00190
O31 -0.00061 0.00151 0.00253
O32 0.00008 0.00031 -0.00147
O33 0.00051 0.00137 -0.00188
O34 0.00009 0.00070 0.00170
O35 -0.04897 0.02508 -0.02602
O36 0.00034 -0.00025 -0.00185

O28 moved by 0.01500 -0.00001 0.00000; energy -94700.692593
Tl1 -0.00030 0.00022 -0.00027
Tl2 0.00160 -0.00068 0.00067
Tl3 -0.00292 -0.00123 -0.00157
Tl4 -0.00041 0.00060 0.00100
K1 0.00048 0.00016 -0.00043
K2 -0.00039 0.00017 -0.00014
K3 -0.00035 0.00045 0.00069
K4 -0.00051 -0.00072 0.00139
Rb1 0.00064 -0.00090 -0.00049
Rb2 0.00077 -0.00110 0.00068
Rb3 -0.00561 0.00122 0.00078
Rb4 0.00040 -0.00064 -0.00012
P1 -0.00322 0.00797 -0.00070
P2 0.00113 0.00030 -0.00011
P3 0.00062 0.00132 -0.00034
P4 -0.00213 0.00275 -0.00066
P5 -0.00269 0.00235 0.00290
P6 -0.00098 0.00056 0.00110
P7 -0.00056 -0.00016 -0.00067
P8 -0.00901 0.01302 -0.01726
P9 0.09558 -0.03331 -0.06771
P10 0.00057 -0.00024 0.00060
P11 0.00028 0.00030 -0.00061
P12 0.09242 0.05721 0.00466
O1 -0.00798 -0.01561 0.00440
O2 0.00026 -0.00062 0.00066
O3 -0.00034 -0.00072 -0.00037
O4 0.00103 -0.00253 -0.00124
O5 0.00008 -0.00010 -0.00063
O6 -0.00036 -0.00044 0.00003
O7 0.00010 -0.00037 -0.00014
O8 0.00044 -0.00037 0.00025
O9 0.00035 -0.00161 0.00108
O10 -0.00076 0.00027 -0.00046
O11 -0.00031 -0.00020 0.00028
O12 0.00076 -0.00074 -0.00017
O13 0.00190 -0.00117 -0.00001
O14 0.00039 -0.00024 0.00015
O15 0.00036 0.00046 0.00004
O16 0.00129 -0.00449 -0.00033
O17 -0.00983 0.01263 0.00869
O18 0.00019 0.00016 -0.00046
O19 -0.00019 -0.00015 -0.00046
O20 0.00620 -0.00033 0.00271
O21 0.00086 -0.00042 -0.00110
O22 0.00059 -0.00005 -0.00125
O23 0.00030 -0.00017 0.00015
O24 0.00128 -0.00321 0.00420
O25 0.03467 -0.03248 -0.01147
O26 -0.00032 -0.00010 0.00022
O27 -0.00039 0.00023 0.00033
O28 -0.19536 -0.00844 0.08292
O29 0.00376 -0.00504 0.00320
O30 -0.00056 -0.00013 -0.00051
O31 0.00015 0.00013 -0.00022
O32 0.01597 0.04248 0.01328
O33 -0.01036 -0.00474 -0.01103
O34 0.00058 0.00005 0.00010
O35 -0.00042 -0.00010 0.00024
O36 -0.00973 -0.02146 -0.01652

O28 moved by -0.01500 0.00001 0.00000; energy -94700.692586
Tl1 0.00055 -0.00021 0.00077
Tl2 -0.00160 0.00056 -0.00014
Tl3 0.00348 0.00167 0.00082
Tl4 0.00000 -0.00066 -0.00104
K1 -0.00019 0.00003 -0.00006
K2 0.00010 -0.00024 -0.00003
K3 0.00033 -0.00064 -0.00061
K4 0.00077 0.00084 -0.00181
Rb1 -0.00065 0.00076 0.00084
Rb2 -0.00067 0.00117 -0.00040
Rb3 0.00575 -0.00116 -0.00053
Rb4 -0.00059 0.00040 0.00004
P1 0.00271 -0.00655 0.00209
P2 0.00053 0.00047 -0.00045
P3 -0.00028 0.00045 -0.00045
P4 0.00080 -0.00195 -0.00052
P5 0.00192 -0.00200 -0.00046
P6 0.00103 0.00057 -0.00146
P7 0.00034 0.00004 -0.00179
P8 0.00753 -0.01297 0.01722
P9 -0.09842 0.03023 0.06740
P10 -0.00066 -0.00048 0.00127
P11 -0.00043 -0.00025 -0.00065
P12 -0.09495 -0.05904 -0.00576
O1 0.00809 0.01539 -0.00456
O2 0.00045 -0.00059 0.00076
O3 -0.00025 -0.00096 0.00067
O4 -0.00039 0.00163 0.00094
O5 -0.00048 0.00026 0.00055
O6 -0.00036 -0.00025 0.00018
O7 0.00046 0.00034 -0.00019
O8 0.00015 0.00045 0.00035
O9 0.00006 0.00148 -0.00146
O10 0.00009 -0.00009 -0.00053
O11 -0.00007 -0.00006 -0.00006
O12 -0.00086 0.00023 0.00017
O13 -0.00101 0.00075 -0.00108
O14 -0.00007 0.00019 0.00114
O15 0.00031 0.00049 0.00008
O16 -0.00051 0.00389 0.00007
O17 0.00993 -0.01255 -0.00891
O18 -0.00057 -0.00033 0.00045
O19 0.00039 0.00027 0.00003
O20 -0.00574 0.00042 -0.00270
O21 -0.00079 0.00040 0.00049
O22 -0.00033 -0.00007 0.00095
O23 -0.00049 -0.00024 0.00053
O24 -0.00152 0.00283 -0.00448
O25 -0.03203 0.03235 0.01066
O26 -0.00005 0.00021 0.00022
O27 0.00000 0.00020 0.00045
O28 0.19654 0.01161 -0.08084
O29 -0.00424 0.00493 -0.00275
O30 0.00030 0.00004 -0.00016
O31 -0.00009 -0.00005 0.00009
O32 -0.01495 -0.04067 -0.01263
O33 0.01085 0.00481 0.01088
O34 -0.00002 0.00028 -0.00078
O35 0.00002 -0.00016 0.00019
O36 0.00980 0.02151 0.01689

O28 moved by 0.00077 0.01498 0.00000; energy -94700.690228
Tl1 0.00049 -0.00136 0.00126
Tl2 -0.00174 0.00555 -0.00337
Tl3 -0.00477 0.00349 -0.00443
Tl4 0.00075 -0.00045 -0.00467
K1 -0.00066 -0.00672 -0.00063
K2 0.00020 -0.00157 0.00024
K3 0.00113 -0.00255 -0.00308
K4 -0.00070 0.00211 0.00399
Rb1 -0.00121 -0.00550 -0.00083
Rb2 -0.00119 -0.00095 0.00473
Rb3 0.00039 0.00525 -0.00034
Rb4 -0.00067 0.00209 0.00002
P1 0.03748 -0.00315 0.01371
P2 0.00055 -0.00165 -0.00006
P3 0.00024 0.00188 -0.00492
P4 0.00090 -0.01403 0.00034
P5 0.00392 -0.01185 0.00058
P6 0.00070 0.00304 -0.00284
P7 -0.00026 0.00298 -0.00509
P8 0.00935 -0.01424 0.01783
P9 -0.00715 0.11227 0.04766
P10 -0.00106 -0.00157 -0.00436
P11 -0.00024 -0.00342 -0.00128
P12 0.05765 0.24032 0.05411
O1 -0.02255 0.05489 -0.02402
O2 0.00003 0.00024 0.00238
O3 0.00046 -0.00180 0.00217
O4 -0.00386 0.00736 0.00186
O5 0.00029 0.00564 -0.00099
O6 -0.00034 0.00077 0.00013
O7 0.00077 0.00213 0.00000
O8 0.00011 0.00654 -0.00017
O9 -0.00551 0.00417 -0.00736
O10 -0.00063 0.00190 -0.00060
O11 0.00018 0.00014 0.00313
O12 -0.00044 0.00336 0.00046
O13 -0.00271 0.00495 -0.00346
O14 -0.00007 -0.00132 0.00167
O15 0.00171 -0.00075 0.00268
O16 -0.00203 0.00751 0.00082
O17 -0.00335 0.05548 0.04972
O18 -0.00018 -0.00109 0.00197
O19 0.00011 -0.00084 0.00238
O20 -0.00328 0.00075 -0.00347
O21 -0.00087 0.00449 -0.00061
O22 -0.00069 -0.00215 0.00073
O23 -0.00020 -0.00347 0.00293
O24 -0.00387 0.00208 -0.00795
O25 -0.03504 0.01343 0.00371
O26 -0.00006 0.00231 0.00173
O27 -0.00045 0.00117 0.00013
O28 -0.02552 -0.51517 -0.18511
O29 -0.00707 -0.00544 -0.00340
O30 0.00085 -0.00003 0.00177
O31 -0.00040 -0.00122 0.00092
O32 0.02979 0.02716 0.00870
O33 -0.00510 -0.01833 0.00492
O34 -0.00004 0.00063 0.00256
O35 -0.00012 0.00112 -0.00036
O36 -0.00403 0.03337 0.03144

O28 moved by -0.00077 -0.01498 0.00000; energy -94700.690347
Tl1 -0.00023 0.00135 -0.00075
Tl2 0.00172 -0.00557 0.00383
Tl3 0.00533 -0.00309 0.00362
Tl4 -0.00116 0.00034 0.00456
K1 0.00093 0.00684 0.00016
K2 -0.00048 0.00148 -0.00040
K3 -0.00113 0.00232 0.00311
K4 0.00095 -0.00194 -0.00435
Rb1 0.00117 0.00528 0.00116
Rb2 0.00123 0.00080 -0.00433
Rb3 -0.00024 -0.00510 0.00060
Rb4 0.00045 -0.00228 -0.00012
P1 -0.03702 0.00470 -0.01202
P2 0.00111 0.00239 -0.00051
P3 0.00010 -0.00013 0.00408
P4 -0.00217 0.01461 -0.00151
P5 -0.00461 0.01201 0.00185
P6 -0.00064 -0.00189 0.00246
P7 0.00005 -0.00305 0.00256
P8 -0.01073 0.01400 -0.01738
P9 0.00863 -0.11708 -0.05233
P10 0.00095 0.00084 0.00616
P11 0.00008 0.00342 0.00002
P12 -0.05144 -0.21512 -0.04660
O1 0.02185 -0.05269 0.02280
O2 0.00067 -0.00143 -0.00094
O3 -0.00105 0.00011 -0.00185
O4 0.00438 -0.00815 -0.00212
O5 -0.00068 -0.00540 0.00090
O6 -0.00037 -0.00145 0.00009
O7 -0.00020 -0.00213 -0.00032
O8 0.00047 -0.00638 0.00077
O9 0.00576 -0.00426 0.00681
O10 -0.00004 -0.00170 -0.00039
O11 -0.00057 -0.00038 -0.00289
O12 0.00031 -0.00382 -0.00044
O13 0.00354 -0.00528 0.00232
O14 0.00038 0.00125 -0.00035
O15 -0.00101 0.00168 -0.00252
O16 0.00279 -0.00792 -0.00107
O17 0.00334 -0.05686 -0.05127
O18 -0.00020 0.00090 -0.00195
O19 0.00009 0.00096 -0.00277
O20 0.00366 -0.00063 0.00339
O21 0.00093 -0.00442 0.00000
O22 0.00094 0.00201 -0.00103
O23 0.00001 0.00302 -0.00220
O24 0.00364 -0.00241 0.00756
O25 0.03639 -0.01211 -0.00424
O26 -0.00031 -0.00217 -0.00127
O27 0.00006 -0.00073 0.00065
O28 0.01523 0.49006 0.18242
O29 0.00655 0.00503 0.00388
O30 -0.00109 -0.00008 -0.00240
O31 0.00046 0.00128 -0.00103
O32 -0.02821 -0.02576 -0.00808
O33 0.00545 0.01846 -0.00413
O34 0.00060 -0.00029 -0.00321
O35 -0.00028 -0.00136 0.00077
O36 0.00369 -0.03211 -0.02983

O28 moved by 0.00150 0.00105 0.01489; energy -94700.691542
Tl1 0.00010 -0.00009 -0.00081
Tl2 -0.00253 0.00298 -0.00697
Tl3 -0.00348 0.00059 -0.00108
Tl4 0.00181 -0.00368 -0.00654
K1 -0.00025 -0.00309 -0.00034
K2 0.00002 -0.00063 -0.00055
K3 0.00120 -0.00235 -0.00311
K4 0.00134 0.00283 0.00295
Rb1 -0.00113 -0.00336 0.00026
Rb2 -0.00011 0.00078 0.00357
Rb3 0.00247 0.00175 0.00044
Rb4 -0.00177 0.00237 -0.00302
P1 0.00332 0.00189 0.00836
P2 0.00031 -0.00058 -0.00313
P3 -0.00042 0.00073 -0.00534
P4 0.00106 -0.00507 0.00360
P5 0.00161 -0.00521 0.00415
P6 0.00191 0.00118 -0.00648
P7 0.00000 0.00178 -0.00792
P8 0.00151 -0.00536 0.02041
P9 -0.04031 0.06721 0.17730
P10 -0.00226 -0.00129 -0.00522
P11 -0.00085 -0.00175 -0.00386
P12 0.01161 0.04551 0.09026
O1 -0.00276 -0.01190 -0.01361
O2 0.00009 0.00045 0.00314
O3 0.00044 -0.00174 0.00334
O4 -0.00001 0.00091 -0.00317
O5 -0.00003 0.00241 -0.00157
O6 -0.00009 0.00026 0.00109
O7 0.00069 0.00207 0.00144
O8 -0.00014 0.00238 -0.00192
O9 -0.00031 0.00078 -0.00241
O10 -0.00053 0.00084 0.00090
O11 0.00020 -0.00023 0.00277
O12 -0.00016 0.00116 -0.00118
O13 -0.00156 0.00226 -0.00335
O14 -0.00047 0.00062 0.00359
O15 0.00186 -0.00076 0.00351
O16 -0.00088 0.00196 -0.00277
O17 -0.00401 0.03101 0.01192
O18 -0.00053 -0.00096 0.00363
O19 0.00056 -0.00023 0.00360
O20 -0.00176 0.00027 -0.00487
O21 -0.00038 0.00306 -0.00200
O22 -0.00179 -0.00106 0.00316
O23 -0.00128 -0.00253 0.00397
O24 0.00542 -0.00433 -0.00535
O25 -0.01555 0.00948 -0.01375
O26 0.00011 0.00222 0.00273
O27 0.00057 0.00026 0.00182
O28 0.05680 -0.21834 -0.32621
O29 -0.00010 -0.00389 -0.00249
O30 0.00137 0.00090 0.00250
O31 0.00007 -0.00082 0.00189
O32 0.01869 0.02222 -0.01259
O33 -0.02342 0.01100 0.05346
O34 -0.00015 0.00083 0.00251
O35 -0.00026 -0.00030 0.00129
O36 -0.00582 0.05262 0.02797

O28 moved by -0.00150 -0.00105 -0.01489; energy -94700.691474
Tl1 0.00016 0.00011 0.00134
Tl2 0.00253 -0.00310 0.00750
Tl3 0.00410 -0.00020 0.00027
Tl4 -0.00228 0.00372 0.00659
K1 0.00053 0.00332 -0.00017
K2 -0.00032 0.00057 0.00037
K3 -0.00122 0.00216 0.00321
K4 -0.00110 -0.00275 -0.00343
Rb1 0.00112 0.00324 0.00011
Rb2 0.00021 -0.00073 -0.00330
Rb3 -0.00231 -0.00170 -0.00015
Rb4 0.00161 -0.00265 0.00295
P1 -0.00398 -0.00030 -0.00705
P2 0.00136 0.00137 0.00260
P3 0.00077 0.00107 0.00456
P4 -0.00238 0.00594 -0.00476
P5 -0.00239 0.00560 -0.00176
P6 -0.00187 -0.00006 0.00617
P7 -0.00022 -0.00193 0.00551
P8 -0.00303 0.00535 -0.02027
P9 0.04587 -0.07887 -0.18761
P10 0.00216 0.00056 0.00715
P11 0.00071 0.00182 0.00261
P12 -0.01215 -0.04451 -0.09133
O1 0.00283 0.01144 0.01373
O2 0.00063 -0.00169 -0.00175
O3 -0.00103 0.00006 -0.00306
O4 0.00066 -0.00187 0.00283
O5 -0.00038 -0.00227 0.00151
O6 -0.00063 -0.00096 -0.00089
O7 -0.00014 -0.00213 -0.00177
O8 0.00073 -0.00233 0.00252
O9 0.00074 -0.00098 0.00210
O10 -0.00014 -0.00067 -0.00192
O11 -0.00060 -0.00003 -0.00256
O12 0.00005 -0.00168 0.00117
O13 0.00246 -0.00270 0.00228
O14 0.00078 -0.00068 -0.00232
O15 -0.00119 0.00172 -0.00342
O16 0.00168 -0.00252 0.00252
O17 0.00409 -0.03187 -0.01246
O18 0.00015 0.00080 -0.00367
O19 -0.00037 0.00033 -0.00405
O20 0.00222 -0.00016 0.00487
O21 0.00046 -0.00309 0.00143
O22 0.00206 0.00094 -0.00350
O23 0.00113 0.00215 -0.00330
O24 -0.00565 0.00395 0.00504
O25 0.01710 -0.00856 0.01369
O26 -0.00048 -0.00212 -0.00231
O27 -0.00096 0.00017 -0.00104
O28 -0.06503 0.22765 0.33999
O29 -0.00025 0.00368 0.00307
O30 -0.00163 -0.00099 -0.00318
O31 0.00000 0.00092 -0.00202
O32 -0.01832 -0.02156 0.01255
O33 0.02513 -0.01115 -0.05596
O34 0.00072 -0.00050 -0.00324
O35 -0.00015 0.00005 -0.00085
O36 0.00543 -0.05140 -0.02720

O29 moved by 0.01500 -0.00001 0.00000; energy -94700.691804
Tl1 0.00013 -0.00024 0.00013
Tl2 -0.00045 0.00049 -0.00061
Tl3 0.00166 -0.00485 -0.00130
Tl4 -0.00084 -0.00033 0.00008
K1 -0.00077 -0.00154 0.00030
K2 0.00074 -0.00016 0.00048
K3 0.00036 -0.00016 -0.00059
K4 0.00331 -0.00068 0.00223
Rb1 -0.00108 -0.00038 -0.00017
Rb2 0.00032 -0.00004 -0.00004
Rb3 0.00219 0.00042 0.00024
Rb4 0.00007 0.00074 0.00231
P1 0.26849 0.29796 0.01224
P2 0.00082 -0.00011 -0.00057
P3 0.00077 0.00099 -0.00146
P4 -0.00049 -0.00178 -0.00266
P5 0.00213 -0.00017 0.00211
P6 -0.00013 -0.00032 -0.00049
P7 -0.00010 0.00187 -0.00578
P8 -0.00304 -0.00111 0.00062
P9 -0.00608 0.00634 0.00394
P10 -0.00132 0.00017 0.00019
P11 -0.00055 0.00036 -0.00085
P12 -0.01632 0.01920 -0.02898
O1 0.05177 0.02405 0.02651
O2 0.00020 -0.00031 0.00123
O3 -0.00041 -0.00063 0.00028
O4 -0.01070 -0.00273 -0.00317
O5 -0.00029 -0.00117 -0.00055
O6 -0.00030 -0.00021 0.00017
O7 0.00019 -0.00006 -0.00007
O8 -0.00154 0.00074 0.00109
O9 -0.01133 0.01549 -0.00120
O10 -0.00030 0.00026 -0.00027
O11 -0.00069 0.00070 0.00112
O12 -0.00040 0.00008 0.00074
O13 -0.00109 0.00118 -0.00085
O14 -0.00016 0.00035 0.00190
O15 0.00142 -0.00025 0.00121
O16 0.00043 0.00004 -0.00027
O17 -0.00085 -0.00122 -0.00103
O18 0.00019 0.00022 0.00004
O19 -0.00019 -0.00018 0.00020
O20 0.00112 0.00122 -0.00053
O21 0.00021 0.00075 -0.00055
O22 -0.00037 0.00026 -0.00014
O23 0.00063 0.00057 0.00398
O24 0.00072 -0.00031 -0.00047
O25 0.00331 -0.00016 -0.00001
O26 0.00002 -0.00021 0.00025
O27 0.00017 0.00020 0.00054
O28 0.00408 -0.00663 0.00013
O29 -0.30143 -0.34014 -0.02085
O30 0.00060 -0.00001 -0.00018
O31 -0.00056 -0.00073 0.00088
O32 0.01068 -0.00282 0.00282
O33 0.00339 -0.00203 -0.00149
O34 0.00068 -0.00033 -0.00032
O35 0.00087 -0.00090 0.00075
O36 0.00013 -0.00176 0.00671

O29 moved by -0.01500 0.00001 0.00000; energy -94700.691835
Tl1 0.00012 0.00026 0.00039
Tl2 0.00045 -0.00058 0.00112
Tl3 -0.00113 0.00536 0.00054
Tl4 0.00042 0.00030 -0.00011
K1 0.00107 0.00173 -0.00079
K2 -0.00106 0.00010 -0.00066
K3 -0.00037 -0.00005 0.00067
K4 -0.00382 0.00101 -0.00291
Rb1 0.00105 0.00020 0.00050
Rb2 -0.00021 0.00013 0.00032
Rb3 -0.00206 -0.00036 0.00005
Rb4 -0.00023 -0.00100 -0.00241
P1 -0.26424 -0.27939 -0.00983
P2 0.00085 0.00089 0.00002
P3 -0.00043 0.00081 0.00066
P4 -0.00073 0.00284 0.00154
P5 -0.00297 0.00049 0.00028
P6 0.00018 0.00146 0.00014
P7 -0.00013 -0.00202 0.00336
P8 0.00155 0.00112 -0.00046
P9 0.00429 -0.00759 -0.00227
P10 0.00122 -0.00090 0.00169
P11 0.00041 -0.00033 -0.00039
P12 0.01557 -0.02043 0.02751
O1 -0.05010 -0.02307 -0.02591
O2 0.00051 -0.00091 0.00018
O3 -0.00018 -0.00105 0.00002
O4 0.01109 0.00117 0.00256
O5 -0.00008 0.00137 0.00048
O6 -0.00041 -0.00049 0.00004
O7 0.00037 0.00002 -0.00026
O8 0.00206 -0.00068 -0.00049
O9 0.01125 -0.01570 0.00078
O10 -0.00037 -0.00007 -0.00073
O11 0.00030 -0.00097 -0.00090
O12 0.00030 -0.00065 -0.00079
O13 0.00202 -0.00165 -0.00021
O14 0.00048 -0.00041 -0.00062
O15 -0.00075 0.00121 -0.00111
O16 0.00037 -0.00059 0.00000
O17 0.00096 0.00153 0.00089
O18 -0.00057 -0.00039 -0.00006
O19 0.00039 0.00029 -0.00062
O20 -0.00068 -0.00113 0.00051
O21 -0.00012 -0.00076 -0.00004
O22 0.00063 -0.00039 -0.00017
O23 -0.00081 -0.00099 -0.00333
O24 -0.00096 -0.00005 0.00015
O25 -0.00191 0.00101 -0.00029
O26 -0.00039 0.00033 0.00019
O27 -0.00058 0.00024 0.00024
O28 -0.00392 0.00741 -0.00021
O29 0.29608 0.32201 0.02037
O30 -0.00085 -0.00008 -0.00049
O31 0.00064 0.00082 -0.00101
O32 -0.01023 0.00358 -0.00237
O33 -0.00273 0.00193 0.00138
O34 -0.00011 0.00067 -0.00037
O35 -0.00129 0.00067 -0.00034
O36 -0.00019 0.00173 -0.00648

O29 moved by 0.00077 0.01498 0.00000; energy -94700.689008
Tl1 0.00056 -0.00161 -0.00024
Tl2 -0.00014 0.00061 -0.00008
Tl3 -0.00095 -0.00500 -0.00069
Tl4 -0.00077 -0.00128 -0.00124
K1 -0.00173 -0.00445 0.00052
K2 0.00155 -0.00243 0.00258
K3 -0.00017 0.00067 -0.00130
K4 -0.00231 0.00500 -0.00036
Rb1 0.00019 -0.00011 -0.00105
Rb2 0.00015 -0.00209 0.00063
Rb3 0.00052 0.00370 0.00042
Rb4 0.00020 0.00399 -0.00008
P1 0.31442 0.58660 0.01115
P2 0.00062 -0.00271 -0.00061
P3 0.00088 0.00013 -0.00517
P4 -0.00505 -0.03015 -0.00646
P5 0.00619 -0.01156 0.00690
P6 -0.00066 0.00070 -0.00091
P7 0.00011 0.00525 -0.00592
P8 -0.00448 -0.00663 0.00264
P9 0.00115 -0.00166 0.00198
P10 -0.00028 0.00156 -0.00005
P11 -0.00078 -0.00139 0.00210
P12 -0.00280 0.01876 -0.01030
O1 0.01562 -0.01059 0.01076
O2 0.00001 0.00150 0.00286
O3 -0.00003 -0.00075 0.00112
O4 0.01566 0.05612 0.03150
O5 -0.00133 0.00431 -0.00146
O6 -0.00005 0.00047 0.00013
O7 0.00027 0.00130 -0.00044
O8 0.00493 0.00599 0.00198
O9 0.02598 0.03090 -0.01148
O10 -0.00031 0.00094 -0.00008
O11 -0.00194 0.00322 0.00409
O12 -0.00208 0.00636 0.00591
O13 -0.00473 0.00808 -0.00426
O14 0.00006 -0.00078 0.00155
O15 0.00148 -0.00109 0.00179
O16 -0.00002 0.00468 0.00087
O17 -0.00183 0.00133 -0.00119
O18 0.00022 0.00039 0.00047
O19 -0.00009 0.00016 0.00109
O20 0.00241 0.00299 -0.00250
O21 0.00284 0.00808 -0.00361
O22 -0.00019 0.00024 -0.00015
O23 0.00133 -0.00226 0.00460
O24 0.00098 0.00094 -0.00160
O25 0.00085 0.00205 -0.00191
O26 -0.00001 -0.00071 -0.00064
O27 -0.00028 0.00114 -0.00046
O28 -0.00469 -0.00487 -0.00297
O29 -0.36443 -0.66388 -0.03369
O30 0.00007 -0.00071 0.00000
O31 -0.00091 -0.00254 0.00026
O32 0.00375 -0.00361 0.00196
O33 -0.00151 -0.00036 0.00018
O34 0.00033 -0.00114 0.00003
O35 0.00102 -0.00007 -0.00169
O36 0.00022 -0.00375 0.00247

O29 moved by -0.00077 -0.01498 0.00000; energy -94700.689254
Tl1 -0.00030 0.00162 0.00075
Tl2 0.00014 -0.00072 0.00062
Tl3 0.00152 0.00518 -0.00019
Tl4 0.00035 0.00122 0.00121
K1 0.00200 0.00464 -0.00102
K2 -0.00183 0.00236 -0.00274
K3 0.00015 -0.00086 0.00137
K4 0.00254 -0.00492 -0.00009
Rb1 -0.00020 -0.00003 0.00141
Rb2 -0.00006 0.00215 -0.00036
Rb3 -0.00039 -0.00365 -0.00011
Rb4 -0.00037 -0.00423 -0.00005
P1 -0.28042 -0.53971 -0.00706
P2 0.00104 0.00349 0.00006
P3 -0.00054 0.00162 0.00442
P4 0.00368 0.03075 0.00531
P5 -0.00688 0.01190 -0.00450
P6 0.00070 0.00040 0.00059
P7 -0.00034 -0.00540 0.00344
P8 0.00303 0.00657 -0.00248
P9 -0.00294 0.00024 -0.00034
P10 0.00019 -0.00227 0.00193
P11 0.00063 0.00146 -0.00335
P12 0.00213 -0.02048 0.00934
O1 -0.01608 0.01022 -0.01108
O2 0.00071 -0.00272 -0.00146
O3 -0.00057 -0.00092 -0.00084
O4 -0.01468 -0.05573 -0.03075
O5 0.00091 -0.00418 0.00139
O6 -0.00067 -0.00117 0.00008
O7 0.00028 -0.00135 0.00012
O8 -0.00426 -0.00586 -0.00137
O9 -0.02483 -0.03027 0.01049
O10 -0.00035 -0.00076 -0.00092
O11 0.00157 -0.00348 -0.00391
O12 0.00194 -0.00679 -0.00582
O13 0.00558 -0.00845 0.00316
O14 0.00025 0.00074 -0.00026
O15 -0.00081 0.00204 -0.00167
O16 0.00079 -0.00521 -0.00111
O17 0.00195 -0.00096 0.00105
O18 -0.00060 -0.00055 -0.00050
O19 0.00030 -0.00003 -0.00153
O20 -0.00199 -0.00289 0.00250
O21 -0.00282 -0.00812 0.00301
O22 0.00046 -0.00035 -0.00018
O23 -0.00151 0.00188 -0.00392
O24 -0.00124 -0.00127 0.00128
O25 0.00050 -0.00115 0.00159
O26 -0.00036 0.00081 0.00107
O27 -0.00011 -0.00072 0.00124
O28 0.00487 0.00581 0.00292
O29 0.32887 0.61701 0.03115
O30 -0.00033 0.00061 -0.00067
O31 0.00098 0.00263 -0.00037
O32 -0.00336 0.00446 -0.00163
O33 0.00218 0.00034 -0.00027
O34 0.00024 0.00147 -0.00073
O35 -0.00141 -0.00021 0.00213
O36 -0.00023 0.00374 -0.00239

O29 moved by 0.00150 0.00105 0.01489; energy -94700.693211
Tl1 0.00035 -0.00014 -0.00120
Tl2 -0.00012 0.00036 -0.00177
Tl3 0.00022 -0.00045 0.00271
Tl4 -0.00055 -0.00063 -0.00051
K1 0.00103 0.00067 0.00130
K2 -0.00103 0.00144 -0.00149
K3 -0.00022 -0.00040 -0.00210
K4 0.00158 -0.00049 0.00454
Rb1 0.00030 -0.00106 -0.00049
Rb2 -0.00018 0.00014 -0.00002
Rb3 -0.00035 0.00081 0.00489
Rb4 0.00277 -0.00116 -0.00373
P1 0.05942 0.07636 0.09953
P2 0.00059 0.00047 -0.00318
P3 -0.00012 0.00112 -0.00329
P4 -0.00520 -0.01857 -0.00098
P5 0.00232 -0.00110 0.00685
P6 -0.00035 -0.00073 -0.00473
P7 -0.00176 -0.00045 -0.00852
P8 -0.00008 0.00058 0.00170
P9 -0.00197 0.00234 0.00912
P10 0.00043 -0.00043 -0.00428
P11 0.00028 0.00104 -0.00367
P12 -0.00804 0.00525 -0.00547
O1 0.02054 0.01174 -0.00958
O2 0.00023 -0.00015 0.00217
O3 0.00042 -0.00110 0.00185
O4 0.01142 0.05606 0.01249
O5 -0.00070 0.00032 -0.00235
O6 -0.00013 -0.00034 0.00125
O7 0.00012 -0.00051 0.00103
O8 0.00370 0.00393 -0.00028
O9 -0.01765 -0.03520 -0.00738
O10 -0.00066 0.00030 0.00096
O11 -0.00060 -0.00030 0.00189
O12 -0.00075 0.00399 0.00337
O13 -0.00231 0.00494 -0.00581
O14 -0.00018 0.00188 0.00358
O15 0.00185 -0.00034 0.00301
O16 0.00003 -0.00060 -0.00145
O17 -0.00112 -0.00079 -0.00209
O18 0.00024 0.00019 0.00149
O19 -0.00007 0.00032 0.00125
O20 0.00012 -0.00080 -0.00194
O21 0.00105 0.00214 -0.00263
O22 -0.00002 -0.00035 0.00229
O23 0.00182 0.00119 0.00463
O24 0.00008 -0.00067 -0.00044
O25 0.00062 0.00012 -0.00205
O26 -0.00031 0.00081 0.00212
O27 0.00019 -0.00038 0.00199
O28 0.00308 -0.00437 -0.00305
O29 -0.07274 -0.10703 -0.09897
O30 -0.00025 0.00011 0.00161
O31 0.00087 0.00035 0.00243
O32 0.00116 -0.00048 -0.00001
O33 -0.00020 0.00104 -0.00326
O34 -0.00086 0.00094 0.00274
O35 -0.00066 -0.00127 0.00167
O36 0.00240 -0.00067 0.00225

O29 moved by -0.00150 -0.00105 -0.01489; energy -94700.693196
Tl1 -0.00009 0.00016 0.00171
Tl2 0.00013 -0.00046 0.00230
Tl3 0.00035 0.00092 -0.00346
Tl4 0.00012 0.00060 0.00047
K1 -0.00073 -0.00046 -0.00180
K2 0.00072 -0.00151 0.00129
K3 0.00020 0.00019 0.00217
K4 -0.00144 0.00062 -0.00497
Rb1 -0.00031 0.00090 0.00085
Rb2 0.00028 -0.00005 0.00031
Rb3 0.00036 -0.00085 -0.00413
Rb4 -0.00296 0.00090 0.00361
P1 -0.06174 -0.07834 -0.09977
P2 0.00108 0.00031 0.00262
P3 0.00045 0.00068 0.00249
P4 0.00388 0.01948 -0.00017
P5 -0.00307 0.00146 -0.00443
P6 0.00039 0.00187 0.00437
P7 0.00156 0.00030 0.00611
P8 -0.00138 -0.00059 -0.00151
P9 0.00017 -0.00367 -0.00747
P10 -0.00052 -0.00031 0.00616
P11 -0.00042 -0.00100 0.00239
P12 0.00728 -0.00695 0.00454
O1 -0.02064 -0.01170 0.00904
O2 0.00048 -0.00108 -0.00076
O3 -0.00100 -0.00059 -0.00155
O4 -0.01083 -0.05611 -0.01262
O5 0.00030 -0.00017 0.00228
O6 -0.00059 -0.00036 -0.00103
O7 0.00044 0.00046 -0.00135
O8 -0.00309 -0.00384 0.00087
O9 0.01800 0.03519 0.00702
O10 -0.00001 -0.00012 -0.00196
O11 0.00022 0.00003 -0.00166
O12 0.00065 -0.00450 -0.00337
O13 0.00319 -0.00532 0.00469
O14 0.00050 -0.00194 -0.00230
O15 -0.00119 0.00131 -0.00290
O16 0.00075 0.00005 0.00118
O17 0.00123 0.00112 0.00194
O18 -0.00062 -0.00037 -0.00150
O19 0.00027 -0.00021 -0.00168
O20 0.00030 0.00088 0.00192
O21 -0.00099 -0.00217 0.00204
O22 0.00029 0.00022 -0.00259
O23 -0.00204 -0.00163 -0.00400
O24 -0.00033 0.00031 0.00010
O25 0.00076 0.00076 0.00174
O26 -0.00006 -0.00068 -0.00166
O27 -0.00058 0.00081 -0.00120
O28 -0.00292 0.00527 0.00295
O29 0.07464 0.10926 0.10077
O30 -0.00001 -0.00020 -0.00228
O31 -0.00080 -0.00025 -0.00256
O32 -0.00081 0.00133 0.00034
O33 0.00087 -0.00110 0.00318
O34 0.00142 -0.00059 -0.00342
O35 0.00025 0.00102 -0.00122
O36 -0.00237 0.00067 -0.00216

O30 moved by 0.01500 -0.00001 0.00000; energy -94700.687830
Tl1 0.00035 -0.00253 0.00202
Tl2 0.00278 -0.00858 -0.00238
Tl3 -0.00035 0.00055 -0.00089
Tl4 0.00079 0.00027 -0.00029
K1 0.00047 -0.00007 -0.00063
K2 -0.00148 -0.00024 -0.00031
K3 -0.00297 -0.00097 0.00081
K4 0.00029 0.00007 -0.00132
Rb1 0.00323 -0.00080 0.00082
Rb2 -0.00062 -0.00027 -0.00038
Rb3 -0.00079 0.00211 0.00210
Rb4 0.00234 0.00012 0.00055
P1 -0.00179 0.00110 0.00101
P2 0.00164 0.00343 0.00236
P3 -0.00253 -0.00033 0.00105
P4 -0.00218 0.00056 -0.00033
P5 -0.00033 -0.00037 0.00024
P6 -0.00227 0.00571 0.00125
P7 -0.03121 0.00292 -0.00750
P8 0.00098 -0.00047 -0.00186
P9 -0.00078 -0.00151 -0.00045
P10 0.73669 0.07926 0.01677
P11 0.01987 -0.01428 -0.01906
P12 0.00236 -0.00117 -0.00550
O1 0.00029 -0.00053 0.00131
O2 0.00094 -0.00009 -0.00053
O3 0.00094 -0.00169 0.00030
O4 0.00091 -0.00058 -0.00056
O5 -0.00004 0.00044 0.00033
O6 0.00020 -0.00150 -0.00063
O7 -0.00124 0.00566 0.00258
O8 0.00085 -0.00012 0.00060
O9 0.00061 -0.00056 -0.00046
O10 -0.00190 -0.00191 -0.00091
O11 0.00018 0.00061 -0.00079
O12 0.00124 0.00011 -0.00034
O13 0.00062 -0.00021 -0.00046
O14 0.00611 -0.00464 -0.00189
O15 0.05079 -0.01132 0.02733
O16 0.00002 0.00077 0.00094
O17 0.00038 0.00056 0.00039
O18 -0.00087 -0.00143 -0.00090
O19 0.00080 0.00179 -0.00141
O20 -0.00065 -0.00024 0.00039
O21 0.00015 0.00008 0.00020
O22 0.00210 -0.00096 -0.00116
O23 0.00486 -0.00329 0.00513
O24 -0.00216 0.00177 0.00229
O25 0.00045 0.00053 0.00039
O26 0.01566 0.02966 0.01954
O27 -0.00826 -0.00113 -0.00241
O28 -0.00035 0.00142 0.00143
O29 0.00051 0.00004 0.00005
O30 -0.84327 -0.08493 -0.03749
O31 0.00952 0.00245 0.00014
O32 -0.00146 0.00002 0.00091
O33 -0.00042 0.00041 0.00023
O34 0.04082 0.00238 -0.01154
O35 -0.00335 0.00053 0.00469
O36 0.00053 0.00136 0.00422

O30 moved by -0.01500 0.00001 0.00000; energy -94700.688204
Tl1 -0.00008 0.00253 -0.00150
Tl2 -0.00289 0.00850 0.00291
Tl3 0.00091 -0.00013 0.00009
Tl4 -0.00120 -0.00030 0.00025
K1 -0.00019 0.00025 0.00014
K2 0.00118 0.00015 0.00013
K3 0.00236 0.00091 -0.00095
K4 -0.00004 0.00005 0.00089
Rb1 -0.00322 0.00066 -0.00052
Rb2 0.00071 0.00034 0.00065
Rb3 0.00094 -0.00201 -0.00182
Rb4 -0.00256 -0.00037 -0.00057
P1 0.00153 0.00040 0.00044
P2 -0.00008 -0.00265 -0.00290
P3 0.00284 0.00213 -0.00182
P4 0.00086 0.00019 -0.00081
P5 -0.00040 0.00067 0.00217
P6 0.00230 -0.00446 -0.00154
P7 0.03084 -0.00303 0.00500
P8 -0.00244 0.00043 0.00201
P9 -0.00103 0.00021 0.00210
P10 -0.66436 -0.06986 -0.01134
P11 -0.01982 0.01434 0.01775
P12 -0.00316 -0.00034 0.00432
O1 -0.00040 0.00052 -0.00147
O2 -0.00021 -0.00112 0.00192
O3 -0.00151 -0.00001 0.00000
O4 -0.00029 -0.00030 0.00025
O5 -0.00037 -0.00026 -0.00040
O6 -0.00088 0.00083 0.00085
O7 0.00179 -0.00566 -0.00289
O8 -0.00025 0.00022 0.00000
O9 -0.00025 0.00041 0.00006
O10 0.00126 0.00205 -0.00010
O11 -0.00057 -0.00086 0.00101
O12 -0.00135 -0.00059 0.00031
O13 0.00025 -0.00018 -0.00065
O14 -0.00578 0.00451 0.00316
O15 -0.04919 0.01196 -0.02650
O16 0.00075 -0.00129 -0.00119
O17 -0.00026 -0.00023 -0.00053
O18 0.00049 0.00123 0.00087
O19 -0.00060 -0.00169 0.00097
O20 0.00107 0.00034 -0.00041
O21 -0.00008 -0.00007 -0.00079
O22 -0.00177 0.00082 0.00082
O23 -0.00498 0.00282 -0.00435
O24 0.00189 -0.00211 -0.00259
O25 0.00094 0.00034 -0.00069
O26 -0.01584 -0.02900 -0.01885
O27 0.00784 0.00152 0.00318
O28 0.00050 -0.00057 -0.00153
O29 -0.00093 -0.00028 0.00046
O30 0.76901 0.07429 0.03304
O31 -0.00942 -0.00235 -0.00023
O32 0.00187 0.00078 -0.00054
O33 0.00108 -0.00048 -0.00032
O34 -0.03918 -0.00199 0.01030
O35 0.00291 -0.00079 -0.00425
O36 -0.00052 -0.00141 -0.00409

O30 moved by 0.00077 0.01498 0.00000; energy -94700.693229
Tl1 -0.00014 -0.00470 0.00268
Tl2 -0.00071 0.00332 0.00121
Tl3 0.00025 -0.00019 -0.00042
Tl4 0.00011 -0.00215 0.00051
K1 0.00038 -0.00056 -0.00105
K2 -0.00065 -0.00044 -0.00141
K3 -0.00074 0.00264 0.00046
K4 -0.00006 0.00098 -0.00074
Rb1 -0.00043 0.00035 0.00349
Rb2 -0.00050 -0.00188 -0.00001
Rb3 0.00029 0.00076 -0.00027
Rb4 0.00041 0.00295 -0.00124
P1 -0.00086 0.00250 0.00011
P2 0.00644 -0.01368 0.00049
P3 -0.00007 -0.00546 -0.00034
P4 -0.00054 0.00094 0.00079
P5 -0.00017 -0.00158 0.00035
P6 -0.00047 -0.00012 0.00315
P7 0.00549 0.00193 -0.00004
P8 0.00081 -0.00172 -0.00286
P9 -0.00112 -0.00139 -0.00043
P10 0.09568 0.09710 0.00553
P11 0.00611 -0.01602 -0.02529
P12 0.00000 0.00083 -0.00402
O1 0.00062 -0.00091 0.00130
O2 0.00054 0.00704 0.00180
O3 -0.00121 0.00079 -0.00113
O4 0.00045 -0.00132 -0.00043
O5 0.00019 0.00084 0.00014
O6 -0.00198 0.00174 -0.00009
O7 0.00106 0.00721 0.00273
O8 0.00001 0.00006 -0.00014
O9 0.00017 -0.00104 0.00041
O10 -0.00168 0.00676 -0.00186
O11 -0.00029 0.00237 -0.00022
O12 0.00010 -0.00030 -0.00080
O13 0.00014 0.00018 -0.00087
O14 0.00020 -0.00089 0.00002
O15 -0.02419 -0.00546 -0.01181
O16 0.00001 0.00199 0.00151
O17 0.00022 0.00073 0.00017
O18 -0.00080 0.00131 -0.00131
O19 0.00112 0.00296 -0.00199
O20 -0.00061 0.00043 0.00055
O21 0.00001 0.00088 -0.00002
O22 0.00378 0.00076 -0.00150
O23 -0.00107 0.00016 -0.00090
O24 -0.00303 0.00362 0.00346
O25 0.00067 0.00055 0.00058
O26 0.04222 0.02765 0.02259
O27 -0.00325 0.00917 0.00222
O28 -0.00004 0.00052 0.00097
O29 -0.00014 -0.00077 0.00045
O30 -0.11913 -0.10436 -0.00795
O31 -0.00192 -0.00416 0.00021
O32 -0.00013 -0.00063 0.00111
O33 0.00020 0.00002 0.00036
O34 -0.00146 -0.01957 0.00132
O35 -0.00078 -0.00104 0.00640
O36 0.00049 -0.00165 0.00204

O30 moved by -0.00077 -0.01498 0.00000; energy -94700.693220
Tl1 0.00037 0.00474 -0.00217
Tl2 0.00069 -0.00387 -0.00087
Tl3 0.00032 0.00060 -0.00037
Tl4 -0.00055 0.00209 -0.00056
K1 -0.00010 0.00075 0.00055
K2 0.00036 0.00037 0.00124
K3 0.00075 -0.00284 -0.00040
K4 0.00031 -0.00085 0.00033
Rb1 0.00040 -0.00047 -0.00317
Rb2 0.00062 0.00198 0.00031
Rb3 -0.00014 -0.00072 0.00050
Rb4 -0.00061 -0.00319 0.00118
P1 0.00063 -0.00100 0.00135
P2 -0.00473 0.01448 -0.00106
P3 0.00045 0.00724 -0.00050
P4 -0.00075 -0.00017 -0.00198
P5 -0.00059 0.00190 0.00208
P6 0.00052 0.00112 -0.00356
P7 -0.00540 -0.00208 -0.00232
P8 -0.00232 0.00169 0.00311
P9 -0.00068 0.00008 0.00213
P10 -0.09913 -0.10017 -0.00373
P11 -0.00627 0.01613 0.02403
P12 -0.00079 -0.00238 0.00288
O1 -0.00075 0.00091 -0.00146
O2 0.00015 -0.00827 -0.00035
O3 0.00061 -0.00246 0.00143
O4 0.00016 0.00043 0.00014
O5 -0.00059 -0.00067 -0.00022
O6 0.00125 -0.00245 0.00031
O7 -0.00050 -0.00724 -0.00305
O8 0.00057 0.00003 0.00074
O9 0.00019 0.00090 -0.00081
O10 0.00100 -0.00652 0.00084
O11 -0.00011 -0.00264 0.00047
O12 -0.00022 -0.00022 0.00082
O13 0.00074 -0.00058 -0.00022
O14 0.00007 0.00094 0.00131
O15 0.02453 0.00662 0.01188
O16 0.00078 -0.00255 -0.00180
O17 -0.00011 -0.00039 -0.00032
O18 0.00043 -0.00145 0.00132
O19 -0.00094 -0.00286 0.00159
O20 0.00107 -0.00032 -0.00059
O21 0.00006 -0.00088 -0.00058
O22 -0.00358 -0.00086 0.00122
O23 0.00085 -0.00053 0.00153
O24 0.00283 -0.00402 -0.00388
O25 0.00071 0.00034 -0.00092
O26 -0.04153 -0.02699 -0.02174
O27 0.00289 -0.00862 -0.00135
O28 0.00018 0.00035 -0.00109
O29 -0.00029 0.00053 0.00007
O30 0.12170 0.10617 0.00712
O31 0.00195 0.00423 -0.00035
O32 0.00055 0.00146 -0.00075
O33 0.00047 -0.00008 -0.00047
O34 0.00168 0.01986 -0.00203
O35 0.00038 0.00076 -0.00596
O36 -0.00051 0.00165 -0.00191

O30 moved by 0.00150 0.00105 0.01489; energy -94700.693211
Tl1 0.00042 -0.00112 0.00248
Tl2 -0.00024 -0.00041 0.00481
Tl3 0.00013 0.00098 -0.00183
Tl4 -0.00015 0.00101 -0.00012
K1 0.00025 -0.00022 -0.00146
K2 -0.00035 -0.00100 -0.00064
K3 0.00168 0.00026 0.00406
K4 -0.00008 -0.00008 -0.00241
Rb1 0.00064 0.00294 -0.00360
Rb2 -0.00036 -0.00016 -0.00022
Rb3 0.00057 -0.00139 -0.00133
Rb4 -0.00004 -0.00040 0.00460
P1 -0.00117 0.00062 -0.00479
P2 0.00234 -0.00296 0.00840
P3 0.00016 0.00133 0.00159
P4 -0.00131 0.00059 -0.00354
P5 -0.00042 0.00058 -0.00162
P6 0.00020 0.00427 0.00535
P7 -0.01741 0.00385 -0.00235
P8 -0.00009 0.00015 -0.00209
P9 -0.00090 -0.00079 -0.00387
P10 0.08567 0.02021 0.10036
P11 0.00119 -0.01191 -0.00716
P12 -0.00052 -0.00265 -0.00824
O1 0.00136 -0.00085 0.00308
O2 0.00073 0.00048 -0.00168
O3 -0.00076 -0.00110 -0.00113
O4 0.00020 0.00021 0.00196
O5 -0.00023 0.00008 0.00157
O6 -0.00078 -0.00018 -0.00180
O7 0.00090 0.00345 -0.00019
O8 0.00090 -0.00028 0.00147
O9 -0.00008 -0.00004 0.00262
O10 -0.00002 -0.00164 -0.00383
O11 -0.00040 0.00033 -0.00027
O12 -0.00044 -0.00116 0.00105
O13 0.00120 -0.00067 0.00095
O14 0.00387 -0.00519 -0.00467
O15 0.05325 -0.01218 0.01137
O16 0.00008 0.00008 0.00130
O17 0.00036 0.00020 0.00114
O18 -0.00109 -0.00079 -0.00218
O19 0.00030 -0.00115 -0.00251
O20 -0.00025 0.00015 0.00103
O21 0.00000 -0.00062 0.00114
O22 0.00248 -0.00031 -0.00265
O23 0.00266 -0.00306 0.00375
O24 -0.00150 0.00111 0.00164
O25 0.00127 0.00005 0.00147
O26 0.02096 0.01596 -0.00753
O27 -0.00286 0.00623 -0.00218
O28 -0.00015 0.00260 0.00287
O29 0.00001 0.00017 0.00216
O30 -0.11968 -0.02037 -0.09976
O31 0.00329 0.00124 -0.00081
O32 0.00043 0.00113 0.00258
O33 0.00060 -0.00130 0.00274
O34 -0.03759 -0.00090 -0.00774
O35 0.00045 0.00263 0.00210
O36 0.00038 0.00195 0.00449

O30 moved by -0.00150 -0.00105 -0.01489; energy -94700.693214
Tl1 -0.00016 0.00115 -0.00197
Tl2 0.00022 0.00030 -0.00428
Tl3 0.00045 -0.00056 0.00103
Tl4 -0.00028 -0.00104 0.00009
K1 0.00004 0.00040 0.00097
K2 0.00006 0.00093 0.00048
K3 -0.00174 -0.00043 -0.00399
K4 0.00032 0.00020 0.00199
Rb1 -0.00067 -0.00310 0.00392
Rb2 0.00047 0.00024 0.00051
Rb3 -0.00042 0.00145 0.00156
Rb4 -0.00029 0.00005 -0.00418
P1 0.00094 0.00087 0.00621
P2 -0.00069 0.00376 -0.00895
P3 0.00020 0.00048 -0.00239
P4 0.00001 0.00016 0.00234
P5 -0.00034 -0.00029 0.00404
P6 -0.00013 -0.00315 -0.00569
P7 0.01734 -0.00403 -0.00008
P8 -0.00139 -0.00019 0.00225
P9 -0.00092 -0.00050 0.00552
P10 -0.08974 -0.02142 -0.10008
P11 -0.00149 0.01203 0.00614
P12 -0.00027 0.00116 0.00710
O1 -0.00149 0.00084 -0.00324
O2 -0.00002 -0.00171 0.00309
O3 0.00016 -0.00058 0.00143
O4 0.00041 -0.00109 -0.00224
O5 -0.00016 0.00011 -0.00164
O6 0.00006 -0.00052 0.00202
O7 -0.00033 -0.00354 -0.00018
O8 -0.00032 0.00038 -0.00087
O9 0.00044 -0.00009 -0.00302
O10 -0.00063 0.00182 0.00284
O11 0.00001 -0.00059 0.00050
O12 0.00032 0.00065 -0.00103
O13 -0.00033 0.00028 -0.00204
O14 -0.00354 0.00512 0.00593
O15 -0.05191 0.01278 -0.01114
O16 0.00070 -0.00061 -0.00156
O17 -0.00025 0.00012 -0.00129
O18 0.00071 0.00062 0.00215
O19 -0.00011 0.00124 0.00209
O20 0.00069 -0.00005 -0.00105
O21 0.00007 0.00062 -0.00174
O22 -0.00222 0.00019 0.00233
O23 -0.00284 0.00265 -0.00306
O24 0.00126 -0.00146 -0.00196
O25 0.00013 0.00083 -0.00178
O26 -0.02125 -0.01580 0.00758
O27 0.00251 -0.00576 0.00296
O28 0.00029 -0.00176 -0.00298
O29 -0.00045 -0.00042 -0.00163
O30 0.12272 0.02117 0.10031
O31 -0.00324 -0.00114 0.00068
O32 -0.00002 -0.00032 -0.00222
O33 0.00008 0.00122 -0.00282
O34 0.03829 0.00119 0.00710
O35 -0.00082 -0.00285 -0.00172
O36 -0.00041 -0.00200 -0.00439

O31 moved by 0.01500 -0.00001 0.00000; energy -94700.692043
Tl1 0.00056 0.00008 -0.00009
Tl2 -0.00129 -0.00055 -0.00017
Tl3 0.00119 -0.00007 0.00037
Tl4 -0.00134 -0.00157 0.00060
K1 -0.00033 -0.00024 -0.00013
K2 0.00169 -0.00155 -0.00033
K3 0.00223 0.00013 0.00090
K4 0.00012 0.00047 0.00168
Rb1 -0.00035 0.00018 -0.00031
Rb2 0.00004 -0.00019 0.00018
Rb3 0.00042 -0.00003 -0.00039
Rb4 0.00351 -0.00092 0.00263
P1 0.00000 0.00255 -0.00362
P2 -0.00283 -0.00116 0.00043
P3 0.00138 0.00050 -0.00042
P4 -0.00063 -0.00056 -0.00074
P5 0.00023 -0.00040 0.00105
P6 0.00006 0.00041 -0.00136
P7 0.24035 0.27019 -0.00979
P8 -0.00090 -0.00026 -0.00025
P9 -0.00098 0.00038 0.00044
P10 -0.01550 0.01686 -0.02513
P11 -0.00674 0.00737 0.00215
P12 -0.00142 -0.00007 -0.00148
O1 0.00091 -0.00076 0.00109
O2 0.00072 0.00005 0.00085
O3 -0.00103 -0.00019 0.00013
O4 0.00001 -0.00009 0.00106
O5 -0.00047 0.00018 0.00002
O6 0.00095 0.00180 -0.00090
O7 0.00019 -0.00125 -0.00045
O8 0.00045 0.00031 0.00035
O9 0.00074 0.00010 0.00321
O10 0.00088 -0.00015 -0.00084
O11 -0.00005 0.00031 0.00020
O12 -0.00056 0.00011 -0.00006
O13 0.00010 0.00019 -0.00067
O14 -0.01090 -0.00756 -0.00401
O15 0.04483 0.02662 0.02112
O16 0.00030 0.00000 0.00011
O17 -0.00041 -0.00013 -0.00017
O18 -0.00211 -0.00003 0.00022
O19 0.00039 -0.00088 -0.00055
O20 0.00040 0.00019 -0.00008
O21 -0.00034 0.00051 -0.00026
O22 0.00021 -0.00013 -0.00001
O23 -0.01215 0.01452 -0.00123
O24 -0.00010 -0.00005 0.00005
O25 0.00099 0.00018 0.00014
O26 0.00629 -0.00740 0.00154
O27 0.00374 -0.00026 0.00066
O28 0.00019 -0.00001 0.00000
O29 -0.00082 -0.00104 0.00123
O30 0.00932 -0.00245 0.00214
O31 -0.26856 -0.30925 0.00286
O32 0.00079 0.00037 0.00040
O33 0.00128 -0.00125 0.00089
O34 0.00029 -0.00123 0.00570
O35 0.00368 -0.00238 -0.00118
O36 0.00037 -0.00052 0.00021

O31 moved by -0.01500 0.00001 0.00000; energy -94700.692027
Tl1 -0.00031 -0.00008 0.00061
Tl2 0.00131 0.00048 0.00070
Tl3 -0.00060 0.00048 -0.00114
Tl4 0.00088 0.00151 -0.00065
K1 0.00061 0.00041 -0.00037
K2 -0.00198 0.00147 0.00016
K3 -0.00223 -0.00031 -0.00088
K4 0.00010 -0.00034 -0.00209
Rb1 0.00033 -0.00034 0.00067
Rb2 0.00007 0.00026 0.00010
Rb3 -0.00027 0.00012 0.00064
Rb4 -0.00311 0.00049 -0.00249
P1 -0.00022 -0.00103 0.00503
P2 0.00451 0.00188 -0.00096
P3 -0.00097 0.00127 -0.00038
P4 -0.00067 0.00131 -0.00044
P5 -0.00098 0.00068 0.00138
P6 -0.00010 0.00044 0.00094
P7 -0.24275 -0.28452 0.00758
P8 -0.00059 0.00022 0.00043
P9 -0.00083 -0.00167 0.00121
P10 0.01537 -0.01785 0.02727
P11 0.00656 -0.00740 -0.00342
P12 0.00064 -0.00143 0.00031
O1 -0.00103 0.00074 -0.00123
O2 -0.00002 -0.00124 0.00058
O3 0.00040 -0.00142 0.00014
O4 0.00060 -0.00080 -0.00134
O5 0.00008 0.00001 -0.00009
O6 -0.00167 -0.00248 0.00111
O7 0.00038 0.00125 0.00013
O8 0.00014 -0.00021 0.00025
O9 -0.00039 -0.00024 -0.00358
O10 -0.00155 0.00035 -0.00016
O11 -0.00035 -0.00056 0.00002
O12 0.00045 -0.00061 0.00006
O13 0.00077 -0.00059 -0.00043
O14 0.01135 0.00817 0.00555
O15 -0.04574 -0.02675 -0.02165
O16 0.00049 -0.00052 -0.00037
O17 0.00051 0.00046 0.00003
O18 0.00180 -0.00010 -0.00022
O19 -0.00022 0.00097 0.00012
O20 0.00004 -0.00008 0.00006
O21 0.00041 -0.00050 -0.00034
O22 0.00003 0.00005 -0.00025
O23 0.01239 -0.01482 0.00193
O24 -0.00015 -0.00030 -0.00039
O25 0.00041 0.00069 -0.00045
O26 -0.00676 0.00763 -0.00116
O27 -0.00414 0.00072 0.00011
O28 -0.00005 0.00086 -0.00010
O29 0.00038 0.00078 -0.00071
O30 -0.00962 0.00239 -0.00287
O31 0.27146 0.32425 -0.00311
O32 -0.00039 0.00043 -0.00003
O33 -0.00059 0.00116 -0.00096
O34 0.00033 0.00158 -0.00645
O35 -0.00408 0.00217 0.00162
O36 -0.00038 0.00050 -0.00006

O31 moved by 0.00077 0.01498 0.00000; energy -94700.688905
Tl1 0.00048 -0.00351 0.00138
Tl2 0.00050 0.00037 -0.00093
Tl3 0.00196 -0.00221 0.00247
Tl4 -0.00276 -0.00545 0.00035
K1 -0.00012 -0.00144 -0.00086
K2 0.00012 0.00165 0.00053
K3 -0.00009 0.00362 0.00241
K4 0.00069 0.00373 -0.00109
Rb1 -0.00012 0.00020 0.00041
Rb2 0.00023 -0.00113 0.00027
Rb3 -0.00010 0.00083 -0.00089
Rb4 -0.00328 0.00543 -0.00076
P1 -0.00005 0.00598 -0.00444
P2 -0.00459 -0.00738 0.00248
P3 0.00572 -0.00737 0.00015
P4 -0.00092 -0.00032 -0.00014
P5 -0.00011 -0.00295 0.00013
P6 -0.00520 -0.02796 -0.00665
P7 0.27470 0.57665 -0.02284
P8 -0.00142 -0.00210 0.00053
P9 -0.00082 -0.00016 0.00295
P10 -0.00113 0.02152 -0.00736
P11 0.00355 -0.00532 0.00029
P12 -0.00077 0.00145 -0.00169
O1 0.00122 -0.00171 0.00172
O2 0.00029 0.00511 0.00276
O3 -0.00432 0.00629 -0.00258
O4 0.00007 -0.00088 0.00090
O5 -0.00014 0.00134 0.00077
O6 0.00273 0.00469 -0.00291
O7 -0.00044 0.00414 -0.00056
O8 0.00045 0.00039 0.00025
O9 0.00152 -0.00192 0.00453
O10 0.00129 0.00124 -0.00212
O11 0.00009 0.00361 -0.00065
O12 -0.00036 0.00023 -0.00055
O13 0.00017 0.00062 -0.00082
O14 0.01143 0.05916 0.02754
O15 0.01727 -0.00627 0.00932
O16 0.00026 0.00143 0.00074
O17 -0.00076 0.00047 -0.00087
O18 0.00503 0.00614 0.00173
O19 -0.00066 0.00203 -0.00040
O20 0.00089 0.00076 -0.00068
O21 -0.00054 0.00267 0.00002
O22 -0.00185 0.00579 0.00511
O23 0.02120 0.02707 -0.01291
O24 -0.00011 0.00070 -0.00051
O25 0.00042 0.00087 -0.00096
O26 -0.00829 -0.00403 -0.00417
O27 0.00017 0.00262 -0.00124
O28 0.00016 -0.00084 -0.00084
O29 -0.00102 -0.00272 0.00087
O30 0.00275 -0.00450 0.00106
O31 -0.31369 -0.66343 0.00711
O32 0.00043 -0.00026 0.00053
O33 0.00126 -0.00047 -0.00109
O34 -0.00007 -0.00385 0.00105
O35 -0.00350 0.00064 0.00068
O36 0.00017 -0.00126 0.00046

O31 moved by -0.00077 -0.01498 0.00000; energy -94700.688637
Tl1 -0.00021 0.00353 -0.00085
Tl2 -0.00052 -0.00050 0.00144
Tl3 -0.00141 0.00262 -0.00328
Tl4 0.00237 0.00543 -0.00039
K1 0.00040 0.00162 0.00036
K2 -0.00032 -0.00107 -0.00042
K3 0.00009 -0.00379 -0.00238
K4 -0.00046 -0.00361 0.00072
Rb1 0.00010 -0.00034 -0.00007
Rb2 -0.00013 0.00120 0.00002
Rb3 0.00025 -0.00077 0.00115
Rb4 0.00311 -0.00565 0.00070
P1 -0.00019 -0.00446 0.00591
P2 0.00622 0.00817 -0.00302
P3 -0.00545 0.00914 -0.00096
P4 -0.00039 0.00109 -0.00105
P5 -0.00063 0.00327 0.00227
P6 0.00533 0.02932 0.00629
P7 -0.30865 -0.62726 0.02202
P8 -0.00006 0.00206 -0.00035
P9 -0.00099 -0.00116 -0.00128
P10 0.00090 -0.02212 0.00910
P11 -0.00369 0.00548 -0.00153
P12 -0.00001 -0.00298 0.00052
O1 -0.00134 0.00170 -0.00187
O2 0.00044 -0.00633 -0.00135
O3 0.00376 -0.00803 0.00291
O4 0.00054 -0.00001 -0.00120
O5 -0.00026 -0.00117 -0.00084
O6 -0.00342 -0.00536 0.00309
O7 0.00098 -0.00420 0.00023
O8 0.00014 -0.00030 0.00036
O9 -0.00116 0.00176 -0.00493
O10 -0.00195 -0.00106 0.00111
O11 -0.00046 -0.00385 0.00089
O12 0.00025 -0.00074 0.00056
O13 0.00071 -0.00102 -0.00027
O14 -0.01139 -0.06090 -0.02727
O15 -0.01643 0.00754 -0.00910
O16 0.00053 -0.00196 -0.00099
O17 0.00087 -0.00013 0.00072
O18 -0.00550 -0.00636 -0.00175
O19 0.00087 -0.00189 -0.00002
O20 -0.00046 -0.00066 0.00066
O21 0.00061 -0.00266 -0.00059
O22 0.00215 -0.00600 -0.00552
O23 -0.02202 -0.02812 0.01419
O24 -0.00014 -0.00105 0.00018
O25 0.00096 0.00001 0.00064
O26 0.00787 0.00406 0.00455
O27 -0.00053 -0.00220 0.00203
O28 -0.00003 0.00171 0.00074
O29 0.00059 0.00247 -0.00036
O30 -0.00300 0.00438 -0.00171
O31 0.34821 0.71517 -0.00862
O32 -0.00002 0.00107 -0.00016
O33 -0.00060 0.00042 0.00099
O34 0.00065 0.00418 -0.00169
O35 0.00309 -0.00094 -0.00024
O36 -0.00018 0.00125 -0.00031

O31 moved by 0.00150 0.00105 0.01489; energy -94700.693278
Tl1 -0.00027 0.00020 0.00014
Tl2 0.00029 -0.00129 -0.00037
Tl3 -0.00081 0.00231 -0.00210
Tl4 0.00144 0.00200 0.00254
K1 0.00005 -0.00024 -0.00053
K2 0.00005 0.00103 0.00347
K3 0.00025 0.00118 0.00282
K4 0.00292 -0.00027 -0.00440
Rb1 -0.00007 0.00025 -0.00135
Rb2 0.00013 -0.00005 -0.00090
Rb3 -0.00010 -0.00041 -0.00204
Rb4 0.00164 -0.00062 0.00450
P1 -0.00188 0.00084 -0.00660
P2 0.00260 0.00109 0.00208
P3 0.00343 0.00036 0.00414
P4 -0.00084 -0.00082 -0.00537
P5 -0.00083 -0.00069 -0.00130
P6 -0.00448 -0.01625 -0.00204
P7 0.03850 0.04934 0.09395
P8 -0.00048 0.00004 -0.00289
P9 -0.00111 -0.00043 -0.00212
P10 -0.00935 0.00509 -0.00224
P11 -0.00058 0.00213 0.01020
P12 -0.00009 -0.00096 -0.00577
O1 0.00159 -0.00093 0.00285
O2 -0.00025 -0.00117 -0.00071
O3 -0.00295 0.00402 -0.00416
O4 0.00004 0.00122 0.00287
O5 -0.00022 0.00090 0.00115
O6 -0.00132 -0.00166 -0.00102
O7 -0.00018 -0.00114 -0.00259
O8 0.00050 0.00026 0.00170
O9 0.00201 0.00027 0.00407
O10 -0.00035 -0.00049 -0.00092
O11 -0.00044 0.00075 -0.00214
O12 -0.00030 -0.00055 0.00264
O13 0.00112 -0.00037 0.00118
O14 0.00689 0.05232 0.00848
O15 0.01980 0.01277 -0.01015
O16 0.00027 0.00043 0.00125
O17 0.00057 -0.00003 0.00093
O18 0.00343 0.00366 -0.00056
O19 -0.00122 0.00011 -0.00231
O20 0.00005 0.00006 0.00145
O21 -0.00016 0.00001 0.00054
O22 -0.00040 0.00331 0.00260
O23 -0.01846 -0.04128 -0.00217
O24 -0.00067 0.00008 0.00163
O25 0.00128 -0.00005 0.00135
O26 0.00457 -0.00569 -0.00340
O27 -0.00053 0.00026 -0.00221
O28 -0.00006 0.00126 0.00179
O29 0.00061 -0.00014 0.00278
O30 0.00120 -0.00034 -0.00075
O31 -0.04781 -0.07346 -0.09495
O32 0.00015 0.00046 0.00208
O33 0.00003 -0.00113 0.00133
O34 0.00374 -0.00005 0.00195
O35 -0.00189 0.00181 -0.00355
O36 -0.00101 0.00068 0.00310

O31 moved by -0.00150 -0.00105 -0.01489; energy -94700.693285
Tl1 0.00053 -0.00020 0.00037
Tl2 -0.00030 0.00119 0.00087
Tl3 0.00140 -0.00191 0.00133
Tl4 -0.00187 -0.00207 -0.00258
K1 0.00023 0.00041 0.00004
K2 -0.00033 -0.00100 -0.00363
K3 -0.00011 -0.00130 -0.00325
K4 -0.00264 0.00041 0.00397
Rb1 0.00005 -0.00041 0.00170
Rb2 -0.00003 0.00012 0.00119
Rb3 0.00025 0.00049 0.00229
Rb4 -0.00172 0.00036 -0.00457
P1 0.00163 0.00069 0.00800
P2 -0.00096 -0.00035 -0.00263
P3 -0.00308 0.00139 -0.00494
P4 -0.00046 0.00156 0.00421
P5 0.00008 0.00096 0.00373
P6 0.00453 0.01720 0.00168
P7 -0.03602 -0.04451 -0.09568
P8 -0.00101 -0.00009 0.00307
P9 -0.00070 -0.00086 0.00381
P10 0.00926 -0.00563 0.00387
P11 0.00042 -0.00207 -0.01144
P12 -0.00070 -0.00053 0.00460
O1 -0.00170 0.00091 -0.00299
O2 0.00096 -0.00003 0.00213
O3 0.00236 -0.00572 0.00447
O4 0.00057 -0.00211 -0.00316
O5 -0.00018 -0.00071 -0.00122
O6 0.00062 0.00099 0.00123
O7 0.00073 0.00112 0.00226
O8 0.00009 -0.00015 -0.00110
O9 -0.00162 -0.00041 -0.00443
O10 -0.00031 0.00068 -0.00007
O11 0.00006 -0.00100 0.00237
O12 0.00019 0.00006 -0.00264
O13 -0.00025 -0.00001 -0.00228
O14 -0.00646 -0.05296 -0.00718
O15 -0.01914 -0.01185 0.01062
O16 0.00051 -0.00095 -0.00151
O17 -0.00046 0.00036 -0.00109
O18 -0.00381 -0.00381 0.00055
O19 0.00141 0.00001 0.00188
O20 0.00039 0.00004 -0.00148
O21 0.00023 0.00001 -0.00114
O22 0.00065 -0.00342 -0.00290
O23 0.01820 0.04054 0.00288
O24 0.00042 -0.00043 -0.00196
O25 0.00011 0.00093 -0.00167
O26 -0.00499 0.00579 0.00384
O27 0.00014 0.00018 0.00299
O28 0.00021 -0.00042 -0.00191
O29 -0.00104 -0.00012 -0.00225
O30 -0.00141 0.00021 0.00014
O31 0.04496 0.06940 0.09437
O32 0.00025 0.00034 -0.00171
O33 0.00064 0.00106 -0.00144
O34 -0.00324 0.00035 -0.00262
O35 0.00148 -0.00206 0.00396
O36 0.00101 -0.00071 -0.00296

O32 moved by 0.01500 -0.00001 0.00000; energy -94700.687983
Tl1 -0.00019 -0.00007 -0.00013
Tl2 0.00386 -0.00116 0.00104
Tl3 -0.00150 0.00018 -0.00056
Tl4 0.00018 -0.00027 -0.00052
K1 0.00085 0.00034 -0.00050
K2 -0.00063 0.00007 -0.00030
K3 -0.00116 0.00141 0.00192
K4 0.00277 0.00029 0.00059
Rb1 0.00273 -0.00091 -0.00024
Rb2 -0.00022 -0.00109 0.00112
Rb3 0.00278 -0.00229 0.00292
Rb4 0.00001 -0.00027 -0.00107
P1 -0.03166 0.00463 -0.00424
P2 0.00157 0.00014 -0.00086
P3 0.00009 0.00090 -0.00103
P4 -0.00353 0.00454 0.00024
P5 -0.00349 -0.00187 0.00194
P6 -0.00048 0.00087 -0.00099
P7 -0.00130 -0.00008 -0.00100
P8 -0.00005 0.00324 0.00092
P9 0.01958 -0.01316 -0.01627
P10 0.00299 -0.00088 -0.00336
P11 0.00032 -0.00067 -0.00111
P12 0.68680 0.07136 -0.01786
O1 0.05280 -0.01352 0.02604
O2 0.00024 -0.00026 0.00111
O3 -0.00020 -0.00096 0.00042
O4 0.00621 -0.00407 -0.00259
O5 0.00096 0.00267 -0.00117
O6 -0.00065 -0.00057 0.00020
O7 0.00035 0.00037 0.00005
O8 0.00055 -0.00143 -0.00020
O9 0.00504 -0.00274 0.00367
O10 -0.00107 0.00062 0.00031
O11 -0.00014 -0.00025 0.00048
O12 0.00153 -0.00081 -0.00069
O13 0.00211 -0.00092 -0.00008
O14 0.00052 -0.00008 0.00044
O15 0.00038 0.00012 0.00120
O16 0.00067 -0.00022 -0.00054
O17 -0.00155 0.00485 0.00321
O18 -0.00047 -0.00019 0.00044
O19 0.00021 0.00008 0.00015
O20 0.00059 -0.00124 -0.00070
O21 0.00077 0.00111 -0.00106
O22 0.00073 -0.00023 0.00024
O23 0.00032 -0.00079 0.00002
O24 -0.00127 -0.00127 -0.00002
O25 -0.00649 -0.00220 -0.00248
O26 -0.00063 0.00098 0.00130
O27 -0.00060 0.00038 0.00054
O28 0.01543 0.02838 0.01494
O29 0.01023 0.00289 -0.00003
O30 -0.00179 -0.00031 0.00008
O31 0.00062 0.00024 -0.00018
O32 -0.79820 -0.08073 0.00024
O33 -0.00328 0.00024 0.00424
O34 0.00046 0.00123 0.00351
O35 -0.00094 0.00030 0.00009
O36 0.03627 0.00306 -0.01385

O32 moved by -0.01500 0.00001 0.00000; energy -94700.687596
Tl1 0.00045 0.00008 0.00065
Tl2 -0.00389 0.00106 -0.00049
Tl3 0.00207 0.00025 -0.00022
Tl4 -0.00061 0.00022 0.00048
K1 -0.00058 -0.00016 0.00001
K2 0.00034 -0.00015 0.00013
K3 0.00114 -0.00163 -0.00186
K4 -0.00248 -0.00016 -0.00111
Rb1 -0.00274 0.00075 0.00059
Rb2 0.00031 0.00117 -0.00084
Rb3 -0.00192 0.00216 -0.00237
Rb4 -0.00020 0.00004 0.00099
P1 0.03157 -0.00315 0.00569
P2 0.00008 0.00063 0.00032
P3 0.00023 0.00087 0.00023
P4 0.00220 -0.00388 -0.00144
P5 0.00278 0.00217 0.00047
P6 0.00053 0.00027 0.00061
P7 0.00110 -0.00004 -0.00147
P8 -0.00135 -0.00330 -0.00072
P9 -0.02157 0.01179 0.01800
P10 -0.00306 0.00015 0.00525
P11 -0.00046 0.00071 -0.00013
P12 -0.76225 -0.08330 0.01761
O1 -0.05403 0.01387 -0.02694
O2 0.00047 -0.00096 0.00030
O3 -0.00038 -0.00072 -0.00011
O4 -0.00561 0.00326 0.00232
O5 -0.00138 -0.00249 0.00110
O6 -0.00006 -0.00013 0.00001
O7 0.00021 -0.00040 -0.00038
O8 0.00007 0.00154 0.00082
O9 -0.00473 0.00266 -0.00415
O10 0.00041 -0.00045 -0.00132
O11 -0.00024 -0.00001 -0.00026
O12 -0.00165 0.00033 0.00070
O13 -0.00125 0.00054 -0.00102
O14 -0.00021 0.00002 0.00086
O15 0.00029 0.00083 -0.00108
O16 0.00009 -0.00030 0.00029
O17 0.00167 -0.00454 -0.00339
O18 0.00009 0.00002 -0.00045
O19 -0.00001 0.00004 -0.00059
O20 -0.00019 0.00132 0.00067
O21 -0.00070 -0.00111 0.00047
O22 -0.00046 0.00009 -0.00052
O23 -0.00050 0.00038 0.00067
O24 0.00101 0.00093 -0.00032
O25 0.00787 0.00313 0.00216
O26 0.00026 -0.00086 -0.00086
O27 0.00021 0.00006 0.00024
O28 -0.01547 -0.02807 -0.01521
O29 -0.01069 -0.00316 0.00053
O30 0.00153 0.00021 -0.00075
O31 -0.00056 -0.00016 0.00006
O32 0.87478 0.09238 -0.00066
O33 0.00400 -0.00028 -0.00432
O34 0.00009 -0.00088 -0.00419
O35 0.00054 -0.00055 0.00034
O36 -0.03716 -0.00310 0.01456

O32 moved by 0.00077 0.01498 0.00000; energy -94700.693174
Tl1 0.00017 -0.00154 0.00042
Tl2 -0.00031 0.00132 0.00235
Tl3 -0.00063 0.00007 -0.00191
Tl4 0.00025 -0.00080 -0.00107
K1 0.00035 -0.00179 0.00038
K2 -0.00017 -0.00049 0.00029
K3 0.00020 0.00013 -0.00062
K4 0.00055 0.00357 -0.00050
Rb1 0.00065 0.00760 0.00248
Rb2 -0.00034 -0.00246 0.00136
Rb3 -0.00299 0.00343 -0.00058
Rb4 -0.00028 0.00091 -0.00012
P1 0.00650 -0.00004 0.00250
P2 0.00142 -0.00134 -0.00152
P3 0.00002 -0.00049 -0.00129
P4 0.00064 -0.00210 0.00012
P5 -0.00062 -0.00738 0.00092
P6 -0.00010 0.00146 0.00052
P7 -0.00068 0.00154 -0.00168
P8 0.00385 -0.01150 0.00314
P9 0.00539 -0.01554 -0.02208
P10 0.00078 0.00024 -0.00232
P11 -0.00023 -0.00131 -0.00045
P12 0.11498 0.10379 0.00061
O1 -0.02593 -0.00581 -0.01270
O2 0.00024 0.00086 0.00157
O3 -0.00036 -0.00072 0.00018
O4 0.00022 0.00008 -0.00009
O5 0.00143 0.00434 -0.00160
O6 -0.00069 0.00010 0.00037
O7 0.00052 0.00092 -0.00025
O8 -0.00124 0.00175 -0.00007
O9 -0.00088 0.00068 -0.00167
O10 -0.00109 0.00169 0.00099
O11 -0.00017 0.00065 0.00048
O12 0.00048 0.00088 0.00042
O13 -0.00046 0.00170 -0.00146
O14 0.00036 -0.00093 0.00037
O15 0.00080 -0.00027 0.00123
O16 -0.00001 0.00589 0.00129
O17 0.00066 0.00595 0.00326
O18 -0.00037 -0.00005 0.00006
O19 0.00053 0.00066 -0.00047
O20 -0.00108 0.00163 -0.00034
O21 0.00023 0.00297 -0.00113
O22 0.00044 -0.00022 -0.00061
O23 0.00002 -0.00140 0.00077
O24 -0.00116 0.00345 -0.00209
O25 -0.00238 0.00988 0.00104
O26 -0.00028 0.00056 0.00067
O27 -0.00042 0.00063 0.00049
O28 0.04181 0.02588 0.01665
O29 -0.00286 -0.00383 -0.00006
O30 -0.00060 -0.00109 0.00053
O31 0.00004 -0.00061 0.00004
O32 -0.13022 -0.11225 -0.00100
O33 -0.00025 -0.00093 0.00642
O34 0.00067 -0.00067 0.00184
O35 -0.00029 0.00026 -0.00040
O36 -0.00709 -0.01991 0.00426

O32 moved by -0.00077 -0.01498 0.00000; energy -94700.693174
Tl1 0.00007 0.00155 0.00008
Tl2 0.00034 -0.00145 -0.00182
Tl3 0.00120 0.00034 0.00113
Tl4 -0.00068 0.00075 0.00104
K1 -0.00006 0.00198 -0.00087
K2 -0.00013 0.00042 -0.00046
K3 -0.00022 -0.00031 0.00071
K4 -0.00029 -0.00345 0.00008
Rb1 -0.00057 -0.00705 -0.00182
Rb2 0.00045 0.00253 -0.00108
Rb3 0.00312 -0.00333 0.00084
Rb4 0.00010 -0.00115 0.00003
P1 -0.00702 0.00158 -0.00112
P2 0.00026 0.00210 0.00093
P3 0.00033 0.00226 0.00048
P4 -0.00194 0.00295 -0.00127
P5 -0.00017 0.00768 0.00152
P6 0.00013 -0.00034 -0.00085
P7 0.00046 -0.00166 -0.00077
P8 -0.00538 0.01148 -0.00298
P9 -0.00721 0.01422 0.02381
P10 -0.00087 -0.00095 0.00418
P11 0.00009 0.00136 -0.00081
P12 -0.11210 -0.10280 -0.00190
O1 0.02616 0.00558 0.01258
O2 0.00047 -0.00206 -0.00014
O3 -0.00023 -0.00095 0.00011
O4 0.00044 -0.00104 -0.00024
O5 -0.00181 -0.00414 0.00150
O6 -0.00003 -0.00080 -0.00015
O7 0.00004 -0.00096 -0.00007
O8 0.00181 -0.00168 0.00066
O9 0.00129 -0.00086 0.00131
O10 0.00040 -0.00149 -0.00196
O11 -0.00022 -0.00090 -0.00025
O12 -0.00057 -0.00140 -0.00043
O13 0.00135 -0.00212 0.00036
O14 -0.00004 0.00088 0.00092
O15 -0.00012 0.00122 -0.00110
O16 0.00081 -0.00642 -0.00155
O17 -0.00055 -0.00564 -0.00342
O18 -0.00001 -0.00012 -0.00008
O19 -0.00034 -0.00054 0.00004
O20 0.00153 -0.00152 0.00032
O21 -0.00015 -0.00296 0.00052
O22 -0.00017 0.00011 0.00029
O23 -0.00020 0.00099 -0.00008
O24 0.00092 -0.00382 0.00177
O25 0.00375 -0.00918 -0.00145
O26 -0.00009 -0.00045 -0.00023
O27 0.00003 -0.00020 0.00030
O28 -0.04284 -0.02568 -0.01710
O29 0.00247 0.00361 0.00059
O30 0.00033 0.00099 -0.00119
O31 0.00003 0.00069 -0.00016
O32 0.12755 0.11087 0.00154
O33 0.00092 0.00089 -0.00653
O34 -0.00010 0.00099 -0.00251
O35 -0.00011 -0.00052 0.00083
O36 0.00738 0.01992 -0.00409

O32 moved by 0.00150 0.00105 0.01489; energy -94700.693241
Tl1 -0.00007 0.00022 0.00004
Tl2 0.00026 0.00334 -0.00420
Tl3 0.00000 -0.00102 -0.00106
Tl4 -0.00024 -0.00056 -0.00217
K1 0.00011 0.00098 -0.00057
K2 -0.00015 0.00046 -0.00125
K3 0.00059 -0.00171 -0.00148
K4 0.00024 -0.00050 0.00569
Rb1 0.00022 0.00280 0.00448
Rb2 0.00007 -0.00006 0.00155
Rb3 0.00439 -0.00047 0.00482
Rb4 -0.00038 -0.00044 -0.00245
P1 -0.01678 0.00609 0.00080
P2 0.00087 0.00091 -0.00201
P3 0.00051 0.00237 -0.00316
P4 0.00008 0.00270 0.00435
P5 0.00026 0.00188 0.00283
P6 0.00037 0.00057 -0.00382
P7 -0.00093 -0.00030 -0.00693
P8 0.00085 -0.00172 0.00780
P9 -0.00072 -0.01169 -0.00225
P10 -0.00068 -0.00243 -0.00636
P11 -0.00015 0.00023 -0.00544
P12 0.06213 0.01833 0.09634
O1 0.05315 -0.01354 0.00984
O2 0.00007 -0.00097 0.00194
O3 0.00023 -0.00142 0.00176
O4 0.00356 -0.00470 -0.00574
O5 -0.00069 -0.00188 -0.00114
O6 -0.00043 -0.00029 0.00074
O7 0.00034 0.00000 0.00112
O8 -0.00032 -0.00037 -0.00169
O9 0.00284 -0.00266 0.00252
O10 -0.00075 0.00063 0.00040
O11 -0.00037 -0.00088 0.00185
O12 0.00085 -0.00031 -0.00222
O13 -0.00026 -0.00051 -0.00183
O14 -0.00017 0.00087 0.00291
O15 0.00174 -0.00023 0.00312
O16 0.00037 -0.00026 -0.00215
O17 0.00060 0.00265 -0.00003
O18 0.00010 -0.00057 0.00164
O19 -0.00031 -0.00072 0.00248
O20 -0.00032 -0.00033 -0.00186
O21 0.00003 -0.00022 -0.00023
O22 -0.00126 -0.00101 0.00134
O23 -0.00037 -0.00011 0.00335
O24 0.00036 -0.00136 -0.00326
O25 -0.00171 0.00576 -0.00292
O26 -0.00024 0.00231 0.00317
O27 0.00050 -0.00027 0.00202
O28 0.01743 0.01268 -0.01164
O29 0.00320 0.00155 -0.00034
O30 0.00039 0.00074 0.00203
O31 0.00030 0.00034 0.00178
O32 -0.09155 -0.01769 -0.09980
O33 0.00158 0.00395 0.00234
O34 0.00074 0.00155 0.00372
O35 0.00006 -0.00143 0.00316
O36 -0.04054 -0.00131 -0.00394

O32 moved by -0.00150 -0.00105 -0.01489; energy -94700.693238
Tl1 0.00033 -0.00021 0.00048
Tl2 -0.00022 -0.00343 0.00471
Tl3 0.00056 0.00144 0.00025
Tl4 -0.00019 0.00052 0.00212
K1 0.00017 -0.00080 0.00007
K2 -0.00015 -0.00054 0.00108
K3 -0.00061 0.00152 0.00157
K4 0.00022 0.00076 -0.00680
Rb1 -0.00020 -0.00281 -0.00411
Rb2 0.00002 0.00013 -0.00125
Rb3 -0.00414 0.00050 -0.00456
Rb4 0.00019 0.00020 0.00237
P1 0.01636 -0.00453 0.00062
P2 0.00080 -0.00014 0.00147
P3 -0.00016 -0.00058 0.00235
P4 -0.00142 -0.00193 -0.00553
P5 -0.00102 -0.00160 -0.00042
P6 -0.00033 0.00057 0.00348
P7 0.00070 0.00018 0.00449
P8 -0.00232 0.00167 -0.00761
P9 -0.00091 0.01031 0.00364
P10 0.00060 0.00169 0.00821
P11 0.00001 -0.00020 0.00420
P12 -0.05760 -0.01925 -0.09659
O1 -0.05388 0.01385 -0.01008
O2 0.00064 -0.00026 -0.00052
O3 -0.00081 -0.00026 -0.00146
O4 -0.00296 0.00382 0.00547
O5 0.00030 0.00207 0.00107
O6 -0.00029 -0.00040 -0.00053
O7 0.00022 -0.00003 -0.00145
O8 0.00092 0.00045 0.00230
O9 -0.00246 0.00251 -0.00291
O10 0.00008 -0.00044 -0.00140
O11 -0.00002 0.00062 -0.00161
O12 -0.00095 -0.00019 0.00223
O13 0.00115 0.00011 0.00074
O14 0.00049 -0.00093 -0.00162
O15 -0.00106 0.00118 -0.00300
O16 0.00042 -0.00026 0.00189
O17 -0.00050 -0.00228 -0.00007
O18 -0.00048 0.00039 -0.00165
O19 0.00050 0.00083 -0.00289
O20 0.00075 0.00043 0.00183
O21 0.00005 0.00023 -0.00037
O22 0.00151 0.00089 -0.00166
O23 0.00020 -0.00031 -0.00267
O24 -0.00061 0.00101 0.00291
O25 0.00306 -0.00490 0.00261
O26 -0.00013 -0.00219 -0.00273
O27 -0.00090 0.00071 -0.00125
O28 -0.01724 -0.01176 0.01190
O29 -0.00360 -0.00181 0.00087
O30 -0.00066 -0.00084 -0.00270
O31 -0.00023 -0.00026 -0.00191
O32 0.08720 0.01724 0.09986
O33 -0.00097 -0.00407 -0.00240
O34 -0.00015 -0.00120 -0.00438
O35 -0.00047 0.00120 -0.00274
O36 0.04024 0.00138 0.00405

O33 moved by 0.01500 -0.00001 0.00000; energy -94700.693373
Tl1 -0.00013 0.00049 0.00030
Tl2 0.00060 -0.00059 0.00047
Tl3 -0.00752 -0.00073 -0.00060
Tl4 0.00194 0.00039 0.00049
K1 0.00054 -0.00098 -0.00106
K2 -0.00066 0.00008 -0.00030
K3 -0.00019 0.00002 0.00031
K4 0.00292 0.00069 -0.00019
Rb1 0.00028 0.00007 0.00022
Rb2 -0.00023 -0.00025 0.00149
Rb3 -0.00091 -0.00044 0.00022
Rb4 0.00350 -0.00302 0.00371
P1 -0.00251 0.00516 0.00156
P2 0.00086 0.00028 -0.00019
P3 -0.00069 0.00033 -0.00202
P4 -0.00202 0.00159 -0.00006
P5 -0.00222 0.00140 0.00364
P6 -0.00170 0.00089 0.00020
P7 -0.00053 -0.00258 0.00215
P8 -0.00716 0.01241 -0.01224
P9 0.08437 0.02699 -0.02740
P10 0.00117 -0.00027 0.00172
P11 0.00126 0.00118 -0.00059
P12 0.00773 0.00913 0.00190
O1 -0.00020 -0.00327 -0.00223
O2 0.00031 -0.00026 0.00114
O3 0.00079 -0.00108 0.00037
O4 0.00079 -0.00166 -0.00102
O5 -0.00004 0.00049 -0.00030
O6 -0.00019 -0.00040 0.00008
O7 -0.00024 -0.00188 -0.00047
O8 0.00079 0.00008 -0.00010
O9 0.00067 -0.00102 0.00012
O10 -0.00054 0.00006 -0.00060
O11 -0.00026 0.00005 0.00109
O12 0.00052 -0.00072 -0.00051
O13 0.00173 -0.00072 -0.00041
O14 0.00059 -0.00008 -0.00045
O15 -0.00028 0.00098 -0.00063
O16 0.00067 -0.00553 -0.00072
O17 -0.01011 0.02202 -0.01645
O18 0.00074 0.00033 -0.00123
O19 -0.00032 0.00122 0.00088
O20 0.00572 -0.00123 0.00106
O21 0.00160 0.00094 -0.00074
O22 0.00078 -0.00022 -0.00065
O23 0.00316 0.00025 -0.00266
O24 -0.00121 -0.00161 0.00534
O25 0.02127 -0.03424 0.04700
O26 -0.00045 -0.00055 -0.00020
O27 -0.00077 0.00012 0.00027
O28 -0.01045 -0.00430 -0.02312
O29 0.00284 -0.00211 -0.00043
O30 -0.00088 -0.00015 0.00000
O31 0.00097 0.00093 -0.00053
O32 -0.00346 -0.00001 0.00187
O33 -0.09203 -0.01671 0.02264
O34 0.00013 0.00019 -0.00065
O35 -0.00109 -0.00029 0.00013
O36 -0.00025 -0.00189 -0.00164

O33 moved by -0.01500 0.00001 0.00000; energy -94700.693371
Tl1 0.00039 -0.00048 0.00023
Tl2 -0.00059 0.00049 0.00008
Tl3 0.00808 0.00122 -0.00023
Tl4 -0.00239 -0.00040 -0.00052
K1 -0.00026 0.00114 0.00055
K2 0.00036 -0.00016 0.00014
K3 0.00017 -0.00022 -0.00022
K4 -0.00251 -0.00035 -0.00023
Rb1 -0.00029 -0.00023 0.00013
Rb2 0.00032 0.00031 -0.00118
Rb3 0.00105 0.00052 0.00004
Rb4 -0.00372 0.00289 -0.00395
P1 0.00219 -0.00371 -0.00018
P2 0.00081 0.00049 -0.00034
P3 0.00104 0.00148 0.00123
P4 0.00068 -0.00084 -0.00112
P5 0.00148 -0.00111 -0.00126
P6 0.00175 0.00026 -0.00052
P7 0.00033 0.00245 -0.00456
P8 0.00572 -0.01254 0.01254
P9 -0.08541 -0.02480 0.02416
P10 -0.00126 -0.00046 0.00018
P11 -0.00140 -0.00115 -0.00065
P12 -0.00846 -0.01038 -0.00302
O1 0.00013 0.00323 0.00214
O2 0.00040 -0.00097 0.00027
O3 -0.00138 -0.00060 -0.00008
O4 -0.00016 0.00079 0.00075
O5 -0.00036 -0.00030 0.00024
O6 -0.00052 -0.00030 0.00013
O7 0.00080 0.00184 0.00013
O8 -0.00019 0.00003 0.00070
O9 -0.00030 0.00089 -0.00051
O10 -0.00012 0.00013 -0.00041
O11 -0.00012 -0.00031 -0.00086
O12 -0.00062 0.00022 0.00051
O13 -0.00084 0.00033 -0.00068
O14 -0.00027 0.00001 0.00171
O15 0.00095 -0.00002 0.00073
O16 0.00010 0.00500 0.00048
O17 0.01043 -0.02193 0.01627
O18 -0.00112 -0.00051 0.00120
O19 0.00050 -0.00112 -0.00133
O20 -0.00529 0.00133 -0.00107
O21 -0.00154 -0.00096 0.00016
O22 -0.00051 0.00009 0.00032
O23 -0.00329 -0.00065 0.00328
O24 0.00094 0.00126 -0.00565
O25 -0.01963 0.03476 -0.04670
O26 0.00007 0.00066 0.00063
O27 0.00037 0.00032 0.00050
O28 0.01077 0.00516 0.02297
O29 -0.00328 0.00190 0.00099
O30 0.00062 0.00005 -0.00068
O31 -0.00091 -0.00084 0.00040
O32 0.00382 0.00079 -0.00149
O33 0.09110 0.01327 -0.01837
O34 0.00044 0.00015 -0.00005
O35 0.00069 0.00006 0.00029
O36 0.00024 0.00182 0.00176

O33 moved by 0.00077 0.01498 0.00000; energy -94700.691443
Tl1 0.00027 -0.00087 0.00101
Tl2 -0.00034 0.00162 0.00032
Tl3 -0.00320 0.00513 -0.00333
Tl4 -0.00177 0.00699 0.00148
K1 -0.00011 -0.00450 -0.00170
K2 -0.00001 -0.00173 0.00013
K3 0.00009 -0.00061 0.00036
K4 0.00073 0.00193 -0.00025
Rb1 -0.00001 -0.00158 0.00004
Rb2 -0.00053 -0.00007 0.00301
Rb3 0.00015 0.00154 -0.00034
Rb4 -0.00222 0.00355 -0.00277
P1 0.00881 -0.00636 -0.00143
P2 0.00103 -0.00144 0.00139
P3 0.00077 0.00196 -0.00224
P4 -0.00184 -0.00594 -0.00093
P5 0.00109 -0.00670 -0.00039
P6 0.00196 0.00414 0.00030
P7 -0.00052 0.00231 0.00215
P8 0.00393 -0.00891 0.00941
P9 0.02916 0.31642 -0.29916
P10 -0.00045 -0.00164 0.00272
P11 -0.00058 -0.00480 0.00230
P12 0.00117 0.00572 -0.01424
O1 -0.00568 0.00609 0.00985
O2 0.00017 -0.00016 0.00107
O3 -0.00081 -0.00163 0.00093
O4 -0.00098 0.00407 0.00268
O5 0.00025 0.00408 0.00056
O6 -0.00055 0.00031 -0.00038
O7 0.00119 0.00324 -0.00077
O8 0.00112 0.00283 0.00009
O9 -0.00093 0.00255 -0.00001
O10 -0.00031 0.00087 -0.00135
O11 0.00005 -0.00011 0.00151
O12 0.00001 0.00119 0.00016
O13 -0.00021 0.00225 -0.00125
O14 0.00026 -0.00274 -0.00141
O15 0.00055 0.00039 -0.00114
O16 -0.00127 0.00325 0.00061
O17 0.01360 0.02771 -0.03823
O18 -0.00163 -0.00147 0.00190
O19 0.00044 -0.00175 0.00014
O20 -0.00223 0.00082 -0.00147
O21 -0.00065 0.00204 -0.00022
O22 -0.00033 -0.00110 -0.00042
O23 0.00193 -0.00316 -0.00131
O24 0.00011 0.00027 -0.00441
O25 -0.01356 0.00509 -0.02348
O26 -0.00006 0.00143 -0.00023
O27 -0.00094 0.00173 -0.00107
O28 -0.00522 -0.01799 0.01137
O29 -0.00203 -0.00049 0.00152
O30 0.00027 -0.00003 -0.00163
O31 -0.00113 -0.00030 -0.00104
O32 0.00026 -0.00057 0.00437
O33 -0.01904 -0.34691 0.34570
O34 0.00065 0.00027 -0.00096
O35 0.00006 0.00327 -0.00204
O36 -0.00092 -0.00147 0.00251

O33 moved by -0.00077 -0.01498 0.00000; energy -94700.691402
Tl1 -0.00001 0.00087 -0.00049
Tl2 0.00035 -0.00171 0.00022
Tl3 0.00378 -0.00474 0.00255
Tl4 0.00144 -0.00715 -0.00169
K1 0.00039 0.00469 0.00122
K2 -0.00029 0.00165 -0.00030
K3 -0.00011 0.00042 -0.00028
K4 -0.00017 -0.00149 -0.00016
Rb1 0.00000 0.00143 0.00031
Rb2 0.00063 0.00013 -0.00274
Rb3 -0.00001 -0.00145 0.00060
Rb4 0.00191 -0.00371 0.00249
P1 -0.00901 0.00788 0.00286
P2 0.00064 0.00220 -0.00193
P3 -0.00043 -0.00019 0.00144
P4 0.00055 0.00670 -0.00026
P5 -0.00184 0.00696 0.00280
P6 -0.00192 -0.00300 -0.00063
P7 0.00030 -0.00241 -0.00458
P8 -0.00537 0.00880 -0.00913
P9 -0.03171 -0.32582 0.32165
P10 0.00036 0.00092 -0.00081
P11 0.00044 0.00482 -0.00353
P12 -0.00187 -0.00676 0.01303
O1 0.00546 -0.00597 -0.00976
O2 0.00055 -0.00104 0.00035
O3 0.00022 -0.00005 -0.00063
O4 0.00157 -0.00495 -0.00297
O5 -0.00064 -0.00388 -0.00062
O6 -0.00017 -0.00100 0.00060
O7 -0.00062 -0.00325 0.00043
O8 -0.00054 -0.00274 0.00053
O9 0.00129 -0.00270 -0.00038
O10 -0.00036 -0.00068 0.00035
O11 -0.00043 -0.00014 -0.00128
O12 -0.00012 -0.00169 -0.00015
O13 0.00107 -0.00264 0.00015
O14 0.00006 0.00266 0.00269
O15 0.00013 0.00057 0.00124
O16 0.00206 -0.00372 -0.00085
O17 -0.01419 -0.02851 0.03935
O18 0.00125 0.00129 -0.00192
O19 -0.00023 0.00186 -0.00056
O20 0.00264 -0.00071 0.00143
O21 0.00073 -0.00201 -0.00038
O22 0.00059 0.00097 0.00010
O23 -0.00209 0.00273 0.00200
O24 -0.00036 -0.00060 0.00405
O25 0.01504 -0.00389 0.02324
O26 -0.00031 -0.00131 0.00066
O27 0.00054 -0.00128 0.00184
O28 0.00542 0.01880 -0.01212
O29 0.00161 0.00021 -0.00098
O30 -0.00053 -0.00007 0.00096
O31 0.00118 0.00038 0.00092
O32 0.00011 0.00132 -0.00396
O33 0.02069 0.35509 -0.36730
O34 -0.00008 0.00006 0.00026
O35 -0.00046 -0.00350 0.00245
O36 0.00092 0.00137 -0.00238

O33 moved by 0.00150 0.00105 0.01489; energy -94700.690002
Tl1 -0.00016 0.00006 -0.00333
Tl2 -0.00066 -0.00003 -0.00510
Tl3 -0.00038 -0.00131 0.00624
Tl4 0.00217 -0.00405 -0.00149
K1 0.00001 0.00063 0.00216
K2 0.00025 -0.00027 0.00071
K3 0.00021 -0.00038 -0.00203
K4 0.00098 0.00101 0.00449
Rb1 -0.00037 -0.00060 -0.00100
Rb2 0.00087 0.00206 -0.00254
Rb3 0.00051 -0.00080 -0.00181
Rb4 0.00359 -0.00329 0.00654
P1 0.00598 -0.00145 0.00844
P2 0.00034 -0.00066 -0.00452
P3 -0.00170 -0.00453 -0.00101
P4 0.00075 -0.00028 -0.00083
P5 -0.00260 0.00196 0.00985
P6 0.00269 0.00026 -0.00649
P7 0.00011 0.00114 -0.00590
P8 -0.00879 0.01493 -0.01743
P9 -0.02073 -0.28775 0.49571
P10 -0.00044 0.00051 -0.00478
P11 -0.00170 -0.00128 -0.00212
P12 -0.00390 -0.03755 -0.00815
O1 -0.00599 0.00786 -0.00466
O2 0.00036 0.00177 0.00271
O3 -0.00094 -0.00073 0.00249
O4 -0.00067 0.00033 -0.00102
O5 -0.00007 -0.00043 -0.00217
O6 0.00011 -0.00011 0.00137
O7 0.00095 0.00383 0.00199
O8 -0.00046 0.00008 0.00030
O9 -0.00020 0.00063 -0.00418
O10 -0.00067 0.00020 0.00196
O11 0.00065 0.00077 -0.00123
O12 -0.00046 -0.00014 0.00100
O13 -0.00008 -0.00007 -0.00217
O14 -0.00027 0.00105 0.00311
O15 0.00084 -0.00059 0.00283
O16 0.00210 -0.00758 -0.00237
O17 -0.00263 -0.00853 -0.00858
O18 -0.00141 -0.00073 0.00479
O19 0.00190 0.00230 0.00309
O20 0.00568 -0.00165 0.00139
O21 0.00009 0.00179 -0.00577
O22 -0.00161 0.00023 0.00361
O23 -0.00327 -0.00126 0.00196
O24 0.00064 -0.00246 0.00638
O25 0.02616 -0.03353 0.03292
O26 0.00003 0.00124 0.00215
O27 0.00102 -0.00005 0.00199
O28 -0.01257 0.00368 0.05495
O29 -0.00146 -0.00006 -0.00283
O30 0.00010 0.00034 0.00233
O31 0.00096 -0.00098 0.00120
O32 0.00413 0.00654 0.00213
O33 0.01237 0.34195 -0.57549
O34 -0.00043 0.00040 0.00268
O35 -0.00032 -0.00093 -0.00021
O36 -0.00158 0.00649 0.00573

O33 moved by -0.00150 -0.00105 -0.01489; energy -94700.690150
Tl1 0.00041 -0.00005 0.00386
Tl2 0.00066 -0.00006 0.00562
Tl3 0.00090 0.00172 -0.00707
Tl4 -0.00257 0.00394 0.00134
K1 0.00027 -0.00048 -0.00268
K2 -0.00055 0.00020 -0.00090
K3 -0.00023 0.00017 0.00211
K4 -0.00072 -0.00086 -0.00495
Rb1 0.00036 0.00044 0.00136
Rb2 -0.00077 -0.00196 0.00286
Rb3 -0.00035 0.00087 0.00208
Rb4 -0.00405 0.00339 -0.00698
P1 -0.00623 0.00302 -0.00699
P2 0.00133 0.00143 0.00398
P3 0.00206 0.00637 0.00018
P4 -0.00207 0.00104 -0.00032
P5 0.00186 -0.00166 -0.00743
P6 -0.00264 0.00086 0.00616
P7 -0.00033 -0.00125 0.00342
P8 0.00736 -0.01497 0.01760
P9 0.01592 0.25765 -0.46314
P10 0.00034 -0.00124 0.00666
P11 0.00156 0.00134 0.00086
P12 0.00304 0.03563 0.00712
O1 0.00586 -0.00785 0.00442
O2 0.00035 -0.00300 -0.00130
O3 0.00036 -0.00095 -0.00219
O4 0.00128 -0.00123 0.00071
O5 -0.00033 0.00060 0.00209
O6 -0.00082 -0.00059 -0.00116
O7 -0.00040 -0.00389 -0.00233
O8 0.00105 0.00003 0.00029
O9 0.00056 -0.00079 0.00379
O10 0.00000 -0.00002 -0.00297
O11 -0.00105 -0.00104 0.00149
O12 0.00035 -0.00037 -0.00101
O13 0.00096 -0.00033 0.00108
O14 0.00058 -0.00110 -0.00181
O15 -0.00015 0.00153 -0.00271
O16 -0.00133 0.00700 0.00211
O17 0.00287 0.00919 0.00786
O18 0.00103 0.00057 -0.00481
O19 -0.00172 -0.00222 -0.00355
O20 -0.00520 0.00174 -0.00140
O21 0.00000 -0.00179 0.00519
O22 0.00188 -0.00036 -0.00393
O23 0.00313 0.00084 -0.00124
O24 -0.00088 0.00210 -0.00673
O25 -0.02425 0.03374 -0.03286
O26 -0.00040 -0.00112 -0.00171
O27 -0.00142 0.00048 -0.00121
O28 0.01199 -0.00291 -0.05315
O29 0.00105 -0.00021 0.00333
O30 -0.00035 -0.00043 -0.00300
O31 -0.00090 0.00106 -0.00132
O32 -0.00368 -0.00568 -0.00179
O33 -0.00840 -0.31276 0.54332
O34 0.00100 -0.00006 -0.00337
O35 -0.00008 0.00068 0.00066
O36 0.00157 -0.00643 -0.00556

O34 moved by 0.01500 -0.00001 0.00000; energy -94700.691528
Tl1 0.00126 -0.00046 -0.00070
Tl2 -0.00109 -0.00586 -0.00193
Tl3 0.00016 0.00031 0.00013
Tl4 0.00028 0.00005 0.00010
K1 -0.00004 0.00021 0.00024
K2 -0.00014 -0.00011 0.00001
K3 0.00021 0.00179 -0.00139
K4 0.00053 -0.00009 0.00027
Rb1 0.00404 -0.00215 0.00161
Rb2 -0.00058 -0.00007 -0.00013
Rb3 0.00169 -0.00083 -0.00089
Rb4 -0.00112 -0.00071 0.00270
P1 -0.00153 0.00106 0.00339
P2 -0.00307 0.00261 -0.00151
P3 -0.00240 0.00070 -0.00028
P4 -0.00294 -0.00028 0.00402
P5 0.00120 0.00010 0.00210
P6 -0.00004 0.00829 -0.00093
P7 0.00839 -0.00030 -0.01070
P8 0.00111 0.00032 -0.00034
P9 -0.00092 -0.00081 0.00179
P10 0.31317 -0.06111 -0.28932
P11 -0.00217 0.00545 0.00421
P12 -0.00182 -0.00050 -0.00056
O1 0.00042 -0.00019 -0.00037
O2 0.00134 -0.00079 0.00035
O3 0.00104 -0.00243 0.00128
O4 0.00106 -0.00076 -0.00194
O5 -0.00077 -0.00007 -0.00006
O6 0.00141 0.00042 0.00079
O7 -0.00017 -0.00222 -0.00051
O8 0.00180 0.00017 -0.00043
O9 0.00069 0.00007 -0.00148
O10 0.00044 -0.00118 0.00001
O11 0.00033 -0.00012 -0.00019
O12 0.00121 0.00249 -0.00332
O13 -0.00037 0.00038 -0.00230
O14 0.00137 -0.00468 0.00724
O15 -0.01850 -0.00073 0.00172
O16 -0.00019 -0.00031 -0.00002
O17 0.00007 0.00020 -0.00032
O18 -0.00142 -0.00154 0.00047
O19 0.00093 0.00094 -0.00072
O20 -0.00063 -0.00082 -0.00033
O21 -0.00023 0.00013 -0.00073
O22 0.00187 -0.00150 -0.00004
O23 -0.00203 0.00003 0.00087
O24 -0.00106 0.00027 0.00089
O25 0.00031 0.00049 -0.00034
O26 -0.00875 -0.00459 -0.00671
O27 -0.00003 -0.00162 0.00071
O28 0.00037 0.00008 -0.00051
O29 0.00018 -0.00010 -0.00094
O30 0.03906 -0.00361 -0.04166
O31 -0.00002 -0.00033 0.00351
O32 0.00039 0.00078 0.00058
O33 0.00018 0.00034 -0.00078
O34 -0.33641 0.07437 0.33460
O35 -0.00033 -0.00073 -0.00137
O36 0.00227 -0.00049 0.00014

O34 moved by -0.01500 0.00001 0.00000; energy -94700.691481
Tl1 -0.00099 0.00049 0.00120
Tl2 0.00104 0.00580 0.00246
Tl3 0.00042 0.00011 -0.00092
Tl4 -0.00071 -0.00010 -0.00013
K1 0.00031 -0.00003 -0.00073
K2 -0.00014 0.00003 -0.00017
K3 0.00049 -0.00177 0.00152
K4 -0.00028 0.00021 -0.00068
Rb1 -0.00410 0.00208 -0.00137
Rb2 0.00068 0.00014 0.00041
Rb3 -0.00154 0.00087 0.00110
Rb4 0.00091 0.00047 -0.00280
P1 0.00128 0.00045 -0.00192
P2 0.00469 -0.00185 0.00091
P3 0.00274 0.00108 -0.00053
P4 0.00162 0.00102 -0.00516
P5 -0.00193 0.00020 0.00034
P6 0.00014 -0.00712 0.00058
P7 -0.00818 0.00015 0.00823
P8 -0.00258 -0.00036 0.00053
P9 -0.00089 -0.00049 -0.00011
P10 -0.32066 0.06468 0.31111
P11 0.00190 -0.00528 -0.00529
P12 0.00101 -0.00100 -0.00058
O1 -0.00054 0.00018 0.00020
O2 -0.00062 -0.00042 0.00107
O3 -0.00164 0.00074 -0.00097
O4 -0.00045 -0.00013 0.00163
O5 0.00036 0.00025 -0.00002
O6 -0.00211 -0.00109 -0.00056
O7 0.00072 0.00213 0.00016
O8 -0.00120 -0.00007 0.00102
O9 -0.00033 -0.00021 0.00107
O10 -0.00109 0.00137 -0.00100
O11 -0.00072 -0.00014 0.00043
O12 -0.00132 -0.00296 0.00330
O13 0.00123 -0.00077 0.00118
O14 -0.00105 0.00454 -0.00582
O15 0.01926 0.00176 -0.00218
O16 0.00097 -0.00022 -0.00024
O17 0.00004 0.00013 0.00016
O18 0.00102 0.00138 -0.00048
O19 -0.00073 -0.00084 0.00029
O20 0.00106 0.00091 0.00031
O21 0.00030 -0.00013 0.00013
O22 -0.00161 0.00137 -0.00026
O23 0.00179 -0.00042 -0.00020
O24 0.00082 -0.00063 -0.00122
O25 0.00108 0.00039 0.00003
O26 0.00872 0.00436 0.00671
O27 -0.00028 0.00203 0.00009
O28 -0.00023 0.00076 0.00039
O29 -0.00061 -0.00015 0.00145
O30 -0.04096 0.00359 0.04239
O31 0.00002 0.00039 -0.00357
O32 0.00002 0.00003 -0.00022
O33 0.00049 -0.00041 0.00068
O34 0.34465 -0.07845 -0.35571
O35 -0.00004 0.00048 0.00174
O36 -0.00226 0.00046 -0.00002

O34 moved by 0.00077 0.01498 0.00000; energy -94700.693253
Tl1 -0.00031 -0.00520 0.00105
Tl2 -0.00306 -0.00216 0.00061
Tl3 0.00038 -0.00050 -0.00033
Tl4 -0.00043 -0.00194 0.00068
K1 0.00038 -0.00045 -0.00048
K2 -0.00072 -0.00017 -0.00079
K3 0.00108 0.00378 0.00012
K4 -0.00014 0.00107 -0.00045
Rb1 -0.00135 0.00376 -0.00117
Rb2 0.00012 -0.00145 0.00012
Rb3 -0.00168 0.00552 0.00410
Rb4 -0.00004 0.00091 0.00030
P1 -0.00024 0.00371 0.00064
P2 0.00268 -0.00480 0.00060
P3 0.00195 -0.00325 -0.00046
P4 -0.00154 0.00278 0.00386
P5 -0.00003 -0.00164 0.00172
P6 0.00277 -0.00638 0.00319
P7 0.00986 0.00523 0.00563
P8 -0.00177 -0.00277 -0.00035
P9 -0.00082 -0.00163 0.00015
P10 -0.04383 0.09745 0.06816
P11 0.00964 -0.01171 -0.01766
P12 -0.00137 0.00006 -0.00271
O1 0.00077 -0.00102 0.00098
O2 -0.00002 0.00312 0.00174
O3 -0.00226 0.00141 -0.00171
O4 0.00035 -0.00267 -0.00123
O5 0.00020 0.00061 -0.00048
O6 -0.00068 0.00073 0.00012
O7 0.00083 0.00613 0.00264
O8 0.00026 -0.00020 -0.00075
O9 0.00002 -0.00113 0.00022
O10 -0.00131 0.00178 -0.00065
O11 -0.00053 0.00144 -0.00014
O12 0.00205 0.00106 -0.00345
O13 -0.00015 0.00025 -0.00198
O14 -0.00248 0.00206 -0.00398
O15 -0.00064 -0.00843 -0.02649
O16 0.00056 0.00153 0.00030
O17 0.00007 0.00078 -0.00007
O18 -0.00016 0.00454 -0.00161
O19 0.00010 0.00153 -0.00135
O20 0.00079 0.00168 0.00024
O21 0.00002 0.00107 -0.00066
O22 0.00053 0.00195 -0.00067
O23 -0.00141 0.00041 -0.00183
O24 -0.00033 0.00133 -0.00016
O25 0.00066 0.00102 -0.00023
O26 -0.02249 0.03328 0.05505
O27 -0.00577 0.00327 0.00025
O28 -0.00003 0.00087 0.00057
O29 -0.00069 -0.00140 0.00110
O30 0.00415 -0.02006 -0.00247
O31 -0.00139 -0.00392 0.00033
O32 0.00126 -0.00046 0.00154
O33 0.00035 0.00009 0.00013
O34 0.05787 -0.11040 -0.08963
O35 -0.00164 -0.00126 0.00698
O36 -0.00037 -0.00121 0.00085

O34 moved by -0.00077 -0.01498 0.00000; energy -94700.693239
Tl1 0.00057 0.00519 -0.00054
Tl2 0.00311 0.00202 -0.00013
Tl3 0.00019 0.00091 -0.00044
Tl4 0.00001 0.00187 -0.00073
K1 -0.00010 0.00063 -0.00001
K2 0.00042 0.00011 0.00063
K3 -0.00105 -0.00398 -0.00008
K4 0.00039 -0.00094 0.00005
Rb1 0.00125 -0.00386 0.00138
Rb2 -0.00002 0.00153 0.00016
Rb3 0.00194 -0.00563 -0.00413
Rb4 -0.00016 -0.00115 -0.00035
P1 -0.00001 -0.00221 0.00084
P2 -0.00101 0.00560 -0.00116
P3 -0.00162 0.00502 -0.00035
P4 0.00023 -0.00201 -0.00502
P5 -0.00072 0.00193 0.00072
P6 -0.00279 0.00748 -0.00362
P7 -0.00980 -0.00546 -0.00802
P8 0.00030 0.00274 0.00054
P9 -0.00098 0.00033 0.00154
P10 0.04617 -0.10060 -0.06984
P11 -0.00976 0.01179 0.01648
P12 0.00061 -0.00157 0.00155
O1 -0.00090 0.00101 -0.00114
O2 0.00073 -0.00434 -0.00032
O3 0.00168 -0.00309 0.00203
O4 0.00026 0.00178 0.00092
O5 -0.00059 -0.00043 0.00040
O6 -0.00003 -0.00144 0.00010
O7 -0.00028 -0.00613 -0.00295
O8 0.00033 0.00030 0.00135
O9 0.00034 0.00099 -0.00064
O10 0.00064 -0.00161 -0.00034
O11 0.00014 -0.00169 0.00037
O12 -0.00213 -0.00155 0.00342
O13 0.00102 -0.00064 0.00087
O14 0.00282 -0.00206 0.00539
O15 0.00133 0.00954 0.02653
O16 0.00022 -0.00206 -0.00056
O17 0.00004 -0.00045 -0.00008
O18 -0.00020 -0.00475 0.00164
O19 0.00010 -0.00141 0.00093
O20 -0.00036 -0.00159 -0.00027
O21 0.00005 -0.00106 0.00005
O22 -0.00028 -0.00207 0.00039
O23 0.00119 -0.00078 0.00248
O24 0.00008 -0.00168 -0.00017
O25 0.00072 -0.00013 -0.00009
O26 0.02185 -0.03253 -0.05352
O27 0.00534 -0.00284 0.00053
O28 0.00017 -0.00002 -0.00068
O29 0.00027 0.00115 -0.00060
O30 -0.00427 0.01995 0.00156
O31 0.00142 0.00400 -0.00047
O32 -0.00087 0.00127 -0.00118
O33 0.00032 -0.00015 -0.00024
O34 -0.05989 0.11257 0.09197
O35 0.00122 0.00099 -0.00649
O36 0.00037 0.00120 -0.00070

O34 moved by 0.00150 0.00105 0.01489; energy -94700.690007
Tl1 -0.00016 -0.00063 0.00410
Tl2 -0.00152 -0.00057 0.00483
Tl3 -0.00014 0.00065 -0.00291
Tl4 0.00007 0.00127 -0.00124
K1 0.00035 0.00007 -0.00224
K2 -0.00080 -0.00107 -0.00160
K3 0.00252 0.00070 0.00540
K4 -0.00011 -0.00025 -0.00397
Rb1 0.00083 -0.00042 0.00399
Rb2 0.00017 0.00021 0.00080
Rb3 -0.00097 0.00301 0.00527
Rb4 0.00137 0.00038 -0.00243
P1 0.00013 0.00065 -0.00617
P2 0.00257 -0.00320 0.00648
P3 -0.00004 0.00086 -0.00048
P4 0.00039 0.00215 -0.00521
P5 -0.00083 0.00214 -0.00330
P6 0.00017 0.00668 0.00773
P7 -0.03264 0.01034 -0.00989
P8 -0.00235 0.00034 -0.00003
P9 -0.00102 -0.00177 -0.00446
P10 -0.28441 0.08830 0.49657
P11 0.00834 -0.01268 -0.01752
P12 -0.00615 -0.00356 -0.00429
O1 0.00175 -0.00053 0.00251
O2 0.00036 0.00018 -0.00027
O3 -0.00020 -0.00169 -0.00081
O4 -0.00067 -0.00020 0.00289
O5 -0.00035 -0.00056 0.00256
O6 -0.00095 0.00016 -0.00176
O7 0.00139 0.00597 0.00159
O8 0.00081 -0.00067 0.00170
O9 -0.00009 -0.00083 0.00338
O10 -0.00003 0.00013 -0.00439
O11 -0.00046 0.00034 0.00076
O12 -0.00238 -0.00367 0.00167
O13 0.00196 -0.00145 0.00209
O14 0.00445 -0.00797 -0.00395
O15 -0.00412 -0.01162 0.05217
O16 0.00037 -0.00096 0.00105
O17 0.00056 0.00043 0.00133
O18 -0.00067 -0.00150 -0.00262
O19 0.00038 -0.00030 -0.00137
O20 0.00070 0.00130 0.00103
O21 0.00021 -0.00128 0.00227
O22 0.00129 -0.00015 -0.00404
O23 0.00509 -0.00511 0.00591
O24 0.00009 0.00021 -0.00111
O25 0.00152 0.00033 0.00114
O26 -0.02111 0.03448 0.03380
O27 -0.00626 0.00431 -0.00130
O28 0.00052 0.00327 0.00258
O29 -0.00018 0.00017 0.00325
O30 -0.00661 0.00042 -0.01131
O31 0.00600 0.00079 0.00190
O32 0.00410 0.00234 0.00383
O33 0.00002 -0.00058 0.00299
O34 0.32861 -0.11188 -0.57415
O35 -0.00156 0.00173 0.00525
O36 -0.00028 0.00076 -0.00002

O34 moved by -0.00150 -0.00105 -0.01489; energy -94700.690155
Tl1 0.00042 0.00065 -0.00358
Tl2 0.00151 0.00041 -0.00434
Tl3 0.00070 -0.00022 0.00212
Tl4 -0.00049 -0.00130 0.00121
K1 -0.00006 0.00011 0.00175
K2 0.00050 0.00099 0.00144
K3 -0.00253 -0.00090 -0.00538
K4 0.00036 0.00036 0.00355
Rb1 -0.00104 0.00050 -0.00390
Rb2 -0.00007 -0.00014 -0.00053
Rb3 0.00129 -0.00328 -0.00534
Rb4 -0.00154 -0.00062 0.00237
P1 -0.00038 0.00084 0.00763
P2 -0.00088 0.00398 -0.00701
P3 0.00038 0.00092 -0.00030
P4 -0.00170 -0.00141 0.00401
P5 0.00007 -0.00185 0.00572
P6 -0.00010 -0.00559 -0.00806
P7 0.03201 -0.01041 0.00751
P8 0.00088 -0.00037 0.00019
P9 -0.00079 0.00047 0.00612
P10 0.25637 -0.08151 -0.46526
P11 -0.00845 0.01276 0.01623
P12 0.00542 0.00205 0.00309
O1 -0.00189 0.00053 -0.00266
O2 0.00035 -0.00140 0.00167
O3 -0.00040 0.00001 0.00110
O4 0.00129 -0.00067 -0.00318
O5 -0.00005 0.00074 -0.00264
O6 0.00023 -0.00087 0.00196
O7 -0.00082 -0.00597 -0.00190
O8 -0.00023 0.00077 -0.00109
O9 0.00046 0.00069 -0.00380
O10 -0.00064 0.00004 0.00340
O11 0.00008 -0.00059 -0.00054
O12 0.00227 0.00319 -0.00164
O13 -0.00108 0.00106 -0.00319
O14 -0.00409 0.00790 0.00517
O15 0.00439 0.01195 -0.05021
O16 0.00041 0.00044 -0.00130
O17 -0.00045 -0.00010 -0.00147
O18 0.00029 0.00135 0.00259
O19 -0.00018 0.00041 0.00093
O20 -0.00027 -0.00121 -0.00105
O21 -0.00014 0.00129 -0.00287
O22 -0.00102 0.00003 0.00374
O23 -0.00519 0.00466 -0.00518
O24 -0.00035 -0.00056 0.00080
O25 -0.00013 0.00054 -0.00145
O26 0.02029 -0.03357 -0.03290
O27 0.00580 -0.00387 0.00208
O28 -0.00039 -0.00242 -0.00268
O29 -0.00024 -0.00041 -0.00274
O30 0.00673 -0.00051 0.01007
O31 -0.00586 -0.00069 -0.00205
O32 -0.00373 -0.00154 -0.00349
O33 0.00064 0.00051 -0.00309
O34 -0.29932 0.10456 0.54298
O35 0.00115 -0.00197 -0.00483
O36 0.00026 -0.00077 0.00020

O35 moved by 0.01500 -0.00001 0.00000; energy -94700.693374
Tl1 -0.00034 -0.00024 0.00249
Tl2 0.00030 0.00017 0.00003
Tl3 -0.00037 0.00023 -0.00035
Tl4 0.00038 -0.00156 -0.00057
K1 0.00236 0.00086 0.00066
K2 -0.00775 -0.00171 0.00024
K3 -0.00089 -0.00069 0.00007
K4 0.00321 -0.00166 0.00197
Rb1 0.00045 -0.00034 0.00002
Rb2 -0.00017 0.00031 -0.00013
Rb3 -0.00007 0.00009 0.00030
Rb4 0.00307 0.00060 0.00004
P1 -0.00111 -0.00206 0.00498
P2 -0.00592 0.01266 -0.01586
P3 -0.00169 0.00359 0.00118
P4 -0.00181 0.00134 -0.00030
P5 -0.00241 -0.00190 -0.00043
P6 -0.00123 0.00229 -0.00024
P7 -0.00132 0.00623 0.00055
P8 -0.00078 -0.00053 -0.00005
P9 -0.00025 -0.00052 0.00069
P10 0.00665 0.00688 0.00313
P11 0.08625 0.00758 -0.00388
P12 0.00091 -0.00129 0.00021
O1 -0.00076 0.00075 -0.00115
O2 0.00066 -0.00654 0.00058
O3 0.00119 -0.00183 0.00063
O4 0.00074 -0.00084 -0.00162
O5 0.00062 0.00176 0.00227
O6 0.00525 -0.00170 0.00253
O7 -0.01275 0.02370 -0.01856
O8 0.00075 0.00001 -0.00004
O9 0.00415 0.00131 -0.00388
O10 -0.00165 -0.00100 0.00546
O11 0.00048 -0.00134 -0.00033
O12 0.00051 -0.00058 -0.00033
O13 0.00177 -0.00047 -0.00014
O14 0.00056 -0.00193 -0.00048
O15 -0.00058 -0.00164 -0.00179
O16 0.00039 0.00058 0.00055
O17 -0.00009 -0.00023 -0.00004
O18 0.00016 -0.00030 -0.00019
O19 -0.00026 -0.00010 -0.00021
O20 0.00037 0.00018 -0.00010
O21 0.00063 0.00078 0.00032
O22 0.00062 -0.00056 -0.00031
O23 0.00055 -0.00147 0.00055
O24 -0.00046 -0.00002 -0.00012
O25 0.00040 0.00059 -0.00027
O26 -0.01173 -0.00405 -0.01867
O27 0.02168 -0.03291 0.04984
O28 -0.00015 0.00052 -0.00009
O29 0.00087 0.00103 -0.00038
O30 -0.00324 -0.00045 0.00065
O31 0.00393 -0.00349 -0.00194
O32 -0.00054 0.00035 0.00054
O33 -0.00055 0.00026 -0.00010
O34 0.00014 -0.00123 -0.00158
O35 -0.09092 0.00039 -0.00623
O36 -0.00017 0.00011 -0.00015

O35 moved by -0.01500 0.00001 0.00000; energy -94700.693376
Tl1 0.00061 0.00028 -0.00203
Tl2 -0.00031 -0.00027 0.00048
Tl3 0.00094 0.00019 -0.00044
Tl4 -0.00080 0.00155 0.00055
K1 -0.00210 -0.00066 -0.00111
K2 0.00746 0.00159 -0.00039
K3 0.00088 0.00048 0.00001
K4 -0.00293 0.00170 -0.00228
Rb1 -0.00047 0.00019 0.00031
Rb2 0.00028 -0.00024 0.00040
Rb3 0.00022 -0.00001 -0.00005
Rb4 -0.00343 -0.00105 -0.00013
P1 0.00086 0.00358 -0.00359
P2 0.00755 -0.01183 0.01522
P3 0.00204 -0.00179 -0.00196
P4 0.00050 -0.00060 -0.00092
P5 0.00165 0.00216 0.00283
P6 0.00129 -0.00114 -0.00010
P7 0.00117 -0.00628 -0.00294
P8 -0.00070 0.00049 0.00020
P9 -0.00157 -0.00077 0.00096
P10 -0.00681 -0.00787 -0.00130
P11 -0.08643 -0.01118 0.00793
P12 -0.00169 -0.00021 -0.00141
O1 0.00065 -0.00077 0.00102
O2 0.00005 0.00535 0.00083
O3 -0.00179 0.00014 -0.00034
O4 -0.00013 -0.00003 0.00136
O5 -0.00101 -0.00155 -0.00231
O6 -0.00598 0.00101 -0.00233
O7 0.01313 -0.02353 0.01832
O8 -0.00016 0.00009 0.00065
O9 -0.00383 -0.00147 0.00354
O10 0.00101 0.00119 -0.00649
O11 -0.00086 0.00109 0.00055
O12 -0.00063 0.00009 0.00036
O13 -0.00089 0.00008 -0.00095
O14 -0.00025 0.00185 0.00175
O15 0.00120 0.00262 0.00185
O16 0.00039 -0.00109 -0.00079
O17 0.00021 0.00056 -0.00010
O18 -0.00055 0.00011 0.00017
O19 0.00046 0.00020 -0.00023
O20 0.00006 -0.00008 0.00009
O21 -0.00056 -0.00077 -0.00092
O22 -0.00036 0.00042 0.00000
O23 -0.00074 0.00103 0.00013
O24 0.00021 -0.00033 -0.00020
O25 0.00100 0.00028 -0.00003
O26 0.01122 0.00417 0.01921
O27 -0.02245 0.03377 -0.04978
O28 0.00029 0.00034 -0.00001
O29 -0.00129 -0.00129 0.00092
O30 0.00302 0.00039 -0.00131
O31 -0.00383 0.00350 0.00176
O32 0.00094 0.00045 -0.00015
O33 0.00122 -0.00035 0.00000
O34 0.00043 0.00161 0.00092
O35 0.09144 0.00275 0.00193
O36 0.00016 -0.00013 0.00031

O35 moved by 0.00077 0.01498 0.00000; energy -94700.691553
Tl1 -0.00072 -0.00082 0.00656
Tl2 0.00003 -0.00196 0.00012
Tl3 0.00029 -0.00197 -0.00024
Tl4 -0.00056 -0.00687 -0.00213
K1 0.00039 0.00324 -0.00130
K2 -0.00229 0.00326 -0.00190
K3 0.00017 0.00133 -0.00042
K4 -0.00110 0.00314 -0.00145
Rb1 -0.00007 0.00112 0.00056
Rb2 -0.00007 -0.00050 0.00091
Rb3 0.00014 -0.00057 0.00050
Rb4 0.00131 0.00186 -0.00024
P1 -0.00119 0.00246 0.00472
P2 0.00497 -0.00762 0.00849
P3 0.00134 -0.00569 -0.00178
P4 -0.00058 0.00329 0.00130
P5 -0.00070 0.00175 -0.00031
P6 -0.00122 -0.00578 -0.00066
P7 0.00766 -0.00812 -0.00403
P8 -0.00084 -0.00145 0.00276
P9 -0.00052 -0.00413 0.00277
P10 -0.00062 0.00493 -0.01069
P11 0.01229 0.31085 -0.31595
P12 -0.00085 -0.00236 0.00176
O1 0.00011 0.00030 -0.00176
O2 -0.00107 0.00288 0.00148
O3 -0.00103 0.00153 -0.00058
O4 0.00058 -0.00282 -0.00236
O5 0.00011 -0.00164 0.00067
O6 -0.00242 0.00018 -0.00140
O7 0.01359 0.03272 -0.04619
O8 0.00014 -0.00085 0.00010
O9 0.00171 -0.00178 -0.00204
O10 -0.00012 0.00020 -0.00400
O11 -0.00107 0.00224 0.00061
O12 0.00056 -0.00188 -0.00153
O13 0.00071 -0.00095 -0.00043
O14 -0.00088 0.00465 0.00338
O15 -0.00317 0.00457 0.00870
O16 0.00034 -0.00029 -0.00025
O17 0.00025 0.00199 -0.00047
O18 0.00066 0.00236 0.00000
O19 0.00034 0.00370 0.00013
O20 0.00030 0.00067 -0.00100
O21 0.00064 0.00020 0.00111
O22 0.00041 0.00154 0.00001
O23 -0.00057 0.00366 0.00029
O24 -0.00054 0.00107 -0.00184
O25 -0.00031 0.00180 -0.00172
O26 -0.00460 -0.01735 0.01348
O27 -0.01388 0.00223 -0.02164
O28 0.00009 0.00168 -0.00032
O29 -0.00094 0.00005 -0.00085
O30 0.00039 -0.00097 0.00247
O31 -0.00204 0.00079 0.00194
O32 0.00059 0.00077 -0.00118
O33 0.00012 0.00337 -0.00108
O34 -0.00033 -0.00095 0.00161
O35 -0.00624 -0.33521 0.36616
O36 0.00036 0.00016 -0.00089

O35 moved by -0.00077 -0.01498 0.00000; energy -94700.691591
Tl1 0.00097 0.00087 -0.00598
Tl2 -0.00003 0.00185 0.00040
Tl3 0.00028 0.00240 -0.00056
Tl4 0.00013 0.00681 0.00207
K1 -0.00018 -0.00296 0.00094
K2 0.00201 -0.00331 0.00174
K3 -0.00018 -0.00154 0.00048
K4 0.00146 -0.00311 0.00125
Rb1 0.00005 -0.00127 -0.00024
Rb2 0.00017 0.00057 -0.00063
Rb3 0.00001 0.00064 -0.00025
Rb4 -0.00178 -0.00238 0.00015
P1 0.00096 -0.00099 -0.00328
P2 -0.00336 0.00848 -0.00918
P3 -0.00100 0.00752 0.00101
P4 -0.00073 -0.00253 -0.00249
P5 -0.00005 -0.00143 0.00273
P6 0.00125 0.00690 0.00032
P7 -0.00792 0.00796 0.00163
P8 -0.00064 0.00142 -0.00258
P9 -0.00129 0.00284 -0.00113
P10 0.00045 -0.00615 0.01257
P11 -0.01276 -0.30432 0.29519
P12 0.00008 0.00085 -0.00296
O1 -0.00024 -0.00031 0.00162
O2 0.00178 -0.00417 -0.00008
O3 0.00045 -0.00322 0.00087
O4 0.00003 0.00195 0.00207
O5 -0.00051 0.00182 -0.00075
O6 0.00173 -0.00088 0.00164
O7 -0.01235 -0.03161 0.04450
O8 0.00045 0.00095 0.00051
O9 -0.00136 0.00165 0.00163
O10 -0.00054 -0.00003 0.00303
O11 0.00068 -0.00252 -0.00039
O12 -0.00067 0.00138 0.00154
O13 0.00017 0.00055 -0.00066
O14 0.00121 -0.00470 -0.00210
O15 0.00390 -0.00369 -0.00881
O16 0.00044 -0.00025 -0.00001
O17 -0.00014 -0.00167 0.00034
O18 -0.00103 -0.00253 -0.00003
O19 -0.00015 -0.00361 -0.00057
O20 0.00014 -0.00057 0.00098
O21 -0.00057 -0.00021 -0.00170
O22 -0.00014 -0.00166 -0.00032
O23 0.00040 -0.00407 0.00038
O24 0.00028 -0.00142 0.00151
O25 0.00170 -0.00092 0.00141
O26 0.00420 0.01755 -0.01239
O27 0.01346 -0.00213 0.02243
O28 0.00005 -0.00081 0.00023
O29 0.00052 -0.00029 0.00138
O30 -0.00060 0.00094 -0.00315
O31 0.00210 -0.00066 -0.00209
O32 -0.00019 0.00004 0.00157
O33 0.00055 -0.00345 0.00100
O34 0.00089 0.00138 -0.00227
O35 0.00582 0.32825 -0.34558
O36 -0.00037 -0.00018 0.00105

O35 moved by 0.00150 0.00105 0.01489; energy -94700.689929
Tl1 0.00091 0.00308 -0.00318
Tl2 -0.00051 -0.00072 -0.00106
Tl3 0.00036 0.00047 0.00037
Tl4 0.00006 0.00112 0.00303
K1 0.00190 -0.00309 0.00031
K2 -0.00205 -0.00157 0.00506
K3 0.00036 -0.00101 -0.00153
K4 0.00207 -0.00047 0.00406
Rb1 -0.00033 -0.00034 -0.00384
Rb2 -0.00002 0.00012 -0.00182
Rb3 0.00021 0.00002 -0.00187
Rb4 0.00139 0.00180 0.00441
P1 0.00118 0.00301 -0.00546
P2 -0.00589 0.01253 -0.01571
P3 -0.00137 0.00421 0.00689
P4 0.00014 -0.00106 -0.00751
P5 -0.00476 -0.00973 -0.00113
P6 0.00090 0.00078 0.00018
P7 0.00490 -0.00118 0.00725
P8 -0.00090 -0.00197 -0.00489
P9 -0.00166 0.00002 -0.00050
P10 -0.00504 -0.03478 -0.00665
P11 0.00281 -0.26758 0.49750
P12 -0.00011 0.00168 -0.00713
O1 0.00028 -0.00186 0.00370
O2 0.00162 -0.00771 -0.00130
O3 -0.00034 -0.00123 -0.00105
O4 0.00004 0.00112 0.00311
O5 0.00426 0.00573 0.00541
O6 0.00392 -0.00181 0.00222
O7 -0.00106 -0.00968 -0.00706
O8 -0.00018 0.00042 0.00324
O9 -0.00329 -0.00182 0.00240
O10 0.00024 -0.00176 0.00425
O11 0.00009 0.00019 -0.00387
O12 -0.00137 0.00045 0.00394
O13 0.00224 0.00068 0.00173
O14 -0.00061 -0.00001 -0.00067
O15 -0.00452 0.00723 -0.00439
O16 0.00033 0.00362 0.00288
O17 0.00001 0.00086 0.00062
O18 -0.00045 -0.00048 -0.00079
O19 -0.00028 -0.00114 -0.00188
O20 0.00060 0.00048 0.00137
O21 0.00090 0.00290 -0.00145
O22 0.00023 -0.00048 0.00023
O23 -0.00031 -0.00024 -0.00365
O24 -0.00056 -0.00011 0.00313
O25 0.00146 0.00008 0.00138
O26 -0.00779 0.00344 0.05008
O27 0.02239 -0.02805 0.02966
O28 0.00007 -0.00004 0.00103
O29 0.00038 -0.00192 0.00164
O30 0.00401 0.00573 0.00101
O31 -0.00114 0.00030 -0.00373
O32 0.00003 -0.00018 0.00313
O33 0.00015 -0.00200 -0.00040
O34 -0.00131 0.00667 0.00437
O35 -0.01385 0.31537 -0.57053
O36 -0.00072 -0.00011 0.00345

O35 moved by -0.00150 -0.00105 -0.01489; energy -94700.689759
Tl1 -0.00065 -0.00310 0.00364
Tl2 0.00051 0.00064 0.00157
Tl3 0.00021 -0.00005 -0.00115
Tl4 -0.00048 -0.00113 -0.00305
K1 -0.00171 0.00343 -0.00063
K2 0.00181 0.00151 -0.00521
K3 -0.00039 0.00081 0.00160
K4 -0.00159 0.00027 -0.00415
Rb1 0.00032 0.00018 0.00420
Rb2 0.00012 -0.00005 0.00210
Rb3 -0.00006 0.00006 0.00213
Rb4 -0.00158 -0.00206 -0.00447
P1 -0.00141 -0.00152 0.00693
P2 0.00753 -0.01177 0.01521
P3 0.00171 -0.00243 -0.00771
P4 -0.00145 0.00182 0.00632
P5 0.00399 0.00996 0.00357
P6 -0.00085 0.00036 -0.00054
P7 -0.00513 0.00098 -0.00973
P8 -0.00059 0.00193 0.00506
P9 -0.00015 -0.00132 0.00218
P10 0.00503 0.03453 0.00846
P11 -0.00181 0.29748 -0.53301
P12 -0.00066 -0.00318 0.00595
O1 -0.00041 0.00184 -0.00385
O2 -0.00090 0.00655 0.00272
O3 -0.00025 -0.00046 0.00136
O4 0.00057 -0.00200 -0.00341
O5 -0.00461 -0.00550 -0.00543
O6 -0.00468 0.00112 -0.00202
O7 0.00152 0.00935 0.00735
O8 0.00077 -0.00032 -0.00263
O9 0.00363 0.00169 -0.00283
O10 -0.00091 0.00196 -0.00524
O11 -0.00048 -0.00046 0.00410
O12 0.00125 -0.00094 -0.00392
O13 -0.00136 -0.00107 -0.00283
O14 0.00093 -0.00003 0.00198
O15 0.00522 -0.00632 0.00460
O16 0.00045 -0.00413 -0.00313
O17 0.00010 -0.00053 -0.00077
O18 0.00007 0.00030 0.00078
O19 0.00048 0.00126 0.00146
O20 -0.00016 -0.00038 -0.00139
O21 -0.00082 -0.00289 0.00083
O22 0.00002 0.00035 -0.00053
O23 0.00014 -0.00017 0.00433
O24 0.00032 -0.00025 -0.00345
O25 -0.00007 0.00080 -0.00169
O26 0.00797 -0.00325 -0.05160
O27 -0.02333 0.02913 -0.02924
O28 0.00007 0.00089 -0.00114
O29 -0.00080 0.00167 -0.00113
O30 -0.00432 -0.00588 -0.00166
O31 0.00119 -0.00018 0.00364
O32 0.00037 0.00098 -0.00276
O33 0.00051 0.00192 0.00029
O34 0.00189 -0.00644 -0.00510
O35 0.01221 -0.34607 0.60633
O36 0.00071 0.00009 -0.00329

O36 moved by 0.01500 -0.00001 0.00000; energy -94700.691756
Tl1 -0.00049 0.00021 0.00031
Tl2 0.00457 -0.00210 0.00147
Tl3 0.00040 0.00017 -0.00046
Tl4 -0.00055 0.00026 0.00056
K1 0.00047 0.00015 -0.00025
K2 -0.00027 0.00004 0.00019
K3 0.00141 0.00018 0.00047
K4 -0.00086 -0.00064 0.00289
Rb1 -0.00107 -0.00395 -0.00125
Rb2 0.00076 -0.00034 -0.00030
Rb3 0.00160 0.00285 -0.00178
Rb4 0.00028 -0.00039 0.00036
P1 0.00585 -0.00148 -0.00897
P2 0.00222 0.00119 0.00015
P3 0.00196 0.00184 0.00039
P4 -0.00023 0.00822 -0.00230
P5 -0.00307 -0.00014 0.00059
P6 -0.00198 -0.00047 0.00372
P7 -0.00129 -0.00012 0.00122
P8 -0.00414 0.00192 -0.00188
P9 -0.00286 0.00463 0.00445
P10 -0.00197 -0.00027 0.00168
P11 -0.00008 -0.00005 0.00041
P12 0.28717 -0.07465 -0.29024
O1 -0.01856 -0.00083 0.00460
O2 -0.00020 -0.00132 0.00057
O3 -0.00094 -0.00035 -0.00139
O4 0.00239 -0.00534 0.00760
O5 0.00085 0.00110 -0.00019
O6 -0.00100 -0.00113 -0.00026
O7 0.00030 -0.00010 -0.00051
O8 -0.00126 -0.00132 0.00104
O9 -0.00119 0.00041 0.00072
O10 -0.00076 0.00009 -0.00028
O11 -0.00049 -0.00041 -0.00009
O12 0.00080 -0.00191 0.00042
O13 0.00192 -0.00186 0.00097
O14 0.00082 -0.00012 -0.00089
O15 0.00073 0.00050 -0.00041
O16 0.00125 -0.00050 -0.00004
O17 -0.00023 -0.00166 -0.00049
O18 0.00137 0.00015 -0.00076
O19 -0.00092 -0.00070 0.00079
O20 0.00167 0.00078 0.00082
O21 0.00053 0.00003 -0.00026
O22 0.00064 0.00199 -0.00323
O23 0.00037 0.00001 -0.00089
O24 0.00057 -0.00084 0.00051
O25 0.00096 -0.00163 0.00049
O26 0.00011 -0.00031 -0.00043
O27 -0.00052 0.00022 0.00009
O28 -0.00985 -0.00278 -0.00431
O29 -0.00001 0.00011 0.00261
O30 0.00039 0.00043 -0.00002
O31 0.00041 0.00020 -0.00112
O32 0.03766 -0.00878 -0.04431
O33 0.00007 -0.00094 -0.00152
O34 0.00254 -0.00031 -0.00080
O35 -0.00037 0.00025 -0.00051
O36 -0.30785 0.08978 0.33001

O36 moved by -0.01500 0.00001 0.00000; energy -94700.691780
Tl1 0.00075 -0.00020 0.00020
Tl2 -0.00454 0.00194 -0.00088
Tl3 0.00016 0.00025 -0.00033
Tl4 0.00013 -0.00030 -0.00062
K1 -0.00018 0.00004 -0.00025
K2 -0.00003 -0.00011 -0.00036
K3 -0.00144 -0.00035 -0.00034
K4 0.00112 0.00075 -0.00329
Rb1 0.00109 0.00377 0.00159
Rb2 -0.00067 0.00041 0.00060
Rb3 -0.00213 -0.00301 0.00200
Rb4 -0.00048 0.00015 -0.00046
P1 -0.00652 0.00304 0.01043
P2 -0.00056 -0.00043 -0.00071
P3 -0.00163 -0.00006 -0.00121
P4 -0.00116 -0.00749 0.00115
P5 0.00232 0.00043 0.00184
P6 0.00204 0.00161 -0.00412
P7 0.00108 0.00000 -0.00370
P8 0.00271 -0.00194 0.00210
P9 0.00121 -0.00604 -0.00295
P10 0.00191 -0.00046 0.00015
P11 -0.00006 0.00009 -0.00168
P12 -0.28330 0.06870 0.27249
O1 0.01840 0.00076 -0.00419
O2 0.00092 0.00011 0.00085
O3 0.00036 -0.00134 0.00171
O4 -0.00179 0.00455 -0.00805
O5 -0.00124 -0.00091 0.00011
O6 0.00029 0.00044 0.00048
O7 0.00025 0.00006 0.00019
O8 0.00188 0.00139 -0.00044
O9 0.00162 -0.00058 -0.00111
O10 0.00009 0.00010 -0.00072
O11 0.00010 0.00015 0.00033
O12 -0.00090 0.00142 -0.00043
O13 -0.00104 0.00147 -0.00207
O14 -0.00051 0.00006 0.00220
O15 -0.00006 0.00045 0.00055
O16 -0.00047 -0.00003 -0.00022
O17 0.00034 0.00205 0.00037
O18 -0.00177 -0.00032 0.00076
O19 0.00112 0.00081 -0.00122
O20 -0.00125 -0.00070 -0.00086
O21 -0.00046 -0.00002 -0.00034
O22 -0.00039 -0.00215 0.00295
O23 -0.00055 -0.00043 0.00159
O24 -0.00083 0.00048 -0.00086
O25 0.00035 0.00253 -0.00082
O26 -0.00048 0.00044 0.00088
O27 0.00013 0.00021 0.00070
O28 0.00966 0.00398 0.00463
O29 -0.00034 -0.00033 -0.00213
O30 -0.00066 -0.00053 -0.00064
O31 -0.00034 -0.00012 0.00101
O32 -0.03577 0.00942 0.04323
O33 0.00056 0.00088 0.00148
O34 -0.00199 0.00066 0.00014
O35 -0.00004 -0.00050 0.00095
O36 0.30298 -0.08525 -0.31269

O36 moved by 0.00077 0.01498 0.00000; energy -94700.693179
Tl1 0.00044 -0.00191 0.00000
Tl2 -0.00037 0.00382 0.00090
Tl3 -0.00067 0.00019 -0.00115
Tl4 0.00030 -0.00074 -0.00028
K1 -0.00015 -0.00136 0.00052
K2 -0.00003 -0.00056 0.00011
K3 -0.00002 0.00262 0.00036
K4 0.00017 0.00107 0.00021
Rb1 -0.00364 -0.00278 0.00011
Rb2 -0.00038 -0.00345 0.00064
Rb3 0.00245 0.00417 0.00020
Rb4 -0.00036 0.00101 -0.00004
P1 0.00795 0.00539 0.00802
P2 0.00019 -0.00278 -0.00183
P3 0.00005 -0.00166 -0.00064
P4 0.00562 -0.00744 0.00272
P5 0.00218 -0.00403 0.00226
P6 -0.00043 0.00302 0.00277
P7 -0.00021 0.00274 -0.00164
P8 0.00106 -0.00524 0.00142
P9 0.01056 -0.01137 -0.01603
P10 -0.00132 0.00056 -0.00150
P11 -0.00032 -0.00127 -0.00104
P12 -0.06008 0.11177 0.10094
O1 -0.00214 -0.00989 -0.02325
O2 0.00055 0.00171 0.00146
O3 -0.00075 -0.00042 -0.00081
O4 -0.00347 0.00177 -0.00608
O5 -0.00037 0.00145 -0.00087
O6 0.00000 0.00112 0.00068
O7 0.00047 0.00089 -0.00008
O8 -0.00157 0.00512 -0.00201
O9 -0.00077 0.00027 -0.00236
O10 -0.00019 0.00164 0.00043
O11 -0.00012 0.00099 -0.00004
O12 -0.00142 0.00195 0.00024
O13 -0.00249 0.00238 -0.00305
O14 0.00023 -0.00220 -0.00015
O15 0.00120 -0.00062 0.00120
O16 -0.00013 0.00313 0.00072
O17 0.00047 0.00603 0.00317
O18 -0.00133 0.00023 -0.00075
O19 0.00101 0.00112 -0.00168
O20 -0.00016 0.00123 -0.00014
O21 -0.00037 0.00183 -0.00123
O22 0.00133 0.00057 -0.00259
O23 -0.00019 -0.00139 0.00090
O24 -0.00095 0.00137 -0.00069
O25 -0.00466 0.00346 -0.00062
O26 -0.00012 0.00066 0.00072
O27 -0.00015 0.00077 0.00058
O28 -0.02173 0.03369 0.05124
O29 -0.00193 -0.00376 0.00015
O30 0.00129 -0.00174 0.00166
O31 -0.00046 -0.00119 0.00073
O32 0.00506 -0.02008 -0.00216
O33 -0.00152 -0.00139 0.00663
O34 -0.00008 -0.00104 0.00053
O35 -0.00009 0.00006 0.00006
O36 0.07256 -0.12149 -0.11959

O36 moved by -0.00077 -0.01498 0.00000; energy -94700.693190
Tl1 -0.00018 0.00192 0.00051
Tl2 0.00040 -0.00393 -0.00033
Tl3 0.00125 0.00021 0.00035
Tl4 -0.00073 0.00070 0.00023
K1 0.00043 0.00156 -0.00101
K2 -0.00027 0.00049 -0.00029
K3 -0.00006 -0.00271 -0.00011
K4 0.00009 -0.00095 -0.00067
Rb1 0.00360 0.00266 0.00026
Rb2 0.00049 0.00353 -0.00036
Rb3 -0.00236 -0.00409 0.00009
Rb4 0.00017 -0.00126 -0.00006
P1 -0.00851 -0.00376 -0.00662
P2 0.00147 0.00355 0.00125
P3 0.00029 0.00344 -0.00018
P4 -0.00683 0.00823 -0.00380
P5 -0.00292 0.00435 0.00018
P6 0.00047 -0.00190 -0.00313
P7 0.00000 -0.00286 -0.00085
P8 -0.00255 0.00519 -0.00123
P9 -0.01242 0.01003 0.01766
P10 0.00119 -0.00129 0.00336
P11 0.00017 0.00132 -0.00025
P12 0.05786 -0.11045 -0.09973
O1 0.00202 0.00973 0.02329
O2 0.00016 -0.00292 -0.00004
O3 0.00017 -0.00127 0.00112
O4 0.00404 -0.00271 0.00564
O5 -0.00003 -0.00129 0.00079
O6 -0.00071 -0.00181 -0.00045
O7 0.00009 -0.00093 -0.00023
O8 0.00213 -0.00497 0.00255
O9 0.00118 -0.00046 0.00199
O10 -0.00047 -0.00145 -0.00142
O11 -0.00027 -0.00125 0.00028
O12 0.00130 -0.00246 -0.00026
O13 0.00334 -0.00278 0.00193
O14 0.00008 0.00215 0.00145
O15 -0.00051 0.00157 -0.00107
O16 0.00091 -0.00366 -0.00098
O17 -0.00036 -0.00574 -0.00334
O18 0.00096 -0.00040 0.00074
O19 -0.00082 -0.00101 0.00127
O20 0.00060 -0.00112 0.00011
O21 0.00044 -0.00183 0.00064
O22 -0.00108 -0.00071 0.00231
O23 0.00001 0.00098 -0.00019
O24 0.00070 -0.00171 0.00035
O25 0.00609 -0.00257 0.00030
O26 -0.00025 -0.00054 -0.00027
O27 -0.00024 -0.00034 0.00022
O28 0.02216 -0.03363 -0.05252
O29 0.00154 0.00352 0.00039
O30 -0.00153 0.00165 -0.00230
O31 0.00052 0.00127 -0.00084
O32 -0.00480 0.02099 0.00279
O33 0.00222 0.00136 -0.00679
O34 0.00064 0.00137 -0.00122
O35 -0.00032 -0.00031 0.00039
O36 -0.07096 0.11928 0.11805

O36 moved by 0.00150 0.00105 0.01489; energy -94700.690124
Tl1 0.00002 0.00090 0.00118
Tl2 -0.00318 0.00479 -0.00241
Tl3 -0.00077 -0.00136 -0.00264
Tl4 -0.00032 -0.00027 -0.00377
K1 0.00041 0.00136 -0.00147
K2 -0.00039 0.00039 -0.00214
K3 0.00038 0.00053 0.00288
K4 0.00176 0.00033 -0.00315
Rb1 -0.00124 -0.00058 0.00416
Rb2 -0.00003 -0.00011 0.00303
Rb3 0.00238 0.00048 0.00567
Rb4 -0.00030 -0.00077 -0.00433
P1 -0.03505 0.01249 -0.00717
P2 -0.00032 0.00155 -0.00141
P3 0.00072 0.00385 -0.00554
P4 -0.00024 0.00714 0.00836
P5 -0.00047 0.00209 0.00134
P6 0.00056 0.00129 -0.00466
P7 -0.00019 -0.00044 -0.00867
P8 0.00051 -0.00328 0.00828
P9 0.00906 -0.01347 -0.01654
P10 -0.00666 -0.00346 -0.00294
P11 -0.00043 -0.00038 -0.00650
P12 -0.23867 0.10082 0.46990
O1 -0.00021 -0.01001 0.05287
O2 -0.00017 -0.00199 0.00256
O3 0.00107 -0.00213 0.00294
O4 0.00496 -0.00906 -0.00489
O5 -0.00034 -0.00137 -0.00032
O6 -0.00007 0.00037 0.00083
O7 0.00058 0.00024 0.00129
O8 0.00007 -0.00152 -0.00295
O9 0.00555 -0.00487 0.00491
O10 -0.00007 0.00050 -0.00078
O11 -0.00047 -0.00150 0.00342
O12 0.00071 -0.00071 -0.00456
O13 0.00062 -0.00154 -0.00157
O14 -0.00059 0.00088 0.00376
O15 0.00265 0.00000 0.00299
O16 0.00044 -0.00051 -0.00179
O17 0.00090 0.00581 0.00291
O18 0.00220 -0.00139 0.00254
O19 -0.00095 -0.00128 0.00443
O20 -0.00021 0.00035 -0.00199
O21 0.00029 -0.00037 0.00069
O22 -0.00216 -0.00244 0.00148
O23 -0.00018 -0.00103 0.00433
O24 0.00068 -0.00060 -0.00565
O25 -0.00515 0.00495 -0.00228
O26 0.00055 0.00285 0.00312
O27 0.00085 -0.00033 0.00222
O28 -0.01880 0.03342 0.03007
O29 0.00618 0.00171 0.00189
O30 0.00417 0.00164 0.00376
O31 0.00016 0.00035 0.00288
O32 -0.01014 0.00297 -0.00683
O33 -0.00150 0.00229 0.00592
O34 0.00056 0.00080 -0.00051
O35 -0.00043 -0.00103 0.00359
O36 0.28072 -0.12934 -0.54278

O36 moved by -0.00150 -0.00105 -0.01489; energy -94700.689965
Tl1 0.00023 -0.00087 -0.00065
Tl2 0.00319 -0.00491 0.00300
Tl3 0.00135 0.00178 0.00183
Tl4 -0.00011 0.00024 0.00372
K1 -0.00013 -0.00119 0.00097
K2 0.00010 -0.00047 0.00197
K3 -0.00055 -0.00046 -0.00251
K4 -0.00153 -0.00020 0.00269
Rb1 0.00126 0.00049 -0.00379
Rb2 0.00014 0.00017 -0.00274
Rb3 -0.00222 -0.00041 -0.00537
Rb4 0.00012 0.00054 0.00425
P1 0.03527 -0.01109 0.00851
P2 0.00197 -0.00077 0.00088
P3 -0.00037 -0.00207 0.00471
P4 -0.00113 -0.00632 -0.00955
P5 -0.00028 -0.00178 0.00105
P6 -0.00053 -0.00015 0.00433
P7 -0.00002 0.00032 0.00619
P8 -0.00201 0.00323 -0.00810
P9 -0.01088 0.01211 0.01821
P10 0.00651 0.00273 0.00485
P11 0.00029 0.00042 0.00525
P12 0.26521 -0.11260 -0.50343
O1 0.00039 0.01052 -0.05499
O2 0.00087 0.00076 -0.00114
O3 -0.00165 0.00044 -0.00263
O4 -0.00438 0.00819 0.00469
O5 -0.00006 0.00154 0.00026
O6 -0.00064 -0.00106 -0.00062
O7 -0.00002 -0.00028 -0.00162
O8 0.00054 0.00158 0.00358
O9 -0.00527 0.00478 -0.00534
O10 -0.00059 -0.00032 -0.00024
O11 0.00008 0.00125 -0.00318
O12 -0.00082 0.00021 0.00455
O13 0.00027 0.00113 0.00049
O14 0.00091 -0.00094 -0.00246
O15 -0.00196 0.00095 -0.00287
O16 0.00035 -0.00003 0.00154
O17 -0.00079 -0.00551 -0.00307
O18 -0.00256 0.00122 -0.00255
O19 0.00114 0.00139 -0.00485
O20 0.00065 -0.00023 0.00197
O21 -0.00022 0.00036 -0.00127
O22 0.00241 0.00229 -0.00181
O23 0.00000 0.00061 -0.00363
O24 -0.00092 0.00025 0.00529
O25 0.00659 -0.00407 0.00197
O26 -0.00091 -0.00273 -0.00268
O27 -0.00124 0.00077 -0.00145
O28 0.01931 -0.03322 -0.03046
O29 -0.00669 -0.00198 -0.00134
O30 -0.00438 -0.00172 -0.00438
O31 -0.00010 -0.00027 -0.00300
O32 0.01024 -0.00212 0.00781
O33 0.00218 -0.00237 -0.00600
O34 0.00001 -0.00047 -0.00021
O35 0.00004 0.00078 -0.00316
O36 -0.30864 0.13956 0.57651
```

The force constants are Φ(iα, jβ) = −ΔF(jβ)/Δu(iα), with the forces at rest taken off. In the first cell the force on Tl1 changes by -0.02507 eV/Å along its shift, so its spring that way is 0.02507/0.015 = 1.672 eV/Å² from this one sense. The two senses are averaged, and symmetry supplies the other atoms.

An exact Φ is symmetric, and each row sums to zero over the atoms, since moving the whole crystal costs nothing. The raw one is asymmetric by 0.0021 eV/Å² in root mean square and 0.037 at most, and its sums miss zero by up to 0.00026. Both faults were taken out. That repair, weighted by the masses and applied to a mode's eigenvector, measures the mode's noise, which is taken as no less than the root-mean-square asymmetry divided by the mode's mean mass, weighted by the squared displacements. For the lowest mode its size is 0.00011 eV/Å²/amu, which is worth 521.47 × √0.00011 = 5.5 cm⁻¹. A mode whose frequency is under its own noise can't be told from zero.

Each site's own block of Φ gives the springs that hold it when all other atoms stand still, and the frequencies at which it would rattle alone:

| Site | Atoms | Principal springs (eV/Å²) | Lone frequencies (cm⁻¹) |
| --- | --- | --- | --- |
| Tl1 | 1 | 1.55 2.17 2.64 | 45 54 59 |
| Tl2 | 1 | 1.68 2.20 2.48 | 47 54 57 |
| Tl3 | 1 | 1.96 2.31 2.55 | 51 55 58 |
| Tl4 | 1 | 1.93 2.41 2.55 | 51 57 58 |
| K1 | 1 | 1.76 2.03 2.46 | 111 119 131 |
| K2 | 1 | 1.95 2.16 2.74 | 116 123 138 |
| K3 | 1 | 1.81 2.12 2.35 | 112 121 128 |
| K4 | 1 | 2.07 2.32 2.74 | 120 127 138 |
| Rb1 | 1 | 2.45 2.82 3.13 | 88 95 100 |
| Rb2 | 1 | 2.52 2.56 2.99 | 89 90 98 |
| Rb3 | 1 | 2.44 2.54 2.95 | 88 90 97 |
| Rb4 | 1 | 2.35 2.60 2.88 | 86 91 96 |
| P1 | 1 | 40.21 58.93 92.26 | 594 719 900 |
| P2 | 1 | 40.20 58.59 91.29 | 594 717 895 |
| P3 | 1 | 40.07 56.79 90.36 | 593 706 891 |
| P4 | 1 | 40.40 59.68 92.05 | 596 724 899 |
| P5 | 1 | 40.30 58.89 91.26 | 595 719 895 |
| P6 | 1 | 40.85 57.34 88.73 | 599 709 883 |
| P7 | 1 | 39.75 57.99 92.36 | 591 714 900 |
| P8 | 1 | 40.67 57.82 90.24 | 598 712 890 |
| P9 | 1 | 39.79 57.14 90.99 | 591 708 894 |
| P10 | 1 | 40.63 59.12 90.96 | 597 720 894 |
| P11 | 1 | 40.01 58.66 91.39 | 593 718 896 |
| P12 | 1 | 39.96 58.28 91.57 | 592 715 897 |
| O1 | 1 | 8.62 17.13 44.28 | 383 540 868 |
| O2 | 1 | 8.32 17.75 44.39 | 376 549 869 |
| O3 | 1 | 8.21 17.67 43.45 | 374 548 859 |
| O4 | 1 | 8.75 18.83 43.58 | 386 566 861 |
| O5 | 1 | 6.01 6.48 56.57 | 320 332 981 |
| O6 | 1 | 6.07 6.64 55.33 | 321 336 970 |
| O7 | 1 | 5.96 6.45 54.04 | 318 331 958 |
| O8 | 1 | 6.35 6.87 56.58 | 328 342 981 |
| O9 | 1 | 6.15 6.57 56.49 | 323 334 980 |
| O10 | 1 | 5.94 6.19 56.36 | 318 324 979 |
| O11 | 1 | 5.90 6.22 56.36 | 317 325 979 |
| O12 | 1 | 5.79 6.14 55.81 | 314 323 974 |
| O13 | 1 | 8.64 16.86 45.15 | 383 535 876 |
| O14 | 1 | 8.26 17.25 44.20 | 375 542 867 |
| O15 | 1 | 8.71 18.60 43.30 | 385 562 858 |
| O16 | 1 | 8.36 17.87 43.63 | 377 551 861 |
| O17 | 1 | 6.07 6.38 54.96 | 321 329 967 |
| O18 | 1 | 6.04 6.09 53.15 | 320 322 950 |
| O19 | 1 | 6.06 6.26 53.93 | 321 326 957 |
| O20 | 1 | 6.34 6.54 55.20 | 328 333 969 |
| O21 | 1 | 5.80 6.28 54.93 | 314 327 966 |
| O22 | 1 | 6.01 6.11 55.77 | 320 322 974 |
| O23 | 1 | 5.79 6.13 55.51 | 314 323 971 |
| O24 | 1 | 5.74 6.14 55.20 | 312 323 969 |
| O25 | 1 | 8.27 17.29 44.49 | 375 542 870 |
| O26 | 1 | 8.78 17.06 45.40 | 386 539 878 |
| O27 | 1 | 8.58 17.77 43.59 | 382 550 861 |
| O28 | 1 | 8.45 18.40 41.77 | 379 559 843 |
| O29 | 1 | 6.13 6.32 55.53 | 323 328 971 |
| O30 | 1 | 6.10 6.40 54.45 | 322 330 962 |
| O31 | 1 | 6.33 6.48 56.55 | 328 332 980 |
| O32 | 1 | 6.45 6.73 56.44 | 331 338 979 |
| O33 | 1 | 6.05 6.34 56.50 | 321 328 980 |
| O34 | 1 | 6.12 6.54 57.07 | 322 334 985 |
| O35 | 1 | 5.84 6.28 57.28 | 315 327 987 |
| O36 | 1 | 5.88 6.35 55.57 | 316 329 972 |

#### The modes

Dividing Φ by the square roots of the two masses gives the dynamical matrix, whose eigenvalues are the squared frequencies. Three are the crystal's rigid translations, which leaves 177 optical modes. The matrix was first split by the point group's representations, so that each mode has a label however close two frequencies lie. By symmetry the optical modes are 177A, allowed in both Raman and infrared spectra.

For the highest mode the eigenvalue is 6.0651 eV/Å²/amu, and 521.47 × √6.0651 = 1284.2 cm⁻¹. These are transverse frequencies, without the field of a long polar wave. The number of atoms that take part is the inverse of the sum of the squares of their shares of the kinetic energy.

| Mode | cm⁻¹ | THz | Symmetry | Allowed in | Atoms taking part | Kinetic energy and motion |
| --- | --- | --- | --- | --- | --- | --- |
| 1 | 33.0 | 0.99 | A | Raman and infrared | 7.3 | Tl 70%, O 16% |
| 2 | 33.5 | 1.00 | A | Raman and infrared | 8.1 | Tl 50%, O 24% |
| 3 | 38.5 | 1.15 | A | Raman and infrared | 3.1 | Tl 84% |
| 4 | 39.5 | 1.19 | A | Raman and infrared | 5.1 | Tl 69% |
| 5 | 40.7 | 1.22 | A | Raman and infrared | 7.7 | Tl 58%, O 17%, Rb 15% |
| 6 | 42.0 | 1.26 | A | Raman and infrared | 4.2 | Tl 84% |
| 7 | 43.2 | 1.30 | A | Raman and infrared | 8.4 | Tl 64%, O 16% |
| 8 | 44.6 | 1.34 | A | Raman and infrared | 6.6 | Tl 58%, Rb 18% |
| 9 | 48.2 | 1.44 | A | Raman and infrared | 7.3 | Tl 63%, O 15% |
| 10 | 49.6 | 1.49 | A | Raman and infrared | 8.9 | Tl 53%, O 19%, Rb 16% |
| 11 | 51.7 | 1.55 | A | Raman and infrared | 7.6 | Tl 66% |
| 12 | 52.9 | 1.59 | A | Raman and infrared | 5.0 | Tl 74% |
| 13 | 55.2 | 1.65 | A | Raman and infrared | 14.0 | Tl 37%, Rb 27%, O 21% |
| 14 | 58.5 | 1.75 | A | Raman and infrared | 10.0 | Tl 41%, Rb 30%, O 17% |
| 15 | 59.3 | 1.78 | A | Raman and infrared | 11.9 | Tl 47%, O 21%, Rb 19% |
| 16 | 62.4 | 1.87 | A | Raman and infrared | 18.8 | Rb 34%, O 34%, P 17% |
| 17 | 64.8 | 1.94 | A | Raman and infrared | 13.7 | O 38%, Tl 25%, K 16% |
| 18 | 67.9 | 2.03 | A | Raman and infrared | 18.8 | Rb 31%, O 28%, Tl 23% |
| 19 | 69.6 | 2.09 | A | Raman and infrared | 24.9 | O 38%, Rb 29% |
| 20 | 71.5 | 2.14 | A | Raman and infrared | 15.7 | Rb 35%, O 35%, P 16% |
| 21 | 73.1 | 2.19 | A | Raman and infrared | 9.7 | Rb 49%, O 31% |
| 22 | 74.6 | 2.24 | A | Raman and infrared | 12.2 | O 36%, Rb 34%, P 19% |
| 23 | 77.8 | 2.33 | A | Raman and infrared | 23.1 | O 39%, Rb 30%, P 18% |
| 24 | 80.1 | 2.40 | A | Raman and infrared | 15.5 | Rb 38%, O 35% |
| 25 | 80.7 | 2.42 | A | Raman and infrared | 10.1 | Rb 43%, O 34% |
| 26 | 81.3 | 2.44 | A | Raman and infrared | 19.6 | O 34%, Rb 30% |
| 27 | 84.3 | 2.53 | A | Raman and infrared | 26.0 | O 51%, P 18% |
| 28 | 85.6 | 2.57 | A | Raman and infrared | 29.5 | O 43%, P 18%, Rb 18% |
| 29 | 88.0 | 2.64 | A | Raman and infrared | 22.1 | O 43%, Rb 28% |
| 30 | 89.9 | 2.70 | A | Raman and infrared | 17.2 | O 36%, Rb 35% |
| 31 | 92.2 | 2.76 | A | Raman and infrared | 24.3 | O 44%, Rb 27% |
| 32 | 94.3 | 2.83 | A | Raman and infrared | 16.5 | Rb 38%, O 33%, K 15% |
| 33 | 97.9 | 2.94 | A | Raman and infrared | 17.2 | Rb 36%, O 28%, K 22% |
| 34 | 98.5 | 2.95 | A | Raman and infrared | 9.3 | K 38%, Rb 29%, O 23% |
| 35 | 101.4 | 3.04 | A | Raman and infrared | 20.0 | O 43%, Rb 29% |
| 36 | 103.6 | 3.11 | A | Raman and infrared | 16.4 | Rb 36%, O 29%, K 23% |
| 37 | 104.5 | 3.13 | A | Raman and infrared | 20.0 | O 35%, Rb 31%, P 17% |
| 38 | 104.7 | 3.14 | A | Raman and infrared | 26.7 | O 37%, Rb 23%, K 20% |
| 39 | 106.6 | 3.19 | A | Raman and infrared | 21.3 | O 36%, K 32%, P 17% |
| 40 | 108.7 | 3.26 | A | Raman and infrared | 12.6 | O 36%, K 31%, Rb 17% |
| 41 | 110.7 | 3.32 | A | Raman and infrared | 16.0 | Rb 32%, O 30%, K 25% |
| 42 | 114.5 | 3.43 | A | Raman and infrared | 19.5 | O 38%, Rb 29%, P 15% |
| 43 | 114.8 | 3.44 | A | Raman and infrared | 23.6 | O 42%, Rb 20%, K 18% |
| 44 | 116.0 | 3.48 | A | Raman and infrared | 11.4 | K 42%, O 33% |
| 45 | 116.7 | 3.50 | A | Raman and infrared | 11.7 | K 44%, O 30% |
| 46 | 119.3 | 3.58 | A | Raman and infrared | 13.7 | K 39%, O 28%, Rb 20% |
| 47 | 122.7 | 3.68 | A | Raman and infrared | 8.9 | K 53%, O 27% |
| 48 | 124.2 | 3.72 | A | Raman and infrared | 10.9 | K 48%, O 31% |
| 49 | 125.5 | 3.76 | A | Raman and infrared | 29.4 | O 46%, K 24%, P 20% |
| 50 | 128.6 | 3.86 | A | Raman and infrared | 10.8 | K 40%, O 35% |
| 51 | 130.5 | 3.91 | A | Raman and infrared | 9.0 | K 46%, O 33% |
| 52 | 134.7 | 4.04 | A | Raman and infrared | 7.8 | K 56%, O 29% |
| 53 | 135.5 | 4.06 | A | Raman and infrared | 14.4 | K 45%, O 37% |
| 54 | 139.3 | 4.18 | A | Raman and infrared | 11.0 | K 43%, O 39% |
| 55 | 142.0 | 4.26 | A | Raman and infrared | 14.2 | K 44%, O 38% |
| 56 | 145.7 | 4.37 | A | Raman and infrared | 13.4 | K 44%, O 42% |
| 57 | 149.4 | 4.48 | A | Raman and infrared | 9.5 | K 46%, O 39% |
| 58 | 158.0 | 4.74 | A | Raman and infrared | 20.3 | O 63%, K 28% |
| 59 | 158.5 | 4.75 | A | Raman and infrared | 16.2 | O 76% |
| 60 | 161.4 | 4.84 | A | Raman and infrared | 22.8 | O 79% |
| 61 | 162.5 | 4.87 | A | Raman and infrared | 26.5 | O 78% |
| 62 | 164.9 | 4.94 | A | Raman and infrared | 20.9 | O 82% |
| 63 | 169.0 | 5.07 | A | Raman and infrared | 15.8 | O 82% |
| 64 | 176.6 | 5.30 | A | Raman and infrared | 23.6 | O 91% |
| 65 | 179.4 | 5.38 | A | Raman and infrared | 24.1 | O 91% |
| 66 | 182.4 | 5.47 | A | Raman and infrared | 21.2 | O 89% |
| 67 | 188.6 | 5.66 | A | Raman and infrared | 18.9 | O 89% |
| 68 | 194.8 | 5.84 | A | Raman and infrared | 18.2 | O 95% |
| 69 | 198.3 | 5.95 | A | Raman and infrared | 17.0 | O 95% |
| 70 | 229.1 | 6.87 | A | Raman and infrared | 17.4 | O 91% |
| 71 | 231.0 | 6.92 | A | Raman and infrared | 16.9 | O 92% |
| 72 | 260.9 | 7.82 | A | Raman and infrared | 14.7 | O 86% |
| 73 | 262.5 | 7.87 | A | Raman and infrared | 15.3 | O 85% |
| 74 | 263.4 | 7.90 | A | Raman and infrared | 30.2 | O 87% |
| 75 | 264.2 | 7.92 | A | Raman and infrared | 27.9 | O 90% |
| 76 | 265.9 | 7.97 | A | Raman and infrared | 23.3 | O 93% |
| 77 | 267.8 | 8.03 | A | Raman and infrared | 26.6 | O 99% |
| 78 | 275.5 | 8.26 | A | Raman and infrared | 23.7 | O 92% |
| 79 | 279.0 | 8.36 | A | Raman and infrared | 24.8 | O 92% |
| 80 | 282.9 | 8.48 | A | Raman and infrared | 23.3 | O 93% |
| 81 | 284.7 | 8.53 | A | Raman and infrared | 22.4 | O 93% |
| 82 | 310.1 | 9.30 | A | Raman and infrared | 12.8 | O 87% |
| 83 | 311.6 | 9.34 | A | Raman and infrared | 25.4 | O 87% |
| 84 | 314.0 | 9.41 | A | Raman and infrared | 11.7 | O 87% |
| 85 | 315.2 | 9.45 | A | Raman and infrared | 24.6 | O 87% |
| 86 | 322.9 | 9.68 | A | Raman and infrared | 13.3 | O 87% |
| 87 | 325.5 | 9.76 | A | Raman and infrared | 11.4 | O 87% |
| 88 | 330.5 | 9.91 | A | Raman and infrared | 26.1 | O 89% |
| 89 | 334.3 | 10.02 | A | Raman and infrared | 23.8 | O 89% |
| 90 | 348.4 | 10.44 | A | Raman and infrared | 29.7 | O 85%, P 15% |
| 91 | 350.0 | 10.49 | A | Raman and infrared | 30.8 | O 86% |
| 92 | 353.0 | 10.58 | A | Raman and infrared | 29.9 | O 84%, P 16% |
| 93 | 354.0 | 10.61 | A | Raman and infrared | 30.3 | O 84%, P 16% |
| 94 | 381.7 | 11.44 | A | Raman and infrared | 36.6 | O 77%, P 22% |
| 95 | 383.2 | 11.49 | A | Raman and infrared | 37.2 | O 77%, P 22% |
| 96 | 384.4 | 11.52 | A | Raman and infrared | 26.6 | O 77%, P 23% |
| 97 | 385.8 | 11.56 | A | Raman and infrared | 22.3 | O 78%, P 22% |
| 98 | 398.8 | 11.96 | A | Raman and infrared | 10.0 | O 89% |
| 99 | 401.0 | 12.02 | A | Raman and infrared | 10.5 | O 89% |
| 100 | 401.5 | 12.04 | A | Raman and infrared | 11.8 | O 89% |
| 101 | 402.0 | 12.05 | A | Raman and infrared | 11.0 | O 90% |
| 102 | 415.4 | 12.45 | A | Raman and infrared | 21.8 | O 64%, P 35% |
| 103 | 415.8 | 12.47 | A | Raman and infrared | 21.9 | O 65%, P 35% |
| 104 | 430.2 | 12.90 | A | Raman and infrared | 37.0 | O 93% |
| 105 | 439.9 | 13.19 | A | Raman and infrared | 34.7 | O 96% |
| 106 | 464.9 | 13.94 | A | Raman and infrared | 27.3 | P 50%, O 50% |
| 107 | 466.6 | 13.99 | A | Raman and infrared | 27.4 | O 50%, P 50% |
| 108 | 473.7 | 14.20 | A | Raman and infrared | 37.7 | O 66%, P 34% |
| 109 | 476.3 | 14.28 | A | Raman and infrared | 35.4 | O 67%, P 33% |
| 110 | 478.7 | 14.35 | A | Raman and infrared | 37.0 | O 67%, P 32% |
| 111 | 480.1 | 14.39 | A | Raman and infrared | 33.0 | O 66%, P 34% |
| 112 | 491.9 | 14.75 | A | Raman and infrared | 38.7 | O 60%, P 40% |
| 113 | 494.1 | 14.81 | A | Raman and infrared | 32.7 | O 62%, P 38% |
| 114 | 499.9 | 14.99 | A | Raman and infrared | 34.4 | O 61%, P 38% |
| 115 | 501.8 | 15.04 | A | Raman and infrared | 38.4 | O 63%, P 37% |
| 116 | 533.5 | 15.99 | A | Raman and infrared | 30.4 | O 78%, P 22% |
| 117 | 535.0 | 16.04 | A | Raman and infrared | 17.5 | O 86% |
| 118 | 536.2 | 16.07 | A | Raman and infrared | 16.7 | O 87% |
| 119 | 548.4 | 16.44 | A | Raman and infrared | 37.6 | O 76%, P 24% |
| 120 | 556.8 | 16.69 | A | Raman and infrared | 34.2 | O 64%, P 36% |
| 121 | 558.6 | 16.75 | A | Raman and infrared | 33.2 | O 66%, P 34% |
| 122 | 565.7 | 16.96 | A | Raman and infrared | 14.0 | O 85% |
| 123 | 566.5 | 16.98 | A | Raman and infrared | 14.0 | O 85% |
| 124 | 568.8 | 17.05 | A | Raman and infrared | 16.2 | O 84%, P 16% |
| 125 | 569.0 | 17.06 | A | Raman and infrared | 16.5 | O 84%, P 16% |
| 126 | 588.8 | 17.65 | A | Raman and infrared | 24.8 | O 77%, P 23% |
| 127 | 590.6 | 17.70 | A | Raman and infrared | 33.1 | O 77%, P 23% |
| 128 | 591.5 | 17.73 | A | Raman and infrared | 26.0 | O 77%, P 23% |
| 129 | 592.7 | 17.77 | A | Raman and infrared | 32.1 | O 77%, P 23% |
| 130 | 640.3 | 19.20 | A | Raman and infrared | 20.1 | O 62%, P 38% |
| 131 | 641.9 | 19.24 | A | Raman and infrared | 20.1 | O 62%, P 38% |
| 132 | 677.3 | 20.31 | A | Raman and infrared | 18.5 | O 53%, P 47% |
| 133 | 679.1 | 20.36 | A | Raman and infrared | 19.3 | O 53%, P 47% |
| 134 | 682.2 | 20.45 | A | Raman and infrared | 28.3 | O 54%, P 46% |
| 135 | 683.1 | 20.48 | A | Raman and infrared | 27.7 | O 54%, P 46% |
| 136 | 754.9 | 22.63 | A | Raman and infrared | 14.0 | P 56%, O 44%; stretches P–O |
| 137 | 756.0 | 22.66 | A | Raman and infrared | 14.8 | P 55%, O 45%; stretches P–O |
| 138 | 758.3 | 22.73 | A | Raman and infrared | 12.6 | P 55%, O 45%; stretches P–O |
| 139 | 759.5 | 22.77 | A | Raman and infrared | 12.0 | P 55%, O 45%; stretches P–O |
| 140 | 791.2 | 23.72 | A | Raman and infrared | 22.9 | P 61%, O 39%; stretches P–O |
| 141 | 795.8 | 23.86 | A | Raman and infrared | 23.5 | P 60%, O 40%; stretches P–O |
| 142 | 851.9 | 25.54 | A | Raman and infrared | 7.4 | O 89%; stretches P–O |
| 143 | 856.6 | 25.68 | A | Raman and infrared | 8.0 | O 89%; stretches P–O |
| 144 | 907.3 | 27.20 | A | Raman and infrared | 9.7 | O 83%, P 17%; stretches P–O |
| 145 | 911.4 | 27.32 | A | Raman and infrared | 11.2 | O 83%, P 17%; stretches P–O |
| 146 | 917.3 | 27.50 | A | Raman and infrared | 10.0 | O 82%, P 17%; stretches P–O |
| 147 | 920.6 | 27.60 | A | Raman and infrared | 11.5 | O 82%, P 18%; stretches P–O |
| 148 | 961.2 | 28.82 | A | Raman and infrared | 9.4 | O 84%, P 16%; stretches P–O |
| 149 | 965.9 | 28.96 | A | Raman and infrared | 7.8 | O 84%, P 16%; stretches P–O |
| 150 | 967.6 | 29.01 | A | Raman and infrared | 9.4 | O 85%, P 15%; stretches P–O |
| 151 | 969.9 | 29.08 | A | Raman and infrared | 7.4 | O 85%, P 15%; stretches P–O |
| 152 | 981.8 | 29.43 | A | Raman and infrared | 10.4 | O 89%; stretches P–O |
| 153 | 995.8 | 29.85 | A | Raman and infrared | 16.9 | O 95%; stretches P–O |
| 154 | 1066.9 | 31.98 | A | Raman and infrared | 29.8 | O 77%, P 23%; stretches P–O |
| 155 | 1085.3 | 32.54 | A | Raman and infrared | 13.7 | O 76%, P 24%; stretches P–O |
| 156 | 1088.2 | 32.62 | A | Raman and infrared | 23.9 | O 77%, P 23%; stretches P–O |
| 157 | 1089.7 | 32.67 | A | Raman and infrared | 13.7 | O 76%, P 24%; stretches P–O |
| 158 | 1094.2 | 32.80 | A | Raman and infrared | 20.9 | O 75%, P 25%; stretches P–O |
| 159 | 1102.2 | 33.04 | A | Raman and infrared | 24.6 | O 70%, P 30%; stretches P–O |
| 160 | 1117.0 | 33.49 | A | Raman and infrared | 12.7 | O 73%, P 27%; stretches P–O |
| 161 | 1121.4 | 33.62 | A | Raman and infrared | 13.2 | O 73%, P 27%; stretches P–O |
| 162 | 1122.5 | 33.65 | A | Raman and infrared | 13.6 | O 73%, P 27%; stretches P–O |
| 163 | 1124.0 | 33.70 | A | Raman and infrared | 15.9 | O 73%, P 27%; stretches P–O |
| 164 | 1138.5 | 34.13 | A | Raman and infrared | 16.3 | O 70%, P 30%; stretches P–O |
| 165 | 1141.6 | 34.22 | A | Raman and infrared | 16.4 | O 70%, P 30%; stretches P–O |
| 166 | 1240.3 | 37.18 | A | Raman and infrared | 4.4 | O 54%, P 46%; stretches P–O |
| 167 | 1249.2 | 37.45 | A | Raman and infrared | 13.4 | O 54%, P 46%; stretches P–O |
| 168 | 1253.0 | 37.56 | A | Raman and infrared | 13.1 | O 54%, P 46%; stretches P–O |
| 169 | 1256.5 | 37.67 | A | Raman and infrared | 15.0 | O 54%, P 46%; stretches P–O |
| 170 | 1258.0 | 37.71 | A | Raman and infrared | 13.9 | O 54%, P 46%; stretches P–O |
| 171 | 1262.2 | 37.84 | A | Raman and infrared | 17.9 | O 53%, P 47%; stretches P–O |
| 172 | 1264.7 | 37.91 | A | Raman and infrared | 14.0 | O 54%, P 46%; stretches P–O |
| 173 | 1267.4 | 38.00 | A | Raman and infrared | 14.3 | O 53%, P 47%; stretches P–O |
| 174 | 1269.8 | 38.07 | A | Raman and infrared | 15.5 | O 53%, P 47%; stretches P–O |
| 175 | 1273.8 | 38.19 | A | Raman and infrared | 11.5 | O 53%, P 47%; stretches P–O |
| 176 | 1275.5 | 38.24 | A | Raman and infrared | 8.7 | O 53%, P 47%; stretches P–O |
| 177 | 1284.2 | 38.50 | A | Raman and infrared | 12.1 | O 53%, P 47%; stretches P–O |

The eigenvectors of the lowest and highest modes follow, weighted by mass and of unit length, with one partner of any degenerate set:

| Atom | 33 cm⁻¹ (A) | 33 cm⁻¹ (A) | 39 cm⁻¹ (A) | 1276 cm⁻¹ (A) | 1284 cm⁻¹ (A) |
| --- | --- | --- | --- | --- | --- |
| Tl1 | -0.227 0.041 0.263 | -0.350 -0.120 0.338 | -0.547 0.371 -0.313 | -0.002 0.002 0.001 | 0.000 0.000 0.001 |
| Tl2 | 0.269 0.113 -0.307 | -0.106 -0.039 -0.124 | -0.087 0.245 0.210 | 0.000 0.001 0.001 | 0.000 -0.001 0.000 |
| Tl3 | -0.179 -0.287 0.171 | 0.420 0.195 -0.031 | 0.164 -0.097 -0.123 | 0.000 0.000 -0.001 | -0.001 0.001 0.000 |
| Tl4 | 0.336 0.333 -0.172 | 0.046 0.042 0.054 | 0.284 -0.204 0.127 | 0.001 0.002 0.001 | 0.001 0.000 0.000 |
| K1 | -0.008 -0.007 -0.018 | 0.022 -0.003 -0.041 | -0.023 -0.080 0.048 | -0.001 0.000 0.003 | 0.001 0.007 -0.001 |
| K2 | -0.012 0.035 0.013 | -0.071 -0.031 0.016 | 0.036 -0.023 -0.060 | 0.000 0.002 0.004 | -0.001 0.006 -0.002 |
| K3 | 0.023 0.037 -0.018 | -0.019 0.004 -0.045 | -0.005 0.062 -0.011 | 0.005 -0.001 -0.002 | -0.001 0.000 -0.004 |
| K4 | -0.006 -0.041 -0.016 | -0.010 0.004 -0.019 | -0.001 -0.037 0.013 | -0.001 -0.002 0.000 | 0.002 -0.007 0.002 |
| Rb1 | -0.062 -0.054 0.011 | 0.185 0.132 -0.145 | -0.006 -0.087 0.004 | -0.003 0.000 -0.002 | 0.001 0.000 0.002 |
| Rb2 | -0.153 -0.100 0.076 | 0.095 -0.001 0.000 | -0.016 -0.004 -0.006 | 0.001 -0.001 -0.002 | -0.001 0.001 0.000 |
| Rb3 | 0.010 -0.011 -0.024 | -0.061 0.021 0.050 | -0.041 -0.098 0.102 | 0.000 -0.001 -0.001 | 0.001 -0.001 -0.002 |
| Rb4 | -0.039 -0.068 0.033 | -0.142 -0.132 0.006 | 0.066 0.022 -0.001 | 0.002 -0.001 0.001 | 0.000 -0.005 0.001 |
| P1 | -0.021 -0.016 -0.013 | -0.030 0.013 0.013 | -0.029 -0.057 0.050 | 0.027 0.046 -0.031 | -0.136 -0.336 0.185 |
| P2 | -0.027 -0.011 0.023 | -0.119 -0.074 0.011 | 0.021 0.023 -0.025 | 0.142 0.002 -0.067 | 0.049 0.011 -0.032 |
| P3 | 0.084 0.030 -0.030 | 0.006 -0.037 -0.040 | 0.065 -0.010 0.018 | 0.000 -0.007 0.028 | 0.005 0.027 -0.013 |
| P4 | -0.029 -0.021 -0.009 | 0.074 0.048 -0.030 | -0.022 -0.038 0.038 | 0.384 -0.009 -0.245 | -0.163 0.010 0.112 |
| P5 | -0.055 -0.052 0.010 | 0.121 0.077 -0.086 | 0.015 -0.053 -0.007 | 0.022 0.062 -0.043 | 0.075 0.205 -0.090 |
| P6 | 0.129 0.081 -0.059 | -0.008 -0.032 -0.018 | 0.042 -0.012 0.038 | -0.024 -0.002 0.026 | -0.042 -0.005 0.025 |
| P7 | 0.063 0.060 -0.024 | -0.031 -0.019 -0.036 | 0.044 0.016 0.004 | -0.126 -0.314 0.195 | -0.103 -0.273 0.148 |
| P8 | -0.085 -0.076 0.050 | 0.103 0.015 -0.024 | 0.009 -0.007 -0.065 | 0.046 0.002 -0.043 | 0.069 0.009 -0.036 |
| P9 | -0.047 -0.042 0.019 | 0.078 0.009 0.014 | -0.011 -0.028 -0.026 | -0.012 -0.027 0.000 | 0.006 0.010 -0.008 |
| P10 | 0.007 0.008 0.019 | -0.065 -0.025 0.001 | 0.043 0.019 0.009 | -0.199 0.004 0.117 | 0.049 -0.009 -0.042 |
| P11 | -0.046 -0.017 0.041 | -0.142 -0.078 0.059 | 0.014 0.026 -0.011 | -0.028 -0.072 0.065 | 0.072 0.226 -0.157 |
| P12 | -0.013 -0.006 -0.027 | -0.010 0.023 -0.004 | -0.006 -0.057 0.019 | 0.045 -0.003 -0.043 | -0.037 -0.012 0.023 |
| O1 | -0.009 -0.007 -0.021 | -0.018 -0.005 -0.011 | -0.015 -0.029 0.026 | -0.003 -0.006 0.007 | 0.003 0.018 -0.015 |
| O2 | 0.035 -0.015 -0.008 | -0.033 -0.056 -0.027 | 0.033 0.010 -0.003 | -0.002 -0.014 -0.009 | -0.003 -0.012 -0.005 |
| O3 | 0.070 0.060 -0.034 | 0.000 -0.011 -0.007 | 0.042 0.004 0.031 | -0.006 0.003 -0.011 | 0.002 0.000 -0.003 |
| O4 | -0.014 -0.018 -0.004 | 0.010 0.037 0.007 | -0.012 -0.032 0.036 | -0.015 -0.002 0.015 | 0.011 0.007 -0.018 |
| O5 | -0.024 -0.045 0.005 | 0.078 0.062 -0.119 | -0.003 -0.031 0.015 | -0.024 -0.048 0.002 | -0.091 -0.166 -0.006 |
| O6 | -0.027 0.040 0.026 | -0.092 -0.007 0.033 | 0.016 0.029 -0.034 | -0.125 -0.022 0.003 | -0.038 -0.010 0.005 |
| O7 | -0.042 -0.007 0.054 | -0.106 -0.053 0.097 | 0.000 0.023 -0.011 | 0.030 0.047 -0.008 | -0.092 -0.170 0.008 |
| O8 | -0.022 -0.010 -0.016 | 0.057 -0.006 -0.031 | -0.014 -0.034 0.046 | -0.339 -0.039 0.027 | 0.144 0.014 -0.015 |
| O9 | -0.026 -0.007 -0.006 | -0.030 -0.013 -0.007 | -0.032 -0.048 0.028 | -0.008 -0.029 0.033 | 0.027 0.192 -0.245 |
| O10 | -0.040 -0.053 0.013 | -0.113 -0.103 0.002 | 0.025 0.024 -0.017 | -0.059 0.023 0.093 | -0.024 0.005 0.034 |
| O11 | 0.020 0.042 -0.008 | 0.016 -0.004 -0.015 | 0.051 -0.025 0.001 | 0.000 0.013 -0.027 | 0.000 -0.021 0.020 |
| O12 | -0.015 -0.011 -0.004 | 0.064 0.079 -0.024 | -0.034 -0.008 0.012 | -0.175 0.056 0.292 | 0.076 -0.027 -0.126 |
| O13 | -0.033 -0.019 -0.005 | 0.076 0.028 -0.038 | 0.005 -0.039 0.010 | -0.005 -0.011 0.019 | -0.001 -0.007 -0.007 |
| O14 | 0.061 0.060 -0.022 | -0.020 -0.016 -0.023 | 0.030 -0.003 0.012 | 0.007 0.006 -0.013 | 0.005 0.019 0.001 |
| O15 | 0.035 0.004 0.003 | -0.026 -0.035 -0.018 | 0.031 0.013 0.005 | 0.012 0.014 -0.017 | 0.005 0.009 0.002 |
| O16 | -0.044 -0.050 0.013 | 0.074 0.022 -0.049 | 0.004 -0.010 -0.026 | -0.002 0.001 0.010 | -0.004 -0.021 -0.006 |
| O17 | -0.058 -0.017 0.025 | 0.082 -0.009 0.014 | 0.002 -0.027 -0.016 | 0.016 0.026 0.002 | -0.003 -0.014 0.002 |
| O18 | 0.095 0.042 -0.084 | -0.004 -0.034 -0.014 | 0.030 -0.005 0.035 | 0.018 0.001 -0.006 | 0.034 0.006 -0.003 |
| O19 | 0.100 -0.003 -0.040 | 0.018 -0.035 -0.065 | 0.049 -0.008 0.027 | 0.001 0.004 -0.004 | -0.010 -0.013 -0.001 |
| O20 | -0.063 -0.042 0.066 | 0.072 0.022 -0.030 | 0.007 -0.010 -0.046 | -0.039 -0.006 0.006 | -0.059 -0.010 0.003 |
| O21 | -0.059 -0.030 0.010 | 0.121 0.093 -0.033 | 0.032 -0.061 -0.019 | -0.005 -0.034 0.045 | -0.011 -0.102 0.133 |
| O22 | 0.125 0.079 -0.025 | -0.002 -0.021 -0.011 | 0.024 -0.013 0.024 | 0.014 -0.003 -0.022 | 0.020 -0.005 -0.028 |
| O23 | 0.084 0.040 -0.016 | 0.001 -0.008 -0.019 | 0.033 0.026 0.012 | 0.019 0.156 -0.239 | 0.014 0.133 -0.196 |
| O24 | -0.087 -0.076 0.023 | 0.079 -0.024 -0.007 | 0.008 0.016 -0.048 | -0.026 0.006 0.046 | -0.031 0.007 0.044 |
| O25 | -0.044 -0.048 0.034 | 0.060 0.040 0.009 | 0.002 -0.017 -0.052 | 0.006 -0.005 0.010 | -0.003 -0.002 0.004 |
| O26 | -0.017 0.008 0.024 | -0.078 -0.022 0.033 | 0.026 0.014 0.001 | 0.013 -0.003 -0.012 | -0.004 0.003 0.017 |
| O27 | -0.032 -0.011 0.020 | -0.095 -0.050 0.015 | 0.010 0.001 -0.025 | -0.005 0.003 -0.003 | 0.001 -0.014 0.015 |
| O28 | -0.031 -0.003 -0.004 | 0.037 0.002 0.003 | 0.003 -0.037 -0.003 | -0.002 0.007 0.009 | 0.003 0.010 0.005 |
| O29 | -0.005 -0.018 -0.007 | -0.037 0.017 0.044 | -0.017 -0.044 0.054 | -0.020 -0.030 0.003 | 0.154 0.255 0.005 |
| O30 | 0.007 -0.015 0.026 | -0.042 -0.054 0.004 | 0.029 0.013 0.004 | 0.147 0.016 0.000 | -0.039 -0.002 0.002 |
| O31 | 0.014 0.060 -0.023 | -0.037 -0.006 -0.034 | 0.035 0.009 -0.017 | 0.143 0.263 -0.016 | 0.122 0.227 -0.007 |
| O32 | -0.006 -0.026 -0.025 | -0.011 0.052 0.004 | -0.006 -0.032 0.011 | -0.032 -0.004 0.005 | 0.028 0.007 -0.003 |
| O33 | -0.001 -0.049 0.001 | 0.029 0.001 0.004 | -0.032 -0.010 -0.012 | -0.001 0.008 -0.010 | -0.002 -0.001 0.007 |
| O34 | -0.001 0.024 0.005 | -0.040 0.031 -0.005 | 0.026 0.006 0.005 | 0.114 -0.027 -0.149 | -0.033 0.011 0.048 |
| O35 | -0.039 -0.029 0.018 | -0.121 -0.088 0.020 | 0.006 0.022 -0.005 | 0.004 0.052 -0.079 | -0.004 -0.132 0.192 |
| O36 | 0.005 0.019 -0.016 | -0.026 -0.005 -0.010 | -0.002 -0.056 0.021 | -0.032 0.011 0.048 | 0.018 -0.003 -0.024 |

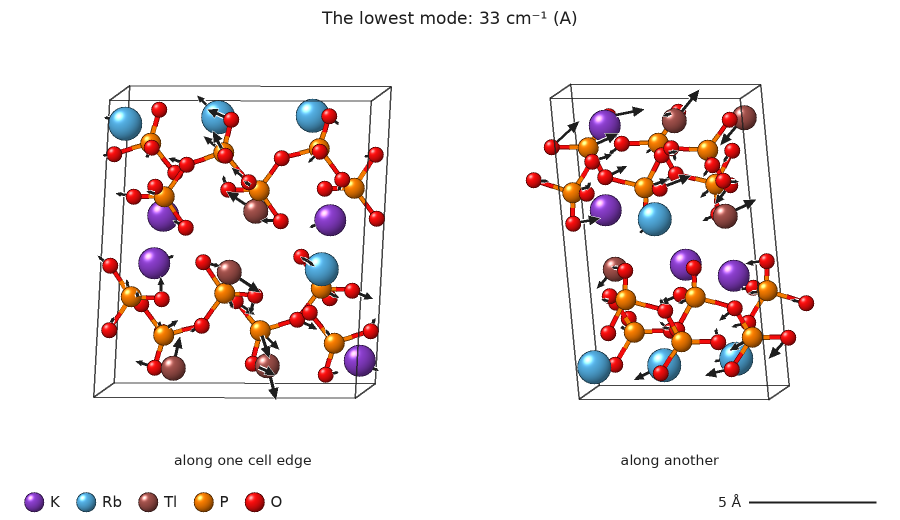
The lowest mode of ordering F1-287 (P1), at 33 cm⁻¹ (A). Its kinetic energy and motion: Tl 70%, O 16%. The arrows give the atoms' displacements, much enlarged and seen along two edges of the cell. Those under 15% of the largest are left out.

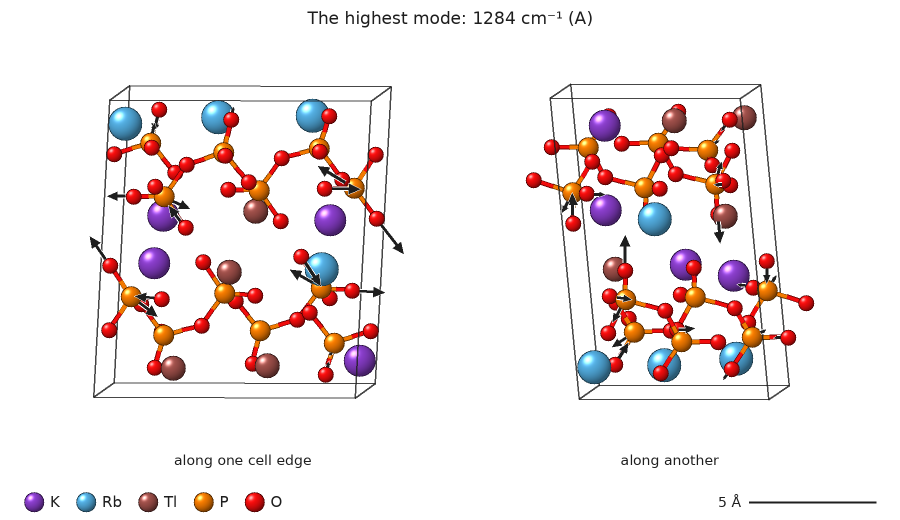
The highest mode of ordering F1-287 (P1), at 1284 cm⁻¹ (A). Its kinetic energy and motion: O 53%, P 47%; stretches P–O. The arrows give the atoms' displacements, much enlarged and seen along two edges of the cell. Those under 15% of the largest are left out.

#### Convergence and error bars

To test the settings, a mode was frozen in, by 0.03 Å for the atom that moves most, in both senses. The table has its normal coordinate Q in Å √amu, and the returned forces projected on it, in eV/(Å √amu). The frequency is 521.47 times the root of (F₋ − F₊)/2Q.

| Mode | k-mesh | Cutoff (eV) | Q | F₊ | F₋ | cm⁻¹ |
| --- | --- | --- | --- | --- | --- | --- |
| 467 cm⁻¹ (A) | 3×3×2 | 500 | 0.61741 | -0.494837 | 0.495477 | 467.00 |
| 467 cm⁻¹ (A) | 5×4×3 | 500 | 0.61741 | -0.494839 | 0.495477 | 467.00 |
| 467 cm⁻¹ (A) | 3×3×2 | 650 | 0.61741 | -0.494996 | 0.495621 | 467.07 |
| 1284 cm⁻¹ (A) | 3×3×2 | 500 | 0.38409 | -2.384123 | 2.320191 | 1290.47 |
| 1284 cm⁻¹ (A) | 5×4×3 | 500 | 0.38409 | -2.384123 | 2.320193 | 1290.47 |
| 1284 cm⁻¹ (A) | 3×3×2 | 650 | 0.38409 | -2.384360 | 2.320527 | 1290.55 |

So the mode at 467 cm⁻¹ (A) moves by 0.00 for the finer mesh, 0.07 for the higher cutoff, 0.36 for freezing the mode in place of single atoms and 0.25 for the noise in the force constants, which add in quadrature to ±0.5 cm⁻¹.

So the mode at 1284 cm⁻¹ (A) moves by 0.00 for the finer mesh, 0.08 for the higher cutoff, 6.22 for freezing the mode in place of single atoms and 0.15 for the noise in the force constants, which add in quadrature to ±6.3 cm⁻¹.

A frozen mode moves its atoms further than the force constants' step does, so in a stiff bond the change from freezing it is largely that longer step's anharmonicity, and overstates the error.

The error bars are numerical, and rounded up. They leave out the functional's own error, which is usually the larger, and all effects of temperature.

#### Against the learned potential

The search kept no frequencies for this cell, so they can't be compared.
